# Simulated properties of Dy3V3Pb2F32, polymorph S1 (part 1 of 2)

The nominal charges in Dy3V3Pb2F32 are Dy +3, V +5, Pb +4 and F -1. A structure search gave the polymorphs and their orderings their names. “The learned potential” is the interatomic potential of that search. PET-MAD and PET-OMat are open learned potentials, and are named wherever they're used. Our DFT code, like VASP, is a plane-wave DFT code. These logs supplement a report on the compound, whose other calculations supply the inputs that aren't derived here.

S1, an ordered state, as relaxed in r²SCAN+rVV10 with no U, in fractional coordinates:
P1; a 5.087, b 7.441, c 14.677, α 76.1, β 80.5, γ 79.1
Dy 0.019 0.339 0.013
Dy 0.250 0.266 0.603
Dy 0.224 0.776 0.785
V 0.781 0.518 0.399
V 0.364 0.750 0.050
V 0.494 0.125 0.222
Pb 0.637 0.226 0.808
Pb 0.849 0.823 0.580
F 0.966 0.344 0.493
F 0.022 0.570 0.894
F 0.624 0.058 0.328
F 0.759 0.241 0.938
F 0.292 0.194 0.904
F 0.704 0.685 0.483
F 0.355 0.210 0.100
F 0.114 0.948 0.049
F 0.507 0.508 0.811
F 0.890 0.715 0.724
F 0.209 0.024 0.261
F 0.607 0.540 0.036
F 0.357 0.791 0.919
F 0.014 0.304 0.743
F 0.111 0.593 0.063
F 0.846 0.354 0.331
F 0.574 0.347 0.664
F 0.625 0.875 0.023
F 0.467 0.753 0.645
F 0.358 0.705 0.169
F 0.103 0.932 0.472
F 0.871 0.964 0.842
F 0.486 0.421 0.467
F 0.684 0.936 0.179
F 0.579 0.073 0.544
F 0.580 0.678 0.326
F 0.033 0.020 0.649
F 0.794 0.244 0.155
F 0.354 0.347 0.241
F 0.116 0.569 0.584
F 0.072 0.611 0.357
F 0.437 0.039 0.745
Dy has 7 or 8 F at 2.14–2.55 Å; V has 6 F at 1.70–1.96 Å; Pb has 7 F at 1.99–2.36 Å.
By those neighbours, the Dy polyhedra share corners and edges with one another and form isolated groups; no two V share an anion; no two Pb share an anion. All the bonds between cations and anions together form sheets.

F2-1, one ordering of polymorph S1, as relaxed in r²SCAN+rVV10 with no U, in fractional coordinates:
P1; a 5.085, b 7.438, c 14.667, α 76.1, β 80.5, γ 79.1
Dy 0.756 0.648 0.981
Dy 0.525 0.720 0.392
Dy 0.552 0.210 0.210
V 0.995 0.469 0.596
V 0.411 0.236 0.945
V 0.280 0.862 0.773
Pb 0.138 0.761 0.187
Pb 0.927 0.163 0.415
F 0.290 0.566 0.528
F 0.659 0.418 0.410
F 0.149 0.927 0.667
F 0.338 0.948 0.250
F 0.017 0.745 0.056
F 0.202 0.640 0.331
F 0.419 0.777 0.895
F 0.150 0.110 0.972
F 0.268 0.478 0.183
F 0.744 0.966 0.346
F 0.420 0.639 0.754
F 0.663 0.394 0.932
F 0.753 0.416 0.100
F 0.761 0.682 0.252
F 0.980 0.742 0.840
F 0.930 0.631 0.665
F 0.167 0.446 0.958
F 0.661 0.039 0.946
F 0.072 0.302 0.511
F 0.415 0.282 0.825
F 0.309 0.233 0.349
F 0.905 0.022 0.153
F 0.809 0.642 0.502
F 0.484 0.793 0.091
F 0.886 0.272 0.270
F 0.705 0.375 0.638
F 0.197 0.913 0.451
F 0.090 0.051 0.815
F 0.565 0.962 0.733
F 0.673 0.055 0.523
F 0.197 0.308 0.668
F 0.418 0.196 0.076
Dy has 7 or 8 F at 2.14–2.55 Å; V has 6 F at 1.70–1.95 Å; Pb has 7 F at 1.99–2.36 Å.
By those neighbours, the Dy polyhedra share corners and edges with one another and form isolated groups; no two V share an anion; no two Pb share an anion. All the bonds between cations and anions together form sheets.

A calculation below may use another cell or other axes, or relax the structure again.

## Magnetism of Dy3V3Pb2F32, polymorph S1

The report has this polymorph's magnetic study, which fixed its Hubbard U as follows.

Our DFT code, linear response in r²SCAN+U, polymorph S1, in a first state, with U in = Dy 4.0 eV, cell repeated 2×1×1
Crystal: 80 atoms, lattice volume = 1048.441 Å³
The response gave no U.

Our DFT code, linear response in r²SCAN+U, polymorph S1, in the lowest state of that study, with U in = Dy 2.7 eV, cell repeated 2×1×1
Crystal: 80 atoms, lattice volume = 1048.441 Å³
The response gave no U.

U by element, polymorph S1. The U used comes from the state before the last search, as the mean over that element's sites, and the last column is how far it moves when recalculated in that search's lowest state
element  U used (eV)  from              change (eV)
Dy       2.7          matched to HSE06  0.02

## Charges and bonding of Dy3V3Pb2F32 in polymorph S1

Values are for ordering S1 (P1) alone. It stands for 100% of this polymorph's weight at 300 K, which includes any orderings that have no DFT of their own.

Bader's analysis divides space at the surfaces across which the electron density has no gradient, so that each nucleus has a basin. The basins were found in the density of all electrons, rebuilt from the projector-augmented waves, with the weights of Yu and Trinkle in critic2. The smooth valence density was then added up in them, since a grid can't resolve the cusps at the nuclei.

The cell has 40 atoms, and these vectors in Å, which fix the axes x, y and z and all fractional coordinates: a₁ = (5.0870, 0.0007, 0.0001); a₂ = (1.4103, 7.3059, 0.0010); a₃ = (2.4278, 3.1271, 14.1328). The 4f electrons of Dy are kept in the core, so their levels, moments and transitions are left out. The density is that of r²SCAN+rVV10 in VASP at 600 eV, on a 5×3×2 mesh of k-points, and is tabulated on a grid of 80×108×216 points.

```
       N       E                     dE             d eps       ncg     rms          rms(c)
DAV:   1    -0.471364825693E+03   -0.47136E+03   -0.68457E+00  9376   0.207E+01    0.419E+00
DAV:   2    -0.471458092265E+03   -0.93267E-01   -0.11850E+00 11696   0.959E+00    0.236E+00
DAV:   3    -0.471445101198E+03    0.12991E-01   -0.13954E-01 11792   0.624E+00    0.178E+00
DAV:   4    -0.471424425455E+03    0.20676E-01   -0.42513E-02 12160   0.318E+00    0.590E-01
DAV:   5    -0.471424329563E+03    0.95892E-04   -0.88869E-03 11944   0.803E-01    0.267E-01
DAV:   6    -0.471424163960E+03    0.16560E-03   -0.36755E-03 12424   0.512E-01    0.761E-02
DAV:   7    -0.471424139677E+03    0.24284E-04   -0.51482E-04 11584   0.264E-01    0.559E-02
DAV:   8    -0.471424117515E+03    0.22162E-04   -0.26242E-05  5440   0.115E-01    0.286E-02
DAV:   9    -0.471424109433E+03    0.80819E-05   -0.65987E-05  6840   0.109E-01
   1 F= -.47142411E+03 E0= -.47142411E+03  d E =-.240923E-48
```

This is critic2's table, with the atoms in order of atomic number. Volumes are in bohr³, each of 0.14818 Å³. The last column has the valence electrons in each basin, and the columns cp, ncp and mult, which label the sites, aren't used. Nor are Pop and Lap, the sums of the whole density and its Laplacian, which the cusps spoil.

```
* Integrated atomic properties
# Integrable properties 1 to 4
# Id   cp   ncp   Name  Z   mult     Volume            Pop             Lap          electrons
  1    1    1      F    9   --   9.21543755E+01  9.64188485E+00  1.83965499E+00  7.67414956E+00
  2    2    2      F    9   --   9.33338593E+01  9.74428588E+00  4.51030053E-01  7.73743910E+00
  3    3    3      F    9   --   1.08698609E+02  9.52697573E+00  3.86937685E-01  7.47824743E+00
  4    4    4      F    9   --   9.03448993E+01  9.71184170E+00  8.53806659E-01  7.70392526E+00
  5    5    5      F    9   --   8.66319547E+01  9.68785726E+00  1.15747217E+00  7.67582847E+00
  6    6    6      F    9   --   9.21548466E+01  9.64210444E+00 -5.43618360E-01  7.65842338E+00
  7    7    7      F    9   --   8.73796020E+01  9.65323940E+00  2.64642111E-01  7.70929794E+00
  8    8    8      F    9   --   8.84209725E+01  9.49622900E+00 -8.95352685E-01  7.53944475E+00
  9    9    9      F    9   --   9.04460669E+01  9.69906510E+00 -5.65067428E-01  7.69017846E+00
  10   10   10     F    9   --   8.57005572E+01  9.66179609E+00 -1.27598936E+00  7.67805836E+00
  11   11   11     F    9   --   1.03177707E+02  9.42730538E+00  8.27998221E-02  7.47614050E+00
  12   12   12     F    9   --   8.70830450E+01  9.61457185E+00  1.67815725E-01  7.63324253E+00
  13   13   13     F    9   --   8.75560634E+01  9.60879269E+00  3.14004331E+00  7.67049169E+00
  14   14   14     F    9   --   8.88869040E+01  9.69328383E+00 -1.46960680E+00  7.69691329E+00
  15   15   15     F    9   --   9.94697454E+01  9.67231447E+00  1.33641622E+00  7.64905007E+00
  16   16   16     F    9   --   1.05823084E+02  9.41319286E+00  1.76303071E-01  7.46428117E+00
  17   17   17     F    9   --   9.05789345E+01  9.64623203E+00  9.63054814E-02  7.68858826E+00
  18   18   18     F    9   --   8.78278159E+01  9.46544407E+00 -4.04912683E-01  7.46936770E+00
  19   19   19     F    9   --   8.57400403E+01  9.63643163E+00 -1.11494168E-01  7.68740923E+00
  20   20   20     F    9   --   9.95446986E+01  9.41656865E+00 -3.00358436E-01  7.45319595E+00
  21   21   21     F    9   --   1.22677521E+02  9.57220955E+00  6.39019706E-02  7.58134715E+00
  22   22   22     F    9   --   8.95361669E+01  9.71105165E+00  2.17130480E+00  7.66794558E+00
  23   23   23     F    9   --   8.86343174E+01  9.62667342E+00 -1.33344914E-01  7.62884843E+00
  24   24   24     F    9   --   9.50793408E+01  9.51914194E+00 -2.15224738E-01  7.50960956E+00
  25   25   25     F    9   --   9.65305214E+01  9.66495633E+00 -3.92471367E-01  7.68363539E+00
  26   26   26     F    9   --   9.69022958E+01  9.40120221E+00  2.84489824E-01  7.45550673E+00
  27   27   27     F    9   --   8.42616504E+01  9.79652707E+00 -7.77417134E-01  7.76035171E+00
  28   28   28     F    9   --   9.20320420E+01  9.61858307E+00  3.30285653E-02  7.68367848E+00
  29   29   29     F    9   --   1.02108882E+02  9.48358426E+00  6.97060762E-01  7.51768747E+00
  30   30   30     F    9   --   8.85676852E+01  9.65011624E+00 -3.05281806E-01  7.69208661E+00
  31   31   31     F    9   --   1.03803836E+02  9.58922551E+00 -8.99204200E-02  7.46992887E+00
  32   32   32     F    9   --   8.44807429E+01  9.94084267E+00  9.48462087E-02  7.74621590E+00
  33   33   33     V    23  --   3.98705332E+01  2.02216968E+01 -3.53380569E-01  1.04020661E+01
  34   34   34     V    23  --   3.93605043E+01  2.23526880E+01 -2.64253107E+00  1.03960683E+01
  35   35   35     V    23  --   3.99338856E+01  1.96170637E+01 -1.48133282E-01  1.04094901E+01
  36   36   36     Dy   66  --   8.92948444E+01  6.03370951E+01 -3.86457781E-01  6.66630009E+00
  37   37   37     Dy   66  --   8.58340935E+01  6.37899968E+01 -2.16474266E-01  6.68147358E+00
  38   38   38     Dy   66  --   8.57836744E+01  6.14536330E+01 -1.37494326E+00  6.68431211E+00
  39   39   39     Pb   82  --   8.29619956E+01  7.39924516E+01 -2.96979892E-01  1.34505989E+01
  40   40   40     Pb   82  --   8.56974160E+01  8.22954295E+01 -3.98899004E-01  1.34791754E+01
------------------------------------------------------------------------------------------------
  Sum                            3.54430573E+03  7.11693585E+02 -9.78617187E-12  3.22000000E+02
```

critic2 took 8.3 s, reading the grids included, with 16 threads (AMD EPYC).

The basins hold 322.000 of the cell's 322 valence electrons, and fill 525.21 of its 525.21 Å³. An atom's charge is the valence count that the calculation gives it, less the electrons N in its basin. Its radius is that of a sphere of the basin's volume.

| Site | Atoms | Fractional position | Valence | N | Charge (e) | Volume (Å³) | Radius (Å) |
| --- | --- | --- | --- | --- | --- | --- | --- |
| Dy1 | 1 | 0.019 0.339 0.013 | 9 | 6.666 | +2.334 | 13.23 | 1.47 |
| Dy2 | 1 | 0.250 0.266 0.603 | 9 | 6.681 | +2.319 | 12.72 | 1.45 |
| Dy3 | 1 | 0.224 0.776 0.785 | 9 | 6.684 | +2.316 | 12.71 | 1.45 |
| V1 | 1 | 0.781 0.518 0.399 | 13 | 10.402 | +2.598 | 5.91 | 1.12 |
| V2 | 1 | 0.364 0.750 0.050 | 13 | 10.396 | +2.604 | 5.83 | 1.12 |
| V3 | 1 | 0.494 0.125 0.222 | 13 | 10.409 | +2.591 | 5.92 | 1.12 |
| Pb1 | 1 | 0.637 0.226 0.808 | 16 | 13.451 | +2.549 | 12.29 | 1.43 |
| Pb2 | 1 | 0.849 0.823 0.580 | 16 | 13.479 | +2.521 | 12.70 | 1.45 |
| F1 | 1 | 0.966 0.344 0.493 | 7 | 7.674 | -0.674 | 13.66 | 1.48 |
| F2 | 1 | 0.022 0.570 0.894 | 7 | 7.737 | -0.737 | 13.83 | 1.49 |
| F3 | 1 | 0.624 0.058 0.328 | 7 | 7.478 | -0.478 | 16.11 | 1.57 |
| F4 | 1 | 0.759 0.241 0.938 | 7 | 7.704 | -0.704 | 13.39 | 1.47 |
| F5 | 1 | 0.292 0.194 0.904 | 7 | 7.676 | -0.676 | 12.84 | 1.45 |
| F6 | 1 | 0.704 0.685 0.483 | 7 | 7.658 | -0.658 | 13.66 | 1.48 |
| F7 | 1 | 0.355 0.210 0.100 | 7 | 7.709 | -0.709 | 12.95 | 1.46 |
| F8 | 1 | 0.114 0.948 0.049 | 7 | 7.539 | -0.539 | 13.10 | 1.46 |
| F9 | 1 | 0.507 0.508 0.811 | 7 | 7.690 | -0.690 | 13.40 | 1.47 |
| F10 | 1 | 0.890 0.715 0.724 | 7 | 7.678 | -0.678 | 12.70 | 1.45 |
| F11 | 1 | 0.209 0.024 0.261 | 7 | 7.476 | -0.476 | 15.29 | 1.54 |
| F12 | 1 | 0.607 0.540 0.036 | 7 | 7.633 | -0.633 | 12.90 | 1.46 |
| F13 | 1 | 0.357 0.791 0.919 | 7 | 7.670 | -0.670 | 12.97 | 1.46 |
| F14 | 1 | 0.014 0.304 0.743 | 7 | 7.697 | -0.697 | 13.17 | 1.47 |
| F15 | 1 | 0.111 0.593 0.063 | 7 | 7.649 | -0.649 | 14.74 | 1.52 |
| F16 | 1 | 0.846 0.354 0.331 | 7 | 7.464 | -0.464 | 15.68 | 1.55 |
| F17 | 1 | 0.574 0.347 0.664 | 7 | 7.689 | -0.689 | 13.42 | 1.47 |
| F18 | 1 | 0.625 0.875 0.023 | 7 | 7.469 | -0.469 | 13.01 | 1.46 |
| F19 | 1 | 0.467 0.753 0.645 | 7 | 7.687 | -0.687 | 12.71 | 1.45 |
| F20 | 1 | 0.358 0.705 0.169 | 7 | 7.453 | -0.453 | 14.75 | 1.52 |
| F21 | 1 | 0.103 0.932 0.472 | 7 | 7.581 | -0.581 | 18.18 | 1.63 |
| F22 | 1 | 0.871 0.964 0.842 | 7 | 7.668 | -0.668 | 13.27 | 1.47 |
| F23 | 1 | 0.486 0.421 0.467 | 7 | 7.629 | -0.629 | 13.13 | 1.46 |
| F24 | 1 | 0.684 0.936 0.179 | 7 | 7.510 | -0.510 | 14.09 | 1.50 |
| F25 | 1 | 0.579 0.073 0.544 | 7 | 7.684 | -0.684 | 14.30 | 1.51 |
| F26 | 1 | 0.580 0.678 0.326 | 7 | 7.455 | -0.455 | 14.36 | 1.51 |
| F27 | 1 | 0.033 0.020 0.649 | 7 | 7.760 | -0.760 | 12.49 | 1.44 |
| F28 | 1 | 0.794 0.244 0.155 | 7 | 7.684 | -0.684 | 13.64 | 1.48 |
| F29 | 1 | 0.354 0.347 0.241 | 7 | 7.518 | -0.518 | 15.13 | 1.53 |
| F30 | 1 | 0.116 0.569 0.584 | 7 | 7.692 | -0.692 | 13.12 | 1.46 |
| F31 | 1 | 0.072 0.611 0.357 | 7 | 7.470 | -0.470 | 15.38 | 1.54 |
| F32 | 1 | 0.437 0.039 0.745 | 7 | 7.746 | -0.746 | 12.52 | 1.44 |

For an error bar the charges were found again in r²SCAN with lighter settings: 500 eV, a 2×2×1 mesh, a grid of 60×90×180 points and no rVV10.

```
* Integrated atomic properties
# Integrable properties 1 to 4
# Id   cp   ncp   Name  Z   mult     Volume            Pop             Lap          electrons
  1    1    1      F    9   --   9.19847050E+01  9.86075767E+00  5.01722426E-01  7.67353996E+00
  2    2    2      F    9   --   9.33734948E+01  9.70396125E+00  4.95522806E-01  7.73806164E+00
  3    3    3      F    9   --   1.09310917E+02  9.43612914E+00  2.66718891E-01  7.47681509E+00
  4    4    4      F    9   --   9.03217478E+01  9.63319456E+00 -9.76771203E-01  7.70421116E+00
  5    5    5      F    9   --   8.63778168E+01  9.54279866E+00  3.63661910E-01  7.67461926E+00
  6    6    6      F    9   --   9.23104224E+01  9.65184732E+00 -1.68676592E-01  7.65971114E+00
  7    7    7      F    9   --   8.72879776E+01  9.82195674E+00 -1.33725779E-01  7.70979034E+00
  8    8    8      F    9   --   8.81795619E+01  9.61845128E+00 -1.33679715E-01  7.53555202E+00
  9    9    9      F    9   --   9.03528657E+01  9.66366054E+00  3.03053685E-01  7.69050019E+00
  10   10   10     F    9   --   8.57268097E+01  9.55114594E+00 -4.05155468E-01  7.67889636E+00
  11   11   11     F    9   --   1.03203504E+02  9.44283246E+00  4.36885979E-01  7.47296955E+00
  12   12   12     F    9   --   8.66243933E+01  9.48393542E+00 -1.53717338E-01  7.63040453E+00
  13   13   13     F    9   --   8.77399508E+01  9.56370243E+00  8.03161883E-01  7.67086917E+00
  14   14   14     F    9   --   8.87469071E+01  9.69461121E+00 -6.17337712E-01  7.69616858E+00
  15   15   15     F    9   --   9.93778389E+01  9.53510232E+00  2.01485249E-01  7.64725671E+00
  16   16   16     F    9   --   1.05956008E+02  9.41204401E+00  5.51336299E-01  7.46209236E+00
  17   17   17     F    9   --   9.05524683E+01  9.58250975E+00 -2.06870477E-02  7.68894234E+00
  18   18   18     F    9   --   8.76663217E+01  9.40460093E+00 -2.00244496E-01  7.46551751E+00
  19   19   19     F    9   --   8.56687285E+01  9.91919349E+00 -3.13392811E-01  7.68741363E+00
  20   20   20     F    9   --   1.00922287E+02  9.28982545E+00  3.26974795E-02  7.45241930E+00
  21   21   21     F    9   --   1.22089052E+02  9.83086911E+00  5.15327053E-02  7.57946750E+00
  22   22   22     F    9   --   8.96003891E+01  9.61814211E+00 -1.30683275E-01  7.66841846E+00
  23   23   23     F    9   --   8.83481049E+01  9.99330400E+00 -1.56070737E-01  7.62621516E+00
  24   24   24     F    9   --   9.50759441E+01  9.55344254E+00 -3.38236658E-01  7.50755231E+00
  25   25   25     F    9   --   9.66852619E+01  9.64061306E+00 -5.59963976E-01  7.68453356E+00
  26   26   26     F    9   --   9.66474983E+01  9.51006352E+00  4.09004160E-01  7.45182292E+00
  27   27   27     F    9   --   8.42549221E+01  9.86312308E+00 -4.26523864E-01  7.76108682E+00
  28   28   28     F    9   --   9.15668892E+01  9.74116755E+00 -6.54326571E-02  7.68315931E+00
  29   29   29     F    9   --   1.02109693E+02  9.45356628E+00  1.46665197E-01  7.51569902E+00
  30   30   30     F    9   --   8.85826547E+01  9.86760988E+00 -1.47342360E+00  7.69248951E+00
  31   31   31     F    9   --   1.03050160E+02  9.47213314E+00  1.29052867E-01  7.46574005E+00
  32   32   32     F    9   --   8.44070024E+01  9.68996424E+00 -2.14478645E-01  7.74668099E+00
  33   33   33     V    23  --   3.99825009E+01  1.95866926E+01 -1.35344777E-01  1.04140502E+01
  34   34   34     V    23  --   3.95293941E+01  1.97541122E+01 -3.34822902E-02  1.04087745E+01
  35   35   35     V    23  --   4.00821029E+01  2.03922512E+01 -1.68444436E-01  1.04219234E+01
  36   36   36     Dy   66  --   8.97636241E+01  5.86105204E+01 -4.04606644E-02  6.66623730E+00
  37   37   37     Dy   66  --   8.60142696E+01  6.32190999E+01  1.05617926E+00  6.68045321E+00
  38   38   38     Dy   66  --   8.58688380E+01  5.93921014E+01 -6.26974146E-01  6.68230912E+00
  39   39   39     Pb   82  --   8.30083673E+01  7.22966953E+01  7.45037899E-01  1.34494319E+01
  40   40   40     Pb   82  --   8.56933888E+01  7.59633263E+01  9.64437854E-01  1.34777284E+01
  41    --   --    ??   --  --   1.51584648E-01  3.35561104E-04  6.78438581E-02  3.33966151E-04
  42    --   --    ??   --  --   1.09361988E-01  1.31756216E-04 -3.30925230E-02  1.32304050E-04
------------------------------------------------------------------------------------------------
  Sum                            3.54430573E+03  6.97261526E+02  4.67664796E-12  3.21999991E+02
```

critic2 took 2.3 s, reading the grids included, with 16 threads (Intel(R) Xeon(R) Processor).

Then they were found with those settings in the hybrid HSE06.

```
       N       E                     dE             d eps       ncg     rms          rms(c)
DAV:   1    -0.287215073379E+03   -0.28722E+03   -0.73620E+00  2295   0.362E+01    0.461E+00
DAV:   2    -0.286921493084E+03    0.29358E+00   -0.10100E+00  2670   0.104E+01    0.255E+00
DAV:   3    -0.286940905679E+03   -0.19413E-01   -0.17591E-01  2685   0.543E+00    0.244E+00
DAV:   4    -0.286912947582E+03    0.27958E-01   -0.44330E-02  2565   0.269E+00    0.166E+00
DAV:   5    -0.286908426918E+03    0.45207E-02   -0.30130E-02  2625   0.173E+00    0.109E+00
DAV:   6    -0.286906221405E+03    0.22055E-02   -0.41047E-03  1350   0.800E-01    0.798E-01
DAV:   7    -0.286905063980E+03    0.11574E-02   -0.15892E-03  1020   0.541E-01    0.607E-01
DAV:   8    -0.286904692612E+03    0.37137E-03   -0.12902E-03   915   0.379E-01    0.463E-01
DAV:   9    -0.286904498653E+03    0.19396E-03   -0.86595E-04   900   0.320E-01    0.349E-01
DAV:  10    -0.286904439845E+03    0.58808E-04   -0.65267E-04   900   0.290E-01    0.263E-01
DAV:  11    -0.286904430384E+03    0.94607E-05   -0.52991E-04   870   0.256E-01    0.199E-01
DAV:  12    -0.286904440446E+03   -0.10062E-04   -0.39458E-04   825   0.236E-01    0.151E-01
DAV:  13    -0.286904454809E+03   -0.14363E-04   -0.29959E-04   810   0.210E-01    0.115E-01
DAV:  14    -0.286904470482E+03   -0.15673E-04   -0.23398E-04   750   0.183E-01
   1 F= -.28690447E+03 E0= -.28690447E+03  d E =-.753789E-90
```

```
* Integrated atomic properties
# Integrable properties 1 to 4
# Id   cp   ncp   Name  Z   mult     Volume            Pop             Lap          electrons
  1    1    1      F    9   --   9.20316250E+01  9.87454026E+00  4.50808604E-01  7.68728940E+00
  2    2    2      F    9   --   9.34696376E+01  9.71378986E+00  4.99899660E-01  7.74807200E+00
  3    3    3      F    9   --   1.09531190E+02  9.45417785E+00  1.99409234E-01  7.49426137E+00
  4    4    4      F    9   --   9.05361598E+01  9.64388238E+00 -8.61462119E-01  7.71494110E+00
  5    5    5      F    9   --   8.66517273E+01  9.55295673E+00  3.64710274E-01  7.68485211E+00
  6    6    6      F    9   --   9.25338059E+01  9.66864545E+00 -1.36974461E-01  7.67633250E+00
  7    7    7      F    9   --   8.72704540E+01  9.83520079E+00 -1.46493475E-01  7.72261918E+00
  8    8    8      F    9   --   8.83091490E+01  9.63533046E+00 -1.17949548E-01  7.55253817E+00
  9    9    9      F    9   --   9.06327627E+01  9.67357169E+00  4.41149146E-01  7.70061122E+00
  10   10   10     F    9   --   8.59987706E+01  9.56157671E+00 -4.18296812E-01  7.68931293E+00
  11   11   11     F    9   --   1.03316884E+02  9.46066853E+00  3.82276489E-01  7.49017885E+00
  12   12   12     F    9   --   8.66966933E+01  9.49934127E+00 -1.53774782E-01  7.64594968E+00
  13   13   13     F    9   --   8.78073615E+01  9.57707198E+00  7.35239598E-01  7.68440900E+00
  14   14   14     F    9   --   8.91402151E+01  9.70517070E+00 -6.33980651E-01  7.70688378E+00
  15   15   15     F    9   --   9.95384086E+01  9.55047044E+00  1.53641440E-01  7.66266782E+00
  16   16   16     F    9   --   1.06134846E+02  9.42984212E+00  4.89993607E-01  7.47943653E+00
  17   17   17     F    9   --   9.09401442E+01  9.59362351E+00  9.14872913E-02  7.70018955E+00
  18   18   18     F    9   --   8.78227377E+01  9.42098084E+00 -2.20481713E-01  7.48210006E+00
  19   19   19     F    9   --   8.59860322E+01  9.92977315E+00  7.30758520E-03  7.69810162E+00
  20   20   20     F    9   --   1.01059186E+02  9.30674093E+00  8.85104239E-02  7.46928325E+00
  21   21   21     F    9   --   1.22529495E+02  9.84187387E+00  2.33089092E-02  7.59008913E+00
  22   22   22     F    9   --   8.98936418E+01  9.62810090E+00 -1.32867387E-01  7.67851008E+00
  23   23   23     F    9   --   8.83813239E+01  1.00088920E+01 -1.56873923E-01  7.64182484E+00
  24   24   24     F    9   --   9.51919688E+01  9.57268176E+00 -3.25852144E-01  7.52635695E+00
  25   25   25     F    9   --   9.69743717E+01  9.65175984E+00 -5.45526055E-01  7.69554001E+00
  26   26   26     F    9   --   9.67114615E+01  9.52752178E+00  4.09689661E-01  7.46890379E+00
  27   27   27     F    9   --   8.45617631E+01  9.87363359E+00 -3.75507469E-01  7.77171022E+00
  28   28   28     F    9   --   9.15061371E+01  9.75525376E+00 -2.29889596E-02  7.69664869E+00
  29   29   29     F    9   --   1.02329407E+02  9.47256279E+00  8.54343511E-02  7.53423564E+00
  30   30   30     F    9   --   8.88368242E+01  9.87860395E+00 -1.54343566E+00  7.70351104E+00
  31   31   31     F    9   --   1.03230044E+02  9.48974184E+00  1.50320663E-01  7.48293401E+00
  32   32   32     F    9   --   8.47027198E+01  9.70110173E+00 -2.16628726E-01  7.75793989E+00
  33   33   33     V    23  --   3.94947941E+01  1.94940486E+01 -1.23202697E-01  1.03213178E+01
  34   34   34     V    23  --   3.90478379E+01  1.96598389E+01 -5.88733325E-03  1.03146059E+01
  35   35   35     V    23  --   3.96118494E+01  2.03019686E+01 -4.30290938E-02  1.03307199E+01
  36   36   36     Dy   66  --   8.95446721E+01  5.85903743E+01 -1.95188988E-02  6.64683369E+00
  37   37   37     Dy   66  --   8.58044417E+01  6.31999177E+01  1.00481929E+00  6.66185075E+00
  38   38   38     Dy   66  --   8.56690707E+01  5.93731107E+01 -5.77175378E-01  6.66393484E+00
  39   39   39     Pb   82  --   8.10828406E+01  7.22428122E+01  4.58509985E-01  1.33963608E+01
  40   40   40     Pb   82  --   8.36443758E+01  7.59105614E+01  6.84365838E-01  1.34258237E+01
  41    --   --    ??   --  --   1.48899020E-01  3.08668086E-04  5.70252360E-02  3.08953986E-04
------------------------------------------------------------------------------------------------
  Sum                            3.54430573E+03  6.97262025E+02  6.26151908E-13  3.21999991E+02
```

The error bar is the root of the sum of the squares of the two changes in each element's mean. It covers the settings and the choice between these two functionals, and not the choice of how to divide space.

| Element | First run (e) | Lighter settings (e) | HSE06 (e) | ± |
| --- | --- | --- | --- | --- |
| Dy | +2.323 | +2.324 | +2.342 | 0.019 |
| V | +2.597 | +2.585 | +2.678 | 0.094 |
| Pb | +2.535 | +2.536 | +2.589 | 0.052 |
| F | -0.620 | -0.619 | -0.632 | 0.014 |

Hirshfeld's rule divides space otherwise. It shares the density at each point among the atoms in proportion to their free, neutral densities, and usually gives smaller charges. Here it was applied to the smooth valence density of the first run.

```
* Integrated atomic properties
# Integrable properties 1 to 4
# Id   cp   ncp   Name  Z   mult     Volume            Pop             Lap          electrons
  1    1    1      F    9   --   6.28930586E+01  9.16608290E+00 -2.02375081E+00  7.19535871E+00
  2    2    2      F    9   --   6.34388629E+01  9.28680132E+00 -1.94037342E+00  7.27069701E+00
  3    3    3      F    9   --   8.09893248E+01  9.17127951E+00 -1.46691470E+00  7.12323158E+00
  4    4    4      F    9   --   6.24944160E+01  9.23840071E+00 -1.99710379E+00  7.22345555E+00
  5    5    5      F    9   --   6.11091965E+01  9.21486976E+00 -2.01060617E+00  7.19671789E+00
  6    6    6      F    9   --   6.46297673E+01  9.16342096E+00 -2.02881742E+00  7.17855086E+00
  7    7    7      F    9   --   6.07525097E+01  9.16769779E+00 -2.04605581E+00  7.22050205E+00
  8    8    8      F    9   --   6.53155991E+01  9.08507404E+00 -1.74596081E+00  7.12862346E+00
  9    9    9      F    9   --   6.17173233E+01  9.22155656E+00 -2.03833471E+00  7.20576460E+00
  10   10   10     F    9   --   6.03305943E+01  9.18577603E+00 -2.01303025E+00  7.19544431E+00
  11   11   11     F    9   --   7.89088037E+01  9.07079185E+00 -1.46323993E+00  7.12031140E+00
  12   12   12     F    9   --   6.09204585E+01  9.15146217E+00 -1.99442979E+00  7.16827266E+00
  13   13   13     F    9   --   6.04443667E+01  9.12917969E+00 -2.04262627E+00  7.18727460E+00
  14   14   14     F    9   --   6.16609626E+01  9.20857138E+00 -2.04866245E+00  7.20632226E+00
  15   15   15     F    9   --   6.59629626E+01  9.20279594E+00 -1.98320779E+00  7.17765424E+00
  16   16   16     F    9   --   7.69214911E+01  9.05314818E+00 -1.49327933E+00  7.10494516E+00
  17   17   17     F    9   --   6.23796101E+01  9.16269521E+00 -2.03664877E+00  7.19918765E+00
  18   18   18     F    9   --   6.74595275E+01  9.10144256E+00 -1.51605305E+00  7.10611037E+00
  19   19   19     F    9   --   6.11455760E+01  9.16485545E+00 -1.99713067E+00  7.20968539E+00
  20   20   20     F    9   --   7.51253856E+01  9.06818521E+00 -1.42466186E+00  7.10553677E+00
  21   21   21     F    9   --   8.74861228E+01  9.19993559E+00 -1.49610541E+00  7.20485176E+00
  22   22   22     F    9   --   6.27791725E+01  9.24006814E+00 -2.01138170E+00  7.19002838E+00
  23   23   23     F    9   --   6.25267452E+01  9.17527473E+00 -1.93446632E+00  7.17516177E+00
  24   24   24     F    9   --   7.13652560E+01  9.15941688E+00 -1.49960020E+00  7.15057048E+00
  25   25   25     F    9   --   6.59879521E+01  9.19487095E+00 -1.99661141E+00  7.20635161E+00
  26   26   26     F    9   --   7.34323392E+01  9.05198086E+00 -1.45409949E+00  7.10700748E+00
  27   27   27     F    9   --   5.79717135E+01  9.27939565E+00 -2.18868186E+00  7.23804927E+00
  28   28   28     F    9   --   6.34966820E+01  9.15084035E+00 -1.97282096E+00  7.21247626E+00
  29   29   29     F    9   --   7.45492184E+01  9.11664023E+00 -1.52202788E+00  7.15143527E+00
  30   30   30     F    9   --   6.17500521E+01  9.18149594E+00 -2.00191121E+00  7.21590536E+00
  31   31   31     F    9   --   7.78204893E+01  9.23549725E+00 -1.46472357E+00  7.11689917E+00
  32   32   32     F    9   --   5.83078265E+01  9.42720322E+00 -2.18428547E+00  7.22823616E+00
  33   33   33     V    23  --   1.67361361E+02  2.21229540E+01  7.81896217E+00  1.22966860E+01
  34   34   34     V    23  --   1.48770454E+02  2.42589106E+01  7.75947052E+00  1.22938749E+01
  35   35   35     V    23  --   1.57748209E+02  2.15368394E+01  7.88754355E+00  1.23227218E+01
  36   36   36     Dy   66  --   2.05360237E+02  6.19398570E+01  7.17000683E+00  8.30206790E+00
  37   37   37     Dy   66  --   1.95887034E+02  6.54279868E+01  7.20709613E+00  8.35198142E+00
  38   38   38     Dy   66  --   1.89596562E+02  6.30907681E+01  7.19648914E+00  8.35307059E+00
  39   39   39     Pb   82  --   1.66052164E+02  7.57023165E+01  7.01867132E+00  1.51735047E+01
  40   40   40     Pb   82  --   1.81456343E+02  8.39872460E+01  6.97936361E+00  1.51854727E+01
------------------------------------------------------------------------------------------------
  Sum                            3.54430573E+03  7.11693585E+02  1.05988995E-10  3.22000000E+02
```

critic2 took 13.1 s, reading the grids included, with 16 threads (AMD EPYC).

| Element | Valence | Mean N | Hirshfeld charge (e) | Bader charge (e) |
| --- | --- | --- | --- | --- |
| Dy | 9 | 8.336 | +0.664 | +2.323 |
| V | 13 | 12.304 | +0.696 | +2.597 |
| Pb | 16 | 15.180 | +0.821 | +2.535 |
| F | 7 | 7.179 | -0.179 | -0.620 |

The nominal charges are oxidation states that were assumed with the composition, and not calculated, so they need not be this structure's. Against them the mean Bader charges are Dy +2.32 for +3 (77%), V +2.60 for +5 (52%), Pb +2.54 for +4 (63%) and F -0.62 for -1 (62%).

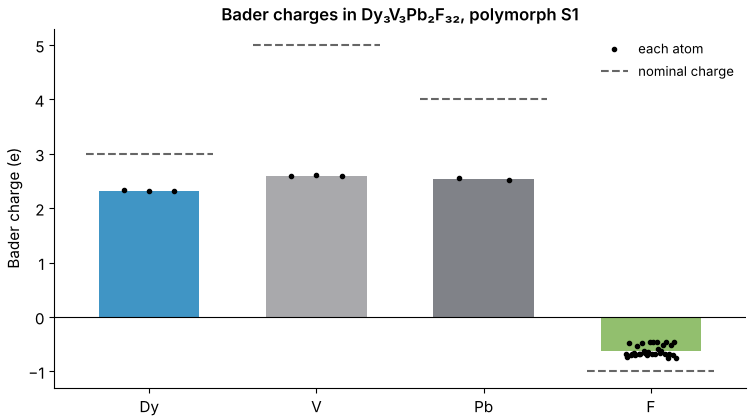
The Bader charge of each atom (dots) and each element's mean (bars), with the assumed nominal charges (dashed).

Neighbours are pairs with no third atom in the sphere that they span, and within 1.2 times either atom's nearest distance, with each distance scaled by the two covalent radii. A contact with under a fifth of the density of the densest one between the same elements is left out, as is one whose line dips twice. Along each pair's straight line the density of all electrons was interpolated, and its least value found. That lies close to the bond critical point of an unbent bond. It is low where closed shells touch, and higher where electrons are shared. Its place divides the distance into two radii.

| Pair | Distance (Å) | In the cell | Least density (e/Å³) | First radius (Å) | Second radius (Å) |
| --- | --- | --- | --- | --- | --- |
| V1–F26 | 1.700 | 1 | 1.291 | 0.87 | 0.83 |
| V2–F20 | 1.700 | 1 | 1.290 | 0.87 | 0.83 |
| V1–F16 | 1.704 | 1 | 1.275 | 0.87 | 0.83 |
| V2–F18 | 1.709 | 1 | 1.261 | 0.87 | 0.84 |
| V3–F11 | 1.709 | 1 | 1.256 | 0.87 | 0.84 |
| V1–F31 | 1.710 | 1 | 1.255 | 0.87 | 0.84 |
| V3–F3 | 1.710 | 1 | 1.252 | 0.87 | 0.84 |
| V3–F24 | 1.735 | 1 | 1.167 | 0.88 | 0.85 |
| V3–F29 | 1.739 | 1 | 1.155 | 0.89 | 0.85 |
| V2–F8 | 1.750 | 1 | 1.107 | 0.89 | 0.86 |
| V1–F23 | 1.829 | 1 | 0.875 | 0.93 | 0.90 |
| V2–F12 | 1.829 | 1 | 0.876 | 0.93 | 0.90 |
| V2–F15 | 1.852 | 1 | 0.822 | 0.94 | 0.91 |
| V2–F13 | 1.872 | 1 | 0.771 | 0.95 | 0.92 |
| V1–F1 | 1.887 | 1 | 0.740 | 0.94 | 0.94 |
| V1–F6 | 1.903 | 1 | 0.704 | 0.95 | 0.95 |
| V3–F28 | 1.922 | 1 | 0.674 | 0.96 | 0.96 |
| V3–F7 | 1.956 | 1 | 0.612 | 0.98 | 0.98 |
| Pb2–F21 | 1.989 | 1 | 0.861 | 1.07 | 0.91 |
| Pb1–F22 | 2.072 | 1 | 0.686 | 1.12 | 0.95 |
| Pb1–F5 | 2.078 | 1 | 0.678 | 1.12 | 0.96 |
| Pb1–F9 | 2.092 | 1 | 0.649 | 1.13 | 0.96 |
| Pb2–F25 | 2.103 | 1 | 0.634 | 1.14 | 0.97 |
| Pb2–F30 | 2.106 | 1 | 0.627 | 1.14 | 0.97 |
| Pb2–F10 | 2.107 | 1 | 0.634 | 1.12 | 0.99 |
| Pb1–F14 | 2.115 | 1 | 0.619 | 1.14 | 0.97 |
| Pb2–F19 | 2.118 | 1 | 0.616 | 1.14 | 0.97 |
| Pb1–F17 | 2.133 | 1 | 0.596 | 1.13 | 1.00 |
| Pb1–F4 | 2.146 | 1 | 0.567 | 1.14 | 1.01 |
| Pb2–F6 | 2.230 | 1 | 0.448 | 1.20 | 1.03 |
| Pb1–F32 | 2.292 | 1 | 0.400 | 1.21 | 1.08 |
| Pb2–F27 | 2.362 | 1 | 0.335 | 1.25 | 1.11 |
| Dy1–F2 | 2.141 | 1 | 0.565 | 1.16 | 0.98 |
| Dy1–F4 | 2.171 | 1 | 0.510 | 1.17 | 1.00 |
| Dy2–F30 | 2.188 | 1 | 0.482 | 1.18 | 1.01 |
| Dy2–F25 | 2.193 | 1 | 0.480 | 1.18 | 1.01 |
| Dy3–F2 | 2.198 | 1 | 0.486 | 1.19 | 1.01 |
| Dy3–F10 | 2.206 | 1 | 0.475 | 1.19 | 1.01 |
| Dy1–F28 | 2.219 | 1 | 0.452 | 1.20 | 1.02 |
| Dy3–F13 | 2.219 | 1 | 0.441 | 1.20 | 1.02 |
| Dy3–F9 | 2.219 | 1 | 0.443 | 1.20 | 1.02 |
| Dy2–F27 | 2.226 | 1 | 0.453 | 1.20 | 1.02 |
| Dy1–F7 | 2.229 | 1 | 0.440 | 1.20 | 1.03 |
| Dy2–F17 | 2.234 | 1 | 0.444 | 1.21 | 1.03 |
| Dy3–F22 | 2.236 | 1 | 0.426 | 1.21 | 1.03 |
| Dy3–F19 | 2.240 | 1 | 0.431 | 1.21 | 1.03 |
| Dy2–F1 | 2.247 | 1 | 0.414 | 1.21 | 1.03 |
| Dy2–F14 | 2.253 | 1 | 0.418 | 1.22 | 1.04 |
| Dy1–F5 | 2.278 | 1 | 0.382 | 1.23 | 1.05 |
| Dy2–F23 | 2.319 | 1 | 0.337 | 1.25 | 1.07 |
| Dy3–F32 | 2.321 | 1 | 0.351 | 1.25 | 1.07 |
| Dy1–F15 | 2.335 | 1 | 0.328 | 1.26 | 1.07 |
| Dy1–F12 | 2.359 | 1 | 0.299 | 1.27 | 1.09 |
| Dy2–F32 | 2.546 | 1 | 0.197 | 1.35 | 1.20 |
| Dy3–F27 | 2.546 | 1 | 0.197 | 1.35 | 1.20 |

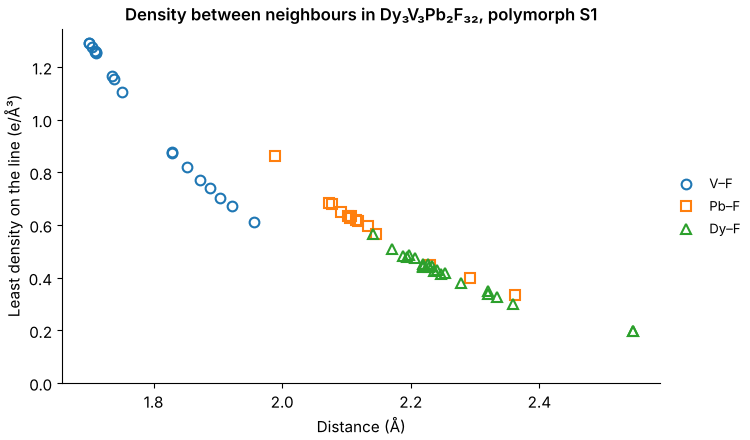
The least electron density on the straight line between each pair of neighbours, against their distance.

This is the density in e/Å³ along the densest contact of each pair of elements, against the share of the way from the first atom to the second.

| Share | V–F, 1.70 Å | Pb–F, 1.99 Å | Dy–F, 2.14 Å |
| --- | --- | --- | --- |
| 0.15 | 21.7 | 77.5 | 68.2 |
| 0.20 | 13.1 | 26.6 | 20.4 |
| 0.25 | 9.65 | 14.4 | 8.25 |
| 0.30 | 6.2 | 7.63 | 4.45 |
| 0.35 | 3.72 | 3.94 | 2.55 |
| 0.40 | 2.27 | 2.11 | 1.46 |
| 0.45 | 1.55 | 1.27 | 0.878 |
| 0.50 | 1.3 | 0.928 | 0.617 |
| 0.55 | 1.38 | 0.866 | 0.57 |
| 0.60 | 1.76 | 1.02 | 0.701 |
| 0.65 | 2.46 | 1.41 | 1.05 |
| 0.70 | 3.6 | 2.15 | 1.74 |
| 0.75 | 5.38 | 3.42 | 3 |
| 0.80 | 7.88 | 5.5 | 5.21 |
| 0.85 | 11.1 | 8.45 | 8.64 |

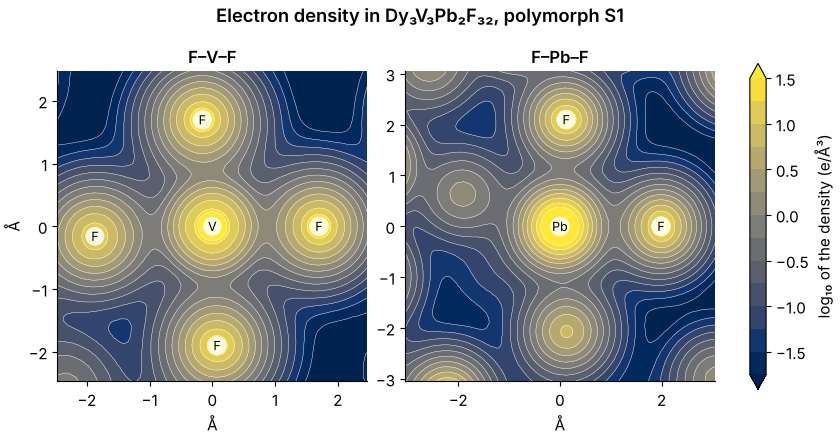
The density of all electrons in planes through F–V–F and F–Pb–F, with contours a quarter of a decade apart. Atoms within 0.35 Å of a plane are labelled.

The electron localisation function, ELF, is near 1 where electrons pair, 0.5 in a uniform gas, and near 0 between closed shells. It was found from the smooth valence orbitals on a grid of 30×48×90 points, so it is only qualitative near a nucleus, and means nothing inside the cores. These are its values along the same lines.

| Share | V–F | Pb–F | Dy–F |
| --- | --- | --- | --- |
| 0.25 | 0.77 | 0.23 | 0.19 |
| 0.30 | 0.76 | 0.14 | 0.29 |
| 0.35 | 0.65 | 0.17 | 0.32 |
| 0.40 | 0.45 | 0.26 | 0.27 |
| 0.45 | 0.27 | 0.32 | 0.19 |
| 0.50 | 0.23 | 0.32 | 0.17 |
| 0.55 | 0.37 | 0.34 | 0.24 |
| 0.60 | 0.60 | 0.47 | 0.44 |
| 0.65 | 0.75 | 0.65 | 0.68 |
| 0.70 | 0.79 | 0.74 | 0.80 |
| 0.75 | 0.77 | 0.75 | 0.83 |

| Pair | Mean ELF where the density is least |
| --- | --- |
| V–F | 0.21 |
| Pb–F | 0.22 |
| Dy–F | 0.15 |

Its maxima above 0.6 that lie over 0.45 Å from every nucleus mark bonding pairs, lone pairs, or the closed outer shell of an anion or a cation. One this close to a heavy atom can lie inside its core. In a void with almost no density the function is unreliable. Those over 0.5 Å beyond the nearest atom's covalent radius aren't listed. This is the highest beside each site.

| Nearest site | ELF | Fractional position | Distance (Å) | Next nearest | Its distance (Å) |
| --- | --- | --- | --- | --- | --- |
| F21 | 0.86 | 0.033 0.958 0.444 | 0.56 | Pb2 | 2.15 |
| F10 | 0.86 | 0.867 0.646 0.733 | 0.53 | F9 | 2.27 |
| F17 | 0.86 | 0.600 0.417 0.656 | 0.54 | Pb1 | 2.36 |
| F25 | 0.86 | 0.633 0.104 0.511 | 0.54 | Pb2 | 2.25 |
| F5 | 0.86 | 0.267 0.125 0.900 | 0.57 | Pb1 | 2.27 |
| F22 | 0.86 | 0.833 0.938 0.878 | 0.53 | F18 | 2.20 |
| F6 | 0.86 | 0.600 0.688 0.500 | 0.55 | V1 | 2.16 |
| F19 | 0.86 | 0.467 0.688 0.633 | 0.56 | Pb2 | 2.29 |
| F14 | 0.86 | 0.000 0.375 0.744 | 0.52 | Pb1 | 2.28 |
| F29 | 0.86 | 0.367 0.417 0.222 | 0.53 | F20 | 2.09 |
| F24 | 0.86 | 0.767 0.917 0.156 | 0.52 | F8 | 2.17 |
| F9 | 0.85 | 0.600 0.542 0.800 | 0.56 | F10 | 2.13 |
| F30 | 0.85 | 0.200 0.583 0.556 | 0.56 | F23 | 2.18 |
| F4 | 0.85 | 0.767 0.167 0.956 | 0.55 | Pb1 | 2.29 |
| F20 | 0.85 | 0.300 0.667 0.200 | 0.55 | V2 | 2.13 |
| F28 | 0.85 | 0.767 0.312 0.167 | 0.56 | V3 | 2.09 |
| F31 | 0.85 | 0.100 0.667 0.367 | 0.52 | V1 | 2.06 |
| F18 | 0.85 | 0.733 0.854 0.011 | 0.55 | V2 | 2.11 |
| F26 | 0.85 | 0.500 0.729 0.333 | 0.52 | V1 | 2.08 |
| F11 | 0.85 | 0.133 0.000 0.244 | 0.56 | V3 | 2.15 |
| F1 | 0.85 | 0.900 0.292 0.511 | 0.55 | V1 | 2.12 |
| F3 | 0.85 | 0.700 0.000 0.333 | 0.52 | V3 | 2.02 |
| F32 | 0.85 | 0.533 0.000 0.733 | 0.54 | Pb1 | 2.39 |
| F16 | 0.85 | 0.900 0.292 0.322 | 0.53 | V1 | 2.18 |
| F12 | 0.85 | 0.567 0.479 0.033 | 0.55 | V2 | 2.13 |
| F7 | 0.85 | 0.433 0.167 0.078 | 0.57 | V3 | 2.13 |
| F27 | 0.85 | 0.933 0.042 0.667 | 0.55 | F10 | 2.42 |
| F23 | 0.85 | 0.400 0.479 0.456 | 0.57 | V1 | 2.03 |
| F15 | 0.85 | 0.067 0.583 0.100 | 0.54 | V2 | 2.07 |
| F8 | 0.85 | 0.033 0.938 0.078 | 0.54 | V2 | 2.02 |
| F13 | 0.85 | 0.433 0.833 0.900 | 0.55 | V2 | 2.12 |
| F2 | 0.85 | 0.933 0.625 0.900 | 0.56 | Dy3 | 2.28 |
| V3 | 0.82 | 0.467 0.146 0.189 | 0.51 | F7 | 1.45 |
| V1 | 0.81 | 0.833 0.479 0.422 | 0.47 | F1 | 1.42 |
| V2 | 0.81 | 0.300 0.708 0.056 | 0.47 | F15 | 1.38 |

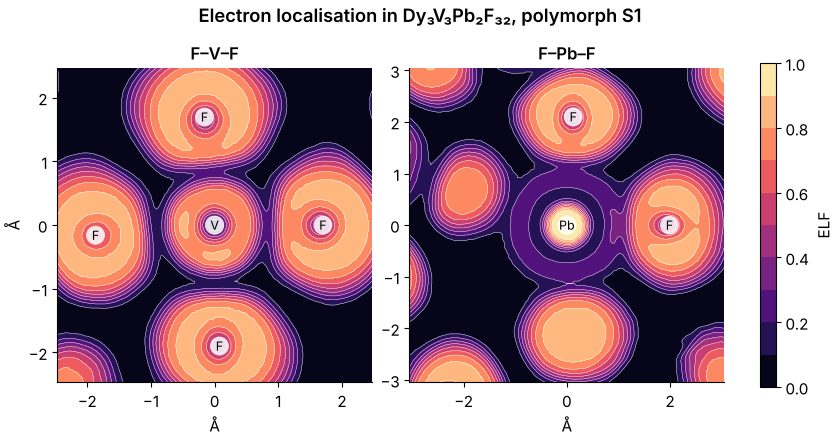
The electron localisation function of the valence electrons in planes through F–V–F and F–Pb–F. Atoms within 0.35 Å of a plane are labelled, and values inside their cores mean nothing. Any specks or ragged edges where the density is low are numerical noise.

VASP averages an electron's electrostatic energy in the smooth density over a small sphere round each nucleus. Between atoms of one element, a lower energy tends to bind the core electrons more tightly. It isn't a core level, which also feels exchange and correlation, and the true shape of the atom's own shells inside its sphere. So calculated core levels can split by more or less. These are VASP's values in eV, with the atoms in order of atomic number.

```
 average (electrostatic) potential at core
       1-121.3064       2-120.0373       3-121.7364       4-120.7302       5-121.1229
       6-121.3025       7-120.7533       8-121.9304       9-120.8856      10-121.0283
      11-121.7277      12-121.5263      13-121.3982      14-121.0467      15-121.4818
      16-122.0744      17-121.1494      18-122.0293      19-120.9303      20-122.1428
      21-120.2740      22-121.2169      23-121.4668      24-121.2422      25-121.0608
      26-122.0595      27-120.9154      28-120.8705      29-121.2385      30-120.8081
      31-121.9216      32-121.0091      33-109.4213      34-109.5251      35-108.9979
      36 -40.2870      37 -40.2702      38 -40.1129      39 -60.4197      40 -60.2329
```

| Site | Energy at the core (eV) | Below the element's mean (eV) | Madelung potential of the Bader charges (V) | Of the nominal charges (V) |
| --- | --- | --- | --- | --- |
| Dy1 | -40.287 | +0.06 | -20.84 | -27.82 |
| Dy2 | -40.270 | +0.05 | -20.05 | -26.47 |
| Dy3 | -40.113 | -0.11 | -20.29 | -26.80 |
| V1 | -109.421 | +0.11 | -25.97 | -48.91 |
| V2 | -109.525 | +0.21 | -25.93 | -48.06 |
| V3 | -108.998 | -0.32 | -26.31 | -49.77 |
| Pb1 | -60.420 | +0.09 | -22.59 | -34.38 |
| Pb2 | -60.233 | -0.09 | -22.49 | -34.92 |
| F1 | -121.306 | +0.04 | +9.55 | +15.59 |
| F2 | -120.037 | -1.23 | +8.65 | +11.09 |
| F3 | -121.736 | +0.47 | +5.85 | +12.22 |
| F4 | -120.730 | -0.53 | +8.46 | +11.88 |
| F5 | -121.123 | -0.14 | +8.75 | +13.02 |
| F6 | -121.302 | +0.04 | +8.98 | +15.68 |
| F7 | -120.753 | -0.51 | +9.30 | +14.34 |
| F8 | -121.930 | +0.67 | +7.37 | +14.33 |
| F9 | -120.886 | -0.38 | +8.88 | +13.09 |
| F10 | -121.028 | -0.23 | +8.93 | +13.38 |
| F11 | -121.728 | +0.46 | +5.80 | +12.11 |
| F12 | -121.526 | +0.26 | +8.96 | +15.68 |
| F13 | -121.398 | +0.13 | +9.65 | +16.26 |
| F14 | -121.047 | -0.22 | +9.41 | +13.97 |
| F15 | -121.482 | +0.22 | +9.00 | +15.26 |
| F16 | -122.074 | +0.81 | +6.21 | +13.26 |
| F17 | -121.149 | -0.11 | +9.35 | +14.01 |
| F18 | -122.029 | +0.77 | +6.39 | +14.38 |
| F19 | -120.930 | -0.33 | +9.02 | +13.48 |
| F20 | -122.143 | +0.88 | +5.89 | +12.70 |
| F21 | -120.274 | -0.99 | +5.34 | +8.80 |
| F22 | -121.217 | -0.05 | +8.82 | +13.33 |
| F23 | -121.467 | +0.20 | +8.71 | +14.98 |
| F24 | -121.242 | -0.02 | +6.06 | +12.23 |
| F25 | -121.061 | -0.20 | +8.99 | +12.96 |
| F26 | -122.059 | +0.80 | +5.83 | +12.31 |
| F27 | -120.915 | -0.35 | +10.70 | +14.57 |
| F28 | -120.871 | -0.39 | +8.78 | +13.64 |
| F29 | -121.239 | -0.02 | +6.27 | +12.75 |
| F30 | -120.808 | -0.46 | +8.93 | +13.23 |
| F31 | -121.922 | +0.66 | +6.00 | +12.62 |
| F32 | -121.009 | -0.25 | +10.39 | +14.54 |

The Madelung potentials are Ewald sums over point charges at the other nuclei. A higher one binds electrons more tightly, but it leaves out the atom's own charge and the shapes of its neighbours, so it need not follow small shifts. Their energy, E = ½ Σ qV, is -7.81 eV per atom with the Bader charges and -21.07 with the nominal ones.

## Elastic constants of Dy3V3Pb2F32, polymorph S1

The elastic tensor says how hard the crystal is to deform in each way, and so whether it is mechanically stable, how stiff a polycrystal or a film of it would be, and how fast sound travels in it. It is found here by straining the cell a little, relaxing the atoms and reading the stress.

### The set-up

The calculations are in VASP, with the projector augmented-wave method, plane waves up to 600 eV and r²SCAN+rVV10. The cell has 40 atoms, and its k-mesh is 4×3×2, centred on Γ. There is no spin polarisation or spin–orbit coupling. The 4f electrons of Dy are frozen in the core, as in the trivalent ion, so any moment of theirs, its coupling to strain and any change of valence are left out. Every distorted cell keeps that mesh and the same Fourier grids, of which the finer is 80×108×216, so that the errors of the grids cancel between cells. VASP calculates one fixed geometry at a time, which is called a point, and a quasi-Newton optimiser outside it moves the atoms between points, with a first guess at the curvatures that it corrects as it goes. The first point of a run starts from rough orbitals in PBE.

These settings move the minimum a little, so the cell was relaxed again, from where an earlier relaxation had ended, and then the atoms alone. The points' volumes were 525.21, 514.77, 525.19, 525.22, 525.22, 525.22, 525.22, 525.22, 525.22, 525.22, 525.22, 525.22, 525.22, 525.22, 525.22, 525.22, 525.22, 525.22, 525.22, 525.22, 525.22, 525.22 and 525.22 Å³. The second is a deliberate change, which tests the stress against the energy. A soft crystal's stress depends strongly on where its atoms sit, so the limit on forces is 3 meV/Å, or 6 after eight points. VASP's input for the last of these points was:

```
ENCUT = 600
PREC = Normal
LASPH = True
GGA_COMPAT = False
LMAXMIX = 6
LREAL = False
ISIF = 2
ALGO = Normal
EDIFF = 2e-06
NELM = 100
NELMIN = 5
NBANDS = 197
ISMEAR = 0
SIGMA = 0.03
NGXF = 80
NGYF = 108
NGZF = 216
NGX = 32
NGY = 48
NGZ = 96
AMIX = 0.4
AMIX_MAG = 0.6
BMIX_MAG = 0.3
AMIN = 0.1
METAGGA = R2SCAN
LUSE_VDW = True
IVDW_NL = 2
BPARAM = 11.95
CPARAM = 0.0093
```

At the first point the electrons settled in these cycles, whose columns are the step, the energy in eV, its change, the change of the band energy, the number of evaluations, and the residuals of the orbitals and of the density:

```
DAV:   1    -0.471629739008E+03   -0.47163E+03   -0.65150E+00  9310   0.229E+01    0.518E+00
DAV:   2    -0.471603825573E+03    0.25913E-01   -0.13158E+00 10340   0.171E+01    0.401E+00
DAV:   3    -0.471440935800E+03    0.16289E+00   -0.28326E-01 10400   0.986E+00    0.187E+00
DAV:   4    -0.471421752588E+03    0.19183E-01   -0.68082E-02 10950   0.260E+00    0.842E-01
DAV:   5    -0.471421990075E+03   -0.23749E-03   -0.12004E-02  9860   0.104E+00    0.296E-01
DAV:   6    -0.471421989596E+03    0.47965E-06   -0.27777E-03 10580   0.667E-01    0.144E-01
DAV:   7    -0.471421762873E+03    0.22672E-03   -0.62459E-04 10560   0.372E-01    0.656E-02
DAV:   8    -0.471421749402E+03    0.13471E-04   -0.12126E-04 10810   0.123E-01    0.332E-02
DAV:   9    -0.471421748926E+03    0.47578E-06   -0.23406E-05  9670   0.582E-02    0.116E-02
DAV:  10    -0.471421746795E+03    0.21318E-05   -0.11419E-05  6010   0.365E-02    0.453E-03
DAV:  11    -0.471421747435E+03   -0.64015E-06   -0.18921E-05  7490   0.280E-02
```

For each point the next listing has VASP's last cycle, its energy in eV and its stress, and then the largest force. The stress is in kbar, in the order xx, yy, zz, xy, yz, zx, and is positive in compression. Below, stresses are multiplied by −0.1, to be in GPa and positive in tension, and are put in the order xx, yy, zz, yz, xz, xy.

```
point 1
DAV:  11    -0.471421747435E+03   -0.64015E-06   -0.18921E-05  7490   0.280E-02
   1 F= -.47142175E+03 E0= -.47142175E+03  d E =-.491225-135
  in kB      -5.63371    -5.39299    -5.40075    -0.08076    -0.10641     0.02678
  largest force 14.7 meV/Å
point 2
DAV:  12    -0.471391703551E+03    0.57349E-07   -0.29212E-06  4160   0.451E-02
   1 F= -.47139170E+03 E0= -.47139170E+03  d E =-.354154-115
  in kB       0.26938     1.03358     0.90070    -0.37135    -0.29517     0.09780
  largest force 59.8 meV/Å
point 3
DAV:  13    -0.471421612370E+03    0.15188E-05   -0.19830E-05  7670   0.335E-02
   1 F= -.47142161E+03 E0= -.47142161E+03  d E =-.506461E-67
  in kB      -5.39137    -5.39907    -5.43742     0.04839     0.00243     0.01110
  largest force 16.9 meV/Å
point 4
DAV:   9    -0.471422071076E+03   -0.17833E-06   -0.63688E-06  5300   0.224E-02
   1 F= -.47142207E+03 E0= -.47142207E+03  d E =-.124927E-61
  in kB      -5.46964    -5.47089    -5.50830     0.02165    -0.01752    -0.00852
  largest force 8.4 meV/Å
point 5
DAV:   5    -0.471422071295E+03   -0.56803E-07   -0.67062E-07  3220   0.915E-03
   1 F= -.47142207E+03 E0= -.47142207E+03  d E =-.418176E-60
  in kB      -5.46635    -5.46851    -5.50538     0.02219    -0.01604    -0.00876
  largest force 6.4 meV/Å
point 6
DAV:  10    -0.471421401291E+03    0.55193E-06   -0.30240E-06  4610   0.226E-02
   1 F= -.47142140E+03 E0= -.47142140E+03  d E =-.316200E-58
  in kB      -5.67740    -5.58237    -5.68075    -0.19055    -0.09590    -0.11207
  largest force 18.7 meV/Å
point 7
DAV:   8    -0.471422067215E+03    0.21305E-06   -0.97114E-06  6840   0.309E-02
   1 F= -.47142207E+03 E0= -.47142207E+03  d E =-.283847E-58
  in kB      -5.50890    -5.55822    -5.60342    -0.08986    -0.09920    -0.09040
  largest force 12.3 meV/Å
point 8
DAV:  11    -0.471420501031E+03   -0.39623E-06   -0.25373E-06  3840   0.181E-02
   1 F= -.47142050E+03 E0= -.47142050E+03  d E =-.329125E-56
  in kB      -5.84342    -5.76314    -5.96938    -0.27023    -0.31843    -0.36292
  largest force 27.3 meV/Å
point 9
DAV:  11    -0.471421939568E+03   -0.98953E-08   -0.40667E-06  4210   0.190E-02
   1 F= -.47142194E+03 E0= -.47142194E+03  d E =-.679481E-58
  in kB      -5.52404    -5.48615    -5.60014    -0.05009    -0.12249    -0.13465
  largest force 7.4 meV/Å
point 10
DAV:   7    -0.471421785451E+03    0.96219E-06   -0.81467E-06  6630   0.373E-02
   1 F= -.47142179E+03 E0= -.47142179E+03  d E =-.668265E-58
  in kB      -5.63811    -5.60005    -5.69444    -0.06507    -0.20797    -0.32304
  largest force 12.8 meV/Å
point 11
DAV:   7    -0.471421853475E+03    0.97252E-06   -0.25344E-06  4160   0.196E-02
   1 F= -.47142185E+03 E0= -.47142185E+03  d E =-.350797E-58
  in kB      -5.58613    -5.56265    -5.66769    -0.04633    -0.21638    -0.33809
  largest force 7.2 meV/Å
point 12
DAV:   8    -0.471422026958E+03    0.13983E-05   -0.50599E-06  4850   0.255E-02
   1 F= -.47142203E+03 E0= -.47142203E+03  d E =-.861207E-59
  in kB      -5.45775    -5.53044    -5.58183    -0.04209    -0.18678    -0.16510
  largest force 16.4 meV/Å
point 13
DAV:   7    -0.471422012476E+03   -0.12040E-05   -0.12780E-05  7600   0.327E-02
   1 F= -.47142201E+03 E0= -.47142201E+03  d E =-.617976E-58
  in kB      -5.63518    -5.60533    -5.71725    -0.02059    -0.19356    -0.25234
  largest force 6.7 meV/Å
point 14
DAV:   8    -0.471421849581E+03    0.46894E-06   -0.13761E-05  7830   0.426E-02
   1 F= -.47142185E+03 E0= -.47142185E+03  d E =-.532228E-58
  in kB      -5.51105    -5.45452    -5.57288     0.07698    -0.12256     0.06986
  largest force 13.8 meV/Å
point 15
DAV:   8    -0.471422110699E+03    0.10910E-05   -0.61628E-06  5560   0.292E-02
   1 F= -.47142211E+03 E0= -.47142211E+03  d E =-.350161E-58
  in kB      -5.52006    -5.48856    -5.64604    -0.02783    -0.18597    -0.13693
  largest force 9.8 meV/Å
point 16
DAV:  13    -0.471394294187E+03   -0.80097E-06   -0.31896E-06  4630   0.325E-02
   1 F= -.47139429E+03 E0= -.47139429E+03  d E =-.492428E-62
  in kB      -5.03005    -4.67841    -6.13141     0.44362     0.06145     2.28597
  largest force 170.5 meV/Å
point 17
DAV:  12    -0.471421922936E+03   -0.53641E-06   -0.44880E-06  5170   0.347E-02
   1 F= -.47142192E+03 E0= -.47142192E+03  d E =-.813750E-59
  in kB      -5.18069    -5.13681    -5.28316    -0.03142    -0.08186     0.14501
  largest force 14.8 meV/Å
point 18
DAV:   8    -0.471422107924E+03    0.15051E-06   -0.29657E-06  3790   0.247E-02
   1 F= -.47142211E+03 E0= -.47142211E+03  d E =-.234922E-58
  in kB      -5.48121    -5.44453    -5.57954    -0.00275    -0.14274     0.00307
  largest force 10.9 meV/Å
point 19
DAV:  12    -0.471390746234E+03   -0.10687E-05   -0.46967E-06  5020   0.358E-02
   1 F= -.47139075E+03 E0= -.47139075E+03  d E =-.892116E-59
  in kB      -5.50837    -5.86958    -5.69363     0.26876     1.23942     3.77012
  largest force 169.2 meV/Å
point 20
DAV:  12    -0.471421154717E+03   -0.17868E-05   -0.12421E-05  7040   0.439E-02
   1 F= -.47142115E+03 E0= -.47142115E+03  d E =-.877868E-60
  in kB      -5.11144    -4.95103    -5.18564    -0.01204     0.14376     0.56573
  largest force 16.5 meV/Å
point 21
DAV:   8    -0.471421927347E+03   -0.62403E-06   -0.68487E-06  5740   0.320E-02
   1 F= -.47142193E+03 E0= -.47142193E+03  d E =-.603889E-59
  in kB      -5.42241    -5.34235    -5.47472    -0.01723    -0.03205     0.18262
  largest force 5.3 meV/Å
point 22
DAV:   7    -0.471421724229E+03    0.38584E-06   -0.11537E-05  7640   0.355E-02
   1 F= -.47142172E+03 E0= -.47142172E+03  d E =-.309906E-59
  in kB      -5.34060    -5.27965    -5.52496    -0.03537     0.02621     0.36522
  largest force 11.4 meV/Å
point 23
DAV:   5    -0.471421723766E+03   -0.30770E-07   -0.54126E-07  3220   0.909E-03
   1 F= -.47142172E+03 E0= -.47142172E+03  d E =-.305796E-59
  in kB      -5.32029    -5.25190    -5.49952    -0.03641     0.02690     0.36769
  largest force 12.8 meV/Å
```

The last point's cell, and its atoms' positions in Å and forces in eV/Å, follow. The atoms are in the order 32 F, 3 V, 3 Dy and 2 Pb.

```
  volume of cell :      525.22
      direct lattice vectors                 reciprocal lattice vectors
     5.085825340  0.000262936  0.000028596     0.196627026 -0.037984983 -0.025387199
     1.411311234  7.307343834 -0.002654786    -0.000006904  0.136838974 -0.030252838
     2.428134191  3.124355374 14.131461413    -0.000000399  0.000025784  0.070758457

 POSITION                                       TOTAL-FORCE (eV/Angst)
 -----------------------------------------------------------------------------------
      6.60527      4.05674      6.95636        -0.002492     -0.003234     -0.001259
      3.09230      6.96010     12.63490        -0.000374     -0.000223      0.004205
      4.03551      1.45351      4.63334         0.005653      0.002053      0.000341
      6.47856      4.69123     13.26077        -0.000211      0.000870      0.002107
      3.95316      4.24059     12.77738        -0.001142      0.002702      0.001984
      5.72909      6.51269      6.82050        -0.002560     -0.003390      0.000081
      2.34362      1.84970      1.40734         0.001812     -0.001561     -0.000123
      2.03505      7.07502      0.69937         0.004710      0.004488     -0.003166
      5.26813      6.24584     11.46388        -0.003496     -0.000224     -0.001802
      7.29571      7.48663     10.23661         0.000399     -0.000329      0.002632
      1.71635      1.00587      3.68085         0.006790     -0.003830      0.000546
      3.93945      4.06021      0.50973        -0.002823      0.002350      0.003603
      5.16119      8.65040     12.99028         0.002451      0.000142      0.001007
      2.30568      4.54239     10.49937        -0.000971     -0.000471     -0.002871
      1.55553      4.52948      0.89376        -0.000317      0.002133     -0.004149
      5.60120      3.62267      4.67147         0.003437      0.000755     -0.003272
      5.02274      4.60570      9.38567        -0.001841     -0.002433     -0.000811
      4.47061      6.47046      0.32153         0.001676     -0.002831      0.001894
      5.00683      7.51405      9.11586        -0.002330      0.000024      0.001216
      3.23869      5.67136      2.39005        -0.005543      0.005531     -0.002232
      2.98599      8.27707      6.66114        -0.000950      0.000247      0.002211
      7.83552      9.67580     11.89404        -0.000711      0.002413      0.000628
      4.20574      4.53252      6.60124        -0.000038     -0.000392     -0.000313
      5.22182      7.39993      2.53931         0.004750      0.001143     -0.003212
      4.37193      2.23423      7.69143        -0.001466     -0.002087      0.001256
      4.69383      5.97107      4.61383        -0.001185     -0.000378      0.000067
      1.77299      2.17275      9.16075        -0.001845      0.001174      0.002013
      4.75664      2.26743      2.18744         0.000462     -0.000949      0.000694
      2.87391      3.29542      3.39549        -0.001109     -0.001247      0.001213
      2.81663      5.98075      8.26005        -0.002392     -0.001364     -0.003316
      2.09129      5.57646      5.02524        -0.001368      0.000617      0.002543
      4.08878      2.60975     10.53507        -0.000677      0.001001      0.001195
      5.67547      5.02826      5.63227        -0.002598     -0.002924      0.002058
      3.02959      5.63529      0.70364        -0.003883      0.006871      0.002697
      3.22004      1.61093      3.13818         0.011862     -0.004779      0.000669
      0.60386      2.51703      0.18872         0.000059     -0.000630     -0.000656
      3.11528      3.82927      8.52142        -0.000211     -0.000117     -0.001510
      4.14163      8.12087     11.09158        -0.000239      0.000168     -0.000132
      5.51994      4.16939     11.41362        -0.000693      0.001134     -0.004356
      6.88995      7.82688      8.19674        -0.000597     -0.002421     -0.003680
 -----------------------------------------------------------------------------------
    total drift:                                0.001102     -0.005807      0.010558
```

This is the unstrained structure of polymorph S1. Reduced by its symmetry, with the conventional cell in Å and degrees and one atom of each site, it is:

```
P1; a 5.086, b 7.442, c 14.675, α 76.1, β 80.5, γ 79.1
Dy 0.018 0.339 0.013
Dy 0.251 0.266 0.603
Dy 0.224 0.776 0.785
V 0.782 0.518 0.399
V 0.364 0.750 0.050
V 0.492 0.125 0.222
Pb 0.637 0.225 0.808
Pb 0.849 0.823 0.580
F 0.968 0.345 0.492
F 0.023 0.570 0.894
F 0.621 0.059 0.328
F 0.759 0.241 0.938
F 0.292 0.194 0.904
F 0.706 0.685 0.483
F 0.355 0.211 0.100
F 0.114 0.947 0.050
F 0.508 0.508 0.811
F 0.890 0.715 0.725
F 0.206 0.026 0.260
F 0.607 0.540 0.036
F 0.356 0.791 0.919
F 0.014 0.304 0.743
F 0.111 0.593 0.063
F 0.845 0.354 0.331
F 0.574 0.346 0.664
F 0.625 0.876 0.023
F 0.468 0.752 0.645
F 0.361 0.704 0.169
F 0.104 0.931 0.472
F 0.871 0.964 0.842
F 0.487 0.420 0.467
F 0.681 0.936 0.180
F 0.580 0.073 0.544
F 0.579 0.677 0.327
F 0.034 0.020 0.648
F 0.794 0.244 0.155
F 0.354 0.348 0.240
F 0.117 0.568 0.585
F 0.072 0.611 0.356
F 0.437 0.038 0.746
Dy has 7 or 8 F at 2.14–2.55 Å; V has 6 F at 1.70–1.95 Å; Pb has 7 F at 1.99–2.36 Å.
```

Tensors and directions refer to the frame that has x along a and y in the plane of a and b. In it the conventional cell's vectors, in Å, are:

```
a = 5.0858 0.0003 0.0000
b = 1.4113 7.3073 -0.0027
c = 2.4281 3.1244 14.1315
```

### The strained cells

Hooke's law in Voigt's notation is σ = C ε, where the indices 1 to 6 stand for xx, yy, zz, yz, xz and xy, and a shear is the engineering strain, twice the tensor's entry. The symmetry of this cell leaves 21 independent constants. Each strain gives six stresses, and 6 strains fix them all. Each is taken with both signs, and half the difference of the two stresses is used, which cancels the stress at rest and the term of second order. In each run the first point has the atoms carried along by the strain, and the later ones relax them at a fixed cell. The last geometry is calculated again, from its own orbitals, since the stress settles later than the energy. The forces' change between such repeats is their noise, and can take them a little over the limit.

Strain 1 is ε₁ = 1%.

```
point 1
DAV:  12    -0.471389318387E+03    0.72033E-06   -0.14950E-06  4140   0.159E-02
   1 F= -.47138932E+03 E0= -.47138932E+03  d E =-.281124E-70
  in kB     -25.52545   -13.33159   -14.86391    -1.38031     0.92765     1.78517
  largest force 420.4 meV/Å
point 2
DAV:  11    -0.471413656436E+03    0.13685E-06   -0.63802E-06  4920   0.221E-02
   1 F= -.47141366E+03 E0= -.47141366E+03  d E =-.324637E-54
  in kB     -10.62180    -7.81911    -7.33939     0.12433     0.50435     0.26895
  largest force 62.8 meV/Å
point 3
DAV:  11    -0.471413133571E+03   -0.12962E-05   -0.37030E-06  4220   0.199E-02
   1 F= -.47141313E+03 E0= -.47141313E+03  d E =-.100489E-48
  in kB      -9.65273    -7.33735    -6.93988     0.44007    -0.00609    -0.23069
  largest force 48.9 meV/Å
point 4
DAV:  10    -0.471414392606E+03    0.16119E-05   -0.24378E-06  4570   0.278E-02
   1 F= -.47141439E+03 E0= -.47141439E+03  d E =-.230263E-48
  in kB     -10.07462    -7.54657    -6.99899     0.44934     0.26251    -0.13374
  largest force 15.4 meV/Å
point 5
DAV:  14    -0.471414439673E+03   -0.45591E-07   -0.33678E-07  3220   0.710E-03
   1 F= -.47141444E+03 E0= -.47141444E+03  d E =-.205953E-47
  in kB     -10.05181    -7.56815    -7.11683     0.48455     0.10181    -0.19257
  largest force 26.9 meV/Å
point 6
DAV:  14    -0.471414529436E+03   -0.83601E-08   -0.22409E-07  3220   0.572E-03
   1 F= -.47141453E+03 E0= -.47141453E+03  d E =-.268467E-47
  in kB     -10.22555    -7.77827    -7.17029     0.34265     0.11980    -0.08206
  largest force 6.2 meV/Å
point 7
DAV:  14    -0.471414549696E+03   -0.26921E-07   -0.25430E-07  3220   0.595E-03
   1 F= -.47141455E+03 E0= -.47141455E+03  d E =-.176878E-47
  in kB     -10.28309    -7.77810    -7.19610     0.33887     0.19306     0.02012
  largest force 8.8 meV/Å
point 8
DAV:  14    -0.471414409400E+03   -0.25328E-07   -0.30580E-07  3220   0.618E-03
   1 F= -.47141441E+03 E0= -.47141441E+03  d E =-.109327E-47
  in kB     -10.32566    -7.67805    -7.25065     0.37532     0.28343     0.09235
  largest force 20.6 meV/Å
point 9
DAV:  14    -0.471414565437E+03   -0.31992E-07   -0.25204E-07  3220   0.548E-03
   1 F= -.47141457E+03 E0= -.47141457E+03  d E =-.195890E-47
  in kB     -10.24310    -7.71949    -7.21782     0.36921     0.19686    -0.01603
  largest force 4.8 meV/Å
point 10
DAV:  14    -0.471414565528E+03   -0.16589E-08   -0.17178E-08  3100   0.159E-03
   1 F= -.47141457E+03 E0= -.47141457E+03  d E =-.196130E-47
  in kB     -10.24362    -7.72038    -7.21929     0.36895     0.19674    -0.01591
  largest force 4.1 meV/Å
```

The last point's cell, positions and forces are:

```
  volume of cell :      530.47
      direct lattice vectors                 reciprocal lattice vectors
     5.136683600  0.000262900  0.000028600     0.194680224 -0.037984982 -0.025387199
     1.425424300  7.307343800 -0.002654800    -0.000006835  0.136838974 -0.030252839
     2.452415500  3.124355400 14.131461400    -0.000000395  0.000025784  0.070758457

 POSITION                                       TOTAL-FORCE (eV/Angst)
 -----------------------------------------------------------------------------------
      6.67348      4.05215      6.97776        -0.001074     -0.000690      0.000584
      3.12512      6.96997     12.63296        -0.000384     -0.000151     -0.000310
      4.07968      1.45480      4.61177        -0.001665     -0.000442     -0.000510
      6.55777      4.69520     13.25219        -0.000257      0.000316     -0.000360
      4.00364      4.25666     12.78199        -0.000009     -0.000688     -0.000202
      5.78534      6.50134      6.83479        -0.000084     -0.000035      0.001027
      2.35530      1.85604      1.40288         0.000891      0.000190      0.000383
      2.05126      7.07489      0.69081         0.000285     -0.000938     -0.001316
      5.31768      6.25787     11.47709        -0.000031     -0.000148     -0.000512
      7.38571      7.47315     10.23499        -0.000604      0.000205      0.000477
      1.75030      1.01326      3.68398         0.002909      0.001178     -0.002610
      3.98256      4.07536      0.50531         0.000487      0.000200     -0.000171
      5.20429      8.65383     12.98441         0.000632     -0.000157     -0.000620
      2.29916      4.53912     10.48376         0.000102      0.000193      0.000194
      1.58558      4.52610      0.88621        -0.000043      0.000602     -0.000994
      5.68013      3.60651      4.69064        -0.001126      0.000351      0.000229
      5.04553      4.61843      9.40125         0.000278     -0.000120     -0.000096
      4.48979      6.48662      0.31084        -0.000982     -0.001283     -0.000121
      5.08040      7.50943      9.13299        -0.000509      0.000594      0.000052
      3.26046      5.68250      2.38313         0.000005      0.000235      0.000260
      2.98555      8.27405      6.65597         0.000410     -0.000037      0.000598
      7.90106      9.67945     11.88060         0.000163      0.000066      0.000555
      4.26593      4.51692      6.60984        -0.000044      0.000190     -0.001144
      5.25639      7.39890      2.52349         0.001056      0.000759      0.000008
      4.42575      2.22958      7.71478         0.000059      0.000291      0.000162
      4.75924      5.95048      4.61987         0.001080      0.000379      0.000776
      1.81153      2.15543      9.15725        -0.000448      0.000577      0.000189
      4.78974      2.26126      2.16717        -0.000690     -0.000131      0.000850
      2.91377      3.29888      3.38391         0.000663     -0.000428      0.000669
      2.85284      5.97676      8.24827         0.000158      0.000148      0.000169
      2.10658      5.56905      5.04552        -0.001441     -0.001601      0.002362
      4.11754      2.62027     10.54541         0.000105      0.000034     -0.000058
      5.74060      5.01552      5.64780         0.000742      0.002271     -0.001995
      3.05541      5.64026      0.69607         0.000536      0.000603     -0.001044
      3.24991      1.61253      3.12402        -0.001433     -0.002319      0.001830
      0.60792      2.52558      0.18439         0.000280     -0.000233      0.000052
      3.15236      3.82257      8.52711        -0.000180     -0.000074      0.000302
      4.17704      8.12948     11.08784         0.000485     -0.000150      0.000106
      5.57169      4.17943     11.41812        -0.000329     -0.000233     -0.000012
      6.95909      7.81611      8.20303         0.000005      0.000475      0.000239
 -----------------------------------------------------------------------------------
    total drift:                               -0.003244      0.001149      0.008371
```

Strain 1 reversed is ε₁ = −1%.

```
point 1
DAV:  11    -0.471385611386E+03   -0.18030E-06   -0.10417E-05  6070   0.239E-02
   1 F= -.47138561E+03 E0= -.47138561E+03  d E =-.240472-131
  in kB      16.13616     3.34142     4.49850     1.57242    -0.96712    -1.22641
  largest force 445.5 meV/Å
point 2
DAV:  14    -0.471399607189E+03   -0.15473E-05   -0.59111E-06  4460   0.230E-02
   1 F= -.47139961E+03 E0= -.47139961E+03  d E =-.730770E-94
  in kB      -2.36474    -3.91414    -4.36798    -0.23083    -1.02486    -0.02687
  largest force 112.2 meV/Å
point 3
DAV:  12    -0.471401638062E+03   -0.28303E-07   -0.13327E-05  7500   0.346E-02
   1 F= -.47140164E+03 E0= -.47140164E+03  d E =-.141523E-69
  in kB      -5.55632    -4.89044    -6.40162    -0.98624     0.14128     0.02086
  largest force 146.4 meV/Å
point 4
DAV:  13    -0.471410963192E+03    0.58240E-06   -0.29800E-06  4250   0.178E-02
   1 F= -.47141096E+03 E0= -.47141096E+03  d E =-.127482E-74
  in kB       1.09526    -2.10715    -2.80173     0.01799    -0.19726     0.11007
  largest force 37.9 meV/Å
point 5
DAV:  14    -0.471411257084E+03   -0.91160E-07   -0.10981E-06  3640   0.126E-02
   1 F= -.47141126E+03 E0= -.47141126E+03  d E =-.929093E-72
  in kB       1.09270    -2.44313    -3.24429    -0.57790    -0.45157    -0.26983
  largest force 56.1 meV/Å
point 6
DAV:  14    -0.471413001173E+03    0.64683E-08   -0.74023E-07  3420   0.103E-02
   1 F= -.47141300E+03 E0= -.47141300E+03  d E =-.297708E-70
  in kB      -0.38074    -2.83843    -3.65375    -0.34559    -0.42857    -0.08130
  largest force 13.3 meV/Å
point 7
DAV:  14    -0.471413022281E+03   -0.59270E-07   -0.63918E-07  3220   0.966E-03
   1 F= -.47141302E+03 E0= -.47141302E+03  d E =-.197655E-70
  in kB      -0.48438    -2.95925    -3.76577    -0.26379    -0.28434    -0.10548
  largest force 11.8 meV/Å
point 8
DAV:  14    -0.471413172410E+03   -0.21741E-07   -0.18448E-07  3220   0.500E-03
   1 F= -.47141317E+03 E0= -.47141317E+03  d E =-.223571E-70
  in kB      -0.36287    -2.93975    -3.77221    -0.35583    -0.32400    -0.19155
  largest force 7.8 meV/Å
point 9
DAV:  14    -0.471411293782E+03   -0.18931E-06   -0.71837E-07  3540   0.966E-03
   1 F= -.47141129E+03 E0= -.47141129E+03  d E =-.939885E-73
  in kB      -0.02409    -2.91955    -3.62137    -0.87075    -0.55332    -0.41573
  largest force 44.6 meV/Å
point 10
DAV:  14    -0.471413242643E+03   -0.61773E-08   -0.38471E-07  3490   0.753E-03
   1 F= -.47141324E+03 E0= -.47141324E+03  d E =-.334987E-70
  in kB      -0.28356    -2.93065    -3.71370    -0.41481    -0.35894    -0.20892
  largest force 6.0 meV/Å
point 11
DAV:  14    -0.471413242770E+03   -0.55297E-09   -0.17666E-08  3190   0.165E-03
   1 F= -.47141324E+03 E0= -.47141324E+03  d E =-.320897E-70
  in kB      -0.28658    -2.93397    -3.71489    -0.41379    -0.35871    -0.20845
  largest force 5.0 meV/Å
```

The last point's cell, positions and forces are:

```
  volume of cell :      519.96
      direct lattice vectors                 reciprocal lattice vectors
     5.034967000  0.000262900  0.000028600     0.198613161 -0.037984983 -0.025387200
     1.397198100  7.307343800 -0.002654800    -0.000006973  0.136838974 -0.030252839
     2.403852900  3.124355400 14.131461400    -0.000000403  0.000025784  0.070758457

 POSITION                                       TOTAL-FORCE (eV/Angst)
 -----------------------------------------------------------------------------------
      6.52378      4.05483      6.93350         0.000206     -0.000795      0.001096
      3.05535      6.95624     12.64280        -0.000663      0.000460      0.000313
      4.02532      1.45202      4.65002         0.002059      0.000454      0.000642
      6.39907      4.70040     13.26285        -0.000218     -0.000068      0.000209
      3.90084      4.22485     12.76875        -0.001339      0.000068     -0.000108
      5.65070      6.51491      6.82049        -0.000370      0.000728      0.001523
      2.34351      1.83840      1.41694        -0.000377     -0.000246     -0.000325
      2.02242      7.08214      0.68980        -0.000958      0.000050      0.000425
      5.20700      6.23358     11.44654         0.000341     -0.000265      0.000896
      7.20415      7.49193     10.23820        -0.000353     -0.000810      0.000392
      1.71146      0.98801      3.69045        -0.002882      0.000779      0.000734
      3.90257      4.05155      0.53084        -0.000434     -0.001315     -0.000199
      5.12846      8.64013     12.99532        -0.000853      0.000258      0.000645
      2.30473      4.54615     10.50604         0.001483      0.000685      0.000049
      1.52981      4.53391      0.89871        -0.001065      0.000058      0.000472
      5.53292      3.65033      4.63679         0.000497     -0.000733      0.000292
      4.98985      4.59184      9.36573         0.000307      0.000386     -0.000053
      4.45483      6.45695      0.33783         0.002329     -0.000713      0.001506
      4.92641      7.51969      9.10591        -0.001099     -0.000271      0.000175
      3.19930      5.67895      2.39967        -0.000679     -0.000720     -0.000702
      2.97333      8.27900      6.66775         0.000275      0.000109     -0.001118
      7.76646      9.67710     11.91111        -0.000029     -0.000511      0.000412
      4.13396      4.53290      6.57863        -0.000470     -0.000509     -0.000428
      5.21062      7.39760      2.55350         0.000146     -0.000657     -0.000998
      4.30913      2.23170      7.66827        -0.000501     -0.000105      0.000080
      4.62265      5.99703      4.61018        -0.003839      0.001799     -0.001835
      1.72745      2.18711      9.16701        -0.000279     -0.000028      0.000577
      4.74129      2.27309      2.20706         0.001401     -0.000515     -0.001180
      2.85039      3.28633      3.40918        -0.000387      0.000592     -0.001888
      2.77363      5.97925      8.26189         0.000311     -0.000554     -0.000569
      2.06856      5.60148      5.02252         0.004299     -0.000866     -0.002397
      4.05425      2.59988     10.52529         0.000101      0.000318      0.000175
      5.60224      5.04182      5.61700         0.000522      0.000657      0.002631
      3.00522      5.63443      0.71164         0.000679     -0.000134      0.000328
      3.21206      1.60470      3.15348         0.000564      0.002507     -0.001439
      0.60743      2.50625      0.19292         0.000310      0.000386     -0.000316
      3.07019      3.83084      8.50974        -0.000502     -0.000188     -0.000540
      4.10023      8.11588     11.09902         0.000739      0.000088      0.000307
      5.46451      4.16165     11.40440        -0.000342      0.000117     -0.000165
      6.81175      7.83088      8.19249         0.001068     -0.000496      0.000381
 -----------------------------------------------------------------------------------
    total drift:                               -0.002531     -0.007877      0.006826
```

Strain 2 is ε₂ = 1%.

```
point 1
DAV:  12    -0.471383038850E+03    0.60595E-06   -0.10567E-06  4100   0.160E-02
   1 F= -.47138304E+03 E0= -.47138304E+03  d E =-.910525E-41
  in kB     -13.33740   -29.11718   -11.98448     2.57346    -0.14896     0.68126
  largest force 445.0 meV/Å
point 2
DAV:  11    -0.471408143308E+03   -0.50852E-06   -0.43081E-06  4350   0.213E-02
   1 F= -.47140814E+03 E0= -.47140814E+03  d E =-.195348E-53
  in kB      -8.00436   -12.92324    -7.11310     1.79890    -0.04044     0.43163
  largest force 55.2 meV/Å
point 3
DAV:  12    -0.471403797746E+03   -0.23780E-06   -0.47776E-06  5050   0.367E-02
   1 F= -.47140380E+03 E0= -.47140380E+03  d E =-.197874E-54
  in kB      -6.94841   -10.79352    -6.57553     0.82799     0.10615    -0.31663
  largest force 71.3 meV/Å
point 4
DAV:  11    -0.471409845592E+03   -0.17699E-05   -0.11469E-05  7370   0.292E-02
   1 F= -.47140985E+03 E0= -.47140985E+03  d E =-.112616E-50
  in kB      -7.63416   -12.75434    -6.94164     1.34873     0.16128     0.26463
  largest force 23.8 meV/Å
point 5
DAV:  14    -0.471408447384E+03   -0.80545E-07   -0.10804E-06  3260   0.126E-02
   1 F= -.47140845E+03 E0= -.47140845E+03  d E =-.153191E-50
  in kB      -7.65914   -12.66828    -7.13220     0.97779     0.17404    -0.01760
  largest force 37.2 meV/Å
point 6
DAV:  14    -0.471409871978E+03   -0.86562E-07   -0.10373E-06  3220   0.111E-02
   1 F= -.47140987E+03 E0= -.47140987E+03  d E =-.117236E-50
  in kB      -7.77454   -12.82577    -7.11086     1.27302     0.13821     0.17681
  largest force 14.1 meV/Å
point 7
DAV:  14    -0.471409902928E+03    0.30632E-08   -0.14125E-07  3220   0.417E-03
   1 F= -.47140990E+03 E0= -.47140990E+03  d E =-.990604E-51
  in kB      -7.85411   -12.84523    -7.12641     1.29835     0.11744     0.22252
  largest force 5.0 meV/Å
point 8
DAV:  14    -0.471409892369E+03   -0.20744E-07   -0.29010E-07  3220   0.537E-03
   1 F= -.47140989E+03 E0= -.47140989E+03  d E =-.690306E-51
  in kB      -7.82538   -12.88106    -7.06403     1.29703     0.17827     0.13430
  largest force 5.1 meV/Å
point 9
DAV:  14    -0.471409858589E+03   -0.30879E-07   -0.15322E-07  3220   0.424E-03
   1 F= -.47140986E+03 E0= -.47140986E+03  d E =-.681853E-51
  in kB      -7.79399   -12.88076    -6.99965     1.28970     0.21801     0.12695
  largest force 5.0 meV/Å
point 10
DAV:  14    -0.471409858671E+03   -0.24374E-08   -0.16605E-08  3100   0.147E-03
   1 F= -.47140986E+03 E0= -.47140986E+03  d E =-.680141E-51
  in kB      -7.79316   -12.87863    -6.99844     1.28989     0.21754     0.12718
  largest force 4.5 meV/Å
```

The last point's cell, positions and forces are:

```
  volume of cell :      530.47
      direct lattice vectors                 reciprocal lattice vectors
     5.085825300  0.000265500  0.000028600     0.196627028 -0.037608893 -0.025387199
     1.411311200  7.380417200 -0.002654800    -0.000006903  0.135484133 -0.030252840
     2.428134200  3.155599000 14.131461400    -0.000000399  0.000025529  0.070758457

 POSITION                                       TOTAL-FORCE (eV/Angst)
 -----------------------------------------------------------------------------------
      6.60561      4.10519      6.95719         0.000095     -0.000562     -0.001347
      3.09024      7.05151     12.63186        -0.000219      0.000076      0.000288
      4.04773      1.48686      4.61247        -0.003359     -0.002982     -0.000490
      6.48484      4.75602     13.25491        -0.000219      0.000307      0.000311
      3.95586      4.29221     12.79135        -0.000185      0.000476     -0.000480
      5.72617      6.56538      6.83418         0.000783     -0.001149     -0.000821
      2.33440      1.85508      1.39415         0.000222      0.004069      0.000264
      2.03789      7.10608      0.69235         0.001520      0.000266     -0.000926
      5.23941      6.29393     11.44600        -0.000446     -0.000050     -0.000963
      7.28521      7.59333     10.24854        -0.000303      0.000052      0.000600
      1.72319      1.01698      3.68078        -0.000590      0.002830     -0.002390
      3.95163      4.10153      0.51422        -0.000181     -0.000095      0.000966
      5.17858      8.71618     12.98692         0.000373     -0.000002     -0.000240
      2.30092      4.58694     10.50100        -0.000095     -0.000504     -0.000079
      1.57033      4.56488      0.89256        -0.000918      0.000627     -0.000414
      5.59029      3.68827      4.67046        -0.000545      0.000748      0.000038
      5.02194      4.63474      9.38434         0.000399     -0.001184      0.000124
      4.47972      6.51659      0.31972         0.000762     -0.000961      0.001058
      5.00219      7.58951      9.11807        -0.000273      0.000367      0.000342
      3.25160      5.71606      2.39073        -0.003306      0.000621      0.000480
      2.96975      8.33277      6.65465         0.000991     -0.000657      0.000185
      7.85112      9.79499     11.88559         0.000275      0.000121      0.000226
      4.20442      4.57968      6.61326        -0.000451      0.000350     -0.000137
      5.21764      7.48364      2.53156        -0.001760      0.000737      0.000051
      4.37806      2.25691      7.72094         0.000841      0.000081      0.000200
      4.69266      6.03947      4.62877         0.001462     -0.000310     -0.000352
      1.79038      2.18708      9.14956         0.000091     -0.000384     -0.000257
      4.75365      2.27799      2.16482         0.000510      0.000314      0.000538
      2.86255      3.31104      3.36755         0.002992     -0.000511      0.001871
      2.79633      6.03876      8.28829        -0.000098     -0.000666      0.001219
      2.08893      5.63084      5.03436         0.001162     -0.001885     -0.000003
      4.08330      2.64746     10.55423         0.000024     -0.000106      0.000269
      5.67176      5.08718      5.64189        -0.002559      0.001470     -0.000525
      3.03995      5.68021      0.70431         0.001765     -0.001260      0.000503
      3.21946      1.62623      3.12237         0.000963      0.000369      0.000584
      0.60907      2.56590      0.17676         0.000236     -0.000387      0.000208
      3.11062      3.87021      8.52646         0.000110     -0.000182      0.000253
      4.14600      8.21202     11.09260        -0.000037      0.000314     -0.000331
      5.51565      4.21465     11.41760        -0.000162     -0.000276      0.000006
      6.88643      7.90120      8.20286         0.000129     -0.000082     -0.000828
 -----------------------------------------------------------------------------------
    total drift:                                0.000038     -0.001183      0.009005
```

Strain 2 reversed is ε₂ = −1%.

```
point 1
DAV:  10    -0.471378704691E+03    0.14081E-05   -0.13554E-05  6700   0.363E-02
   1 F= -.47137870E+03 E0= -.47137870E+03  d E =-.200974-138
  in kB       3.39707    20.31614     1.52468    -3.00951     0.29680     0.03124
  largest force 485.9 meV/Å
point 2
DAV:  12    -0.471400988325E+03    0.16055E-05   -0.22278E-06  4030   0.184E-02
   1 F= -.47140099E+03 E0= -.47140099E+03  d E =-.238240E-81
  in kB      -4.28621     2.32910    -4.21417    -1.99563    -0.14189    -0.32622
  largest force 91.8 meV/Å
point 3
DAV:  14    -0.471385944153E+03    0.10257E-05   -0.54951E-06  4870   0.266E-02
   1 F= -.47138594E+03 E0= -.47138594E+03  d E =-.444838E-64
  in kB      -3.78065    -3.45134    -4.90164    -0.80567     0.01596     0.10206
  largest force 204.8 meV/Å
point 4
DAV:  13    -0.471407753753E+03   -0.40558E-06   -0.24861E-06  3900   0.173E-02
   1 F= -.47140775E+03 E0= -.47140775E+03  d E =-.630580E-69
  in kB      -2.79755     2.90974    -3.44837    -1.46181    -0.29506    -0.34183
  largest force 30.5 meV/Å
point 5
DAV:  14    -0.471408123556E+03   -0.67521E-07   -0.52260E-07  3220   0.976E-03
   1 F= -.47140812E+03 E0= -.47140812E+03  d E =-.926561E-67
  in kB      -3.05073     2.48522    -3.93399    -1.55791    -0.37942    -0.45494
  largest force 14.5 meV/Å
point 6
DAV:  14    -0.471408120501E+03   -0.37406E-07   -0.46159E-07  3270   0.694E-03
   1 F= -.47140812E+03 E0= -.47140812E+03  d E =-.257576E-64
  in kB      -3.45432     1.90738    -4.45760    -1.38143    -0.53981    -0.38028
  largest force 34.0 meV/Å
point 7
DAV:  14    -0.471408433252E+03   -0.44849E-07   -0.32094E-07  3220   0.607E-03
   1 F= -.47140843E+03 E0= -.47140843E+03  d E =-.757139E-64
  in kB      -3.13248     2.20946    -4.11635    -1.36565    -0.42190    -0.33568
  largest force 9.8 meV/Å
point 8
DAV:  14    -0.471408373144E+03   -0.28427E-07   -0.23071E-07  3220   0.554E-03
   1 F= -.47140837E+03 E0= -.47140837E+03  d E =-.414747E-65
  in kB      -2.99078     2.53938    -3.91385    -1.46004    -0.38237    -0.28620
  largest force 10.0 meV/Å
point 9
DAV:  14    -0.471408462996E+03   -0.18990E-07   -0.17016E-07  3220   0.442E-03
   1 F= -.47140846E+03 E0= -.47140846E+03  d E =-.817191E-65
  in kB      -2.96592     2.44117    -3.87093    -1.43485    -0.40689    -0.33487
  largest force 4.4 meV/Å
point 10
DAV:  14    -0.471408463041E+03    0.17899E-08   -0.14966E-08  3100   0.117E-03
   1 F= -.47140846E+03 E0= -.47140846E+03  d E =-.848934E-65
  in kB      -2.96914     2.43861    -3.87396    -1.43448    -0.40699    -0.33524
  largest force 4.6 meV/Å
```

The last point's cell, positions and forces are:

```
  volume of cell :      519.96
      direct lattice vectors                 reciprocal lattice vectors
     5.085825300  0.000260300  0.000028600     0.196627028 -0.038368669 -0.025387199
     1.411311200  7.234270400 -0.002654800    -0.000006904  0.138221185 -0.030252838
     2.428134200  3.093111800 14.131461400    -0.000000399  0.000026045  0.070758457

 POSITION                                       TOTAL-FORCE (eV/Angst)
 -----------------------------------------------------------------------------------
      6.59140      4.00343      6.95868        -0.000669     -0.001068     -0.000934
      3.08940      6.87666     12.64339        -0.000116      0.000031      0.000765
      4.05572      1.42758      4.64752         0.001983     -0.000767     -0.000411
      6.47089      4.64110     13.26047        -0.000244     -0.000327      0.000474
      3.94795      4.19066     12.75742         0.000252     -0.000900      0.001649
      5.70800      6.45076      6.82145         0.000991     -0.000253     -0.000036
      2.36308      1.83384      1.42278        -0.000301      0.000374      0.000305
      2.03367      7.04828      0.68907        -0.002832      0.002676     -0.000875
      5.28638      6.20016     11.47941         0.000364      0.000117      0.001057
      7.30487      7.37181     10.22381        -0.000087      0.000496      0.000135
      1.73843      0.98421      3.69431        -0.003144     -0.000791      0.000495
      3.93018      4.02278      0.51974         0.002781     -0.001063      0.001618
      5.15238      8.57841     12.99334         0.000096      0.001148     -0.000209
      2.30538      4.49809     10.49062         0.000094     -0.000865      0.000569
      1.54359      4.49455      0.89412        -0.001535     -0.001325     -0.000007
      5.62974      3.56586      4.66061        -0.002153     -0.001427     -0.000664
      5.01402      4.57783      9.38256         0.000111     -0.000508      0.000055
      4.46532      6.42395      0.32952         0.002794      0.003705      0.000310
      5.00360      7.44078      9.12091        -0.000502      0.000394      0.000260
      3.21046      5.64508      2.39187        -0.000440     -0.000749      0.002987
      2.99462      8.22042      6.67390        -0.000441      0.000494     -0.001258
      7.81471      9.56288     11.90824         0.000228      0.000231      0.000473
      4.19522      4.46840      6.57352         0.000537     -0.000531     -0.000803
      5.24996      7.31286      2.54658        -0.000204     -0.002461     -0.002827
      4.35628      2.20142      7.65894        -0.000071      0.000507     -0.000764
      4.69077      5.90283      4.59887        -0.000478      0.001587     -0.000061
      1.74611      2.15853      9.17856         0.000048     -0.000012     -0.000717
      4.77632      2.25661      2.20705         0.001045     -0.000062     -0.000603
      2.89660      3.27505      3.41568         0.001071      0.003641      0.001446
      2.83130      5.91735      8.22170        -0.000106     -0.000026      0.000352
      2.08846      5.54031      5.03743         0.000306     -0.002341     -0.000711
      4.09095      2.57335     10.51526        -0.000132     -0.000089      0.000702
      5.67291      4.96910      5.62427         0.001676      0.002068      0.001047
      3.02052      5.59259      0.70377        -0.000175     -0.002965     -0.001872
      3.24102      1.59151      3.15253        -0.000271      0.001533     -0.001053
      0.60640      2.46633      0.19921         0.000097     -0.000180     -0.000041
      3.11382      3.78138      8.51121         0.000180     -0.000013      0.000120
      4.12957      8.03591     11.09449         0.000329      0.000272     -0.000669
      5.52123      4.12864     11.40448        -0.000280      0.000012     -0.000769
      6.88427      7.74472      8.19295        -0.000802     -0.000561      0.000464
 -----------------------------------------------------------------------------------
    total drift:                                0.004881      0.003296      0.012481
```

Strain 3 is ε₃ = 1%.

```
point 1
DAV:  10    -0.471383614890E+03    0.97640E-06   -0.18503E-05  8030   0.390E-02
   1 F= -.47138361E+03 E0= -.47138361E+03  d E =-.256296E-74
  in kB     -14.60659   -11.68766   -28.44812    -0.77143     0.38813    -0.36458
  largest force 538.7 meV/Å
point 2
DAV:  13    -0.471413818035E+03    0.15862E-05   -0.13310E-05  5780   0.284E-02
   1 F= -.47141382E+03 E0= -.47141382E+03  d E =-.171897E-62
  in kB      -7.54583    -7.21758   -10.74464     0.07428     0.34934    -0.12430
  largest force 81.2 meV/Å
point 3
DAV:  12    -0.471412356489E+03    0.12386E-05   -0.58144E-06  5150   0.225E-02
   1 F= -.47141236E+03 E0= -.47141236E+03  d E =-.555309E-59
  in kB      -6.16667    -6.14165    -6.81691    -0.03057     0.14749    -0.00335
  largest force 77.7 meV/Å
point 4
DAV:  11    -0.471415162814E+03   -0.11835E-05   -0.46883E-06  4910   0.190E-02
   1 F= -.47141516E+03 E0= -.47141516E+03  d E =-.696765E-55
  in kB      -6.68485    -6.60873    -8.64276     0.12141     0.35101     0.16458
  largest force 26.4 meV/Å
point 5
DAV:  14    -0.471414274219E+03   -0.41226E-07   -0.76418E-07  3320   0.103E-02
   1 F= -.47141427E+03 E0= -.47141427E+03  d E =-.185377E-53
  in kB      -6.44532    -6.38468    -7.81725     0.03644     0.20396     0.25314
  largest force 71.2 meV/Å
point 6
DAV:  14    -0.471415295963E+03   -0.16126E-06   -0.12768E-06  3290   0.132E-02
   1 F= -.47141530E+03 E0= -.47141530E+03  d E =-.346092E-53
  in kB      -6.82651    -6.66782    -8.77791     0.07240     0.30673     0.14232
  largest force 15.1 meV/Å
point 7
DAV:  14    -0.471415299767E+03   -0.58972E-07   -0.53372E-07  3220   0.770E-03
   1 F= -.47141530E+03 E0= -.47141530E+03  d E =-.104271E-52
  in kB      -6.99114    -6.79981    -9.28610     0.03950     0.27645     0.20939
  largest force 10.2 meV/Å
point 8
DAV:  14    -0.471415250417E+03   -0.47236E-07   -0.37488E-07  3220   0.598E-03
   1 F= -.47141525E+03 E0= -.47141525E+03  d E =-.661240E-52
  in kB      -7.15877    -6.90107    -9.72189     0.03690     0.19284     0.16863
  largest force 6.2 meV/Å
point 9
DAV:  14    -0.471415313871E+03   -0.14181E-07   -0.23119E-07  3220   0.445E-03
   1 F= -.47141531E+03 E0= -.47141531E+03  d E =-.369332E-52
  in kB      -7.05378    -6.86532    -9.53545     0.04359     0.19657     0.16419
  largest force 2.7 meV/Å
point 10
DAV:  14    -0.471415023172E+03   -0.89763E-07   -0.12019E-06  3560   0.117E-02
   1 F= -.47141502E+03 E0= -.47141502E+03  d E =-.107474E-53
  in kB      -6.69442    -6.57679    -8.58529     0.10818     0.28848     0.23749
  largest force 13.1 meV/Å
point 11
DAV:  14    -0.471415338396E+03   -0.82451E-07   -0.74150E-07  3300   0.999E-03
   1 F= -.47141534E+03 E0= -.47141534E+03  d E =-.116829E-52
  in kB      -6.93831    -6.76859    -9.20821     0.06239     0.23271     0.17222
  largest force 4.1 meV/Å
point 12
DAV:  14    -0.471415338664E+03   -0.52241E-08   -0.37761E-08  3140   0.239E-03
   1 F= -.47141534E+03 E0= -.47141534E+03  d E =-.117950E-52
  in kB      -6.93355    -6.76535    -9.20218     0.06211     0.23328     0.17195
  largest force 2.8 meV/Å
```

The last point's cell, positions and forces are:

```
  volume of cell :      530.47
      direct lattice vectors                 reciprocal lattice vectors
     5.085825300  0.000262900  0.000028900     0.196627028 -0.037984982 -0.025135841
     1.411311200  7.307343800 -0.002681300    -0.000006903  0.136838974 -0.029953306
     2.428134200  3.124355400 14.272776000    -0.000000399  0.000025784  0.070057879

 POSITION                                       TOTAL-FORCE (eV/Angst)
 -----------------------------------------------------------------------------------
      6.60331      4.06583      7.05689         0.000061      0.000260      0.000060
      3.09594      6.95728     12.75776        -0.000391      0.000140     -0.000231
      4.04685      1.46899      4.61958        -0.000941      0.000558      0.000234
      6.47802      4.69594     13.37245        -0.000562      0.000116      0.000304
      3.95351      4.23962     12.89323         0.000086     -0.000084     -0.000044
      5.72732      6.52198      6.91722         0.000056     -0.000671     -0.000729
      2.34065      1.83189      1.39526         0.000146      0.000341      0.000844
      2.03060      7.07104      0.67141        -0.000462     -0.000232      0.000094
      5.26679      6.24316     11.57233        -0.000065      0.000101     -0.000441
      7.30219      7.48453     10.34858        -0.000299      0.000152     -0.000830
      1.72345      1.00233      3.68574        -0.000581     -0.000762     -0.000186
      3.94378      4.05990      0.50088         0.000579     -0.000042      0.001092
      5.16852      8.64289     13.11334         0.000100     -0.000431     -0.000303
      2.30042      4.53714     10.60448        -0.000178      0.000243     -0.000602
      1.55837      4.52221      0.87286         0.000176     -0.000022      0.001075
      5.61110      3.63017      4.76919        -0.000843      0.001317      0.000594
      5.01281      4.60300      9.49718         0.000636     -0.000061     -0.001034
      4.47031      6.47010      0.31252        -0.000402      0.000571      0.000323
      5.00879      7.51745      9.23103        -0.000531     -0.000228     -0.001173
      3.22645      5.67700      2.37638        -0.000367      0.000479     -0.000102
      2.98367      8.28174      6.77321        -0.000014     -0.000394     -0.000138
      7.83738      9.67596     12.01355        -0.000277     -0.000314     -0.000421
      4.20608      4.54093      6.69468        -0.000491      0.000576     -0.000474
      5.22093      7.38746      2.54556         0.001301      0.000246      0.000030
      4.36804      2.23652      7.79825         0.000113      0.000185     -0.001427
      4.70273      5.97717      4.69405         0.001532      0.001208      0.002023
      1.76923      2.17590      9.27089         0.000101     -0.000202     -0.000699
      4.75554      2.25698      2.16905         0.000195      0.000226      0.001756
      2.86459      3.29148      3.37195        -0.000832     -0.000346      0.001238
      2.81246      5.98269      8.36623        -0.000155     -0.000001     -0.001138
      2.09605      5.58363      5.12681         0.000479     -0.001399      0.001451
      4.09000      2.60587     10.65393         0.000388      0.000012     -0.000605
      5.67562      5.03877      5.72703        -0.000397     -0.001374      0.000722
      3.02868      5.63296      0.68803         0.000516     -0.000280      0.000214
      3.22223      1.60689      3.12802         0.000924     -0.000544     -0.000176
      0.60476      2.50997      0.16950         0.000066      0.000264     -0.000500
      3.10929      3.83141      8.62186         0.000011     -0.000204      0.000026
      4.14301      8.12017     11.21299        -0.000417      0.000104     -0.000671
      5.51747      4.16654     11.52535         0.000144     -0.000019     -0.000074
      6.88851      7.83025      8.30898         0.000593      0.000511     -0.000082
 -----------------------------------------------------------------------------------
    total drift:                               -0.001517     -0.000611     -0.000508
```

Strain 3 reversed is ε₃ = −1%.

```
point 1
DAV:  11    -0.471380875848E+03   -0.21623E-06   -0.88108E-06  5640   0.250E-02
   1 F= -.47138088E+03 E0= -.47138088E+03  d E =-.139265E-28
  in kB       4.68719     1.68507    19.23353     0.71443    -0.39715     1.26835
  largest force 585.3 meV/Å
point 2
DAV:  14    -0.471408453194E+03    0.24353E-06   -0.13484E-05  6450   0.225E-02
   1 F= -.47140845E+03 E0= -.47140845E+03  d E =-.443994-118
  in kB      -4.12081    -4.08573     0.67005    -0.39014    -0.42126     0.19070
  largest force 77.0 meV/Å
point 3
DAV:  13    -0.471397479314E+03   -0.33018E-06   -0.18694E-05  8090   0.297E-02
   1 F= -.47139748E+03 E0= -.47139748E+03  d E =-.630393E-81
  in kB      -3.90058    -3.55689    -4.31549     0.22374     0.36693    -0.31120
  largest force 200.3 meV/Å
point 4
DAV:  12    -0.471412784126E+03   -0.48550E-06   -0.80378E-06  6160   0.352E-02
   1 F= -.47141278E+03 E0= -.47141278E+03  d E =-.615451E-87
  in kB      -3.24328    -3.30173     0.31486    -0.12102    -0.24673    -0.17029
  largest force 25.3 meV/Å
point 5
DAV:  14    -0.471412022298E+03   -0.19645E-09   -0.78609E-07  3620   0.104E-02
   1 F= -.47141202E+03 E0= -.47141202E+03  d E =-.207710E-82
  in kB      -3.21346    -3.82842    -0.92060    -0.07887    -0.21785    -0.25224
  largest force 35.8 meV/Å
point 6
DAV:  14    -0.471413242351E+03   -0.84088E-07   -0.88617E-07  3570   0.108E-02
   1 F= -.47141324E+03 E0= -.47141324E+03  d E =-.338393E-79
  in kB      -3.56342    -3.70647    -0.23120    -0.08042    -0.28618    -0.15636
  largest force 10.0 meV/Å
point 7
DAV:  14    -0.471413279358E+03   -0.11169E-07   -0.22559E-07  3220   0.554E-03
   1 F= -.47141328E+03 E0= -.47141328E+03  d E =-.278266E-71
  in kB      -3.49592    -3.66113    -0.06777    -0.03752    -0.29205    -0.09261
  largest force 5.6 meV/Å
point 8
DAV:  14    -0.471413322122E+03   -0.21071E-07   -0.13620E-07  3220   0.426E-03
   1 F= -.47141332E+03 E0= -.47141332E+03  d E =-.542189E-70
  in kB      -3.42711    -3.70857     0.01757    -0.07765    -0.29012    -0.16197
  largest force 8.6 meV/Å
point 9
DAV:  14    -0.471413400814E+03   -0.48800E-07   -0.41193E-07  3220   0.600E-03
   1 F= -.47141340E+03 E0= -.47141340E+03  d E =-.523113E-71
  in kB      -3.37377    -3.74023    -0.13958    -0.06483    -0.31083    -0.19066
  largest force 17.9 meV/Å
point 10
DAV:  14    -0.471413364956E+03   -0.51376E-07   -0.58937E-07  3220   0.871E-03
   1 F= -.47141336E+03 E0= -.47141336E+03  d E =-.812878E-72
  in kB      -3.58878    -3.85294    -0.67259    -0.05151    -0.41117    -0.20734
  largest force 10.5 meV/Å
point 11
DAV:  14    -0.471413378102E+03   -0.26761E-07   -0.16617E-07  3220   0.398E-03
   1 F= -.47141338E+03 E0= -.47141338E+03  d E =-.138063E-71
  in kB      -3.60437    -3.84163    -0.71757    -0.10315    -0.42214    -0.23928
  largest force 5.4 meV/Å
point 12
DAV:  14    -0.471413424097E+03   -0.45562E-07   -0.59119E-07  3220   0.711E-03
   1 F= -.47141342E+03 E0= -.47141342E+03  d E =-.212965E-70
  in kB      -3.48071    -3.77907    -0.30019    -0.06674    -0.37082    -0.17821
  largest force 9.4 meV/Å
point 13
DAV:  14    -0.471412901755E+03   -0.12868E-06   -0.14378E-06  3620   0.142E-02
   1 F= -.47141290E+03 E0= -.47141290E+03  d E =-.320442E-68
  in kB      -3.14506    -3.46875     0.61226     0.01478    -0.30965    -0.04480
  largest force 11.3 meV/Å
point 14
DAV:  14    -0.471413410966E+03   -0.15429E-06   -0.14846E-06  3500   0.144E-02
   1 F= -.47141341E+03 E0= -.47141341E+03  d E =-.255948E-70
  in kB      -3.39305    -3.68959    -0.13936    -0.03634    -0.36862    -0.15692
  largest force 7.0 meV/Å
point 15
DAV:  14    -0.471413397394E+03   -0.35376E-07   -0.26251E-07  3220   0.513E-03
   1 F= -.47141340E+03 E0= -.47141340E+03  d E =-.311781E-71
  in kB      -3.40658    -3.73603    -0.31479    -0.02301    -0.41235    -0.15463
  largest force 14.5 meV/Å
point 16
DAV:  14    -0.471413420867E+03   -0.29846E-07   -0.22371E-07  3220   0.523E-03
   1 F= -.47141342E+03 E0= -.47141342E+03  d E =-.107391E-70
  in kB      -3.54166    -3.77708    -0.44562    -0.05300    -0.40201    -0.17819
  largest force 7.3 meV/Å
point 17
DAV:  14    -0.471413434900E+03   -0.11663E-07   -0.96313E-08  3170   0.337E-03
   1 F= -.47141343E+03 E0= -.47141343E+03  d E =-.933754E-71
  in kB      -3.50192    -3.80708    -0.42366    -0.04524    -0.37190    -0.19167
  largest force 4.0 meV/Å
point 18
DAV:  14    -0.471413434934E+03   -0.16153E-08   -0.93488E-09  3040   0.107E-03
   1 F= -.47141343E+03 E0= -.47141343E+03  d E =-.932869E-71
  in kB      -3.50523    -3.81075    -0.42780    -0.04514    -0.37203    -0.19165
  largest force 3.6 meV/Å
```

The last point's cell, positions and forces are:

```
  volume of cell :      519.96
      direct lattice vectors                 reciprocal lattice vectors
     5.085825300  0.000262900  0.000028300     0.196627028 -0.037984982 -0.025643636
     1.411311200  7.307343800 -0.002628300    -0.000006904  0.136838974 -0.030558423
     2.428134200  3.124355400 13.990146800    -0.000000399  0.000025784  0.071473189

 POSITION                                       TOTAL-FORCE (eV/Angst)
 -----------------------------------------------------------------------------------
      6.59374      4.03945      6.86215        -0.000094     -0.000351     -0.001774
      3.08170      6.97143     12.51563        -0.000280      0.000227      0.000177
      4.05778      1.43646      4.63651        -0.001218      0.003011      0.000573
      6.47661      4.70074     13.14360         0.000217     -0.000075     -0.000648
      3.95020      4.24412     12.65537        -0.000018      0.000055      0.000253
      5.70957      6.49137      6.74281        -0.000470      0.000287      0.000489
      2.35644      1.86446      1.42085         0.000889     -0.000795      0.000108
      2.04171      7.08704      0.70116         0.000446      0.000016     -0.000532
      5.25646      6.24960     11.35107        -0.000218     -0.000178     -0.000135
      7.28484      7.48028     10.12668        -0.000310     -0.000473      0.000432
      1.73560      1.00229      3.68494         0.000658      0.001492      0.000569
      3.93868      4.06667      0.53318        -0.000789      0.000198     -0.001016
      5.16677      8.65142     12.86129        -0.000915      0.000670      0.000021
      2.30690      4.54922     10.38966         0.000184     -0.000432      0.000528
      1.55380      4.54033      0.90588         0.000047      0.000548     -0.000210
      5.60746      3.62189      4.56599         0.000104      0.000046      0.000461
      5.02583      4.60727      9.26967        -0.000266     -0.000508      0.000682
      4.47521      6.47228      0.33457         0.000182     -0.000410     -0.000683
      4.99588      7.51236      9.00756         0.000300      0.000351      0.000774
      3.22672      5.68664      2.40104         0.000704      0.000536      0.000154
      2.98210      8.27095      6.55847         0.000706     -0.000707      0.000622
      7.83112      9.68230     11.78149        -0.000535     -0.000281     -0.000125
      4.19385      4.50691      6.49532        -0.000271      0.000546     -0.000230
      5.24130      7.40852      2.52712        -0.000797      0.000736      0.000695
      4.36765      2.22346      7.58566         0.000384      0.000114      0.001060
      4.68305      5.96611      4.53828         0.001804      0.000288     -0.003090
      1.76743      2.16890      9.05984        -0.000170     -0.000020      0.000351
      4.77427      2.27460      2.20034        -0.001409     -0.001497     -0.000436
      2.90179      3.29492      3.41726         0.000594     -0.001230     -0.001060
      2.81592      5.97266      8.14857         0.000149     -0.000086      0.000691
      2.08320      5.58423      4.94991         0.000283     -0.000674      0.000484
      4.08454      2.61449     10.41675        -0.000067      0.000061      0.000413
      5.66979      5.01588      5.54262        -0.000805      0.000794      0.001405
      3.03058      5.64277      0.71413        -0.000489     -0.000168     -0.000748
      3.23789      1.61078      3.14481         0.001535     -0.002727     -0.001715
      0.60974      2.52388      0.20442         0.000152     -0.000012     -0.000517
      3.11512      3.82088      8.41845         0.000168      0.000065      0.000519
      4.13219      8.12685     10.97280         0.000263      0.000175      0.000301
      5.51985      4.17577     11.29723        -0.000120      0.000095      0.000250
      6.88219      7.81556      8.08912        -0.000526      0.000313      0.000907
 -----------------------------------------------------------------------------------
    total drift:                               -0.003192     -0.010282     -0.007388
```

Strain 4 is ε₄ = 1.5%.

```
point 1
DAV:  11    -0.471397293847E+03   -0.38471E-06   -0.10944E-05  6240   0.266E-02
   1 F= -.47139729E+03 E0= -.47139729E+03  d E =-.692119-140
  in kB      -3.79574    -5.39788    -4.70803     0.38914    -9.85304    -0.14685
  largest force 343.9 meV/Å
point 2
DAV:  11    -0.471412397007E+03   -0.13747E-05   -0.61785E-06  5850   0.238E-02
   1 F= -.47141240E+03 E0= -.47141240E+03  d E =-.185729-108
  in kB      -4.76208    -5.54798    -4.93596    -0.12586    -2.84925    -0.69051
  largest force 69.2 meV/Å
point 3
DAV:  12    -0.471406369466E+03    0.47923E-06   -0.16385E-06  4140   0.183E-02
   1 F= -.47140637E+03 E0= -.47140637E+03  d E =-.307432E-77
  in kB      -5.30132    -4.50912    -5.34028    -0.08543    -1.45893    -0.30579
  largest force 91.0 meV/Å
point 4
DAV:  11    -0.471414605758E+03    0.41025E-06   -0.16841E-05  8610   0.393E-02
   1 F= -.47141461E+03 E0= -.47141461E+03  d E =-.129744E-60
  in kB      -4.84238    -4.80355    -4.91777    -0.05811    -3.03104    -0.59564
  largest force 23.1 meV/Å
point 5
DAV:  14    -0.471414050349E+03   -0.33993E-07   -0.74486E-07  3260   0.103E-02
   1 F= -.47141405E+03 E0= -.47141405E+03  d E =-.505488E-59
  in kB      -5.28892    -4.92215    -5.21991    -0.01793    -2.84417    -0.37376
  largest force 18.4 meV/Å
point 6
DAV:  14    -0.471414792171E+03   -0.18301E-06   -0.82517E-07  3230   0.874E-03
   1 F= -.47141479E+03 E0= -.47141479E+03  d E =-.334700E-58
  in kB      -5.01826    -4.91775    -5.06952    -0.08352    -2.90578    -0.53826
  largest force 6.3 meV/Å
point 7
DAV:  14    -0.471414696713E+03   -0.23989E-07   -0.26984E-07  3220   0.641E-03
   1 F= -.47141470E+03 E0= -.47141470E+03  d E =-.132298E-58
  in kB      -4.98668    -4.95524    -5.09767    -0.21101    -2.81224    -0.59015
  largest force 6.9 meV/Å
point 8
DAV:  14    -0.471414807952E+03   -0.31869E-07   -0.21475E-07  3220   0.492E-03
   1 F= -.47141481E+03 E0= -.47141481E+03  d E =-.449563E-59
  in kB      -5.02336    -4.89532    -5.01708    -0.16226    -2.82823    -0.56841
  largest force 5.6 meV/Å
point 9
DAV:  14    -0.471414598244E+03   -0.40818E-07   -0.58381E-07  3240   0.980E-03
   1 F= -.47141460E+03 E0= -.47141460E+03  d E =-.110069E-59
  in kB      -5.14183    -4.74783    -4.79458    -0.01224    -2.81436    -0.49552
  largest force 9.4 meV/Å
point 10
DAV:  14    -0.471414861354E+03   -0.30865E-07   -0.30771E-07  3220   0.617E-03
   1 F= -.47141486E+03 E0= -.47141486E+03  d E =-.266682E-59
  in kB      -4.99311    -4.81264    -4.91461    -0.13307    -2.81718    -0.55640
  largest force 3.4 meV/Å
point 11
DAV:  14    -0.471414861436E+03   -0.95315E-09   -0.21569E-08  3100   0.175E-03
   1 F= -.47141486E+03 E0= -.47141486E+03  d E =-.267799E-59
  in kB      -5.00108    -4.82148    -4.92210    -0.13316    -2.81768    -0.55622
  largest force 3.1 meV/Å
```

The last point's cell, positions and forces are:

```
  volume of cell :      525.19
      direct lattice vectors                 reciprocal lattice vectors
     5.085825300  0.000263100  0.000030600     0.196627028 -0.037796704 -0.025103724
     1.411311200  7.307323900  0.052150300    -0.000006903  0.137073580 -0.031280891
     2.428134200  3.230341400 14.154894100    -0.000000400 -0.000504933  0.070762244

 POSITION                                       TOTAL-FORCE (eV/Angst)
 -----------------------------------------------------------------------------------
      6.59966      4.12915      7.01221         0.000337     -0.000139     -0.001126
      3.08758      7.05697     12.68634         0.000303     -0.000066     -0.000310
      4.06194      1.44935      4.63525        -0.000876     -0.001154      0.001344
      6.48096      4.77844     13.30137         0.000204     -0.000354      0.000040
      3.95041      4.33744     12.80847        -0.000061      0.000205      0.000173
      5.73271      6.58307      6.85667         0.000806     -0.000148     -0.000417
      2.34772      1.84653      1.42046         0.000403      0.000425      0.000843
      2.04027      7.06974      0.74678         0.001079      0.000247      0.000096
      5.26599      6.34338     11.51861         0.000015      0.000215      0.000165
      7.29506      7.55838     10.28584         0.000458     -0.000399     -0.000292
      1.73506      0.98120      3.69929        -0.001474      0.000040     -0.001758
      3.93157      4.04752      0.52534         0.000379     -0.000013      0.001276
      5.15140      8.75717     13.04616        -0.000274      0.000902      0.000265
      2.30552      4.63157     10.53910        -0.000038     -0.000166     -0.000863
      1.55066      4.52269      0.92225        -0.000432     -0.000386      0.000727
      5.59858      3.66817      4.73594        -0.002150     -0.000182      0.000735
      5.02465      4.70598      9.42851        -0.000108      0.000447     -0.000478
      4.47203      6.45647      0.35810        -0.000021      0.000566      0.000374
      5.00172      7.59032      9.16792        -0.000041     -0.000041     -0.000755
      3.24551      5.64984      2.42070         0.000073     -0.000712      0.000971
      2.98535      8.36555      6.72311         0.000397      0.000966     -0.000369
      7.82342      9.76187     11.96300        -0.000438     -0.000005      0.000083
      4.19965      4.60992      6.64799        -0.000258      0.000341     -0.000598
      5.23248      7.40583      2.57871        -0.000266      0.000361      0.000181
      4.37394      2.31589      7.71211         0.000659      0.000919     -0.000577
      4.69175      6.01549      4.65165        -0.000640      0.000737      0.000483
      1.77726      2.24994      9.18314         0.000029     -0.000224     -0.000896
      4.76342      2.28216      2.21263         0.000398      0.000386      0.001921
      2.85530      3.28190      3.41598         0.000686      0.000187      0.002002
      2.81537      6.05769      8.30076        -0.000042     -0.000156     -0.000830
      2.08988      5.62860      5.06252         0.000695     -0.001588     -0.000692
      4.08265      2.70213     10.54921         0.000173      0.000385     -0.000488
      5.67625      5.08574      5.67911         0.000240      0.000975      0.001143
      3.02755      5.62367      0.73464        -0.000348     -0.001222     -0.000907
      3.22849      1.60530      3.15063        -0.000023     -0.002214     -0.002236
      0.60228      2.50444      0.20912         0.000015      0.000046     -0.000153
      3.12398      3.90750      8.56686        -0.000050      0.000333      0.000470
      4.13413      8.21522     11.14285         0.000096      0.000062      0.000159
      5.52058      4.26694     11.45304        -0.000119     -0.000205     -0.000519
      6.88277      7.89757      8.24768         0.000214      0.000630      0.000817
 -----------------------------------------------------------------------------------
    total drift:                                0.001717     -0.014586      0.003368
```

Strain 4 reversed is ε₄ = −1.5%.

```
point 1
DAV:  10    -0.471396967713E+03    0.16261E-05   -0.11363E-05  5830   0.368E-02
   1 F= -.47139697E+03 E0= -.47139697E+03  d E =-.547976-124
  in kB      -6.54589    -4.64562    -5.79109    -0.45757     9.94959     0.90149
  largest force 366.4 meV/Å
point 2
DAV:  11    -0.471413044299E+03   -0.56527E-07   -0.64445E-06  5160   0.205E-02
   1 F= -.47141304E+03 E0= -.47141304E+03  d E =-.552944E-77
  in kB      -7.03244    -5.64406    -6.24944    -0.21616     2.62340     0.52640
  largest force 95.7 meV/Å
point 3
DAV:  13    -0.471410137620E+03   -0.77723E-06   -0.36048E-06  4160   0.164E-02
   1 F= -.47141014E+03 E0= -.47141014E+03  d E =-.830132E-64
  in kB      -4.64014    -5.46944    -5.08806     0.35875     1.32292     0.35190
  largest force 75.9 meV/Å
point 4
DAV:  11    -0.471415426481E+03   -0.11241E-05   -0.14385E-05  7270   0.251E-02
   1 F= -.47141543E+03 E0= -.47141543E+03  d E =-.112517E-60
  in kB      -5.86729    -5.59537    -5.66257    -0.00280     2.63035     0.62395
  largest force 14.1 meV/Å
point 5
DAV:  14    -0.471415615163E+03   -0.49826E-07   -0.76481E-07  3370   0.981E-03
   1 F= -.47141562E+03 E0= -.47141562E+03  d E =-.174542E-59
  in kB      -5.52357    -5.84419    -5.79253     0.13323     2.35742     0.38424
  largest force 28.6 meV/Å
point 6
DAV:  14    -0.471415959596E+03   -0.47352E-07   -0.49549E-07  3230   0.776E-03
   1 F= -.47141596E+03 E0= -.47141596E+03  d E =-.453449E-59
  in kB      -5.75509    -5.88797    -6.04455     0.06541     2.38418     0.44055
  largest force 15.2 meV/Å
point 7
DAV:  14    -0.471415325668E+03   -0.14000E-06   -0.12824E-06  3520   0.119E-02
   1 F= -.47141533E+03 E0= -.47141533E+03  d E =-.406680E-58
  in kB      -6.23317    -6.25979    -6.41763     0.05249     2.39831     0.57104
  largest force 24.1 meV/Å
point 8
DAV:  14    -0.471416068769E+03   -0.79017E-07   -0.68869E-07  3230   0.995E-03
   1 F= -.47141607E+03 E0= -.47141607E+03  d E =-.134840E-58
  in kB      -5.91284    -5.91853    -6.07703     0.07953     2.45443     0.44407
  largest force 11.8 meV/Å
point 9
DAV:  14    -0.471416001804E+03   -0.35980E-07   -0.41970E-07  3220   0.681E-03
   1 F= -.47141600E+03 E0= -.47141600E+03  d E =-.359306E-59
  in kB      -6.00861    -5.79377    -5.90879     0.06316     2.57580     0.46444
  largest force 19.6 meV/Å
point 10
DAV:  14    -0.471416110614E+03   -0.30930E-07   -0.28948E-07  3220   0.585E-03
   1 F= -.47141611E+03 E0= -.47141611E+03  d E =-.274568E-59
  in kB      -5.85781    -5.84879    -5.84239     0.04269     2.40490     0.40615
  largest force 4.8 meV/Å
point 11
DAV:  14    -0.471416110723E+03   -0.16444E-08   -0.17846E-08  3130   0.169E-03
   1 F= -.47141611E+03 E0= -.47141611E+03  d E =-.275299E-59
  in kB      -5.85342    -5.84624    -5.84041     0.04325     2.40523     0.40609
  largest force 5.8 meV/Å
```

The last point's cell, positions and forces are:

```
  volume of cell :      525.19
      direct lattice vectors                 reciprocal lattice vectors
     5.085825300  0.000262700  0.000026600     0.196627028 -0.038177534 -0.025673531
     1.411311200  7.307363700 -0.057459900    -0.000006904  0.136619763 -0.029228190
     2.428134200  3.018369400 14.108028700    -0.000000399  0.000556504  0.070762631

 POSITION                                       TOTAL-FORCE (eV/Angst)
 -----------------------------------------------------------------------------------
      6.59584      3.97446      6.90555        -0.000040      0.000059     -0.001307
      3.09072      6.87228     12.58877        -0.000030     -0.000031      0.000151
      4.04021      1.46494      4.62566        -0.000605     -0.001036      0.000144
      6.47494      4.61933     13.21471        -0.000335     -0.000088      0.000474
      3.95364      4.14755     12.74102         0.000218      0.000588      0.000693
      5.70052      6.42781      6.80015         0.000008     -0.001961     -0.001517
      2.34984      1.85069      1.39701        -0.000422     -0.000388      0.000491
      2.03391      7.08941      0.63200         0.000877     -0.000444      0.001423
      5.25843      6.14969     11.40557         0.000184      0.000104     -0.000681
      7.29424      7.40492     10.18694         0.000987     -0.001299     -0.001211
      1.72570      1.02301      3.67297        -0.000879     -0.000238      0.000950
      3.95055      4.08010      0.50734        -0.000646      0.000954      0.001290
      5.18124      8.53963     12.93244         0.000660     -0.000250      0.000586
      2.30111      4.45280     10.45322        -0.000262      0.000244     -0.001486
      1.56273      4.54173      0.86173         0.000194     -0.000002      0.000400
      5.62392      3.58065      4.59750        -0.001640      0.003946      0.003868
      5.01144      4.50419      9.33925        -0.000623      0.000970     -0.001131
      4.47447      6.48673      0.28973         0.001075      0.000944      0.000509
      5.00279      7.43795      9.07081         0.000114     -0.000377      0.000165
      3.21559      5.71384      2.36002        -0.001582      0.000843     -0.001096
      2.97622      8.18362      6.60379         0.000117     -0.000560     -0.000864
      7.84454      9.59623     11.83087         0.000241      0.000185      0.000374
      4.19912      4.43577      6.53743         0.001173      0.001141     -0.000641
      5.23392      7.39539      2.49734        -0.000226      0.000389      0.001759
      4.35882      2.14073      7.66961        -0.000007      0.000228     -0.000632
      4.69549      5.92138      4.57267        -0.000464      0.001037      0.001180
      1.75858      2.09447      9.14404         0.000357      0.000142     -0.000512
      4.76612      2.25601      2.16013         0.000315     -0.000845     -0.000118
      2.90613      3.30728      3.37223         0.001521     -0.000305      0.000445
      2.81162      5.89586      8.20969         0.000495     -0.000017     -0.001834
      2.08980      5.53719      5.01386        -0.001882     -0.001105      0.000281
      4.09230      2.51622     10.52204         0.000038     -0.000059     -0.000057
      5.66898      4.96616      5.58768         0.002802     -0.000625     -0.001161
      3.03308      5.65329      0.67146        -0.002196     -0.000655     -0.000786
      3.23196      1.61617      3.12491         0.000961     -0.000118     -0.001276
      0.61204      2.53084      0.16713         0.000232     -0.000518     -0.000013
      3.09996      3.74343      8.47076         0.000414     -0.000061      0.000603
      4.14170      8.03147     11.04425         0.000320      0.000211     -0.000380
      5.51685      4.07541     11.37006        -0.000446      0.000398      0.000511
      6.88641      7.74608      8.14804        -0.001014     -0.001400      0.000404
 -----------------------------------------------------------------------------------
    total drift:                               -0.000653      0.006771      0.001832
```

Strain 5 is ε₅ = 1.5%.

```
point 1
DAV:  11    -0.471390464936E+03   -0.92434E-06   -0.17647E-05  7650   0.278E-02
   1 F= -.47139046E+03 E0= -.47139046E+03  d E =-.535303-102
  in kB      -2.77636    -4.65734    -6.36543     1.32803    -0.53503   -13.11083
  largest force 303.6 meV/Å
point 2
DAV:  12    -0.471411069647E+03    0.93609E-06   -0.31969E-06  4250   0.214E-02
   1 F= -.47141107E+03 E0= -.47141107E+03  d E =-.762505E-69
  in kB      -5.49732    -5.09280    -5.71393    -0.00455    -0.80959    -3.49043
  largest force 60.2 meV/Å
point 3
DAV:  13    -0.471406765018E+03   -0.97367E-07   -0.96356E-06  5880   0.230E-02
   1 F= -.47140677E+03 E0= -.47140677E+03  d E =-.213002E-60
  in kB      -4.87920    -5.33868    -4.36673    -1.39938    -0.28569    -1.20044
  largest force 75.9 meV/Å
point 4
DAV:  11    -0.471414033710E+03   -0.58954E-06   -0.80972E-06  5880   0.254E-02
   1 F= -.47141403E+03 E0= -.47141403E+03  d E =-.199192E-62
  in kB      -5.39969    -4.76286    -4.88340    -0.38611    -0.62736    -3.10870
  largest force 25.0 meV/Å
point 5
DAV:  14    -0.471413265609E+03   -0.60092E-07   -0.83456E-07  3560   0.113E-02
   1 F= -.47141327E+03 E0= -.47141327E+03  d E =-.360322E-61
  in kB      -5.13462    -4.84591    -4.39007    -0.76207    -0.42292    -2.60299
  largest force 32.5 meV/Å
point 6
DAV:  14    -0.471414349223E+03   -0.92987E-07   -0.87617E-07  3300   0.105E-02
   1 F= -.47141435E+03 E0= -.47141435E+03  d E =-.689142E-62
  in kB      -5.38951    -4.93987    -4.91908    -0.48424    -0.56489    -2.99545
  largest force 7.2 meV/Å
point 7
DAV:  14    -0.471414332586E+03   -0.37646E-07   -0.35894E-07  3220   0.606E-03
   1 F= -.47141433E+03 E0= -.47141433E+03  d E =-.390519E-62
  in kB      -5.46332    -5.03856    -5.02600    -0.47774    -0.56823    -3.15036
  largest force 3.6 meV/Å
point 8
DAV:  14    -0.471414348006E+03   -0.25131E-07   -0.29526E-07  3220   0.524E-03
   1 F= -.47141435E+03 E0= -.47141435E+03  d E =-.430466E-62
  in kB      -5.47941    -5.01359    -4.99379    -0.46226    -0.54909    -3.11608
  largest force 4.6 meV/Å
point 9
DAV:  14    -0.471414369767E+03    0.39363E-08   -0.22575E-07  3220   0.518E-03
   1 F= -.47141437E+03 E0= -.47141437E+03  d E =-.272935E-62
  in kB      -5.43960    -4.93573    -4.81772    -0.43008    -0.52875    -3.04303
  largest force 9.2 meV/Å
point 10
DAV:  14    -0.471414389774E+03   -0.16524E-07   -0.24333E-07  3220   0.532E-03
   1 F= -.47141439E+03 E0= -.47141439E+03  d E =-.209850E-62
  in kB      -5.33085    -4.87892    -4.72399    -0.45100    -0.50899    -2.99136
  largest force 5.0 meV/Å
point 11
DAV:  14    -0.471414389831E+03   -0.13169E-08   -0.16890E-08  3130   0.154E-03
   1 F= -.47141439E+03 E0= -.47141439E+03  d E =-.209179E-62
  in kB      -5.33123    -4.87861    -4.72499    -0.45117    -0.50920    -2.99104
  largest force 5.2 meV/Å
```

The last point's cell, positions and forces are:

```
  volume of cell :      525.19
      direct lattice vectors                 reciprocal lattice vectors
     5.085825500  0.000262900  0.038172300     0.196828504 -0.037984983 -0.026863414
     1.411291300  7.307343800  0.007930000     0.000220005  0.136838974 -0.030254489
     2.534120200  3.124355400 14.149672400    -0.000531118  0.000025784  0.070762441

 POSITION                                       TOTAL-FORCE (eV/Angst)
 -----------------------------------------------------------------------------------
      6.69340      4.05576      7.01801         0.000783      0.000990      0.000794
      3.16693      6.96712     12.66058         0.000070      0.000361      0.000801
      4.01876      1.46475      4.64844         0.000484      0.000288      0.000976
      6.55632      4.70576     13.30335         0.000042      0.000108      0.000644
      4.03215      4.23472     12.80452         0.000255     -0.000172      0.000946
      5.83784      6.51693      6.85089        -0.000890      0.000822     -0.001384
      2.31943      1.84574      1.42431        -0.000212      0.000682     -0.000821
      2.00364      7.07435      0.69662        -0.000422     -0.000268      0.001541
      5.34016      6.24342     11.49669        -0.000017     -0.000157     -0.000352
      7.37247      7.49937     10.29830         0.000442      0.000160     -0.000407
      1.69636      1.01150      3.71211         0.000009     -0.001678     -0.000048
      3.91667      4.06326      0.55415        -0.000002      0.000302      0.000311
      5.25247      8.63631     13.02526         0.000828     -0.000155      0.000091
      2.39878      4.54774     10.52224        -0.000191      0.000072     -0.000527
      1.52873      4.52701      0.90511        -0.000522     -0.000519      0.000410
      5.66981      3.59898      4.74681         0.000454     -0.000951      0.000526
      5.11792      4.60114      9.42192        -0.000078      0.000091     -0.000107
      4.44316      6.47136      0.34683         0.000516      0.000128      0.002126
      5.09059      7.51122      9.14969         0.000358     -0.000275     -0.000495
      3.19238      5.69335      2.41199        -0.000134     -0.001144      0.000354
      3.09412      8.27723      6.69174        -0.000019     -0.000959     -0.000594
      7.92136      9.68137     11.95879        -0.000405     -0.000036      0.000743
      4.29423      4.55118      6.64983         0.001472      0.000169     -0.001691
      5.19150      7.40055      2.56405         0.002218      0.000490      0.001970
      4.46688      2.23543      7.72159        -0.000357     -0.000226     -0.000937
      4.80770      5.95737      4.64056        -0.001040     -0.001578      0.000033
      1.86265      2.17719      9.17968         0.000175      0.000267     -0.000304
      4.74468      2.25967      2.21638        -0.000431      0.000509      0.002073
      2.86117      3.30010      3.39304         0.001105      0.000138     -0.000965
      2.89719      5.98246      8.29474        -0.000158     -0.000149     -0.000510
      2.19859      5.53776      5.03427        -0.002727      0.001726     -0.001639
      4.17662      2.60779     10.56545         0.000197      0.000366     -0.000097
      5.77360      5.02078      5.68117         0.003874     -0.001476      0.001222
      3.00096      5.63589      0.72333        -0.001167      0.002232     -0.001939
      3.19674      1.61139      3.15614        -0.004800     -0.000185     -0.001950
      0.58262      2.51425      0.18903        -0.000010      0.000243     -0.000661
      3.20698      3.83155      8.54842         0.000341     -0.000115      0.000489
      4.22338      8.12324     11.12409         0.000172     -0.000443     -0.000072
      5.60628      4.16985     11.45270        -0.000354      0.000040     -0.000249
      6.98129      7.83089      8.25314         0.000141      0.000303     -0.000300
 -----------------------------------------------------------------------------------
    total drift:                                0.005514      0.001781      0.008824
```

Strain 5 reversed is ε₅ = −1.5%.

```
point 1
DAV:  11    -0.471386915048E+03   -0.60593E-06   -0.14289E-05  7090   0.252E-02
   1 F= -.47138692E+03 E0= -.47138692E+03  d E =-.348124E-58
  in kB      -7.29513    -5.62482    -3.94050    -1.34389     0.51153    13.84579
  largest force 330.1 meV/Å
point 2
DAV:  13    -0.471410067467E+03   -0.57552E-06   -0.11938E-06  3820   0.172E-02
   1 F= -.47141007E+03 E0= -.47141007E+03  d E =-.699444E-60
  in kB      -6.44980    -6.74688    -5.28821    -0.33910     0.43277     3.39511
  largest force 84.1 meV/Å
point 3
DAV:  13    -0.471407505428E+03   -0.47033E-06   -0.19367E-06  3750   0.170E-02
   1 F= -.47140751E+03 E0= -.47140751E+03  d E =-.105915E-63
  in kB      -3.99573    -4.83350    -4.85813     1.61557     0.37816     0.87174
  largest force 102.1 meV/Å
point 4
DAV:  12    -0.471414155333E+03    0.75893E-06   -0.20303E-06  3750   0.228E-02
   1 F= -.47141416E+03 E0= -.47141416E+03  d E =-.165001E-56
  in kB      -5.23560    -5.68269    -5.13619     0.21389     0.71175     2.95491
  largest force 22.1 meV/Å
point 5
DAV:  14    -0.471415199553E+03   -0.64712E-07   -0.11372E-06  3480   0.123E-02
   1 F= -.47141520E+03 E0= -.47141520E+03  d E =-.819274E-55
  in kB      -5.37677    -5.85769    -5.57873     0.38030     0.44207     3.07842
  largest force 18.2 meV/Å
point 6
DAV:  14    -0.471411360152E+03   -0.68467E-08   -0.14582E-06  3640   0.135E-02
   1 F= -.47141136E+03 E0= -.47141136E+03  d E =-.285091E-52
  in kB      -5.99680    -6.28648    -6.76958     0.99890    -0.11387     3.01397
  largest force 92.3 meV/Å
point 7
DAV:  14    -0.471415162348E+03   -0.54351E-08   -0.10000E-06  3640   0.135E-02
   1 F= -.47141516E+03 E0= -.47141516E+03  d E =-.636745E-54
  in kB      -5.50082    -5.77579    -5.79738     0.53820     0.29334     3.01495
  largest force 13.4 meV/Å
point 8
DAV:  14    -0.471415315935E+03   -0.30595E-07   -0.33356E-07  3220   0.621E-03
   1 F= -.47141532E+03 E0= -.47141532E+03  d E =-.142696E-54
  in kB      -5.44593    -5.70549    -5.51367     0.51352     0.37888     3.00856
  largest force 6.3 meV/Å
point 9
DAV:  14    -0.471415215549E+03   -0.79061E-07   -0.78889E-07  3230   0.994E-03
   1 F= -.47141522E+03 E0= -.47141522E+03  d E =-.394920E-55
  in kB      -5.42125    -5.75682    -5.25603     0.46430     0.42248     2.91827
  largest force 9.6 meV/Å
point 10
DAV:  14    -0.471415084062E+03   -0.46399E-07   -0.41630E-07  3220   0.539E-03
   1 F= -.47141508E+03 E0= -.47141508E+03  d E =-.677764E-56
  in kB      -5.36243    -5.62603    -4.98528     0.49763     0.49457     2.85186
  largest force 10.0 meV/Å
point 11
DAV:  14    -0.471415262912E+03   -0.38599E-07   -0.34626E-07  3220   0.656E-03
   1 F= -.47141526E+03 E0= -.47141526E+03  d E =-.258431E-55
  in kB      -5.39678    -5.68746    -5.20532     0.45304     0.43712     2.91072
  largest force 8.0 meV/Å
point 12
DAV:  14    -0.471415304254E+03   -0.17957E-07   -0.10520E-07  3200   0.359E-03
   1 F= -.47141530E+03 E0= -.47141530E+03  d E =-.297569E-55
  in kB      -5.40623    -5.63171    -5.26365     0.45213     0.44831     2.90838
  largest force 13.4 meV/Å
point 13
DAV:  14    -0.471415337822E+03   -0.24942E-07   -0.31075E-07  3160   0.580E-03
   1 F= -.47141534E+03 E0= -.47141534E+03  d E =-.288905E-55
  in kB      -5.43454    -5.62834    -5.29004     0.47169     0.47355     2.95703
  largest force 4.0 meV/Å
point 14
DAV:  14    -0.471415337944E+03   -0.27285E-08   -0.30862E-08  2980   0.211E-03
   1 F= -.47141534E+03 E0= -.47141534E+03  d E =-.288136E-55
  in kB      -5.43385    -5.62740    -5.28844     0.47097     0.47316     2.95707
  largest force 4.4 meV/Å
```

The last point's cell, positions and forces are:

```
  volume of cell :      525.19
      direct lattice vectors                 reciprocal lattice vectors
     5.085825100  0.000262900 -0.038115100     0.196447673 -0.037984982 -0.023913841
     1.411331100  7.307343800 -0.013239600    -0.000233813  0.136838974 -0.030254592
     2.322148200  3.124355400 14.113250400     0.000530319  0.000025784  0.070762435

 POSITION                                       TOTAL-FORCE (eV/Angst)
 -----------------------------------------------------------------------------------
      6.50227      4.04957      6.90028         0.000246     -0.001398     -0.000792
      3.01098      6.96020     12.61282         0.000091      0.000212     -0.000544
      4.08025      1.45001      4.60889        -0.001089     -0.000328      0.000488
      6.39894      4.69222     13.21046        -0.000482     -0.000219     -0.000140
      3.87194      4.24574     12.74306         0.000314      0.000238     -0.000103
      5.60074      6.49898      6.81049        -0.000212      0.001230      0.001303
      2.37991      1.83906      1.38571         0.000075     -0.000107      0.003204
      2.06497      7.07783      0.67381         0.000782     -0.000629      0.000365
      5.18045      6.24696     11.42304         0.000281     -0.000050      0.000226
      7.21120      7.47029     10.17943         0.000755     -0.000966     -0.000728
      1.76100      0.99298      3.65760        -0.000825      0.002161      0.000132
      3.97260      4.06431      0.48627        -0.000223     -0.000809     -0.000328
      5.08639      8.65193     12.95083        -0.000848      0.000166      0.000720
      2.20964      4.53857     10.47332        -0.000525     -0.000355     -0.000589
      1.58879      4.52945      0.87508        -0.001128     -0.000360      0.000718
      5.54481      3.66121      4.58676         0.000031     -0.000239     -0.000947
      4.92319      4.60638      9.34254        -0.000673     -0.000039     -0.000123
      4.50135      6.47349      0.30114        -0.000071     -0.000582      0.000415
      4.91191      7.52023      9.08832         0.000659      0.000221     -0.000682
      3.26125      5.67362      2.36825        -0.000686     -0.000329      0.000177
      2.87065      8.27562      6.64132         0.000136      0.000373     -0.000453
      7.74862      9.67677     11.83808        -0.000339      0.000037     -0.000700
      4.10567      4.50394      6.54065         0.000164     -0.001335     -0.000790
      5.27041      7.38985      2.51449        -0.000548     -0.000279      0.000611
      4.26627      2.22641      7.66035         0.000030      0.000021     -0.000879
      4.58350      5.99436      4.59272        -0.001870      0.001991     -0.000435
      1.67383      2.16943      9.15180         0.000211     -0.000099     -0.000783
      4.78761      2.26425      2.15227        -0.000768     -0.000006     -0.000024
      2.89904      3.28486      3.37828         0.001295      0.000434      0.002015
      2.72726      5.97461      8.22433         0.000227     -0.000374     -0.000955
      1.98437      5.62881      5.04815        -0.000869     -0.000840     -0.000154
      3.99811      2.61209     10.50431        -0.000167      0.000098     -0.000219
      5.57230      5.03797      5.58962         0.003316     -0.002042     -0.001981
      3.06021      5.63804      0.68142         0.000479      0.001123      0.000905
      3.26237      1.60368      3.11424         0.002441      0.002708      0.000400
      0.63372      2.51664      0.18413        -0.000184     -0.000228      0.001232
      3.01645      3.82276      8.49190        -0.000136      0.000205     -0.000260
      4.05201      8.12359     11.06285        -0.000042     -0.000169     -0.000103
      5.43128      4.17080     11.36859         0.000027      0.000249      0.000945
      6.78823      7.81824      8.14692         0.000129      0.000313     -0.001145
 -----------------------------------------------------------------------------------
    total drift:                                0.005543     -0.009035      0.008541
```

Strain 6 is ε₆ = 1.5%.

```
point 1
DAV:  11    -0.471391032957E+03   -0.70156E-06   -0.16057E-05  7100   0.268E-02
   1 F= -.47139103E+03 E0= -.47139103E+03  d E =-.425853E-85
  in kB      -7.29224    -0.71318    -6.49986   -12.41926     0.43673     1.69179
  largest force 303.3 meV/Å
point 2
DAV:  12    -0.471409441668E+03    0.15232E-05   -0.19141E-06  4230   0.256E-02
   1 F= -.47140944E+03 E0= -.47140944E+03  d E =-.168787E-75
  in kB      -5.83278    -2.84576    -5.47048    -3.68169     0.03505     0.05580
  largest force 68.8 meV/Å
point 3
DAV:  11    -0.471408247497E+03   -0.15358E-05   -0.10206E-05  7070   0.334E-02
   1 F= -.47140825E+03 E0= -.47140825E+03  d E =-.337193E-71
  in kB      -3.83068    -3.68292    -5.16513    -2.48190    -0.30483    -1.47166
  largest force 76.9 meV/Å
point 4
DAV:  12    -0.471412090126E+03    0.19564E-05   -0.23152E-06  3660   0.230E-02
   1 F= -.47141209E+03 E0= -.47141209E+03  d E =-.311937E-65
  in kB      -4.88789    -3.13241    -5.40693    -3.56168     0.02826    -0.42292
  largest force 13.5 meV/Å
point 5
DAV:  14    -0.471412397892E+03   -0.10405E-07   -0.20876E-07  3220   0.527E-03
   1 F= -.47141240E+03 E0= -.47141240E+03  d E =-.478597E-65
  in kB      -5.01397    -3.24024    -5.48717    -3.55451    -0.03488    -0.48895
  largest force 8.1 meV/Å
point 6
DAV:  14    -0.471412374806E+03   -0.97905E-07   -0.87703E-07  3220   0.101E-02
   1 F= -.47141237E+03 E0= -.47141237E+03  d E =-.828398E-64
  in kB      -5.40261    -3.67372    -5.76775    -3.72507    -0.20718    -0.75428
  largest force 22.7 meV/Å
point 7
DAV:  14    -0.471407969633E+03   -0.20940E-06   -0.24161E-06  3640   0.183E-02
   1 F= -.47140797E+03 E0= -.47140797E+03  d E =-.382202E-60
  in kB      -6.26468    -4.65357    -6.61290    -4.16940    -0.81342    -1.46731
  largest force 73.3 meV/Å
point 8
DAV:  14    -0.471412261464E+03    0.17499E-07   -0.71764E-07  3620   0.106E-02
   1 F= -.47141226E+03 E0= -.47141226E+03  d E =-.346359E-62
  in kB      -5.33831    -3.70831    -5.88593    -3.84651    -0.36037    -0.96342
  largest force 19.0 meV/Å
point 9
DAV:  14    -0.471412568210E+03   -0.58979E-07   -0.42664E-07  3230   0.767E-03
   1 F= -.47141257E+03 E0= -.47141257E+03  d E =-.426783E-63
  in kB      -5.18098    -3.48443    -5.72024    -3.77474    -0.21665    -0.80707
  largest force 8.8 meV/Å
point 10
DAV:  14    -0.471412653783E+03   -0.26143E-07   -0.16503E-07  3220   0.475E-03
   1 F= -.47141265E+03 E0= -.47141265E+03  d E =-.509670E-63
  in kB      -5.03684    -3.34833    -5.63794    -3.78106    -0.19635    -0.78616
  largest force 9.7 meV/Å
point 11
DAV:  14    -0.471412732233E+03   -0.25306E-07   -0.28410E-07  3220   0.564E-03
   1 F= -.47141273E+03 E0= -.47141273E+03  d E =-.204296E-63
  in kB      -5.00587    -3.41493    -5.56924    -3.77532    -0.26427    -0.73788
  largest force 4.6 meV/Å
point 12
DAV:  14    -0.471412732308E+03   -0.27139E-08   -0.26147E-08  3080   0.197E-03
   1 F= -.47141273E+03 E0= -.47141273E+03  d E =-.206966E-63
  in kB      -5.01071    -3.41942    -5.57423    -3.77530    -0.26331    -0.73871
  largest force 3.9 meV/Å
```

The last point's cell, positions and forces are:

```
  volume of cell :      525.19
      direct lattice vectors                 reciprocal lattice vectors
     5.085827300  0.038406600  0.000028600     0.196922991 -0.039461905 -0.025387199
     1.466116300  7.317928600 -0.002654800    -0.001033254  0.136846724 -0.030252839
     2.451566900  3.142566400 14.131461400    -0.000000593  0.000025789  0.070758457

 POSITION                                       TOTAL-FORCE (eV/Angst)
 -----------------------------------------------------------------------------------
      6.64804      4.09710      6.94882         0.000788      0.000027      0.000326
      3.15383      6.99503     12.63699        -0.000314     -0.000445     -0.000407
      4.07072      1.48731      4.62635         0.001097      0.000422     -0.001187
      6.51116      4.76414     13.25125        -0.000212      0.000115     -0.000062
      3.98531      4.27065     12.76844         0.000110     -0.000314     -0.000118
      5.78629      6.55507      6.82514         0.000119     -0.000112     -0.000028
      2.35984      1.85673      1.40448        -0.000122      0.000024      0.000597
      2.05860      7.10891      0.66577        -0.001945      0.000382      0.002059
      5.31513      6.28269     11.44233        -0.000376      0.000064     -0.000605
      7.35974      7.55028     10.24280        -0.000170     -0.000338     -0.000493
      1.74407      1.03629      3.69559         0.000082     -0.001084      0.000214
      3.97995      4.09950      0.53971         0.002081     -0.003224     -0.000510
      5.23632      8.67780     12.98854        -0.000209      0.000486      0.000542
      2.33620      4.54873     10.50335        -0.000249      0.000554      0.000053
      1.59074      4.55136      0.88692         0.000517      0.000401      0.000385
      5.62304      3.67493      4.66585        -0.001415      0.000564      0.001971
      5.05277      4.62413      9.38123         0.000353      0.000635     -0.000542
      4.49633      6.50586      0.33434        -0.001965      0.000463      0.001049
      5.06969      7.55678      9.11090        -0.000044     -0.000175     -0.000767
      3.23814      5.73040      2.39467         0.000392     -0.000403      0.000022
      3.06834      8.27538      6.67695         0.000218     -0.000642     -0.000721
      7.90950      9.73446     11.92124         0.000263      0.000506      0.000559
      4.24834      4.57286      6.61485         0.001860      0.001231     -0.000777
      5.28798      7.41952      2.54787         0.001275      0.001728     -0.001383
      4.38525      2.25642      7.66381         0.000345      0.000230     -0.001035
      4.71424      6.02543      4.63253        -0.001226     -0.000166     -0.000836
      1.78332      2.19005      9.17225        -0.000059     -0.000150     -0.000639
      4.77937      2.27344      2.17792        -0.000722     -0.000535      0.001495
      2.89961      3.31835      3.37454        -0.000160     -0.000460      0.001611
      2.86208      5.98567      8.27836        -0.000152     -0.000092     -0.000739
      2.11813      5.58002      5.01380         0.000033     -0.000726     -0.000827
      4.11492      2.62927     10.52791        -0.000371     -0.000450     -0.000156
      5.70527      5.07543      5.63458         0.001599     -0.000196      0.001716
      3.05237      5.66932      0.70591         0.000529      0.000417     -0.000816
      3.24539      1.63036      3.13510        -0.002024      0.001351     -0.000552
      0.62157      2.52583      0.18308        -0.000046      0.000668     -0.000447
      3.14028      3.83652      8.52532        -0.000169     -0.000226      0.000321
      4.20824      8.15907     11.09131         0.000166     -0.000635     -0.000544
      5.55046      4.20791     11.40902        -0.000003     -0.000076      0.000759
      6.95470      7.87248      8.20042         0.000127      0.000178      0.000512
 -----------------------------------------------------------------------------------
    total drift:                                0.000020     -0.003680      0.003511
```

Strain 6 reversed is ε₆ = −1.5%.

```
point 1
DAV:   9    -0.471391567313E+03    0.18681E-05   -0.15229E-05  7620   0.598E-02
   1 F= -.47139157E+03 E0= -.47139157E+03  d E =-.352740E-15
  in kB      -2.76341    -8.96534    -4.11706    12.30689    -0.41107    -0.98519
  largest force 306.0 meV/Å
point 2
DAV:  13    -0.471407073753E+03    0.79862E-06   -0.10272E-05  6010   0.267E-02
   1 F= -.47140707E+03 E0= -.47140707E+03  d E =-.415012E-88
  in kB      -6.62939    -9.05168    -6.09420     3.22730    -0.01887    -0.08821
  largest force 88.3 meV/Å
point 3
DAV:  13    -0.471407585593E+03   -0.28659E-06   -0.30525E-06  4130   0.176E-02
   1 F= -.47140759E+03 E0= -.47140759E+03  d E =-.187356E-61
  in kB      -5.43993    -5.87400    -4.84741     1.88692     0.20685     1.32297
  largest force 117.5 meV/Å
point 4
DAV:  10    -0.471412500614E+03   -0.26206E-06   -0.74960E-06  6180   0.269E-02
   1 F= -.47141250E+03 E0= -.47141250E+03  d E =-.309754E-58
  in kB      -5.69425    -7.05563    -5.25238     3.95011     0.07752     0.36291
  largest force 31.0 meV/Å
point 5
DAV:  14    -0.471411314155E+03   -0.18383E-06   -0.83448E-07  3580   0.119E-02
   1 F= -.47141131E+03 E0= -.47141131E+03  d E =-.194946E-58
  in kB      -6.37046    -7.63322    -5.74974     4.37475    -0.09340     0.38788
  largest force 56.5 meV/Å
point 6
DAV:  14    -0.471413021645E+03   -0.40614E-07   -0.29675E-07  3450   0.685E-03
   1 F= -.47141302E+03 E0= -.47141302E+03  d E =-.888996E-53
  in kB      -5.95702    -7.32259    -5.53464     3.75831     0.01953     0.45014
  largest force 11.2 meV/Å
point 7
DAV:  14    -0.471412788639E+03   -0.53718E-07   -0.65061E-07  3290   0.874E-03
   1 F= -.47141279E+03 E0= -.47141279E+03  d E =-.167834E-52
  in kB      -6.34728    -7.63000    -5.81125     3.59542    -0.02640     0.40815
  largest force 13.4 meV/Å
point 8
DAV:  14    -0.471413099809E+03   -0.52452E-07   -0.38874E-07  3230   0.705E-03
   1 F= -.47141310E+03 E0= -.47141310E+03  d E =-.995576E-53
  in kB      -6.08328    -7.41141    -5.58623     3.72098     0.01229     0.42179
  largest force 4.1 meV/Å
point 9
DAV:  14    -0.471413087846E+03   -0.28886E-07   -0.33111E-07  3190   0.588E-03
   1 F= -.47141309E+03 E0= -.47141309E+03  d E =-.955028E-53
  in kB      -6.16174    -7.42952    -5.65425     3.68201     0.01976     0.38049
  largest force 3.7 meV/Å
point 10
DAV:  14    -0.471413087975E+03   -0.27430E-08   -0.31175E-08  3130   0.192E-03
   1 F= -.47141309E+03 E0= -.47141309E+03  d E =-.961841E-53
  in kB      -6.16077    -7.42852    -5.65224     3.68227     0.02006     0.38020
  largest force 4.5 meV/Å
```

The last point's cell, positions and forces are:

```
  volume of cell :      525.19
      direct lattice vectors                 reciprocal lattice vectors
     5.085823300 -0.037880800  0.000028600     0.196353186 -0.036512333 -0.025387199
     1.356506100  7.296759000 -0.002654800     0.001019446  0.136846619 -0.030252839
     2.404701500  3.106144400 14.131461400    -0.000000206  0.000025783  0.070758457

 POSITION                                       TOTAL-FORCE (eV/Angst)
 -----------------------------------------------------------------------------------
      6.54834      4.00928      6.95952        -0.000107      0.000443     -0.000144
      3.02695      6.93145     12.64013         0.000047     -0.000312     -0.000076
      4.03418      1.42082      4.63685         0.000320     -0.000295     -0.000253
      6.44444      4.63382     13.26324        -0.000067      0.000237      0.000331
      3.91935      4.21091     12.78092         0.000124      0.000259      0.000162
      5.64691      6.45905      6.83320        -0.000457     -0.001319      0.000238
      2.33989      1.83711      1.41528        -0.000055     -0.000072      0.000245
      2.01677      7.04758      0.71180         0.000529     -0.000848     -0.000595
      5.20879      6.20941     11.47878         0.000183      0.000058     -0.000157
      7.23085      7.41352     10.23074         0.000252     -0.000350     -0.000233
      1.71780      0.96888      3.67945         0.001195     -0.000123     -0.001057
      3.90353      4.02551      0.49917         0.000830      0.000797      0.000559
      5.09902      8.61459     12.99166         0.001027     -0.000160      0.000757
      2.27026      4.53497     10.48799        -0.000157     -0.000196     -0.000928
      1.52407      4.50985      0.89844         0.000582     -0.000332     -0.000278
      5.59195      3.58675      4.65529        -0.000362      0.000193      0.001423
      4.98401      4.58425      9.38341        -0.000434      0.000306     -0.000399
      4.45200      6.43315      0.31607        -0.000917      0.001850      0.001523
      4.93563      7.47392      9.12915         0.000031     -0.000114     -0.000399
      3.22093      5.63308      2.38887        -0.002943      0.002701     -0.002035
      2.89140      8.27587      6.64943         0.000125     -0.000431      0.000940
      7.75703      9.62284     11.87311        -0.000221      0.000368     -0.000052
      4.14986      4.47269      6.56943         0.000437      0.000465      0.000092
      5.17838      7.37606      2.53135        -0.000347      0.000215     -0.000428
      4.34779      2.20247      7.71658        -0.000073     -0.000230     -0.000907
      4.66399      5.92518      4.60033         0.001097      0.000409      0.000770
      1.75200      2.15514      9.15422        -0.000266      0.000211     -0.000330
      4.75331      2.25810      2.19545        -0.000470      0.000188     -0.000206
      2.86878      3.26829      3.41566         0.000176     -0.000563      0.000182
      2.76340      5.96877      8.23357         0.000044     -0.000234     -0.000606
      2.05526      5.59541      5.05532        -0.001167     -0.002134      0.001825
      4.05844      2.58996     10.54186         0.000299      0.000056      0.000165
      5.63647      4.98341      5.62922         0.000742     -0.000753     -0.000428
      3.00931      5.60450      0.70263         0.000766     -0.000755     -0.000009
      3.21799      1.58732      3.14277        -0.000642     -0.000578     -0.000112
      0.59504      2.50456      0.19380        -0.000068      0.000545      0.000415
      3.08225      3.81538      8.50975        -0.000139      0.000088     -0.000170
      4.06795      8.08841     11.09735         0.000155      0.000165      0.000244
      5.48642      4.13421     11.41211         0.000042      0.000153      0.000196
      6.81491      7.77349      8.19635        -0.000113      0.000092     -0.000265
 -----------------------------------------------------------------------------------
    total drift:                               -0.008531      0.004343      0.008911
```

### From the stresses to their changes

With a finite basis, VASP's normal stresses carry an offset, which its energies don't, and which falls as one over the volume. It can be read from any strain that changes the volume, provided that both its cells settled and stayed in the same state. Between the two signs, Simpson's rule gives the work per volume as (σ₊ + 4σ₀ + σ₋)·ε/3, and the excess of that over the rise in energy per volume, divided by the change in relative volume, is the offset.

| strain | work (MPa) | rise in energy (MPa) | change in relative volume | offset (GPa) |
| --- | --- | --- | --- | --- |
| 1 | 10.60 | -0.40 | 0.020 | 0.550 |
| 2 | 10.48 | -0.43 | 0.020 | 0.545 |
| 3 | 10.54 | -0.58 | 0.020 | 0.556 |

Their median, 0.550 GPa, times the unstrained volume over the cell's own, is taken off every normal stress from here on. The values span 0.011 GPa. That leaves the unstrained cell with a stress of -0.018 -0.025 0.000 -0.003 -0.037 0.004 GPa.

Strain 1. Less the offset, the relaxed stress is 0.479 0.227 0.177 -0.020 0.002 -0.037 GPa, and the opposite strain's -0.527 -0.263 -0.184 0.036 0.021 0.041. Half their difference is 0.503 0.245 0.181 -0.028 -0.010 -0.039 GPa. From the first points, with the atoms clamped, it is 2.089 0.839 0.974 -0.095 -0.151 0.148 GPa. The atoms relaxed away from where the strain put them. Taking half the difference between the two signs, the root mean square and the largest shift of each element are, in mÅ: F 23.3 and 38.9; V 18.9 and 23.8; Dy 11.9 and 13.8; Pb 10.8 and 11.3.

Strain 2. Less the offset, the relaxed stress is 0.234 0.743 0.155 -0.022 -0.013 -0.129 GPa, and the opposite strain's -0.259 -0.800 -0.169 0.041 0.034 0.143. Half their difference is 0.247 0.771 0.162 -0.031 -0.023 -0.136 GPa. From the first points, with the atoms clamped, it is 0.842 2.477 0.681 0.022 -0.033 -0.279 GPa. The atoms relaxed away from where the strain put them. Taking half the difference between the two signs, the root mean square and the largest shift of each element are, in mÅ: F 24.4 and 41.9; V 15.8 and 18.6; Dy 17.8 and 27.1; Pb 6.3 and 7.2.

Strain 3. Less the offset, the relaxed stress is 0.148 0.132 0.375 -0.023 -0.017 -0.006 GPa, and the opposite strain's -0.205 -0.175 -0.513 0.037 0.019 0.005. Half their difference is 0.177 0.153 0.444 -0.030 -0.018 -0.005 GPa. From the first points, with the atoms clamped, it is 0.970 0.674 2.390 -0.039 0.082 0.074 GPa. The atoms relaxed away from where the strain put them. Taking half the difference between the two signs, the root mean square and the largest shift of each element are, in mÅ: F 30.1 and 59.6; V 34.2 and 40.6; Dy 16.9 and 20.7; Pb 20.8 and 29.1.

Strain 4. Less the offset, the relaxed stress is -0.050 -0.068 -0.058 0.282 0.056 0.013 GPa, and the opposite strain's 0.035 0.034 0.034 -0.241 -0.041 -0.004. Half their difference is -0.043 -0.051 -0.046 0.261 0.048 0.009 GPa. From the first points, with the atoms clamped, it is -0.138 0.038 -0.054 0.990 0.052 -0.042 GPa. The atoms relaxed away from where the strain put them. Taking half the difference between the two signs, the root mean square and the largest shift of each element are, in mÅ: F 28.1 and 53.5; V 24.2 and 29.0; Dy 20.9 and 29.1; Pb 15.8 and 16.9.

Strain 5. Less the offset, the relaxed stress is -0.017 -0.063 -0.078 0.051 0.299 0.045 GPa, and the opposite strain's -0.007 0.012 -0.022 -0.047 -0.296 -0.047. Half their difference is -0.005 -0.037 -0.028 0.049 0.297 0.046 GPa. From the first points, with the atoms clamped, it is -0.226 -0.048 0.121 0.052 1.348 -0.134 GPa. The atoms relaxed away from where the strain put them. Taking half the difference between the two signs, the root mean square and the largest shift of each element are, in mÅ: F 44.3 and 86.0; V 51.4 and 59.1; Dy 24.3 and 32.0; Pb 25.3 and 35.6.

Strain 6. Less the offset, the relaxed stress is -0.049 -0.208 0.007 0.026 0.074 0.378 GPa, and the opposite strain's 0.066 0.192 0.015 -0.002 -0.038 -0.368. Half their difference is -0.058 -0.200 -0.004 0.014 0.056 0.373 GPa. From the first points, with the atoms clamped, it is 0.226 -0.413 0.119 -0.042 -0.134 1.236 GPa. The atoms relaxed away from where the strain put them. Taking half the difference between the two signs, the root mean square and the largest shift of each element are, in mÅ: F 23.3 and 42.4; V 13.9 and 22.9; Dy 12.0 and 15.0; Pb 8.9 and 11.6.

### Checks

The energies give a second estimate of each strain's stiffness, ε·Cε/|ε|², which owes nothing to the stresses. It can be much noisier, since the number of plane waves changes in steps with the cell, and so is only a check against gross errors. The sag is the work done on a cell, by the trapezoid rule, less its rise in energy, as a mean over the two signs. It is near zero if the response is linear, and large if the atoms or electrons fell into another state.

| strain | stiffness from the stresses (GPa) | from the energies (GPa) | mean sag (meV/atom) | largest shift of an atom (mÅ) | largest stress that the fit misses (GPa) |
| --- | --- | --- | --- | --- | --- |
| 1 | 50.3 | 47.7 | 0.011 | 46.0 | 0.004 |
| 2 | 77.1 | 76.6 | 0.002 | 45.2 | 0.004 |
| 3 | 44.4 | 44.8 | -0.001 | 63.1 | 0.004 |
| 4 | 17.4 | 16.9 | 0.005 | 65.9 | 0.003 |
| 5 | 19.8 | 18.6 | 0.011 | 95.0 | 0.005 |
| 6 | 24.9 | 23.9 | 0.009 | 55.5 | 0.005 |

To test the k-mesh, strain 1's relaxed cells were calculated again on a 5×4×2 mesh, without relaxing further. Less the offset, the stress came out, in GPa, as:

```
strain 1          0.4697 0.2173 0.1631 -0.0190 0.0019 -0.0365
strain 1 reversed -0.5248 -0.2586 -0.1812 0.0363 0.0207 0.0421
```

Divided by the strain's smallest component, 1%, the change in half their difference moves a constant by at most 0.85 GPa.

To test the strain's size, strain 6 was repeated at half of it.

For ε₆ = 0.75%, the points were:

```
point 1
DAV:   9    -0.471413876349E+03    0.17476E-05   -0.18651E-05  8410   0.604E-02
   1 F= -.47141388E+03 E0= -.47141388E+03  d E =-.179862-128
  in kB      -6.24453    -2.94028    -5.85697    -6.23207     0.23286     1.03239
  largest force 148.4 meV/Å
point 2
DAV:  11    -0.471418314058E+03    0.32742E-08   -0.38799E-06  4270   0.160E-02
   1 F= -.47141831E+03 E0= -.47141831E+03  d E =-.140626E-69
  in kB      -5.69870    -4.15530    -5.31940    -1.90441     0.00754    -0.00618
  largest force 30.9 meV/Å
point 3
DAV:  11    -0.471418460328E+03    0.14246E-06   -0.11658E-06  3660   0.151E-02
   1 F= -.47141846E+03 E0= -.47141846E+03  d E =-.367838E-62
  in kB      -4.61076    -4.56591    -5.10416    -0.87143    -0.18721    -0.71266
  largest force 40.9 meV/Å
point 4
DAV:   9    -0.471419513587E+03    0.14838E-05   -0.80410E-06  6280   0.311E-02
   1 F= -.47141951E+03 E0= -.47141951E+03  d E =-.124073E-61
  in kB      -5.17224    -4.42251    -5.47729    -1.82743    -0.15100    -0.29844
  largest force 16.4 meV/Å
point 5
DAV:  14    -0.471419250082E+03   -0.65760E-07   -0.66354E-07  3280   0.927E-03
   1 F= -.47141925E+03 E0= -.47141925E+03  d E =-.365685E-61
  in kB      -5.24961    -4.44071    -5.58014    -2.06964    -0.07398    -0.31487
  largest force 12.4 meV/Å
point 6
DAV:  14    -0.471419626643E+03   -0.24331E-07   -0.45041E-07  3220   0.703E-03
   1 F= -.47141963E+03 E0= -.47141963E+03  d E =-.315343E-61
  in kB      -5.22132    -4.45779    -5.53722    -1.86169    -0.15419    -0.34021
  largest force 5.8 meV/Å
point 7
DAV:  14    -0.471419570700E+03   -0.11780E-07   -0.23079E-07  3220   0.520E-03
   1 F= -.47141957E+03 E0= -.47141957E+03  d E =-.311930E-61
  in kB      -5.19820    -4.45282    -5.47732    -1.88344    -0.17908    -0.35828
  largest force 4.3 meV/Å
point 8
DAV:  14    -0.471419600715E+03   -0.31665E-07   -0.35558E-07  3190   0.610E-03
   1 F= -.47141960E+03 E0= -.47141960E+03  d E =-.213582E-61
  in kB      -5.18824    -4.47016    -5.47229    -1.89555    -0.19209    -0.33071
  largest force 4.3 meV/Å
point 9
DAV:  14    -0.471418841777E+03   -0.76121E-07   -0.50998E-07  3270   0.853E-03
   1 F= -.47141884E+03 E0= -.47141884E+03  d E =-.349891E-62
  in kB      -5.24847    -4.62146    -5.70271    -1.93535    -0.24179    -0.07008
  largest force 22.4 meV/Å
point 10
DAV:  14    -0.471419622743E+03   -0.31265E-07   -0.51950E-07  3230   0.758E-03
   1 F= -.47141962E+03 E0= -.47141962E+03  d E =-.241401E-61
  in kB      -5.18619    -4.47340    -5.54785    -1.89995    -0.18308    -0.29947
  largest force 3.7 meV/Å
point 11
DAV:  14    -0.471419622883E+03   -0.62137E-08   -0.32246E-08  3100   0.182E-03
   1 F= -.47141962E+03 E0= -.47141962E+03  d E =-.241722E-61
  in kB      -5.18184    -4.46893    -5.54460    -1.90038    -0.18322    -0.29946
  largest force 4.2 meV/Å
```

For ε₆ = −0.75%, the points were:

```
point 1
DAV:  10    -0.471414519752E+03    0.96187E-06   -0.16396E-05  7650   0.383E-02
   1 F= -.47141452E+03 E0= -.47141452E+03  d E =-.140021-106
  in kB      -4.11821    -7.20912    -4.85391     6.14933    -0.18588    -0.30665
  largest force 151.7 meV/Å
point 2
DAV:  12    -0.471418083958E+03    0.30821E-07   -0.18075E-06  3660   0.223E-02
   1 F= -.47141808E+03 E0= -.47141808E+03  d E =-.342537E-75
  in kB      -6.15792    -7.27767    -5.84468     1.64362    -0.04999    -0.04469
  largest force 39.3 meV/Å
point 3
DAV:  11    -0.471418611356E+03   -0.61106E-06   -0.53329E-06  4860   0.213E-02
   1 F= -.47141861E+03 E0= -.47141861E+03  d E =-.183769E-60
  in kB      -5.52164    -5.71437    -5.33107     0.76332     0.00691     0.69054
  largest force 56.3 meV/Å
point 4
DAV:  10    -0.471420008655E+03    0.27366E-06   -0.18903E-06  3820   0.207E-02
   1 F= -.47142001E+03 E0= -.47142001E+03  d E =-.435937E-58
  in kB      -5.75695    -6.49581    -5.45702     2.05759     0.00368     0.20142
  largest force 12.8 meV/Å
point 5
DAV:  14    -0.471420002984E+03   -0.40345E-07   -0.29977E-07  3220   0.656E-03
   1 F= -.47142000E+03 E0= -.47142000E+03  d E =-.326293E-56
  in kB      -5.87994    -6.59699    -5.63519     1.87057    -0.00715     0.12688
  largest force 8.3 meV/Å
point 6
DAV:  14    -0.471420116360E+03   -0.34066E-07   -0.29226E-07  3220   0.579E-03
   1 F= -.47142012E+03 E0= -.47142012E+03  d E =-.169725E-55
  in kB      -5.95190    -6.63072    -5.77003     1.70509    -0.06990     0.12361
  largest force 10.8 meV/Å
point 7
DAV:  14    -0.471419506524E+03   -0.11227E-06   -0.89448E-07  3400   0.111E-02
   1 F= -.47141951E+03 E0= -.47141951E+03  d E =-.559078E-55
  in kB      -5.97344    -6.58852    -5.96946     1.69284    -0.23573     0.12787
  largest force 13.1 meV/Å
point 8
DAV:  14    -0.471420173430E+03   -0.17448E-07   -0.46473E-07  3220   0.800E-03
   1 F= -.47142017E+03 E0= -.47142017E+03  d E =-.171281E-55
  in kB      -5.82183    -6.51646    -5.71658     1.78116    -0.10239     0.12100
  largest force 5.8 meV/Å
point 9
DAV:  14    -0.471420164179E+03   -0.13461E-08   -0.23809E-07  3220   0.504E-03
   1 F= -.47142016E+03 E0= -.47142016E+03  d E =-.457878E-56
  in kB      -5.64653    -6.36685    -5.42248     1.87151    -0.04798     0.14500
  largest force 10.2 meV/Å
point 10
DAV:  14    -0.471420165494E+03   -0.12049E-07   -0.19801E-07  3220   0.461E-03
   1 F= -.47142017E+03 E0= -.47142017E+03  d E =-.604687E-56
  in kB      -5.73832    -6.39185    -5.40943     1.91756    -0.06534     0.17240
  largest force 3.7 meV/Å
point 11
DAV:  14    -0.471420165519E+03   -0.23429E-08   -0.16948E-08  3130   0.159E-03
   1 F= -.47142017E+03 E0= -.47142017E+03  d E =-.610647E-56
  in kB      -5.74434    -6.39734    -5.41643     1.91751    -0.06558     0.17241
  largest force 3.1 meV/Å
```

Less the offset, the relaxed stress is -0.032 -0.103 0.004 0.018 0.030 0.190 GPa, and the opposite strain's 0.024 0.089 -0.009 0.007 -0.017 -0.192. Half their difference is -0.028 -0.096 0.006 0.006 0.024 0.191 GPa. Doubled, that is -0.056 -0.193 0.013 0.012 0.047 0.382 GPa, against the whole strain's -0.058 -0.200 -0.004 0.014 0.056 0.373. The difference has a part of 0.0085 GPa that is common to the three normal stresses, and at most 0.0089 GPa besides. The first is read as noise in the pressure, which any strain would have, and over a normal strain of 1% it is 0.85 GPa in a constant. The second holds noise as well as any curvature, and over the whole strain's smallest component, 1.5%, it is 0.59 GPa.

### The tensor

A least-squares fit of a tensor with the crystal's symmetry to all these stresses has 15 to spare. It leaves at most 0.49 GPa unexplained in a constant, and a standard deviation of 0.27 GPa. With the atoms relaxed it is, in GPa:

```
    50.3     24.6     17.9     -2.8     -0.5     -3.9
    24.6     77.1     15.7     -3.3     -2.4    -13.4
    17.9     15.7     44.4     -3.1     -1.9     -0.3
    -2.8     -3.3     -3.1     17.4      3.2      0.8
    -0.5     -2.4     -1.9      3.2     19.8      3.4
    -3.9    -13.4     -0.3      0.8      3.4     24.9
```

With the atoms clamped it is:

```
   208.9     84.1     97.2     -9.3    -15.1     15.0
    84.1    247.7     67.8      2.4     -3.2    -27.6
    97.2     67.8    239.0     -3.7      8.1      7.8
    -9.3      2.4     -3.7     66.0      3.5     -2.8
   -15.1     -3.2      8.1      3.5     89.9     -8.9
    15.0    -27.6      7.8     -2.8     -8.9     82.4
```

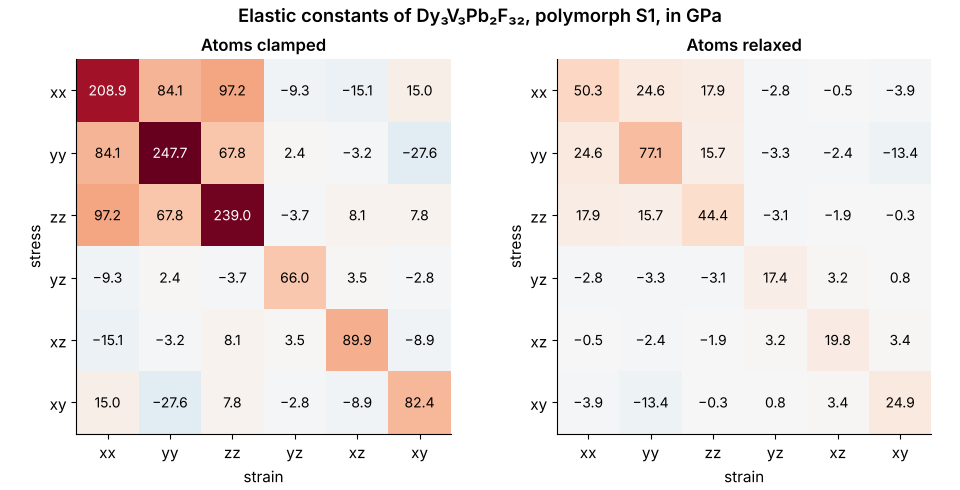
The elastic constants of polymorph S1 in GPa, with the atoms carried along by the strain (left) and after they relax (right). The atoms' own relaxation lowers the six diagonal constants by 69 to 81%.

The error bar of a constant is taken as the root of the summed squares of the fit's scatter, the change with the mesh and the change with the size of the strain, which is √(0.27² + 0.85² + 0.59²) = 1.08 GPa. A constant with an index of 1, 2 or 3 also has the noise in the pressure, which makes √(1.08² + 0.85²) = 1.37 GPa. It covers those alone, as far as the runs here test them. It leaves out the cutoff, the Fourier grids, the limit on forces, the stress left in the unstrained cell, the functional's error and the effect of temperature.

A crystal is mechanically stable if every strain costs energy, which needs all six eigenvalues to be positive in Kelvin's form, where each shear's row and column is multiplied by √2. They are 27.9, 29.6, 33.9, 43.9, 52.8 and 107.9 GPa. It is mechanically stable, since the tensor's least eigenvalue is 27.9 GPa, for a strain in the proportions ε₁ = −0.97, ε₃ = 1, ε₄ = −0.55, ε₅ = 0.83, ε₆ = −0.49. This tests uniform strains only. The atoms relax within each strained cell's own size and symmetry, so an unstable vibration need not show.

In 1 of the 15 cells, the unstrained one among them, the relaxation stopped above the limit on forces, at up to 13 meV/Å.

### A polycrystal's moduli

The compliance is the tensor's inverse. In 1/TPa it is:

```
   26.05    -6.52    -8.10     1.77    -1.24     0.52
   -6.52    17.21    -3.32     1.28     0.01     8.21
   -8.10    -3.32    27.19     2.57     2.02    -3.03
    1.77     1.28     2.57    60.16    -9.46     0.44
   -1.24     0.01     2.02    -9.46    53.37    -7.17
    0.52     8.21    -3.03     0.44    -7.17    45.67
```

Voigt's bound gives every grain the same strain. With A = C₁₁ + C₂₂ + C₃₃ = 171.9, B = C₁₂ + C₁₃ + C₂₃ = 58.2 and D = C₄₄ + C₅₅ + C₆₆ = 62.1 GPa, the bulk modulus is (A + 2B)/9 = 32.0 GPa and the shear modulus (A − B + 3D)/15 = 20.0 GPa. Reuss's bound gives every grain the same stress. The same sums of the compliance are A′ = 70.45, B′ = -17.95 and D′ = 159.21 per TPa, so the bulk modulus is 1/(A′ + 2B′) = 28.9 GPa and the shear modulus 15/(4A′ − 4B′ + 3D′) = 18.0 GPa.

Hill's means of the two bounds are K = 30.5 GPa and G = 19.0 GPa. Young's modulus is then 9KG/(3K + G) = 47.2 GPa, and Poisson's ratio (3K − 2G)/(6K + 2G) = 0.242. The universal index of anisotropy comes from the ratios of the bounds, as 5 × 19.998/18.046 + 32.034/28.937 − 6 = 0.65, where an isotropic solid has 0.

Pugh's ratio K/G is 1.60. The larger it is, the more easily the crystal shears for its resistance to compression.

### How it depends on direction

Written with four indices, C_ijkl is the entry of Voigt's matrix, and S_ijkl is that of the compliance above, halved for each of its two pairs of indices that is a shear. Along a unit vector n, Young's modulus is 1/(S_ijkl n_i n_j n_k n_l), and the linear compressibility, by which a pressure shortens that direction, is S_ijkk n_i n_j. The shear modulus and Poisson's ratio also depend on a second direction at right angles, so the table has their ranges. The squares of the three sound speeds are the eigenvalues of C_ijkl n_j n_l over the density. The directions are those of the conventional cell.

| direction | Young's modulus (GPa) | linear compressibility (1/TPa) | shear modulus (GPa) | Poisson's ratio | sound speeds (km/s) |
| --- | --- | --- | --- | --- | --- |
| [1 0 0] | 38.4 | 11.43 | 17.3 to 24.2 | 0.24 to 0.33 | 1.85, 2.22, 3.11 |
| [0 1 0] | 49.7 | 8.57 | 17.7 to 23.9 | 0.19 to 0.38 | 1.87, 2.14, 3.67 |
| [0 0 1] | 36.5 | 16.74 | 15.4 to 21.6 | 0.10 to 0.29 | 1.73, 2.05, 2.87 |
| [1 1 0] | 43.0 | 11.99 | 18.3 to 21.0 | 0.14 to 0.35 | 1.95, 2.06, 3.16 |
| [1 −1 0] | 83.8 | 5.90 | 15.0 to 16.8 | 0.13 to 0.37 | 1.70, 1.79, 4.22 |
| [1 0 1] | 41.8 | 16.29 | 15.0 to 17.5 | 0.07 to 0.24 | 1.69, 1.86, 3.02 |
| [1 0 −1] | 36.1 | 16.03 | 16.7 to 21.0 | 0.17 to 0.25 | 1.88, 1.99, 2.92 |
| [0 1 1] | 38.6 | 16.14 | 17.4 to 21.0 | 0.14 to 0.23 | 1.83, 2.15, 2.97 |
| [0 1 −1] | 38.0 | 13.49 | 16.2 to 19.7 | 0.15 to 0.34 | 1.82, 1.95, 3.06 |
| [1 1 1] | 44.9 | 16.28 | 15.6 to 17.4 | 0.11 to 0.16 | 1.72, 1.91, 3.09 |
| [1 1 −1] | 44.1 | 13.62 | 15.1 to 16.6 | 0.12 to 0.28 | 1.71, 1.78, 3.19 |
| [1 −1 1] | 36.9 | 12.94 | 16.8 to 20.9 | 0.19 to 0.33 | 1.84, 2.11, 3.02 |
| [1 −1 −1] | 35.8 | 15.18 | 19.9 to 23.2 | 0.17 to 0.28 | 1.96, 2.19, 3.02 |

Over all directions, given as Cartesian unit vectors, Young's modulus runs from 34.8 GPa along (-0.08, 0.41, 0.91) to 83.8 GPa along (-0.46, 0.89, 0.00), and the linear compressibility runs from 5.36 per TPa along (-0.40, 0.89, -0.22) to 16.92 per TPa along (0.24, 0.34, 0.91). The shear modulus runs from 14.0 to 28.8 GPa, and Poisson's ratio from 0.03 to 0.51.

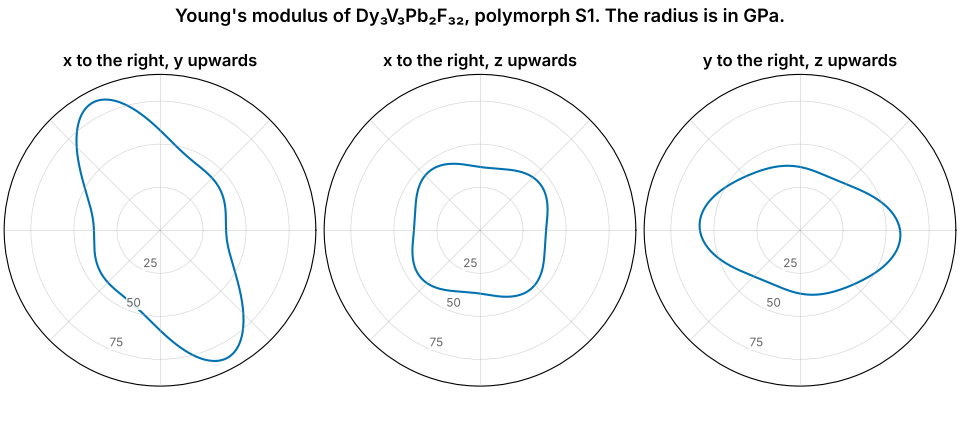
Young's modulus of polymorph S1 along each direction in the three Cartesian planes. An isotropic solid would give three equal circles. Over all directions, in these planes or not, it runs from 34.8 to 83.8 GPa.

### Sound and the Debye temperature

With the standard atomic masses, the cell's 1662.67 u in 525.22 Å³ make a density ρ of 5.257 g/cm³. In a polycrystal the longitudinal speed is √((K + 4G/3)/ρ) = 3.259 km/s and the transverse √(G/ρ) = 1.902 km/s. With these as v_l and v_t, Debye's mean speed is v = [(2/v_t³ + 1/v_l³)/3]^(−1/3) = 2.110 km/s. Averaging the single crystal's own 1/v³ over directions gives 2.081 km/s instead. With 40 atoms in the cell, Debye's wave number is k_D = (6π² N/V)^(1/3) = 1.6522 per Å, and the Debye temperature is ħ k_D v/k_B = 266 K. It governs the lattice's heat capacity at low temperatures, and ignores the optical branches.

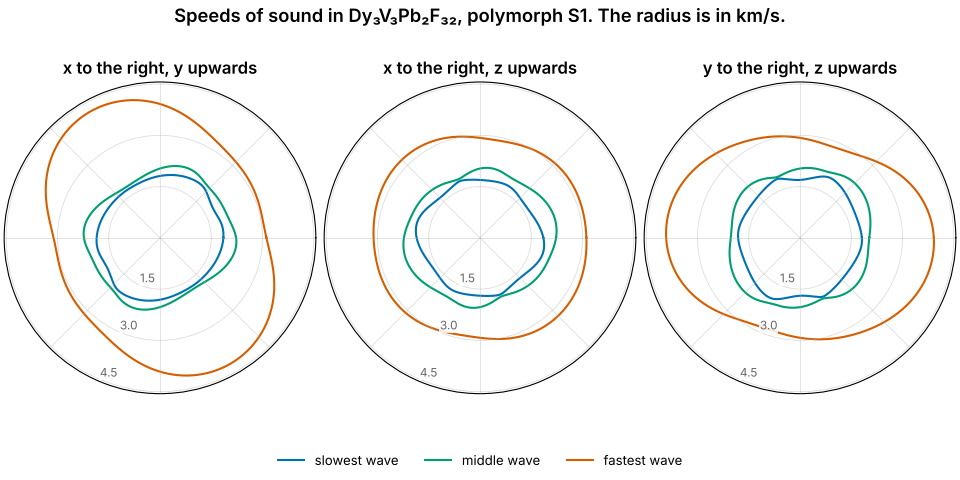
The phase speeds of the three sound waves of polymorph S1 along each direction in the three Cartesian planes. In these planes the slowest falls to 1.63 km/s, and the fastest reaches 4.22 km/s.

For error bars, the working above was repeated on 1,000 tensors. In each, every independent constant was shifted by a Gaussian draw with a standard deviation of 1.08 GPa. The noise in the pressure, 0.85 GPa, was drawn once for all the constants whose indices are both at most 3, and separately for each that has one such index. Half the range that holds the middle 68% of the results gives K = 30.5 ± 1.0 GPa, G = 19.0 ± 0.5 GPa, a Young's modulus of 47.2 ± 1.0 GPa, a Poisson's ratio of 0.242 ± 0.009, a longitudinal speed of 3.26 ± 0.03 km/s, a transverse speed of 1.90 ± 0.02 km/s and a Debye temperature of 266 ± 3 K. These leave out the uncertainty of Hill's mean itself, which the bounds put within ±1.5 GPa for K and ±1.0 GPa for G.

### Films

A film that is held to a substrate has an equal strain e in its plane and no stress on its faces. Its energy per volume is M e², where M is the plane's biaxial modulus, and its strain along the normal is proportional to e. The tensor gives these for the low-index planes:

| plane | biaxial modulus (GPa) | normal strain over e | energy at a misfit of 2% (meV/atom) |
| --- | --- | --- | --- |
| (1 0 0) | 53.0 | -0.78 | 1.7 |
| (0 1 0) | 51.5 | -0.56 | 1.7 |
| (0 0 1) | 75.1 | -0.74 | 2.5 |
| (1 1 0) | 68.9 | -0.72 | 2.3 |
| (1 0 1) | 53.5 | -0.76 | 1.8 |
| (1 0 −1) | 57.2 | -0.72 | 1.9 |
| (1 −1 0) | 54.9 | -0.50 | 1.8 |
| (0 1 1) | 57.8 | -0.55 | 1.9 |
| (0 1 −1) | 49.7 | -0.66 | 1.6 |
| (1 1 1) | 73.4 | -0.66 | 2.4 |
| (1 1 −1) | 69.9 | -0.66 | 2.3 |
| (1 −1 1) | 51.4 | -0.59 | 1.7 |
| (1 −1 −1) | 57.6 | -0.48 | 1.9 |

### How far to trust it

These are the constants of a perfect crystal at 0 K without vibrations. Warming usually softens a crystal, and pores soften a polycrystal much more. No error bar here covers the functional's own error. The cell has no centre of inversion, so a strain may polarise it. These constants are at zero electric field, and the sound speeds leave out the stiffening that such a polarisation would bring.

## Ideal strength of Dy3V3Pb2F32, polymorph S1

The ideal strength is the highest stress that a perfect crystal bears before it gives way. A real one fails at its flaws far sooner, but the ideal strength sets the limit, and shows which bonds go first and whether shear or tension is the easier way to fail.

The settings and the unstrained structure are those of the elastic constants: VASP with plane waves up to 600 eV and r²SCAN+rVV10, in a cell of 40 atoms with a 4×3×2 k-mesh. There is no spin polarisation or spin–orbit coupling. The 4f electrons of Dy are frozen in the core, as in the trivalent ion, so any moment of theirs, its coupling to strain and any change of valence are left out. A load is applied in steps, each to the last one's relaxed cell. One strain is imposed, and the other five and the atoms relax until those stresses match the unstrained cell's, to forces under 10 meV/Å, or 20 after eight points. A relaxation starts from a guess in the open learned potential PET-OMat, where that stays near the start. That guess could break a bond too soon, so where the stress falls by over 3% straight after its highest, the step is done again without it. A load ends once its stress has fallen by about 2% from its highest, or after twelve steps, or at a step that doesn't settle. So only the first peak is found, which may be a slip or a change of structure rather than a fracture. The first pull is across the most widely spaced planes. The shear slides the most widely spaced planes along their shortest repeat, in one sense only. The cell keeps whatever symmetry the load leaves it, so a weaker way of failing that breaks that symmetry, or needs a larger cell, would be missed. The numbers of k-points and of points in the Fourier grids stay as they were, so along a stretch the k-mesh gets finer and the grids coarser.

For each point the listings have VASP's last cycle, its energy in eV and its stress, and then the largest force. The stress is in kbar, in the order xx, yy, zz, xy, yz, zx, and is positive in compression. In the tables it is multiplied by −0.1 and resolved on the load. It is the true stress, and the strain is the engineering one. Normal stresses first have the finite basis's offset taken off, which is 0.550 GPa, with tension positive, times the unstrained volume over the cell's own. The unstrained cell keeps a stress of -0.018 -0.025 0.000 -0.003 -0.037 0.004 GPa, with tension positive and in the order xx, yy, zz, yz, xz, xy. Indices are the conventional cell's, and Cartesian directions refer to the frame that has x along a and y in the plane of a and b. The unstrained cell's last point was:

```
DAV:   5    -0.471421723766E+03   -0.30770E-07   -0.54126E-07  3220   0.909E-03
   1 F= -.47142172E+03 E0= -.47142172E+03  d E =-.305796E-59
  in kB      -5.32029    -5.25190    -5.49952    -0.03641     0.02690     0.36769
```

Gaps are followed on the k-mesh alone, whose points are in the calculated cell's reciprocal vectors, so the true one may be smaller.

The levels, in eV, are:

```
on the mesh  k = 0.0000 0.0000 0.5000  highest filled -1.9815  lowest empty 1.0407
on the mesh  k = 0.0000 0.3333 0.0000  highest filled -1.9982  lowest empty 1.0400
```

The gap is 1.0400 − (-1.9815) = 3.0215 eV.

### The pull across (0 0 1)

In Cartesian axes the pull is along (0.00, 0.00, 1.00). Each step adds a strain of 4% to the last cell. Step 2, where the stress falls, started without a guess.

Step 1:

```
point 1
DAV:  10    -0.470853564755E+03    0.50429E-06   -0.79973E-06  6120   0.455E-02
   1 F= -.47085356E+03 E0= -.47085356E+03  d E =-.109402E-21
  in kB     -38.88303   -28.58722   -88.05285    -2.85730     1.15868    -1.73822
  largest force 1866.5 meV/Å
point 2
DAV:  15    -0.471317469276E+03    0.70212E-06   -0.11349E-06  4060   0.143E-02
   1 F= -.47131747E+03 E0= -.47131747E+03  d E =-.278155E-39
  in kB      -6.73931    -5.43499   -25.38312    -0.53911    -0.15032     0.33401
  largest force 104.8 meV/Å
point 3
DAV:  16    -0.471346453143E+03    0.29683E-06   -0.13337E-06  3730   0.137E-02
   1 F= -.47134645E+03 E0= -.47134645E+03  d E =-.120753E-41
  in kB      -5.27489    -4.91632   -16.11950    -0.00688     0.52885     0.38914
  largest force 100.9 meV/Å
point 4
DAV:  14    -0.471346472425E+03    0.16950E-05   -0.15303E-05  7620   0.322E-02
   1 F= -.47134647E+03 E0= -.47134647E+03  d E =-.307490E-42
  in kB      -3.84984    -4.79549   -11.91494     0.39639     0.05837     0.27034
  largest force 81.9 meV/Å
point 5
DAV:  11    -0.471353024229E+03    0.85235E-06   -0.70669E-06  5620   0.238E-02
   1 F= -.47135302E+03 E0= -.47135302E+03  d E =-.352721E-44
  in kB      -4.80087    -4.87912   -13.50581     0.06210    -0.03012     0.43306
  largest force 42.6 meV/Å
point 6
DAV:  11    -0.471352907721E+03   -0.94606E-06   -0.34995E-06  4100   0.199E-02
   1 F= -.47135291E+03 E0= -.47135291E+03  d E =-.580825E-42
  in kB      -5.43150    -5.23919   -14.27886    -0.11406     0.04401     0.27652
  largest force 23.0 meV/Å
point 7
DAV:   9    -0.471353326975E+03   -0.59802E-06   -0.11463E-05  7620   0.335E-02
   1 F= -.47135333E+03 E0= -.47135333E+03  d E =-.736365E-43
  in kB      -5.25113    -5.15195   -13.96493    -0.01618     0.03951     0.35712
  largest force 14.0 meV/Å
point 8
DAV:   8    -0.471353184037E+03   -0.14667E-06   -0.29076E-06  4310   0.234E-02
   1 F= -.47135318E+03 E0= -.47135318E+03  d E =-.448639E-42
  in kB      -5.58337    -5.27313   -14.46349    -0.12645     0.08427     0.30502
  largest force 44.4 meV/Å
point 9
DAV:   7    -0.471353417911E+03    0.19126E-05   -0.12648E-05  7290   0.329E-02
   1 F= -.47135342E+03 E0= -.47135342E+03  d E =-.494569E-43
  in kB      -5.26266    -5.13175   -14.05325    -0.05385     0.02397     0.34955
  largest force 11.2 meV/Å
```

The last point's cell, positions and forces are:

```
  volume of cell :      540.06
      direct lattice vectors                 reciprocal lattice vectors
     5.047221604 -0.006064673  0.004777320     0.198106555 -0.037809223 -0.024488073
     1.391506111  7.278442746  0.019365221     0.000193043  0.137433558 -0.029480790
     2.419534103  3.151574354 14.707853652    -0.000064602 -0.000168672  0.068037656

 POSITION                                       TOTAL-FORCE (eV/Angst)
 -----------------------------------------------------------------------------------
      6.56137      4.10144      7.37612        -0.002540     -0.000239      0.001583
      3.08201      6.93532     13.14072        -0.000559      0.000608      0.000285
      4.01602      1.50903      4.59449         0.001383      0.000165     -0.000026
      6.42044      4.69305     13.74247         0.000082      0.000559     -0.000149
      3.91941      4.23030     13.24879        -0.000083      0.000544      0.000488
      5.69808      6.56118      7.22631         0.000159      0.001271     -0.001395
      2.31749      1.76469      1.35572        -0.001878     -0.001269      0.000444
      1.99503      7.02837      0.64001        -0.001107      0.000135      0.000397
      5.24554      6.23957     11.93198        -0.000749      0.000334     -0.001293
      7.25341      7.47684     10.71068         0.001100      0.001173     -0.000642
      1.69344      0.96060      3.67103        -0.000065     -0.001531      0.001507
      3.90521      4.01513      0.45784        -0.000852     -0.000817      0.002146
      5.13474      8.63591     13.51196         0.000164     -0.000694      0.002130
      2.30597      4.54821     10.95756        -0.001004      0.000584     -0.000029
      1.52758      4.47603      0.82994        -0.000745     -0.000037      0.000579
      5.58123      3.65742      5.09050        -0.003726     -0.000644      0.000895
      4.98870      4.61366      9.84415        -0.000915      0.000148      0.000763
      4.43902      6.42793      0.29625         0.000387     -0.000429      0.001134
      4.96200      7.52473      9.58728         0.001549      0.000557     -0.001938
      3.18849      5.62793      2.34639        -0.000553      0.000155     -0.001517
      2.98937      8.31745      7.14570        -0.000138      0.000696     -0.000300
      7.78164      9.64999     12.40767         0.000661      0.001450      0.000133
      4.17468      4.58934      7.00617         0.002880      0.003763     -0.001051
      5.17325      7.31673      2.59310        -0.001739      0.002148     -0.000603
      4.33316      2.27337      8.11794         0.000584      0.001639     -0.000109
      4.69187      6.01216      4.97608         0.009199      0.000027      0.001701
      1.74324      2.22300      9.62007         0.001017      0.000701     -0.000273
      4.70740      2.22716      2.13587        -0.000812     -0.001083      0.001606
      2.76949      3.25837      3.31263        -0.001601     -0.001996      0.000633
      2.79264      6.00564      8.70821         0.000074      0.001113      0.000562
      2.10971      5.61347      5.43782        -0.002451     -0.010968     -0.000523
      4.07988      2.60897     11.00152        -0.000356      0.000499      0.001521
      5.64215      5.07569      6.03491         0.004081      0.007693     -0.002945
      2.99537      5.58839      0.65683        -0.000689     -0.002942     -0.000550
      3.18353      1.58142      3.10475         0.000127     -0.006659     -0.002093
      0.59375      2.45736      0.11940        -0.000093     -0.000152      0.000846
      3.08394      3.86271      8.95000         0.000044      0.000808     -0.004275
      4.12004      8.10661     11.59833        -0.000996      0.000524      0.001204
      5.48293      4.16474     11.87898         0.000406      0.000576      0.000260
      6.83798      7.84635      8.66878        -0.000246      0.001592     -0.001103
 -----------------------------------------------------------------------------------
    total drift:                               -0.009933     -0.005152      0.009180
```

The levels, in eV, are:

```
on the mesh  k = 0.2500 0.3333 0.0000  highest filled -2.2194  lowest empty 0.8625
on the mesh  k = 0.0000 0.3333 0.0000  highest filled -2.2377  lowest empty 0.8046
```

The gap is 0.8046 − (-2.2194) = 3.0240 eV.

Step 2:

```
point 1
DAV:  14    -0.470678775852E+03    0.58857E-06   -0.18473E-06  3870   0.130E-02
   1 F= -.47067878E+03 E0= -.47067878E+03  d E =-.244868-145
  in kB     -37.55281   -27.30187   -92.69576    -2.93778     1.05048    -1.70152
  largest force 1890.9 meV/Å
point 2
DAV:  17    -0.471168987703E+03    0.16471E-06   -0.12627E-06  3640   0.156E-02
   1 F= -.47116899E+03 E0= -.47116899E+03  d E =-.114825E-31
  in kB      -5.95866    -5.09935   -29.04425    -0.67891    -0.35944     0.48205
  largest force 109.4 meV/Å
point 3
DAV:  18    -0.471218836944E+03    0.13331E-05   -0.84676E-07  3640   0.113E-02
   1 F= -.47121884E+03 E0= -.47121884E+03  d E =-.792475E-28
  in kB      -4.45037    -4.65011   -18.20052     0.08078     0.51360     0.58638
  largest force 62.5 meV/Å
point 4
DAV:  15    -0.471228528506E+03   -0.12011E-05   -0.72431E-06  4910   0.210E-02
   1 F= -.47122853E+03 E0= -.47122853E+03  d E =-.799182E-31
  in kB      -3.98178    -4.48770   -12.93787    -0.03385    -0.18387     0.30496
  largest force 82.8 meV/Å
point 5
DAV:  16    -0.471232597461E+03    0.83369E-06   -0.98362E-07  3640   0.112E-02
   1 F= -.47123260E+03 E0= -.47123260E+03  d E =-.639012E-28
  in kB      -5.29843    -5.27552   -11.96501     0.10677     0.08794     0.50631
  largest force 69.5 meV/Å
point 6
DAV:  10    -0.471234347910E+03   -0.17665E-06   -0.19663E-05  8050   0.383E-02
   1 F= -.47123435E+03 E0= -.47123435E+03  d E =-.300436E-30
  in kB      -5.22649    -4.95410   -12.72438    -0.04273     0.11101     0.37273
  largest force 26.3 meV/Å
point 7
DAV:  10    -0.471234902069E+03    0.10117E-05   -0.15714E-06  3940   0.199E-02
   1 F= -.47123490E+03 E0= -.47123490E+03  d E =-.133199E-28
  in kB      -4.96290    -4.94514   -13.28278    -0.04510     0.14978     0.38723
  largest force 17.1 meV/Å
point 8
DAV:   8    -0.471234899596E+03   -0.15950E-05   -0.63734E-06  5670   0.320E-02
   1 F= -.47123490E+03 E0= -.47123490E+03  d E =-.129760E-28
  in kB      -4.93283    -4.90810   -13.37466    -0.06030     0.01031     0.35615
  largest force 12.6 meV/Å
point 9
DAV:   8    -0.471234983088E+03   -0.76380E-06   -0.41140E-06  4220   0.199E-02
   1 F= -.47123498E+03 E0= -.47123498E+03  d E =-.243082E-29
  in kB      -4.95950    -4.90271   -13.20800    -0.03030    -0.04276     0.30525
  largest force 9.0 meV/Å
```

The last point's cell, positions and forces are:

```
  volume of cell :      560.42
      direct lattice vectors                 reciprocal lattice vectors
     5.042370909 -0.006844880  0.016738031     0.198347133 -0.037660007 -0.023753797
     1.389028294  7.269661359  0.073010701     0.000284274  0.137797808 -0.029286964
     2.452484574  3.251677018 15.323239006    -0.000218015 -0.000615429  0.065425845

 POSITION                                       TOTAL-FORCE (eV/Angst)
 -----------------------------------------------------------------------------------
      6.59062      4.20778      7.90553         0.000020      0.000071     -0.000488
      3.10507      6.99834     13.67192        -0.001140     -0.000857      0.001867
      4.02403      1.55857      4.49606        -0.001972      0.000635     -0.003973
      6.43007      4.76963     14.26926        -0.000975     -0.000852     -0.001717
      3.93850      4.29201     13.76052        -0.000221     -0.000127     -0.000596
      5.75401      6.67786      7.73522         0.003197      0.001955      0.001983
      2.28523      1.66416      1.27598         0.000107      0.000695     -0.001297
      1.95342      6.96735      0.56568        -0.000296      0.000490     -0.000307
      5.26490      6.31310     12.45588        -0.000190      0.000025      0.000085
      7.26859      7.56434     11.26231         0.000245      0.001013     -0.003294
      1.68809      0.89859      3.63797        -0.000449      0.000972      0.001624
      3.89582      3.97654      0.39197        -0.000998     -0.001146     -0.000453
      5.16705      8.69361     14.05619        -0.000941      0.000032     -0.003369
      2.34047      4.63330     11.47652         0.000499     -0.001065      0.000079
      1.51490      4.41282      0.74545        -0.001596     -0.001098     -0.000596
      5.59544      3.75457      5.62812        -0.004601      0.000647     -0.002734
      5.02218      4.70393     10.36214         0.000541     -0.000441      0.003331
      4.41321      6.39743      0.25463         0.000795     -0.001009      0.000186
      4.98415      7.61562     10.11870        -0.000280      0.001812      0.002467
      3.14808      5.58139      2.28076        -0.002434     -0.003380     -0.001497
      3.04718      8.43048      7.71151         0.004058      0.002025     -0.002124
      7.80631      9.71967     12.98338        -0.000717     -0.000311     -0.000697
      4.21225      4.72683      7.52613         0.001238      0.001511      0.002595
      5.14478      7.24248      2.62216        -0.003209      0.000192     -0.002870
      4.36877      2.38511      8.60990         0.000413      0.001484      0.000756
      4.77367      6.13344      5.46990        -0.000921      0.002678      0.003027
      1.77335      2.32522     10.12974         0.001152      0.000512      0.002781
      4.66951      2.16306      2.03682        -0.000653     -0.000120     -0.000773
      2.68074      3.20121      3.18079         0.002014     -0.002500      0.000399
      2.81834      6.10412      9.24399         0.001303      0.000311      0.000908
      2.17516      5.68314      5.95450        -0.000383     -0.000590     -0.001573
      4.11252      2.69124     11.50247         0.000325      0.000346     -0.000769
      5.68492      5.18456      6.55358         0.005648      0.006363     -0.002895
      2.97408      5.54081      0.59006        -0.005117     -0.005802      0.000228
      3.15483      1.53418      3.02635         0.001806     -0.007018      0.005129
      0.58456      2.40599      0.02653         0.000695      0.000804     -0.000484
      3.11673      3.96234      9.46201         0.002355      0.000932      0.003630
      4.14315      8.18210     12.14241         0.001398      0.000026     -0.002756
      5.50856      4.24064     12.39677         0.000294      0.003276     -0.002175
      6.86479      7.94603      9.21986        -0.001010     -0.002491      0.006362
 -----------------------------------------------------------------------------------
    total drift:                               -0.008894      0.011974     -0.006156
```

The levels, in eV, are:

```
on the mesh  k = 0.2500 0.3333 0.0000  highest filled -2.5207  lowest empty 0.5884
on the mesh  k = 0.0000 0.3333 0.0000  highest filled -2.5314  lowest empty 0.5244
```

The gap is 0.5244 − (-2.5207) = 3.0451 eV.

The table follows the longest of each kind of bond that the unstrained crystal has, which are the contacts within 1.2 times an atom's nearest distance and under 1 Å longer than the sum of the covalent radii, or else under 1.1 times that sum, counting only a cation's distances to anions. Together, the steps are:

| strain (%) | stress (GPa) | energy (meV/atom) | volume (Å³/atom) | space group | gap on the mesh (eV) | longest Dy–F (Å) | longest Pb–F (Å) | longest V–F (Å) |
| --- | --- | --- | --- | --- | --- | --- | --- | --- |
| 0.00 | 0.000 | 0.00 | 13.130 | P1 | 3.022 | 2.550 | 2.359 | 1.955 |
| 4.00 | 0.870 | 1.71 | 13.501 | P1 | 3.024 | 2.602 | 2.340 | 1.960 |
| 8.16 | 0.805 | 4.67 | 14.010 | P1 | 3.045 | 2.602 | 2.343 | 1.959 |

In the relaxed steps the other five stresses stay within 0.009 GPa of the unstrained cell's. The first step's rise in stress over its strain is 21.8 GPa, where the elastic tensor, calculated separately, gives 36.8 for a very small one. The work of a step is the mean of stress times volume at its two ends, times its logarithmic strain, summed over the components. Up to step 1 that comes to 1.4 meV per atom, against a rise in energy of 1.7.

The highest stress is 0.87 GPa, at step 1, so the peak lies at a strain between 0.0 and 8.2%. If the curve bends downwards, no step rises by more than the one before it, so the peak is at most 2 × 0.870 − 0.000 = 1.74 GPa. The strength is then 0.87 to 1.74 GPa. At step 2 the bond that has stretched most in proportion, which need not be the longest, is Dy–F, from 2.55 Å at rest to 2.60.

### The shear on (0 0 −1) along [1 0 0]

In Cartesian axes the plane's normal is (0.00, 0.00, -1.00), and the side that it faces slides along (1.00, 0.00, 0.00). Each step adds a strain of 5.3% to the last cell. Step 2, where the stress falls, started without a guess.

Step 1:

```
point 1
DAV:  10    -0.470999525244E+03    0.82811E-06   -0.57073E-06  5140   0.360E-02
   1 F= -.47099953E+03 E0= -.47099953E+03  d E =-.191855E-33
  in kB     -12.35168    -5.70768     3.64413    -4.49093     1.31577    47.61834
  largest force 1208.2 meV/Å
point 2
DAV:  13    -0.471287320412E+03    0.46398E-06   -0.51196E-06  5030   0.267E-02
   1 F= -.47128732E+03 E0= -.47128732E+03  d E =-.147039E-58
  in kB      -5.30171    -5.00312    -1.98559     0.01403     0.20916    19.76834
  largest force 255.5 meV/Å
point 3
DAV:  13    -0.471330081109E+03   -0.25157E-06   -0.17056E-06  4600   0.296E-02
   1 F= -.47133008E+03 E0= -.47133008E+03  d E =-.253145E-45
  in kB      -4.75640    -5.70657    -4.90867     0.12323     0.05980    11.10041
  largest force 139.7 meV/Å
point 4
DAV:  13    -0.471331471632E+03    0.19769E-06   -0.31105E-06  4720   0.245E-02
   1 F= -.47133147E+03 E0= -.47133147E+03  d E =-.112554E-44
  in kB      -6.40160    -5.17565    -6.90291    -0.24077     0.00674     6.12605
  largest force 336.8 meV/Å
point 5
DAV:  12    -0.471337823248E+03    0.29488E-06   -0.47243E-06  5100   0.274E-02
   1 F= -.47133782E+03 E0= -.47133782E+03  d E =-.112212E-48
  in kB      -4.99457    -5.18313    -6.07810    -0.34777     0.34853     6.95288
  largest force 107.6 meV/Å
point 6
DAV:  12    -0.471339040536E+03    0.48862E-06   -0.34084E-06  4930   0.198E-02
   1 F= -.47133904E+03 E0= -.47133904E+03  d E =-.988588E-42
  in kB      -4.55590    -4.76075    -4.10898     0.27681     0.18355     8.88407
  largest force 97.9 meV/Å
point 7
DAV:  13    -0.471342351396E+03   -0.44103E-06   -0.17149E-06  3640   0.141E-02
   1 F= -.47134235E+03 E0= -.47134235E+03  d E =-.948189E-42
  in kB      -5.80257    -5.43871    -5.30310     0.22408    -0.07877     8.16275
  largest force 89.3 meV/Å
point 8
DAV:  11    -0.471340548369E+03    0.19942E-05   -0.85506E-06  6720   0.262E-02
   1 F= -.47134055E+03 E0= -.47134055E+03  d E =-.500105E-47
  in kB      -5.22276    -5.30651    -6.33852    -0.46292     0.03102     7.04165
  largest force 113.8 meV/Å
point 9
DAV:  11    -0.471344221699E+03    0.11049E-05   -0.44978E-06  4840   0.263E-02
   1 F= -.47134422E+03 E0= -.47134422E+03  d E =-.416646E-43
  in kB      -5.29578    -5.12384    -5.39451     0.03081     0.06854     7.86157
  largest force 24.6 meV/Å
point 10
DAV:   9    -0.471344443051E+03   -0.91523E-06   -0.18123E-05  8260   0.435E-02
   1 F= -.47134444E+03 E0= -.47134444E+03  d E =-.435873E-44
  in kB      -5.04763    -5.00413    -5.31255    -0.09655     0.00368     7.85180
  largest force 56.1 meV/Å
point 11
DAV:   9    -0.471344440977E+03   -0.14491E-06   -0.42557E-06  5530   0.323E-02
   1 F= -.47134444E+03 E0= -.47134444E+03  d E =-.228292E-43
  in kB      -5.22562    -5.13166    -5.40770     0.01287     0.04187     7.88496
  largest force 21.2 meV/Å
point 12
DAV:   8    -0.471344593484E+03    0.13664E-05   -0.70350E-06  6350   0.219E-02
   1 F= -.47134459E+03 E0= -.47134459E+03  d E =-.120796E-43
  in kB      -5.40795    -5.25393    -5.50513    -0.06480     0.01262     7.89750
  largest force 25.2 meV/Å
point 13
DAV:   8    -0.471344599944E+03    0.75489E-06   -0.38102E-06  4430   0.198E-02
   1 F= -.47134460E+03 E0= -.47134460E+03  d E =-.424265E-44
  in kB      -5.11051    -5.06154    -5.34714     0.05660     0.05809     7.94693
  largest force 25.9 meV/Å
point 14
DAV:   8    -0.471344654403E+03    0.35662E-06   -0.72694E-06  5550   0.211E-02
   1 F= -.47134465E+03 E0= -.47134465E+03  d E =-.855172E-44
  in kB      -5.30852    -5.22644    -5.46814    -0.02797     0.02037     7.88938
  largest force 7.7 meV/Å
```

The last point's cell, positions and forces are:

```
  volume of cell :      530.20
      direct lattice vectors                 reciprocal lattice vectors
     5.081829625  0.009061733  0.000025371     0.196847740 -0.038216643 -0.014477283
     1.422844188  7.310010368  0.049705752    -0.000244240  0.137056478 -0.030917139
     1.678470789  3.228631765 14.299348622     0.000000500 -0.000476352  0.070040752

 POSITION                                       TOTAL-FORCE (eV/Angst)
 -----------------------------------------------------------------------------------
      6.05851      4.14273      7.09492         0.001579     -0.001085     -0.000434
      2.49254      7.03876     12.80393        -0.000332     -0.000034      0.000049
      4.03521      1.46129      4.64789        -0.000221      0.001064      0.000284
      5.85651      4.75630     13.41680        -0.000637     -0.000123      0.000040
      3.33293      4.33877     12.91837        -0.000412     -0.000343     -0.000033
      5.12835      6.59401      7.03956         0.004834      0.000214     -0.002422
      2.43328      1.79636      1.36880        -0.000053      0.000370     -0.001030
      2.13967      7.05559      0.73621        -0.000077      0.001079      0.000290
      4.68393      6.34203     11.63518        -0.000301     -0.000680     -0.000912
      6.74166      7.52807     10.39323        -0.000642      0.001534     -0.000010
      1.74011      0.98759      3.62538        -0.001160     -0.000101     -0.000412
      4.04440      4.04107      0.49534        -0.000567     -0.000461     -0.000137
      4.53913      8.76725     13.17331        -0.000440      0.000449     -0.000289
      1.69823      4.60879     10.63241         0.000244     -0.000160      0.000333
      1.66249      4.50786      0.88858        -0.001202      0.000772     -0.000318
      5.22015      3.81742      4.73165        -0.004702      0.002235      0.003612
      4.42477      4.71195      9.53476         0.000537     -0.000201      0.000540
      4.58257      6.45646      0.37318         0.000101     -0.000573      0.000467
      4.44593      7.62120      9.30624         0.000131      0.000356     -0.001524
      3.33765      5.61259      2.40663        -0.000019     -0.000707     -0.000710
      2.43641      8.37292      6.84831         0.001266      0.000567      0.001462
      7.21935      9.75735     12.08271         0.000563      0.000094      0.000672
      3.68053      4.58131      6.68561         0.002410      0.002897      0.001267
      5.29180      7.35882      2.64705        -0.000295      0.000353     -0.001501
      3.80000      2.31491      7.81629         0.000488      0.000747     -0.000456
      4.18128      6.11847      4.78097        -0.000338      0.001178      0.002439
      1.18638      2.24827      9.30399        -0.000193      0.000258      0.000149
      4.79675      2.24551      2.18960        -0.000348      0.000808      0.000402
      2.84392      3.26256      3.36853        -0.002063     -0.000609     -0.000633
      2.27506      6.05103      8.38078        -0.000917      0.000566      0.001999
      1.58011      5.79228      5.27733        -0.001444     -0.007350     -0.001356
      3.49273      2.70119     10.66362         0.000441     -0.000218      0.000192
      5.15685      5.15632      5.78313         0.007378      0.001570     -0.001401
      3.13467      5.61721      0.72053        -0.001064     -0.004249      0.001069
      3.26261      1.58985      3.12852        -0.003764     -0.000773     -0.004706
      0.70238      2.49402      0.18407        -0.000235      0.000930      0.000359
      2.54739      3.90011      8.65971         0.000464     -0.000038      0.000819
      3.55132      8.21393     11.26857         0.000305     -0.000078      0.000027
      4.90916      4.26157     11.56148        -0.000377     -0.000421     -0.000079
      6.32612      7.90291      8.36625         0.001061      0.000161      0.001898
 -----------------------------------------------------------------------------------
    total drift:                                0.007066      0.012667     -0.001228
```

The levels, in eV, are:

```
on the mesh  k = 0.0000 0.0000 0.5000  highest filled -2.0336  lowest empty 0.9508
on the mesh  k = 0.0000 0.3333 0.0000  highest filled -2.0623  lowest empty 0.9496
```

The gap is 0.9496 − (-2.0336) = 2.9832 eV.

Step 2:

```
point 1
DAV:  10    -0.470799934052E+03    0.11840E-05   -0.73214E-06  5880   0.387E-02
   1 F= -.47079993E+03 E0= -.47079993E+03  d E =-.114188E-22
  in kB     -11.70154    -5.68367     5.13100    -4.17616     0.95651    53.56083
  largest force 1137.5 meV/Å
point 2
DAV:  13    -0.471094091700E+03   -0.86040E-06   -0.66178E-06  5170   0.297E-02
   1 F= -.47109409E+03 E0= -.47109409E+03  d E =-.527848E-36
  in kB      -5.41048    -4.56308    -1.27013     0.08027     0.25708    25.44915
  largest force 206.7 meV/Å
point 3
DAV:  14    -0.471158778728E+03    0.19994E-06   -0.53499E-06  5210   0.239E-02
   1 F= -.47115878E+03 E0= -.47115878E+03  d E =-.109872E-38
  in kB      -4.43507    -5.05537    -3.46802     0.44996     0.29633    15.88290
  largest force 65.9 meV/Å
point 4
DAV:  14    -0.471170751341E+03    0.83903E-06   -0.70300E-06  5930   0.339E-02
   1 F= -.47117075E+03 E0= -.47117075E+03  d E =-.388714E-43
  in kB      -6.39149    -5.48231    -7.52549    -0.11274     0.15234     8.60862
  largest force 379.0 meV/Å
point 5
DAV:  13    -0.471194753103E+03   -0.54733E-06   -0.36592E-06  4850   0.370E-02
   1 F= -.47119475E+03 E0= -.47119475E+03  d E =-.280258E-50
  in kB      -5.18021    -4.50752    -4.60921    -0.49863     0.60229     7.39881
  largest force 150.6 meV/Å
point 6
DAV:  13    -0.471202406876E+03    0.74639E-06   -0.49233E-06  4980   0.278E-02
   1 F= -.47120241E+03 E0= -.47120241E+03  d E =-.516399E-44
  in kB      -4.59649    -4.87449    -2.39317     0.12109     0.11330     7.50948
  largest force 154.4 meV/Å
point 7
DAV:  16    -0.471211795019E+03    0.15654E-05   -0.18317E-06  3930   0.157E-02
   1 F= -.47121180E+03 E0= -.47121180E+03  d E =-.228298E-47
  in kB      -4.89178    -5.83717    -3.53914     0.09988     0.09307     5.67150
  largest force 126.6 meV/Å
point 8
DAV:  14    -0.471209617198E+03   -0.12775E-05   -0.16928E-05  6880   0.303E-02
   1 F= -.47120962E+03 E0= -.47120962E+03  d E =-.197557E-61
  in kB      -4.57917    -6.56831    -5.67185    -0.40227     0.20349     2.71737
  largest force 275.6 meV/Å
point 9
DAV:  15    -0.471218175237E+03   -0.16642E-05   -0.10182E-05  5620   0.209E-02
   1 F= -.47121818E+03 E0= -.47121818E+03  d E =-.503271E-50
  in kB      -4.80198    -4.69101    -4.85076     0.10815    -0.03823     4.84490
  largest force 54.7 meV/Å
point 10
DAV:  11    -0.471220679518E+03    0.16285E-05   -0.14653E-05  7210   0.264E-02
   1 F= -.47122068E+03 E0= -.47122068E+03  d E =-.125889E-49
  in kB      -5.36294    -5.54581    -5.54831    -0.11665    -0.05416     5.04919
  largest force 76.4 meV/Å
point 11
DAV:  16    -0.471222750568E+03    0.11574E-06   -0.12184E-06  3640   0.128E-02
   1 F= -.47122275E+03 E0= -.47122275E+03  d E =-.755108E-52
  in kB      -5.62339    -5.84280    -5.50094    -0.12848     0.08268     3.72160
  largest force 85.6 meV/Å
point 12
DAV:  13    -0.471223656974E+03    0.17982E-05   -0.17008E-06  3640   0.155E-02
   1 F= -.47122366E+03 E0= -.47122366E+03  d E =-.202311E-51
  in kB      -5.30871    -5.41152    -5.42420    -0.11654    -0.04940     3.37178
  largest force 47.8 meV/Å
point 13
DAV:  15    -0.471221445410E+03    0.12458E-05   -0.11926E-06  3700   0.149E-02
   1 F= -.47122145E+03 E0= -.47122145E+03  d E =-.121827E-52
  in kB      -5.29464    -5.29190    -5.49962    -0.10435    -0.52918     1.96179
  largest force 74.0 meV/Å
point 14
DAV:  17    -0.471223657838E+03   -0.13453E-05   -0.65683E-07  3640   0.875E-03
   1 F= -.47122366E+03 E0= -.47122366E+03  d E =-.195591E-51
  in kB      -4.77634    -4.62241    -5.14893     0.05625    -0.08882     2.90456
  largest force 30.7 meV/Å
point 15
DAV:   8    -0.471223985626E+03    0.93568E-06   -0.35147E-06  4730   0.327E-02
   1 F= -.47122399E+03 E0= -.47122399E+03  d E =-.192829E-51
  in kB      -5.16954    -5.01463    -5.53285    -0.01366    -0.07434     3.18722
  largest force 17.8 meV/Å
```

The last point's cell, positions and forces are:

```
  volume of cell :      553.46
      direct lattice vectors                 reciprocal lattice vectors
     5.078432720  0.011576257  0.000122317     0.196998328 -0.038210751 -0.003406546
     1.422696952  7.322939344  0.133246501    -0.000311961  0.137184017 -0.031118332
     0.916737623  3.393435458 14.950644473     0.000001169 -0.001222330  0.067164116

 POSITION                                       TOTAL-FORCE (eV/Angst)
 -----------------------------------------------------------------------------------
      5.39796      4.37777      7.68820        -0.004598      0.001968     -0.002306
      1.86829      7.17983     13.38071         0.001632      0.001406      0.001083
      4.23820      1.40961      4.51451         0.000616     -0.000476     -0.003903
      5.23681      4.90660     13.96616        -0.001072     -0.000356      0.001871
      2.71528      4.44392     13.46852         0.003523     -0.000245     -0.001008
      4.54978      6.84967      7.50515        -0.001498     -0.006007     -0.006696
      2.60795      1.67336      1.24456        -0.001389      0.001360      0.004042
      2.27650      6.96988      0.68501        -0.001297      0.000221      0.000045
      4.03650      6.47544     12.19095        -0.000488      0.001415     -0.000438
      6.07111      7.76430     11.00716        -0.000445     -0.000167      0.000116
      1.91243      0.93901      3.53180        -0.004015     -0.001538      0.003013
      4.22948      3.98944      0.47287         0.000045     -0.002249      0.001827
      3.95049      8.85861     13.77944        -0.001927     -0.000417      0.001362
      6.16776      4.78864     11.21423         0.000626     -0.001840     -0.001426
      1.84007      4.41893      0.83141        -0.001143     -0.000900      0.000651
      4.42767      3.90976      5.42872         0.004882      0.011615      0.010281
      3.80870      4.87073     10.09400         0.001365     -0.001587     -0.001018
      4.73252      6.41090      0.34110         0.002474      0.002841     -0.000856
      3.79261      7.78706      9.86427        -0.000879      0.001725     -0.001280
      3.48408      5.56858      2.37625        -0.001550     -0.000121      0.005339
      1.80357      8.59083      7.46337         0.002903      0.000421     -0.005244
      6.62306      9.91772     12.71446        -0.000377     -0.000441      0.000279
      3.01114      4.88326      7.31140         0.000626      0.002228     -0.004522
      5.42983      7.24408      2.66129         0.001908     -0.006638      0.002876
      3.15515      2.52855      8.34296        -0.000534      0.000531     -0.002897
      3.54521      6.25838      5.25946        -0.004440      0.007580     -0.006595
      5.64102      2.44575      9.83987        -0.000835      0.000618     -0.001721
      4.98532      2.09883      2.05919         0.005808      0.004258     -0.002019
      3.04250      3.17688      3.18847         0.001259      0.004332      0.000048
      1.59847      6.26180      9.01787        -0.001793     -0.000242     -0.001514
      6.00817      5.85948      5.74251        -0.006428     -0.004143      0.001985
      2.87437      2.84710     11.19988         0.000212     -0.000713      0.000287
      4.48712      5.34678      6.34186         0.007763     -0.015406     -0.004480
      3.29680      5.55159      0.68601         0.001348      0.001615     -0.000064
      3.44237      1.49445      3.00690         0.004431     -0.001182      0.000685
      0.87940      2.43234      0.08304        -0.001334     -0.002296      0.003540
      1.90577      4.10330      9.22477        -0.000430      0.001829      0.005539
      2.93202      8.36809     11.86677        -0.000117     -0.000904     -0.000103
      4.29227      4.39817     12.11419        -0.001800      0.000709      0.002165
      5.67741      8.12389      8.96838        -0.003036      0.001198      0.001059
 -----------------------------------------------------------------------------------
    total drift:                                0.006112      0.002912      0.009750
```

The levels, in eV, are:

```
on the mesh  k = 0.0000 0.0000 0.5000  highest filled -2.4189  lowest empty 0.6406
on the mesh  k = 0.0000 0.3333 0.0000  highest filled -2.4323  lowest empty 0.6402
```

The gap is 0.6402 − (-2.4189) = 3.0591 eV.

The table follows the longest of each kind of bond that the unstrained crystal has, which are the contacts within 1.2 times an atom's nearest distance and under 1 Å longer than the sum of the covalent radii, or else under 1.1 times that sum, counting only a cation's distances to anions. Together, the steps are:

| strain (%) | stress (GPa) | energy (meV/atom) | volume (Å³/atom) | space group | gap on the mesh (eV) | longest Dy–F (Å) | longest Pb–F (Å) | longest V–F (Å) |
| --- | --- | --- | --- | --- | --- | --- | --- | --- |
| 0.00 | 0.037 | 0.00 | 13.130 | P1 | 3.022 | 2.550 | 2.359 | 1.955 |
| 5.33 | 0.789 | 1.93 | 13.255 | P1 | 2.983 | 2.522 | 2.368 | 1.956 |
| 10.71 | 0.319 | 4.94 | 13.836 | P1 | 3.059 | 2.533 | 2.374 | 1.958 |

In the relaxed steps the other five stresses stay within 0.031 GPa of the unstrained cell's. The first step's rise in stress over its strain is 14.1 GPa, where the elastic tensor, calculated separately, gives 18.7 for a very small one. The work of a step is the mean of stress times volume at its two ends, times its logarithmic strain, summed over the components. Up to step 1 that comes to 1.8 meV per atom, against a rise in energy of 1.9.

The highest stress is 0.79 GPa, at step 1, so the peak lies at a strain between 0.0 and 10.7%. If the curve bends downwards, no step rises by more than the one before it, so the peak is at most 2 × 0.789 − 0.037 = 1.54 GPa. The strength is then 0.79 to 1.54 GPa. At step 2 the bond that has stretched most in proportion, which need not be the longest, is Dy–F, from 2.32 Å at rest to 2.34.

### All the loads

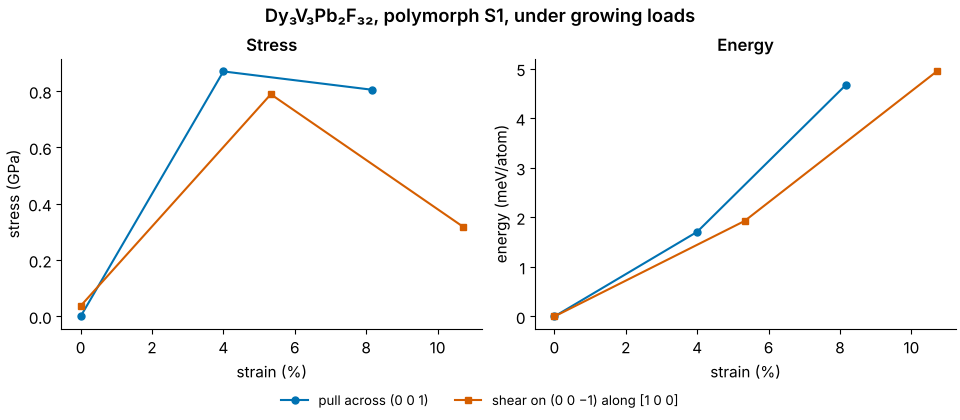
The stress (left) and the energy (right) of polymorph S1 along each load, with the other strains and the atoms relaxed at every step. A curve's peak, which lies near its highest point, is its ideal strength.

These strengths are for a perfect crystal at 0 K, with its symmetry kept, and along these loads alone. The weakest direction may be another, and vibrations and flaws would lower them all. Their ranges come from the steps' size alone, and leave out the k-mesh and the functional's error.

## Vibrations at the zone centre, in DFT: polymorph S1 of Dy3V3Pb2F32

### The relaxed cell

Frequencies are curvatures of the energy at its minimum, and a low one moves a lot with a small error in the structure. So the cell and the atoms were relaxed again with the settings that give the forces: r²SCAN+rVV10 in our DFT code, with projector-augmented waves up to 500 eV and a mesh of 5×3×2 k-points through Γ. All the runs here are without spin polarisation or spin–orbit coupling. Our DFT code's steps follow, between which the energy can also shift slightly as the basis follows the cell. The aim was forces under 0.004 eV/Å and stresses under 0.01 GPa.

| Step | Energy above the lowest (meV/atom) | Largest force component (eV/Å) | Pressure (GPa) |
| --- | --- | --- | --- |
| 1 | 0.128 | 0.0466 | -0.343 |
| 2 | 0.000 | 0.0209 | 0.053 |
| 3 | 0.001 | 0.0120 | 0.015 |
| 4 | 0.004 | 0.0072 | -0.012 |
| 5 | 0.006 | 0.0108 | -0.014 |
| 6 | 0.003 | 0.0055 | -0.006 |
| 7 | 0.001 | 0.0077 | 0.001 |
| 8 | 0.002 | 0.0055 | -0.001 |
| 9 | 0.001 | 0.0022 | 0.000 |
| 10 | 0.028 | 0.0023 | 0.002 |

The volume went from 13.130 to 13.101 Å³ per atom. The total energy at rest is -2062.8685 eV per atom, which compares only with runs of the same build and settings. The space group is P1 and the point group 1. The gap on this mesh is 3.00 eV. The primitive cell that it returned, averaged over that symmetry, has these vectors, as rows in Å. They fix the Cartesian axes x, y and z of every tensor below:

```
 5.0841   0.0027  -0.0013
 1.4143   7.2999   0.0021
 2.4251   3.1320  14.1220
```

| Atom | Fractional coordinates in the primitive cell |
| --- | --- |
| F1 | 0.96756 0.34354 0.49329 |
| F2 | 0.02179 0.57205 0.89403 |
| F3 | 0.62419 0.05767 0.32759 |
| F4 | 0.75877 0.24268 0.93787 |
| F5 | 0.29142 0.19539 0.90414 |
| F6 | 0.70488 0.68405 0.48332 |
| F7 | 0.35516 0.21017 0.09959 |
| F8 | 0.11411 0.94842 0.04851 |
| F9 | 0.50484 0.50898 0.81088 |
| F10 | 0.88943 0.71431 0.72457 |
| F11 | 0.20881 0.02453 0.26065 |
| F12 | 0.60884 0.54048 0.03606 |
| F13 | 0.35708 0.79114 0.91873 |
| F14 | 0.01305 0.30442 0.74288 |
| F15 | 0.11236 0.59265 0.06267 |
| F16 | 0.84614 0.35281 0.33141 |
| F17 | 0.57373 0.34677 0.66424 |
| F18 | 0.62579 0.87606 0.02255 |
| F19 | 0.46685 0.75258 0.64541 |
| F20 | 0.35908 0.70476 0.16881 |
| F21 | 0.10248 0.93075 0.47205 |
| F22 | 0.86994 0.96535 0.84165 |
| F23 | 0.48660 0.41928 0.46790 |
| F24 | 0.68395 0.93487 0.17952 |
| F25 | 0.57959 0.07236 0.54488 |
| F26 | 0.57847 0.67621 0.32688 |
| F27 | 0.03436 0.01906 0.64896 |
| F28 | 0.79491 0.24384 0.15439 |
| F29 | 0.35516 0.34739 0.24030 |
| F30 | 0.11646 0.56780 0.58484 |
| F31 | 0.07110 0.61035 0.35655 |
| F32 | 0.43551 0.03968 0.74542 |
| V1 | 0.78154 0.51642 0.39926 |
| V2 | 0.36411 0.75058 0.04930 |
| V3 | 0.49447 0.12455 0.22191 |
| Dy1 | 0.01872 0.33964 0.01318 |
| Dy2 | 0.25099 0.26535 0.60365 |
| Dy3 | 0.22251 0.77746 0.78456 |
| Pb1 | 0.63626 0.22661 0.80763 |
| Pb2 | 0.84852 0.82188 0.58042 |

The PAW data set of Dy is a trivalent one, with the 4f shell in the core. That fixes the shell's number of electrons, and leaves it with no bands and no magnetic moment in this calculation. So transitions from or to 4f levels are in none of the results, and nor is any coupling of those transitions to the vibrations.

### Displaced cells and force constants

Each atom that symmetry doesn't relate to an earlier one was moved by 0.015 Å, in as many directions as its site's symmetry needs, and in both senses unless symmetry turns one into the other. That takes 240 cells, where there would be 240 without symmetry. Our DFT code returned these energies in eV (at zero smearing) and forces along x, y and z in eV/Å, with the shifts in Å:

```
at rest; energy -82514.741136
F1 -0.00014 -0.00014 -0.00051
F2 0.00012 -0.00012 0.00036
F3 0.00002 0.00001 0.00027
F4 0.00021 0.00025 0.00032
F5 -0.00011 -0.00006 0.00028
F6 -0.00015 -0.00027 -0.00037
F7 0.00031 -0.00008 0.00075
F8 -0.00025 0.00011 0.00013
F9 -0.00008 -0.00080 0.00011
F10 -0.00060 0.00017 -0.00051
F11 -0.00095 0.00017 0.00024
F12 0.00015 -0.00009 0.00030
F13 0.00027 0.00024 0.00066
F14 0.00034 -0.00031 -0.00075
F15 -0.00054 -0.00035 0.00026
F16 0.00065 0.00010 -0.00025
F17 -0.00037 -0.00010 -0.00050
F18 -0.00018 -0.00011 0.00045
F19 0.00055 0.00016 -0.00060
F20 -0.00005 -0.00017 0.00060
F21 -0.00020 -0.00001 -0.00003
F22 -0.00012 0.00018 -0.00021
F23 0.00056 0.00026 -0.00069
F24 0.00040 0.00014 0.00002
F25 -0.00001 -0.00006 -0.00029
F26 -0.00009 0.00001 -0.00009
F27 -0.00010 0.00027 -0.00054
F28 -0.00005 -0.00024 0.00034
F29 -0.00040 0.00009 0.00023
F30 0.00022 0.00021 -0.00037
F31 -0.00002 -0.00032 -0.00019
F32 -0.00037 -0.00036 -0.00017
V1 -0.00081 -0.00001 0.00171
V2 0.00046 0.00061 -0.00226
V3 0.00084 -0.00001 -0.00121
Dy1 -0.00021 -0.00030 -0.00099
Dy2 0.00060 -0.00024 0.00191
Dy3 0.00061 0.00032 0.00053
Pb1 -0.00019 0.00100 0.00005
Pb2 -0.00033 -0.00008 0.00105

F1 moved by 0.01500 0.00001 0.00000; energy -82514.740206
F1 -0.12384 0.02536 -0.07930
F2 -0.00019 -0.00089 0.00260
F3 0.00043 -0.00020 0.00074
F4 0.00121 0.00100 0.00277
F5 -0.00079 0.00056 0.00239
F6 -0.00227 -0.01878 -0.00799
F7 0.00154 -0.00049 0.00316
F8 -0.00018 -0.00009 0.00085
F9 -0.00029 -0.00013 0.00093
F10 -0.00073 0.00001 0.00020
F11 -0.00139 -0.00026 0.00073
F12 -0.00005 0.00020 0.00113
F13 0.00103 0.00046 0.00460
F14 -0.00239 0.00060 0.00354
F15 -0.00059 -0.00024 0.00118
F16 0.00325 0.00303 0.01472
F17 0.00694 0.00309 0.00005
F18 -0.00048 -0.00033 0.00117
F19 0.00135 -0.00044 -0.00216
F20 0.00032 -0.00009 0.00388
F21 -0.00072 -0.00165 -0.00245
F22 0.00016 -0.00048 0.00104
F23 0.06437 -0.00178 -0.00680
F24 0.00044 -0.00022 0.00071
F25 0.00549 -0.00310 -0.00357
F26 0.01496 -0.00947 0.00528
F27 -0.00256 -0.00470 0.00166
F28 -0.00091 -0.00045 0.00250
F29 -0.00054 0.00094 0.00086
F30 0.00210 0.01441 0.00265
F31 -0.00632 0.00357 -0.00640
F32 0.00114 -0.00275 0.00412
V1 0.01470 -0.00476 0.03406
V2 0.00026 0.00076 -0.01053
V3 0.00079 0.00057 -0.00521
Dy1 -0.00068 -0.00076 -0.00771
Dy2 0.01767 -0.00939 0.03526
Dy3 0.00016 0.00221 -0.00370
Pb1 0.00045 0.00019 -0.00758
Pb2 0.00619 0.00457 0.01062

F1 moved by -0.01500 -0.00001 0.00000; energy -82514.740210
F1 0.12371 -0.02735 0.07837
F2 0.00043 0.00064 -0.00186
F3 -0.00038 0.00021 -0.00019
F4 -0.00077 -0.00049 -0.00209
F5 0.00056 -0.00068 -0.00182
F6 0.00209 0.01816 0.00723
F7 -0.00090 0.00033 -0.00164
F8 -0.00032 0.00031 -0.00059
F9 0.00013 -0.00146 -0.00070
F10 -0.00046 0.00033 -0.00123
F11 -0.00053 0.00060 -0.00025
F12 0.00034 -0.00037 -0.00052
F13 -0.00048 0.00002 -0.00325
F14 0.00299 -0.00120 -0.00498
F15 -0.00050 -0.00046 -0.00065
F16 -0.00179 -0.00290 -0.01534
F17 -0.00755 -0.00324 -0.00103
F18 0.00013 0.00011 -0.00026
F19 -0.00025 0.00076 0.00094
F20 -0.00041 -0.00026 -0.00266
F21 0.00033 0.00167 0.00235
F22 -0.00039 0.00083 -0.00144
F23 -0.06446 0.00287 0.00500
F24 0.00037 0.00050 -0.00066
F25 -0.00545 0.00284 0.00297
F26 -0.01533 0.00937 -0.00535
F27 0.00228 0.00521 -0.00278
F28 0.00081 -0.00005 -0.00180
F29 -0.00026 -0.00076 -0.00040
F30 -0.00173 -0.01377 -0.00332
F31 0.00628 -0.00431 0.00619
F32 -0.00185 0.00198 -0.00437
V1 -0.01723 0.00648 -0.03302
V2 0.00066 0.00047 0.00594
V3 0.00090 -0.00058 0.00274
Dy1 0.00026 0.00017 0.00566
Dy2 -0.01462 0.00855 -0.02915
Dy3 0.00106 -0.00153 0.00475
Pb1 -0.00084 0.00179 0.00763
Pb2 -0.00683 -0.00470 -0.00838

F1 moved by 0.00285 0.01473 0.00000; energy -82514.740504
F1 0.00283 -0.08629 0.03816
F2 0.00032 0.00026 -0.00072
F3 -0.00002 0.00039 0.00044
F4 -0.00026 -0.00009 -0.00080
F5 0.00026 -0.00035 -0.00078
F6 -0.00758 0.02622 0.00221
F7 -0.00022 0.00016 -0.00027
F8 -0.00030 0.00026 -0.00024
F9 -0.00002 -0.00117 -0.00031
F10 -0.00046 0.00120 -0.00040
F11 -0.00070 0.00061 0.00005
F12 0.00030 -0.00032 -0.00011
F13 -0.00014 0.00008 -0.00135
F14 0.00094 -0.00096 -0.00223
F15 -0.00058 -0.00049 -0.00019
F16 0.00404 -0.00874 0.00669
F17 -0.00284 -0.00209 -0.00255
F18 0.00001 0.00002 0.00007
F19 0.00010 0.00151 0.00038
F20 -0.00018 -0.00024 -0.00127
F21 0.00094 0.00606 0.00034
F22 -0.00015 0.00039 -0.00100
F23 -0.00129 -0.00835 0.00467
F24 0.00022 0.00095 -0.00029
F25 0.00171 0.00416 -0.00125
F26 -0.00488 0.00954 -0.00268
F27 -0.00094 0.00540 -0.00622
F28 0.00038 -0.00005 -0.00054
F29 -0.00037 -0.00008 0.00012
F30 0.00672 0.00845 0.00765
F31 0.00057 0.00868 -0.01864
F32 -0.00046 -0.00007 -0.00110
V1 -0.00905 0.04312 -0.03641
V2 0.00056 0.00065 0.00222
V3 0.00090 -0.00185 -0.00040
Dy1 0.00000 -0.00001 0.00205
Dy2 0.01358 0.00913 0.01056
Dy3 0.00123 -0.00146 0.00320
Pb1 -0.00045 0.00166 0.00433
Pb2 -0.00469 -0.01620 -0.00337

F1 moved by -0.00285 -0.01473 0.00000; energy -82514.740512
F1 -0.00188 0.08521 -0.03748
F2 -0.00008 -0.00051 0.00144
F3 0.00006 -0.00037 0.00008
F4 0.00068 0.00060 0.00144
F5 -0.00049 0.00023 0.00132
F6 0.00688 -0.02599 -0.00300
F7 0.00084 -0.00031 0.00175
F8 -0.00019 -0.00004 0.00050
F9 -0.00013 -0.00044 0.00053
F10 -0.00072 -0.00086 -0.00060
F11 -0.00120 -0.00027 0.00042
F12 0.00000 0.00015 0.00071
F13 0.00068 0.00040 0.00267
F14 -0.00025 0.00033 0.00069
F15 -0.00051 -0.00021 0.00071
F16 -0.00270 0.00898 -0.00714
F17 0.00209 0.00186 0.00150
F18 -0.00036 -0.00024 0.00083
F19 0.00099 -0.00119 -0.00156
F20 0.00009 -0.00010 0.00247
F21 -0.00136 -0.00623 -0.00039
F22 -0.00009 -0.00002 0.00059
F23 0.00262 0.00876 -0.00595
F24 0.00059 -0.00067 0.00032
F25 -0.00185 -0.00428 0.00074
F26 0.00478 -0.00943 0.00256
F27 0.00078 -0.00489 0.00528
F28 -0.00047 -0.00043 0.00122
F29 -0.00043 0.00026 0.00034
F30 -0.00605 -0.00784 -0.00813
F31 -0.00054 -0.00917 0.01770
F32 -0.00030 -0.00061 0.00074
V1 0.00648 -0.04313 0.03853
V2 0.00036 0.00058 -0.00673
V3 0.00079 0.00182 -0.00198
Dy1 -0.00041 -0.00057 -0.00402
Dy2 -0.01277 -0.00984 -0.00706
Dy3 -0.00003 0.00210 -0.00217
Pb1 0.00008 0.00032 -0.00419
Pb2 0.00403 0.01613 0.00535

F1 moved by 0.00248 0.00320 0.01444; energy -82514.739959
F1 -0.09072 0.03470 -0.15425
F2 -0.00051 -0.00158 0.00459
F3 0.00058 -0.00005 0.00109
F4 0.00206 0.00156 0.00477
F5 -0.00155 0.00104 0.00443
F6 -0.00517 -0.01048 -0.01756
F7 0.00268 -0.00082 0.00542
F8 -0.00014 -0.00023 0.00148
F9 -0.00038 0.00086 0.00199
F10 -0.00059 -0.00003 0.00064
F11 -0.00176 -0.00039 0.00116
F12 -0.00022 0.00042 0.00184
F13 0.00170 0.00073 0.00791
F14 -0.00193 0.00056 0.00479
F15 -0.00063 -0.00015 0.00197
F16 0.01646 0.00122 0.02773
F17 0.00321 0.00466 0.00950
F18 -0.00073 -0.00050 0.00178
F19 0.00158 -0.00036 -0.00243
F20 0.00058 0.00000 0.00657
F21 0.00049 -0.00040 -0.00515
F22 0.00033 -0.00093 0.00203
F23 0.02900 0.00223 -0.02120
F24 0.00035 -0.00034 0.00153
F25 0.00336 -0.00643 -0.00508
F26 0.01606 -0.01302 0.01258
F27 -0.00166 -0.00915 0.00409
F28 -0.00185 -0.00070 0.00444
F29 -0.00079 0.00227 0.00179
F30 0.00569 0.02044 0.00209
F31 -0.00337 -0.01706 0.01268
F32 0.00058 -0.00374 0.00501
V1 0.00129 -0.00288 0.07768
V2 0.00015 0.00084 -0.01745
V3 0.00140 -0.00072 -0.00961
Dy1 -0.00107 -0.00110 -0.01368
Dy2 0.01956 -0.00852 0.04311
Dy3 -0.00016 0.00267 -0.00767
Pb1 0.00008 0.00091 -0.01617
Pb2 0.00606 0.00457 0.01558

F1 moved by -0.00248 -0.00320 -0.01444; energy -82514.739968
F1 0.09093 -0.03832 0.15549
F2 0.00074 0.00134 -0.00386
F3 -0.00052 0.00006 -0.00050
F4 -0.00162 -0.00105 -0.00410
F5 0.00132 -0.00115 -0.00386
F6 0.00496 0.00961 0.01684
F7 -0.00204 0.00066 -0.00389
F8 -0.00036 0.00045 -0.00122
F9 0.00022 -0.00243 -0.00176
F10 -0.00062 0.00037 -0.00168
F11 -0.00016 0.00073 -0.00067
F12 0.00052 -0.00060 -0.00124
F13 -0.00116 -0.00025 -0.00657
F14 0.00258 -0.00117 -0.00625
F15 -0.00047 -0.00055 -0.00143
F16 -0.01590 -0.00117 -0.02954
F17 -0.00392 -0.00475 -0.01033
F18 0.00038 0.00028 -0.00087
F19 -0.00047 0.00069 0.00118
F20 -0.00067 -0.00034 -0.00536
F21 -0.00087 0.00044 0.00503
F22 -0.00055 0.00127 -0.00244
F23 -0.02789 -0.00179 0.02009
F24 0.00045 0.00065 -0.00148
F25 -0.00327 0.00625 0.00437
F26 -0.01645 0.01306 -0.01316
F27 0.00140 0.00952 -0.00515
F28 0.00174 0.00020 -0.00373
F29 -0.00002 -0.00209 -0.00132
F30 -0.00507 -0.01958 -0.00279
F31 0.00353 0.01684 -0.01321
F32 -0.00132 0.00296 -0.00529
V1 -0.00584 0.00660 -0.07790
V2 0.00077 0.00039 0.01290
V3 0.00030 0.00069 0.00706
Dy1 0.00065 0.00051 0.01165
Dy2 -0.01559 0.00741 -0.03670
Dy3 0.00138 -0.00199 0.00876
Pb1 -0.00046 0.00109 0.01617
Pb2 -0.00665 -0.00473 -0.01320

F2 moved by 0.01500 0.00001 0.00000; energy -82514.740620
F1 -0.00045 0.00013 -0.00117
F2 -0.06906 -0.02256 0.03455
F3 -0.00035 0.00007 -0.00048
F4 0.00533 0.00666 0.00139
F5 -0.00104 -0.00194 0.00232
F6 -0.00022 -0.00081 -0.00108
F7 -0.00286 0.00047 -0.00149
F8 0.00013 0.00022 0.00047
F9 0.02180 -0.01295 -0.01076
F10 -0.00079 -0.00184 0.00696
F11 -0.00072 0.00031 -0.00005
F12 0.01001 -0.00607 -0.00872
F13 0.01163 0.00922 0.00940
F14 0.00074 0.00009 0.00009
F15 0.00090 0.00184 0.00649
F16 0.00062 -0.00028 -0.00064
F17 -0.00055 -0.00028 -0.00147
F18 0.00135 -0.00003 0.00109
F19 0.00356 -0.00106 -0.00411
F20 0.00060 -0.00048 0.00092
F21 -0.00015 -0.00009 -0.00017
F22 -0.00184 -0.00005 0.00170
F23 0.00082 0.00038 -0.00118
F24 0.00038 0.00036 -0.00015
F25 0.00011 -0.00002 -0.00063
F26 -0.00030 0.00023 -0.00046
F27 -0.00163 0.00094 -0.00243
F28 0.00030 -0.00008 0.00063
F29 -0.00035 -0.00015 -0.00010
F30 -0.00007 0.00081 -0.00039
F31 0.00017 -0.00026 -0.00042
F32 0.00267 0.00310 0.00016
V1 -0.00080 0.00016 0.00372
V2 -0.00911 0.00519 -0.00914
V3 0.00127 -0.00043 0.00169
Dy1 0.00840 -0.00467 0.00298
Dy2 0.00100 -0.00127 0.00320
Dy3 0.02558 0.02139 -0.02936
Pb1 -0.00514 0.00332 -0.00503
Pb2 -0.00188 0.00050 0.00171

F2 moved by -0.01500 -0.00001 0.00000; energy -82514.740620
F1 0.00017 -0.00040 0.00014
F2 0.06850 0.02096 -0.03177
F3 0.00039 -0.00005 0.00100
F4 -0.00490 -0.00626 -0.00066
F5 0.00075 0.00186 -0.00171
F6 -0.00008 0.00027 0.00033
F7 0.00346 -0.00061 0.00297
F8 -0.00066 0.00004 -0.00019
F9 -0.02141 0.01097 0.01049
F10 -0.00036 0.00217 -0.00800
F11 -0.00117 0.00004 0.00052
F12 -0.00984 0.00596 0.00957
F13 -0.01086 -0.00842 -0.00792
F14 -0.00004 -0.00072 -0.00160
F15 -0.00212 -0.00259 -0.00597
F16 0.00068 0.00048 0.00014
F17 -0.00019 0.00006 0.00046
F18 -0.00168 -0.00018 -0.00018
F19 -0.00245 0.00139 0.00292
F20 -0.00070 0.00014 0.00030
F21 -0.00025 0.00008 0.00010
F22 0.00162 0.00037 -0.00209
F23 0.00030 0.00013 -0.00021
F24 0.00043 -0.00006 0.00019
F25 -0.00012 -0.00010 0.00004
F26 0.00012 -0.00020 0.00027
F27 0.00141 -0.00038 0.00132
F28 -0.00030 -0.00041 -0.00006
F29 -0.00044 0.00031 0.00055
F30 0.00051 -0.00040 -0.00035
F31 -0.00021 -0.00038 0.00003
F32 -0.00341 -0.00383 -0.00048
V1 -0.00081 -0.00018 -0.00028
V2 0.01015 -0.00401 0.00446
V3 0.00038 0.00037 -0.00406
Dy1 -0.00897 0.00459 -0.00555
Dy2 0.00019 0.00079 0.00063
Dy3 -0.02408 -0.01982 0.02920
Pb1 0.00481 -0.00123 0.00508
Pb2 0.00124 -0.00066 0.00040

F2 moved by 0.00285 0.01473 0.00000; energy -82514.740316
F1 -0.00095 0.00045 -0.00211
F2 -0.03502 -0.10440 0.08460
F3 -0.00102 0.00039 -0.00259
F4 0.01028 0.01073 0.00544
F5 -0.00821 0.01312 0.00699
F6 -0.00057 -0.00224 -0.00278
F7 -0.00703 0.00197 -0.00553
F8 -0.00160 0.00408 0.00109
F9 -0.00070 -0.01045 0.00469
F10 -0.00453 -0.00189 -0.00597
F11 0.00059 0.00107 -0.00094
F12 0.00488 -0.00769 -0.00050
F13 0.01398 0.00896 0.01513
F14 0.00150 0.00209 0.00151
F15 -0.00030 -0.00473 0.00623
F16 0.00055 -0.00134 -0.00163
F17 -0.00011 0.00070 -0.00021
F18 0.00011 0.00030 0.00237
F19 0.00446 -0.00313 -0.00775
F20 0.00048 -0.00009 0.00295
F21 -0.00005 0.00007 -0.00132
F22 -0.00661 0.01685 -0.00144
F23 0.00136 0.00052 -0.00201
F24 0.00018 0.00200 -0.00020
F25 -0.00042 0.00109 -0.00129
F26 -0.00063 0.00056 -0.00112
F27 -0.00103 0.00267 -0.00313
F28 0.00869 0.00090 -0.01146
F29 0.00023 -0.00134 -0.00096
F30 0.00050 -0.00130 -0.00099
F31 0.00044 -0.00024 -0.00082
F32 0.00382 0.00748 0.00065
V1 -0.00077 0.00148 0.00776
V2 -0.00220 0.00173 -0.02007
V3 -0.00186 -0.00377 0.00962
Dy1 0.00110 0.04715 -0.04286
Dy2 0.00071 -0.00294 0.00334
Dy3 0.01901 0.03073 -0.02800
Pb1 0.00193 -0.01205 -0.01485
Pb2 -0.00115 0.00060 0.00819

F2 moved by -0.00285 -0.01473 0.00000; energy -82514.740317
F1 0.00068 -0.00072 0.00109
F2 0.03370 0.10486 -0.08513
F3 0.00107 -0.00038 0.00314
F4 -0.01005 -0.01040 -0.00474
F5 0.00813 -0.01352 -0.00644
F6 0.00027 0.00170 0.00203
F7 0.00774 -0.00214 0.00705
F8 0.00112 -0.00390 -0.00083
F9 0.00034 0.00903 -0.00432
F10 0.00336 0.00216 0.00510
F11 -0.00251 -0.00073 0.00142
F12 -0.00448 0.00747 0.00098
F13 -0.01307 -0.00833 -0.01364
F14 -0.00081 -0.00270 -0.00304
F15 -0.00087 0.00392 -0.00579
F16 0.00075 0.00155 0.00114
F17 -0.00062 -0.00089 -0.00078
F18 -0.00046 -0.00053 -0.00144
F19 -0.00328 0.00339 0.00643
F20 -0.00057 -0.00027 -0.00177
F21 -0.00035 -0.00008 0.00127
F22 0.00628 -0.01620 0.00094
F23 -0.00024 0.00000 0.00064
F24 0.00063 -0.00174 0.00024
F25 0.00041 -0.00120 0.00070
F26 0.00045 -0.00054 0.00094
F27 0.00080 -0.00214 0.00203
F28 -0.00889 -0.00141 0.01226
F29 -0.00103 0.00152 0.00142
F30 -0.00007 0.00172 0.00026
F31 -0.00049 -0.00040 0.00043
F32 -0.00459 -0.00820 -0.00098
V1 -0.00084 -0.00151 -0.00434
V2 0.00315 -0.00025 0.01552
V3 0.00358 0.00377 -0.01208
Dy1 -0.00145 -0.04958 0.04418
Dy2 0.00048 0.00245 0.00047
Dy3 -0.01643 -0.02878 0.02682
Pb1 -0.00228 0.01383 0.01501
Pb2 0.00045 -0.00075 -0.00613

F2 moved by 0.00248 0.00320 0.01444; energy -82514.740281
F1 0.00180 -0.00146 0.00324
F2 0.01566 0.05218 -0.13325
F3 0.00174 -0.00048 0.00473
F4 -0.00634 -0.00312 -0.01189
F5 0.00338 -0.00197 -0.01016
F6 0.00074 0.00314 0.00392
F7 0.00639 -0.00177 0.00619
F8 -0.00041 -0.00004 -0.00099
F9 -0.01220 0.00892 -0.00012
F10 0.00763 -0.00474 0.02061
F11 -0.00261 -0.00062 0.00183
F12 -0.00932 0.00472 0.00567
F13 0.00162 0.00268 -0.01409
F14 0.00143 0.00149 -0.00098
F15 0.01344 0.01202 0.01735
F16 0.00083 0.00254 0.00239
F17 -0.00017 0.00000 0.00057
F18 0.00210 0.00176 -0.00080
F19 -0.00004 0.00157 0.00362
F20 0.00132 0.00123 0.00232
F21 -0.00054 -0.00030 0.00265
F22 0.00256 -0.00466 -0.00414
F23 -0.00146 -0.00048 0.00253
F24 0.00022 -0.00006 0.00133
F25 0.00057 -0.00138 0.00152
F26 0.00131 -0.00132 0.00246
F27 -0.00027 -0.00233 0.00152
F28 -0.00652 -0.00080 0.01000
F29 -0.00089 0.00102 0.00194
F30 -0.00017 0.00246 0.00154
F31 -0.00128 -0.00067 0.00135
F32 -0.00593 -0.00817 -0.00170
V1 -0.00063 -0.00152 -0.01171
V2 -0.00759 -0.01425 0.00683
V3 0.00307 0.00254 -0.01540
Dy1 0.00084 -0.03897 0.06302
Dy2 0.00056 0.00069 -0.00433
Dy3 -0.00807 -0.00665 0.03833
Pb1 -0.00093 -0.00293 0.01537
Pb2 -0.00184 -0.00018 -0.01324

F2 moved by -0.00248 -0.00320 -0.01444; energy -82514.740279
F1 -0.00207 0.00118 -0.00426
F2 -0.01603 -0.05112 0.13213
F3 -0.00170 0.00049 -0.00419
F4 0.00676 0.00367 0.01246
F5 -0.00363 0.00193 0.01069
F6 -0.00105 -0.00368 -0.00467
F7 -0.00574 0.00162 -0.00469
F8 -0.00007 0.00021 0.00123
F9 0.01210 -0.01047 0.00049
F10 -0.00909 0.00530 -0.02230
F11 0.00070 0.00096 -0.00135
F12 0.00945 -0.00489 -0.00501
F13 -0.00112 -0.00225 0.01526
F14 -0.00079 -0.00213 -0.00051
F15 -0.01409 -0.01236 -0.01610
F16 0.00047 -0.00234 -0.00289
F17 -0.00055 -0.00020 -0.00153
F18 -0.00241 -0.00196 0.00167
F19 0.00106 -0.00123 -0.00475
F20 -0.00138 -0.00156 -0.00114
F21 0.00014 0.00029 -0.00272
F22 -0.00277 0.00493 0.00379
F23 0.00257 0.00100 -0.00390
F24 0.00059 0.00033 -0.00129
F25 -0.00060 0.00129 -0.00211
F26 -0.00150 0.00135 -0.00264
F27 0.00009 0.00289 -0.00257
F28 0.00643 0.00034 -0.00929
F29 0.00008 -0.00085 -0.00148
F30 0.00062 -0.00209 -0.00227
F31 0.00124 0.00003 -0.00174
F32 0.00526 0.00755 0.00138
V1 -0.00098 0.00150 0.01512
V2 0.00834 0.01543 -0.01103
V3 -0.00137 -0.00255 0.01297
Dy1 -0.00154 0.03548 -0.06245
Dy2 0.00063 -0.00117 0.00809
Dy3 0.01017 0.00831 -0.03832
Pb1 0.00054 0.00487 -0.01541
Pb2 0.00122 0.00002 0.01536

F3 moved by 0.01500 0.00001 0.00000; energy -82514.740102
F1 0.00027 -0.00026 0.00002
F2 -0.00025 -0.00112 0.00243
F3 -0.13771 0.01627 -0.16998
F4 0.00098 0.00093 0.00221
F5 -0.00063 0.00041 0.00209
F6 0.00014 -0.00111 0.00035
F7 0.01162 -0.00297 0.01281
F8 -0.00044 0.00081 0.00053
F9 -0.00006 -0.00105 0.00096
F10 0.00004 0.00021 0.00109
F11 0.02945 0.00677 0.01251
F12 0.00009 -0.00029 0.00053
F13 0.00074 0.00045 0.00299
F14 -0.00021 -0.00017 0.00070
F15 -0.00064 -0.00095 0.00070
F16 0.00394 0.00638 0.00020
F17 0.00014 -0.00002 0.00098
F18 0.00002 0.00013 0.00080
F19 -0.00010 0.00020 0.00101
F20 -0.00010 -0.00022 0.00069
F21 0.00042 -0.00030 0.00139
F22 -0.00022 0.00035 0.00064
F23 0.00036 0.00030 -0.00033
F24 -0.00794 0.00442 -0.00007
F25 -0.00010 0.00041 0.00153
F26 -0.00089 0.00080 -0.00115
F27 0.00017 0.00044 0.00068
F28 -0.00180 0.00159 -0.00947
F29 0.00263 -0.01582 0.00857
F30 0.00037 -0.00019 0.00033
F31 0.00108 -0.00019 -0.00086
F32 -0.00016 -0.00026 0.00107
V1 -0.00182 -0.00102 0.00315
V2 0.00066 0.00018 -0.00479
V3 0.10411 -0.01713 0.14803
Dy1 -0.00403 0.00107 -0.00561
Dy2 0.00069 -0.00106 -0.00204
Dy3 0.00026 0.00039 -0.00435
Pb1 0.00002 0.00070 -0.00497
Pb2 -0.00116 0.00102 -0.00536

F3 moved by -0.01500 -0.00001 0.00000; energy -82514.740097
F1 -0.00053 -0.00003 -0.00103
F2 0.00049 0.00087 -0.00170
F3 0.13869 -0.01712 0.17734
F4 -0.00055 -0.00042 -0.00155
F5 0.00040 -0.00052 -0.00153
F6 -0.00044 0.00060 -0.00107
F7 -0.01103 0.00279 -0.01119
F8 -0.00006 -0.00059 -0.00027
F9 -0.00010 -0.00054 -0.00073
F10 -0.00123 0.00014 -0.00211
F11 -0.03224 -0.00671 -0.01273
F12 0.00021 0.00011 0.00007
F13 -0.00021 0.00003 -0.00166
F14 0.00088 -0.00046 -0.00221
F15 -0.00045 0.00025 -0.00017
F16 -0.00257 -0.00597 -0.00067
F17 -0.00087 -0.00020 -0.00196
F18 -0.00036 -0.00034 0.00011
F19 0.00119 0.00013 -0.00220
F20 0.00000 -0.00013 0.00049
F21 -0.00082 0.00029 -0.00143
F22 -0.00002 0.00001 -0.00105
F23 0.00074 0.00021 -0.00103
F24 0.00885 -0.00408 0.00036
F25 0.00008 -0.00052 -0.00211
F26 0.00069 -0.00074 0.00095
F27 -0.00038 0.00010 -0.00176
F28 0.00169 -0.00205 0.01009
F29 -0.00331 0.01622 -0.00818
F30 0.00007 0.00061 -0.00106
F31 -0.00112 -0.00046 0.00047
F32 -0.00059 -0.00046 -0.00140
V1 0.00024 0.00093 0.00024
V2 0.00025 0.00104 0.00029
V3 -0.10271 0.01780 -0.15689
Dy1 0.00358 -0.00166 0.00361
Dy2 0.00051 0.00060 0.00584
Dy3 0.00095 0.00026 0.00539
Pb1 -0.00040 0.00129 0.00505
Pb2 0.00049 -0.00120 0.00742

F3 moved by 0.00285 0.01473 0.00000; energy -82514.740722
F1 -0.00025 0.00025 -0.00051
F2 0.00010 0.00005 0.00019
F3 -0.01062 -0.05423 -0.00712
F4 0.00010 0.00013 0.00021
F5 -0.00006 -0.00016 0.00030
F6 -0.00007 0.00130 -0.00039
F7 0.00235 0.00198 0.00242
F8 -0.00047 0.00054 0.00022
F9 -0.00008 -0.00078 0.00011
F10 -0.00060 0.00017 -0.00055
F11 0.00929 -0.00399 0.00813
F12 -0.00011 0.00059 0.00019
F13 0.00034 0.00037 0.00079
F14 0.00033 -0.00030 -0.00073
F15 -0.00022 0.00029 0.00004
F16 0.00552 0.00934 0.00174
F17 -0.00035 -0.00009 -0.00045
F18 0.00037 0.00042 0.00050
F19 0.00051 0.00013 -0.00061
F20 -0.00006 0.00005 0.00058
F21 -0.00004 -0.00005 -0.00031
F22 -0.00011 0.00016 -0.00019
F23 0.00076 0.00055 -0.00069
F24 0.00485 0.00390 0.02180
F25 0.00019 -0.00033 0.00007
F26 -0.00084 0.00463 -0.00143
F27 -0.00014 0.00017 -0.00056
F28 0.00174 -0.00100 -0.00855
F29 -0.01604 0.01133 -0.01841
F30 0.00016 0.00041 -0.00039
F31 0.00045 0.00031 -0.00032
F32 -0.00037 -0.00037 -0.00013
V1 -0.00007 -0.00839 0.00121
V2 -0.00009 -0.00181 -0.00221
V3 0.00386 0.03320 0.00109
Dy1 -0.00100 0.00019 0.00048
Dy2 0.00066 -0.00037 0.00140
Dy3 0.00057 0.00028 0.00054
Pb1 -0.00017 0.00105 -0.00002
Pb2 -0.00038 0.00018 0.00161

F3 moved by -0.00285 -0.01473 0.00000; energy -82514.740724
F1 -0.00001 -0.00054 -0.00049
F2 0.00012 -0.00032 0.00058
F3 0.00923 0.05406 0.00551
F4 0.00035 0.00040 0.00049
F5 -0.00017 0.00006 0.00030
F6 -0.00021 -0.00185 -0.00031
F7 -0.00145 -0.00224 -0.00050
F8 -0.00003 -0.00030 0.00004
F9 -0.00007 -0.00083 0.00014
F10 -0.00058 0.00017 -0.00044
F11 -0.01122 0.00451 -0.00774
F12 0.00042 -0.00079 0.00042
F13 0.00021 0.00011 0.00057
F14 0.00034 -0.00032 -0.00075
F15 -0.00088 -0.00101 0.00049
F16 -0.00393 -0.00878 -0.00223
F17 -0.00037 -0.00012 -0.00051
F18 -0.00072 -0.00063 0.00040
F19 0.00057 0.00020 -0.00055
F20 -0.00003 -0.00039 0.00059
F21 -0.00036 0.00004 0.00027
F22 -0.00013 0.00021 -0.00021
F23 0.00035 -0.00004 -0.00067
F24 -0.00405 -0.00364 -0.02231
F25 -0.00021 0.00021 -0.00063
F26 0.00062 -0.00480 0.00124
F27 -0.00006 0.00036 -0.00050
F28 -0.00184 0.00046 0.00917
F29 0.01475 -0.01088 0.01838
F30 0.00028 0.00000 -0.00032
F31 -0.00046 -0.00094 -0.00009
F32 -0.00037 -0.00034 -0.00018
V1 -0.00159 0.00837 0.00220
V2 0.00102 0.00304 -0.00230
V3 -0.00061 -0.03346 -0.00055
Dy1 0.00049 -0.00073 -0.00260
Dy2 0.00053 -0.00011 0.00232
Dy3 0.00064 0.00037 0.00042
Pb1 -0.00021 0.00093 0.00000
Pb2 -0.00029 -0.00035 0.00038

F3 moved by 0.00248 0.00320 0.01444; energy -82514.738403
F1 0.00032 0.00004 0.00022
F2 -0.00064 -0.00287 0.00574
F3 -0.17896 0.01482 -0.34689
F4 0.00212 0.00188 0.00539
F5 -0.00154 0.00130 0.00479
F6 0.00031 -0.00352 0.00039
F7 0.01353 -0.00454 0.02326
F8 -0.00085 0.00171 0.00103
F9 0.00000 -0.00147 0.00223
F10 0.00100 0.00024 0.00356
F11 0.02116 0.00585 -0.00628
F12 0.00072 -0.00164 0.00116
F13 0.00157 0.00076 0.00648
F14 -0.00106 0.00006 0.00294
F15 -0.00082 -0.00142 0.00106
F16 0.00363 0.00440 -0.00144
F17 0.00091 0.00014 0.00315
F18 0.00078 0.00074 0.00132
F19 -0.00103 0.00018 0.00338
F20 -0.00014 -0.00019 -0.00003
F21 -0.00044 -0.00105 0.00358
F22 -0.00037 0.00063 0.00193
F23 0.00090 0.00068 -0.00048
F24 0.00303 0.01903 0.02447
F25 -0.00002 0.00140 0.00491
F26 -0.00127 0.00046 -0.00247
F27 0.00068 0.00080 0.00261
F28 -0.00718 -0.00646 0.01131
F29 0.00481 -0.01726 -0.00444
F30 0.00062 -0.00107 0.00133
F31 0.00205 0.00002 -0.00177
F32 0.00017 -0.00008 0.00296
V1 -0.00341 -0.00028 0.00842
V2 -0.00025 -0.00056 -0.00702
V3 0.14535 -0.01671 0.30558
Dy1 -0.00451 0.00304 -0.01583
Dy2 0.00078 -0.00295 -0.00825
Dy3 -0.00025 0.00054 -0.01182
Pb1 0.00023 0.00017 -0.01259
Pb2 -0.00196 0.00327 -0.01386

F3 moved by -0.00248 -0.00320 -0.01444; energy -82514.738266
F1 -0.00062 -0.00029 -0.00130
F2 0.00088 0.00264 -0.00505
F3 0.19456 -0.01855 0.37239
F4 -0.00170 -0.00138 -0.00478
F5 0.00133 -0.00143 -0.00427
F6 -0.00063 0.00293 -0.00119
F7 -0.01323 0.00445 -0.02244
F8 0.00036 -0.00151 -0.00076
F9 -0.00015 -0.00011 -0.00202
F10 -0.00220 0.00010 -0.00461
F11 -0.02353 -0.00565 0.00724
F12 -0.00042 0.00147 -0.00056
F13 -0.00104 -0.00029 -0.00518
F14 0.00175 -0.00070 -0.00448
F15 -0.00027 0.00073 -0.00053
F16 -0.00235 -0.00424 0.00088
F17 -0.00166 -0.00036 -0.00418
F18 -0.00116 -0.00098 -0.00042
F19 0.00213 0.00015 -0.00460
F20 0.00005 -0.00015 0.00128
F21 0.00005 0.00104 -0.00368
F22 0.00014 -0.00028 -0.00236
F23 0.00025 -0.00015 -0.00094
F24 -0.00223 -0.01965 -0.02534
F25 0.00002 -0.00150 -0.00542
F26 0.00105 -0.00032 0.00223
F27 -0.00089 -0.00026 -0.00372
F28 0.00731 0.00614 -0.01072
F29 -0.00552 0.01761 0.00531
F30 -0.00019 0.00148 -0.00208
F31 -0.00208 -0.00065 0.00137
F32 -0.00093 -0.00064 -0.00332
V1 0.00185 0.00017 -0.00476
V2 0.00119 0.00183 0.00245
V3 -0.15888 0.02113 -0.33226
Dy1 0.00419 -0.00367 0.01393
Dy2 0.00044 0.00245 0.01213
Dy3 0.00147 0.00010 0.01295
Pb1 -0.00062 0.00183 0.01279
Pb2 0.00128 -0.00339 0.01604

F4 moved by 0.01500 0.00001 0.00000; energy -82514.740202
F1 0.00086 -0.00081 0.00139
F2 0.00523 0.00933 -0.00948
F3 0.00079 -0.00027 0.00219
F4 -0.12516 -0.04206 -0.07208
F5 0.05219 -0.00472 -0.01144
F6 0.00016 0.00084 0.00117
F7 0.00833 -0.00439 0.00164
F8 0.00302 -0.00394 0.00082
F9 0.00659 -0.01405 0.00806
F10 -0.00095 0.00026 -0.00024
F11 -0.00181 -0.00020 0.00076
F12 -0.00238 0.00220 -0.00031
F13 -0.00034 0.00030 -0.00511
F14 -0.00408 -0.00084 0.00080
F15 0.00504 0.00939 0.00082
F16 0.00073 0.00119 0.00092
F17 0.00008 0.00043 0.00041
F18 0.00282 0.00318 -0.00183
F19 0.00009 -0.00015 0.00074
F20 0.00041 0.00004 0.00046
F21 -0.00040 -0.00007 0.00093
F22 -0.00516 0.00741 0.00028
F23 -0.00041 -0.00015 0.00087
F24 0.00038 -0.00045 0.00055
F25 -0.00022 0.00021 0.00054
F26 0.00048 -0.00058 0.00095
F27 0.00009 0.00078 0.00054
F28 -0.00344 -0.00113 0.00555
F29 -0.00074 0.00066 0.00094
F30 0.00044 -0.00033 0.00050
F31 -0.00054 -0.00050 0.00043
F32 0.00006 0.00048 0.00021
V1 -0.00073 -0.00034 -0.00401
V2 -0.00672 -0.00386 0.00534
V3 0.00312 0.00159 -0.00765
Dy1 0.04486 0.03357 0.04336
Dy2 0.00048 -0.00059 -0.00359
Dy3 -0.00186 -0.00020 0.00519
Pb1 0.01905 0.00828 0.03214
Pb2 -0.00032 -0.00042 -0.00272

F4 moved by -0.01500 -0.00001 0.00000; energy -82514.740208
F1 -0.00112 0.00053 -0.00239
F2 -0.00499 -0.00941 0.01003
F3 -0.00073 0.00028 -0.00163
F4 0.12311 0.04085 0.07198
F5 -0.05284 0.00420 0.01150
F6 -0.00046 -0.00136 -0.00190
F7 -0.00757 0.00415 -0.00001
F8 -0.00348 0.00408 -0.00052
F9 -0.00667 0.01262 -0.00792
F10 -0.00024 0.00008 -0.00079
F11 -0.00011 0.00054 -0.00028
F12 0.00267 -0.00244 0.00086
F13 0.00088 0.00018 0.00639
F14 0.00471 0.00024 -0.00223
F15 -0.00598 -0.00983 -0.00027
F16 0.00057 -0.00097 -0.00141
F17 -0.00079 -0.00065 -0.00137
F18 -0.00311 -0.00338 0.00271
F19 0.00101 0.00047 -0.00193
F20 -0.00049 -0.00039 0.00073
F21 -0.00001 0.00006 -0.00098
F22 0.00499 -0.00696 -0.00058
F23 0.00151 0.00067 -0.00223
F24 0.00043 0.00071 -0.00051
F25 0.00020 -0.00031 -0.00112
F26 -0.00066 0.00060 -0.00112
F27 -0.00029 -0.00023 -0.00161
F28 0.00327 0.00061 -0.00479
F29 -0.00007 -0.00048 -0.00047
F30 0.00000 0.00073 -0.00122
F31 0.00049 -0.00015 -0.00082
F32 -0.00082 -0.00120 -0.00057
V1 -0.00088 0.00030 0.00736
V2 0.00746 0.00502 -0.00976
V3 -0.00143 -0.00157 0.00516
Dy1 -0.04196 -0.03182 -0.04247
Dy2 0.00073 0.00010 0.00733
Dy3 0.00309 0.00081 -0.00409
Pb1 -0.02008 -0.00684 -0.03382
Pb2 -0.00034 0.00025 0.00478

F4 moved by 0.00285 0.01473 0.00000; energy -82514.740509
F1 0.00079 -0.00076 0.00117
F2 0.00753 0.01111 -0.00819
F3 0.00084 -0.00031 0.00225
F4 -0.06493 -0.07303 -0.05301
F5 0.01640 -0.00818 -0.00595
F6 0.00011 0.00057 0.00083
F7 0.00681 -0.00516 0.00714
F8 -0.00296 0.00389 -0.00216
F9 -0.00444 -0.00285 -0.00783
F10 -0.00071 0.00088 -0.00045
F11 -0.00176 -0.00036 0.00104
F12 -0.00435 0.01354 0.00483
F13 -0.00035 0.00176 -0.00344
F14 -0.00337 -0.00198 0.00340
F15 0.00299 0.00694 0.00054
F16 0.00072 0.00105 0.00076
F17 -0.00015 -0.00055 0.00009
F18 0.00491 0.00639 -0.00302
F19 0.00029 0.00037 -0.00004
F20 -0.00009 0.00074 -0.00003
F21 -0.00038 -0.00004 0.00084
F22 -0.00398 0.01986 0.01041
F23 -0.00031 -0.00013 0.00067
F24 0.00076 -0.00110 0.00021
F25 -0.00030 0.00042 0.00047
F26 0.00037 -0.00049 0.00074
F27 0.00012 0.00116 0.00089
F28 -0.00239 -0.00115 0.00447
F29 -0.00059 0.00067 0.00097
F30 0.00043 -0.00056 0.00044
F31 -0.00043 -0.00047 0.00031
F32 0.00072 0.00077 0.00094
V1 -0.00078 -0.00023 -0.00304
V2 -0.00111 -0.01684 0.00412
V3 0.00103 0.00267 -0.00859
Dy1 0.03641 0.03098 0.02873
Dy2 0.00102 -0.00021 -0.00387
Dy3 0.00225 -0.00940 0.00434
Pb1 0.00960 0.02100 0.02083
Pb2 -0.00071 -0.00092 -0.00180

F4 moved by -0.00285 -0.01473 0.00000; energy -82514.740505
F1 -0.00105 0.00048 -0.00218
F2 -0.00709 -0.01114 0.00878
F3 -0.00078 0.00032 -0.00169
F4 0.06364 0.07290 0.05288
F5 -0.01685 0.00820 0.00655
F6 -0.00041 -0.00110 -0.00157
F7 -0.00602 0.00492 -0.00560
F8 0.00244 -0.00360 0.00242
F9 0.00426 0.00118 0.00799
F10 -0.00050 -0.00055 -0.00059
F11 -0.00015 0.00071 -0.00056
F12 0.00459 -0.01346 -0.00408
F13 0.00089 -0.00127 0.00473
F14 0.00405 0.00140 -0.00482
F15 -0.00409 -0.00763 -0.00002
F16 0.00058 -0.00084 -0.00124
F17 -0.00057 0.00034 -0.00104
F18 -0.00533 -0.00676 0.00401
F19 0.00081 -0.00005 -0.00117
F20 -0.00001 -0.00107 0.00124
F21 -0.00002 0.00002 -0.00090
F22 0.00379 -0.02001 -0.01121
F23 0.00141 0.00064 -0.00203
F24 0.00005 0.00138 -0.00017
F25 0.00028 -0.00053 -0.00105
F26 -0.00054 0.00050 -0.00092
F27 -0.00032 -0.00061 -0.00199
F28 0.00227 0.00064 -0.00376
F29 -0.00021 -0.00050 -0.00051
F30 0.00001 0.00096 -0.00116
F31 0.00038 -0.00018 -0.00069
F32 -0.00148 -0.00146 -0.00129
V1 -0.00083 0.00021 0.00640
V2 0.00212 0.01794 -0.00862
V3 0.00065 -0.00267 0.00614
Dy1 -0.03485 -0.03088 -0.02922
Dy2 0.00018 -0.00030 0.00763
Dy3 -0.00111 0.01010 -0.00320
Pb1 -0.01022 -0.01892 -0.02135
Pb2 0.00006 0.00076 0.00389

F4 moved by 0.00248 0.00320 0.01444; energy -82514.739852
F1 0.00253 -0.00191 0.00447
F2 0.00326 0.00822 -0.01613
F3 0.00211 -0.00059 0.00582
F4 -0.09769 -0.05897 -0.14718
F5 0.02138 -0.00724 -0.02027
F6 0.00067 0.00246 0.00352
F7 0.00364 -0.00465 0.01435
F8 0.00303 -0.00391 -0.00059
F9 0.01095 -0.02018 0.00618
F10 -0.00093 0.00027 0.00066
F11 -0.00296 -0.00105 0.00252
F12 -0.00385 0.01194 0.00214
F13 -0.00240 0.00001 -0.01337
F14 -0.00893 0.00137 0.01491
F15 0.00445 0.01042 0.00041
F16 0.00086 0.00284 0.00270
F17 0.00078 0.00057 0.00170
F18 0.00109 0.00080 -0.00182
F19 -0.00035 -0.00016 0.00198
F20 0.00019 0.00033 0.00029
F21 -0.00074 -0.00022 0.00254
F22 -0.00560 0.02174 0.00437
F23 -0.00207 -0.00090 0.00347
F24 0.00048 -0.00090 0.00153
F25 -0.00076 0.00099 0.00175
F26 0.00141 -0.00157 0.00260
F27 0.00046 0.00189 0.00212
F28 -0.00310 -0.00048 0.00855
F29 -0.00087 0.00212 0.00232
F30 0.00077 -0.00158 0.00213
F31 -0.00137 -0.00080 0.00142
F32 0.00047 0.00186 0.00013
V1 -0.00061 -0.00057 -0.01299
V2 -0.00178 -0.00791 0.01329
V3 0.00202 0.00267 -0.02208
Dy1 0.03730 0.02504 0.04848
Dy2 0.00174 -0.00230 -0.01345
Dy3 0.00082 -0.00243 0.00875
Pb1 0.03464 0.02358 0.09120
Pb2 -0.00102 -0.00074 -0.00839

F4 moved by -0.00248 -0.00320 -0.01444; energy -82514.739805
F1 -0.00280 0.00163 -0.00549
F2 -0.00314 -0.00855 0.01679
F3 -0.00206 0.00060 -0.00526
F4 0.09989 0.06001 0.15467
F5 -0.02198 0.00724 0.02125
F6 -0.00097 -0.00299 -0.00426
F7 -0.00303 0.00443 -0.01273
F8 -0.00352 0.00412 0.00083
F9 -0.01123 0.01897 -0.00594
F10 -0.00026 0.00007 -0.00167
F11 0.00104 0.00138 -0.00204
F12 0.00410 -0.01196 -0.00154
F13 0.00295 0.00048 0.01468
F14 0.00989 -0.00198 -0.01672
F15 -0.00546 -0.01093 0.00015
F16 0.00044 -0.00263 -0.00319
F17 -0.00148 -0.00081 -0.00255
F18 -0.00136 -0.00093 0.00267
F19 0.00145 0.00048 -0.00317
F20 -0.00027 -0.00067 0.00087
F21 0.00034 0.00021 -0.00260
F22 0.00551 -0.02184 -0.00476
F23 0.00318 0.00142 -0.00484
F24 0.00033 0.00115 -0.00150
F25 0.00075 -0.00111 -0.00234
F26 -0.00159 0.00160 -0.00278
F27 -0.00067 -0.00136 -0.00320
F28 0.00298 0.00000 -0.00772
F29 0.00006 -0.00193 -0.00187
F30 -0.00033 0.00200 -0.00287
F31 0.00133 0.00016 -0.00181
F32 -0.00118 -0.00254 -0.00044
V1 -0.00100 0.00053 0.01638
V2 0.00258 0.00895 -0.01766
V3 -0.00028 -0.00264 0.01961
Dy1 -0.03424 -0.02375 -0.04868
Dy2 -0.00058 0.00185 0.01729
Dy3 0.00038 0.00312 -0.00776
Pb1 -0.04013 -0.02425 -0.10026
Pb2 0.00037 0.00057 0.01047

F5 moved by 0.01500 0.00001 0.00000; energy -82514.739976
F1 -0.00081 0.00038 -0.00201
F2 -0.00075 -0.00828 0.00596
F3 -0.00050 0.00017 -0.00117
F4 0.05287 0.00723 0.01260
F5 -0.15551 0.00626 0.09686
F6 -0.00036 -0.00115 -0.00163
F7 -0.00151 0.00052 -0.00010
F8 -0.00088 0.00810 -0.00527
F9 -0.00044 0.01278 -0.00357
F10 -0.00013 -0.00012 -0.00082
F11 -0.00034 0.00046 -0.00024
F12 0.00224 -0.00147 0.00082
F13 0.00053 0.00147 0.00514
F14 0.00314 -0.00022 0.00542
F15 -0.00241 -0.00219 0.00055
F16 0.00059 -0.00071 -0.00115
F17 -0.00051 -0.00061 -0.00278
F18 -0.00162 -0.00213 0.00231
F19 0.00096 0.00027 -0.00184
F20 -0.00061 -0.00005 0.00010
F21 -0.00006 0.00001 -0.00074
F22 0.00677 -0.00544 -0.00063
F23 0.00122 0.00053 -0.00192
F24 0.00052 0.00035 -0.00035
F25 0.00000 -0.00009 -0.00104
F26 -0.00057 0.00050 -0.00095
F27 -0.00036 0.00017 -0.00143
F28 0.00316 0.00156 -0.00384
F29 -0.00020 -0.00029 -0.00032
F30 0.00002 0.00026 -0.00070
F31 0.00042 -0.00017 -0.00072
F32 -0.00485 -0.00303 -0.00128
V1 -0.00092 0.00016 0.00635
V2 0.00632 -0.00158 -0.00584
V3 -0.00059 -0.00092 0.00321
Dy1 -0.00046 -0.00803 -0.01127
Dy2 0.00283 -0.00141 0.00396
Dy3 0.00336 0.00059 -0.00460
Pb1 0.09020 -0.00436 -0.09116
Pb2 -0.00076 0.00057 0.00411

F5 moved by -0.01500 -0.00001 0.00000; energy -82514.740006
F1 0.00053 -0.00065 0.00098
F2 0.00103 0.00802 -0.00524
F3 0.00054 -0.00015 0.00170
F4 -0.05216 -0.00629 -0.01141
F5 0.14987 -0.00682 -0.09090
F6 0.00006 0.00062 0.00088
F7 0.00212 -0.00070 0.00151
F8 0.00044 -0.00792 0.00558
F9 0.00019 -0.01413 0.00378
F10 -0.00106 0.00046 -0.00021
F11 -0.00157 -0.00012 0.00070
F12 -0.00194 0.00128 -0.00022
F13 0.00003 -0.00095 -0.00382
F14 -0.00258 -0.00042 -0.00703
F15 0.00136 0.00154 -0.00002
F16 0.00070 0.00091 0.00065
F17 -0.00021 0.00040 0.00177
F18 0.00129 0.00191 -0.00140
F19 0.00014 0.00006 0.00063
F20 0.00052 -0.00029 0.00110
F21 -0.00034 -0.00002 0.00068
F22 -0.00688 0.00557 0.00020
F23 -0.00010 -0.00001 0.00054
F24 0.00028 -0.00006 0.00039
F25 -0.00001 -0.00003 0.00046
F26 0.00038 -0.00047 0.00077
F27 0.00015 0.00037 0.00033
F28 -0.00327 -0.00205 0.00453
F29 -0.00060 0.00046 0.00077
F30 0.00042 0.00015 -0.00004
F31 -0.00046 -0.00048 0.00033
F32 0.00402 0.00233 0.00100
V1 -0.00069 -0.00019 -0.00292
V2 -0.00544 0.00274 0.00137
V3 0.00231 0.00090 -0.00558
Dy1 -0.00026 0.00783 0.00976
Dy2 -0.00165 0.00094 -0.00014
Dy3 -0.00219 0.00010 0.00565
Pb1 -0.08509 0.00599 0.08492
Pb2 0.00012 -0.00074 -0.00199

F5 moved by 0.00285 0.01473 0.00000; energy -82514.740674
F1 0.00035 -0.00045 0.00031
F2 -0.00198 0.01216 -0.00331
F3 0.00038 -0.00016 0.00136
F4 0.00581 -0.00588 -0.00244
F5 -0.02198 -0.05837 -0.00007
F6 -0.00006 0.00002 0.00007
F7 0.00254 -0.00123 0.00446
F8 0.00117 0.00535 -0.00687
F9 0.00611 0.00782 -0.00897
F10 -0.00051 0.00101 -0.00115
F11 -0.00159 -0.00027 0.00072
F12 -0.00359 0.00543 0.00048
F13 0.00066 0.00677 -0.00305
F14 0.00147 -0.00207 -0.00089
F15 0.00218 0.00367 0.00030
F16 0.00069 0.00059 0.00024
F17 -0.00056 -0.00159 0.00037
F18 0.00082 0.00222 -0.00153
F19 0.00052 0.00090 -0.00081
F20 -0.00020 0.00041 -0.00079
F21 -0.00031 0.00003 0.00037
F22 -0.00342 0.00407 0.00075
F23 0.00018 0.00007 -0.00007
F24 0.00058 -0.00091 -0.00007
F25 -0.00022 0.00037 0.00041
F26 0.00007 -0.00020 0.00022
F27 0.00035 0.00094 0.00019
F28 -0.00333 -0.00210 0.00566
F29 -0.00058 0.00065 0.00066
F30 0.00037 -0.00033 -0.00022
F31 -0.00016 -0.00038 -0.00001
F32 0.00136 0.00633 0.01015
V1 -0.00081 -0.00011 -0.00030
V2 0.00037 -0.01040 0.00563
V3 0.00194 0.00199 -0.00536
Dy1 -0.00927 0.02255 0.01554
Dy2 -0.00049 0.00165 -0.00143
Dy3 -0.00077 -0.01310 0.00303
Pb1 0.02217 0.01414 -0.01369
Pb2 -0.00023 -0.00150 0.00013

F5 moved by -0.00285 -0.01473 0.00000; energy -82514.740675
F1 -0.00062 0.00017 -0.00133
F2 0.00211 -0.01211 0.00397
F3 -0.00034 0.00018 -0.00081
F4 -0.00540 0.00624 0.00300
F5 0.02312 0.05821 -0.00074
F6 -0.00025 -0.00055 -0.00081
F7 -0.00191 0.00106 -0.00298
F8 -0.00173 -0.00515 0.00727
F9 -0.00603 -0.00924 0.00893
F10 -0.00068 -0.00067 0.00012
F11 -0.00032 0.00061 -0.00024
F12 0.00390 -0.00561 0.00012
F13 -0.00013 -0.00653 0.00443
F14 -0.00075 0.00146 -0.00058
F15 -0.00328 -0.00437 0.00024
F16 0.00061 -0.00038 -0.00073
F17 -0.00016 0.00140 -0.00135
F18 -0.00115 -0.00244 0.00246
F19 0.00058 -0.00058 -0.00040
F20 0.00011 -0.00075 0.00201
F21 -0.00009 -0.00004 -0.00043
F22 0.00316 -0.00368 -0.00118
F23 0.00094 0.00044 -0.00129
F24 0.00022 0.00120 0.00011
F25 0.00021 -0.00048 -0.00100
F26 -0.00025 0.00022 -0.00039
F27 -0.00055 -0.00039 -0.00128
F28 0.00320 0.00159 -0.00491
F29 -0.00022 -0.00048 -0.00020
F30 0.00007 0.00073 -0.00051
F31 0.00011 -0.00027 -0.00037
F32 -0.00209 -0.00709 -0.01069
V1 -0.00080 0.00009 0.00368
V2 0.00055 0.01156 -0.01020
V3 -0.00023 -0.00201 0.00293
Dy1 0.00819 -0.02260 -0.01649
Dy2 0.00167 -0.00214 0.00521
Dy3 0.00199 0.01375 -0.00189
Pb1 -0.02333 -0.01256 0.01440
Pb2 -0.00042 0.00133 0.00196

F5 moved by 0.00248 0.00320 0.01444; energy -82514.740365
F1 0.00192 -0.00157 0.00361
F2 0.00151 0.00770 -0.01193
F3 0.00179 -0.00035 0.00465
F4 -0.00315 -0.00429 -0.01690
F5 0.06556 -0.02964 -0.11180
F6 0.00042 0.00179 0.00267
F7 0.00610 -0.00004 0.01259
F8 -0.00169 -0.01151 0.00641
F9 -0.00110 -0.01346 -0.00202
F10 -0.00133 0.00053 -0.00041
F11 -0.00239 -0.00069 0.00189
F12 -0.00469 0.00466 -0.00055
F13 -0.00167 0.00072 -0.01115
F14 0.00816 -0.00090 0.00240
F15 0.00185 0.00282 -0.00045
F16 0.00080 0.00222 0.00208
F17 0.00108 -0.00042 0.00551
F18 0.00048 -0.00086 -0.00020
F19 0.00008 0.00054 0.00097
F20 0.00044 -0.00011 0.00106
F21 -0.00064 -0.00010 0.00189
F22 -0.00496 0.00567 -0.00216
F23 -0.00140 -0.00060 0.00270
F24 0.00052 -0.00059 0.00108
F25 -0.00048 0.00084 0.00181
F26 0.00115 -0.00129 0.00212
F27 0.00075 0.00161 0.00112
F28 -0.00420 -0.00265 0.00744
F29 -0.00062 0.00162 0.00204
F30 0.00079 -0.00107 0.00097
F31 -0.00116 -0.00074 0.00114
F32 0.00350 0.01278 0.01153
V1 -0.00055 -0.00017 -0.01029
V2 -0.00221 0.00345 0.00805
V3 0.00030 0.00206 -0.01625
Dy1 -0.00612 0.01809 0.03129
Dy2 -0.00297 0.00084 -0.00901
Dy3 -0.00366 -0.00548 0.01130
Pb1 -0.05227 0.01045 0.07066
Pb2 0.00006 -0.00179 -0.00585

F5 moved by -0.00248 -0.00320 -0.01444; energy -82514.740359
F1 -0.00218 0.00129 -0.00461
F2 -0.00125 -0.00799 0.01253
F3 -0.00173 0.00036 -0.00407
F4 0.00349 0.00464 0.01726
F5 -0.06745 0.02836 0.11256
F6 -0.00072 -0.00231 -0.00340
F7 -0.00534 -0.00008 -0.01080
F8 0.00109 0.01151 -0.00603
F9 0.00092 0.01183 0.00237
F10 0.00014 -0.00019 -0.00059
F11 0.00047 0.00102 -0.00141
F12 0.00486 -0.00471 0.00114
F13 0.00220 -0.00020 0.01237
F14 -0.00776 0.00030 -0.00400
F15 -0.00288 -0.00345 0.00096
F16 0.00050 -0.00200 -0.00256
F17 -0.00183 0.00024 -0.00658
F18 -0.00079 0.00067 0.00106
F19 0.00100 -0.00022 -0.00214
F20 -0.00053 -0.00023 0.00010
F21 0.00024 0.00009 -0.00194
F22 0.00475 -0.00534 0.00180
F23 0.00250 0.00111 -0.00406
F24 0.00030 0.00085 -0.00104
F25 0.00047 -0.00096 -0.00239
F26 -0.00132 0.00131 -0.00229
F27 -0.00096 -0.00108 -0.00219
F28 0.00407 0.00213 -0.00668
F29 -0.00018 -0.00142 -0.00157
F30 -0.00036 0.00149 -0.00169
F31 0.00111 0.00010 -0.00152
F32 -0.00427 -0.01386 -0.01222
V1 -0.00106 0.00013 0.01364
V2 0.00307 -0.00236 -0.01233
V3 0.00137 -0.00203 0.01370
Dy1 0.00451 -0.01692 -0.03137
Dy2 0.00419 -0.00133 0.01277
Dy3 0.00489 0.00618 -0.01031
Pb1 0.05520 -0.00846 -0.07234
Pb2 -0.00072 0.00163 0.00789

F6 moved by 0.01500 0.00001 0.00000; energy -82514.740501
F1 -0.00239 -0.00702 -0.00390
F2 0.00005 -0.00054 0.00141
F3 0.00031 0.00003 0.00070
F4 0.00053 0.00046 0.00108
F5 -0.00032 0.00008 0.00088
F6 -0.08462 -0.01729 -0.02260
F7 0.00076 -0.00021 0.00158
F8 -0.00023 0.00007 0.00038
F9 -0.00005 -0.00115 0.00044
F10 -0.00039 0.00049 0.00063
F11 -0.00073 0.00018 0.00022
F12 0.00009 -0.00001 0.00060
F13 0.00061 0.00038 0.00217
F14 -0.00002 -0.00059 -0.00021
F15 -0.00056 -0.00031 0.00060
F16 0.00476 0.00604 0.00286
F17 -0.00016 -0.00015 -0.00103
F18 -0.00025 -0.00016 0.00070
F19 -0.00098 -0.00209 -0.00487
F20 0.00015 -0.00015 0.00169
F21 0.00677 0.00480 -0.00073
F22 -0.00021 0.00035 0.00023
F23 0.01373 0.02250 -0.00042
F24 0.00045 -0.00006 0.00028
F25 -0.00151 0.00218 -0.00089
F26 0.00124 0.00663 0.01508
F27 0.00102 0.00194 0.00038
F28 -0.00032 -0.00029 0.00113
F29 -0.00032 0.00039 0.00047
F30 0.01415 -0.00792 0.00895
F31 0.00341 -0.01360 -0.01869
F32 -0.00022 0.00000 0.00021
V1 0.02252 -0.01663 -0.00425
V2 0.00032 0.00062 -0.00512
V3 0.00011 -0.00001 -0.00283
Dy1 -0.00035 -0.00027 -0.00339
Dy2 -0.00237 0.00080 0.00639
Dy3 -0.00023 -0.00008 -0.00240
Pb1 0.00018 0.00086 -0.00143
Pb2 0.02510 0.01979 0.02374

F6 moved by -0.01500 -0.00001 0.00000; energy -82514.740508
F1 0.00198 0.00682 0.00280
F2 0.00018 0.00029 -0.00066
F3 -0.00026 -0.00001 -0.00017
F4 -0.00010 0.00005 -0.00042
F5 0.00010 -0.00020 -0.00031
F6 0.08378 0.01574 0.02047
F7 -0.00012 0.00005 -0.00006
F8 -0.00026 0.00014 -0.00011
F9 -0.00011 -0.00046 -0.00021
F10 -0.00078 -0.00013 -0.00163
F11 -0.00118 0.00017 0.00026
F12 0.00021 -0.00016 0.00001
F13 -0.00006 0.00010 -0.00081
F14 0.00069 -0.00004 -0.00129
F15 -0.00053 -0.00038 -0.00006
F16 -0.00358 -0.00562 -0.00324
F17 -0.00056 -0.00007 0.00003
F18 -0.00010 -0.00006 0.00021
F19 0.00207 0.00241 0.00372
F20 -0.00024 -0.00019 -0.00047
F21 -0.00703 -0.00460 0.00063
F22 -0.00003 0.00001 -0.00063
F23 -0.01273 -0.02249 -0.00107
F24 0.00035 0.00035 -0.00024
F25 0.00147 -0.00223 0.00029
F26 -0.00132 -0.00668 -0.01549
F27 -0.00122 -0.00140 -0.00146
F28 0.00022 -0.00020 -0.00042
F29 -0.00049 -0.00020 0.00000
F30 -0.01331 0.00806 -0.00929
F31 -0.00344 0.01276 0.01792
F32 -0.00053 -0.00070 -0.00054
V1 -0.02419 0.01708 0.00823
V2 0.00060 0.00061 0.00054
V3 0.00157 -0.00005 0.00039
Dy1 -0.00007 -0.00032 0.00134
Dy2 0.00361 -0.00123 -0.00250
Dy3 0.00143 0.00071 0.00339
Pb1 -0.00056 0.00113 0.00149
Pb2 -0.02544 -0.01899 -0.02063

F6 moved by 0.00285 0.01473 0.00000; energy -82514.740099
F1 -0.01849 0.02781 -0.01476
F2 -0.00042 -0.00207 0.00453
F3 -0.00076 0.00175 -0.00319
F4 0.00135 0.00091 0.00292
F5 -0.00102 0.00042 0.00252
F6 -0.03286 -0.13335 -0.09008
F7 0.00162 -0.00027 0.00319
F8 -0.00015 -0.00014 0.00108
F9 0.00034 -0.00317 0.00181
F10 0.00163 0.00059 0.00292
F11 -0.00114 0.00021 0.00033
F12 -0.00015 0.00036 0.00148
F13 0.00175 0.00088 0.00688
F14 0.00017 -0.00086 -0.00040
F15 -0.00061 -0.00015 0.00162
F16 0.00242 0.02621 0.01030
F17 -0.00072 -0.00059 -0.00266
F18 -0.00056 -0.00037 0.00143
F19 -0.00861 0.00447 0.01750
F20 0.00048 -0.00009 0.00541
F21 0.01008 0.00855 -0.00306
F22 -0.00087 0.00152 0.00120
F23 0.02923 0.02983 -0.00825
F24 0.00048 -0.00065 0.00076
F25 -0.00509 0.01542 0.00107
F26 0.00725 -0.00340 0.01526
F27 0.00195 0.00653 0.00053
F28 -0.00074 -0.00006 0.00287
F29 -0.00131 0.00382 0.00181
F30 0.00590 -0.01581 0.00024
F31 -0.01147 -0.00297 0.00860
F32 0.00026 0.00204 0.00107
V1 0.00375 0.03246 0.03828
V2 0.00014 0.00069 -0.01421
V3 0.00207 -0.00409 -0.00215
Dy1 -0.00063 -0.00029 -0.00961
Dy2 0.00455 -0.00717 0.02068
Dy3 0.00067 -0.00242 -0.01361
Pb1 0.00006 0.00070 -0.00420
Pb2 0.00946 0.01285 0.00994

F6 moved by -0.00285 -0.01473 0.00000; energy -82514.740085
F1 0.01866 -0.02880 0.01392
F2 0.00066 0.00183 -0.00382
F3 0.00080 -0.00173 0.00370
F4 -0.00093 -0.00041 -0.00228
F5 0.00080 -0.00054 -0.00199
F6 0.03154 0.13772 0.09258
F7 -0.00101 0.00012 -0.00172
F8 -0.00034 0.00036 -0.00083
F9 -0.00050 0.00157 -0.00160
F10 -0.00282 -0.00026 -0.00397
F11 -0.00077 0.00013 0.00014
F12 0.00045 -0.00053 -0.00088
F13 -0.00122 -0.00040 -0.00558
F14 0.00050 0.00025 -0.00111
F15 -0.00048 -0.00054 -0.00110
F16 -0.00124 -0.02653 -0.01082
F17 0.00000 0.00043 0.00164
F18 0.00021 0.00015 -0.00053
F19 0.00950 -0.00429 -0.01858
F20 -0.00057 -0.00026 -0.00423
F21 -0.01017 -0.00848 0.00287
F22 0.00063 -0.00116 -0.00162
F23 -0.02910 -0.03028 0.00688
F24 0.00033 0.00093 -0.00073
F25 0.00503 -0.01532 -0.00158
F26 -0.00743 0.00378 -0.01541
F27 -0.00218 -0.00603 -0.00160
F28 0.00066 -0.00042 -0.00221
F29 0.00051 -0.00365 -0.00136
F30 -0.00563 0.01620 -0.00116
F31 0.01149 0.00268 -0.00884
F32 -0.00101 -0.00274 -0.00140
V1 -0.00540 -0.03785 -0.04036
V2 0.00078 0.00053 0.00974
V3 -0.00038 0.00411 -0.00022
Dy1 0.00022 -0.00030 0.00769
Dy2 -0.00334 0.00645 -0.01707
Dy3 0.00055 0.00308 0.01469
Pb1 -0.00044 0.00128 0.00437
Pb2 -0.00836 -0.01098 -0.00558

F6 moved by 0.00248 0.00320 0.01444; energy -82514.739771
F1 -0.01182 0.00930 -0.02079
F2 -0.00069 -0.00283 0.00630
F3 0.00059 0.00020 0.00034
F4 0.00198 0.00131 0.00441
F5 -0.00155 0.00072 0.00393
F6 -0.03939 -0.11535 -0.15575
F7 0.00269 -0.00073 0.00528
F8 -0.00018 -0.00013 0.00155
F9 0.00035 -0.00313 0.00264
F10 0.00225 0.00144 0.00321
F11 -0.00132 -0.00003 0.00075
F12 -0.00026 0.00047 0.00201
F13 0.00234 0.00113 0.00951
F14 0.00000 -0.00113 0.00048
F15 -0.00061 -0.00011 0.00218
F16 0.00273 0.02512 0.01481
F17 -0.00075 -0.00201 -0.00017
F18 -0.00068 -0.00044 0.00187
F19 -0.01172 0.01256 0.02675
F20 0.00067 -0.00004 0.00723
F21 0.00725 0.00601 -0.00734
F22 -0.00090 0.00151 0.00183
F23 0.02140 0.01842 -0.01841
F24 0.00042 -0.00033 0.00142
F25 -0.00408 0.01230 -0.00154
F26 0.01465 0.01151 0.03024
F27 0.00159 0.00607 0.00020
F28 -0.00168 -0.00048 0.00456
F29 -0.00118 0.00339 0.00216
F30 0.01680 -0.01640 0.00521
F31 -0.01929 0.01229 0.01671
F32 0.00015 0.00168 0.00163
V1 0.00187 0.01046 0.06584
V2 0.00000 0.00056 -0.01921
V3 0.00093 -0.00231 -0.00824
Dy1 -0.00098 -0.00024 -0.01425
Dy2 0.00268 -0.00061 0.02003
Dy3 0.00090 -0.00330 -0.01782
Pb1 -0.00007 0.00144 -0.00898
Pb2 0.01488 0.01178 0.02945

F6 moved by -0.00248 -0.00320 -0.01444; energy -82514.739768
F1 0.01147 -0.00926 0.01992
F2 0.00092 0.00258 -0.00558
F3 -0.00050 -0.00021 0.00030
F4 -0.00156 -0.00081 -0.00377
F5 0.00132 -0.00084 -0.00339
F6 0.03698 0.11876 0.15772
F7 -0.00206 0.00057 -0.00377
F8 -0.00033 0.00036 -0.00129
F9 -0.00050 0.00151 -0.00242
F10 -0.00342 -0.00107 -0.00426
F11 -0.00059 0.00037 -0.00026
F12 0.00056 -0.00065 -0.00141
F13 -0.00180 -0.00065 -0.00820
F14 0.00069 0.00050 -0.00202
F15 -0.00048 -0.00060 -0.00166
F16 -0.00154 -0.02530 -0.01583
F17 0.00000 0.00180 -0.00087
F18 0.00033 0.00023 -0.00097
F19 0.01230 -0.01187 -0.02714
F20 -0.00077 -0.00030 -0.00606
F21 -0.00755 -0.00604 0.00704
F22 0.00066 -0.00114 -0.00225
F23 -0.02036 -0.01787 0.01740
F24 0.00039 0.00063 -0.00137
F25 0.00402 -0.01230 0.00090
F26 -0.01563 -0.01191 -0.03186
F27 -0.00183 -0.00553 -0.00133
F28 0.00158 -0.00002 -0.00388
F29 0.00040 -0.00326 -0.00171
F30 -0.01600 0.01654 -0.00596
F31 0.01998 -0.01321 -0.01744
F32 -0.00090 -0.00238 -0.00198
V1 -0.00353 -0.01682 -0.06682
V2 0.00092 0.00066 0.01475
V3 0.00071 0.00235 0.00568
Dy1 0.00056 -0.00034 0.01229
Dy2 -0.00143 0.00008 -0.01610
Dy3 0.00034 0.00391 0.01884
Pb1 -0.00031 0.00056 0.00915
Pb2 -0.01303 -0.00896 -0.02437

F7 moved by 0.01500 0.00001 0.00000; energy -82514.740288
F1 0.00107 -0.00091 0.00188
F2 -0.00299 -0.00694 0.00862
F3 0.01144 -0.00025 0.01221
F4 0.00809 0.00519 0.00123
F5 -0.00190 0.00253 0.00594
F6 0.00029 0.00098 0.00173
F7 -0.11312 0.01688 -0.05679
F8 0.00110 0.00883 0.00080
F9 -0.00027 -0.00141 0.00139
F10 0.00026 0.00018 0.00189
F11 -0.00773 0.00148 -0.00729
F12 0.00415 -0.00053 -0.00274
F13 -0.00043 0.00003 -0.00011
F14 -0.00028 0.00001 0.00138
F15 -0.00344 -0.00713 -0.00052
F16 0.00085 0.00180 0.00111
F17 0.00043 0.00003 0.00190
F18 -0.00166 -0.00122 0.00011
F19 -0.00030 0.00037 0.00166
F20 -0.00095 -0.00042 -0.00461
F21 -0.00048 -0.00024 0.00176
F22 -0.00038 0.00070 0.00062
F23 -0.00057 -0.00017 0.00131
F24 0.01070 -0.01565 0.00905
F25 -0.00015 0.00014 0.00121
F26 0.00044 -0.00093 0.00104
F27 0.00022 0.00030 0.00118
F28 0.05060 0.00854 -0.00590
F29 -0.00323 0.00905 0.00749
F30 0.00040 -0.00006 0.00085
F31 -0.00039 -0.00043 0.00030
F32 -0.00007 -0.00010 0.00150
V1 -0.00107 -0.00063 -0.00461
V2 0.00874 0.00017 0.00627
V3 0.00809 -0.00624 0.00196
Dy1 0.03029 -0.01508 0.03069
Dy2 0.00013 -0.00035 -0.00490
Dy3 0.00145 0.00199 -0.00575
Pb1 0.00132 -0.00029 -0.00764
Pb2 -0.00062 -0.00018 -0.00619

F7 moved by -0.01500 -0.00001 0.00000; energy -82514.740270
F1 -0.00136 0.00064 -0.00293
F2 0.00332 0.00688 -0.00812
F3 -0.01121 0.00028 -0.01179
F4 -0.00780 -0.00480 -0.00073
F5 0.00172 -0.00269 -0.00540
F6 -0.00060 -0.00152 -0.00249
F7 0.11542 -0.01804 0.05893
F8 -0.00162 -0.00878 -0.00057
F9 0.00012 -0.00019 -0.00118
F10 -0.00146 0.00017 -0.00295
F11 0.00582 -0.00108 0.00750
F12 -0.00393 0.00049 0.00337
F13 0.00098 0.00045 0.00147
F14 0.00097 -0.00064 -0.00292
F15 0.00242 0.00644 0.00109
F16 0.00045 -0.00161 -0.00161
F17 -0.00116 -0.00024 -0.00291
F18 0.00135 0.00104 0.00080
F19 0.00141 -0.00004 -0.00289
F20 0.00086 0.00009 0.00587
F21 0.00009 0.00023 -0.00184
F22 0.00015 -0.00035 -0.00104
F23 0.00169 0.00069 -0.00271
F24 -0.00985 0.01561 -0.00878
F25 0.00014 -0.00026 -0.00181
F26 -0.00063 0.00096 -0.00123
F27 -0.00043 0.00024 -0.00229
F28 -0.05004 -0.00877 0.00723
F29 0.00221 -0.00894 -0.00721
F30 0.00004 0.00047 -0.00160
F31 0.00036 -0.00021 -0.00070
F32 -0.00068 -0.00061 -0.00185
V1 -0.00054 0.00060 0.00808
V2 -0.00789 0.00099 -0.01091
V3 -0.00560 0.00593 -0.00251
Dy1 -0.03377 0.01586 -0.03515
Dy2 0.00107 -0.00012 0.00878
Dy3 -0.00027 -0.00139 0.00688
Pb1 -0.00169 0.00230 0.00778
Pb2 -0.00003 0.00001 0.00837

F7 moved by 0.00285 0.01473 0.00000; energy -82514.740673
F1 -0.00031 0.00003 -0.00081
F2 0.00003 0.00050 -0.00028
F3 -0.00069 0.00260 -0.00220
F4 -0.00247 -0.00301 -0.00245
F5 0.00014 -0.00082 0.00155
F6 -0.00019 -0.00020 -0.00058
F7 -0.00443 -0.06206 0.00678
F8 0.00150 0.01146 0.00247
F9 -0.00016 -0.00077 -0.00024
F10 -0.00073 0.00019 -0.00094
F11 -0.00133 -0.00065 -0.01535
F12 0.00142 0.00810 -0.00047
F13 0.00045 0.00109 0.00101
F14 0.00060 -0.00038 -0.00120
F15 0.00100 0.01197 -0.00189
F16 0.00073 0.00052 0.00007
F17 -0.00048 -0.00016 -0.00080
F18 0.00175 0.00396 0.00026
F19 0.00067 0.00015 -0.00097
F20 0.00015 0.00085 0.00170
F21 -0.00007 0.00004 -0.00051
F22 -0.00006 -0.00006 -0.00033
F23 0.00077 0.00042 -0.00092
F24 -0.01158 0.00620 -0.01165
F25 0.00007 -0.00018 -0.00052
F26 -0.00041 0.00063 -0.00059
F27 -0.00017 0.00022 -0.00083
F28 0.00780 -0.00454 0.00586
F29 0.00670 0.00290 0.02131
F30 0.00017 0.00034 -0.00057
F31 0.00005 -0.00011 -0.00027
F32 -0.00039 -0.00033 -0.00035
V1 -0.00059 -0.00170 0.00226
V2 -0.00226 -0.02059 -0.00347
V3 0.00763 0.03184 0.00173
Dy1 -0.00659 0.01036 -0.00500
Dy2 0.00063 -0.00014 0.00282
Dy3 0.00045 -0.00022 0.00168
Pb1 0.00060 0.00178 0.00135
Pb2 -0.00037 -0.00015 0.00237

F7 moved by -0.00285 -0.01473 0.00000; energy -82514.740673
F1 0.00003 -0.00030 -0.00022
F2 0.00018 -0.00078 0.00103
F3 0.00065 -0.00261 0.00260
F4 0.00289 0.00353 0.00312
F5 -0.00037 0.00071 -0.00101
F6 -0.00011 -0.00034 -0.00017
F7 0.00474 0.06197 -0.00545
F8 -0.00214 -0.01145 -0.00230
F9 0.00001 -0.00084 0.00045
F10 -0.00047 0.00015 -0.00010
F11 -0.00059 0.00113 0.01597
F12 -0.00097 -0.00816 0.00100
F13 0.00008 -0.00062 0.00025
F14 0.00008 -0.00024 -0.00032
F15 -0.00217 -0.01238 0.00235
F16 0.00057 -0.00033 -0.00057
F17 -0.00025 -0.00005 -0.00021
F18 -0.00208 -0.00424 0.00060
F19 0.00043 0.00018 -0.00025
F20 -0.00023 -0.00119 -0.00046
F21 -0.00033 -0.00005 0.00043
F22 -0.00017 0.00043 -0.00009
F23 0.00035 0.00010 -0.00046
F24 0.01268 -0.00599 0.01193
F25 -0.00008 0.00006 -0.00008
F26 0.00023 -0.00060 0.00041
F27 -0.00004 0.00031 -0.00026
F28 -0.00789 0.00396 -0.00514
F29 -0.00741 -0.00265 -0.02038
F30 0.00026 0.00008 -0.00017
F31 -0.00010 -0.00053 -0.00011
F32 -0.00036 -0.00039 0.00000
V1 -0.00102 0.00169 0.00116
V2 0.00310 0.02179 -0.00106
V3 -0.00615 -0.03180 -0.00470
Dy1 0.00656 -0.01118 0.00321
Dy2 0.00057 -0.00032 0.00103
Dy3 0.00078 0.00088 -0.00056
Pb1 -0.00099 0.00020 -0.00121
Pb2 -0.00028 -0.00002 -0.00022

F7 moved by 0.00248 0.00320 0.01444; energy -82514.739934
F1 0.00229 -0.00164 0.00430
F2 -0.00244 -0.00660 0.00835
F3 0.01296 -0.00023 0.02258
F4 0.00146 0.00625 0.01188
F5 -0.00108 0.00386 0.01213
F6 0.00068 0.00216 0.00374
F7 -0.07177 0.00568 -0.15744
F8 0.00152 0.00823 -0.00098
F9 0.00020 -0.00316 0.00290
F10 0.00093 0.00024 0.00398
F11 -0.00757 -0.01256 0.02566
F12 0.00400 -0.00745 -0.00376
F13 -0.00009 0.00003 -0.00058
F14 -0.00131 0.00033 0.00425
F15 -0.00208 -0.00562 -0.00307
F16 0.00103 0.00362 0.00253
F17 0.00135 0.00020 0.00450
F18 0.00015 0.00134 -0.00074
F19 -0.00111 0.00048 0.00381
F20 -0.00123 -0.00060 -0.00981
F21 -0.00096 -0.00049 0.00374
F22 -0.00101 0.00230 0.00168
F23 -0.00166 -0.00057 0.00332
F24 0.01128 -0.01740 -0.00317
F25 -0.00039 0.00051 0.00272
F26 0.00090 -0.00148 0.00168
F27 0.00058 0.00058 0.00297
F28 0.02921 0.00703 -0.02010
F29 0.00924 0.02303 0.02649
F30 0.00064 -0.00059 0.00212
F31 -0.00093 -0.00055 0.00084
F32 0.00048 0.00058 0.00330
V1 -0.00089 -0.00201 -0.01075
V2 0.00283 0.00121 0.01667
V3 -0.00249 -0.00096 0.05848
Dy1 0.01393 -0.00461 0.03064
Dy2 -0.00037 -0.00064 -0.01220
Dy3 0.00092 0.00210 -0.01055
Pb1 0.00154 -0.00225 -0.01878
Pb2 -0.00074 -0.00025 -0.01333

F7 moved by -0.00248 -0.00320 -0.01444; energy -82514.739949
F1 -0.00256 0.00136 -0.00531
F2 0.00266 0.00635 -0.00760
F3 -0.01269 0.00033 -0.02145
F4 -0.00093 -0.00575 -0.01125
F5 0.00080 -0.00405 -0.01181
F6 -0.00098 -0.00269 -0.00447
F7 0.07012 -0.00541 0.15154
F8 -0.00206 -0.00803 0.00128
F9 -0.00035 0.00158 -0.00266
F10 -0.00210 0.00011 -0.00497
F11 0.00529 0.01237 -0.02444
F12 -0.00381 0.00726 0.00442
F13 0.00065 0.00046 0.00200
F14 0.00198 -0.00096 -0.00574
F15 0.00098 0.00475 0.00367
F16 0.00027 -0.00341 -0.00303
F17 -0.00208 -0.00041 -0.00547
F18 -0.00049 -0.00157 0.00165
F19 0.00219 -0.00015 -0.00497
F20 0.00114 0.00026 0.01096
F21 0.00055 0.00047 -0.00379
F22 0.00078 -0.00195 -0.00207
F23 0.00277 0.00109 -0.00468
F24 -0.01040 0.01743 0.00291
F25 0.00037 -0.00062 -0.00329
F26 -0.00108 0.00151 -0.00187
F27 -0.00079 -0.00004 -0.00403
F28 -0.02880 -0.00745 0.02040
F29 -0.00968 -0.02185 -0.02503
F30 -0.00020 0.00099 -0.00284
F31 0.00088 -0.00009 -0.00123
F32 -0.00123 -0.00131 -0.00362
V1 -0.00072 0.00198 0.01416
V2 -0.00185 0.00006 -0.02123
V3 0.00785 -0.00052 -0.05362
Dy1 -0.01642 0.00493 -0.03402
Dy2 0.00156 0.00016 0.01593
Dy3 0.00028 -0.00146 0.01149
Pb1 -0.00197 0.00425 0.01878
Pb2 0.00008 0.00009 0.01533

F8 moved by 0.01500 0.00001 0.00000; energy -82514.739884
F1 -0.00007 -0.00021 -0.00040
F2 0.00051 -0.00159 0.00044
F3 -0.00017 -0.00018 -0.00028
F4 0.00344 -0.00310 0.00388
F5 -0.00080 0.00154 -0.00140
F6 -0.00014 -0.00017 -0.00031
F7 0.00168 0.00153 0.00202
F8 -0.16721 0.15033 0.00334
F9 0.00028 -0.00257 0.00011
F10 -0.00087 0.00013 -0.00082
F11 -0.00065 -0.00005 -0.00011
F12 0.01606 -0.01830 -0.00359
F13 -0.00492 -0.00435 -0.01033
F14 0.00023 -0.00029 -0.00036
F15 -0.00617 0.00645 0.00008
F16 0.00066 -0.00013 -0.00032
F17 -0.00030 -0.00009 -0.00038
F18 0.03956 -0.00800 -0.00553
F19 0.00068 0.00012 -0.00082
F20 0.00314 -0.01120 0.01470
F21 -0.00017 0.00003 -0.00015
F22 -0.00013 0.00129 -0.00008
F23 0.00049 0.00021 -0.00059
F24 0.00730 -0.00309 -0.00656
F25 -0.00003 -0.00001 -0.00035
F26 0.00015 -0.00004 0.00019
F27 -0.00012 0.00044 -0.00062
F28 0.00101 -0.00321 -0.00028
F29 0.00031 -0.00292 0.00003
F30 0.00024 0.00012 -0.00037
F31 -0.00021 -0.00038 -0.00004
F32 -0.00010 0.00030 -0.00029
V1 -0.00084 0.00038 0.00115
V2 0.10966 -0.12935 0.00630
V3 -0.00223 0.00624 0.00164
Dy1 -0.00174 0.02028 -0.00386
Dy2 0.00060 -0.00033 0.00165
Dy3 0.00209 0.00001 0.00322
Pb1 -0.00082 0.00044 -0.00239
Pb2 -0.00038 -0.00021 0.00151

F8 moved by -0.01500 -0.00001 0.00000; energy -82514.739907
F1 -0.00020 -0.00007 -0.00062
F2 -0.00027 0.00133 0.00028
F3 0.00021 0.00020 0.00082
F4 -0.00306 0.00367 -0.00330
F5 0.00051 -0.00168 0.00200
F6 -0.00016 -0.00036 -0.00042
F7 -0.00106 -0.00165 -0.00055
F8 0.16374 -0.14196 -0.00332
F9 -0.00044 0.00097 0.00012
F10 -0.00032 0.00022 -0.00020
F11 -0.00129 0.00039 0.00058
F12 -0.01550 0.01801 0.00416
F13 0.00529 0.00495 0.01171
F14 0.00045 -0.00033 -0.00115
F15 0.00510 -0.00708 0.00044
F16 0.00064 0.00034 -0.00017
F17 -0.00043 -0.00012 -0.00061
F18 -0.03896 0.00718 0.00611
F19 0.00042 0.00021 -0.00037
F20 -0.00336 0.01074 -0.01323
F21 -0.00023 -0.00004 0.00010
F22 -0.00012 -0.00092 -0.00036
F23 0.00062 0.00031 -0.00078
F24 -0.00668 0.00347 0.00683
F25 0.00002 -0.00011 -0.00023
F26 -0.00033 0.00006 -0.00036
F27 -0.00009 0.00009 -0.00046
F28 -0.00109 0.00273 0.00096
F29 -0.00112 0.00310 0.00043
F30 0.00019 0.00030 -0.00037
F31 0.00016 -0.00027 -0.00034
F32 -0.00065 -0.00101 -0.00004
V1 -0.00077 -0.00041 0.00225
V2 -0.10633 0.12283 -0.01074
V3 0.00402 -0.00631 -0.00402
Dy1 0.00118 -0.02076 0.00186
Dy2 0.00059 -0.00014 0.00215
Dy3 -0.00090 0.00064 -0.00217
Pb1 0.00050 0.00154 0.00248
Pb2 -0.00028 0.00003 0.00059

F8 moved by 0.00285 0.01473 0.00000; energy -82514.739747
F1 -0.00032 0.00004 -0.00084
F2 0.00029 0.00362 -0.00070
F3 0.00068 0.00026 0.00163
F4 -0.00315 0.00411 -0.00346
F5 0.00769 0.00397 -0.01412
F6 -0.00018 -0.00049 -0.00055
F7 0.00939 0.01011 0.00575
F8 0.10694 -0.20818 0.00732
F9 -0.00050 0.00357 0.00005
F10 0.00002 0.00034 0.00013
F11 -0.00092 0.00034 0.00097
F12 -0.01253 0.02801 0.00606
F13 -0.00363 0.00918 0.02534
F14 0.00019 -0.00051 -0.00141
F15 0.00897 0.03111 0.00019
F16 0.00066 0.00049 -0.00021
F17 -0.00055 -0.00017 -0.00113
F18 -0.00478 -0.01305 0.00343
F19 0.00026 0.00027 -0.00014
F20 -0.01037 0.00387 -0.01559
F21 -0.00025 -0.00007 0.00018
F22 0.00078 -0.00249 -0.00001
F23 0.00075 0.00039 -0.00097
F24 -0.00182 -0.00004 0.00175
F25 0.00006 -0.00018 -0.00021
F26 -0.00052 0.00015 -0.00071
F27 -0.00010 -0.00011 -0.00035
F28 -0.00211 0.00488 0.00241
F29 -0.00138 0.00442 0.00117
F30 0.00015 0.00042 -0.00040
F31 0.00035 -0.00019 -0.00056
F32 -0.00108 -0.00216 -0.00008
V1 -0.00088 -0.00082 0.00327
V2 -0.09161 0.16491 -0.01414
V3 0.00108 -0.00595 -0.01020
Dy1 0.00272 -0.04260 0.00416
Dy2 0.00077 0.00001 0.00266
Dy3 -0.00241 -0.00047 -0.00659
Pb1 -0.00239 0.00292 0.00566
Pb2 -0.00024 0.00016 0.00025

F8 moved by -0.00285 -0.01473 0.00000; energy -82514.739706
F1 0.00004 -0.00031 -0.00019
F2 -0.00004 -0.00377 0.00131
F3 -0.00062 -0.00025 -0.00107
F4 0.00348 -0.00362 0.00400
F5 -0.00777 -0.00410 0.01434
F6 -0.00012 -0.00004 -0.00020
F7 -0.00841 -0.01006 -0.00401
F8 -0.11739 0.21832 -0.00699
F9 0.00034 -0.00512 0.00017
F10 -0.00121 0.00001 -0.00116
F11 -0.00100 -0.00002 -0.00048
F12 0.01265 -0.02835 -0.00547
F13 0.00428 -0.00861 -0.02422
F14 0.00049 -0.00013 -0.00011
F15 -0.01025 -0.03274 0.00042
F16 0.00064 -0.00028 -0.00028
F17 -0.00019 -0.00004 0.00012
F18 0.00430 0.01314 -0.00255
F19 0.00084 0.00006 -0.00106
F20 0.01036 -0.00401 0.01697
F21 -0.00015 0.00006 -0.00024
F22 -0.00098 0.00281 -0.00037
F23 0.00036 0.00013 -0.00041
F24 0.00272 0.00019 -0.00179
F25 -0.00007 0.00007 -0.00037
F26 0.00033 -0.00012 0.00052
F27 -0.00011 0.00065 -0.00074
F28 0.00193 -0.00531 -0.00159
F29 0.00057 -0.00423 -0.00070
F30 0.00029 -0.00001 -0.00034
F31 -0.00039 -0.00045 0.00016
F32 0.00032 0.00142 -0.00025
V1 -0.00074 0.00077 0.00017
V2 0.10237 -0.17356 0.00977
V3 0.00059 0.00613 0.00762
Dy1 -0.00306 0.04188 -0.00597
Dy2 0.00043 -0.00047 0.00117
Dy3 0.00360 0.00105 0.00758
Pb1 0.00198 -0.00084 -0.00553
Pb2 -0.00041 -0.00033 0.00186

F8 moved by 0.00248 0.00320 0.01444; energy -82514.740665
F1 0.00053 -0.00061 0.00077
F2 0.00051 0.00138 -0.00119
F3 0.00053 0.00005 0.00132
F4 0.00054 -0.00167 -0.00033
F5 -0.00367 -0.00483 0.00534
F6 0.00008 0.00059 0.00078
F7 0.00311 0.00458 0.00022
F8 0.00727 -0.02243 -0.06166
F9 -0.00022 0.00000 0.00062
F10 -0.00007 0.00037 0.00055
F11 -0.00076 0.00051 0.00053
F12 0.00220 -0.00006 0.00357
F13 -0.01017 0.02249 0.02049
F14 0.00006 -0.00030 -0.00007
F15 0.00003 0.00464 -0.00419
F16 0.00069 0.00071 0.00043
F17 -0.00003 -0.00011 0.00064
F18 0.00081 -0.00065 -0.00527
F19 0.00005 0.00030 0.00054
F20 0.01400 -0.02123 0.00564
F21 -0.00033 -0.00005 0.00068
F22 0.00032 -0.00045 0.00020
F23 -0.00010 -0.00003 0.00038
F24 -0.00508 0.00208 0.00411
F25 -0.00005 -0.00005 0.00031
F26 0.00033 -0.00046 0.00065
F27 0.00004 0.00018 0.00032
F28 -0.00014 0.00159 0.00016
F29 -0.00096 0.00119 0.00065
F30 0.00029 0.00017 0.00019
F31 -0.00046 -0.00050 0.00028
F32 -0.00032 -0.00067 0.00083
V1 -0.00068 0.00005 -0.00232
V2 -0.00801 0.02224 0.03004
V3 0.00090 -0.00372 -0.00415
Dy1 0.00049 -0.00511 0.00879
Dy2 0.00028 0.00002 -0.00119
Dy3 -0.00207 -0.00135 -0.00522
Pb1 0.00054 0.00164 -0.00125
Pb2 -0.00041 -0.00040 -0.00218

F8 moved by -0.00248 -0.00320 -0.01444; energy -82514.740662
F1 -0.00080 0.00033 -0.00180
F2 -0.00029 -0.00163 0.00195
F3 -0.00048 -0.00003 -0.00078
F4 -0.00012 0.00223 0.00099
F5 0.00357 0.00486 -0.00491
F6 -0.00038 -0.00112 -0.00152
F7 -0.00241 -0.00462 0.00124
F8 -0.00681 0.02120 0.06192
F9 0.00006 -0.00160 -0.00040
F10 -0.00112 -0.00003 -0.00157
F11 -0.00113 -0.00015 -0.00004
F12 -0.00215 0.00028 -0.00291
F13 0.01113 -0.02278 -0.01982
F14 0.00062 -0.00032 -0.00144
F15 -0.00108 -0.00523 0.00477
F16 0.00061 -0.00050 -0.00092
F17 -0.00070 -0.00010 -0.00163
F18 -0.00136 0.00048 0.00621
F19 0.00105 0.00003 -0.00174
F20 -0.01375 0.02033 -0.00426
F21 -0.00007 0.00004 -0.00074
F22 -0.00056 0.00081 -0.00062
F23 0.00122 0.00054 -0.00176
F24 0.00570 -0.00175 -0.00398
F25 0.00004 -0.00007 -0.00089
F26 -0.00051 0.00049 -0.00084
F27 -0.00025 0.00036 -0.00140
F28 0.00003 -0.00200 0.00051
F29 0.00015 -0.00099 -0.00019
F30 0.00014 0.00024 -0.00092
F31 0.00042 -0.00015 -0.00067
F32 -0.00043 -0.00005 -0.00116
V1 -0.00093 -0.00008 0.00573
V2 0.00761 -0.01896 -0.03426
V3 0.00080 0.00360 0.00172
Dy1 -0.00083 0.00431 -0.01073
Dy2 0.00091 -0.00049 0.00499
Dy3 0.00332 0.00202 0.00628
Pb1 -0.00093 0.00035 0.00132
Pb2 -0.00024 0.00023 0.00427

F9 moved by 0.01500 0.00001 0.00000; energy -82514.740664
F1 -0.00035 -0.00004 -0.00080
F2 0.02144 -0.00470 -0.01464
F3 0.00005 0.00000 0.00034
F4 0.00682 -0.00552 0.01203
F5 -0.00040 0.00615 -0.00210
F6 -0.00012 0.00015 -0.00003
F7 0.00012 -0.00013 0.00107
F8 0.00011 -0.00038 0.00003
F9 -0.06279 0.04841 0.00377
F10 0.00954 0.00574 -0.00471
F11 -0.00098 0.00014 0.00028
F12 0.00030 0.00049 0.00013
F13 -0.00140 -0.00026 -0.00209
F14 0.00929 -0.00611 -0.00697
F15 -0.00073 -0.00025 -0.00010
F16 0.00065 0.00013 -0.00027
F17 -0.00450 0.00096 -0.00189
F18 -0.00051 -0.00038 0.00034
F19 -0.00315 -0.00013 0.00317
F20 -0.00015 -0.00020 0.00021
F21 -0.00014 0.00008 -0.00010
F22 0.00372 -0.00456 -0.00252
F23 0.00080 0.00040 -0.00103
F24 0.00041 0.00007 0.00003
F25 0.00033 -0.00098 -0.00014
F26 -0.00012 0.00007 -0.00014
F27 0.00063 -0.00093 0.00104
F28 0.00014 -0.00016 0.00029
F29 -0.00040 0.00016 0.00025
F30 0.00034 0.00090 -0.00065
F31 0.00002 -0.00027 -0.00022
F32 -0.00236 -0.00355 0.00060
V1 -0.00089 -0.00050 0.00196
V2 0.00129 0.00112 -0.00018
V3 0.00080 0.00002 -0.00168
Dy1 -0.00482 -0.00528 0.00087
Dy2 -0.00025 0.00179 0.00439
Dy3 0.01821 -0.02721 0.00703
Pb1 0.00819 -0.00414 0.00135
Pb2 0.00091 -0.00099 0.00111

F9 moved by -0.01500 -0.00001 0.00000; energy -82514.740663
F1 0.00008 -0.00023 -0.00022
F2 -0.02176 0.00473 0.01592
F3 0.00000 0.00002 0.00019
F4 -0.00643 0.00591 -0.01124
F5 0.00022 -0.00635 0.00268
F6 -0.00018 -0.00069 -0.00071
F7 0.00051 -0.00003 0.00042
F8 -0.00061 0.00061 0.00022
F9 0.06333 -0.05249 -0.00387
F10 -0.01058 -0.00520 0.00348
F11 -0.00093 0.00020 0.00019
F12 -0.00001 -0.00066 0.00047
F13 0.00196 0.00070 0.00341
F14 -0.00849 0.00532 0.00535
F15 -0.00035 -0.00044 0.00064
F16 0.00065 0.00008 -0.00022
F17 0.00381 -0.00107 0.00097
F18 0.00016 0.00016 0.00056
F19 0.00427 0.00040 -0.00430
F20 0.00006 -0.00014 0.00099
F21 -0.00026 -0.00009 0.00004
F22 -0.00397 0.00490 0.00211
F23 0.00032 0.00012 -0.00035
F24 0.00039 0.00021 0.00001
F25 -0.00035 0.00087 -0.00044
F26 -0.00006 -0.00005 -0.00004
F27 -0.00084 0.00149 -0.00215
F28 -0.00023 -0.00033 0.00040
F29 -0.00040 0.00001 0.00021
F30 0.00011 -0.00050 -0.00009
F31 -0.00007 -0.00037 -0.00017
F32 0.00167 0.00288 -0.00094
V1 -0.00072 0.00048 0.00145
V2 -0.00037 0.00010 -0.00432
V3 0.00089 -0.00004 -0.00074
Dy1 0.00436 0.00476 -0.00286
Dy2 0.00139 -0.00227 -0.00055
Dy3 -0.01733 0.02930 -0.00624
Pb1 -0.00873 0.00696 -0.00124
Pb2 -0.00152 0.00083 0.00103

F9 moved by 0.00285 0.01473 0.00000; energy -82514.739583
F1 0.00047 -0.00061 0.00110
F2 -0.00741 -0.00861 0.01095
F3 -0.00023 0.00008 -0.00039
F4 -0.01156 -0.00021 -0.01519
F5 0.01282 0.00706 -0.01642
F6 -0.00048 -0.00249 -0.00210
F7 -0.00032 0.00007 -0.00154
F8 -0.00192 0.00470 0.00019
F9 0.03752 -0.21579 0.01258
F10 0.00374 0.00182 -0.01143
F11 -0.00067 0.00039 -0.00008
F12 0.00106 -0.00141 0.00141
F13 0.00204 0.01002 0.01687
F14 -0.00960 0.00316 0.00747
F15 -0.00138 -0.00171 0.00120
F16 0.00063 -0.00013 -0.00025
F17 0.00621 0.00931 0.02032
F18 0.00113 0.00117 0.00084
F19 0.00328 0.00312 -0.01532
F20 -0.00011 0.00021 0.00243
F21 -0.00040 -0.00003 -0.00061
F22 -0.00840 0.01306 0.00491
F23 -0.00003 -0.00022 0.00075
F24 0.00031 0.00055 -0.00002
F25 -0.00151 0.00429 -0.00044
F26 0.00001 -0.00028 0.00003
F27 -0.00011 0.00743 -0.00476
F28 0.00037 -0.00018 -0.00068
F29 -0.00037 -0.00028 0.00000
F30 0.00155 -0.00514 -0.00022
F31 -0.00019 -0.00060 -0.00013
F32 0.00500 0.01145 -0.00052
V1 -0.00035 0.00278 0.00081
V2 0.00002 -0.00538 -0.01519
V3 0.00102 -0.00055 0.00162
Dy1 0.00125 0.01559 0.00394
Dy2 -0.00429 -0.00798 -0.00752
Dy3 -0.01451 0.02850 -0.00971
Pb1 -0.01219 0.12725 0.00302
Pb2 -0.00236 -0.00032 0.01206

F9 moved by -0.00285 -0.01473 0.00000; energy -82514.739558
F1 -0.00075 0.00034 -0.00214
F2 0.00784 0.00812 -0.01035
F3 0.00027 -0.00006 0.00092
F4 0.01211 0.00091 0.01604
F5 -0.01347 -0.00726 0.01747
F6 0.00018 0.00196 0.00136
F7 0.00094 -0.00022 0.00302
F8 0.00142 -0.00448 0.00008
F9 -0.03789 0.22421 -0.01128
F10 -0.00484 -0.00157 0.01025
F11 -0.00123 -0.00004 0.00055
F12 -0.00073 0.00118 -0.00083
F13 -0.00150 -0.00935 -0.01525
F14 0.01049 -0.00367 -0.00907
F15 0.00027 0.00099 -0.00068
F16 0.00067 0.00034 -0.00024
F17 -0.00701 -0.00947 -0.02174
F18 -0.00148 -0.00140 0.00007
F19 -0.00220 -0.00289 0.01401
F20 0.00002 -0.00056 -0.00122
F21 0.00000 0.00002 0.00054
F22 0.00792 -0.01233 -0.00528
F23 0.00115 0.00074 -0.00213
F24 0.00049 -0.00026 0.00006
F25 0.00150 -0.00441 -0.00015
F26 -0.00019 0.00030 -0.00021
F27 -0.00012 -0.00686 0.00359
F28 -0.00045 -0.00031 0.00135
F29 -0.00043 0.00045 0.00045
F30 -0.00111 0.00555 -0.00051
F31 0.00015 -0.00004 -0.00026
F32 -0.00572 -0.01213 0.00017
V1 -0.00126 -0.00282 0.00261
V2 0.00088 0.00670 0.01056
V3 0.00067 0.00052 -0.00402
Dy1 -0.00167 -0.01633 -0.00576
Dy2 0.00550 0.00745 0.01134
Dy3 0.01366 -0.02455 0.00992
Pb1 0.01423 -0.13891 -0.00323
Pb2 0.00175 0.00022 -0.00998

F9 moved by 0.00248 0.00320 0.01444; energy -82514.740746
F1 0.00076 -0.00079 0.00166
F2 -0.00913 0.00389 0.00075
F3 0.00078 -0.00015 0.00217
F4 0.00624 -0.00996 0.00522
F5 -0.00083 -0.00583 -0.00353
F6 0.00009 0.00092 0.00142
F7 0.00139 -0.00063 0.00298
F8 -0.00058 0.00099 0.00065
F9 0.00376 -0.03119 -0.04767
F10 -0.00386 -0.00226 -0.00323
F11 -0.00148 -0.00006 0.00091
F12 -0.00009 0.00102 0.00153
F13 -0.00068 0.00605 0.00335
F14 -0.00158 0.00157 -0.00229
F15 -0.00052 0.00004 0.00093
F16 0.00072 0.00119 0.00097
F17 0.00266 0.01451 0.01306
F18 0.00022 0.00027 0.00057
F19 -0.00025 -0.00798 0.00866
F20 0.00006 0.00018 0.00264
F21 -0.00041 -0.00015 0.00061
F22 0.00092 -0.00055 -0.00239
F23 -0.00039 -0.00015 0.00116
F24 0.00026 0.00049 0.00079
F25 -0.00029 0.00008 0.00048
F26 0.00063 -0.00071 0.00119
F27 -0.00020 0.00158 -0.00201
F28 -0.00097 -0.00061 0.00217
F29 -0.00049 0.00045 0.00095
F30 0.00078 -0.00082 0.00024
F31 -0.00071 -0.00057 0.00058
F32 0.00012 0.00175 -0.00257
V1 -0.00053 -0.00010 -0.00505
V2 0.00049 -0.00316 -0.00838
V3 0.00089 0.00011 -0.00720
Dy1 -0.00039 0.00288 -0.00680
Dy2 -0.00288 -0.00331 -0.00150
Dy3 0.00541 -0.00778 0.01722
Pb1 -0.00221 0.03761 0.02045
Pb2 0.00229 0.00127 -0.00065

F9 moved by -0.00248 -0.00320 -0.01444; energy -82514.740749
F1 -0.00103 0.00052 -0.00269
F2 0.00930 -0.00410 -0.00015
F3 -0.00074 0.00017 -0.00162
F4 -0.00566 0.01021 -0.00445
F5 0.00059 0.00569 0.00402
F6 -0.00039 -0.00144 -0.00216
F7 -0.00076 0.00048 -0.00149
F8 0.00007 -0.00076 -0.00039
F9 -0.00429 0.02989 0.04785
F10 0.00264 0.00259 0.00227
F11 -0.00043 0.00040 -0.00044
F12 0.00039 -0.00118 -0.00091
F13 0.00119 -0.00543 -0.00199
F14 0.00227 -0.00219 0.00081
F15 -0.00057 -0.00073 -0.00040
F16 0.00058 -0.00098 -0.00147
F17 -0.00346 -0.01528 -0.01463
F18 -0.00057 -0.00048 0.00033
F19 0.00135 0.00855 -0.01011
F20 -0.00016 -0.00052 -0.00144
F21 0.00001 0.00014 -0.00067
F22 -0.00111 0.00085 0.00194
F23 0.00150 0.00067 -0.00254
F24 0.00055 -0.00021 -0.00075
F25 0.00028 -0.00020 -0.00107
F26 -0.00081 0.00074 -0.00137
F27 -0.00001 -0.00107 0.00094
F28 0.00088 0.00012 -0.00148
F29 -0.00031 -0.00028 -0.00049
F30 -0.00035 0.00124 -0.00097
F31 0.00066 -0.00007 -0.00097
F32 -0.00090 -0.00251 0.00225
V1 -0.00108 0.00006 0.00846
V2 0.00044 0.00433 0.00385
V3 0.00079 -0.00013 0.00478
Dy1 0.00000 -0.00343 0.00483
Dy2 0.00413 0.00286 0.00530
Dy3 -0.00391 0.00804 -0.01586
Pb1 0.00187 -0.03505 -0.01982
Pb2 -0.00296 -0.00143 0.00270

F10 moved by 0.01500 0.00001 0.00000; energy -82514.740228
F1 -0.00026 0.00002 -0.00050
F2 -0.00014 -0.00415 0.01003
F3 0.00067 -0.00013 0.00187
F4 -0.00014 0.00021 0.00005
F5 0.00035 -0.00006 -0.00057
F6 0.00005 0.00197 0.00205
F7 0.00119 -0.00039 0.00226
F8 -0.00053 0.00080 0.00058
F9 0.00992 0.00144 -0.00544
F10 -0.12111 -0.03881 -0.04578
F11 -0.00138 0.00001 0.00078
F12 0.00032 -0.00050 0.00085
F13 0.00368 0.00197 0.01266
F14 0.00052 -0.00010 -0.00275
F15 -0.00067 -0.00055 0.00104
F16 0.00068 0.00101 0.00062
F17 -0.00071 0.00055 -0.00250
F18 0.00018 0.00014 0.00085
F19 0.04343 -0.00139 0.00215
F20 0.00018 -0.00010 0.00298
F21 0.00124 -0.00005 0.00010
F22 -0.00332 0.00499 0.00058
F23 0.00019 0.00013 -0.00011
F24 0.00025 0.00057 0.00068
F25 0.00215 -0.00405 0.00048
F26 0.00039 -0.00029 0.00087
F27 0.00067 0.01422 -0.01210
F28 -0.00086 -0.00055 0.00180
F29 -0.00046 0.00026 0.00077
F30 -0.00472 0.00237 -0.00568
F31 -0.00051 -0.00032 0.00038
F32 0.00401 0.00048 -0.00453
V1 -0.00039 -0.00229 -0.00285
V2 -0.00031 -0.00004 -0.00966
V3 0.00096 0.00002 -0.00590
Dy1 -0.00029 0.00219 -0.00434
Dy2 -0.00138 -0.00053 0.00651
Dy3 0.05931 0.02526 0.03560
Pb1 0.00054 -0.00185 0.00519
Pb2 0.00633 -0.00241 0.01100

F10 moved by -0.01500 -0.00001 0.00000; energy -82514.740265
F1 0.00000 -0.00030 -0.00051
F2 0.00029 0.00381 -0.00915
F3 -0.00060 0.00014 -0.00129
F4 0.00057 0.00029 0.00060
F5 -0.00058 -0.00006 0.00113
F6 -0.00034 -0.00249 -0.00279
F7 -0.00054 0.00022 -0.00072
F8 0.00003 -0.00056 -0.00030
F9 -0.01020 -0.00342 0.00585
F10 0.11618 0.03711 0.04231
F11 -0.00054 0.00033 -0.00029
F12 -0.00001 0.00032 -0.00023
F13 -0.00303 -0.00144 -0.01091
F14 0.00020 -0.00049 0.00116
F15 -0.00043 -0.00015 -0.00049
F16 0.00062 -0.00078 -0.00109
F17 -0.00005 -0.00075 0.00141
F18 -0.00052 -0.00035 0.00006
F19 -0.04316 0.00170 -0.00423
F20 -0.00027 -0.00024 -0.00171
F21 -0.00166 0.00000 -0.00007
F22 0.00298 -0.00460 -0.00104
F23 0.00090 0.00039 -0.00124
F24 0.00055 -0.00027 -0.00062
F25 -0.00215 0.00396 -0.00109
F26 -0.00056 0.00031 -0.00103
F27 -0.00116 -0.01369 0.01091
F28 0.00074 0.00005 -0.00107
F29 -0.00034 -0.00009 -0.00030
F30 0.00503 -0.00171 0.00509
F31 0.00045 -0.00033 -0.00075
F32 -0.00470 -0.00097 0.00408
V1 -0.00123 0.00225 0.00614
V2 0.00120 0.00125 0.00490
V3 0.00074 -0.00004 0.00333
Dy1 -0.00011 -0.00273 0.00227
Dy2 0.00266 -0.00002 -0.00258
Dy3 -0.05287 -0.02265 -0.03194
Pb1 -0.00102 0.00386 -0.00494
Pb2 -0.00705 0.00225 -0.00886

F10 moved by 0.00285 0.01473 0.00000; energy -82514.740473
F1 -0.00032 0.00095 -0.00093
F2 -0.00190 -0.00251 -0.00223
F3 0.00018 -0.00003 0.00064
F4 0.00023 0.00095 0.00021
F5 -0.00031 0.00083 0.00034
F6 0.00019 0.00054 0.00124
F7 0.00049 -0.00012 0.00110
F8 -0.00034 0.00041 0.00038
F9 0.00711 0.00030 -0.00444
F10 -0.06131 -0.07835 0.01082
F11 -0.00105 0.00014 0.00037
F12 0.00046 -0.00058 0.00041
F13 0.00139 0.00109 0.00630
F14 0.00144 0.00667 -0.00158
F15 -0.00091 -0.00080 0.00042
F16 0.00066 0.00065 0.00023
F17 -0.00010 0.00168 -0.00095
F18 -0.00020 -0.00013 0.00076
F19 0.01020 -0.00580 -0.00093
F20 0.00000 -0.00021 0.00161
F21 -0.00026 -0.00181 -0.00008
F22 0.00019 0.00893 0.00472
F23 0.00018 0.00094 -0.00048
F24 0.00035 0.00030 0.00024
F25 -0.00037 -0.00051 -0.00055
F26 0.00011 -0.00002 0.00037
F27 0.01856 0.03161 -0.02065
F28 -0.00019 -0.00032 0.00065
F29 -0.00043 0.00019 0.00040
F30 -0.00590 0.01339 0.01536
F31 -0.00018 -0.00021 0.00005
F32 -0.00123 0.00424 -0.00039
V1 -0.00048 -0.00211 -0.00059
V2 0.00038 0.00120 -0.00604
V3 0.00086 -0.00014 -0.00244
Dy1 -0.00027 -0.00036 -0.00054
Dy2 -0.00084 -0.01297 0.00435
Dy3 0.03969 0.02399 0.01496
Pb1 -0.00111 -0.00990 0.00236
Pb2 -0.00498 0.01794 -0.02542

F10 moved by -0.00285 -0.01473 0.00000; energy -82514.740474
F1 0.00004 -0.00122 -0.00011
F2 0.00212 0.00230 0.00293
F3 -0.00013 0.00004 -0.00009
F4 0.00020 -0.00044 0.00045
F5 0.00008 -0.00095 0.00023
F6 -0.00050 -0.00105 -0.00197
F7 0.00015 -0.00004 0.00041
F8 -0.00015 -0.00020 -0.00012
F9 -0.00745 -0.00194 0.00478
F10 0.05824 0.07842 -0.01240
F11 -0.00086 0.00021 0.00011
F12 -0.00016 0.00041 0.00020
F13 -0.00085 -0.00060 -0.00498
F14 -0.00076 -0.00753 0.00008
F15 -0.00018 0.00010 0.00012
F16 0.00064 -0.00044 -0.00072
F17 -0.00064 -0.00189 -0.00006
F18 -0.00015 -0.00009 0.00015
F19 -0.00902 0.00619 -0.00024
F20 -0.00009 -0.00014 -0.00041
F21 -0.00011 0.00180 0.00001
F22 -0.00037 -0.00842 -0.00497
F23 0.00094 -0.00042 -0.00091
F24 0.00045 -0.00001 -0.00020
F25 0.00038 0.00036 -0.00004
F26 -0.00029 0.00005 -0.00055
F27 -0.01808 -0.03000 0.01878
F28 0.00009 -0.00017 0.00005
F29 -0.00037 -0.00001 0.00006
F30 0.00650 -0.01301 -0.01642
F31 0.00014 -0.00043 -0.00044
F32 0.00043 -0.00496 0.00008
V1 -0.00112 0.00205 0.00400
V2 0.00054 0.00003 0.00152
V3 0.00083 0.00012 -0.00001
Dy1 -0.00015 -0.00024 -0.00147
Dy2 0.00198 0.01249 -0.00045
Dy3 -0.03736 -0.02355 -0.01324
Pb1 0.00077 0.01193 -0.00229
Pb2 0.00431 -0.01867 0.02820

F10 moved by 0.00248 0.00320 0.01444; energy -82514.739640
F1 0.00050 0.00007 0.00046
F2 0.00701 -0.00810 0.02307
F3 0.00167 -0.00037 0.00443
F4 0.00043 0.00042 0.00137
F5 -0.00038 -0.00043 0.00043
F6 0.00104 0.00335 0.00312
F7 0.00279 -0.00099 0.00527
F8 -0.00060 0.00095 0.00120
F9 -0.00115 -0.01012 -0.00152
F10 -0.07081 -0.00309 -0.19222
F11 -0.00226 -0.00037 0.00180
F12 -0.00012 -0.00002 0.00177
F13 0.00177 0.00189 0.01114
F14 0.00286 -0.00096 -0.00814
F15 -0.00040 -0.00019 0.00213
F16 0.00078 0.00215 0.00192
F17 -0.00288 0.00065 -0.00816
F18 -0.00009 0.00006 0.00143
F19 0.02856 -0.00371 -0.01165
F20 0.00040 0.00006 0.00538
F21 0.00253 -0.00131 0.00194
F22 -0.00106 0.01401 0.00308
F23 -0.00121 0.00055 0.00125
F24 0.00003 0.00109 0.00169
F25 0.00221 -0.00401 -0.00067
F26 0.00109 -0.00088 0.00220
F27 -0.00710 -0.01028 -0.00944
F28 -0.00234 -0.00107 0.00449
F29 -0.00057 0.00064 0.00169
F30 -0.00848 0.02789 0.01484
F31 -0.00095 -0.00032 0.00113
F32 0.00005 0.00640 -0.00746
V1 -0.00048 -0.00356 -0.00920
V2 -0.00027 -0.00115 -0.01609
V3 0.00136 0.00036 -0.01400
Dy1 -0.00069 0.00437 -0.01238
Dy2 0.00321 -0.00528 0.01586
Dy3 0.03146 0.00913 0.03568
Pb1 0.00007 -0.00134 0.01246
Pb2 0.01205 -0.01642 0.12971

F10 moved by -0.00248 -0.00320 -0.01444; energy -82514.739610
F1 -0.00076 -0.00037 -0.00146
F2 -0.00649 0.00761 -0.02165
F3 -0.00163 0.00038 -0.00390
F4 -0.00002 0.00009 -0.00075
F5 0.00016 0.00031 0.00009
F6 -0.00133 -0.00388 -0.00386
F7 -0.00216 0.00084 -0.00379
F8 0.00011 -0.00073 -0.00094
F9 0.00106 0.00853 0.00166
F10 0.06954 0.00101 0.20138
F11 0.00036 0.00071 -0.00133
F12 0.00041 -0.00015 -0.00117
F13 -0.00126 -0.00143 -0.00989
F14 -0.00216 0.00042 0.00662
F15 -0.00069 -0.00050 -0.00160
F16 0.00052 -0.00195 -0.00241
F17 0.00217 -0.00085 0.00718
F18 -0.00026 -0.00028 -0.00053
F19 -0.02807 0.00407 0.01073
F20 -0.00049 -0.00041 -0.00420
F21 -0.00303 0.00132 -0.00206
F22 0.00084 -0.01336 -0.00340
F23 0.00233 -0.00004 -0.00262
F24 0.00078 -0.00081 -0.00166
F25 -0.00228 0.00396 0.00006
F26 -0.00127 0.00090 -0.00238
F27 0.00674 0.01052 0.00868
F28 0.00225 0.00059 -0.00381
F29 -0.00023 -0.00046 -0.00123
F30 0.00933 -0.02835 -0.01604
F31 0.00090 -0.00033 -0.00152
F32 -0.00075 -0.00709 0.00708
V1 -0.00113 0.00357 0.01261
V2 0.00119 0.00237 0.01162
V3 0.00032 -0.00039 0.01162
Dy1 0.00029 -0.00493 0.01043
Dy2 -0.00195 0.00491 -0.01222
Dy3 -0.02814 -0.00786 -0.03400
Pb1 -0.00047 0.00324 -0.01226
Pb2 -0.01470 0.01888 -0.13903

F11 moved by 0.01500 0.00001 0.00000; energy -82514.738370
F1 -0.00057 0.00020 -0.00135
F2 0.00034 0.00143 -0.00175
F3 0.03125 0.00458 0.01755
F4 -0.00065 -0.00041 -0.00148
F5 0.00051 -0.00084 -0.00116
F6 0.00007 -0.00049 -0.00074
F7 -0.00657 0.00078 -0.00484
F8 0.00008 0.00007 0.00027
F9 -0.00011 -0.00051 -0.00050
F10 -0.00102 0.00015 -0.00181
F11 -0.37179 -0.12934 0.11547
F12 -0.00108 0.00214 0.00010
F13 0.00000 0.00044 -0.00010
F14 0.00073 -0.00043 -0.00182
F15 0.00038 0.00097 0.00004
F16 0.00138 0.00010 0.00017
F17 -0.00072 -0.00015 -0.00150
F18 -0.00086 -0.00035 0.00055
F19 0.00083 0.00006 -0.00159
F20 -0.00020 0.00141 0.00394
F21 0.00086 0.00021 -0.00287
F22 -0.00001 -0.00005 -0.00076
F23 0.00121 0.00076 -0.00129
F24 0.01920 -0.01478 -0.01317
F25 0.00061 -0.00066 -0.00044
F26 -0.00003 -0.00014 0.00021
F27 -0.00045 -0.00012 -0.00158
F28 0.02914 0.00633 -0.01700
F29 -0.00419 0.01414 0.00089
F30 0.00002 0.00105 -0.00101
F31 0.00151 0.00100 -0.00094
F32 -0.00054 -0.00046 -0.00095
V1 -0.00329 -0.00238 0.00280
V2 0.00146 -0.00337 -0.00618
V3 0.30466 0.11862 -0.10029
Dy1 -0.00175 -0.00099 0.00644
Dy2 0.00105 -0.00031 0.00433
Dy3 0.00071 0.00005 0.00382
Pb1 -0.00029 0.00141 0.00373
Pb2 -0.00191 -0.00007 0.00484

F11 moved by -0.01500 -0.00001 0.00000; energy -82514.738518
F1 0.00029 -0.00047 0.00031
F2 -0.00011 -0.00164 0.00244
F3 -0.03045 -0.00435 -0.01631
F4 0.00106 0.00091 0.00210
F5 -0.00072 0.00071 0.00169
F6 -0.00038 -0.00003 -0.00001
F7 0.00698 -0.00110 0.00661
F8 -0.00056 0.00012 -0.00001
F9 -0.00005 -0.00108 0.00071
F10 -0.00017 0.00019 0.00076
F11 0.34606 0.11804 -0.10489
F12 0.00136 -0.00229 0.00049
F13 0.00053 0.00003 0.00141
F14 -0.00005 -0.00020 0.00029
F15 -0.00146 -0.00166 0.00049
F16 -0.00008 0.00017 -0.00062
F17 -0.00002 -0.00007 0.00050
F18 0.00051 0.00013 0.00036
F19 0.00027 0.00027 0.00038
F20 0.00012 -0.00171 -0.00265
F21 -0.00122 -0.00021 0.00276
F22 -0.00022 0.00040 0.00033
F23 -0.00009 -0.00023 -0.00009
F24 -0.01805 0.01454 0.01278
F25 -0.00062 0.00054 -0.00015
F26 -0.00022 0.00024 -0.00044
F27 0.00024 0.00065 0.00048
F28 -0.02865 -0.00654 0.01711
F29 0.00303 -0.01381 -0.00032
F30 0.00042 -0.00062 0.00027
F31 -0.00155 -0.00165 0.00056
F32 -0.00021 -0.00026 0.00060
V1 0.00175 0.00222 0.00064
V2 -0.00057 0.00457 0.00157
V3 -0.28017 -0.10700 0.08759
Dy1 0.00123 0.00040 -0.00825
Dy2 0.00015 -0.00017 -0.00049
Dy3 0.00051 0.00059 -0.00271
Pb1 -0.00009 0.00059 -0.00357
Pb2 0.00122 -0.00011 -0.00269

F11 moved by 0.00285 0.01473 0.00000; energy -82514.739999
F1 -0.00063 0.00043 -0.00127
F2 0.00029 0.00103 -0.00105
F3 0.01250 -0.00476 0.00947
F4 -0.00031 -0.00033 -0.00108
F5 0.00029 -0.00070 -0.00080
F6 -0.00010 -0.00025 -0.00065
F7 0.00026 -0.00111 -0.01298
F8 -0.00041 0.00034 0.00048
F9 -0.00011 -0.00053 -0.00028
F10 -0.00084 0.00017 -0.00128
F11 -0.19427 -0.11714 0.06992
F12 -0.00114 0.00242 0.00022
F13 0.00022 0.00060 0.00072
F14 0.00059 -0.00039 -0.00144
F15 0.00051 0.00125 0.00007
F16 0.00080 0.00262 0.00132
F17 -0.00059 -0.00013 -0.00113
F18 -0.00046 -0.00012 0.00057
F19 0.00072 0.00009 -0.00120
F20 -0.00033 0.00276 0.00465
F21 0.00039 -0.00005 -0.00162
F22 -0.00002 -0.00006 -0.00050
F23 0.00111 0.00079 -0.00118
F24 -0.00941 -0.00895 0.00350
F25 0.00037 -0.00043 -0.00036
F26 -0.00220 0.00259 -0.00154
F27 -0.00030 0.00004 -0.00116
F28 0.01184 0.00636 -0.01147
F29 0.01505 0.02237 -0.00409
F30 0.00010 0.00069 -0.00078
F31 0.00116 0.00104 -0.00090
F32 -0.00049 -0.00046 -0.00063
V1 -0.00119 -0.00601 0.00295
V2 0.00074 -0.00457 -0.00699
V3 0.16588 0.10039 -0.05632
Dy1 0.00002 -0.00111 0.00525
Dy2 0.00086 -0.00036 0.00336
Dy3 0.00057 0.00006 0.00235
Pb1 -0.00026 0.00141 0.00249
Pb2 -0.00119 0.00010 0.00338

F11 moved by -0.00285 -0.01473 0.00000; energy -82514.740009
F1 0.00038 -0.00073 0.00027
F2 -0.00006 -0.00129 0.00179
F3 -0.01248 0.00461 -0.00886
F4 0.00074 0.00085 0.00174
F5 -0.00051 0.00059 0.00136
F6 -0.00020 -0.00026 -0.00008
F7 0.00033 0.00080 0.01451
F8 -0.00010 -0.00010 -0.00022
F9 -0.00004 -0.00107 0.00051
F10 -0.00035 0.00018 0.00025
F11 0.18459 0.11700 -0.06640
F12 0.00146 -0.00263 0.00037
F13 0.00031 -0.00013 0.00058
F14 0.00009 -0.00023 -0.00007
F15 -0.00163 -0.00198 0.00045
F16 0.00048 -0.00245 -0.00183
F17 -0.00015 -0.00008 0.00014
F18 0.00012 -0.00009 0.00032
F19 0.00038 0.00024 0.00000
F20 0.00025 -0.00323 -0.00361
F21 -0.00079 0.00005 0.00154
F22 -0.00022 0.00042 0.00008
F23 -0.00001 -0.00028 -0.00018
F24 0.01013 0.00931 -0.00345
F25 -0.00038 0.00031 -0.00023
F26 0.00208 -0.00264 0.00140
F27 0.00010 0.00050 0.00007
F28 -0.01194 -0.00677 0.01224
F29 -0.01522 -0.02119 0.00435
F30 0.00034 -0.00027 0.00004
F31 -0.00124 -0.00173 0.00054
F32 -0.00027 -0.00026 0.00029
V1 -0.00040 0.00612 0.00042
V2 0.00019 0.00583 0.00261
V3 -0.15689 -0.10060 0.05094
Dy1 -0.00046 0.00056 -0.00735
Dy2 0.00033 -0.00010 0.00044
Dy3 0.00065 0.00060 -0.00129
Pb1 -0.00012 0.00057 -0.00241
Pb2 0.00052 -0.00030 -0.00128

F11 moved by 0.00248 0.00320 0.01444; energy -82514.740735
F1 0.00017 -0.00024 0.00011
F2 -0.00009 -0.00079 0.00169
F3 0.01894 0.00500 -0.00574
F4 0.00050 0.00073 0.00184
F5 -0.00041 0.00027 0.00148
F6 -0.00014 -0.00020 0.00001
F7 -0.00749 -0.01392 0.02603
F8 -0.00058 0.00093 0.00039
F9 -0.00004 -0.00102 0.00069
F10 -0.00018 0.00020 0.00064
F11 0.02029 0.00607 -0.06049
F12 0.00001 -0.00047 0.00038
F13 0.00055 0.00046 0.00207
F14 -0.00005 -0.00021 0.00026
F15 -0.00038 -0.00061 0.00024
F16 0.00048 0.00111 0.00007
F17 -0.00002 -0.00005 0.00050
F18 -0.00006 0.00000 0.00052
F19 0.00022 0.00022 0.00038
F20 -0.00038 0.00117 0.00078
F21 -0.00095 -0.00035 0.00275
F22 -0.00020 0.00035 0.00036
F23 0.00029 0.00015 -0.00024
F24 -0.01212 0.00104 0.00022
F25 -0.00030 0.00034 0.00026
F26 0.00026 -0.00050 -0.00012
F27 0.00016 0.00051 0.00038
F28 0.00787 0.00088 0.00034
F29 0.00300 0.00335 -0.00656
F30 0.00037 -0.00034 0.00017
F31 -0.00004 -0.00043 -0.00021
F32 -0.00022 -0.00028 0.00063
V1 -0.00069 -0.00050 0.00115
V2 0.00060 -0.00094 -0.00327
V3 -0.02641 -0.00410 0.04508
Dy1 -0.00377 0.00143 -0.00357
Dy2 0.00035 -0.00047 -0.00078
Dy3 0.00032 0.00038 -0.00268
Pb1 -0.00007 0.00072 -0.00348
Pb2 0.00020 0.00021 -0.00228

F11 moved by -0.00248 -0.00320 -0.01444; energy -82514.740734
F1 -0.00044 -0.00003 -0.00114
F2 0.00032 0.00053 -0.00094
F3 -0.01842 -0.00493 0.00617
F4 -0.00006 -0.00022 -0.00118
F5 0.00017 -0.00038 -0.00091
F6 -0.00017 -0.00034 -0.00075
F7 0.00842 0.01425 -0.02532
F8 0.00008 -0.00072 -0.00014
F9 -0.00011 -0.00058 -0.00046
F10 -0.00100 0.00015 -0.00165
F11 -0.02020 -0.00505 0.06009
F12 0.00031 0.00028 0.00023
F13 -0.00001 0.00002 -0.00072
F14 0.00072 -0.00041 -0.00176
F15 -0.00072 -0.00009 0.00030
F16 0.00080 -0.00090 -0.00058
F17 -0.00071 -0.00015 -0.00148
F18 -0.00029 -0.00022 0.00039
F19 0.00088 0.00010 -0.00157
F20 0.00029 -0.00157 0.00038
F21 0.00052 0.00032 -0.00270
F22 -0.00003 0.00001 -0.00076
F23 0.00082 0.00037 -0.00114
F24 0.01303 -0.00070 -0.00009
F25 0.00028 -0.00044 -0.00085
F26 -0.00044 0.00052 -0.00007
F27 -0.00037 0.00003 -0.00145
F28 -0.00838 -0.00147 0.00070
F29 -0.00385 -0.00329 0.00694
F30 0.00007 0.00074 -0.00089
F31 -0.00001 -0.00022 -0.00018
F32 -0.00053 -0.00043 -0.00095
V1 -0.00091 0.00049 0.00229
V2 0.00031 0.00220 -0.00124
V3 0.02563 0.00308 -0.04612
Dy1 0.00343 -0.00201 0.00144
Dy2 0.00085 -0.00001 0.00457
Dy3 0.00089 0.00028 0.00369
Pb1 -0.00031 0.00127 0.00354
Pb2 -0.00084 -0.00037 0.00434

F12 moved by 0.01500 0.00001 0.00000; energy -82514.740193
F1 -0.00033 0.00005 -0.00090
F2 0.01012 0.00274 -0.01191
F3 -0.00004 -0.00025 0.00093
F4 -0.00235 -0.00380 -0.00247
F5 0.00202 -0.00431 -0.00417
F6 -0.00021 -0.00056 -0.00072
F7 0.00440 0.00033 0.00407
F8 0.01546 -0.01590 0.00320
F9 0.00008 0.00009 -0.00036
F10 -0.00043 0.00045 -0.00088
F11 -0.00218 -0.00092 0.00053
F12 -0.12572 0.08999 0.01831
F13 0.00803 -0.00935 0.02104
F14 0.00041 -0.00065 -0.00128
F15 0.06199 0.00104 -0.00499
F16 0.00069 0.00046 -0.00009
F17 -0.00050 -0.00027 -0.00080
F18 -0.00843 0.00911 0.00152
F19 0.00043 0.00018 -0.00065
F20 -0.00188 -0.00571 -0.00893
F21 -0.00020 -0.00002 -0.00011
F22 0.00055 -0.00098 0.00045
F23 0.00079 0.00039 -0.00103
F24 0.00077 -0.00329 -0.00115
F25 -0.00001 -0.00003 -0.00034
F26 -0.00046 0.00029 -0.00063
F27 -0.00009 0.00026 -0.00055
F28 -0.00289 -0.00994 0.01123
F29 -0.00104 0.00098 0.00058
F30 0.00021 0.00017 -0.00053
F31 0.00043 -0.00012 -0.00059
F32 -0.00048 -0.00099 0.00033
V1 -0.00109 -0.00103 0.00318
V2 0.03698 -0.04820 -0.01650
V3 0.00658 0.00629 -0.00557
Dy1 0.00202 -0.00599 -0.00423
Dy2 0.00059 -0.00002 0.00262
Dy3 -0.00389 -0.00443 -0.00231
Pb1 -0.00012 0.00405 0.00215
Pb2 -0.00019 -0.00006 0.00160

F12 moved by -0.01500 -0.00001 0.00000; energy -82514.740184
F1 0.00006 -0.00032 -0.00013
F2 -0.00972 -0.00295 0.01226
F3 0.00008 0.00026 -0.00039
F4 0.00270 0.00432 0.00311
F5 -0.00216 0.00411 0.00460
F6 -0.00009 0.00003 -0.00003
F7 -0.00369 -0.00055 -0.00247
F8 -0.01611 0.01583 -0.00292
F9 -0.00022 -0.00167 0.00059
F10 -0.00076 -0.00011 -0.00015
F11 0.00026 0.00125 -0.00006
F12 0.12698 -0.09308 -0.01796
F13 -0.00735 0.00994 -0.01982
F14 0.00027 0.00002 -0.00024
F15 -0.06433 -0.00113 0.00590
F16 0.00061 -0.00026 -0.00040
F17 -0.00023 0.00006 -0.00021
F18 0.00804 -0.00957 -0.00064
F19 0.00066 0.00015 -0.00055
F20 0.00197 0.00528 0.01009
F21 -0.00020 0.00001 0.00005
F22 -0.00077 0.00133 -0.00085
F23 0.00033 0.00013 -0.00035
F24 0.00003 0.00355 0.00118
F25 0.00000 -0.00008 -0.00024
F26 0.00028 -0.00027 0.00045
F27 -0.00012 0.00027 -0.00054
F28 0.00266 0.00939 -0.01043
F29 0.00024 -0.00078 -0.00013
F30 0.00023 0.00024 -0.00021
F31 -0.00047 -0.00052 0.00020
F32 -0.00027 0.00026 -0.00067
V1 -0.00052 0.00099 0.00025
V2 -0.03718 0.05363 0.01250
V3 -0.00485 -0.00633 0.00313
Dy1 -0.00119 0.00420 0.00207
Dy2 0.00060 -0.00045 0.00121
Dy3 0.00505 0.00504 0.00336
Pb1 -0.00030 -0.00204 -0.00204
Pb2 -0.00046 -0.00010 0.00051

F12 moved by 0.00285 0.01473 0.00000; energy -82514.739752
F1 0.00010 -0.00039 -0.00005
F2 -0.00396 -0.00597 0.00546
F3 -0.00018 0.00069 -0.00130
F4 0.00201 0.01242 0.00857
F5 -0.00106 0.00491 0.00314
F6 -0.00009 0.00011 0.00002
F7 0.00053 0.00816 -0.00777
F8 -0.01514 0.02903 -0.00345
F9 0.00051 -0.00201 0.00136
F10 -0.00096 -0.00020 -0.00035
F11 0.00099 0.00207 -0.00091
F12 0.06880 -0.20265 -0.00822
F13 -0.01218 0.00238 -0.02181
F14 -0.00003 0.00017 0.00013
F15 -0.00895 -0.02025 -0.00099
F16 0.00060 -0.00059 -0.00057
F17 -0.00019 0.00021 -0.00019
F18 0.00482 0.04327 -0.00360
F19 0.00074 0.00005 -0.00065
F20 -0.00685 0.00721 0.01744
F21 -0.00017 0.00004 -0.00007
F22 -0.00096 0.00252 -0.00141
F23 0.00027 0.00007 -0.00028
F24 -0.00080 0.00624 0.00214
F25 -0.00002 -0.00008 -0.00032
F26 0.00049 -0.00040 0.00073
F27 -0.00014 0.00032 -0.00069
F28 -0.00085 0.01340 -0.01588
F29 0.00024 -0.00020 -0.00093
F30 0.00024 0.00021 -0.00020
F31 -0.00066 -0.00062 0.00037
F32 -0.00026 0.00046 -0.00084
V1 -0.00051 0.00170 -0.00024
V2 -0.03073 0.11774 0.01984
V3 -0.00421 -0.01320 0.00851
Dy1 0.00606 -0.00680 -0.00014
Dy2 0.00062 -0.00059 0.00118
Dy3 0.00420 0.00606 0.00465
Pb1 -0.00182 -0.00526 -0.00347
Pb2 -0.00046 -0.00012 0.00083

F12 moved by -0.00285 -0.01473 0.00000; energy -82514.739793
F1 -0.00037 0.00012 -0.00097
F2 0.00407 0.00582 -0.00463
F3 0.00023 -0.00067 0.00187
F4 -0.00158 -0.01214 -0.00816
F5 0.00084 -0.00504 -0.00265
F6 -0.00022 -0.00064 -0.00076
F7 0.00001 -0.00846 0.00947
F8 0.01454 -0.02822 0.00363
F9 -0.00068 0.00047 -0.00113
F10 -0.00022 0.00054 -0.00066
F11 -0.00290 -0.00172 0.00141
F12 -0.06318 0.19345 0.00744
F13 0.01263 -0.00209 0.02297
F14 0.00071 -0.00079 -0.00166
F15 0.00811 0.01926 0.00147
F16 0.00070 0.00079 0.00007
F17 -0.00054 -0.00042 -0.00081
F18 -0.00483 -0.04153 0.00430
F19 0.00035 0.00029 -0.00054
F20 0.00663 -0.00760 -0.01589
F21 -0.00023 -0.00005 0.00001
F22 0.00075 -0.00221 0.00099
F23 0.00085 0.00045 -0.00109
F24 0.00161 -0.00596 -0.00210
F25 0.00000 -0.00004 -0.00027
F26 -0.00067 0.00042 -0.00091
F27 -0.00007 0.00021 -0.00040
F28 0.00090 -0.01402 0.01689
F29 -0.00105 0.00044 0.00139
F30 0.00020 0.00021 -0.00053
F31 0.00061 -0.00002 -0.00076
F32 -0.00050 -0.00120 0.00051
V1 -0.00110 -0.00171 0.00366
V2 0.02542 -0.10814 -0.02296
V3 0.00588 0.01309 -0.01107
Dy1 -0.00575 0.00529 -0.00199
Dy2 0.00057 0.00012 0.00264
Dy3 -0.00297 -0.00536 -0.00369
Pb1 0.00145 0.00725 0.00368
Pb2 -0.00019 -0.00005 0.00125

F12 moved by 0.00248 0.00320 0.01444; energy -82514.740665
F1 0.00069 -0.00073 0.00107
F2 -0.00821 -0.00007 0.00653
F3 0.00019 -0.00003 0.00086
F4 -0.00026 0.00681 0.00272
F5 0.00043 0.00058 -0.00056
F6 0.00014 0.00088 0.00109
F7 -0.00207 0.00163 -0.00428
F8 -0.00520 0.01068 0.00226
F9 -0.00010 0.00017 0.00131
F10 -0.00014 0.00013 0.00085
F11 -0.00087 0.00041 0.00014
F12 0.01626 -0.04272 -0.05881
F13 0.01187 -0.01722 0.00602
F14 -0.00019 -0.00006 0.00036
F15 -0.00147 -0.00472 -0.00775
F16 0.00071 0.00073 0.00060
F17 0.00005 0.00006 0.00070
F18 0.00095 0.00771 -0.00771
F19 0.00005 0.00026 0.00068
F20 -0.01129 0.01846 0.01028
F21 -0.00033 -0.00004 0.00072
F22 0.00031 0.00012 -0.00026
F23 -0.00027 -0.00010 0.00063
F24 -0.00037 0.00100 0.00040
F25 -0.00003 -0.00011 0.00034
F26 0.00056 -0.00056 0.00101
F27 0.00002 0.00012 0.00031
F28 0.00278 -0.00814 0.00348
F29 -0.00053 -0.00080 0.00051
F30 0.00029 0.00025 0.00031
F31 -0.00063 -0.00054 0.00048
F32 -0.00048 -0.00065 0.00049
V1 -0.00072 0.00011 -0.00364
V2 -0.00547 0.02877 0.03615
V3 0.00295 -0.00022 -0.00017
Dy1 0.00140 -0.00244 0.01367
Dy2 0.00034 -0.00011 -0.00163
Dy3 0.00028 0.00230 -0.00422
Pb1 -0.00111 -0.00141 -0.00225
Pb2 -0.00051 -0.00039 -0.00265

F12 moved by -0.00248 -0.00320 -0.01444; energy -82514.740653
F1 -0.00096 0.00045 -0.00210
F2 0.00868 -0.00017 -0.00594
F3 -0.00015 0.00005 -0.00033
F4 0.00072 -0.00648 -0.00211
F5 -0.00068 -0.00070 0.00116
F6 -0.00045 -0.00141 -0.00183
F7 0.00270 -0.00178 0.00576
F8 0.00481 -0.01058 -0.00189
F9 -0.00006 -0.00178 -0.00111
F10 -0.00105 0.00021 -0.00188
F11 -0.00103 -0.00007 0.00034
F12 -0.01595 0.04271 0.05988
F13 -0.01155 0.01807 -0.00478
F14 0.00088 -0.00057 -0.00187
F15 0.00065 0.00398 0.00821
F16 0.00059 -0.00053 -0.00109
F17 -0.00078 -0.00027 -0.00169
F18 -0.00129 -0.00809 0.00850
F19 0.00105 0.00007 -0.00189
F20 0.01080 -0.01815 -0.00869
F21 -0.00007 0.00003 -0.00078
F22 -0.00054 0.00023 -0.00015
F23 0.00139 0.00062 -0.00201
F24 0.00117 -0.00073 -0.00037
F25 0.00002 0.00000 -0.00093
F26 -0.00074 0.00059 -0.00120
F27 -0.00023 0.00042 -0.00139
F28 -0.00282 0.00743 -0.00270
F29 -0.00028 0.00097 -0.00003
F30 0.00015 0.00017 -0.00105
F31 0.00058 -0.00010 -0.00087
F32 -0.00027 -0.00006 -0.00082
V1 -0.00089 -0.00013 0.00707
V2 0.00652 -0.02822 -0.04130
V3 -0.00123 0.00023 -0.00222
Dy1 -0.00204 0.00207 -0.01567
Dy2 0.00086 -0.00035 0.00545
Dy3 0.00092 -0.00170 0.00527
Pb1 0.00074 0.00346 0.00234
Pb2 -0.00014 0.00022 0.00476

F13 moved by 0.01500 0.00001 0.00000; energy -82514.740525
F1 0.00061 -0.00069 0.00095
F2 0.01122 0.01128 -0.00271
F3 0.00049 -0.00002 0.00154
F4 -0.00039 -0.00025 -0.00221
F5 0.00013 0.00030 -0.00183
F6 0.00018 0.00116 0.00138
F7 -0.00039 0.00024 0.00042
F8 -0.00529 -0.00297 -0.00940
F9 -0.00175 0.00133 -0.00102
F10 0.00276 0.00067 0.00038
F11 -0.00122 0.00017 0.00057
F12 0.00781 -0.01430 0.01439
F13 -0.08170 -0.01756 -0.06295
F14 0.00018 -0.00039 -0.00071
F15 -0.00006 0.00435 -0.01488
F16 0.00072 0.00079 0.00059
F17 -0.00020 -0.00018 -0.00009
F18 0.01522 0.01137 0.02393
F19 -0.00295 0.00088 0.00337
F20 0.00532 -0.00098 0.00927
F21 -0.00031 -0.00003 0.00077
F22 0.00998 -0.00479 0.00067
F23 -0.00019 -0.00006 0.00053
F24 0.00022 0.00159 0.00119
F25 0.00014 -0.00060 0.00036
F26 0.00071 -0.00061 0.00120
F27 0.00035 -0.00097 0.00100
F28 0.00046 -0.00081 0.00039
F29 -0.00053 0.00011 0.00060
F30 0.00020 0.00065 0.00020
F31 -0.00056 -0.00049 0.00043
F32 -0.00209 -0.00119 -0.00116
V1 -0.00091 -0.00012 -0.00354
V2 0.02649 0.00459 0.00317
V3 0.00130 -0.00134 -0.00412
Dy1 -0.00329 -0.00067 0.00661
Dy2 0.00068 0.00057 -0.00049
Dy3 0.01810 0.00823 0.03022
Pb1 -0.00147 0.00126 0.00428
Pb2 0.00007 -0.00042 -0.00329

F13 moved by -0.01500 -0.00001 0.00000; energy -82514.740515
F1 -0.00090 0.00043 -0.00200
F2 -0.01127 -0.01193 0.00344
F3 -0.00046 0.00004 -0.00102
F4 0.00083 0.00077 0.00291
F5 -0.00037 -0.00042 0.00242
F6 -0.00049 -0.00172 -0.00216
F7 0.00102 -0.00040 0.00109
F8 0.00491 0.00311 0.00960
F9 0.00161 -0.00293 0.00128
F10 -0.00394 -0.00032 -0.00140
F11 -0.00069 0.00017 -0.00010
F12 -0.00757 0.01395 -0.01353
F13 0.08255 0.01847 0.06529
F14 0.00051 -0.00022 -0.00081
F15 -0.00096 -0.00510 0.01557
F16 0.00058 -0.00059 -0.00110
F17 -0.00054 -0.00002 -0.00092
F18 -0.01517 -0.01118 -0.02227
F19 0.00411 -0.00057 -0.00465
F20 -0.00527 0.00064 -0.00830
F21 -0.00008 0.00001 -0.00084
F22 -0.01036 0.00537 -0.00124
F23 0.00133 0.00058 -0.00194
F24 0.00060 -0.00131 -0.00116
F25 -0.00016 0.00049 -0.00096
F26 -0.00090 0.00064 -0.00140
F27 -0.00057 0.00152 -0.00211
F28 -0.00056 0.00032 0.00031
F29 -0.00027 0.00008 -0.00015
F30 0.00024 -0.00024 -0.00095
F31 0.00053 -0.00015 -0.00083
F32 0.00133 0.00047 0.00084
V1 -0.00071 0.00008 0.00705
V2 -0.02607 -0.00338 -0.00840
V3 0.00040 0.00133 0.00172
Dy1 0.00286 0.00009 -0.00876
Dy2 0.00051 -0.00105 0.00436
Dy3 -0.01700 -0.00783 -0.03011
Pb1 0.00112 0.00064 -0.00421
Pb2 -0.00073 0.00026 0.00547

F13 moved by 0.00285 0.01473 0.00000; energy -82514.740592
F1 0.00022 -0.00044 0.00026
F2 0.01072 0.00895 -0.00075
F3 0.00032 0.00010 0.00099
F4 0.00016 0.00166 -0.00073
F5 0.00112 0.00655 -0.00128
F6 0.00005 0.00061 0.00070
F7 -0.00002 0.00088 0.00031
F8 -0.00588 0.00936 0.02024
F9 -0.00087 0.00927 0.00358
F10 0.00173 0.00079 0.00095
F11 -0.00080 0.00050 0.00042
F12 -0.00779 0.00133 -0.01421
F13 -0.03283 -0.06782 -0.03907
F14 -0.00004 0.00029 -0.00089
F15 0.00347 -0.00054 -0.01482
F16 0.00068 0.00043 0.00016
F17 -0.00013 0.00060 -0.00005
F18 0.01342 0.00122 0.01793
F19 -0.00102 0.00048 0.00154
F20 0.00072 0.00419 0.00683
F21 -0.00025 -0.00005 0.00048
F22 0.00045 -0.00074 -0.00294
F23 0.00015 0.00010 -0.00002
F24 -0.00012 0.00186 0.00112
F25 0.00020 -0.00058 -0.00007
F26 0.00038 -0.00038 0.00066
F27 0.00021 -0.00130 0.00058
F28 0.00050 0.00065 -0.00051
F29 -0.00050 0.00084 0.00034
F30 0.00013 0.00081 0.00004
F31 -0.00040 -0.00046 0.00022
F32 -0.00099 0.00003 -0.00602
V1 -0.00078 0.00001 -0.00128
V2 0.00772 0.02873 -0.00138
V3 0.00057 -0.00327 -0.00276
Dy1 -0.00026 -0.00896 0.00424
Dy2 0.00102 -0.00034 0.00151
Dy3 0.01150 0.01186 0.02096
Pb1 -0.00239 -0.00735 0.00501
Pb2 -0.00037 0.00021 -0.00226

F13 moved by -0.00285 -0.01473 0.00000; energy -82514.740583
F1 -0.00051 0.00017 -0.00131
F2 -0.01088 -0.00942 0.00146
F3 -0.00028 -0.00008 -0.00046
F4 0.00028 -0.00115 0.00142
F5 -0.00135 -0.00642 0.00186
F6 -0.00036 -0.00116 -0.00147
F7 0.00066 -0.00104 0.00120
F8 0.00519 -0.00905 -0.01954
F9 0.00073 -0.01110 -0.00351
F10 -0.00289 -0.00044 -0.00197
F11 -0.00110 -0.00016 0.00006
F12 0.00822 -0.00144 0.01501
F13 0.03376 0.06827 0.04100
F14 0.00073 -0.00091 -0.00064
F15 -0.00463 -0.00005 0.01556
F16 0.00062 -0.00023 -0.00066
F17 -0.00061 -0.00082 -0.00098
F18 -0.01348 -0.00152 -0.01669
F19 0.00211 -0.00015 -0.00274
F20 -0.00080 -0.00443 -0.00586
F21 -0.00015 0.00003 -0.00055
F22 -0.00065 0.00109 0.00251
F23 0.00098 0.00042 -0.00138
F24 0.00092 -0.00159 -0.00108
F25 -0.00021 0.00046 -0.00053
F26 -0.00057 0.00042 -0.00086
F27 -0.00043 0.00184 -0.00169
F28 -0.00060 -0.00114 0.00121
F29 -0.00030 -0.00065 0.00011
F30 0.00030 -0.00039 -0.00078
F31 0.00037 -0.00018 -0.00062
F32 0.00024 -0.00075 0.00559
V1 -0.00084 -0.00005 0.00478
V2 -0.00705 -0.02785 -0.00426
V3 0.00112 0.00325 0.00035
Dy1 -0.00014 0.00833 -0.00639
Dy2 0.00018 -0.00014 0.00237
Dy3 -0.01027 -0.01087 -0.01997
Pb1 0.00196 0.00937 -0.00490
Pb2 -0.00028 -0.00037 0.00440

F13 moved by 0.00248 0.00320 0.01444; energy -82514.738948
F1 0.00383 -0.00298 0.00705
F2 0.01218 0.01585 -0.01904
F3 0.00239 -0.00031 0.00610
F4 -0.00542 -0.00244 -0.01266
F5 0.00448 -0.00319 -0.01181
F6 0.00137 0.00593 0.00740
F7 -0.00063 0.00071 -0.00072
F8 -0.01294 0.02849 0.01961
F9 -0.00309 0.01784 0.00030
F10 0.01151 0.00365 0.00772
F11 -0.00168 0.00046 0.00179
F12 0.01915 -0.02755 0.00650
F13 -0.07890 -0.04388 -0.28247
F14 -0.00024 -0.00075 -0.00044
F15 -0.01796 -0.02044 0.01029
F16 0.00091 0.00349 0.00396
F17 0.00038 -0.00073 0.00335
F18 0.02947 0.01501 0.01593
F19 -0.00628 0.00195 0.00999
F20 0.00194 -0.00056 0.03685
F21 -0.00082 -0.00016 0.00399
F22 0.00818 -0.01080 -0.00293
F23 -0.00335 -0.00139 0.00558
F24 -0.00100 0.00523 0.00391
F25 0.00027 -0.00134 0.00324
F26 0.00323 -0.00282 0.00547
F27 0.00118 -0.00342 0.00546
F28 0.00071 -0.00096 -0.00019
F29 -0.00039 -0.00065 0.00199
F30 0.00028 0.00165 0.00271
F31 -0.00304 -0.00133 0.00320
F32 -0.00428 -0.01251 0.01095
V1 -0.00027 -0.00012 -0.02399
V2 0.02465 0.02217 0.11771
V3 0.00086 -0.00449 -0.01407
Dy1 -0.00142 0.00497 0.03496
Dy2 -0.00100 0.00390 -0.01300
Dy3 0.01349 0.00680 0.05008
Pb1 0.00260 0.00708 0.01620
Pb2 -0.00034 -0.00227 -0.02095

F13 moved by -0.00248 -0.00320 -0.01444; energy -82514.738979
F1 -0.00408 0.00270 -0.00804
F2 -0.01195 -0.01602 0.01997
F3 -0.00235 0.00033 -0.00558
F4 0.00583 0.00293 0.01329
F5 -0.00475 0.00291 0.01241
F6 -0.00167 -0.00647 -0.00814
F7 0.00121 -0.00083 0.00211
F8 0.01198 -0.02750 -0.01893
F9 0.00299 -0.01965 0.00001
F10 -0.01302 -0.00339 -0.00879
F11 -0.00021 -0.00010 -0.00132
F12 -0.01864 0.02691 -0.00607
F13 0.07967 0.04467 0.27262
F14 0.00089 0.00012 -0.00099
F15 0.01658 0.01943 -0.00983
F16 0.00039 -0.00330 -0.00446
F17 -0.00109 0.00052 -0.00428
F18 -0.02881 -0.01474 -0.01475
F19 0.00747 -0.00164 -0.01127
F20 -0.00193 0.00030 -0.03465
F21 0.00042 0.00015 -0.00405
F22 -0.00849 0.01115 0.00271
F23 0.00445 0.00190 -0.00693
F24 0.00180 -0.00490 -0.00386
F25 -0.00030 0.00126 -0.00382
F26 -0.00340 0.00284 -0.00564
F27 -0.00139 0.00406 -0.00657
F28 -0.00076 0.00050 0.00080
F29 -0.00041 0.00081 -0.00155
F30 0.00017 -0.00129 -0.00343
F31 0.00299 0.00069 -0.00359
F32 0.00365 0.01204 -0.01138
V1 -0.00133 0.00013 0.02736
V2 -0.02107 -0.02012 -0.10623
V3 0.00082 0.00439 0.01177
Dy1 0.00095 -0.00569 -0.03656
Dy2 0.00218 -0.00440 0.01668
Dy3 -0.01555 -0.00781 -0.05557
Pb1 -0.00291 -0.00489 -0.01649
Pb2 -0.00032 0.00209 0.02310

F14 moved by 0.01500 0.00001 0.00000; energy -82514.740023
F1 -0.00284 0.00100 -0.00265
F2 0.00050 0.00097 0.00120
F3 -0.00052 0.00011 -0.00111
F4 -0.00412 -0.00266 -0.00801
F5 0.00283 0.00049 0.00793
F6 -0.00050 -0.00036 -0.00065
F7 -0.00031 0.00031 -0.00094
F8 -0.00036 -0.00002 -0.00011
F9 0.00876 -0.01258 -0.00073
F10 -0.00044 0.00124 0.00181
F11 -0.00056 0.00035 -0.00027
F12 0.00022 -0.00048 -0.00018
F13 0.00010 -0.00011 0.00019
F14 -0.14734 -0.00876 0.05568
F15 -0.00049 -0.00048 -0.00008
F16 0.00059 -0.00058 -0.00113
F17 0.03819 0.00058 0.01615
F18 0.00037 0.00013 -0.00001
F19 -0.00076 -0.00035 0.00185
F20 -0.00014 -0.00022 -0.00076
F21 0.00023 0.00031 -0.00063
F22 -0.00394 0.01236 -0.00231
F23 0.00375 0.00223 -0.00346
F24 0.00052 -0.00011 -0.00057
F25 0.00382 -0.00436 -0.00021
F26 -0.00064 0.00065 -0.00100
F27 -0.00222 0.00067 0.00280
F28 0.00056 -0.00007 -0.00100
F29 -0.00032 -0.00026 -0.00032
F30 -0.00161 0.00681 -0.00518
F31 0.00058 0.00002 -0.00071
F32 0.01433 -0.01374 0.00315
V1 -0.00130 -0.00147 0.00603
V2 -0.00017 0.00079 0.00097
V3 0.00072 0.00003 0.00336
Dy1 0.00364 -0.00004 0.00069
Dy2 -0.00098 -0.00300 -0.00684
Dy3 0.00106 0.00105 -0.00824
Pb1 0.08756 0.02050 -0.05322
Pb2 0.00125 -0.00086 -0.00149

F14 moved by -0.01500 -0.00001 0.00000; energy -82514.739969
F1 0.00254 -0.00126 0.00162
F2 -0.00029 -0.00123 -0.00048
F3 0.00057 -0.00009 0.00166
F4 0.00467 0.00320 0.00874
F5 -0.00289 -0.00066 -0.00737
F6 0.00020 -0.00016 -0.00009
F7 0.00094 -0.00047 0.00244
F8 -0.00014 0.00024 0.00037
F9 -0.00902 0.01133 0.00102
F10 -0.00076 -0.00095 -0.00286
F11 -0.00135 -0.00001 0.00074
F12 0.00008 0.00030 0.00078
F13 0.00044 0.00060 0.00115
F14 0.15672 0.01049 -0.06129
F15 -0.00060 -0.00022 0.00062
F16 0.00071 0.00079 0.00064
F17 -0.03945 -0.00079 -0.01794
F18 -0.00072 -0.00035 0.00091
F19 0.00188 0.00068 -0.00308
F20 0.00005 -0.00012 0.00196
F21 -0.00063 -0.00033 0.00059
F22 0.00394 -0.01216 0.00190
F23 -0.00265 -0.00172 0.00211
F24 0.00029 0.00040 0.00062
F25 -0.00385 0.00429 -0.00037
F26 0.00046 -0.00063 0.00082
F27 0.00205 0.00000 -0.00381
F28 -0.00066 -0.00042 0.00170
F29 -0.00048 0.00043 0.00078
F30 0.00195 -0.00644 0.00451
F31 -0.00063 -0.00066 0.00032
F32 -0.01494 0.01254 -0.00348
V1 -0.00031 0.00143 -0.00263
V2 0.00109 0.00043 -0.00551
V3 0.00097 -0.00005 -0.00580
Dy1 -0.00405 -0.00054 -0.00266
Dy2 0.00253 0.00237 0.01016
Dy3 0.00026 -0.00048 0.00937
Pb1 -0.09694 -0.02040 0.05833
Pb2 -0.00197 0.00071 0.00356

F14 moved by 0.00285 0.01473 0.00000; energy -82514.740623
F1 0.00025 -0.00075 0.00001
F2 0.00059 0.00241 0.00181
F3 0.00006 0.00001 0.00038
F4 -0.00115 -0.00190 0.00087
F5 0.00052 -0.00174 0.00148
F6 -0.00049 -0.00079 -0.00110
F7 0.00052 -0.00014 0.00106
F8 -0.00025 -0.00011 0.00014
F9 -0.00402 0.00143 0.00184
F10 -0.00039 0.00755 -0.00240
F11 -0.00099 0.00015 0.00027
F12 -0.00017 0.00038 0.00041
F13 0.00016 0.00079 0.00001
F14 -0.03772 -0.06216 0.00468
F15 -0.00022 0.00008 0.00034
F16 0.00062 0.00003 -0.00023
F17 0.00587 -0.00515 0.00042
F18 0.00025 0.00008 0.00014
F19 -0.00007 0.00135 -0.00050
F20 -0.00001 -0.00009 0.00048
F21 -0.00010 0.00085 0.00021
F22 0.00301 0.01137 -0.00701
F23 -0.00093 -0.00093 0.00123
F24 0.00042 0.00007 0.00003
F25 0.00006 0.00069 0.00003
F26 -0.00008 -0.00016 -0.00004
F27 0.00301 0.01278 0.00663
F28 -0.00022 -0.00029 0.00062
F29 -0.00041 0.00015 0.00028
F30 0.00190 0.00461 -0.00969
F31 -0.00023 -0.00052 -0.00017
F32 -0.00887 0.00604 -0.00052
V1 -0.00005 0.00152 0.00162
V2 -0.00003 -0.00033 -0.00123
V3 0.00084 0.00009 -0.00161
Dy1 0.00019 -0.00017 -0.00418
Dy2 -0.00624 0.01774 0.02101
Dy3 0.00165 -0.01335 0.00015
Pb1 0.04301 0.02700 -0.02067
Pb2 -0.00030 -0.00851 0.00324

F14 moved by -0.00285 -0.01473 0.00000; energy -82514.740633
F1 -0.00050 0.00046 -0.00100
F2 -0.00035 -0.00264 -0.00104
F3 -0.00002 0.00001 0.00017
F4 0.00158 0.00239 -0.00025
F5 -0.00076 0.00160 -0.00097
F6 0.00019 0.00025 0.00035
F7 0.00011 -0.00002 0.00044
F8 -0.00025 0.00033 0.00012
F9 0.00382 -0.00303 -0.00159
F10 -0.00083 -0.00699 0.00132
F11 -0.00092 0.00020 0.00020
F12 0.00046 -0.00056 0.00019
F13 0.00039 -0.00031 0.00132
F14 0.03883 0.06101 -0.00639
F15 -0.00087 -0.00078 0.00020
F16 0.00068 0.00018 -0.00025
F17 -0.00648 0.00497 -0.00145
F18 -0.00060 -0.00030 0.00077
F19 0.00117 -0.00102 -0.00071
F20 -0.00008 -0.00026 0.00072
F21 -0.00030 -0.00086 -0.00028
F22 -0.00341 -0.01134 0.00689
F23 0.00203 0.00142 -0.00259
F24 0.00039 0.00022 0.00002
F25 -0.00013 -0.00071 -0.00061
F26 -0.00009 0.00018 -0.00013
F27 -0.00329 -0.01257 -0.00799
F28 0.00013 -0.00019 0.00007
F29 -0.00039 0.00003 0.00018
F30 -0.00143 -0.00420 0.00878
F31 0.00018 -0.00013 -0.00021
F32 0.00830 -0.00680 0.00016
V1 -0.00156 -0.00152 0.00176
V2 0.00095 0.00155 -0.00331
V3 0.00084 -0.00012 -0.00082
Dy1 -0.00059 -0.00038 0.00218
Dy2 0.00754 -0.01794 -0.01726
Dy3 -0.00052 0.01397 0.00090
Pb1 -0.04391 -0.02436 0.02121
Pb2 -0.00030 0.00834 -0.00104

F14 moved by 0.00248 0.00320 0.01444; energy -82514.740383
F1 0.00368 -0.00234 0.00462
F2 0.00109 0.00266 -0.00006
F3 0.00136 -0.00024 0.00363
F4 0.00076 0.00316 0.01426
F5 0.00646 -0.00169 0.00403
F6 0.00025 -0.00014 0.00055
F7 0.00234 -0.00087 0.00541
F8 0.00012 -0.00067 0.00087
F9 -0.00575 0.00744 -0.00223
F10 -0.00241 0.00142 -0.00754
F11 -0.00193 -0.00029 0.00147
F12 -0.00041 0.00094 0.00124
F13 0.00027 0.00018 0.00073
F14 0.02850 -0.01960 -0.10339
F15 -0.00033 0.00023 0.00112
F16 0.00078 0.00181 0.00192
F17 0.00726 -0.00152 -0.00966
F18 -0.00080 -0.00058 0.00113
F19 0.00228 0.00032 -0.00531
F20 0.00026 -0.00007 0.00362
F21 -0.00093 -0.00018 0.00150
F22 -0.00007 -0.01091 -0.00128
F23 -0.00476 -0.00318 0.00574
F24 0.00018 0.00061 0.00138
F25 -0.00620 0.00929 0.00010
F26 0.00120 -0.00156 0.00217
F27 0.00350 0.01369 -0.00081
F28 -0.00182 -0.00084 0.00392
F29 -0.00060 0.00098 0.00157
F30 -0.00040 -0.01206 0.00665
F31 -0.00142 -0.00109 0.00112
F32 -0.00344 0.00039 -0.00832
V1 0.00033 0.00315 -0.00972
V2 0.00070 0.00099 -0.00842
V3 0.00098 0.00010 -0.01235
Dy1 -0.00407 -0.00407 -0.01239
Dy2 -0.00973 0.01568 0.05429
Dy3 0.00051 -0.00313 0.01634
Pb1 -0.01450 0.00318 0.03480
Pb2 -0.00323 -0.00112 0.00731

F14 moved by -0.00248 -0.00320 -0.01444; energy -82514.740387
F1 -0.00402 0.00210 -0.00569
F2 -0.00084 -0.00285 0.00077
F3 -0.00132 0.00026 -0.00312
F4 -0.00047 -0.00267 -0.01337
F5 -0.00652 0.00153 -0.00332
F6 -0.00055 -0.00038 -0.00128
F7 -0.00173 0.00072 -0.00395
F8 -0.00061 0.00088 -0.00062
F9 0.00562 -0.00908 0.00242
F10 0.00123 -0.00113 0.00661
F11 0.00003 0.00063 -0.00100
F12 0.00071 -0.00111 -0.00065
F13 0.00026 0.00030 0.00054
F14 -0.02968 0.02047 0.10573
F15 -0.00076 -0.00092 -0.00061
F16 0.00052 -0.00161 -0.00244
F17 -0.00804 0.00140 0.00892
F18 0.00046 0.00036 -0.00024
F19 -0.00122 -0.00001 0.00419
F20 -0.00035 -0.00028 -0.00246
F21 0.00054 0.00017 -0.00158
F22 -0.00018 0.01135 0.00078
F23 0.00598 0.00378 -0.00724
F24 0.00063 -0.00033 -0.00135
F25 0.00635 -0.00965 -0.00069
F26 -0.00140 0.00161 -0.00238
F27 -0.00378 -0.01342 -0.00023
F28 0.00175 0.00036 -0.00326
F29 -0.00020 -0.00082 -0.00113
F30 0.00088 0.01274 -0.00751
F31 0.00140 0.00046 -0.00152
F32 0.00262 -0.00096 0.00806
V1 -0.00198 -0.00325 0.01323
V2 0.00021 0.00023 0.00403
V3 0.00070 -0.00012 0.01002
Dy1 0.00365 0.00345 0.01047
Dy2 0.01289 -0.01765 -0.05455
Dy3 0.00070 0.00374 -0.01537
Pb1 0.01393 -0.00123 -0.03475
Pb2 0.00260 0.00102 -0.00540

F15 moved by 0.01500 0.00001 0.00000; energy -82514.739805
F1 -0.00019 -0.00016 -0.00059
F2 0.00170 -0.00013 0.01437
F3 -0.00008 0.00037 -0.00008
F4 0.00574 0.00281 0.00398
F5 -0.00198 0.00309 0.00234
F6 -0.00017 -0.00033 -0.00043
F7 -0.00264 0.00218 -0.00084
F8 -0.00601 0.01097 -0.00074
F9 -0.00027 -0.00160 0.00035
F10 -0.00072 -0.00018 -0.00026
F11 -0.00003 0.00109 0.00005
F12 0.06394 -0.02132 -0.00721
F13 0.00063 0.00428 -0.01834
F14 0.00039 0.00001 -0.00062
F15 -0.17825 -0.08975 0.00416
F16 0.00063 -0.00068 -0.00098
F17 -0.00037 0.00005 -0.00060
F18 0.02913 0.00464 -0.00869
F19 0.00075 0.00013 -0.00078
F20 0.01299 0.01180 0.01717
F21 -0.00019 0.00000 -0.00007
F22 -0.00011 0.00097 -0.00139
F23 0.00060 0.00023 -0.00075
F24 0.00017 0.00337 0.00137
F25 0.00002 -0.00010 -0.00038
F26 0.00033 -0.00030 0.00030
F27 -0.00016 0.00024 -0.00078
F28 0.00461 0.00245 -0.00290
F29 -0.00069 0.00054 0.00016
F30 0.00019 0.00027 -0.00038
F31 -0.00036 -0.00051 -0.00004
F32 -0.00043 0.00013 -0.00092
V1 -0.00085 0.00159 0.00236
V2 0.07664 0.07730 0.00252
V3 -0.00066 -0.00666 0.00083
Dy1 -0.00936 -0.00897 -0.00759
Dy2 0.00071 -0.00051 0.00224
Dy3 0.00503 0.00494 0.00217
Pb1 -0.00030 -0.00222 -0.00027
Pb2 -0.00039 0.00006 0.00127

F15 moved by -0.01500 -0.00001 0.00000; energy -82514.739865
F1 -0.00009 -0.00012 -0.00044
F2 -0.00133 -0.00011 -0.01369
F3 0.00011 -0.00034 0.00061
F4 -0.00528 -0.00227 -0.00330
F5 0.00179 -0.00321 -0.00183
F6 -0.00014 -0.00020 -0.00032
F7 0.00323 -0.00220 0.00230
F8 0.00527 -0.01082 0.00100
F9 0.00011 0.00001 -0.00012
F10 -0.00047 0.00052 -0.00076
F11 -0.00187 -0.00073 0.00042
F12 -0.06239 0.02056 0.00739
F13 -0.00028 -0.00381 0.01951
F14 0.00029 -0.00063 -0.00090
F15 0.16860 0.08226 -0.00224
F16 0.00067 0.00088 0.00048
F17 -0.00037 -0.00026 -0.00040
F18 -0.02890 -0.00489 0.00946
F19 0.00034 0.00020 -0.00042
F20 -0.01291 -0.01182 -0.01547
F21 -0.00021 -0.00001 0.00001
F22 -0.00012 -0.00062 0.00096
F23 0.00051 0.00029 -0.00063
F24 0.00061 -0.00302 -0.00131
F25 -0.00003 -0.00002 -0.00020
F26 -0.00051 0.00032 -0.00048
F27 -0.00004 0.00030 -0.00031
F28 -0.00475 -0.00297 0.00363
F29 -0.00014 -0.00030 0.00027
F30 0.00024 0.00014 -0.00036
F31 0.00031 -0.00013 -0.00035
F32 -0.00033 -0.00085 0.00058
V1 -0.00077 -0.00160 0.00106
V2 -0.06840 -0.06843 -0.00800
V3 0.00246 0.00645 -0.00321
Dy1 0.00843 0.00780 0.00543
Dy2 0.00049 0.00004 0.00158
Dy3 -0.00381 -0.00426 -0.00115
Pb1 -0.00009 0.00418 0.00039
Pb2 -0.00026 -0.00023 0.00084

F15 moved by 0.00285 0.01473 0.00000; energy -82514.739862
F1 -0.00004 -0.00030 -0.00031
F2 0.00260 -0.00475 0.01612
F3 -0.00058 0.00084 -0.00094
F4 0.01056 0.00615 0.00895
F5 -0.00227 0.00488 0.00315
F6 -0.00012 -0.00010 -0.00019
F7 -0.00680 0.01365 -0.00657
F8 0.00545 0.03337 -0.00300
F9 -0.00003 -0.00228 0.00083
F10 -0.00081 -0.00030 -0.00018
F11 0.00050 0.00171 -0.00058
F12 0.01288 -0.02394 -0.00123
F13 0.00498 -0.00023 -0.02382
F14 0.00023 0.00020 -0.00023
F15 -0.12136 -0.14980 -0.00383
F16 0.00061 -0.00091 -0.00097
F17 -0.00030 0.00018 -0.00044
F18 0.02559 0.01471 -0.01108
F19 0.00080 0.00009 -0.00076
F20 0.01694 0.00554 0.01753
F21 -0.00018 0.00002 -0.00010
F22 -0.00047 0.00204 -0.00191
F23 0.00043 0.00012 -0.00051
F24 -0.00130 0.00683 0.00204
F25 0.00001 -0.00011 -0.00038
F26 0.00057 -0.00048 0.00073
F27 -0.00017 0.00025 -0.00081
F28 0.00580 0.00335 -0.00524
F29 -0.00132 0.00126 -0.00112
F30 0.00020 0.00028 -0.00029
F31 -0.00059 -0.00063 0.00022
F32 -0.00042 0.00044 -0.00108
V1 -0.00075 0.00225 0.00095
V2 0.04747 0.08853 0.00845
V3 0.00226 -0.01347 0.00674
Dy1 -0.00588 0.00912 -0.00458
Dy2 0.00069 -0.00061 0.00181
Dy3 0.00581 0.00697 0.00369
Pb1 -0.00056 -0.00475 -0.00215
Pb2 -0.00045 -0.00001 0.00113

F15 moved by -0.00285 -0.01473 0.00000; energy -82514.739894
F1 -0.00024 0.00003 -0.00073
F2 -0.00233 0.00475 -0.01544
F3 0.00063 -0.00082 0.00151
F4 -0.01041 -0.00573 -0.00855
F5 0.00212 -0.00506 -0.00273
F6 -0.00018 -0.00045 -0.00057
F7 0.00767 -0.01412 0.00830
F8 -0.00565 -0.03207 0.00314
F9 -0.00014 0.00076 -0.00062
F10 -0.00037 0.00065 -0.00084
F11 -0.00242 -0.00137 0.00107
F12 -0.01330 0.02395 0.00194
F13 -0.00446 0.00051 0.02511
F14 0.00046 -0.00083 -0.00130
F15 0.11333 0.14652 0.00631
F16 0.00069 0.00111 0.00046
F17 -0.00044 -0.00039 -0.00057
F18 -0.02555 -0.01435 0.01183
F19 0.00030 0.00024 -0.00044
F20 -0.01675 -0.00600 -0.01596
F21 -0.00022 -0.00004 0.00003
F22 0.00027 -0.00175 0.00150
F23 0.00070 0.00040 -0.00088
F24 0.00213 -0.00662 -0.00199
F25 -0.00003 0.00000 -0.00021
F26 -0.00076 0.00050 -0.00092
F27 -0.00004 0.00028 -0.00028
F28 -0.00602 -0.00387 0.00608
F29 0.00050 -0.00100 0.00159
F30 0.00023 0.00014 -0.00045
F31 0.00055 -0.00002 -0.00062
F32 -0.00035 -0.00118 0.00074
V1 -0.00087 -0.00228 0.00254
V2 -0.03838 -0.08245 -0.01393
V3 -0.00058 0.01344 -0.00938
Dy1 0.00408 -0.01326 0.00161
Dy2 0.00051 0.00014 0.00205
Dy3 -0.00461 -0.00633 -0.00276
Pb1 0.00017 0.00680 0.00240
Pb2 -0.00020 -0.00015 0.00099

F15 moved by 0.00248 0.00320 0.01444; energy -82514.740524
F1 0.00076 -0.00079 0.00121
F2 0.00667 0.00347 0.01973
F3 0.00030 -0.00008 0.00075
F4 0.00369 0.00202 0.00267
F5 -0.00055 0.00138 0.00043
F6 0.00017 0.00104 0.00124
F7 -0.00240 0.00130 -0.00388
F8 0.00006 0.00842 -0.00511
F9 -0.00044 -0.00023 0.00080
F10 0.00007 0.00003 0.00132
F11 -0.00074 0.00047 0.00007
F12 0.00539 -0.00801 -0.00794
F13 -0.01316 -0.01127 0.00816
F14 -0.00002 -0.00003 0.00027
F15 -0.04412 -0.04825 -0.06642
F16 0.00068 0.00075 0.00067
F17 0.00002 -0.00001 0.00068
F18 0.01153 0.00487 -0.00003
F19 0.00009 0.00034 0.00073
F20 0.02193 0.01472 0.00667
F21 -0.00032 -0.00004 0.00076
F22 -0.00003 -0.00013 -0.00028
F23 -0.00037 -0.00014 0.00076
F24 0.00018 0.00215 0.00057
F25 0.00000 -0.00017 0.00038
F26 0.00058 -0.00058 0.00113
F27 -0.00001 0.00003 0.00035
F28 0.00199 0.00018 -0.00353
F29 0.00068 -0.00188 0.00075
F30 0.00026 0.00035 0.00035
F31 -0.00075 -0.00057 0.00061
F32 -0.00049 -0.00084 0.00067
V1 -0.00046 0.00010 -0.00447
V2 0.00452 0.01804 0.03702
V3 -0.00007 -0.00096 0.00096
Dy1 0.00291 0.01222 0.01413
Dy2 0.00031 -0.00001 -0.00181
Dy3 0.00186 0.00316 -0.00569
Pb1 -0.00013 -0.00049 -0.00173
Pb2 -0.00059 -0.00048 -0.00294

F15 moved by -0.00248 -0.00320 -0.01444; energy -82514.740515
F1 -0.00104 0.00052 -0.00224
F2 -0.00679 -0.00391 -0.01991
F3 -0.00026 0.00009 -0.00021
F4 -0.00329 -0.00153 -0.00204
F5 0.00033 -0.00152 0.00013
F6 -0.00047 -0.00157 -0.00199
F7 0.00303 -0.00143 0.00536
F8 -0.00060 -0.00835 0.00531
F9 0.00029 -0.00137 -0.00058
F10 -0.00127 0.00032 -0.00236
F11 -0.00117 -0.00013 0.00040
F12 -0.00548 0.00797 0.00863
F13 0.01398 0.01201 -0.00700
F14 0.00069 -0.00060 -0.00178
F15 0.04376 0.04854 0.06788
F16 0.00061 -0.00054 -0.00116
F17 -0.00075 -0.00020 -0.00168
F18 -0.01202 -0.00511 0.00117
F19 0.00100 -0.00001 -0.00193
F20 -0.02121 -0.01453 -0.00517
F21 -0.00008 0.00003 -0.00082
F22 -0.00021 0.00048 -0.00011
F23 0.00149 0.00066 -0.00214
F24 0.00064 -0.00187 -0.00055
F25 -0.00001 0.00006 -0.00096
F26 -0.00076 0.00061 -0.00131
F27 -0.00020 0.00051 -0.00143
F28 -0.00210 -0.00066 0.00423
F29 -0.00145 0.00202 -0.00027
F30 0.00017 0.00006 -0.00109
F31 0.00070 -0.00008 -0.00101
F32 -0.00025 0.00013 -0.00100
V1 -0.00115 -0.00013 0.00788
V2 -0.00413 -0.01744 -0.04193
V3 0.00176 0.00097 -0.00334
Dy1 -0.00365 -0.01367 -0.01617
Dy2 0.00088 -0.00046 0.00562
Dy3 -0.00070 -0.00259 0.00674
Pb1 -0.00025 0.00253 0.00180
Pb2 -0.00005 0.00031 0.00505

F16 moved by 0.01500 0.00001 0.00000; energy -82514.740759
F1 0.00233 0.00282 0.01526
F2 0.00009 -0.00021 0.00055
F3 0.00324 0.00410 0.00188
F4 0.00029 0.00031 0.00050
F5 -0.00016 -0.00002 0.00042
F6 0.00396 0.00059 0.00071
F7 0.00050 -0.00004 0.00108
F8 -0.00024 0.00011 0.00017
F9 -0.00008 -0.00082 0.00018
F10 -0.00057 0.00017 -0.00040
F11 -0.00023 0.00019 -0.00006
F12 0.00019 -0.00014 0.00036
F13 0.00033 0.00025 0.00090
F14 0.00028 -0.00033 -0.00061
F15 -0.00056 -0.00038 0.00031
F16 -0.05086 -0.01469 -0.00755
F17 -0.00047 0.00000 -0.00043
F18 -0.00016 -0.00011 0.00048
F19 0.00052 0.00016 -0.00062
F20 -0.00003 -0.00016 0.00061
F21 -0.00017 0.00001 0.00016
F22 -0.00013 0.00019 -0.00012
F23 0.00691 -0.00821 -0.01835
F24 0.00046 0.00028 0.00014
F25 -0.00022 0.00022 -0.00048
F26 -0.00243 -0.01523 -0.00340
F27 0.00003 0.00025 -0.00029
F28 0.00035 0.00009 0.00084
F29 0.00637 -0.00104 -0.00223
F30 0.00100 0.00005 -0.00034
F31 0.00720 0.02126 0.00659
F32 -0.00034 -0.00038 -0.00004
V1 0.02587 0.00992 0.00837
V2 0.00030 0.00071 -0.00256
V3 -0.00097 0.00042 -0.00264
Dy1 -0.00020 -0.00027 -0.00158
Dy2 -0.00292 -0.00081 0.00220
Dy3 0.00053 0.00037 0.00009
Pb1 -0.00014 0.00097 -0.00044
Pb2 0.00016 -0.00053 0.00040

F16 moved by -0.01500 -0.00001 0.00000; energy -82514.740740
F1 -0.00271 -0.00304 -0.01615
F2 0.00015 -0.00001 0.00013
F3 -0.00327 -0.00426 -0.00137
F4 0.00013 0.00019 0.00012
F5 -0.00005 -0.00011 0.00010
F6 -0.00438 -0.00155 -0.00184
F7 0.00011 -0.00012 0.00038
F8 -0.00025 0.00010 0.00009
F9 -0.00008 -0.00077 0.00003
F10 -0.00063 0.00017 -0.00065
F11 -0.00169 0.00014 0.00054
F12 0.00011 -0.00002 0.00023
F13 0.00020 0.00022 0.00038
F14 0.00040 -0.00029 -0.00091
F15 -0.00052 -0.00031 0.00021
F16 0.05221 0.01734 0.00880
F17 -0.00027 -0.00021 -0.00058
F18 -0.00019 -0.00011 0.00041
F19 0.00061 0.00015 -0.00064
F20 -0.00006 -0.00018 0.00057
F21 -0.00025 -0.00005 -0.00019
F22 -0.00011 0.00017 -0.00030
F23 -0.00586 0.00892 0.01739
F24 0.00036 -0.00004 -0.00012
F25 0.00021 -0.00036 -0.00010
F26 0.00242 0.01539 0.00324
F27 -0.00024 0.00028 -0.00081
F28 -0.00042 -0.00059 -0.00020
F29 -0.00695 0.00106 0.00244
F30 -0.00059 0.00038 -0.00041
F31 -0.00709 -0.02127 -0.00682
F32 -0.00041 -0.00034 -0.00031
V1 -0.02781 -0.01279 -0.00686
V2 0.00062 0.00051 -0.00188
V3 0.00267 -0.00030 0.00028
Dy1 -0.00020 -0.00033 -0.00030
Dy2 0.00414 0.00033 0.00164
Dy3 0.00068 0.00029 0.00106
Pb1 -0.00025 0.00103 0.00061
Pb2 -0.00070 0.00049 0.00181

F16 moved by 0.00285 0.01473 0.00000; energy -82514.738569
F1 0.00322 -0.00913 0.00517
F2 -0.00026 -0.00152 0.00327
F3 0.00653 0.00853 0.00213
F4 0.00130 0.00101 0.00282
F5 -0.00093 0.00059 0.00247
F6 0.00644 0.02554 0.01919
F7 0.00202 0.00004 0.00408
F8 -0.00047 0.00054 0.00070
F9 -0.00006 -0.00104 0.00129
F10 0.00030 0.00055 0.00139
F11 -0.00082 0.00271 0.00063
F12 0.00052 -0.00086 0.00107
F13 0.00096 0.00044 0.00404
F14 -0.00035 -0.00026 0.00112
F15 -0.00133 -0.00123 0.00127
F16 -0.02469 -0.34717 -0.20367
F17 0.00026 -0.00037 0.00174
F18 -0.00019 -0.00013 0.00093
F19 -0.00095 0.00144 0.00289
F20 -0.00010 -0.00038 0.00047
F21 0.00094 0.00281 -0.00198
F22 -0.00023 0.00033 0.00087
F23 -0.00641 -0.00810 0.00376
F24 -0.00100 0.00483 0.00132
F25 0.00007 0.00062 -0.00100
F26 -0.01474 0.02634 -0.00259
F27 -0.00018 0.00011 0.00035
F28 0.00035 0.00150 0.00485
F29 -0.00155 0.00445 0.00252
F30 0.00091 0.00015 0.00129
F31 0.02059 0.01872 0.00367
F32 -0.00017 -0.00040 0.00118
V1 0.01629 0.28938 0.17939
V2 0.00094 0.00192 -0.00614
V3 -0.00058 -0.01579 -0.00898
Dy1 -0.00066 0.00000 -0.01030
Dy2 -0.00030 0.00340 -0.00272
Dy3 0.00039 -0.00010 -0.00616
Pb1 -0.00002 0.00107 -0.00649
Pb2 -0.00605 -0.01045 -0.00581

F16 moved by -0.00285 -0.01473 0.00000; energy -82514.738656
F1 -0.00358 0.00861 -0.00644
F2 0.00049 0.00127 -0.00252
F3 -0.00682 -0.00882 -0.00173
F4 -0.00086 -0.00050 -0.00215
F5 0.00069 -0.00071 -0.00189
F6 -0.00658 -0.02539 -0.01954
F7 -0.00141 -0.00018 -0.00260
F8 -0.00002 -0.00033 -0.00043
F9 -0.00010 -0.00056 -0.00105
F10 -0.00147 -0.00020 -0.00238
F11 -0.00103 -0.00238 -0.00019
F12 -0.00021 0.00069 -0.00046
F13 -0.00042 0.00004 -0.00267
F14 0.00102 -0.00037 -0.00263
F15 0.00021 0.00052 -0.00071
F16 0.02608 0.32842 0.18718
F17 -0.00100 0.00015 -0.00273
F18 -0.00017 -0.00010 -0.00002
F19 0.00202 -0.00110 -0.00403
F20 0.00000 0.00003 0.00075
F21 -0.00132 -0.00280 0.00193
F22 0.00000 0.00003 -0.00127
F23 0.00753 0.00833 -0.00533
F24 0.00181 -0.00454 -0.00129
F25 -0.00011 -0.00068 0.00042
F26 0.01394 -0.02552 0.00221
F27 -0.00001 0.00044 -0.00142
F28 -0.00043 -0.00196 -0.00420
F29 0.00066 -0.00409 -0.00199
F30 -0.00045 0.00020 -0.00201
F31 -0.01977 -0.01877 -0.00398
F32 -0.00058 -0.00031 -0.00151
V1 -0.01791 -0.27148 -0.15972
V2 -0.00001 -0.00064 0.00152
V3 0.00228 0.01545 0.00667
Dy1 0.00025 -0.00062 0.00825
Dy2 0.00151 -0.00388 0.00656
Dy3 0.00081 0.00074 0.00714
Pb1 -0.00036 0.00093 0.00654
Pb2 0.00530 0.01016 0.00774

F16 moved by 0.00248 0.00320 0.01444; energy -82514.739119
F1 0.01571 0.00229 0.02851
F2 -0.00035 -0.00172 0.00400
F3 0.00231 0.00428 -0.00070
F4 0.00158 0.00119 0.00347
F5 -0.00116 0.00073 0.00309
F6 0.00474 0.01526 0.01679
F7 0.00203 0.00001 0.00407
F8 -0.00037 0.00025 0.00093
F9 -0.00010 -0.00085 0.00160
F10 0.00042 0.00056 0.00187
F11 -0.00046 0.00219 0.00023
F12 0.00038 -0.00061 0.00137
F13 0.00124 0.00053 0.00544
F14 -0.00067 -0.00013 0.00196
F15 -0.00141 -0.00111 0.00164
F16 -0.01916 -0.27373 -0.21724
F17 0.00059 -0.00016 0.00278
F18 -0.00038 -0.00028 0.00120
F19 -0.00085 0.00127 0.00271
F20 0.00000 -0.00031 0.00180
F21 0.00082 0.00172 -0.00215
F22 -0.00018 0.00019 0.00126
F23 -0.01385 0.00521 0.01292
F24 -0.00066 0.00392 0.00100
F25 0.00053 -0.00080 -0.00084
F26 -0.00624 0.00065 -0.01418
F27 -0.00032 -0.00063 0.00093
F28 0.00094 0.00239 0.00583
F29 -0.00347 0.00610 0.00330
F30 0.00054 0.00233 0.00158
F31 0.01027 0.00753 -0.00749
F32 -0.00008 -0.00067 0.00185
V1 0.01403 0.23897 0.18614
V2 0.00098 0.00229 -0.00959
V3 -0.00045 -0.01557 -0.00565
Dy1 -0.00066 -0.00055 -0.01211
Dy2 -0.00237 0.00397 -0.00770
Dy3 0.00014 0.00013 -0.00788
Pb1 0.00006 0.00106 -0.00884
Pb2 -0.00412 -0.00784 -0.00387

F16 moved by -0.00248 -0.00320 -0.01444; energy -82514.739179
F1 -0.01535 -0.00252 -0.02844
F2 0.00058 0.00148 -0.00329
F3 -0.00223 -0.00426 0.00134
F4 -0.00115 -0.00069 -0.00283
F5 0.00094 -0.00085 -0.00254
F6 -0.00498 -0.01565 -0.01723
F7 -0.00139 -0.00016 -0.00256
F8 -0.00013 -0.00004 -0.00067
F9 -0.00006 -0.00074 -0.00138
F10 -0.00161 -0.00021 -0.00290
F11 -0.00145 -0.00186 0.00026
F12 -0.00008 0.00043 -0.00077
F13 -0.00070 -0.00005 -0.00411
F14 0.00134 -0.00050 -0.00347
F15 0.00032 0.00041 -0.00112
F16 0.02029 0.25720 0.20860
F17 -0.00132 -0.00006 -0.00378
F18 0.00003 0.00006 -0.00030
F19 0.00195 -0.00093 -0.00391
F20 -0.00009 -0.00004 -0.00060
F21 -0.00122 -0.00170 0.00205
F22 -0.00005 0.00017 -0.00168
F23 0.01453 -0.00463 -0.01405
F24 0.00146 -0.00364 -0.00095
F25 -0.00053 0.00068 0.00021
F26 0.00601 -0.00088 0.01378
F27 0.00010 0.00116 -0.00202
F28 -0.00111 -0.00298 -0.00527
F29 0.00264 -0.00592 -0.00280
F30 -0.00010 -0.00188 -0.00230
F31 -0.01021 -0.00826 0.00685
F32 -0.00067 -0.00005 -0.00219
V1 -0.01566 -0.22209 -0.17563
V2 -0.00006 -0.00107 0.00507
V3 0.00216 0.01554 0.00305
Dy1 0.00024 -0.00003 0.01016
Dy2 0.00351 -0.00437 0.01149
Dy3 0.00107 0.00051 0.00896
Pb1 -0.00044 0.00094 0.00894
Pb2 0.00344 0.00754 0.00603

F17 moved by 0.01500 0.00001 0.00000; energy -82514.740371
F1 0.00701 -0.00400 0.00268
F2 -0.00006 0.00018 0.00052
F3 0.00052 -0.00007 0.00152
F4 0.00064 0.00038 0.00139
F5 -0.00022 -0.00025 0.00180
F6 0.00004 -0.00066 -0.00070
F7 0.00110 -0.00035 0.00243
F8 -0.00018 -0.00009 0.00050
F9 -0.00425 0.00665 0.00228
F10 -0.00092 0.00051 -0.00311
F11 -0.00130 0.00002 0.00069
F12 0.00002 0.00012 0.00070
F13 0.00043 0.00045 0.00132
F14 0.03945 -0.00156 0.00119
F15 -0.00055 -0.00027 0.00064
F16 0.00054 0.00076 0.00060
F17 -0.10109 -0.03326 -0.04717
F18 -0.00045 -0.00029 0.00081
F19 0.00095 0.00078 -0.00274
F20 0.00008 -0.00013 0.00193
F21 -0.00053 -0.00021 0.00019
F22 0.00103 -0.00270 0.00035
F23 -0.00157 -0.00075 0.00354
F24 0.00031 0.00035 0.00056
F25 -0.00289 0.00421 0.00039
F26 0.00060 -0.00089 0.00086
F27 0.00505 0.00184 -0.00604
F28 -0.00072 -0.00049 0.00166
F29 -0.00048 0.00044 0.00075
F30 0.00855 -0.00781 0.00147
F31 -0.00069 -0.00063 0.00028
F32 -0.00064 0.01159 -0.01140
V1 0.00073 0.00240 -0.00245
V2 0.00057 0.00080 -0.00550
V3 0.00087 -0.00006 -0.00534
Dy1 -0.00063 -0.00099 -0.00492
Dy2 0.03903 0.02509 0.03259
Dy3 0.00052 -0.00099 0.00582
Pb1 0.01055 0.00081 0.01358
Pb2 -0.00141 -0.00086 0.00635

F17 moved by -0.01500 -0.00001 0.00000; energy -82514.740364
F1 -0.00749 0.00384 -0.00398
F2 0.00031 -0.00042 0.00019
F3 -0.00049 0.00009 -0.00102
F4 -0.00023 0.00012 -0.00074
F5 0.00008 0.00010 -0.00135
F6 -0.00036 0.00015 -0.00002
F7 -0.00049 0.00020 -0.00098
F8 -0.00031 0.00031 -0.00026
F9 0.00406 -0.00843 -0.00218
F10 -0.00026 -0.00017 0.00217
F11 -0.00060 0.00033 -0.00022
F12 0.00028 -0.00029 -0.00012
F13 0.00010 0.00002 -0.00004
F14 -0.03818 0.00091 -0.00193
F15 -0.00054 -0.00042 -0.00013
F16 0.00075 -0.00057 -0.00112
F17 0.10393 0.03520 0.04793
F18 0.00010 0.00007 0.00009
F19 0.00011 -0.00050 0.00162
F20 -0.00018 -0.00022 -0.00078
F21 0.00014 0.00020 -0.00027
F22 -0.00127 0.00303 -0.00074
F23 0.00275 0.00129 -0.00499
F24 0.00050 -0.00007 -0.00053
F25 0.00298 -0.00440 -0.00095
F26 -0.00081 0.00094 -0.00108
F27 -0.00532 -0.00152 0.00510
F28 0.00065 0.00001 -0.00101
F29 -0.00032 -0.00028 -0.00032
F30 -0.00826 0.00851 -0.00231
F31 0.00066 0.00000 -0.00068
F32 0.00019 -0.01223 0.01112
V1 -0.00230 -0.00254 0.00599
V2 0.00035 0.00042 0.00110
V3 0.00082 0.00004 0.00303
Dy1 0.00020 0.00042 0.00305
Dy2 -0.04207 -0.02759 -0.03112
Dy3 0.00058 0.00169 -0.00486
Pb1 -0.01089 0.00116 -0.01325
Pb2 0.00086 0.00067 -0.00438

F17 moved by 0.00285 0.01473 0.00000; energy -82514.740467
F1 0.00433 -0.00346 0.00494
F2 -0.00009 0.00076 0.00035
F3 0.00020 -0.00001 0.00075
F4 0.00083 -0.00028 0.00126
F5 -0.00064 -0.00150 0.00062
F6 -0.00015 -0.00085 -0.00228
F7 0.00060 -0.00021 0.00137
F8 -0.00022 0.00001 0.00021
F9 0.00014 0.00988 0.01369
F10 -0.00002 0.00190 -0.00072
F11 -0.00106 0.00012 0.00038
F12 -0.00004 0.00030 0.00050
F13 0.00022 0.00101 0.00002
F14 0.00838 -0.00575 -0.00092
F15 -0.00039 -0.00008 0.00035
F16 0.00073 -0.00005 -0.00009
F17 -0.05239 -0.08046 0.01319
F18 -0.00014 -0.00009 0.00042
F19 0.00142 0.00816 -0.00156
F20 -0.00001 -0.00010 0.00085
F21 -0.00035 0.00077 0.00021
F22 -0.00121 0.00048 -0.00072
F23 -0.00029 -0.00099 0.00016
F24 0.00038 0.00019 0.00018
F25 -0.00037 0.00650 0.00263
F26 0.00027 -0.00056 0.00017
F27 -0.00069 0.00545 -0.00129
F28 -0.00029 -0.00032 0.00082
F29 -0.00042 0.00020 0.00040
F30 -0.00185 0.00001 -0.00284
F31 -0.00017 -0.00071 -0.00007
F32 0.01525 0.02715 -0.01992
V1 -0.00191 0.00421 0.00119
V2 0.00045 0.00003 -0.00237
V3 0.00082 0.00001 -0.00266
Dy1 -0.00062 -0.00040 -0.00295
Dy2 0.03369 0.02866 0.01505
Dy3 0.00089 -0.01200 0.00207
Pb1 -0.00334 0.02341 -0.02710
Pb2 -0.00195 -0.01131 0.00371

F17 moved by -0.00285 -0.01473 0.00000; energy -82514.740469
F1 -0.00465 0.00319 -0.00600
F2 0.00031 -0.00101 0.00039
F3 -0.00016 0.00003 -0.00022
F4 -0.00040 0.00077 -0.00062
F5 0.00041 0.00137 -0.00010
F6 -0.00015 0.00031 0.00150
F7 0.00002 0.00006 0.00011
F8 -0.00028 0.00022 0.00004
F9 -0.00027 -0.01139 -0.01311
F10 -0.00117 -0.00156 -0.00029
F11 -0.00085 0.00022 0.00009
F12 0.00034 -0.00048 0.00010
F13 0.00032 -0.00053 0.00132
F14 -0.00775 0.00510 -0.00061
F15 -0.00070 -0.00062 0.00018
F16 0.00057 0.00025 -0.00041
F17 0.05371 0.08054 -0.01401
F18 -0.00020 -0.00013 0.00048
F19 -0.00033 -0.00757 0.00035
F20 -0.00009 -0.00025 0.00034
F21 -0.00005 -0.00078 -0.00028
F22 0.00096 -0.00009 0.00030
F23 0.00140 0.00150 -0.00153
F24 0.00043 0.00010 -0.00014
F25 0.00032 -0.00670 -0.00331
F26 -0.00046 0.00059 -0.00036
F27 0.00052 -0.00491 0.00019
F28 0.00020 -0.00016 -0.00015
F29 -0.00038 -0.00003 0.00005
F30 0.00229 0.00039 0.00209
F31 0.00012 0.00007 -0.00032
F32 -0.01659 -0.02883 0.02038
V1 0.00030 -0.00422 0.00226
V2 0.00046 0.00119 -0.00213
V3 0.00086 -0.00003 0.00028
Dy1 0.00021 -0.00017 0.00101
Dy2 -0.03387 -0.02920 -0.01199
Dy3 0.00036 0.01266 -0.00110
Pb1 0.00297 -0.02090 0.02684
Pb2 0.00124 0.01112 -0.00160

F17 moved by 0.00248 0.00320 0.01444; energy -82514.739870
F1 0.00231 -0.00344 0.01134
F2 -0.00088 0.00058 0.00147
F3 0.00154 -0.00025 0.00401
F4 0.00122 0.00051 0.00250
F5 -0.00247 0.00087 0.00675
F6 -0.00063 -0.00243 0.00008
F7 0.00279 -0.00088 0.00584
F8 -0.00012 -0.00057 0.00145
F9 -0.00195 0.02373 0.01297
F10 -0.00240 0.00051 -0.00822
F11 -0.00198 -0.00030 0.00158
F12 -0.00019 0.00038 0.00156
F13 0.00068 0.00082 0.00425
F14 0.02353 -0.00390 -0.01232
F15 -0.00060 -0.00020 0.00151
F16 0.00073 0.00232 0.00268
F17 -0.07085 0.00179 -0.16438
F18 -0.00067 -0.00050 0.00147
F19 0.00307 -0.00034 -0.00827
F20 0.00036 -0.00005 0.00490
F21 -0.00086 -0.00012 0.00025
F22 0.00169 -0.00307 -0.00017
F23 -0.00119 -0.00116 0.00961
F24 0.00012 0.00076 0.00166
F25 -0.00129 0.00974 0.00120
F26 0.00172 -0.00248 0.00310
F27 0.00101 0.00840 -0.00973
F28 -0.00215 -0.00102 0.00440
F29 -0.00065 0.00121 0.00185
F30 0.00575 -0.00873 -0.00157
F31 -0.00195 -0.00159 0.00175
F32 -0.00971 -0.01382 -0.00862
V1 0.00129 0.00661 -0.01609
V2 0.00029 0.00115 -0.01330
V3 0.00090 -0.00019 -0.01368
Dy1 0.00014 -0.00251 -0.01315
Dy2 0.02312 0.00904 0.03849
Dy3 0.00695 -0.00388 0.01447
Pb1 0.02152 -0.01667 0.11422
Pb2 -0.00020 -0.00024 0.01414

F17 moved by -0.00248 -0.00320 -0.01444; energy -82514.739926
F1 -0.00249 0.00315 -0.01243
F2 0.00111 -0.00080 -0.00078
F3 -0.00150 0.00027 -0.00347
F4 -0.00086 -0.00006 -0.00196
F5 0.00218 -0.00099 -0.00608
F6 0.00034 0.00194 -0.00078
F7 -0.00216 0.00072 -0.00435
F8 -0.00037 0.00078 -0.00119
F9 0.00176 -0.02456 -0.01230
F10 0.00120 -0.00018 0.00719
F11 0.00008 0.00064 -0.00111
F12 0.00049 -0.00055 -0.00096
F13 -0.00015 -0.00033 -0.00296
F14 -0.02242 0.00328 0.01057
F15 -0.00048 -0.00049 -0.00098
F16 0.00058 -0.00212 -0.00318
F17 0.06933 0.00071 0.15482
F18 0.00032 0.00028 -0.00057
F19 -0.00200 0.00058 0.00708
F20 -0.00045 -0.00029 -0.00371
F21 0.00046 0.00011 -0.00030
F22 -0.00191 0.00342 -0.00022
F23 0.00227 0.00170 -0.01131
F24 0.00068 -0.00048 -0.00162
F25 0.00127 -0.01003 -0.00183
F26 -0.00190 0.00252 -0.00329
F27 -0.00130 -0.00791 0.00872
F28 0.00206 0.00054 -0.00372
F29 -0.00015 -0.00103 -0.00139
F30 -0.00534 0.00918 0.00089
F31 0.00192 0.00095 -0.00215
F32 0.00905 0.01332 0.00795
V1 -0.00300 -0.00672 0.01952
V2 0.00062 0.00008 0.00881
V3 0.00078 0.00017 0.01125
Dy1 -0.00053 0.00189 0.01116
Dy2 -0.02382 -0.01019 -0.03536
Dy3 -0.00573 0.00445 -0.01326
Pb1 -0.01948 0.01603 -0.10454
Pb2 -0.00044 0.00015 -0.01217

F18 moved by 0.01500 0.00001 0.00000; energy -82514.738615
F1 -0.00044 0.00011 -0.00108
F2 0.00162 -0.00013 0.00242
F3 0.00022 0.00053 0.00113
F4 0.00315 0.00490 0.00003
F5 -0.00155 0.00119 0.00092
F6 -0.00022 -0.00063 -0.00079
F7 -0.00119 0.00213 0.00081
F8 0.03861 -0.01186 -0.00265
F9 -0.00042 0.00058 0.00027
F10 -0.00024 0.00008 -0.00047
F11 -0.00164 0.00000 0.00051
F12 -0.00793 0.00657 0.00140
F13 0.01541 0.01088 0.02563
F14 0.00088 0.00001 -0.00158
F15 0.02811 0.01982 0.00295
F16 0.00066 0.00010 -0.00045
F17 -0.00064 -0.00003 -0.00097
F18 -0.33253 -0.16216 0.06787
F19 0.00042 0.00018 -0.00053
F20 0.00069 0.00395 -0.01369
F21 -0.00019 -0.00004 -0.00015
F22 0.00188 0.00043 -0.00699
F23 0.00087 0.00041 -0.00116
F24 0.00106 0.00717 0.00899
F25 0.00005 -0.00016 -0.00042
F26 -0.00040 0.00017 -0.00059
F27 -0.00007 -0.00007 -0.00096
F28 0.00122 0.00098 -0.00085
F29 -0.00058 0.00335 0.00052
F30 0.00016 0.00037 -0.00057
F31 0.00045 -0.00015 -0.00063
F32 -0.00105 -0.00124 -0.00013
V1 -0.00117 -0.00039 0.00368
V2 0.25680 0.13248 -0.07832
V3 0.00195 -0.00905 -0.00502
Dy1 -0.00298 -0.00834 -0.00655
Dy2 0.00059 -0.00028 0.00333
Dy3 -0.00323 0.00190 -0.00363
Pb1 0.00178 -0.00397 0.00619
Pb2 -0.00012 0.00027 0.00156

F18 moved by -0.01500 -0.00001 0.00000; energy -82514.738517
F1 0.00018 -0.00039 0.00008
F2 -0.00140 -0.00013 -0.00175
F3 -0.00017 -0.00052 -0.00059
F4 -0.00278 -0.00439 0.00056
F5 0.00136 -0.00139 -0.00033
F6 -0.00007 0.00012 0.00007
F7 0.00182 -0.00236 0.00062
F8 -0.03991 0.01263 0.00314
F9 0.00026 -0.00220 -0.00005
F10 -0.00095 0.00027 -0.00056
F11 -0.00027 0.00034 -0.00005
F12 0.00853 -0.00647 -0.00088
F13 -0.01498 -0.01061 -0.02492
F14 -0.00021 -0.00065 0.00007
F15 -0.02989 -0.02105 -0.00249
F16 0.00064 0.00011 -0.00003
F17 -0.00009 -0.00019 0.00000
F18 0.35275 0.17614 -0.07367
F19 0.00068 0.00015 -0.00067
F20 -0.00053 -0.00428 0.01516
F21 -0.00022 0.00003 0.00010
F22 -0.00218 -0.00005 0.00655
F23 0.00023 0.00010 -0.00020
F24 -0.00033 -0.00689 -0.00896
F25 -0.00007 0.00005 -0.00017
F26 0.00021 -0.00014 0.00041
F27 -0.00014 0.00061 -0.00012
F28 -0.00131 -0.00147 0.00153
F29 -0.00021 -0.00320 -0.00006
F30 0.00028 0.00005 -0.00017
F31 -0.00049 -0.00049 0.00025
F32 0.00030 0.00053 -0.00020
V1 -0.00043 0.00036 -0.00032
V2 -0.27536 -0.14569 0.08080
V3 -0.00024 0.00911 0.00270
Dy1 0.00258 0.00794 0.00470
Dy2 0.00060 -0.00019 0.00044
Dy3 0.00444 -0.00128 0.00473
Pb1 -0.00209 0.00604 -0.00622
Pb2 -0.00054 -0.00046 0.00052

F18 moved by 0.00285 0.01473 0.00000; energy -82514.739512
F1 -0.00040 0.00008 -0.00102
F2 0.00048 0.00031 0.00255
F3 0.00030 0.00059 0.00118
F4 0.00405 0.00718 -0.00079
F5 -0.00239 0.00292 -0.00068
F6 -0.00021 -0.00059 -0.00073
F7 -0.00111 0.00471 0.00153
F8 -0.00013 -0.01387 0.00284
F9 -0.00042 0.00082 0.00027
F10 -0.00028 0.00009 -0.00035
F11 -0.00133 0.00016 0.00044
F12 0.00760 0.04088 -0.00195
F13 0.01420 0.00158 0.01882
F14 0.00068 -0.00011 -0.00147
F15 0.00967 0.01708 0.00204
F16 0.00065 0.00010 -0.00045
F17 -0.00060 -0.00004 -0.00097
F18 -0.22499 -0.17568 0.04881
F19 0.00043 0.00018 -0.00050
F20 0.00510 -0.00207 -0.01113
F21 -0.00020 -0.00004 -0.00010
F22 0.00174 -0.00099 -0.00401
F23 0.00084 0.00040 -0.00110
F24 0.00226 0.00617 0.01036
F25 0.00006 -0.00017 -0.00039
F26 -0.00037 0.00015 -0.00056
F27 -0.00010 -0.00004 -0.00084
F28 0.00109 0.00151 -0.00128
F29 -0.00052 0.00310 0.00066
F30 0.00016 0.00038 -0.00053
F31 0.00036 -0.00018 -0.00057
F32 -0.00095 -0.00122 -0.00028
V1 -0.00106 -0.00033 0.00351
V2 0.18414 0.13114 -0.06042
V3 0.00089 -0.00937 -0.00513
Dy1 0.00123 -0.01339 -0.00573
Dy2 0.00065 -0.00027 0.00317
Dy3 -0.00175 0.00191 -0.00339
Pb1 0.00042 -0.00326 0.00689
Pb2 -0.00018 0.00024 0.00134

F18 moved by -0.00285 -0.01473 0.00000; energy -82514.739483
F1 0.00014 -0.00036 0.00000
F2 -0.00024 -0.00050 -0.00184
F3 -0.00024 -0.00057 -0.00061
F4 -0.00352 -0.00648 0.00128
F5 0.00213 -0.00300 0.00117
F6 -0.00008 0.00007 0.00000
F7 0.00169 -0.00477 0.00006
F8 -0.00018 0.01410 -0.00263
F9 0.00025 -0.00239 -0.00005
F10 -0.00090 0.00026 -0.00067
F11 -0.00059 0.00017 0.00004
F12 -0.00759 -0.04284 0.00267
F13 -0.01374 -0.00096 -0.01766
F14 -0.00001 -0.00053 -0.00005
F15 -0.01069 -0.01792 -0.00152
F16 0.00064 0.00012 -0.00003
F17 -0.00014 -0.00018 -0.00002
F18 0.23699 0.17987 -0.05143
F19 0.00067 0.00015 -0.00070
F20 -0.00512 0.00188 0.01244
F21 -0.00021 0.00003 0.00005
F22 -0.00198 0.00129 0.00364
F23 0.00027 0.00012 -0.00027
F24 -0.00141 -0.00594 -0.01019
F25 -0.00007 0.00004 -0.00019
F26 0.00017 -0.00012 0.00036
F27 -0.00011 0.00057 -0.00024
F28 -0.00116 -0.00200 0.00197
F29 -0.00028 -0.00289 -0.00019
F30 0.00028 0.00004 -0.00021
F31 -0.00040 -0.00046 0.00019
F32 0.00020 0.00049 -0.00004
V1 -0.00054 0.00028 -0.00010
V2 -0.19553 -0.13293 0.05938
V3 0.00076 0.00935 0.00261
Dy1 -0.00170 0.01268 0.00379
Dy2 0.00055 -0.00020 0.00062
Dy3 0.00296 -0.00129 0.00438
Pb1 -0.00080 0.00530 -0.00669
Pb2 -0.00049 -0.00043 0.00074

F18 moved by 0.00248 0.00320 0.01444; energy -82514.740623
F1 0.00046 -0.00056 0.00062
F2 0.00098 0.00170 -0.00061
F3 0.00044 0.00018 0.00140
F4 -0.00077 -0.00070 -0.00111
F5 0.00098 -0.00153 -0.00027
F6 0.00006 0.00053 0.00067
F7 -0.00052 0.00115 -0.00020
F8 -0.00086 -0.00047 -0.00533
F9 -0.00030 0.00011 0.00022
F10 -0.00010 0.00036 0.00040
F11 -0.00103 0.00026 0.00034
F12 0.00184 0.00586 -0.00740
F13 0.02694 0.01426 0.01621
F14 0.00004 -0.00045 -0.00020
F15 -0.00328 -0.00335 0.00403
F16 0.00069 0.00055 0.00032
F17 -0.00010 -0.00018 0.00032
F18 -0.02606 -0.02453 -0.06159
F19 0.00003 0.00033 0.00043
F20 -0.01746 -0.01065 0.01130
F21 -0.00030 -0.00003 0.00055
F22 -0.00237 -0.00120 0.00655
F23 -0.00003 0.00000 0.00025
F24 0.00464 0.00783 0.01446
F25 -0.00003 -0.00009 0.00021
F26 0.00037 -0.00041 0.00067
F27 0.00001 0.00016 0.00031
F28 0.00056 0.00015 -0.00097
F29 -0.00017 0.00057 0.00059
F30 0.00027 0.00022 0.00010
F31 -0.00044 -0.00047 0.00027
F32 -0.00035 -0.00084 0.00067
V1 -0.00073 0.00012 -0.00199
V2 0.01624 0.01393 0.02402
V3 0.00034 -0.00358 -0.00262
Dy1 0.00085 -0.00079 0.00521
Dy2 0.00039 0.00011 -0.00071
Dy3 -0.00074 -0.00135 -0.00454
Pb1 -0.00004 0.00332 -0.00082
Pb2 -0.00045 -0.00045 -0.00172

F18 moved by -0.00248 -0.00320 -0.01444; energy -82514.740615
F1 -0.00073 0.00029 -0.00165
F2 -0.00077 -0.00198 0.00138
F3 -0.00039 -0.00016 -0.00085
F4 0.00122 0.00122 0.00181
F5 -0.00125 0.00146 0.00083
F6 -0.00036 -0.00107 -0.00142
F7 0.00113 -0.00126 0.00168
F8 0.00061 0.00060 0.00553
F9 0.00014 -0.00172 0.00001
F10 -0.00109 -0.00002 -0.00142
F11 -0.00088 0.00009 0.00013
F12 -0.00150 -0.00581 0.00808
F13 -0.02738 -0.01429 -0.01542
F14 0.00064 -0.00017 -0.00131
F15 0.00256 0.00307 -0.00346
F16 0.00061 -0.00035 -0.00082
F17 -0.00063 -0.00003 -0.00132
F18 0.02325 0.02274 0.06271
F19 0.00107 0.00000 -0.00164
F20 0.01685 0.00994 -0.00966
F21 -0.00010 0.00002 -0.00062
F22 0.00230 0.00161 -0.00731
F23 0.00115 0.00051 -0.00163
F24 -0.00355 -0.00715 -0.01360
F25 0.00001 -0.00002 -0.00080
F26 -0.00055 0.00044 -0.00086
F27 -0.00022 0.00038 -0.00141
F28 -0.00063 -0.00062 0.00162
F29 -0.00062 -0.00038 -0.00013
F30 0.00017 0.00019 -0.00084
F31 0.00040 -0.00018 -0.00066
F32 -0.00040 0.00013 -0.00101
V1 -0.00088 -0.00014 0.00543
V2 -0.01244 -0.01115 -0.02920
V3 0.00133 0.00350 0.00023
Dy1 -0.00129 0.00006 -0.00731
Dy2 0.00080 -0.00059 0.00454
Dy3 0.00195 0.00204 0.00562
Pb1 -0.00033 -0.00139 0.00092
Pb2 -0.00020 0.00028 0.00384

F19 moved by 0.01500 0.00001 0.00000; energy -82514.740028
F1 0.00066 -0.00075 0.00054
F2 0.00313 0.00325 -0.00147
F3 -0.00063 0.00011 -0.00128
F4 -0.00025 0.00007 -0.00050
F5 0.00031 -0.00017 -0.00026
F6 -0.00175 -0.00921 -0.01060
F7 -0.00055 0.00021 -0.00089
F8 -0.00012 -0.00021 -0.00034
F9 -0.00380 0.00278 -0.00096
F10 0.04311 0.00157 0.02161
F11 -0.00067 0.00029 -0.00018
F12 0.00004 0.00013 -0.00025
F13 -0.00323 -0.00066 -0.00563
F14 -0.00099 -0.00069 0.00139
F15 -0.00034 -0.00013 -0.00029
F16 0.00060 -0.00140 -0.00136
F17 0.00007 0.00073 0.00190
F18 -0.00031 -0.00020 -0.00004
F19 -0.14967 -0.01164 0.05689
F20 -0.00025 -0.00021 -0.00138
F21 0.00027 -0.00178 0.00634
F22 0.00338 -0.00336 -0.00003
F23 0.00075 0.00079 -0.00115
F24 0.00052 -0.00019 -0.00061
F25 -0.00697 0.01660 -0.00367
F26 -0.00068 0.00021 -0.00140
F27 0.01235 -0.01149 0.00215
F28 0.00068 0.00003 -0.00106
F29 -0.00033 -0.00023 -0.00034
F30 0.01181 -0.00187 0.00254
F31 0.00073 -0.00030 -0.00082
F32 -0.00211 -0.00057 0.00227
V1 -0.00200 0.00520 0.00709
V2 0.00082 0.00079 0.00421
V3 0.00102 0.00012 0.00331
Dy1 0.00004 -0.00095 0.00242
Dy2 0.00435 -0.00056 -0.00770
Dy3 0.00101 -0.00552 -0.00996
Pb1 0.00034 0.00077 -0.00180
Pb2 0.08868 0.01854 -0.05866

F19 moved by -0.01500 -0.00001 0.00000; energy -82514.740054
F1 -0.00094 0.00047 -0.00158
F2 -0.00288 -0.00347 0.00219
F3 0.00067 -0.00009 0.00182
F4 0.00066 0.00043 0.00113
F5 -0.00052 0.00005 0.00079
F6 0.00130 0.00864 0.00986
F7 0.00117 -0.00037 0.00237
F8 -0.00038 0.00043 0.00060
F9 0.00364 -0.00426 0.00101
F10 -0.04348 -0.00121 -0.02172
F11 -0.00123 0.00005 0.00065
F12 0.00027 -0.00031 0.00085
F13 0.00383 0.00115 0.00704
F14 0.00165 0.00006 -0.00286
F15 -0.00075 -0.00057 0.00082
F16 0.00069 0.00161 0.00086
F17 -0.00078 -0.00089 -0.00287
F18 -0.00004 -0.00001 0.00095
F19 0.14238 0.00999 -0.05447
F20 0.00016 -0.00014 0.00258
F21 -0.00081 0.00172 -0.00620
F22 -0.00361 0.00370 -0.00037
F23 0.00039 -0.00027 -0.00023
F24 0.00028 0.00048 0.00065
F25 0.00664 -0.01659 0.00312
F26 0.00050 -0.00018 0.00122
F27 -0.01269 0.01246 -0.00322
F28 -0.00077 -0.00052 0.00174
F29 -0.00047 0.00040 0.00079
F30 -0.01144 0.00189 -0.00337
F31 -0.00078 -0.00034 0.00043
F32 0.00133 -0.00024 -0.00267
V1 0.00039 -0.00525 -0.00367
V2 0.00009 0.00044 -0.00874
V3 0.00066 -0.00015 -0.00572
Dy1 -0.00045 0.00038 -0.00438
Dy2 -0.00324 0.00018 0.01145
Dy3 -0.00027 0.00634 0.01163
Pb1 -0.00065 0.00116 0.00192
Pb2 -0.08052 -0.01711 0.05566

F19 moved by 0.00285 0.01473 0.00000; energy -82514.740629
F1 -0.00058 0.00121 -0.00107
F2 -0.00051 -0.00249 0.00230
F3 -0.00007 -0.00002 -0.00001
F4 -0.00018 0.00049 -0.00016
F5 0.00006 0.00065 0.00040
F6 -0.00264 0.00288 0.00943
F7 0.00035 -0.00008 0.00073
F8 -0.00026 0.00015 0.00016
F9 -0.00104 0.00296 -0.00906
F10 0.00606 -0.00529 0.00117
F11 -0.00100 0.00014 0.00025
F12 0.00015 -0.00017 0.00031
F13 0.00030 0.00024 0.00110
F14 -0.00042 0.00090 -0.00038
F15 -0.00054 -0.00038 0.00036
F16 0.00065 0.00109 0.00038
F17 0.00034 0.00767 -0.00231
F18 -0.00019 -0.00012 0.00052
F19 -0.03788 -0.06179 0.00581
F20 -0.00003 -0.00018 0.00082
F21 -0.00013 -0.00215 0.00075
F22 0.00041 0.00042 0.00016
F23 0.00142 0.00203 -0.00158
F24 0.00042 0.00007 0.00002
F25 0.00510 0.01851 -0.01308
F26 0.00016 0.00024 0.00025
F27 -0.00730 0.00618 -0.00044
F28 -0.00008 -0.00024 0.00041
F29 -0.00044 0.00020 0.00025
F30 0.00500 0.00388 0.00154
F31 -0.00027 0.00010 0.00017
F32 0.00279 0.00997 0.00580
V1 -0.00156 -0.00557 -0.00069
V2 0.00038 0.00070 -0.00298
V3 0.00102 -0.00001 -0.00097
Dy1 -0.00015 0.00011 -0.00107
Dy2 0.00258 -0.01412 0.00076
Dy3 -0.00724 0.01521 0.01759
Pb1 -0.00117 -0.00716 0.00165
Pb2 0.03651 0.02384 -0.01928

F19 moved by -0.00285 -0.01473 0.00000; energy -82514.740619
F1 0.00030 -0.00148 0.00004
F2 0.00075 0.00229 -0.00161
F3 0.00011 0.00003 0.00054
F4 0.00060 0.00002 0.00081
F5 -0.00029 -0.00076 0.00017
F6 0.00235 -0.00334 -0.01022
F7 0.00027 -0.00008 0.00076
F8 -0.00023 0.00006 0.00010
F9 0.00090 -0.00450 0.00942
F10 -0.00738 0.00558 -0.00218
F11 -0.00090 0.00020 0.00022
F12 0.00015 0.00000 0.00029
F13 0.00022 0.00023 0.00017
F14 0.00109 -0.00152 -0.00112
F15 -0.00055 -0.00032 0.00017
F16 0.00065 -0.00088 -0.00088
F17 -0.00107 -0.00812 0.00137
F18 -0.00016 -0.00010 0.00038
F19 0.03872 0.06249 -0.00626
F20 -0.00007 -0.00017 0.00036
F21 -0.00023 0.00213 -0.00082
F22 -0.00059 -0.00014 -0.00058
F23 -0.00030 -0.00150 0.00019
F24 0.00039 0.00021 0.00002
F25 -0.00489 -0.01807 0.01194
F26 -0.00035 -0.00021 -0.00044
F27 0.00694 -0.00562 -0.00062
F28 -0.00001 -0.00025 0.00027
F29 -0.00036 -0.00003 0.00020
F30 -0.00471 -0.00349 -0.00234
F31 0.00023 -0.00074 -0.00056
F32 -0.00349 -0.01045 -0.00592
V1 -0.00005 0.00550 0.00412
V2 0.00054 0.00054 -0.00149
V3 0.00067 -0.00001 -0.00143
Dy1 -0.00026 -0.00072 -0.00090
Dy2 -0.00132 0.01365 0.00305
Dy3 0.00847 -0.01489 -0.01664
Pb1 0.00073 0.00916 -0.00164
Pb2 -0.03688 -0.02460 0.02108

F19 moved by 0.00248 0.00320 0.01444; energy -82514.740265
F1 -0.00161 0.00131 -0.00230
F2 -0.00306 -0.00659 0.00677
F3 0.00147 -0.00032 0.00383
F4 0.00136 0.00059 0.00241
F5 -0.00122 0.00011 0.00199
F6 -0.00489 0.01760 0.02371
F7 0.00242 -0.00082 0.00475
F8 -0.00045 0.00058 0.00115
F9 0.00290 -0.01482 0.01022
F10 0.00933 -0.00182 -0.00908
F11 -0.00188 -0.00023 0.00142
F12 0.00009 -0.00013 0.00154
F13 0.00373 0.00148 0.00970
F14 0.00240 -0.00045 -0.00552
F15 -0.00069 -0.00045 0.00161
F16 0.00065 0.00351 0.00231
F17 -0.00227 0.00122 -0.00784
F18 -0.00012 -0.00004 0.00142
F19 0.02844 -0.01957 -0.12130
F20 0.00036 -0.00004 0.00476
F21 0.00062 -0.00055 -0.00201
F22 -0.00547 0.00804 -0.00028
F23 0.00147 0.00096 -0.00122
F24 0.00011 0.00088 0.00146
F25 -0.00035 -0.01682 -0.00022
F26 0.00114 -0.00037 0.00227
F27 -0.00306 0.00190 -0.00854
F28 -0.00190 -0.00093 0.00380
F29 -0.00056 0.00070 0.00151
F30 0.00119 0.00610 -0.00292
F31 -0.00150 0.00011 0.00146
F32 0.00277 0.01051 -0.00060
V1 -0.00048 -0.01254 -0.00979
V2 -0.00015 -0.00011 -0.01479
V3 0.00089 0.00014 -0.01211
Dy1 -0.00070 0.00144 -0.01024
Dy2 -0.00037 -0.00138 0.01812
Dy3 -0.01771 0.01868 0.05921
Pb1 -0.00215 0.00118 0.00666
Pb2 -0.01074 0.00103 0.03674

F19 moved by -0.00248 -0.00320 -0.01444; energy -82514.740296
F1 0.00136 -0.00161 0.00132
F2 0.00323 0.00621 -0.00596
F3 -0.00141 0.00033 -0.00326
F4 -0.00093 -0.00008 -0.00176
F5 0.00098 -0.00023 -0.00143
F6 0.00486 -0.01853 -0.02514
F7 -0.00177 0.00066 -0.00322
F8 -0.00005 -0.00035 -0.00088
F9 -0.00298 0.01287 -0.00974
F10 -0.01046 0.00205 0.00783
F11 -0.00004 0.00057 -0.00093
F12 0.00021 -0.00005 -0.00093
F13 -0.00314 -0.00099 -0.00827
F14 -0.00169 -0.00017 0.00394
F15 -0.00040 -0.00025 -0.00107
F16 0.00065 -0.00332 -0.00280
F17 0.00152 -0.00137 0.00676
F18 -0.00022 -0.00018 -0.00050
F19 -0.02581 0.01900 0.11637
F20 -0.00044 -0.00030 -0.00353
F21 -0.00101 0.00058 0.00190
F22 0.00510 -0.00749 -0.00014
F23 -0.00039 -0.00047 -0.00010
F24 0.00069 -0.00059 -0.00141
F25 0.00038 0.01665 -0.00025
F26 -0.00132 0.00038 -0.00244
F27 0.00289 -0.00147 0.00737
F28 0.00179 0.00044 -0.00309
F29 -0.00024 -0.00052 -0.00104
F30 -0.00081 -0.00567 0.00221
F31 0.00146 -0.00076 -0.00185
F32 -0.00346 -0.01102 0.00023
V1 -0.00111 0.01262 0.01314
V2 0.00105 0.00133 0.01016
V3 0.00079 -0.00016 0.00960
Dy1 0.00029 -0.00200 0.00820
Dy2 0.00154 0.00096 -0.01423
Dy3 0.01673 -0.01666 -0.05404
Pb1 0.00175 0.00077 -0.00636
Pb2 0.01039 -0.00110 -0.03462

F20 moved by 0.01500 0.00001 0.00000; energy -82514.740740
F1 0.00024 -0.00036 0.00015
F2 0.00077 0.00030 0.00155
F3 -0.00003 0.00001 0.00018
F4 0.00066 0.00012 0.00050
F5 -0.00068 -0.00012 0.00088
F6 0.00005 0.00025 0.00025
F7 -0.00061 0.00030 -0.00044
F8 0.00304 -0.01099 0.01631
F9 -0.00019 -0.00082 0.00026
F10 -0.00036 0.00018 -0.00007
F11 -0.00111 -0.00010 -0.00003
F12 -0.00185 -0.00656 -0.00941
F13 0.00563 0.00003 0.00210
F14 0.00024 -0.00026 -0.00042
F15 0.01227 0.01410 0.01694
F16 0.00067 0.00005 -0.00019
F17 -0.00023 -0.00009 -0.00008
F18 0.00043 0.00507 -0.01882
F19 0.00033 0.00023 -0.00014
F20 -0.05301 -0.00803 -0.05394
F21 -0.00023 0.00000 0.00017
F22 0.00021 0.00007 -0.00020
F23 0.00027 0.00011 -0.00024
F24 0.00491 0.00600 0.00027
F25 -0.00001 -0.00010 -0.00010
F26 0.00261 -0.00012 0.00443
F27 -0.00006 0.00020 -0.00025
F28 0.00082 0.00003 -0.00075
F29 -0.00123 0.00095 -0.00044
F30 0.00025 0.00024 -0.00014
F31 0.00056 -0.00016 -0.00133
F32 -0.00039 -0.00037 0.00007
V1 -0.00227 0.00063 -0.00048
V2 0.02880 0.00127 0.04522
V3 0.00154 -0.00128 -0.00005
Dy1 -0.00288 -0.00151 -0.00031
Dy2 0.00049 -0.00013 0.00071
Dy3 0.00073 0.00044 -0.00130
Pb1 0.00002 0.00078 -0.00071
Pb2 -0.00041 -0.00029 -0.00012

F20 moved by -0.01500 -0.00001 0.00000; energy -82514.740747
F1 -0.00049 0.00006 -0.00112
F2 -0.00053 -0.00051 -0.00085
F3 0.00008 0.00001 0.00036
F4 -0.00024 0.00037 0.00013
F5 0.00046 -0.00002 -0.00035
F6 -0.00034 -0.00074 -0.00095
F7 0.00120 -0.00044 0.00187
F8 -0.00346 0.01138 -0.01633
F9 0.00003 -0.00074 -0.00003
F10 -0.00081 0.00017 -0.00091
F11 -0.00079 0.00043 0.00049
F12 0.00200 0.00642 0.00997
F13 -0.00495 0.00053 -0.00019
F14 0.00043 -0.00037 -0.00106
F15 -0.01362 -0.01518 -0.01693
F16 0.00063 0.00016 -0.00030
F17 -0.00049 -0.00012 -0.00088
F18 -0.00079 -0.00512 0.01931
F19 0.00075 0.00010 -0.00102
F20 0.05172 0.00733 0.05277
F21 -0.00018 -0.00001 -0.00021
F22 -0.00043 0.00027 -0.00020
F23 0.00082 0.00040 -0.00110
F24 -0.00390 -0.00543 -0.00022
F25 -0.00001 -0.00002 -0.00047
F26 -0.00273 0.00014 -0.00446
F27 -0.00014 0.00033 -0.00081
F28 -0.00088 -0.00050 0.00137
F29 0.00045 -0.00078 0.00087
F30 0.00019 0.00017 -0.00057
F31 -0.00063 -0.00049 0.00099
F32 -0.00037 -0.00037 -0.00038
V1 0.00065 -0.00063 0.00373
V2 -0.02673 -0.00005 -0.04676
V3 0.00015 0.00123 -0.00229
Dy1 0.00251 0.00091 -0.00155
Dy2 0.00070 -0.00033 0.00301
Dy3 0.00040 0.00016 0.00220
Pb1 -0.00040 0.00124 0.00078
Pb2 -0.00025 0.00010 0.00211

F20 moved by 0.00285 0.01473 0.00000; energy -82514.740702
F1 0.00003 -0.00027 -0.00019
F2 -0.00006 0.00012 0.00201
F3 -0.00003 0.00023 0.00020
F4 0.00050 0.00108 0.00063
F5 -0.00010 0.00048 0.00030
F6 -0.00009 -0.00008 -0.00013
F7 -0.00013 0.00107 -0.00014
F8 -0.01052 0.00398 -0.01758
F9 -0.00013 -0.00040 0.00041
F10 -0.00047 0.00013 -0.00018
F11 0.00057 0.00289 0.00075
F12 -0.00554 0.00709 0.01598
F13 0.00055 0.00470 -0.00012
F14 0.00027 -0.00021 -0.00059
F15 0.01335 0.00595 0.01543
F16 0.00066 -0.00011 -0.00032
F17 -0.00029 -0.00003 -0.00031
F18 0.00403 -0.00196 -0.01386
F19 0.00047 0.00018 -0.00036
F20 -0.01774 -0.05535 -0.01517
F21 -0.00022 -0.00001 0.00011
F22 -0.00004 0.00016 -0.00050
F23 0.00041 0.00017 -0.00047
F24 0.00496 0.00700 0.00112
F25 0.00000 -0.00009 -0.00020
F26 0.00090 -0.00051 0.00140
F27 -0.00009 0.00019 -0.00041
F28 0.00076 0.00110 -0.00092
F29 0.00048 0.01157 -0.00376
F30 0.00022 0.00025 -0.00025
F31 -0.00009 -0.00049 -0.00032
F32 -0.00041 -0.00036 -0.00027
V1 -0.00091 0.00071 0.00096
V2 0.00711 0.02510 0.01766
V3 0.00040 -0.00795 -0.00101
Dy1 0.00040 -0.00751 -0.00090
Dy2 0.00057 -0.00025 0.00140
Dy3 0.00088 0.00161 -0.00064
Pb1 -0.00027 0.00002 -0.00008
Pb2 -0.00036 -0.00011 0.00036

F20 moved by -0.00285 -0.01473 0.00000; energy -82514.740707
F1 -0.00028 -0.00002 -0.00079
F2 0.00031 -0.00033 -0.00133
F3 0.00008 -0.00022 0.00035
F4 -0.00009 -0.00059 -0.00001
F5 -0.00012 -0.00061 0.00023
F6 -0.00020 -0.00043 -0.00058
F7 0.00073 -0.00121 0.00158
F8 0.00979 -0.00381 0.01754
F9 -0.00003 -0.00117 -0.00018
F10 -0.00069 0.00022 -0.00082
F11 -0.00243 -0.00241 -0.00023
F12 0.00599 -0.00735 -0.01577
F13 0.00014 -0.00413 0.00200
F14 0.00040 -0.00042 -0.00091
F15 -0.01478 -0.00667 -0.01529
F16 0.00064 0.00033 -0.00016
F17 -0.00043 -0.00018 -0.00066
F18 -0.00428 0.00162 0.01454
F19 0.00062 0.00015 -0.00081
F20 0.01724 0.05515 0.01321
F21 -0.00018 0.00000 -0.00015
F22 -0.00018 0.00017 0.00009
F23 0.00069 0.00034 -0.00088
F24 -0.00389 -0.00652 -0.00108
F25 -0.00001 -0.00003 -0.00037
F26 -0.00108 0.00050 -0.00157
F27 -0.00011 0.00034 -0.00065
F28 -0.00081 -0.00156 0.00155
F29 -0.00134 -0.01195 0.00447
F30 0.00022 0.00017 -0.00047
F31 0.00004 -0.00016 -0.00006
F32 -0.00034 -0.00037 -0.00003
V1 -0.00070 -0.00072 0.00233
V2 -0.00575 -0.02358 -0.01851
V3 0.00124 0.00793 -0.00132
Dy1 -0.00080 0.00691 -0.00096
Dy2 0.00061 -0.00021 0.00233
Dy3 0.00025 -0.00101 0.00156
Pb1 -0.00011 0.00200 0.00016
Pb2 -0.00030 -0.00007 0.00166

F20 moved by 0.00248 0.00320 0.01444; energy -82514.737718
F1 0.00309 -0.00263 0.00558
F2 0.00044 0.00220 0.00207
F3 0.00009 0.00004 -0.00044
F4 0.00021 -0.00017 0.00030
F5 -0.00066 -0.00121 0.00122
F6 0.00092 0.00435 0.00519
F7 -0.00491 0.00224 -0.00950
F8 0.01128 -0.01876 0.00522
F9 -0.00047 0.00112 0.00187
F10 0.00170 0.00071 0.00386
F11 0.00252 0.00417 -0.00079
F12 -0.01033 0.01853 0.00957
F13 0.00928 0.00563 0.03326
F14 -0.00100 -0.00015 0.00254
F15 0.01952 0.01601 0.00601
F16 0.00067 -0.00011 0.00094
F17 0.00097 -0.00010 0.00365
F18 -0.01285 -0.00859 0.00986
F19 -0.00138 0.00077 0.00381
F20 -0.05996 -0.01719 -0.45369
F21 -0.00050 0.00007 0.00216
F22 0.00044 -0.00150 0.00228
F23 -0.00266 -0.00129 0.00427
F24 0.00408 0.00620 -0.00204
F25 -0.00007 -0.00035 0.00176
F26 0.00713 -0.00207 0.01058
F27 0.00032 -0.00027 0.00267
F28 0.00519 0.00280 -0.00886
F29 -0.00023 -0.00789 -0.00133
F30 0.00046 0.00045 0.00191
F31 -0.00442 -0.00188 0.00501
F32 -0.00023 -0.00160 0.00341
V1 0.00017 0.00511 -0.01854
V2 0.03926 0.00870 0.38642
V3 -0.00509 -0.00495 0.01460
Dy1 0.00229 -0.00820 0.01161
Dy2 -0.00058 0.00118 -0.01063
Dy3 -0.00408 -0.00223 -0.01613
Pb1 0.00047 0.00310 -0.00854
Pb2 -0.00107 -0.00214 -0.01113

F20 moved by -0.00248 -0.00320 -0.01444; energy -82514.737522
F1 -0.00338 0.00237 -0.00665
F2 -0.00024 -0.00251 -0.00131
F3 -0.00007 -0.00001 0.00094
F4 0.00023 0.00069 0.00038
F5 0.00044 0.00112 -0.00064
F6 -0.00123 -0.00490 -0.00598
F7 0.00560 -0.00243 0.01111
F8 -0.01203 0.01948 -0.00469
F9 0.00033 -0.00277 -0.00167
F10 -0.00293 -0.00037 -0.00494
F11 -0.00442 -0.00378 0.00127
F12 0.01098 -0.01923 -0.00901
F13 -0.00906 -0.00538 -0.03313
F14 0.00168 -0.00048 -0.00408
F15 -0.02121 -0.01712 -0.00536
F16 0.00062 0.00026 -0.00149
F17 -0.00171 -0.00012 -0.00469
F18 0.01297 0.00867 -0.00889
F19 0.00251 -0.00044 -0.00507
F20 0.06370 0.01630 0.49184
F21 0.00010 -0.00008 -0.00226
F22 -0.00070 0.00190 -0.00272
F23 0.00380 0.00182 -0.00569
F24 -0.00328 -0.00602 0.00204
F25 0.00006 0.00023 -0.00238
F26 -0.00712 0.00217 -0.01052
F27 -0.00054 0.00081 -0.00380
F28 -0.00532 -0.00331 0.00964
F29 -0.00059 0.00826 0.00173
F30 -0.00002 -0.00003 -0.00268
F31 0.00437 0.00124 -0.00534
F32 -0.00051 0.00092 -0.00379
V1 -0.00179 -0.00514 0.02220
V2 -0.04205 -0.00676 -0.42749
V3 0.00684 0.00494 -0.01703
Dy1 -0.00276 0.00766 -0.01391
Dy2 0.00178 -0.00167 0.01457
Dy3 0.00541 0.00295 0.01744
Pb1 -0.00087 -0.00116 0.00868
Pb2 0.00041 0.00198 0.01339

F21 moved by 0.01500 0.00001 0.00000; energy -82514.740278
F1 -0.00066 0.00112 0.00001
F2 0.00016 0.00003 -0.00004
F3 0.00063 0.00006 -0.00013
F4 0.00002 0.00011 -0.00018
F5 0.00003 -0.00020 -0.00018
F6 0.00670 0.00858 0.00410
F7 0.00003 0.00011 -0.00004
F8 -0.00022 0.00005 0.00000
F9 -0.00002 -0.00102 -0.00007
F10 0.00083 -0.00019 0.00216
F11 0.00008 0.00057 -0.00078
F12 0.00015 -0.00006 0.00016
F13 0.00015 0.00021 0.00005
F14 0.00077 -0.00029 -0.00160
F15 -0.00054 -0.00032 0.00013
F16 0.00069 0.00123 0.00055
F17 -0.00070 -0.00019 -0.00110
F18 -0.00016 -0.00011 0.00035
F19 0.00107 0.00010 0.00023
F20 -0.00007 -0.00019 0.00029
F21 -0.11361 -0.03380 0.12516
F22 -0.00021 0.00038 -0.00032
F23 0.00029 0.00018 0.00066
F24 0.00058 -0.00026 -0.00022
F25 0.01583 -0.01160 -0.00484
F26 0.00074 -0.00060 0.00111
F27 -0.00252 0.00178 0.00288
F28 0.00042 0.00000 -0.00030
F29 -0.00040 0.00042 0.00010
F30 -0.00348 0.00351 -0.00009
F31 -0.00074 -0.00027 0.00037
F32 -0.00042 -0.00022 -0.00087
V1 -0.00018 -0.00393 -0.00424
V2 0.00048 0.00067 -0.00115
V3 -0.00107 -0.00080 0.00181
Dy1 -0.00007 -0.00036 0.00049
Dy2 -0.00316 -0.00182 0.00100
Dy3 0.00035 0.00006 0.00071
Pb1 -0.00018 0.00096 0.00162
Pb2 0.09839 0.03618 -0.12778

F21 moved by -0.01500 -0.00001 0.00000; energy -82514.740270
F1 0.00039 -0.00143 -0.00102
F2 0.00006 -0.00027 0.00075
F3 -0.00060 -0.00003 0.00062
F4 0.00041 0.00040 0.00082
F5 -0.00025 0.00008 0.00073
F6 -0.00710 -0.00937 -0.00492
F7 0.00060 -0.00026 0.00152
F8 -0.00028 0.00016 0.00026
F9 -0.00013 -0.00058 0.00030
F10 -0.00207 0.00053 -0.00327
F11 -0.00200 -0.00023 0.00127
F12 0.00015 -0.00011 0.00044
F13 0.00039 0.00027 0.00127
F14 -0.00009 -0.00033 0.00009
F15 -0.00055 -0.00037 0.00040
F16 0.00061 -0.00106 -0.00105
F17 -0.00003 -0.00001 0.00011
F18 -0.00019 -0.00011 0.00056
F19 0.00000 0.00021 -0.00131
F20 -0.00002 -0.00015 0.00090
F21 0.11610 0.03567 -0.13176
F22 -0.00002 -0.00002 -0.00010
F23 0.00082 0.00033 -0.00204
F24 0.00022 0.00054 0.00026
F25 -0.01607 0.01182 0.00442
F26 -0.00092 0.00062 -0.00130
F27 0.00228 -0.00127 -0.00405
F28 -0.00051 -0.00048 0.00099
F29 -0.00040 -0.00024 0.00035
F30 0.00398 -0.00308 -0.00070
F31 0.00073 -0.00036 -0.00077
F32 -0.00033 -0.00049 0.00054
V1 -0.00149 0.00401 0.00771
V2 0.00044 0.00056 -0.00335
V3 0.00277 0.00078 -0.00420
Dy1 -0.00034 -0.00024 -0.00246
Dy2 0.00443 0.00126 0.00275
Dy3 0.00092 0.00058 0.00033
Pb1 -0.00022 0.00104 -0.00152
Pb2 -0.10168 -0.03825 0.13648

F21 moved by 0.00285 0.01473 0.00000; energy -82514.740722
F1 -0.00189 0.00664 -0.00200
F2 0.00004 0.00000 -0.00002
F3 -0.00014 0.00002 -0.00082
F4 0.00011 0.00021 0.00002
F5 -0.00007 -0.00005 0.00008
F6 0.00570 0.00904 0.00415
F7 0.00003 0.00005 0.00012
F8 -0.00021 0.00002 0.00007
F9 0.00001 -0.00088 -0.00007
F10 -0.00034 -0.00169 -0.00093
F11 -0.00055 0.00015 -0.00031
F12 0.00014 -0.00003 0.00023
F13 0.00023 0.00020 0.00040
F14 0.00073 0.00048 -0.00132
F15 -0.00054 -0.00031 0.00020
F16 0.00069 0.00312 0.00102
F17 -0.00063 0.00069 -0.00087
F18 -0.00021 -0.00014 0.00042
F19 -0.00108 -0.00164 -0.00033
F20 -0.00005 -0.00018 0.00061
F21 -0.05568 -0.04551 0.07000
F22 -0.00022 0.00027 0.00002
F23 0.00077 0.00207 -0.00043
F24 0.00059 -0.00038 -0.00021
F25 -0.00241 -0.00087 0.00345
F26 -0.00023 0.00081 0.00053
F27 0.00105 0.00254 0.00941
F28 0.00029 -0.00008 -0.00013
F29 -0.00044 0.00039 0.00010
F30 -0.00099 0.01671 -0.00886
F31 0.00096 0.00129 0.00015
F32 -0.00012 -0.00007 0.00008
V1 0.00035 -0.01483 -0.00207
V2 0.00047 0.00070 -0.00196
V3 0.00028 0.00008 0.00161
Dy1 -0.00010 -0.00047 0.00002
Dy2 -0.00168 -0.01401 -0.00068
Dy3 0.00066 0.00220 0.00021
Pb1 -0.00025 -0.00016 0.00066
Pb2 0.05475 0.03370 -0.07252

F21 moved by -0.00285 -0.01473 0.00000; energy -82514.740726
F1 0.00158 -0.00676 0.00096
F2 0.00019 -0.00024 0.00073
F3 0.00019 -0.00001 0.00135
F4 0.00031 0.00029 0.00062
F5 -0.00015 -0.00007 0.00047
F6 -0.00615 -0.00962 -0.00488
F7 0.00059 -0.00020 0.00136
F8 -0.00029 0.00019 0.00019
F9 -0.00017 -0.00072 0.00029
F10 -0.00085 0.00204 -0.00008
F11 -0.00136 0.00019 0.00079
F12 0.00016 -0.00014 0.00037
F13 0.00031 0.00028 0.00091
F14 -0.00006 -0.00111 -0.00019
F15 -0.00055 -0.00038 0.00033
F16 0.00061 -0.00291 -0.00152
F17 -0.00010 -0.00091 -0.00012
F18 -0.00014 -0.00008 0.00048
F19 0.00214 0.00199 -0.00086
F20 -0.00005 -0.00016 0.00057
F21 0.05602 0.04482 -0.07142
F22 -0.00002 0.00009 -0.00044
F23 0.00033 -0.00157 -0.00092
F24 0.00022 0.00067 0.00025
F25 0.00248 0.00063 -0.00404
F26 0.00003 -0.00076 -0.00073
F27 -0.00128 -0.00206 -0.01038
F28 -0.00038 -0.00041 0.00081
F29 -0.00036 -0.00023 0.00035
F30 0.00142 -0.01656 0.00839
F31 -0.00101 -0.00195 -0.00055
F32 -0.00063 -0.00065 -0.00042
V1 -0.00188 0.01473 0.00552
V2 0.00045 0.00053 -0.00252
V3 0.00140 -0.00009 -0.00401
Dy1 -0.00031 -0.00012 -0.00198
Dy2 0.00281 0.01358 0.00441
Dy3 0.00056 -0.00155 0.00088
Pb1 -0.00013 0.00216 -0.00055
Pb2 -0.05593 -0.03286 0.07560

F21 moved by 0.00248 0.00320 0.01444; energy -82514.740199
F1 -0.00288 0.00226 -0.00563
F2 -0.00002 -0.00132 0.00322
F3 0.00141 -0.00053 0.00349
F4 0.00109 0.00090 0.00246
F5 -0.00077 0.00045 0.00210
F6 0.00133 0.00011 -0.00528
F7 0.00195 -0.00083 0.00416
F8 -0.00035 0.00031 0.00078
F9 -0.00012 -0.00140 0.00082
F10 -0.00027 -0.00035 0.00179
F11 -0.00342 -0.00080 0.00335
F12 0.00007 -0.00010 0.00104
F13 0.00102 0.00058 0.00434
F14 -0.00010 0.00022 0.00057
F15 -0.00058 -0.00039 0.00104
F16 0.00083 -0.00105 -0.00157
F17 -0.00025 0.00026 -0.00048
F18 -0.00030 -0.00017 0.00105
F19 0.00636 -0.00064 -0.00339
F20 0.00013 -0.00008 0.00272
F21 0.09970 0.03244 -0.15451
F22 -0.00035 0.00056 0.00133
F23 0.00367 0.00221 -0.00490
F24 -0.00001 0.00127 0.00110
F25 -0.00574 0.00517 -0.00261
F26 -0.00106 0.00131 -0.00150
F27 0.00386 0.00955 0.01298
F28 -0.00169 -0.00103 0.00306
F29 -0.00027 -0.00085 0.00076
F30 0.00064 -0.00846 -0.00117
F31 0.00237 0.00147 -0.00116
F32 0.00031 0.00026 0.00107
V1 -0.00364 -0.00472 0.01136
V2 0.00035 0.00036 -0.00879
V3 0.00290 0.00227 -0.01122
Dy1 -0.00081 0.00018 -0.00791
Dy2 -0.00130 -0.00558 0.00800
Dy3 -0.00243 0.00202 -0.00571
Pb1 0.00077 -0.00042 -0.00491
Pb2 -0.10240 -0.03534 0.14812

F21 moved by -0.00248 -0.00320 -0.01444; energy -82514.740216
F1 0.00262 -0.00258 0.00462
F2 0.00026 0.00108 -0.00249
F3 -0.00138 0.00055 -0.00297
F4 -0.00066 -0.00040 -0.00181
F5 0.00055 -0.00057 -0.00155
F6 -0.00165 -0.00061 0.00456
F7 -0.00132 0.00067 -0.00267
F8 -0.00014 -0.00010 -0.00052
F9 -0.00004 -0.00021 -0.00060
F10 -0.00090 0.00067 -0.00269
F11 0.00155 0.00116 -0.00299
F12 0.00023 -0.00008 -0.00044
F13 -0.00048 -0.00010 -0.00301
F14 0.00079 -0.00084 -0.00210
F15 -0.00051 -0.00030 -0.00051
F16 0.00046 0.00126 0.00109
F17 -0.00049 -0.00046 -0.00054
F18 -0.00005 -0.00005 -0.00015
F19 -0.00514 0.00096 0.00211
F20 -0.00022 -0.00026 -0.00152
F21 -0.09474 -0.03026 0.14989
F22 0.00012 -0.00019 -0.00174
F23 -0.00256 -0.00169 0.00353
F24 0.00082 -0.00098 -0.00106
F25 0.00568 -0.00521 0.00190
F26 0.00089 -0.00129 0.00134
F27 -0.00396 -0.00867 -0.01357
F28 0.00160 0.00055 -0.00238
F29 -0.00053 0.00104 -0.00030
F30 -0.00015 0.00879 0.00036
F31 -0.00244 -0.00214 0.00078
F32 -0.00105 -0.00097 -0.00142
V1 0.00203 0.00468 -0.00809
V2 0.00057 0.00087 0.00427
V3 -0.00123 -0.00231 0.00879
Dy1 0.00040 -0.00077 0.00593
Dy2 0.00247 0.00511 -0.00407
Dy3 0.00359 -0.00136 0.00678
Pb1 -0.00114 0.00240 0.00502
Pb2 0.09619 0.03269 -0.14178

F22 moved by 0.01500 0.00001 0.00000; energy -82514.740495
F1 0.00014 -0.00023 -0.00008
F2 -0.00164 -0.00634 0.00482
F3 -0.00008 0.00004 0.00001
F4 -0.00487 -0.00278 -0.00394
F5 0.00666 -0.00469 -0.00485
F6 -0.00024 -0.00101 -0.00101
F7 0.00005 0.00003 -0.00016
F8 -0.00025 0.00101 0.00039
F9 0.00382 -0.00995 0.00253
F10 -0.00376 0.00110 -0.00112
F11 -0.00084 0.00026 0.00011
F12 0.00082 -0.00110 0.00085
F13 0.01052 -0.00125 0.00803
F14 -0.00363 0.00372 -0.00089
F15 -0.00054 -0.00073 0.00044
F16 0.00064 -0.00001 -0.00029
F17 0.00079 -0.00142 0.00145
F18 0.00189 0.00140 -0.00265
F19 0.00408 -0.00001 -0.00670
F20 0.00028 -0.00016 0.00114
F21 -0.00030 -0.00009 -0.00024
F22 -0.08543 0.08836 -0.00072
F23 0.00036 0.00012 -0.00033
F24 0.00035 0.00031 0.00001
F25 -0.00055 0.00135 -0.00008
F26 -0.00008 -0.00005 -0.00009
F27 -0.00043 0.00195 -0.00439
F28 0.00012 -0.00019 -0.00005
F29 -0.00039 -0.00005 0.00013
F30 0.00063 -0.00126 -0.00029
F31 -0.00005 -0.00040 -0.00020
F32 0.02462 0.00587 0.00850
V1 -0.00067 0.00084 0.00166
V2 -0.00325 -0.00113 -0.00711
V3 0.00095 -0.00023 -0.00009
Dy1 0.00035 0.00503 0.00050
Dy2 -0.00209 -0.00134 -0.00156
Dy3 0.02049 -0.02562 -0.01200
Pb1 0.03236 -0.05099 0.01504
Pb2 -0.00078 -0.00026 0.00324

F22 moved by -0.01500 -0.00001 0.00000; energy -82514.740502
F1 -0.00041 -0.00005 -0.00094
F2 0.00181 0.00609 -0.00406
F3 0.00012 -0.00002 0.00053
F4 0.00528 0.00314 0.00452
F5 -0.00698 0.00465 0.00550
F6 -0.00006 0.00048 0.00026
F7 0.00058 -0.00018 0.00165
F8 -0.00025 -0.00078 -0.00012
F9 -0.00388 0.00815 -0.00227
F10 0.00255 -0.00070 0.00015
F11 -0.00106 0.00009 0.00036
F12 -0.00050 0.00090 -0.00025
F13 -0.00982 0.00157 -0.00641
F14 0.00424 -0.00436 -0.00056
F15 -0.00056 0.00002 0.00009
F16 0.00066 0.00022 -0.00020
F17 -0.00151 0.00124 -0.00248
F18 -0.00218 -0.00161 0.00356
F19 -0.00291 0.00033 0.00539
F20 -0.00036 -0.00018 0.00007
F21 -0.00010 0.00008 0.00018
F22 0.08457 -0.08822 0.00194
F23 0.00076 0.00039 -0.00104
F24 0.00045 -0.00002 0.00004
F25 0.00053 -0.00145 -0.00052
F26 -0.00010 0.00007 -0.00009
F27 0.00016 -0.00138 0.00339
F28 -0.00021 -0.00030 0.00073
F29 -0.00040 0.00022 0.00032
F30 -0.00019 0.00167 -0.00043
F31 0.00001 -0.00025 -0.00019
F32 -0.02568 -0.00651 -0.00930
V1 -0.00094 -0.00086 0.00175
V2 0.00410 0.00234 0.00245
V3 0.00074 0.00021 -0.00233
Dy1 -0.00070 -0.00559 -0.00247
Dy2 0.00335 0.00083 0.00534
Dy3 -0.01815 0.02447 0.01214
Pb1 -0.03300 0.05532 -0.01553
Pb2 0.00007 0.00008 -0.00114

F22 moved by 0.00285 0.01473 0.00000; energy -82514.739897
F1 -0.00072 0.00017 -0.00152
F2 -0.00040 0.01510 -0.00725
F3 0.00017 -0.00005 0.00067
F4 0.00634 0.01847 0.01665
F5 -0.00428 0.00397 0.00478
F6 -0.00001 0.00089 0.00053
F7 0.00078 -0.00040 0.00273
F8 0.00083 -0.00258 -0.00002
F9 -0.00401 0.01101 -0.00237
F10 0.00347 0.00802 0.01065
F11 -0.00116 -0.00001 0.00047
F12 -0.00087 0.00233 -0.00003
F13 -0.00280 0.00006 -0.00831
F14 0.01178 0.00960 -0.01640
F15 0.00025 0.00135 -0.00053
F16 0.00065 0.00023 -0.00028
F17 -0.00298 0.00047 -0.00315
F18 0.00048 -0.00099 -0.00138
F19 -0.00224 0.00108 0.00650
F20 -0.00008 -0.00015 -0.00103
F21 -0.00002 0.00003 0.00027
F22 0.07216 -0.18339 0.01589
F23 0.00109 0.00063 -0.00154
F24 0.00052 -0.00034 -0.00002
F25 0.00124 -0.00267 -0.00032
F26 -0.00020 0.00020 -0.00023
F27 -0.00168 -0.00480 0.00241
F28 -0.00029 -0.00026 0.00114
F29 -0.00044 0.00041 0.00038
F30 -0.00080 0.00448 -0.00095
F31 0.00011 -0.00016 -0.00028
F32 -0.00374 -0.01201 -0.00037
V1 -0.00101 -0.00158 0.00243
V2 -0.00011 0.00176 0.00800
V3 0.00070 0.00058 -0.00333
Dy1 -0.00474 -0.01182 -0.00535
Dy2 0.00047 0.00525 0.01161
Dy3 -0.01337 0.01779 0.00649
Pb1 -0.05497 0.11770 -0.03059
Pb2 -0.00015 -0.00031 -0.00636

F22 moved by -0.00285 -0.01473 0.00000; energy -82514.739921
F1 0.00045 -0.00045 0.00049
F2 0.00070 -0.01567 0.00811
F3 -0.00013 0.00006 -0.00013
F4 -0.00583 -0.01753 -0.01553
F5 0.00394 -0.00410 -0.00415
F6 -0.00030 -0.00144 -0.00129
F7 -0.00014 0.00024 -0.00123
F8 -0.00133 0.00280 0.00027
F9 0.00383 -0.01275 0.00258
F10 -0.00474 -0.00786 -0.01195
F11 -0.00075 0.00035 0.00001
F12 0.00115 -0.00246 0.00063
F13 0.00331 0.00049 0.00964
F14 -0.01077 -0.00998 0.01450
F15 -0.00131 -0.00200 0.00106
F16 0.00064 -0.00002 -0.00022
F17 0.00221 -0.00068 0.00212
F18 -0.00076 0.00081 0.00221
F19 0.00336 -0.00075 -0.00781
F20 -0.00001 -0.00019 0.00220
F21 -0.00038 -0.00004 -0.00033
F22 -0.06915 0.17736 -0.01331
F23 0.00003 -0.00012 0.00016
F24 0.00029 0.00062 0.00006
F25 -0.00126 0.00256 -0.00026
F26 0.00002 -0.00018 0.00004
F27 0.00146 0.00540 -0.00333
F28 0.00019 -0.00022 -0.00044
F29 -0.00036 -0.00024 0.00008
F30 0.00125 -0.00409 0.00019
F31 -0.00016 -0.00049 -0.00011
F32 0.00308 0.01124 0.00014
V1 -0.00061 0.00156 0.00100
V2 0.00098 -0.00065 -0.01242
V3 0.00099 -0.00059 0.00090
Dy1 0.00429 0.01123 0.00328
Dy2 0.00072 -0.00560 -0.00782
Dy3 0.01600 -0.01836 -0.00609
Pb1 0.04965 -0.10824 0.02826
Pb2 -0.00053 0.00004 0.00851

F22 moved by 0.00248 0.00320 0.01444; energy -82514.740666
F1 0.00096 -0.00109 0.00158
F2 0.00161 0.00095 -0.00471
F3 0.00086 -0.00015 0.00236
F4 0.00131 0.01450 0.00551
F5 -0.00056 0.00126 -0.00155
F6 0.00028 0.00119 0.00143
F7 0.00118 -0.00041 0.00286
F8 0.00012 -0.00021 0.00049
F9 -0.00269 0.00609 -0.00313
F10 0.00067 0.00651 0.00390
F11 -0.00151 -0.00004 0.00097
F12 0.00064 -0.00099 0.00042
F13 0.00181 -0.00284 -0.00277
F14 0.00027 -0.00411 -0.00335
F15 -0.00151 -0.00149 0.00055
F16 0.00074 0.00115 0.00097
F17 -0.00026 -0.00074 -0.00075
F18 -0.00639 -0.00264 0.00843
F19 0.00053 0.00067 0.00005
F20 -0.00002 -0.00046 0.00288
F21 -0.00028 0.00024 0.00150
F22 0.00298 -0.01293 -0.06271
F23 -0.00045 -0.00017 0.00095
F24 0.00017 0.00078 0.00094
F25 0.00014 -0.00027 0.00058
F26 0.00067 -0.00072 0.00122
F27 -0.00268 0.00136 0.01290
F28 -0.00075 -0.00054 0.00187
F29 -0.00048 0.00044 0.00098
F30 0.00024 0.00065 0.00034
F31 -0.00069 -0.00055 0.00061
F32 0.00697 -0.00349 0.00077
V1 -0.00083 -0.00010 -0.00493
V2 0.00433 0.00598 -0.00647
V3 0.00090 -0.00035 -0.00763
Dy1 -0.00285 -0.00244 -0.00199
Dy2 0.00186 0.00352 -0.00135
Dy3 -0.01822 0.01742 0.02799
Pb1 0.01364 -0.02275 0.02319
Pb2 -0.00268 -0.00316 -0.00487

F22 moved by -0.00248 -0.00320 -0.01444; energy -82514.740674
F1 -0.00123 0.00082 -0.00260
F2 -0.00138 -0.00117 0.00541
F3 -0.00081 0.00016 -0.00182
F4 -0.00089 -0.01364 -0.00476
F5 0.00035 -0.00139 0.00207
F6 -0.00058 -0.00172 -0.00217
F7 -0.00056 0.00025 -0.00137
F8 -0.00061 0.00043 -0.00022
F9 0.00252 -0.00769 0.00333
F10 -0.00190 -0.00637 -0.00503
F11 -0.00040 0.00039 -0.00049
F12 -0.00034 0.00081 0.00018
F13 -0.00123 0.00330 0.00403
F14 0.00039 0.00347 0.00193
F15 0.00041 0.00078 -0.00002
F16 0.00056 -0.00094 -0.00146
F17 -0.00046 0.00054 -0.00023
F18 0.00586 0.00236 -0.00722
F19 0.00056 -0.00035 -0.00122
F20 -0.00008 0.00011 -0.00168
F21 -0.00012 -0.00026 -0.00157
F22 -0.00404 0.01447 0.06159
F23 0.00157 0.00069 -0.00232
F24 0.00063 -0.00049 -0.00090
F25 -0.00016 0.00017 -0.00116
F26 -0.00085 0.00075 -0.00140
F27 0.00260 -0.00085 -0.01449
F28 0.00066 0.00005 -0.00119
F29 -0.00032 -0.00027 -0.00052
F30 0.00020 -0.00026 -0.00107
F31 0.00064 -0.00009 -0.00099
F32 -0.00795 0.00281 -0.00113
V1 -0.00078 0.00007 0.00833
V2 -0.00336 -0.00470 0.00199
V3 0.00079 0.00032 0.00521
Dy1 0.00243 0.00186 0.00005
Dy2 -0.00068 -0.00405 0.00509
Dy3 0.02000 -0.01724 -0.02675
Pb1 -0.01350 0.02393 -0.02237
Pb2 0.00206 0.00302 0.00697

F23 moved by 0.01500 0.00001 0.00000; energy -82514.739698
F1 0.06483 -0.01484 0.02143
F2 0.00038 0.00065 -0.00195
F3 -0.00016 0.00025 0.00059
F4 -0.00075 -0.00044 -0.00209
F5 0.00056 -0.00057 -0.00176
F6 0.01308 0.02709 0.01313
F7 -0.00082 0.00036 -0.00147
F8 -0.00031 0.00032 -0.00059
F9 0.00016 -0.00145 -0.00078
F10 -0.00095 -0.00014 -0.00221
F11 -0.00030 0.00061 -0.00025
F12 0.00038 -0.00044 -0.00053
F13 -0.00050 -0.00004 -0.00322
F14 0.00352 -0.00243 -0.00640
F15 -0.00050 -0.00050 -0.00068
F16 0.00700 -0.00835 -0.01436
F17 -0.00253 -0.00054 -0.00190
F18 0.00014 0.00011 -0.00026
F19 0.00073 0.00101 0.00014
F20 -0.00032 -0.00026 -0.00271
F21 -0.00047 0.00027 0.00320
F22 -0.00032 0.00076 -0.00136
F23 -0.19385 -0.03913 0.10223
F24 0.00022 0.00110 -0.00067
F25 -0.00646 0.00769 -0.00035
F26 -0.00395 0.00618 -0.00647
F27 0.00312 0.00467 -0.00027
F28 0.00077 -0.00003 -0.00170
F29 0.00017 -0.00072 -0.00026
F30 0.01072 -0.01435 -0.00682
F31 0.03294 0.00718 0.00114
F32 -0.00117 0.00069 -0.00241
V1 0.08645 0.03059 -0.09678
V2 0.00055 0.00054 0.00605
V3 0.00038 -0.00131 0.00135
Dy1 0.00026 0.00017 0.00564
Dy2 -0.00766 -0.00027 0.00121
Dy3 0.00124 -0.00044 0.00510
Pb1 -0.00126 0.00104 0.00691
Pb2 -0.00531 -0.00495 -0.00983

F23 moved by -0.01500 -0.00001 0.00000; energy -82514.739728
F1 -0.06402 0.01413 -0.02199
F2 -0.00014 -0.00088 0.00266
F3 0.00022 -0.00024 -0.00003
F4 0.00117 0.00094 0.00273
F5 -0.00077 0.00045 0.00229
F6 -0.01338 -0.02721 -0.01369
F7 0.00144 -0.00051 0.00294
F8 -0.00018 -0.00010 0.00085
F9 -0.00031 -0.00016 0.00098
F10 -0.00025 0.00049 0.00119
F11 -0.00160 -0.00027 0.00072
F12 -0.00008 0.00026 0.00112
F13 0.00103 0.00051 0.00451
F14 -0.00289 0.00183 0.00492
F15 -0.00059 -0.00020 0.00120
F16 -0.00578 0.00832 0.01360
F17 0.00179 0.00035 0.00077
F18 -0.00049 -0.00033 0.00116
F19 0.00037 -0.00068 -0.00136
F20 0.00023 -0.00008 0.00387
F21 0.00006 -0.00028 -0.00325
F22 0.00008 -0.00040 0.00093
F23 0.18557 0.03606 -0.09692
F24 0.00058 -0.00081 0.00071
F25 0.00643 -0.00754 -0.00038
F26 0.00344 -0.00618 0.00644
F27 -0.00335 -0.00413 -0.00083
F28 -0.00085 -0.00045 0.00237
F29 -0.00096 0.00088 0.00070
F30 -0.01029 0.01495 0.00626
F31 -0.03243 -0.00771 -0.00149
F32 0.00045 -0.00141 0.00209
V1 -0.07931 -0.02691 0.09220
V2 0.00037 0.00068 -0.01048
V3 0.00129 0.00129 -0.00377
Dy1 -0.00067 -0.00075 -0.00756
Dy2 0.00827 -0.00055 0.00333
Dy3 -0.00003 0.00110 -0.00398
Pb1 0.00090 0.00094 -0.00671
Pb2 0.00472 0.00469 0.01193

F23 moved by 0.00285 0.01473 0.00000; energy -82514.740380
F1 0.00961 -0.01094 0.00780
F2 0.00029 0.00025 -0.00090
F3 0.00003 0.00034 0.00067
F4 -0.00037 -0.00018 -0.00117
F5 0.00028 -0.00039 -0.00097
F6 0.02486 0.03110 0.01127
F7 -0.00033 0.00025 -0.00050
F8 -0.00031 0.00028 -0.00032
F9 0.00010 -0.00143 -0.00039
F10 -0.00078 0.00082 -0.00066
F11 -0.00035 0.00070 -0.00015
F12 0.00032 -0.00037 -0.00020
F13 -0.00019 0.00009 -0.00166
F14 0.00287 -0.00226 -0.00534
F15 -0.00057 -0.00051 -0.00028
F16 -0.00658 -0.00804 0.00506
F17 -0.00178 -0.00124 -0.00183
F18 0.00004 0.00004 0.00001
F19 0.00107 0.00198 -0.00016
F20 -0.00024 -0.00025 -0.00157
F21 -0.00030 0.00189 0.00216
F22 -0.00029 0.00069 -0.00093
F23 -0.07340 -0.08885 0.06175
F24 0.00013 0.00129 -0.00035
F25 -0.00747 0.02518 -0.00972
F26 0.00777 0.00730 -0.01841
F27 0.00146 0.00357 -0.00077
F28 0.00048 -0.00001 -0.00077
F29 -0.00023 0.00011 0.00017
F30 -0.00231 -0.00141 0.00597
F31 0.01247 0.00931 -0.00047
F32 -0.00088 0.00039 -0.00185
V1 0.03494 0.03755 -0.04897
V2 0.00058 0.00065 0.00299
V3 0.00033 -0.00266 -0.00033
Dy1 0.00008 0.00009 0.00280
Dy2 0.00003 0.00807 -0.00107
Dy3 0.00075 -0.00083 0.00288
Pb1 -0.00098 0.00124 0.00448
Pb2 -0.00112 -0.01375 -0.00825

F23 moved by -0.00285 -0.01473 0.00000; energy -82514.740371
F1 -0.01034 0.01080 -0.00893
F2 -0.00006 -0.00050 0.00163
F3 0.00002 -0.00033 -0.00015
F4 0.00080 0.00069 0.00183
F5 -0.00050 0.00027 0.00153
F6 -0.02433 -0.03077 -0.01181
F7 0.00096 -0.00040 0.00199
F8 -0.00019 -0.00007 0.00058
F9 -0.00026 -0.00018 0.00061
F10 -0.00039 -0.00048 -0.00034
F11 -0.00156 -0.00035 0.00062
F12 -0.00003 0.00019 0.00080
F13 0.00073 0.00039 0.00300
F14 -0.00222 0.00165 0.00388
F15 -0.00052 -0.00019 0.00082
F16 0.00779 0.00830 -0.00547
F17 0.00104 0.00104 0.00077
F18 -0.00039 -0.00026 0.00090
F19 -0.00004 -0.00168 -0.00099
F20 0.00015 -0.00010 0.00278
F21 -0.00005 -0.00189 -0.00226
F22 0.00005 -0.00033 0.00052
F23 0.07229 0.08957 -0.06225
F24 0.00067 -0.00101 0.00039
F25 0.00767 -0.02611 0.00958
F26 -0.00784 -0.00718 0.01770
F27 -0.00164 -0.00299 -0.00031
F28 -0.00057 -0.00048 0.00146
F29 -0.00057 0.00008 0.00029
F30 0.00270 0.00176 -0.00664
F31 -0.01261 -0.00975 0.00013
F32 0.00014 -0.00110 0.00152
V1 -0.03460 -0.03829 0.05096
V2 0.00034 0.00058 -0.00754
V3 0.00137 0.00262 -0.00208
Dy1 -0.00049 -0.00068 -0.00481
Dy2 0.00104 -0.00864 0.00525
Dy3 0.00047 0.00148 -0.00186
Pb1 0.00061 0.00075 -0.00437
Pb2 0.00037 0.01367 0.01030

F23 moved by 0.00248 0.00320 0.01444; energy -82514.740370
F1 0.00419 0.00205 -0.01720
F2 -0.00028 -0.00116 0.00338
F3 0.00034 0.00004 0.00060
F4 0.00146 0.00111 0.00338
F5 -0.00113 0.00064 0.00317
F6 0.00711 0.00228 -0.01262
F7 0.00198 -0.00056 0.00402
F8 -0.00018 -0.00012 0.00107
F9 -0.00034 0.00048 0.00148
F10 -0.00014 0.00038 0.00106
F11 -0.00132 -0.00004 0.00073
F12 -0.00012 0.00027 0.00137
F13 0.00127 0.00061 0.00565
F14 -0.00138 0.00140 0.00397
F15 -0.00060 -0.00021 0.00145
F16 -0.01704 0.00498 0.01368
F17 0.00322 -0.00038 0.00898
F18 -0.00055 -0.00037 0.00136
F19 0.00025 -0.00012 -0.00075
F20 0.00029 -0.00008 0.00461
F21 0.00104 0.00043 -0.00361
F22 0.00017 -0.00055 0.00127
F23 0.05667 0.01834 -0.11947
F24 0.00039 -0.00016 0.00116
F25 0.00289 -0.01015 -0.00150
F26 -0.01050 -0.01528 0.01400
F27 -0.00375 -0.00550 -0.00062
F28 -0.00138 -0.00058 0.00316
F29 -0.00104 0.00222 0.00160
F30 -0.01051 0.01294 0.00432
F31 -0.01368 -0.00655 0.00678
F32 -0.00020 -0.00185 0.00190
V1 -0.01432 -0.00142 0.06922
V2 0.00028 0.00076 -0.01272
V3 0.00117 -0.00157 -0.00699
Dy1 -0.00082 -0.00080 -0.00984
Dy2 -0.00509 -0.00475 0.02891
Dy3 0.00009 0.00095 -0.00541
Pb1 0.00006 0.00151 -0.01024
Pb2 0.00150 0.00089 0.00869

F23 moved by -0.00248 -0.00320 -0.01444; energy -82514.740391
F1 -0.00473 -0.00227 0.01591
F2 0.00051 0.00091 -0.00263
F3 -0.00028 -0.00002 -0.00004
F4 -0.00102 -0.00060 -0.00271
F5 0.00090 -0.00075 -0.00258
F6 -0.00749 -0.00295 0.01164
F7 -0.00134 0.00040 -0.00249
F8 -0.00032 0.00033 -0.00080
F9 0.00018 -0.00204 -0.00125
F10 -0.00106 -0.00004 -0.00208
F11 -0.00060 0.00038 -0.00025
F12 0.00041 -0.00045 -0.00076
F13 -0.00072 -0.00013 -0.00429
F14 0.00207 -0.00200 -0.00545
F15 -0.00049 -0.00049 -0.00091
F16 0.01893 -0.00498 -0.01457
F17 -0.00384 0.00016 -0.00963
F18 0.00020 0.00015 -0.00045
F19 0.00085 0.00044 -0.00049
F20 -0.00038 -0.00027 -0.00338
F21 -0.00144 -0.00045 0.00350
F22 -0.00040 0.00089 -0.00167
F23 -0.05609 -0.01816 0.11715
F24 0.00041 0.00045 -0.00111
F25 -0.00288 0.01000 0.00081
F26 0.01054 0.01581 -0.01448
F27 0.00345 0.00590 -0.00048
F28 0.00128 0.00009 -0.00245
F29 0.00024 -0.00204 -0.00113
F30 0.01065 -0.01223 -0.00497
F31 0.01349 0.00587 -0.00747
F32 -0.00056 0.00110 -0.00223
V1 0.01397 0.00196 -0.06522
V2 0.00064 0.00047 0.00812
V3 0.00052 0.00154 0.00449
Dy1 0.00041 0.00021 0.00778
Dy2 0.00542 0.00365 -0.02369
Dy3 0.00112 -0.00028 0.00645
Pb1 -0.00045 0.00049 0.01022
Pb2 -0.00209 -0.00099 -0.00638

F24 moved by 0.01500 0.00001 0.00000; energy -82514.740422
F1 -0.00010 -0.00034 -0.00053
F2 0.00009 -0.00035 0.00022
F3 -0.00840 0.00609 0.00300
F4 0.00019 0.00062 0.00032
F5 0.00000 0.00011 0.00034
F6 -0.00011 -0.00020 -0.00038
F7 0.01058 -0.01429 0.01334
F8 0.00686 -0.00362 -0.00598
F9 -0.00007 -0.00089 -0.00002
F10 -0.00075 0.00015 -0.00087
F11 0.01738 -0.01311 -0.01274
F12 0.00053 -0.00141 -0.00027
F13 0.00008 -0.00026 -0.00067
F14 0.00046 -0.00032 -0.00102
F15 -0.00077 -0.00206 0.00044
F16 0.00070 -0.00134 -0.00103
F17 -0.00046 -0.00011 -0.00078
F18 0.00055 0.00162 0.00419
F19 0.00067 0.00016 -0.00092
F20 0.00427 0.00337 0.00285
F21 -0.00002 0.00015 -0.00053
F22 -0.00017 0.00030 -0.00047
F23 0.00038 0.00001 -0.00062
F24 -0.09578 0.09261 0.04985
F25 0.00006 -0.00018 -0.00056
F26 0.00009 0.00014 -0.00039
F27 -0.00018 0.00021 -0.00084
F28 0.00208 0.02612 -0.00299
F29 0.00960 -0.01618 0.00174
F30 0.00019 0.00035 -0.00051
F31 -0.00010 -0.00061 -0.00008
F32 -0.00041 -0.00031 -0.00044
V1 -0.00142 0.00354 0.00048
V2 -0.00143 0.00740 -0.00152
V3 0.05966 -0.08818 -0.04879
Dy1 -0.00513 0.00002 -0.00131
Dy2 0.00064 -0.00008 0.00272
Dy3 0.00086 0.00055 0.00185
Pb1 -0.00011 0.00075 0.00075
Pb2 -0.00047 -0.00036 0.00218

F24 moved by -0.01500 -0.00001 0.00000; energy -82514.740412
F1 -0.00017 0.00006 -0.00049
F2 0.00014 0.00009 0.00050
F3 0.00840 -0.00622 -0.00262
F4 0.00024 -0.00011 0.00033
F5 -0.00023 -0.00022 0.00022
F6 -0.00020 -0.00033 -0.00037
F7 -0.00997 0.01440 -0.01199
F8 -0.00712 0.00372 0.00599
F9 -0.00009 -0.00071 0.00024
F10 -0.00044 0.00020 -0.00016
F11 -0.01988 0.01402 0.01378
F12 -0.00021 0.00120 0.00087
F13 0.00046 0.00073 0.00196
F14 0.00022 -0.00031 -0.00050
F15 -0.00034 0.00134 0.00009
F16 0.00059 0.00153 0.00053
F17 -0.00027 -0.00010 -0.00023
F18 -0.00084 -0.00184 -0.00330
F19 0.00043 0.00017 -0.00029
F20 -0.00455 -0.00394 -0.00166
F21 -0.00038 -0.00016 0.00047
F22 -0.00007 0.00006 0.00005
F23 0.00073 0.00050 -0.00076
F24 0.09602 -0.09456 -0.05036
F25 -0.00007 0.00006 -0.00003
F26 -0.00025 -0.00008 0.00017
F27 -0.00002 0.00033 -0.00025
F28 -0.00234 -0.02640 0.00365
F29 -0.01066 0.01612 -0.00130
F30 0.00025 0.00006 -0.00023
F31 0.00004 -0.00004 -0.00031
F32 -0.00034 -0.00040 0.00010
V1 -0.00015 -0.00354 0.00295
V2 0.00223 -0.00610 -0.00303
V3 -0.05631 0.09005 0.04708
Dy1 0.00472 -0.00060 -0.00073
Dy2 0.00055 -0.00039 0.00111
Dy3 0.00036 0.00010 -0.00076
Pb1 -0.00027 0.00124 -0.00064
Pb2 -0.00018 0.00019 -0.00005

F24 moved by 0.00285 0.01473 0.00000; energy -82514.738960
F1 -0.00048 0.00070 -0.00114
F2 0.00031 0.00166 -0.00030
F3 0.00265 0.00406 0.01930
F4 -0.00036 -0.00081 -0.00035
F5 0.00011 -0.00112 -0.00023
F6 -0.00034 -0.00099 -0.00065
F7 -0.01311 0.00620 -0.01403
F8 -0.00220 -0.00001 0.00142
F9 -0.00014 -0.00041 0.00037
F10 -0.00021 0.00024 0.00030
F11 -0.01184 -0.00892 0.00245
F12 -0.00314 0.00642 0.00015
F13 0.00165 0.00160 0.00501
F14 0.00010 -0.00034 -0.00027
F15 0.00253 0.00543 0.00045
F16 0.00081 0.00448 0.00240
F17 -0.00017 -0.00011 0.00006
F18 0.00687 0.00498 0.00655
F19 0.00025 0.00016 0.00015
F20 0.00626 0.00612 0.00497
F21 -0.00056 -0.00043 0.00119
F22 0.00003 -0.00030 0.00048
F23 0.00145 0.00118 -0.00134
F24 0.07858 -0.31342 -0.10634
F25 -0.00011 0.00032 0.00057
F26 -0.00141 0.00769 -0.01150
F27 0.00011 0.00045 0.00016
F28 0.02422 0.04318 -0.01736
F29 0.00182 0.02966 -0.00332
F30 0.00030 -0.00022 -0.00010
F31 -0.00037 0.00013 -0.00041
F32 -0.00031 -0.00053 0.00051
V1 0.00239 -0.01059 0.00636
V2 -0.00417 -0.01492 -0.01007
V3 -0.09256 0.23030 0.10861
Dy1 0.00113 -0.00323 0.01164
Dy2 0.00061 -0.00091 0.00027
Dy3 -0.00031 -0.00053 -0.00287
Pb1 -0.00024 0.00194 -0.00122
Pb2 -0.00014 0.00096 -0.00184

F24 moved by -0.00285 -0.01473 0.00000; energy -82514.739028
F1 0.00022 -0.00099 0.00015
F2 -0.00009 -0.00192 0.00104
F3 -0.00250 -0.00421 -0.01847
F4 0.00080 0.00131 0.00105
F5 -0.00034 0.00101 0.00081
F6 0.00004 0.00048 -0.00007
F7 0.01367 -0.00648 0.01541
F8 0.00158 0.00038 -0.00109
F9 -0.00001 -0.00120 -0.00014
F10 -0.00098 0.00011 -0.00132
F11 0.00985 0.00892 -0.00204
F12 0.00344 -0.00660 0.00045
F13 -0.00113 -0.00111 -0.00370
F14 0.00056 -0.00029 -0.00123
F15 -0.00364 -0.00616 0.00007
F16 0.00048 -0.00427 -0.00289
F17 -0.00056 -0.00011 -0.00103
F18 -0.00721 -0.00511 -0.00568
F19 0.00085 0.00018 -0.00134
F20 -0.00663 -0.00662 -0.00392
F21 0.00016 0.00042 -0.00125
F22 -0.00027 0.00067 -0.00089
F23 -0.00036 -0.00067 0.00000
F24 -0.06921 0.29704 0.09856
F25 0.00010 -0.00044 -0.00115
F26 0.00118 -0.00769 0.01150
F27 -0.00031 0.00009 -0.00124
F28 -0.02341 -0.04211 0.01755
F29 -0.00244 -0.02893 0.00365
F30 0.00014 0.00064 -0.00063
F31 0.00035 -0.00075 0.00001
F32 -0.00044 -0.00018 -0.00083
V1 -0.00399 0.01050 -0.00297
V2 0.00503 0.01586 0.00558
V3 0.08515 -0.21499 -0.10273
Dy1 -0.00153 0.00281 -0.01368
Dy2 0.00058 0.00043 0.00348
Dy3 0.00153 0.00118 0.00390
Pb1 -0.00015 0.00004 0.00125
Pb2 -0.00053 -0.00115 0.00391

F24 moved by 0.00248 0.00320 0.01444; energy -82514.740034
F1 0.00045 -0.00040 0.00082
F2 -0.00001 0.00005 0.00158
F3 -0.00062 0.02387 0.02547
F4 0.00060 0.00016 0.00157
F5 -0.00041 -0.00028 0.00130
F6 0.00006 0.00025 0.00075
F7 0.00724 -0.01365 -0.00242
F8 -0.00615 0.00259 0.00411
F9 -0.00008 -0.00077 0.00092
F10 0.00009 0.00028 0.00116
F11 -0.01354 0.00233 0.00004
F12 -0.00162 0.00343 0.00027
F13 0.00166 0.00132 0.00492
F14 -0.00027 -0.00021 0.00075
F15 0.00136 0.00240 0.00029
F16 0.00082 0.00214 0.00091
F17 0.00019 -0.00005 0.00112
F18 0.00986 0.00936 0.01255
F19 -0.00011 0.00028 0.00103
F20 0.00214 0.00269 -0.00042
F21 -0.00049 -0.00026 0.00132
F22 -0.00011 0.00006 0.00084
F23 0.00008 0.00020 0.00047
F24 0.05442 -0.16670 -0.12508
F25 -0.00009 0.00012 0.00090
F26 -0.00181 -0.00412 0.00459
F27 0.00015 0.00032 0.00077
F28 0.00440 0.00126 -0.01423
F29 0.00059 0.02250 0.00647
F30 0.00034 -0.00006 0.00045
F31 -0.00011 0.00003 -0.00030
F32 -0.00017 -0.00045 0.00116
V1 -0.00072 -0.00288 -0.00024
V2 -0.00348 -0.01082 -0.00226
V3 -0.05378 0.12471 0.08421
Dy1 -0.00037 -0.00049 0.00127
Dy2 0.00034 -0.00046 -0.00288
Dy3 -0.00018 -0.00014 -0.00513
Pb1 -0.00016 0.00133 -0.00485
Pb2 -0.00048 0.00014 -0.00421

F24 moved by -0.00248 -0.00320 -0.01444; energy -82514.740031
F1 -0.00073 0.00014 -0.00187
F2 0.00024 -0.00031 -0.00086
F3 0.00075 -0.02281 -0.02372
F4 -0.00017 0.00035 -0.00093
F5 0.00018 0.00017 -0.00074
F6 -0.00037 -0.00080 -0.00152
F7 -0.00666 0.01360 0.00400
F8 0.00582 -0.00239 -0.00394
F9 -0.00008 -0.00083 -0.00071
F10 -0.00128 0.00007 -0.00220
F11 0.01154 -0.00208 0.00033
F12 0.00196 -0.00367 0.00034
F13 -0.00116 -0.00086 -0.00366
F14 0.00095 -0.00042 -0.00228
F15 -0.00251 -0.00316 0.00025
F16 0.00048 -0.00192 -0.00140
F17 -0.00092 -0.00016 -0.00213
F18 -0.01067 -0.01007 -0.01240
F19 0.00121 0.00005 -0.00224
F20 -0.00222 -0.00305 0.00171
F21 0.00009 0.00024 -0.00139
F22 -0.00013 0.00031 -0.00126
F23 0.00105 0.00032 -0.00186
F24 -0.05045 0.16222 0.12552
F25 0.00008 -0.00024 -0.00149
F26 0.00153 0.00405 -0.00468
F27 -0.00035 0.00022 -0.00187
F28 -0.00466 -0.00217 0.01501
F29 -0.00128 -0.02228 -0.00566
F30 0.00009 0.00047 -0.00120
F31 0.00007 -0.00066 -0.00010
F32 -0.00058 -0.00026 -0.00151
V1 -0.00087 0.00277 0.00376
V2 0.00447 0.01216 -0.00246
V3 0.05278 -0.11997 -0.08774
Dy1 -0.00006 -0.00006 -0.00338
Dy2 0.00086 -0.00003 0.00671
Dy3 0.00141 0.00079 0.00624
Pb1 -0.00022 0.00065 0.00497
Pb2 -0.00018 -0.00030 0.00634

F25 moved by 0.01500 0.00001 0.00000; energy -82514.740432
F1 0.00532 0.00068 0.00177
F2 0.00023 -0.00056 0.00104
F3 -0.00006 0.00023 0.00022
F4 0.00000 0.00000 -0.00036
F5 -0.00011 -0.00028 -0.00017
F6 -0.00165 -0.00511 -0.00323
F7 0.00017 0.00003 0.00035
F8 -0.00027 0.00018 0.00007
F9 0.00026 -0.00239 0.00011
F10 0.00155 -0.00064 0.00165
F11 -0.00034 0.00044 -0.00023
F12 0.00015 -0.00010 0.00027
F13 0.00042 0.00041 0.00089
F14 0.00413 -0.00095 -0.00772
F15 -0.00052 -0.00033 0.00026
F16 0.00043 0.00024 0.00030
F17 -0.00328 0.00011 -0.00138
F18 -0.00011 -0.00006 0.00041
F19 -0.00620 0.00662 -0.00129
F20 -0.00005 -0.00017 0.00052
F21 0.01588 -0.00569 -0.00759
F22 -0.00066 0.00155 -0.00026
F23 -0.00584 -0.00625 0.00486
F24 0.00047 0.00003 -0.00005
F25 -0.09400 0.09349 0.00686
F26 0.00017 -0.00080 0.00041
F27 0.01873 0.00740 0.00172
F28 0.00012 -0.00014 0.00008
F29 -0.00044 0.00044 0.00029
F30 0.00232 -0.01244 0.00231
F31 -0.00084 -0.00113 -0.00018
F32 -0.00116 0.00112 -0.00257
V1 0.00351 0.00599 -0.00053
V2 0.00040 0.00044 -0.00206
V3 0.00006 -0.00086 -0.00018
Dy1 -0.00004 0.00024 -0.00037
Dy2 0.02455 -0.02802 -0.01217
Dy3 -0.00134 -0.00162 -0.00229
Pb1 -0.00117 0.00075 0.00262
Pb2 0.03924 -0.05276 0.01565

F25 moved by -0.01500 -0.00001 0.00000; energy -82514.740435
F1 -0.00561 -0.00083 -0.00289
F2 0.00000 0.00032 -0.00032
F3 0.00012 -0.00021 0.00033
F4 0.00042 0.00051 0.00102
F5 -0.00011 0.00015 0.00072
F6 0.00132 0.00461 0.00250
F7 0.00046 -0.00018 0.00115
F8 -0.00022 0.00004 0.00019
F9 -0.00042 0.00081 0.00011
F10 -0.00275 0.00096 -0.00263
F11 -0.00156 -0.00009 0.00070
F12 0.00015 -0.00008 0.00033
F13 0.00012 0.00006 0.00043
F14 -0.00353 0.00034 0.00632
F15 -0.00057 -0.00036 0.00027
F16 0.00086 -0.00004 -0.00080
F17 0.00258 -0.00034 0.00036
F18 -0.00024 -0.00016 0.00049
F19 0.00739 -0.00620 -0.00001
F20 -0.00005 -0.00018 0.00067
F21 -0.01602 0.00547 0.00727
F22 0.00042 -0.00120 -0.00014
F23 0.00702 0.00664 -0.00618
F24 0.00034 0.00026 0.00009
F25 0.09344 -0.09239 -0.00920
F26 -0.00036 0.00082 -0.00059
F27 -0.01890 -0.00689 -0.00249
F28 -0.00021 -0.00035 0.00061
F29 -0.00035 -0.00027 0.00016
F30 -0.00195 0.01308 -0.00307
F31 0.00079 0.00048 -0.00021
F32 0.00044 -0.00187 0.00217
V1 -0.00502 -0.00604 0.00394
V2 0.00051 0.00079 -0.00244
V3 0.00160 0.00084 -0.00225
Dy1 -0.00037 -0.00084 -0.00162
Dy2 -0.02428 0.02936 0.01693
Dy3 0.00249 0.00231 0.00339
Pb1 0.00085 0.00125 -0.00253
Pb2 -0.03879 0.04950 -0.01274

F25 moved by 0.00285 0.01473 0.00000; energy -82514.740024
F1 -0.00199 0.00480 -0.00712
F2 0.00018 0.00093 -0.00113
F3 0.00047 -0.00031 0.00176
F4 0.00043 0.00063 0.00113
F5 -0.00014 0.00033 0.00102
F6 0.00172 0.01370 0.00791
F7 0.00048 -0.00022 0.00126
F8 -0.00020 -0.00002 0.00015
F9 -0.00092 0.00343 -0.00059
F10 -0.00411 0.00035 -0.00356
F11 -0.00142 -0.00003 0.00070
F12 0.00017 -0.00011 0.00024
F13 -0.00023 -0.00014 -0.00044
F14 -0.00319 0.00109 0.00802
F15 -0.00058 -0.00039 0.00016
F16 0.00089 0.00069 -0.00109
F17 0.00332 0.00576 0.00748
F18 -0.00026 -0.00019 0.00045
F19 0.01531 0.01628 -0.02361
F20 -0.00008 -0.00019 0.00030
F21 -0.00860 0.00049 0.00542
F22 0.00115 -0.00244 -0.00004
F23 0.00678 0.02360 -0.01680
F24 0.00029 0.00053 0.00013
F25 0.07260 -0.16464 0.01878
F26 -0.00057 0.00246 -0.00171
F27 -0.00272 -0.01078 -0.00033
F28 -0.00027 -0.00043 0.00062
F29 -0.00024 -0.00073 0.00007
F30 -0.00083 0.01409 -0.00213
F31 0.00152 0.00188 -0.00081
F32 -0.00132 -0.00449 0.00339
V1 -0.00836 -0.01954 0.00847
V2 0.00059 0.00096 -0.00148
V3 0.00103 0.00123 -0.00352
Dy1 -0.00040 -0.00124 -0.00138
Dy2 -0.02518 0.03171 0.01533
Dy3 0.00013 0.00617 0.01078
Pb1 0.00041 0.00060 -0.00731
Pb2 -0.04584 0.07427 -0.02050

F25 moved by -0.00285 -0.01473 0.00000; energy -82514.740015
F1 0.00177 -0.00506 0.00604
F2 0.00005 -0.00117 0.00185
F3 -0.00041 0.00033 -0.00118
F4 0.00000 -0.00012 -0.00047
F5 -0.00008 -0.00046 -0.00047
F6 -0.00203 -0.01436 -0.00872
F7 0.00015 0.00006 0.00024
F8 -0.00029 0.00023 0.00011
F9 0.00077 -0.00501 0.00083
F10 0.00294 0.00000 0.00255
F11 -0.00048 0.00038 -0.00023
F12 0.00012 -0.00006 0.00036
F13 0.00078 0.00062 0.00176
F14 0.00384 -0.00171 -0.00940
F15 -0.00051 -0.00030 0.00037
F16 0.00040 -0.00054 0.00057
F17 -0.00401 -0.00588 -0.00833
F18 -0.00008 -0.00003 0.00046
F19 -0.01465 -0.01643 0.02308
F20 -0.00001 -0.00015 0.00089
F21 0.00833 -0.00034 -0.00564
F22 -0.00139 0.00280 -0.00038
F23 -0.00568 -0.02235 0.01494
F24 0.00051 -0.00023 -0.00008
F25 -0.07448 0.16706 -0.02226
F26 0.00039 -0.00241 0.00149
F27 0.00247 0.01129 -0.00085
F28 0.00017 -0.00006 0.00008
F29 -0.00056 0.00089 0.00039
F30 0.00121 -0.01356 0.00140
F31 -0.00154 -0.00250 0.00041
F32 0.00057 0.00371 -0.00384
V1 0.00665 0.01956 -0.00494
V2 0.00033 0.00027 -0.00302
V3 0.00064 -0.00125 0.00104
Dy1 -0.00001 0.00064 -0.00062
Dy2 0.02447 -0.03034 -0.01047
Dy3 0.00110 -0.00563 -0.00972
Pb1 -0.00076 0.00149 0.00737
Pb2 0.04936 -0.07929 0.02442

F25 moved by 0.00248 0.00320 0.01444; energy -82514.740754
F1 -0.00303 0.00065 -0.00575
F2 -0.00017 -0.00086 0.00219
F3 0.00185 -0.00004 0.00540
F4 0.00103 0.00089 0.00219
F5 -0.00084 0.00083 0.00243
F6 -0.00050 0.00357 -0.00035
F7 0.00178 -0.00059 0.00367
F8 -0.00030 0.00018 0.00072
F9 -0.00007 -0.00024 0.00074
F10 -0.00035 -0.00029 -0.00133
F11 -0.00112 0.00012 0.00087
F12 0.00011 -0.00011 0.00093
F13 0.00081 0.00028 0.00385
F14 0.00014 0.00021 0.00056
F15 -0.00063 -0.00042 0.00094
F16 0.00049 -0.00040 -0.00070
F17 0.00072 0.00403 0.00192
F18 -0.00031 -0.00020 0.00099
F19 -0.00029 -0.00712 -0.00267
F20 0.00012 -0.00013 0.00255
F21 -0.00451 0.00392 -0.00222
F22 0.00031 -0.00030 0.00067
F23 0.00113 -0.00503 -0.00247
F24 0.00013 0.00110 0.00107
F25 0.01264 -0.00661 -0.05322
F26 -0.00016 0.00019 0.00004
F27 0.00282 -0.00278 -0.00077
F28 -0.00134 -0.00081 0.00260
F29 -0.00029 -0.00017 0.00096
F30 -0.00063 0.00762 -0.00314
F31 -0.00023 -0.00024 -0.00025
F32 -0.00136 0.00127 0.01052
V1 0.00144 -0.00117 0.00302
V2 0.00035 0.00068 -0.00814
V3 -0.00055 0.00023 -0.01050
Dy1 -0.00063 -0.00039 -0.00684
Dy2 -0.02473 0.02692 0.03202
Dy3 0.00173 0.00338 -0.00254
Pb1 -0.00209 -0.00174 -0.00614
Pb2 0.01653 -0.02638 0.02619

F25 moved by -0.00248 -0.00320 -0.01444; energy -82514.740761
F1 0.00274 -0.00095 0.00474
F2 0.00041 0.00062 -0.00148
F3 -0.00183 0.00004 -0.00495
F4 -0.00061 -0.00039 -0.00155
F5 0.00062 -0.00094 -0.00187
F6 0.00019 -0.00415 -0.00039
F7 -0.00116 0.00044 -0.00219
F8 -0.00019 0.00004 -0.00046
F9 -0.00008 -0.00134 -0.00053
F10 -0.00086 0.00063 0.00029
F11 -0.00079 0.00022 -0.00039
F12 0.00019 -0.00006 -0.00033
F13 -0.00028 0.00020 -0.00253
F14 0.00056 -0.00083 -0.00212
F15 -0.00045 -0.00027 -0.00041
F16 0.00080 0.00062 0.00022
F17 -0.00144 -0.00413 -0.00287
F18 -0.00004 -0.00002 -0.00009
F19 0.00140 0.00745 0.00133
F20 -0.00022 -0.00021 -0.00136
F21 0.00413 -0.00394 0.00221
F22 -0.00054 0.00064 -0.00108
F23 -0.00002 0.00551 0.00118
F24 0.00068 -0.00083 -0.00104
F25 -0.01149 0.00520 0.05311
F26 -0.00002 -0.00018 -0.00022
F27 -0.00289 0.00330 -0.00031
F28 0.00125 0.00032 -0.00192
F29 -0.00051 0.00035 -0.00051
F30 0.00107 -0.00718 0.00242
F31 0.00018 -0.00041 -0.00013
F32 0.00055 -0.00194 -0.01048
V1 -0.00303 0.00115 0.00033
V2 0.00057 0.00055 0.00364
V3 0.00226 -0.00026 0.00812
Dy1 0.00023 -0.00021 0.00487
Dy2 0.02513 -0.02663 -0.02833
Dy3 -0.00050 -0.00268 0.00368
Pb1 0.00166 0.00370 0.00623
Pb2 -0.01765 0.02668 -0.02481

F26 moved by 0.01500 0.00001 0.00000; energy -82514.739657
F1 0.01514 -0.00801 0.01554
F2 -0.00009 -0.00063 0.00197
F3 -0.00076 -0.00059 -0.00066
F4 0.00078 0.00061 0.00170
F5 -0.00059 0.00020 0.00158
F6 0.00104 0.00699 0.01354
F7 0.00085 -0.00050 0.00178
F8 -0.00001 -0.00037 0.00063
F9 -0.00011 -0.00069 0.00084
F10 -0.00012 0.00029 0.00060
F11 -0.00085 -0.00200 0.00106
F12 -0.00022 0.00057 0.00089
F13 0.00107 0.00056 0.00389
F14 -0.00021 -0.00020 0.00067
F15 -0.00013 0.00024 0.00076
F16 -0.00188 -0.01405 -0.00311
F17 0.00034 0.00013 0.00121
F18 -0.00048 -0.00032 0.00103
F19 -0.00004 0.00054 0.00069
F20 0.00260 0.00032 0.00736
F21 0.00063 -0.00029 -0.00112
F22 -0.00010 0.00007 0.00060
F23 -0.00311 0.00897 -0.01294
F24 0.00057 -0.00121 -0.00145
F25 0.00026 -0.00059 -0.00029
F26 -0.19785 0.13906 -0.15273
F27 -0.00019 -0.00059 0.00050
F28 -0.00089 -0.00095 0.00097
F29 0.00006 -0.00133 -0.00024
F30 0.00087 0.00148 0.00031
F31 0.04171 -0.00480 0.00456
F32 -0.00020 -0.00066 0.00103
V1 0.14775 -0.12891 0.13711
V2 -0.00070 0.00009 -0.00968
V3 0.00155 0.00842 -0.00178
Dy1 -0.00041 -0.00069 -0.00439
Dy2 -0.00441 0.00005 -0.00313
Dy3 0.00021 0.00032 -0.00379
Pb1 -0.00005 0.00108 -0.00453
Pb2 -0.00203 -0.00249 -0.00098

F26 moved by -0.01500 -0.00001 0.00000; energy -82514.739678
F1 -0.01515 0.00770 -0.01648
F2 0.00032 0.00039 -0.00124
F3 0.00082 0.00058 0.00122
F4 -0.00035 -0.00010 -0.00106
F5 0.00036 -0.00031 -0.00103
F6 -0.00151 -0.00746 -0.01426
F7 -0.00022 0.00035 -0.00028
F8 -0.00049 0.00060 -0.00037
F9 -0.00005 -0.00091 -0.00062
F10 -0.00107 0.00006 -0.00163
F11 -0.00105 0.00239 -0.00061
F12 0.00052 -0.00075 -0.00029
F13 -0.00054 -0.00009 -0.00257
F14 0.00089 -0.00043 -0.00217
F15 -0.00097 -0.00095 -0.00022
F16 0.00297 0.01419 0.00249
F17 -0.00107 -0.00034 -0.00220
F18 0.00014 0.00011 -0.00013
F19 0.00114 -0.00021 -0.00190
F20 -0.00273 -0.00067 -0.00628
F21 -0.00104 0.00029 0.00106
F22 -0.00013 0.00029 -0.00102
F23 0.00429 -0.00839 0.01152
F24 0.00023 0.00146 0.00149
F25 -0.00027 0.00048 -0.00030
F26 0.19397 -0.13166 0.14463
F27 -0.00002 0.00113 -0.00158
F28 0.00081 0.00047 -0.00029
F29 -0.00086 0.00149 0.00069
F30 -0.00045 -0.00106 -0.00105
F31 -0.04098 0.00379 -0.00451
F32 -0.00056 -0.00006 -0.00137
V1 -0.14626 0.12183 -0.12603
V2 0.00163 0.00114 0.00516
V3 0.00005 -0.00840 -0.00066
Dy1 -0.00001 0.00010 0.00240
Dy2 0.00558 -0.00052 0.00692
Dy3 0.00100 0.00033 0.00485
Pb1 -0.00033 0.00091 0.00463
Pb2 0.00139 0.00233 0.00310

F26 moved by 0.00285 0.01473 0.00000; energy -82514.740133
F1 -0.00660 0.00962 -0.01177
F2 0.00028 0.00030 -0.00085
F3 0.00065 0.00459 -0.00069
F4 -0.00026 -0.00007 -0.00085
F5 0.00028 -0.00032 -0.00082
F6 0.00662 -0.00382 0.01417
F7 -0.00052 0.00064 -0.00062
F8 -0.00025 0.00015 -0.00028
F9 -0.00002 -0.00108 -0.00043
F10 -0.00080 0.00021 -0.00116
F11 -0.00114 0.00243 -0.00070
F12 0.00036 -0.00042 -0.00011
F13 -0.00020 0.00002 -0.00145
F14 0.00086 -0.00059 -0.00215
F15 -0.00078 -0.00066 -0.00010
F16 -0.01454 0.02578 -0.00377
F17 -0.00113 -0.00046 -0.00248
F18 -0.00008 -0.00005 0.00008
F19 0.00063 0.00042 -0.00082
F20 0.00034 -0.00055 -0.00013
F21 -0.00064 0.00084 0.00100
F22 -0.00018 0.00036 -0.00084
F23 0.00585 0.00794 -0.02103
F24 0.00055 0.00760 -0.00625
F25 -0.00076 0.00244 -0.00054
F26 0.09352 -0.15434 0.11464
F27 0.00019 0.00169 -0.00147
F28 0.00111 0.00088 -0.00044
F29 -0.00127 0.00330 0.00102
F30 0.00113 -0.00222 -0.00054
F31 -0.00013 -0.01144 0.00487
F32 -0.00048 0.00005 -0.00116
V1 -0.08713 0.11937 -0.09526
V2 0.00094 0.00135 0.00245
V3 0.00207 -0.01110 -0.00008
Dy1 0.00008 -0.00025 0.00200
Dy2 0.00205 -0.00098 0.00982
Dy3 0.00089 -0.00001 0.00335
Pb1 -0.00028 0.00099 0.00401
Pb2 -0.00118 -0.00252 -0.00058

F26 moved by -0.00285 -0.01473 0.00000; energy -82514.740134
F1 0.00614 -0.00996 0.01055
F2 -0.00005 -0.00053 0.00155
F3 -0.00057 -0.00433 0.00115
F4 0.00068 0.00056 0.00148
F5 -0.00049 0.00019 0.00136
F6 -0.00695 0.00315 -0.01490
F7 0.00112 -0.00078 0.00207
F8 -0.00024 0.00005 0.00054
F9 -0.00013 -0.00052 0.00065
F10 -0.00039 0.00013 0.00013
F11 -0.00079 -0.00203 0.00114
F12 -0.00006 0.00025 0.00071
F13 0.00073 0.00046 0.00276
F14 -0.00018 -0.00004 0.00062
F15 -0.00032 -0.00003 0.00063
F16 0.01649 -0.02655 0.00337
F17 0.00039 0.00024 0.00147
F18 -0.00027 -0.00018 0.00083
F19 0.00048 -0.00009 -0.00039
F20 -0.00042 0.00022 0.00133
F21 0.00023 -0.00086 -0.00104
F22 -0.00006 0.00000 0.00042
F23 -0.00485 -0.00749 0.02008
F24 0.00028 -0.00722 0.00607
F25 0.00073 -0.00254 -0.00004
F26 -0.09781 0.15498 -0.11828
F27 -0.00039 -0.00114 0.00037
F28 -0.00117 -0.00135 0.00109
F29 0.00046 -0.00304 -0.00055
F30 -0.00070 0.00261 -0.00021
F31 -0.00008 0.01087 -0.00537
F32 -0.00027 -0.00076 0.00081
V1 0.08937 -0.11926 0.10213
V2 -0.00002 -0.00009 -0.00696
V3 -0.00035 0.01097 -0.00224
Dy1 -0.00049 -0.00034 -0.00392
Dy2 -0.00081 0.00049 -0.00596
Dy3 0.00033 0.00065 -0.00226
Pb1 -0.00010 0.00100 -0.00386
Pb2 0.00055 0.00239 0.00270

F26 moved by 0.00248 0.00320 0.01444; energy -82514.739746
F1 0.00542 -0.00248 0.01182
F2 -0.00022 -0.00104 0.00311
F3 -0.00094 -0.00022 -0.00194
F4 0.00118 0.00085 0.00262
F5 -0.00091 0.00038 0.00244
F6 0.01653 0.01230 0.03094
F7 0.00130 -0.00068 0.00233
F8 0.00005 -0.00059 0.00094
F9 -0.00012 -0.00072 0.00134
F10 0.00034 0.00047 0.00155
F11 -0.00067 -0.00112 0.00041
F12 -0.00036 0.00082 0.00127
F13 0.00151 0.00073 0.00581
F14 -0.00049 -0.00015 0.00149
F15 -0.00018 0.00038 0.00124
F16 -0.00628 0.00236 -0.01444
F17 0.00048 -0.00008 0.00229
F18 -0.00067 -0.00048 0.00136
F19 -0.00077 0.00085 0.00196
F20 0.00452 0.00041 0.01077
F21 0.00098 0.00054 -0.00166
F22 -0.00013 0.00007 0.00109
F23 -0.00504 -0.01366 0.01239
F24 0.00021 -0.00951 0.00560
F25 0.00035 -0.00124 0.00007
F26 -0.14984 0.12858 -0.19567
F27 -0.00019 -0.00047 0.00076
F28 -0.00112 -0.00111 0.00144
F29 0.00005 -0.00129 -0.00027
F30 0.00139 0.00097 0.00103
F31 0.01246 0.00060 -0.00924
F32 -0.00015 -0.00064 0.00160
V1 0.12684 -0.12038 0.15862
V2 -0.00075 0.00024 -0.01380
V3 0.00025 0.00936 0.00093
Dy1 -0.00053 -0.00101 -0.00703
Dy2 -0.00070 0.00172 -0.00531
Dy3 0.00000 0.00003 -0.00683
Pb1 0.00001 0.00122 -0.00724
Pb2 -0.00378 -0.00591 -0.00374

F26 moved by -0.00248 -0.00320 -0.01444; energy -82514.739764
F1 -0.00581 0.00234 -0.01285
F2 0.00046 0.00080 -0.00240
F3 0.00102 0.00021 0.00256
F4 -0.00075 -0.00035 -0.00199
F5 0.00069 -0.00050 -0.00190
F6 -0.01619 -0.01235 -0.03046
F7 -0.00067 0.00052 -0.00082
F8 -0.00055 0.00082 -0.00069
F9 -0.00004 -0.00088 -0.00113
F10 -0.00153 -0.00012 -0.00259
F11 -0.00125 0.00145 0.00009
F12 0.00068 -0.00102 -0.00067
F13 -0.00099 -0.00025 -0.00453
F14 0.00117 -0.00049 -0.00302
F15 -0.00094 -0.00110 -0.00071
F16 0.00746 -0.00205 0.01391
F17 -0.00123 -0.00014 -0.00331
F18 0.00033 0.00027 -0.00047
F19 0.00186 -0.00051 -0.00316
F20 -0.00488 -0.00078 -0.00995
F21 -0.00136 -0.00054 0.00157
F22 -0.00011 0.00030 -0.00152
F23 0.00597 0.01385 -0.01357
F24 0.00064 0.01004 -0.00570
F25 -0.00036 0.00112 -0.00066
F26 0.14365 -0.12182 0.19189
F27 -0.00002 0.00101 -0.00187
F28 0.00103 0.00063 -0.00075
F29 -0.00086 0.00146 0.00073
F30 -0.00092 -0.00057 -0.00177
F31 -0.01251 -0.00115 0.00867
F32 -0.00060 -0.00007 -0.00195
V1 -0.12251 0.11301 -0.15233
V2 0.00171 0.00100 0.00940
V3 0.00143 -0.00937 -0.00352
Dy1 0.00012 0.00046 0.00507
Dy2 0.00194 -0.00219 0.00920
Dy3 0.00122 0.00061 0.00794
Pb1 -0.00039 0.00077 0.00739
Pb2 0.00306 0.00566 0.00588

F27 moved by 0.01500 0.00001 0.00000; energy -82514.740515
F1 -0.00255 -0.00056 -0.00159
F2 -0.00140 -0.00076 0.00058
F3 0.00030 -0.00009 0.00105
F4 0.00040 0.00044 0.00083
F5 -0.00037 0.00045 0.00110
F6 0.00097 0.00163 0.00080
F7 0.00063 -0.00021 0.00143
F8 -0.00026 0.00011 0.00028
F9 0.00066 -0.00091 -0.00008
F10 0.00043 0.01859 -0.01186
F11 -0.00129 0.00003 0.00060
F12 0.00017 -0.00013 0.00043
F13 0.00072 0.00047 0.00185
F14 -0.00183 0.00327 0.00259
F15 -0.00060 -0.00040 0.00038
F16 0.00078 -0.00001 -0.00046
F17 0.00482 -0.00169 0.00017
F18 -0.00014 -0.00011 0.00056
F19 0.01309 -0.00964 -0.00367
F20 -0.00001 -0.00017 0.00103
F21 -0.00253 0.00169 0.00409
F22 -0.00037 -0.00139 -0.00261
F23 0.00382 0.00122 -0.00522
F24 0.00032 0.00037 0.00025
F25 0.01874 -0.00633 0.00069
F26 -0.00018 0.00033 -0.00024
F27 -0.08285 -0.04888 0.00976
F28 -0.00035 -0.00039 0.00086
F29 -0.00037 -0.00008 0.00035
F30 -0.00390 0.01202 -0.00091
F31 0.00046 -0.00002 -0.00025
F32 0.01806 0.00390 0.00771
V1 -0.00287 -0.00217 0.00270
V2 0.00036 0.00071 -0.00373
V3 0.00106 0.00035 -0.00333
Dy1 -0.00028 -0.00059 -0.00222
Dy2 0.02911 0.02867 -0.00369
Dy3 0.01085 0.00626 0.00023
Pb1 -0.00185 0.00199 0.00126
Pb2 -0.00174 -0.00789 -0.00171

F27 moved by -0.01500 -0.00001 0.00000; energy -82514.740524
F1 0.00229 0.00024 0.00059
F2 0.00163 0.00052 0.00015
F3 -0.00026 0.00010 -0.00052
F4 0.00002 0.00006 -0.00020
F5 0.00014 -0.00056 -0.00054
F6 -0.00127 -0.00215 -0.00154
F7 -0.00001 0.00006 0.00006
F8 -0.00023 0.00010 -0.00003
F9 -0.00082 -0.00065 0.00031
F10 -0.00139 -0.01841 0.01104
F11 -0.00061 0.00031 -0.00013
F12 0.00013 -0.00004 0.00017
F13 -0.00019 0.00000 -0.00055
F14 0.00244 -0.00398 -0.00411
F15 -0.00048 -0.00029 0.00014
F16 0.00052 0.00022 -0.00003
F17 -0.00555 0.00154 -0.00118
F18 -0.00021 -0.00011 0.00034
F19 -0.01195 0.00971 0.00251
F20 -0.00008 -0.00018 0.00015
F21 0.00226 -0.00162 -0.00413
F22 0.00022 0.00170 0.00210
F23 -0.00265 -0.00069 0.00380
F24 0.00048 -0.00009 -0.00021
F25 -0.01891 0.00626 -0.00156
F26 0.00000 -0.00030 0.00006
F27 0.08147 0.04852 -0.01013
F28 0.00026 -0.00009 -0.00018
F29 -0.00043 0.00025 0.00010
F30 0.00428 -0.01146 0.00018
F31 -0.00050 -0.00063 -0.00014
F32 -0.01850 -0.00445 -0.00765
V1 0.00120 0.00214 0.00072
V2 0.00055 0.00051 -0.00076
V3 0.00063 -0.00037 0.00094
Dy1 -0.00012 0.00000 0.00026
Dy2 -0.02661 -0.02717 0.00666
Dy3 -0.00941 -0.00591 0.00118
Pb1 0.00131 0.00001 -0.00116
Pb2 0.00035 0.00696 0.00332

F27 moved by 0.00285 0.01473 0.00000; energy -82514.740134
F1 -0.00550 0.00589 -0.01080
F2 0.00049 0.00205 -0.00289
F3 0.00024 -0.00014 0.00095
F4 0.00074 0.00107 0.00182
F5 -0.00025 0.00071 0.00166
F6 0.00170 0.00607 0.00418
F7 0.00040 -0.00015 0.00119
F8 -0.00008 -0.00031 0.00013
F9 -0.00115 0.00659 0.00000
F10 0.01297 0.03130 -0.02139
F11 -0.00139 -0.00001 0.00065
F12 0.00015 -0.00003 0.00016
F13 -0.00087 -0.00104 -0.00243
F14 0.00027 0.01315 0.01103
F15 -0.00058 -0.00037 0.00005
F16 0.00066 -0.00009 -0.00117
F17 0.00232 0.00446 0.00668
F18 -0.00050 -0.00035 0.00047
F19 -0.00878 0.00650 0.00074
F20 -0.00010 -0.00023 0.00014
F21 0.00089 0.00238 0.00928
F22 0.00149 -0.00557 0.00130
F23 0.00555 0.00291 -0.00874
F24 0.00033 0.00038 0.00008
F25 0.01063 -0.01368 -0.00160
F26 -0.00096 0.00166 -0.00109
F27 -0.06440 -0.12415 0.01965
F28 -0.00016 -0.00036 0.00050
F29 -0.00030 -0.00041 0.00014
F30 -0.00492 0.01875 -0.00081
F31 0.00108 0.00097 -0.00092
F32 0.00641 -0.00474 0.00596
V1 -0.00113 -0.01036 0.00770
V2 0.00080 0.00150 -0.00055
V3 0.00117 0.00076 -0.00274
Dy1 -0.00050 -0.00249 -0.00123
Dy2 0.03189 0.04265 -0.00589
Dy3 0.00889 0.01253 0.01126
Pb1 0.00475 -0.00335 -0.01452
Pb2 -0.00223 0.00562 -0.00891

F27 moved by -0.00285 -0.01473 0.00000; energy -82514.740133
F1 0.00516 -0.00613 0.00966
F2 -0.00022 -0.00226 0.00359
F3 -0.00020 0.00015 -0.00042
F4 -0.00032 -0.00058 -0.00118
F5 0.00004 -0.00085 -0.00112
F6 -0.00200 -0.00656 -0.00490
F7 0.00022 0.00000 0.00028
F8 -0.00042 0.00052 0.00013
F9 0.00095 -0.00811 0.00023
F10 -0.01475 -0.03203 0.02137
F11 -0.00051 0.00035 -0.00018
F12 0.00015 -0.00013 0.00044
F13 0.00140 0.00153 0.00372
F14 0.00043 -0.01345 -0.01218
F15 -0.00050 -0.00032 0.00047
F16 0.00064 0.00028 0.00066
F17 -0.00295 -0.00464 -0.00749
F18 0.00015 0.00013 0.00042
F19 0.00997 -0.00617 -0.00192
F20 0.00001 -0.00011 0.00102
F21 -0.00120 -0.00226 -0.00946
F22 -0.00167 0.00585 -0.00190
F23 -0.00431 -0.00235 0.00716
F24 0.00048 -0.00009 -0.00005
F25 -0.01056 0.01351 0.00108
F26 0.00077 -0.00162 0.00089
F27 0.06240 0.12378 -0.01956
F28 0.00008 -0.00012 0.00017
F29 -0.00050 0.00057 0.00031
F30 0.00532 -0.01823 0.00007
F31 -0.00110 -0.00160 0.00052
F32 -0.00720 0.00386 -0.00633
V1 -0.00055 0.01027 -0.00421
V2 0.00011 -0.00028 -0.00388
V3 0.00051 -0.00078 0.00037
Dy1 0.00009 0.00190 -0.00073
Dy2 -0.02741 -0.03927 0.00798
Dy3 -0.00752 -0.01256 -0.00963
Pb1 -0.00511 0.00567 0.01458
Pb2 0.00012 -0.00776 0.01001

F27 moved by 0.00248 0.00320 0.01444; energy -82514.740632
F1 0.00056 -0.00491 0.00273
F2 -0.00181 -0.00192 0.00252
F3 0.00128 -0.00029 0.00354
F4 0.00139 0.00167 0.00292
F5 -0.00103 0.00106 0.00229
F6 0.00128 0.00221 0.00118
F7 0.00205 -0.00072 0.00428
F8 -0.00029 0.00022 0.00097
F9 0.00135 -0.00365 -0.00072
F10 -0.00851 -0.00774 -0.01001
F11 -0.00208 -0.00029 0.00155
F12 0.00015 -0.00022 0.00117
F13 0.00158 0.00082 0.00573
F14 0.00328 0.00970 -0.00011
F15 -0.00079 -0.00058 0.00121
F16 0.00091 0.00087 0.00079
F17 -0.00454 0.00099 -0.00732
F18 -0.00065 -0.00038 0.00145
F19 0.00259 -0.00002 -0.00900
F20 0.00022 -0.00012 0.00374
F21 0.00304 0.00960 0.01294
F22 -0.00363 0.00231 0.01366
F23 0.00228 0.00066 -0.00299
F24 0.00009 0.00096 0.00127
F25 0.00656 -0.00387 -0.00099
F26 0.00072 -0.00069 0.00107
F27 -0.01416 -0.01464 -0.06365
F28 -0.00161 -0.00088 0.00322
F29 -0.00048 0.00030 0.00126
F30 -0.00046 0.00430 -0.00294
F31 -0.00017 -0.00037 0.00058
F32 0.01077 0.00410 0.00302
V1 -0.00386 0.00001 -0.00376
V2 0.00055 0.00114 -0.01143
V3 0.00134 0.00043 -0.01117
Dy1 -0.00099 -0.00041 -0.00827
Dy2 -0.00056 0.00007 0.02804
Dy3 0.00006 0.01476 0.00689
Pb1 0.00524 -0.01090 -0.00200
Pb2 -0.00166 -0.00348 0.02637

F27 moved by -0.00248 -0.00320 -0.01444; energy -82514.740646
F1 -0.00081 0.00469 -0.00374
F2 0.00202 0.00166 -0.00180
F3 -0.00123 0.00030 -0.00299
F4 -0.00096 -0.00116 -0.00227
F5 0.00080 -0.00118 -0.00174
F6 -0.00158 -0.00275 -0.00191
F7 -0.00142 0.00056 -0.00278
F8 -0.00021 -0.00001 -0.00071
F9 -0.00146 0.00197 0.00092
F10 0.00739 0.00827 0.00882
F11 0.00018 0.00064 -0.00108
F12 0.00015 0.00005 -0.00057
F13 -0.00103 -0.00033 -0.00438
F14 -0.00252 -0.01008 -0.00141
F15 -0.00031 -0.00012 -0.00068
F16 0.00038 -0.00065 -0.00126
F17 0.00376 -0.00123 0.00619
F18 0.00030 0.00016 -0.00054
F19 -0.00160 0.00044 0.00780
F20 -0.00031 -0.00023 -0.00253
F21 -0.00349 -0.00994 -0.01355
F22 0.00325 -0.00189 -0.01356
F23 -0.00121 -0.00016 0.00169
F24 0.00071 -0.00068 -0.00123
F25 -0.00677 0.00388 0.00041
F26 -0.00089 0.00071 -0.00123
F27 0.01468 0.01657 0.06223
F28 0.00152 0.00040 -0.00253
F29 -0.00032 -0.00012 -0.00080
F30 0.00095 -0.00405 0.00223
F31 0.00011 -0.00028 -0.00096
F32 -0.01124 -0.00474 -0.00333
V1 0.00228 0.00001 0.00707
V2 0.00037 0.00010 0.00688
V3 0.00034 -0.00046 0.00873
Dy1 0.00057 -0.00017 0.00628
Dy2 0.00149 -0.00079 -0.02401
Dy3 0.00148 -0.01445 -0.00502
Pb1 -0.00557 0.01280 0.00227
Pb2 0.00023 0.00235 -0.02489

F28 moved by 0.01500 0.00001 0.00000; energy -82514.740113
F1 -0.00099 0.00046 -0.00236
F2 0.00042 0.00880 -0.00840
F3 -0.00162 0.00218 -0.00740
F4 -0.00314 -0.00147 -0.00184
F5 0.00311 -0.00400 -0.00369
F6 -0.00042 -0.00092 -0.00186
F7 0.05036 -0.00195 0.02233
F8 0.00080 -0.00217 0.00036
F9 0.00011 -0.00042 -0.00096
F10 -0.00139 0.00019 -0.00275
F11 0.02773 0.00664 0.00226
F12 -0.00254 -0.00054 0.00379
F13 0.00079 0.00070 0.00125
F14 0.00094 -0.00061 -0.00264
F15 0.00415 0.00478 0.00044
F16 0.00102 0.00042 0.00068
F17 -0.00105 -0.00022 -0.00253
F18 0.00108 0.00078 0.00066
F19 0.00127 -0.00001 -0.00259
F20 0.00081 0.00045 0.00574
F21 0.00026 0.00024 -0.00186
F22 0.00004 -0.00010 -0.00090
F23 0.00136 0.00063 -0.00228
F24 0.00277 0.02385 -0.00099
F25 0.00015 -0.00031 -0.00160
F26 -0.00094 0.00134 -0.00136
F27 -0.00041 0.00021 -0.00209
F28 -0.13538 -0.03036 0.06769
F29 0.02309 -0.01488 -0.01596
F30 0.00006 0.00053 -0.00143
F31 0.00079 0.00005 -0.00078
F32 -0.00062 -0.00050 -0.00160
V1 -0.00095 -0.00204 0.00569
V2 -0.00445 -0.00440 -0.01012
V3 0.02769 0.01155 -0.04734
Dy1 0.00593 0.00070 -0.01329
Dy2 0.00098 -0.00004 0.00771
Dy3 -0.00046 -0.00137 0.00638
Pb1 -0.00107 0.00206 0.00610
Pb2 -0.00026 -0.00017 0.00755

F28 moved by -0.01500 -0.00001 0.00000; energy -82514.740084
F1 0.00073 -0.00074 0.00135
F2 -0.00016 -0.00900 0.00911
F3 0.00187 -0.00216 0.00802
F4 0.00357 0.00198 0.00256
F5 -0.00332 0.00390 0.00426
F6 0.00012 0.00040 0.00113
F7 -0.05030 0.00157 -0.02144
F8 -0.00130 0.00236 -0.00011
F9 -0.00026 -0.00118 0.00120
F10 0.00021 0.00016 0.00175
F11 -0.03007 -0.00641 -0.00180
F12 0.00301 0.00015 -0.00311
F13 -0.00023 -0.00023 0.00011
F14 -0.00028 -0.00001 0.00115
F15 -0.00521 -0.00544 0.00007
F16 0.00026 -0.00022 -0.00118
F17 0.00033 0.00002 0.00156
F18 -0.00144 -0.00102 0.00025
F19 -0.00018 0.00034 0.00141
F20 -0.00090 -0.00081 -0.00461
F21 -0.00067 -0.00026 0.00182
F22 -0.00028 0.00046 0.00050
F23 -0.00025 -0.00012 0.00092
F24 -0.00165 -0.02385 0.00092
F25 -0.00017 0.00020 0.00103
F26 0.00076 -0.00132 0.00118
F27 0.00020 0.00033 0.00102
F28 0.14125 0.03251 -0.07048
F29 -0.02459 0.01567 0.01708
F30 0.00038 -0.00013 0.00071
F31 -0.00084 -0.00070 0.00039
F32 -0.00013 -0.00021 0.00128
V1 -0.00064 0.00204 -0.00230
V2 0.00523 0.00583 0.00567
V3 -0.03130 -0.01426 0.04940
Dy1 -0.00592 -0.00125 0.01016
Dy2 0.00022 -0.00043 -0.00397
Dy3 0.00167 0.00201 -0.00540
Pb1 0.00067 -0.00008 -0.00609
Pb2 -0.00039 0.00000 -0.00552

F28 moved by 0.00285 0.01473 0.00000; energy -82514.740363
F1 -0.00049 0.00020 -0.00133
F2 0.00034 0.00264 -0.00211
F3 0.00149 -0.00062 -0.00765
F4 -0.00127 -0.00080 -0.00001
F5 0.00228 -0.00300 -0.00274
F6 -0.00024 -0.00020 -0.00092
F7 0.01838 -0.00626 0.01213
F8 -0.00297 0.00535 0.00124
F9 0.00004 -0.00068 -0.00049
F10 -0.00104 0.00016 -0.00173
F11 0.01083 0.00667 -0.00046
F12 -0.00996 0.01548 -0.00894
F13 -0.00020 0.00133 -0.00013
F14 0.00063 -0.00045 -0.00173
F15 0.00303 0.00373 -0.00044
F16 0.00106 0.00184 0.00227
F17 -0.00074 -0.00016 -0.00163
F18 0.00127 0.00159 0.00034
F19 0.00096 0.00009 -0.00171
F20 0.00037 0.00122 0.00436
F21 0.00012 0.00016 -0.00125
F22 -0.00003 0.00010 -0.00064
F23 0.00091 0.00052 -0.00141
F24 0.02601 0.04130 -0.01094
F25 0.00013 -0.00031 -0.00109
F26 -0.00094 0.00151 -0.00137
F27 -0.00031 0.00017 -0.00144
F28 -0.05548 -0.09360 0.04318
F29 -0.01057 -0.00957 0.00750
F30 0.00011 0.00052 -0.00095
F31 0.00054 0.00012 -0.00055
F32 -0.00055 -0.00048 -0.00107
V1 -0.00070 -0.00409 0.00262
V2 0.00323 -0.01662 -0.00700
V3 0.01439 0.04485 -0.02669
Dy1 -0.00043 0.00661 -0.00436
Dy2 0.00079 -0.00002 0.00498
Dy3 0.00053 -0.00024 0.00406
Pb1 -0.00109 0.00134 0.00325
Pb2 -0.00039 -0.00031 0.00490

F28 moved by -0.00285 -0.01473 0.00000; energy -82514.740356
F1 0.00023 -0.00048 0.00032
F2 -0.00010 -0.00298 0.00292
F3 -0.00142 0.00071 0.00825
F4 0.00171 0.00132 0.00070
F5 -0.00249 0.00288 0.00328
F6 -0.00006 -0.00032 0.00019
F7 -0.01775 0.00620 -0.01064
F8 0.00247 -0.00511 -0.00101
F9 -0.00020 -0.00092 0.00072
F10 -0.00015 0.00018 0.00071
F11 -0.01277 -0.00650 0.00091
F12 0.01008 -0.01548 0.00925
F13 0.00072 -0.00085 0.00140
F14 0.00005 -0.00017 0.00023
F15 -0.00407 -0.00441 0.00092
F16 0.00025 -0.00163 -0.00272
F17 0.00001 -0.00005 0.00064
F18 -0.00160 -0.00180 0.00056
F19 0.00014 0.00024 0.00052
F20 -0.00047 -0.00157 -0.00318
F21 -0.00052 -0.00017 0.00119
F22 -0.00021 0.00027 0.00023
F23 0.00020 -0.00001 0.00004
F24 -0.02636 -0.04308 0.01148
F25 -0.00014 0.00019 0.00051
F26 0.00077 -0.00149 0.00120
F27 0.00010 0.00037 0.00036
F28 0.05865 0.09537 -0.04434
F29 0.00988 0.00966 -0.00715
F30 0.00033 -0.00010 0.00022
F31 -0.00058 -0.00077 0.00016
F32 -0.00020 -0.00024 0.00074
V1 -0.00093 0.00408 0.00074
V2 -0.00227 0.01773 0.00258
V3 -0.01466 -0.04510 0.02572
Dy1 -0.00017 -0.00712 0.00257
Dy2 0.00041 -0.00044 -0.00119
Dy3 0.00071 0.00091 -0.00300
Pb1 0.00070 0.00063 -0.00319
Pb2 -0.00026 0.00013 -0.00281

F28 moved by 0.00248 0.00320 0.01444; energy -82514.740370
F1 0.00174 -0.00125 0.00307
F2 0.00052 -0.01002 0.01082
F3 -0.00944 -0.00687 0.01195
F4 0.00440 0.00285 0.00651
F5 -0.00321 0.00473 0.00552
F6 0.00054 0.00200 0.00288
F7 0.00419 0.00495 -0.01453
F8 -0.00130 0.00303 -0.00013
F9 -0.00008 -0.00170 0.00189
F10 0.00058 0.00019 0.00284
F11 -0.01115 -0.00603 0.00495
F12 0.00802 -0.01473 0.00405
F13 0.00028 -0.00031 0.00028
F14 -0.00082 0.00014 0.00248
F15 -0.00232 -0.00375 -0.00208
F16 0.00130 0.00487 0.00495
F17 0.00075 0.00009 0.00277
F18 -0.00085 -0.00100 -0.00033
F19 -0.00061 0.00046 0.00250
F20 -0.00086 -0.00080 -0.00674
F21 -0.00069 -0.00028 0.00236
F22 -0.00045 0.00097 0.00101
F23 -0.00121 -0.00035 0.00224
F24 0.00330 -0.00405 -0.01299
F25 -0.00021 0.00017 0.00159
F26 0.00022 -0.00035 0.00064
F27 0.00031 0.00030 0.00183
F28 0.03614 0.00492 -0.11319
F29 -0.02125 0.00763 0.00526
F30 0.00047 -0.00013 0.00135
F31 -0.00029 -0.00030 0.00040
F32 0.00004 -0.00009 0.00207
V1 -0.00086 -0.00438 -0.00843
V2 0.00032 0.00689 0.01015
V3 0.01695 0.01375 0.04412
Dy1 -0.02562 -0.00214 0.05313
Dy2 -0.00009 -0.00026 -0.00762
Dy3 0.00169 0.00235 -0.00818
Pb1 0.00024 -0.00093 -0.01068
Pb2 -0.00069 -0.00049 -0.00868

F28 moved by -0.00248 -0.00320 -0.01444; energy -82514.740350
F1 -0.00203 0.00098 -0.00413
F2 -0.00032 0.00995 -0.01028
F3 0.00918 0.00663 -0.01100
F4 -0.00407 -0.00240 -0.00600
F5 0.00302 -0.00494 -0.00504
F6 -0.00084 -0.00255 -0.00365
F7 -0.00348 -0.00516 0.01636
F8 0.00083 -0.00285 0.00039
F9 -0.00007 0.00013 -0.00169
F10 -0.00179 0.00015 -0.00389
F11 0.00938 0.00639 -0.00428
F12 -0.00782 0.01481 -0.00346
F13 0.00027 0.00080 0.00110
F14 0.00151 -0.00077 -0.00402
F15 0.00126 0.00310 0.00267
F16 0.00003 -0.00464 -0.00536
F17 -0.00149 -0.00031 -0.00380
F18 0.00051 0.00079 0.00125
F19 0.00172 -0.00013 -0.00373
F20 0.00079 0.00047 0.00804
F21 0.00029 0.00027 -0.00245
F22 0.00022 -0.00063 -0.00143
F23 0.00234 0.00087 -0.00365
F24 -0.00225 0.00469 0.01294
F25 0.00020 -0.00028 -0.00220
F26 -0.00042 0.00040 -0.00085
F27 -0.00052 0.00024 -0.00294
F28 -0.03763 -0.00638 0.11696
F29 0.02013 -0.00737 -0.00490
F30 -0.00004 0.00054 -0.00210
F31 0.00025 -0.00034 -0.00080
F32 -0.00079 -0.00063 -0.00243
V1 -0.00075 0.00434 0.01197
V2 0.00057 -0.00572 -0.01488
V3 -0.01586 -0.01399 -0.04656
Dy1 0.02748 0.00228 -0.05874
Dy2 0.00130 -0.00021 0.01153
Dy3 -0.00050 -0.00174 0.00931
Pb1 -0.00063 0.00297 0.01089
Pb2 0.00004 0.00033 0.01088

F29 moved by 0.01500 0.00001 0.00000; energy -82514.740682
F1 -0.00027 -0.00009 -0.00089
F2 0.00016 0.00051 -0.00029
F3 0.00295 -0.01636 0.00877
F4 -0.00012 0.00012 -0.00006
F5 0.00008 -0.00029 0.00007
F6 -0.00007 -0.00119 -0.00098
F7 -0.00231 0.00764 0.00939
F8 0.00046 -0.00101 -0.00031
F9 -0.00008 -0.00077 0.00001
F10 -0.00065 0.00016 -0.00067
F11 -0.00455 0.01614 0.00086
F12 -0.00049 0.00070 0.00011
F13 0.00014 0.00017 0.00072
F14 0.00042 -0.00034 -0.00096
F15 -0.00081 -0.00120 0.00159
F16 0.00720 -0.00224 -0.00388
F17 -0.00044 -0.00011 -0.00074
F18 -0.00034 -0.00018 0.00074
F19 0.00062 0.00011 -0.00076
F20 -0.00090 0.00090 0.00069
F21 -0.00020 -0.00005 0.00011
F22 -0.00011 0.00014 -0.00028
F23 0.00112 0.00032 -0.00145
F24 0.01042 0.00057 -0.00064
F25 -0.00005 0.00011 -0.00021
F26 0.00036 -0.00094 0.00050
F27 -0.00008 0.00036 -0.00064
F28 0.02407 -0.01557 -0.02222
F29 -0.06008 0.06745 0.01332
F30 0.00024 0.00005 -0.00050
F31 0.00082 -0.00067 -0.00085
F32 -0.00039 -0.00034 -0.00028
V1 -0.00319 0.00323 0.00387
V2 0.00177 0.00251 -0.00373
V3 0.02719 -0.05881 -0.00823
Dy1 -0.00364 -0.00208 0.00226
Dy2 0.00073 -0.00052 0.00280
Dy3 0.00053 0.00021 0.00096
Pb1 -0.00016 0.00109 0.00069
Pb2 -0.00031 0.00034 0.00115

F29 moved by -0.01500 -0.00001 0.00000; energy -82514.740689
F1 0.00001 -0.00020 -0.00011
F2 0.00007 -0.00076 0.00102
F3 -0.00300 0.01613 -0.00812
F4 0.00055 0.00038 0.00073
F5 -0.00031 0.00017 0.00050
F6 -0.00024 0.00069 0.00027
F7 0.00312 -0.00776 -0.00778
F8 -0.00097 0.00125 0.00058
F9 -0.00008 -0.00083 0.00022
F10 -0.00054 0.00019 -0.00034
F11 0.00267 -0.01611 -0.00034
F12 0.00079 -0.00087 0.00049
F13 0.00041 0.00032 0.00062
F14 0.00025 -0.00028 -0.00053
F15 -0.00026 0.00055 -0.00110
F16 -0.00612 0.00258 0.00368
F17 -0.00028 -0.00010 -0.00024
F18 0.00002 -0.00002 0.00017
F19 0.00048 0.00022 -0.00043
F20 0.00078 -0.00129 0.00053
F21 -0.00020 0.00004 -0.00018
F22 -0.00012 0.00022 -0.00013
F23 -0.00002 0.00019 0.00010
F24 -0.00982 0.00013 0.00097
F25 0.00004 -0.00023 -0.00037
F26 -0.00056 0.00100 -0.00071
F27 -0.00013 0.00017 -0.00043
F28 -0.02360 0.01452 0.02228
F29 0.06022 -0.06801 -0.01293
F30 0.00019 0.00037 -0.00023
F31 -0.00086 0.00002 0.00045
F32 -0.00036 -0.00038 -0.00004
V1 0.00161 -0.00340 -0.00052
V2 -0.00091 -0.00137 -0.00078
V3 -0.02663 0.06018 0.00570
Dy1 0.00321 0.00151 -0.00425
Dy2 0.00046 0.00006 0.00097
Dy3 0.00069 0.00043 0.00006
Pb1 -0.00022 0.00091 -0.00063
Pb2 -0.00035 -0.00052 0.00093

F29 moved by 0.00285 0.01473 0.00000; energy -82514.738554
F1 0.00068 -0.00047 0.00156
F2 -0.00010 -0.00140 0.00154
F3 -0.01496 0.01109 -0.01610
F4 0.00071 0.00071 0.00211
F5 -0.00044 0.00054 0.00171
F6 0.00015 0.00323 0.00204
F7 0.00860 0.00255 0.02339
F8 -0.00308 0.00481 0.00057
F9 0.00000 -0.00118 0.00053
F10 -0.00044 0.00024 -0.00004
F11 0.01177 0.02197 -0.00277
F12 0.00091 -0.00047 -0.00067
F13 0.00025 0.00097 -0.00027
F14 0.00001 -0.00020 0.00015
F15 -0.00021 0.00049 -0.00175
F16 0.00092 0.00402 0.00427
F17 -0.00003 -0.00007 0.00052
F18 0.00300 0.00223 -0.00010
F19 0.00026 0.00033 0.00000
F20 0.00065 0.01185 -0.01051
F21 0.00013 0.00024 -0.00108
F22 -0.00025 0.00053 0.00008
F23 -0.00012 0.00043 0.00143
F24 -0.01334 0.03195 0.01794
F25 0.00033 -0.00090 -0.00041
F26 -0.00137 0.00324 -0.00187
F27 -0.00026 -0.00017 -0.00022
F28 -0.01059 -0.00960 0.00793
F29 0.05150 -0.35665 -0.03805
F30 0.00011 0.00104 0.00012
F31 -0.00284 0.00179 0.00195
F32 -0.00025 -0.00031 0.00032
V1 0.00300 -0.01229 -0.00716
V2 -0.00061 -0.01183 0.00867
V3 -0.03149 0.28489 0.01599
Dy1 -0.00253 0.00622 -0.00677
Dy2 0.00019 0.00081 -0.00195
Dy3 0.00085 0.00060 -0.00070
Pb1 -0.00013 0.00058 -0.00322
Pb2 -0.00096 -0.00171 0.00086

F29 moved by -0.00285 -0.01473 0.00000; energy -82514.738432
F1 -0.00094 0.00017 -0.00260
F2 0.00033 0.00114 -0.00081
F3 0.01538 -0.01102 0.01711
F4 -0.00028 -0.00020 -0.00147
F5 0.00022 -0.00065 -0.00115
F6 -0.00045 -0.00377 -0.00278
F7 -0.00804 -0.00250 -0.02213
F8 0.00257 -0.00456 -0.00032
F9 -0.00015 -0.00043 -0.00031
F10 -0.00076 0.00011 -0.00101
F11 -0.01428 -0.02240 0.00342
F12 -0.00057 0.00020 0.00129
F13 0.00027 -0.00050 0.00153
F14 0.00066 -0.00044 -0.00167
F15 -0.00094 -0.00129 0.00232
F16 0.00046 -0.00400 -0.00492
F17 -0.00071 -0.00015 -0.00153
F18 -0.00335 -0.00247 0.00099
F19 0.00085 0.00000 -0.00121
F20 -0.00071 -0.01175 0.01137
F21 -0.00052 -0.00024 0.00101
F22 0.00001 -0.00016 -0.00051
F23 0.00123 0.00007 -0.00281
F24 0.01454 -0.03285 -0.01851
F25 -0.00034 0.00078 -0.00018
F26 0.00123 -0.00326 0.00174
F27 0.00005 0.00071 -0.00088
F28 0.01031 0.00955 -0.00703
F29 -0.05923 0.38289 0.04298
F30 0.00032 -0.00061 -0.00086
F31 0.00273 -0.00243 -0.00228
F32 -0.00050 -0.00040 -0.00066
V1 -0.00463 0.01265 0.01065
V2 0.00161 0.01330 -0.01306
V3 0.04013 -0.31030 -0.02251
Dy1 0.00208 -0.00680 0.00460
Dy2 0.00102 -0.00128 0.00580
Dy3 0.00038 0.00007 0.00181
Pb1 -0.00025 0.00140 0.00335
Pb2 0.00029 0.00152 0.00128

F29 moved by 0.00248 0.00320 0.01444; energy -82514.740527
F1 0.00063 -0.00043 0.00140
F2 -0.00024 -0.00143 0.00256
F3 0.00522 -0.01933 -0.00425
F4 0.00097 0.00093 0.00252
F5 -0.00069 0.00057 0.00235
F6 0.00015 0.00191 0.00165
F7 0.00870 0.02007 0.02658
F8 -0.00098 0.00194 0.00042
F9 -0.00004 -0.00110 0.00096
F10 -0.00005 0.00025 0.00094
F11 0.00204 0.00282 -0.00626
F12 0.00058 -0.00127 0.00054
F13 0.00061 0.00043 0.00219
F14 -0.00025 -0.00014 0.00083
F15 -0.00056 -0.00157 0.00079
F16 -0.00072 0.00335 0.00314
F17 0.00022 -0.00003 0.00122
F18 0.00077 0.00076 0.00060
F19 -0.00006 0.00033 0.00086
F20 -0.00063 -0.00141 -0.00229
F21 -0.00025 -0.00006 0.00033
F22 -0.00024 0.00042 0.00058
F23 0.00002 0.00034 0.00113
F24 -0.00003 0.00368 0.01058
F25 0.00013 -0.00040 0.00046
F26 -0.00077 0.00147 -0.00103
F27 -0.00001 0.00007 0.00055
F28 -0.01519 0.00604 0.00482
F29 0.01651 -0.11333 -0.06230
F30 0.00025 0.00045 0.00048
F31 -0.00188 0.00131 0.00120
F32 -0.00016 -0.00033 0.00101
V1 0.00089 -0.00728 -0.00371
V2 0.00047 -0.00112 0.00064
V3 -0.01166 0.09892 0.03263
Dy1 -0.00366 0.00278 -0.00845
Dy2 0.00016 0.00010 -0.00369
Dy3 0.00041 0.00050 -0.00387
Pb1 0.00003 0.00063 -0.00535
Pb2 -0.00073 -0.00076 -0.00274

F29 moved by -0.00248 -0.00320 -0.01444; energy -82514.740524
F1 -0.00090 0.00015 -0.00241
F2 0.00047 0.00118 -0.00181
F3 -0.00506 0.01909 0.00470
F4 -0.00053 -0.00042 -0.00186
F5 0.00046 -0.00068 -0.00179
F6 -0.00045 -0.00240 -0.00237
F7 -0.00839 -0.02109 -0.02608
F8 0.00047 -0.00172 -0.00014
F9 -0.00011 -0.00050 -0.00073
F10 -0.00114 0.00009 -0.00195
F11 -0.00388 -0.00233 0.00675
F12 -0.00027 0.00110 0.00005
F13 -0.00006 0.00005 -0.00083
F14 0.00092 -0.00048 -0.00232
F15 -0.00054 0.00091 -0.00029
F16 0.00203 -0.00311 -0.00362
F17 -0.00094 -0.00018 -0.00219
F18 -0.00112 -0.00097 0.00031
F19 0.00115 0.00000 -0.00205
F20 0.00054 0.00101 0.00355
F21 -0.00015 0.00004 -0.00040
F22 0.00000 -0.00006 -0.00098
F23 0.00110 0.00018 -0.00248
F24 0.00058 -0.00305 -0.01041
F25 -0.00013 0.00027 -0.00104
F26 0.00057 -0.00141 0.00082
F27 -0.00020 0.00046 -0.00163
F28 0.01525 -0.00659 -0.00399
F29 -0.01787 0.11474 0.06209
F30 0.00018 -0.00003 -0.00120
F31 0.00178 -0.00189 -0.00156
F32 -0.00059 -0.00039 -0.00133
V1 -0.00248 0.00715 0.00711
V2 0.00044 0.00235 -0.00525
V3 0.01414 -0.09952 -0.03354
Dy1 0.00330 -0.00340 0.00638
Dy2 0.00103 -0.00056 0.00742
Dy3 0.00080 0.00015 0.00486
Pb1 -0.00042 0.00137 0.00539
Pb2 0.00007 0.00058 0.00481

F30 moved by 0.01500 0.00001 0.00000; energy -82514.740630
F1 0.00182 0.00595 0.00339
F2 -0.00018 0.00022 -0.00008
F3 0.00017 -0.00008 0.00068
F4 0.00043 0.00042 0.00081
F5 -0.00031 0.00013 0.00086
F6 0.01338 0.00294 0.01334
F7 0.00049 -0.00016 0.00116
F8 -0.00022 0.00003 0.00022
F9 0.00004 0.00053 0.00039
F10 -0.00541 -0.00523 -0.00771
F11 -0.00115 0.00009 0.00045
F12 0.00014 -0.00007 0.00037
F13 0.00025 0.00015 0.00074
F14 -0.00140 0.00176 -0.00162
F15 -0.00057 -0.00036 0.00032
F16 0.00145 0.00063 -0.00018
F17 0.00810 -0.00393 0.00472
F18 -0.00023 -0.00016 0.00053
F19 0.01221 0.00295 -0.00209
F20 -0.00002 -0.00017 0.00084
F21 -0.00391 -0.00052 0.00112
F22 0.00029 -0.00094 -0.00001
F23 0.01107 -0.00441 -0.01254
F24 0.00037 0.00023 0.00014
F25 0.00211 -0.00149 -0.00119
F26 0.00057 0.00081 0.00080
F27 -0.00419 -0.00414 0.00041
F28 -0.00021 -0.00032 0.00065
F29 -0.00037 -0.00003 0.00028
F30 -0.06773 0.07090 -0.00333
F31 0.00063 0.00000 -0.00018
F32 -0.00051 -0.00172 0.00077
V1 -0.00928 -0.00866 -0.00011
V2 0.00048 0.00077 -0.00287
V3 0.00095 0.00029 -0.00240
Dy1 -0.00028 -0.00074 -0.00181
Dy2 0.00642 -0.00069 0.00261
Dy3 0.00239 0.00080 0.00050
Pb1 -0.00128 0.00118 -0.00376
Pb2 0.03350 -0.05690 0.00381

F30 moved by -0.01500 -0.00001 0.00000; energy -82514.740622
F1 -0.00202 -0.00631 -0.00442
F2 0.00041 -0.00047 0.00080
F3 -0.00012 0.00010 -0.00014
F4 -0.00001 0.00008 -0.00018
F5 0.00009 -0.00025 -0.00031
F6 -0.01407 -0.00347 -0.01457
F7 0.00013 0.00000 0.00033
F8 -0.00027 0.00018 0.00004
F9 -0.00019 -0.00213 -0.00016
F10 0.00434 0.00550 0.00670
F11 -0.00076 0.00025 0.00003
F12 0.00016 -0.00011 0.00023
F13 0.00029 0.00032 0.00058
F14 0.00216 -0.00234 0.00002
F15 -0.00052 -0.00034 0.00021
F16 -0.00014 -0.00045 -0.00033
F17 -0.00870 0.00354 -0.00556
F18 -0.00012 -0.00006 0.00038
F19 -0.01104 -0.00245 0.00101
F20 -0.00007 -0.00017 0.00035
F21 0.00355 0.00047 -0.00120
F22 -0.00053 0.00131 -0.00041
F23 -0.00992 0.00476 0.01100
F24 0.00043 0.00005 -0.00010
F25 -0.00215 0.00140 0.00066
F26 -0.00075 -0.00080 -0.00101
F27 0.00398 0.00469 -0.00149
F28 0.00012 -0.00016 0.00003
F29 -0.00043 0.00020 0.00017
F30 0.06843 -0.07314 0.00325
F31 -0.00064 -0.00065 -0.00021
F32 -0.00026 0.00100 -0.00113
V1 0.00756 0.00881 0.00357
V2 0.00044 0.00046 -0.00163
V3 0.00074 -0.00031 -0.00002
Dy1 -0.00013 0.00015 -0.00017
Dy2 -0.00520 0.00063 0.00111
Dy3 -0.00114 -0.00018 0.00054
Pb1 0.00085 0.00083 0.00384
Pb2 -0.03447 0.05911 -0.00179

F30 moved by 0.00285 0.01473 0.00000; energy -82514.739659
F1 0.01385 0.00642 0.01680
F2 0.00066 -0.00168 0.00285
F3 -0.00034 0.00027 -0.00095
F4 -0.00027 -0.00037 -0.00116
F5 -0.00010 -0.00056 -0.00080
F6 -0.00528 -0.01414 -0.00983
F7 0.00009 0.00009 0.00003
F8 -0.00033 0.00033 0.00007
F9 0.00063 -0.00602 0.00020
F10 0.00045 0.01190 0.02379
F11 -0.00017 0.00047 -0.00048
F12 0.00011 -0.00008 0.00036
F13 0.00070 0.00074 0.00199
F14 0.00646 0.00326 -0.01525
F15 -0.00048 -0.00029 0.00040
F16 0.00064 0.00024 0.00194
F17 -0.00673 0.00062 -0.00756
F18 -0.00003 0.00002 0.00043
F19 0.00094 0.00471 0.00456
F20 -0.00001 -0.00014 0.00088
F21 0.00239 0.01603 -0.01294
F22 -0.00147 0.00452 -0.00047
F23 -0.01176 0.00064 0.01204
F24 0.00055 -0.00030 -0.00015
F25 -0.01196 0.01570 0.00556
F26 0.00128 -0.00248 0.00126
F27 0.01054 0.01560 -0.00165
F28 0.00025 -0.00001 -0.00005
F29 -0.00055 0.00092 0.00032
F30 0.05972 -0.21219 0.00123
F31 -0.00162 -0.00213 0.00050
F32 -0.00077 0.00511 -0.00389
V1 -0.00031 0.01992 -0.00835
V2 0.00029 0.00005 -0.00303
V3 0.00016 -0.00132 0.00168
Dy1 0.00014 0.00130 -0.00030
Dy2 -0.00613 0.05724 -0.00984
Dy3 -0.00532 -0.00661 -0.00866
Pb1 -0.00269 0.00020 0.01007
Pb2 -0.04353 0.08210 -0.00156

F30 moved by -0.00285 -0.01473 0.00000; energy -82514.739645
F1 -0.01455 -0.00684 -0.01831
F2 -0.00042 0.00144 -0.00213
F3 0.00039 -0.00026 0.00148
F4 0.00069 0.00088 0.00182
F5 -0.00013 0.00045 0.00136
F6 0.00516 0.01360 0.00933
F7 0.00054 -0.00025 0.00147
F8 -0.00016 -0.00012 0.00019
F9 -0.00080 0.00444 0.00001
F10 -0.00171 -0.01169 -0.02444
F11 -0.00173 -0.00013 0.00095
F12 0.00018 -0.00010 0.00024
F13 -0.00016 -0.00026 -0.00065
F14 -0.00585 -0.00381 0.01397
F15 -0.00061 -0.00040 0.00013
F16 0.00065 0.00001 -0.00243
F17 0.00609 -0.00069 0.00660
F18 -0.00032 -0.00024 0.00048
F19 0.00021 -0.00441 -0.00570
F20 -0.00008 -0.00020 0.00032
F21 -0.00264 -0.01579 0.01242
F22 0.00125 -0.00418 0.00006
F23 0.01300 -0.00001 -0.01355
F24 0.00026 0.00058 0.00019
F25 0.01230 -0.01624 -0.00627
F26 -0.00147 0.00253 -0.00142
F27 -0.01093 -0.01524 0.00065
F28 -0.00034 -0.00047 0.00074
F29 -0.00025 -0.00074 0.00013
F30 -0.05614 0.21340 -0.00264
F31 0.00161 0.00152 -0.00087
F32 0.00008 -0.00585 0.00368
V1 -0.00127 -0.02039 0.01165
V2 0.00063 0.00118 -0.00150
V3 0.00152 0.00130 -0.00410
Dy1 -0.00055 -0.00190 -0.00169
Dy2 0.00865 -0.06508 0.01479
Dy3 0.00655 0.00742 0.00974
Pb1 0.00231 0.00169 -0.00999
Pb2 0.03807 -0.07508 0.00333

F30 moved by 0.00248 0.00320 0.01444; energy -82514.740707
F1 0.00597 0.00911 0.00410
F2 0.00018 -0.00103 0.00289
F3 0.00063 -0.00011 0.00169
F4 0.00097 0.00076 0.00228
F5 -0.00045 0.00006 0.00145
F6 0.00906 -0.00387 0.00354
F7 0.00147 -0.00047 0.00301
F8 -0.00026 0.00012 0.00069
F9 -0.00017 -0.00158 0.00077
F10 -0.00632 0.01899 0.01683
F11 -0.00142 -0.00006 0.00081
F12 -0.00002 0.00011 0.00098
F13 0.00092 0.00063 0.00387
F14 -0.00324 -0.00753 0.00571
F15 -0.00054 -0.00026 0.00101
F16 0.00078 0.00180 0.00181
F17 0.00111 -0.00321 -0.00235
F18 -0.00034 -0.00021 0.00099
F19 0.00496 0.00287 -0.00305
F20 0.00017 -0.00009 0.00293
F21 0.00019 -0.00510 -0.00156
F22 -0.00030 0.00042 0.00058
F23 -0.00704 0.00707 0.00467
F24 0.00029 0.00035 0.00078
F25 0.00019 0.00103 -0.00183
F26 0.00094 -0.00072 0.00166
F27 0.00122 0.00277 -0.00311
F28 -0.00104 -0.00057 0.00228
F29 -0.00056 0.00075 0.00100
F30 0.00123 -0.03452 -0.05174
F31 0.00000 -0.00006 0.00064
F32 -0.00090 0.00048 -0.00164
V1 -0.00205 -0.00126 -0.00669
V2 0.00034 0.00041 -0.00851
V3 0.00100 -0.00017 -0.00662
Dy1 -0.00070 -0.00003 -0.00674
Dy2 0.00028 0.00468 0.01410
Dy3 -0.00338 -0.00395 -0.00381
Pb1 0.00208 0.00260 -0.00223
Pb2 -0.00522 0.00989 0.01885

F30 moved by -0.00248 -0.00320 -0.01444; energy -82514.740716
F1 -0.00643 -0.00966 -0.00522
F2 0.00006 0.00078 -0.00217
F3 -0.00058 0.00013 -0.00114
F4 -0.00054 -0.00025 -0.00164
F5 0.00023 -0.00018 -0.00090
F6 -0.00963 0.00341 -0.00436
F7 -0.00084 0.00032 -0.00152
F8 -0.00023 0.00010 -0.00043
F9 0.00002 -0.00003 -0.00056
F10 0.00481 -0.01799 -0.01718
F11 -0.00048 0.00040 -0.00033
F12 0.00031 -0.00028 -0.00038
F13 -0.00038 -0.00015 -0.00255
F14 0.00384 0.00675 -0.00710
F15 -0.00055 -0.00044 -0.00048
F16 0.00052 -0.00161 -0.00231
F17 -0.00183 0.00298 0.00131
F18 -0.00001 -0.00001 -0.00008
F19 -0.00377 -0.00250 0.00181
F20 -0.00026 -0.00025 -0.00174
F21 -0.00058 0.00513 0.00151
F22 0.00006 -0.00005 -0.00099
F23 0.00835 -0.00674 -0.00614
F24 0.00051 -0.00006 -0.00074
F25 -0.00025 -0.00110 0.00128
F26 -0.00113 0.00075 -0.00185
F27 -0.00139 -0.00219 0.00200
F28 0.00094 0.00009 -0.00159
F29 -0.00024 -0.00059 -0.00055
F30 -0.00069 0.03509 0.05072
F31 -0.00006 -0.00060 -0.00104
F32 0.00015 -0.00118 0.00129
V1 0.00046 0.00124 0.01009
V2 0.00058 0.00082 0.00400
V3 0.00068 0.00015 0.00419
Dy1 0.00029 -0.00055 0.00476
Dy2 0.00089 -0.00453 -0.01034
Dy3 0.00455 0.00456 0.00487
Pb1 -0.00246 -0.00061 0.00238
Pb2 0.00508 -0.01105 -0.01687

F31 moved by 0.01500 0.00001 0.00000; energy -82514.738444
F1 -0.00630 0.00174 -0.00353
F2 0.00031 0.00032 -0.00106
F3 0.00113 0.00025 0.00217
F4 -0.00030 -0.00006 -0.00091
F5 0.00033 -0.00028 -0.00092
F6 0.00338 -0.01251 -0.01851
F7 -0.00006 0.00007 -0.00016
F8 -0.00044 0.00052 -0.00038
F9 -0.00004 -0.00098 -0.00056
F10 -0.00107 0.00011 -0.00138
F11 0.00058 0.00110 -0.00025
F12 0.00061 -0.00082 -0.00024
F13 -0.00028 -0.00004 -0.00230
F14 0.00093 -0.00064 -0.00224
F15 -0.00089 -0.00086 -0.00031
F16 0.00785 0.01904 0.00479
F17 -0.00103 -0.00013 -0.00237
F18 0.00029 0.00019 -0.00013
F19 0.00130 -0.00024 -0.00218
F20 0.00054 -0.00035 -0.00402
F21 -0.00094 0.00114 0.00232
F22 -0.00015 0.00032 -0.00092
F23 0.03286 0.00661 -0.02152
F24 0.00035 -0.00023 0.00001
F25 -0.00082 0.00164 -0.00074
F26 0.04089 -0.00783 0.00736
F27 0.00037 0.00127 -0.00099
F28 0.00077 0.00017 -0.00017
F29 0.00043 -0.00291 -0.00116
F30 0.00083 -0.00153 -0.00005
F31 -0.35503 -0.11067 0.12006
F32 -0.00051 -0.00006 -0.00123
V1 0.27440 0.10315 -0.09197
V2 0.00029 0.00104 0.00540
V3 -0.00309 0.00100 -0.00135
Dy1 0.00008 0.00014 0.00193
Dy2 -0.00212 -0.00144 0.00831
Dy3 0.00080 0.00037 0.00438
Pb1 -0.00027 0.00084 0.00421
Pb2 0.00402 0.00064 0.00058

F31 moved by -0.01500 -0.00001 0.00000; energy -82514.738327
F1 0.00629 -0.00185 0.00229
F2 -0.00007 -0.00056 0.00181
F3 -0.00108 -0.00025 -0.00164
F4 0.00073 0.00057 0.00158
F5 -0.00056 0.00017 0.00149
F6 -0.00347 0.01221 0.01796
F7 0.00069 -0.00023 0.00166
F8 -0.00006 -0.00031 0.00065
F9 -0.00012 -0.00062 0.00080
F10 -0.00011 0.00024 0.00036
F11 -0.00249 -0.00075 0.00072
F12 -0.00030 0.00065 0.00085
F13 0.00082 0.00052 0.00366
F14 -0.00027 0.00001 0.00075
F15 -0.00021 0.00016 0.00085
F16 -0.00644 -0.01930 -0.00553
F17 0.00031 -0.00009 0.00141
F18 -0.00065 -0.00041 0.00104
F19 -0.00021 0.00057 0.00099
F20 -0.00064 0.00001 0.00523
F21 0.00053 -0.00115 -0.00241
F22 -0.00009 0.00003 0.00051
F23 -0.03251 -0.00630 0.02081
F24 0.00048 0.00049 0.00002
F25 0.00082 -0.00180 0.00016
F26 -0.04180 0.00827 -0.00796
F27 -0.00059 -0.00076 -0.00009
F28 -0.00086 -0.00066 0.00085
F29 -0.00124 0.00309 0.00160
F30 -0.00043 0.00200 -0.00067
F31 0.37851 0.12060 -0.13164
F32 -0.00024 -0.00066 0.00091
V1 -0.29870 -0.11399 0.10668
V2 0.00064 0.00020 -0.01002
V3 0.00476 -0.00099 -0.00106
Dy1 -0.00050 -0.00073 -0.00396
Dy2 0.00343 0.00102 -0.00468
Dy3 0.00041 0.00028 -0.00337
Pb1 -0.00011 0.00115 -0.00418
Pb2 -0.00469 -0.00079 0.00159

F31 moved by 0.00285 0.01473 0.00000; energy -82514.740068
F1 0.00251 0.00833 -0.02061
F2 0.00021 0.00004 -0.00030
F3 0.00036 0.00066 0.00081
F4 -0.00006 0.00008 -0.00035
F5 0.00013 -0.00019 -0.00039
F6 -0.01243 -0.00302 0.01144
F7 0.00013 0.00018 0.00030
F8 -0.00033 0.00032 -0.00017
F9 -0.00002 -0.00112 -0.00022
F10 -0.00068 0.00027 -0.00070
F11 0.00066 0.00150 -0.00045
F12 0.00044 -0.00056 0.00002
F13 -0.00001 0.00008 -0.00088
F14 0.00079 -0.00064 -0.00184
F15 -0.00080 -0.00072 0.00000
F16 0.02243 0.01807 0.00186
F17 -0.00080 -0.00044 -0.00202
F18 0.00008 0.00005 0.00014
F19 0.00072 0.00050 -0.00056
F20 0.00023 -0.00040 -0.00185
F21 -0.00030 0.00184 0.00192
F22 -0.00020 0.00039 -0.00061
F23 0.01409 0.00953 -0.01414
F24 0.00011 0.00057 0.00031
F25 -0.00096 0.00261 -0.00068
F26 0.00367 -0.01185 0.00524
F27 0.00029 0.00169 -0.00100
F28 0.00049 0.00022 0.00011
F29 -0.00058 0.00172 0.00117
F30 0.00066 -0.00203 0.00033
F31 -0.17971 -0.10973 0.06467
F32 -0.00045 0.00005 -0.00088
V1 0.14791 0.08796 -0.05269
V2 0.00038 0.00114 0.00203
V3 -0.00087 -0.00391 -0.00110
Dy1 -0.00007 -0.00004 0.00039
Dy2 0.00123 -0.00040 0.00903
Dy3 0.00074 0.00000 0.00211
Pb1 -0.00025 0.00095 0.00268
Pb2 0.00027 -0.00361 -0.00307

F31 moved by -0.00285 -0.01473 0.00000; energy -82514.740070
F1 -0.00280 -0.00871 0.02002
F2 0.00002 -0.00027 0.00102
F3 -0.00033 -0.00063 -0.00029
F4 0.00048 0.00042 0.00099
F5 -0.00034 0.00007 0.00094
F6 0.01214 0.00232 -0.01222
F7 0.00049 -0.00033 0.00118
F8 -0.00016 -0.00011 0.00043
F9 -0.00014 -0.00048 0.00044
F10 -0.00051 0.00008 -0.00033
F11 -0.00252 -0.00111 0.00089
F12 -0.00013 0.00039 0.00059
F13 0.00054 0.00040 0.00220
F14 -0.00011 0.00001 0.00032
F15 -0.00030 0.00002 0.00054
F16 -0.02204 -0.01864 -0.00252
F17 0.00006 0.00023 0.00103
F18 -0.00043 -0.00027 0.00076
F19 0.00038 -0.00017 -0.00065
F20 -0.00032 0.00005 0.00306
F21 -0.00011 -0.00181 -0.00192
F22 -0.00004 -0.00003 0.00019
F23 -0.01294 -0.00916 0.01268
F24 0.00069 -0.00028 -0.00027
F25 0.00094 -0.00273 0.00010
F26 -0.00363 0.01187 -0.00548
F27 -0.00049 -0.00115 -0.00009
F28 -0.00056 -0.00069 0.00056
F29 -0.00022 -0.00150 -0.00073
F30 -0.00022 0.00242 -0.00107
F31 0.18633 0.10926 -0.06788
F32 -0.00030 -0.00076 0.00055
V1 -0.15557 -0.08699 0.05881
V2 0.00054 0.00011 -0.00655
V3 0.00255 0.00377 -0.00126
Dy1 -0.00035 -0.00055 -0.00235
Dy2 -0.00005 -0.00011 -0.00517
Dy3 0.00047 0.00065 -0.00104
Pb1 -0.00013 0.00104 -0.00256
Pb2 -0.00089 0.00347 0.00514

F31 moved by 0.00248 0.00320 0.01444; energy -82514.740727
F1 -0.00647 -0.01490 0.01248
F2 -0.00005 -0.00060 0.00174
F3 -0.00041 0.00019 -0.00083
F4 0.00069 0.00055 0.00144
F5 -0.00051 0.00016 0.00133
F6 -0.02034 0.00972 0.01758
F7 0.00071 -0.00017 0.00153
F8 -0.00015 -0.00017 0.00054
F9 -0.00008 -0.00082 0.00072
F10 -0.00013 0.00032 0.00053
F11 -0.00114 0.00001 0.00027
F12 -0.00011 0.00034 0.00077
F13 0.00074 0.00046 0.00316
F14 0.00002 -0.00031 0.00019
F15 -0.00050 -0.00011 0.00083
F16 0.01275 0.00889 -0.00787
F17 -0.00009 -0.00015 0.00078
F18 -0.00048 -0.00033 0.00091
F19 0.00008 0.00066 0.00086
F20 -0.00100 -0.00016 0.00475
F21 0.00024 0.00078 -0.00042
F22 -0.00014 0.00016 0.00043
F23 0.00905 0.00260 0.00059
F24 0.00044 -0.00004 0.00002
F25 -0.00031 0.00016 -0.00036
F26 0.01015 0.00063 -0.00851
F27 -0.00001 0.00001 0.00024
F28 -0.00039 -0.00033 0.00097
F29 -0.00095 0.00222 0.00124
F30 0.00042 0.00015 0.00052
F31 0.03483 0.00284 -0.06286
F32 -0.00027 -0.00043 0.00065
V1 -0.03509 -0.00978 0.04836
V2 0.00066 0.00062 -0.00800
V3 0.00173 -0.00066 -0.00103
Dy1 -0.00041 -0.00067 -0.00408
Dy2 -0.00172 0.00074 -0.00021
Dy3 0.00030 0.00014 -0.00320
Pb1 -0.00011 0.00109 -0.00345
Pb2 -0.00194 -0.00371 -0.00258

F31 moved by -0.00248 -0.00320 -0.01444; energy -82514.740733
F1 0.00603 0.01426 -0.01332
F2 0.00029 0.00036 -0.00104
F3 0.00047 -0.00018 0.00139
F4 -0.00027 -0.00005 -0.00081
F5 0.00029 -0.00028 -0.00080
F6 0.01941 -0.00998 -0.01794
F7 -0.00009 0.00002 -0.00004
F8 -0.00035 0.00040 -0.00028
F9 -0.00007 -0.00078 -0.00050
F10 -0.00106 0.00003 -0.00157
F11 -0.00076 0.00034 0.00021
F12 0.00041 -0.00052 -0.00018
F13 -0.00021 0.00001 -0.00189
F14 0.00067 -0.00032 -0.00173
F15 -0.00060 -0.00059 -0.00031
F16 -0.01159 -0.00885 0.00757
F17 -0.00066 -0.00007 -0.00181
F18 0.00014 0.00011 -0.00002
F19 0.00102 -0.00033 -0.00207
F20 0.00097 -0.00018 -0.00373
F21 -0.00064 -0.00077 0.00039
F22 -0.00009 0.00020 -0.00086
F23 -0.00746 -0.00197 -0.00239
F24 0.00036 0.00032 0.00002
F25 0.00028 -0.00023 -0.00023
F26 -0.01041 -0.00058 0.00851
F27 -0.00019 0.00054 -0.00133
F28 0.00030 -0.00015 -0.00029
F29 0.00018 -0.00212 -0.00083
F30 0.00004 0.00022 -0.00124
F31 -0.03665 -0.00403 0.06338
F32 -0.00048 -0.00028 -0.00100
V1 0.03574 0.01051 -0.04636
V2 0.00025 0.00061 0.00361
V3 -0.00007 0.00065 -0.00142
Dy1 0.00000 0.00009 0.00214
Dy2 0.00286 -0.00125 0.00416
Dy3 0.00092 0.00051 0.00432
Pb1 -0.00028 0.00090 0.00361
Pb2 0.00129 0.00353 0.00468

F32 moved by 0.01500 0.00001 0.00000; energy -82514.740536
F1 0.00136 -0.00051 0.00031
F2 0.00313 0.00356 -0.00676
F3 0.00024 -0.00003 0.00082
F4 0.00065 0.00130 0.00088
F5 -0.00458 0.00252 0.00447
F6 0.00000 0.00035 0.00001
F7 0.00062 -0.00015 0.00160
F8 0.00002 -0.00066 0.00032
F9 -0.00207 0.00502 -0.00030
F10 0.00375 -0.00153 -0.00046
F11 -0.00112 0.00009 0.00045
F12 0.00004 0.00006 0.00018
F13 -0.00142 -0.00003 -0.00315
F14 0.01492 -0.01171 -0.00387
F15 -0.00059 -0.00037 0.00015
F16 0.00068 0.00031 0.00001
F17 -0.00090 0.01626 -0.01388
F18 -0.00086 -0.00057 0.00070
F19 -0.00115 0.00373 0.00215
F20 -0.00005 -0.00021 0.00075
F21 -0.00024 0.00026 0.00062
F22 0.02524 -0.00826 0.00527
F23 -0.00024 -0.00011 -0.00029
F24 0.00037 0.00021 0.00022
F25 -0.00082 -0.00085 -0.00092
F26 0.00009 -0.00014 0.00015
F27 0.01801 0.00358 0.00680
F28 -0.00029 -0.00037 0.00085
F29 -0.00042 0.00022 0.00043
F30 0.00009 -0.00020 -0.00080
F31 -0.00016 -0.00037 -0.00005
F32 -0.07956 -0.03393 -0.00271
V1 -0.00106 0.00009 0.00077
V2 0.00113 0.00214 -0.00153
V3 0.00081 0.00002 -0.00303
Dy1 0.00021 -0.00367 -0.00238
Dy2 0.00862 0.00867 -0.00038
Dy3 0.00986 0.01372 0.00847
Pb1 0.00687 0.00287 0.00286
Pb2 -0.00115 -0.00121 0.00131

F32 moved by -0.01500 -0.00001 0.00000; energy -82514.740547
F1 -0.00162 0.00023 -0.00131
F2 -0.00294 -0.00384 0.00756
F3 -0.00019 0.00005 -0.00027
F4 -0.00022 -0.00078 -0.00023
F5 0.00430 -0.00272 -0.00397
F6 -0.00030 -0.00088 -0.00075
F7 0.00001 0.00000 -0.00010
F8 -0.00052 0.00087 -0.00006
F9 0.00197 -0.00669 0.00053
F10 -0.00497 0.00184 -0.00056
F11 -0.00079 0.00025 0.00003
F12 0.00025 -0.00023 0.00043
F13 0.00200 0.00055 0.00439
F14 -0.01434 0.01143 0.00231
F15 -0.00049 -0.00032 0.00038
F16 0.00061 -0.00010 -0.00050
F17 -0.00007 -0.01637 0.01271
F18 0.00050 0.00034 0.00021
F19 0.00230 -0.00334 -0.00335
F20 -0.00004 -0.00013 0.00044
F21 -0.00016 -0.00028 -0.00069
F22 -0.02508 0.00845 -0.00528
F23 0.00137 0.00062 -0.00109
F24 0.00043 0.00008 -0.00018
F25 0.00077 0.00077 0.00043
F26 -0.00027 0.00016 -0.00033
F27 -0.01856 -0.00320 -0.00828
F28 0.00019 -0.00012 -0.00016
F29 -0.00038 -0.00005 0.00003
F30 0.00035 0.00060 0.00006
F31 0.00011 -0.00027 -0.00033
F32 0.07893 0.03292 0.00168
V1 -0.00055 -0.00012 0.00263
V2 -0.00020 -0.00092 -0.00296
V3 0.00088 -0.00005 0.00059
Dy1 -0.00064 0.00310 0.00037
Dy2 -0.00769 -0.00893 0.00389
Dy3 -0.00952 -0.01433 -0.00705
Pb1 -0.00605 0.00045 -0.00195
Pb2 0.00063 0.00102 0.00078

F32 moved by 0.00285 0.01473 0.00000; energy -82514.740234
F1 -0.00215 0.00050 -0.00351
F2 0.00404 0.00769 -0.01106
F3 0.00017 -0.00004 0.00066
F4 0.00110 0.00138 0.00229
F5 -0.00364 0.00765 0.01360
F6 0.00022 0.00217 0.00118
F7 0.00063 -0.00011 0.00184
F8 0.00044 -0.00195 0.00017
F9 -0.00359 0.01267 0.00001
F10 0.00090 0.00429 0.00517
F11 -0.00108 0.00007 0.00039
F12 -0.00049 0.00089 -0.00012
F13 -0.00086 0.00077 -0.01249
F14 -0.00985 0.00640 -0.00043
F15 -0.00007 0.00037 -0.00049
F16 0.00063 0.00010 -0.00050
F17 0.01148 0.02919 -0.02508
F18 -0.00117 -0.00087 0.00030
F19 0.00006 0.01094 0.00850
F20 -0.00004 -0.00017 -0.00065
F21 -0.00008 0.00031 0.00064
F22 0.01067 -0.01420 -0.00066
F23 0.00142 0.00072 -0.00240
F24 0.00044 -0.00003 0.00000
F25 0.00130 -0.00455 0.00200
F26 -0.00035 0.00044 -0.00039
F27 0.00748 -0.00410 0.00583
F28 -0.00024 -0.00036 0.00077
F29 -0.00038 0.00015 0.00029
F30 -0.00114 0.00582 -0.00065
F31 0.00024 0.00001 -0.00037
F32 -0.04812 -0.11286 0.00966
V1 -0.00096 -0.00305 0.00388
V2 0.00138 0.00295 0.00509
V3 0.00067 0.00036 -0.00250
Dy1 0.00106 -0.00763 -0.00390
Dy2 0.00870 0.01718 0.00872
Dy3 0.00978 0.01999 0.00940
Pb1 0.00763 0.02333 -0.00394
Pb2 0.00378 -0.00637 -0.01121

F32 moved by -0.00285 -0.01473 0.00000; energy -82514.740249
F1 0.00192 -0.00080 0.00253
F2 -0.00391 -0.00809 0.01205
F3 -0.00012 0.00005 -0.00011
F4 -0.00071 -0.00092 -0.00169
F5 0.00332 -0.00779 -0.01287
F6 -0.00052 -0.00271 -0.00195
F7 0.00001 -0.00005 -0.00033
F8 -0.00094 0.00217 0.00010
F9 0.00349 -0.01436 0.00023
F10 -0.00218 -0.00399 -0.00638
F11 -0.00082 0.00027 0.00009
F12 0.00078 -0.00105 0.00073
F13 0.00143 -0.00023 0.01393
F14 0.01039 -0.00702 -0.00110
F15 -0.00101 -0.00105 0.00102
F16 0.00066 0.00011 0.00001
F17 -0.01172 -0.02846 0.02309
F18 0.00083 0.00067 0.00060
F19 0.00104 -0.01088 -0.01001
F20 -0.00005 -0.00017 0.00186
F21 -0.00033 -0.00031 -0.00069
F22 -0.01108 0.01458 0.00016
F23 -0.00033 -0.00023 0.00105
F24 0.00036 0.00032 0.00005
F25 -0.00135 0.00453 -0.00246
F26 0.00017 -0.00043 0.00021
F27 -0.00769 0.00480 -0.00690
F28 0.00014 -0.00013 -0.00006
F29 -0.00042 0.00002 0.00017
F30 0.00159 -0.00550 -0.00010
F31 -0.00029 -0.00066 -0.00001
F32 0.04760 0.11165 -0.01074
V1 -0.00065 0.00307 -0.00049
V2 -0.00048 -0.00177 -0.00962
V3 0.00102 -0.00038 0.00003
Dy1 -0.00145 0.00709 0.00185
Dy2 -0.00768 -0.01710 -0.00547
Dy3 -0.01071 -0.02227 -0.00754
Pb1 -0.00585 -0.01885 0.00539
Pb2 -0.00448 0.00596 0.01340

F32 moved by 0.00248 0.00320 0.01444; energy -82514.740621
F1 0.00367 -0.00174 0.00374
F2 0.00168 0.00282 -0.00486
F3 0.00127 -0.00022 0.00340
F4 0.00084 0.00165 0.00080
F5 -0.00257 0.01256 0.01363
F6 0.00031 0.00149 0.00151
F7 0.00203 -0.00058 0.00437
F8 -0.00018 -0.00033 0.00115
F9 -0.00036 0.00242 -0.00241
F10 -0.00384 0.00145 -0.00587
F11 -0.00174 -0.00017 0.00128
F12 0.00048 -0.00061 0.00093
F13 -0.00118 -0.00528 0.00993
F14 0.00321 -0.00129 -0.00958
F15 -0.00117 -0.00095 0.00121
F16 0.00078 0.00142 0.00144
F17 -0.00876 -0.00954 -0.00980
F18 -0.00044 -0.00046 0.00131
F19 0.00257 0.00816 -0.00023
F20 0.00017 -0.00034 0.00394
F21 -0.00085 0.00047 0.00147
F22 0.01410 -0.00598 0.00026
F23 -0.00150 -0.00091 0.00169
F24 0.00015 0.00082 0.00126
F25 -0.00206 0.00279 0.00993
F26 0.00103 -0.00110 0.00171
F27 0.01106 0.00427 0.00265
F28 -0.00150 -0.00090 0.00312
F29 -0.00051 0.00062 0.00134
F30 0.00082 -0.00246 -0.00123
F31 -0.00101 -0.00076 0.00089
F32 -0.02313 -0.01916 -0.06282
V1 -0.00098 0.00122 -0.00722
V2 -0.00001 0.00268 -0.01276
V3 0.00078 -0.00004 -0.01068
Dy1 0.00109 -0.00431 -0.00711
Dy2 -0.00265 0.01576 0.00480
Dy3 -0.00005 0.00243 0.02825
Pb1 0.00471 0.00517 0.02958
Pb2 0.00378 -0.01102 -0.00100

F32 moved by -0.00248 -0.00320 -0.01444; energy -82514.740632
F1 -0.00400 0.00147 -0.00480
F2 -0.00142 -0.00300 0.00546
F3 -0.00123 0.00023 -0.00287
F4 -0.00042 -0.00115 -0.00019
F5 0.00225 -0.01231 -0.01267
F6 -0.00061 -0.00201 -0.00224
F7 -0.00141 0.00042 -0.00288
F8 -0.00031 0.00054 -0.00089
F9 0.00019 -0.00395 0.00261
F10 0.00270 -0.00108 0.00498
F11 -0.00016 0.00051 -0.00081
F12 -0.00018 0.00044 -0.00033
F13 0.00166 0.00560 -0.00849
F14 -0.00240 0.00056 0.00809
F15 0.00008 0.00025 -0.00069
F16 0.00052 -0.00122 -0.00193
F17 0.00798 0.00919 0.00898
F18 0.00009 0.00024 -0.00041
F19 -0.00154 -0.00803 -0.00096
F20 -0.00026 -0.00001 -0.00276
F21 0.00046 -0.00049 -0.00153
F22 -0.01399 0.00617 -0.00067
F23 0.00264 0.00144 -0.00308
F24 0.00066 -0.00053 -0.00122
F25 0.00212 -0.00300 -0.01089
F26 -0.00122 0.00113 -0.00190
F27 -0.01156 -0.00381 -0.00376
F28 0.00141 0.00042 -0.00244
F29 -0.00029 -0.00045 -0.00089
F30 -0.00039 0.00296 0.00052
F31 0.00097 0.00012 -0.00129
F32 0.02159 0.01707 0.06258
V1 -0.00063 -0.00128 0.01065
V2 0.00093 -0.00143 0.00830
V3 0.00091 0.00002 0.00829
Dy1 -0.00147 0.00365 0.00515
Dy2 0.00351 -0.01592 -0.00187
Dy3 0.00128 -0.00170 -0.02722
Pb1 -0.00398 -0.00189 -0.02882
Pb2 -0.00448 0.01094 0.00295

V1 moved by 0.01500 0.00001 0.00000; energy -82514.736393
F1 0.01621 -0.01167 0.00364
F2 0.00012 -0.00009 0.00053
F3 -0.00102 0.00098 -0.00251
F4 0.00029 0.00027 0.00052
F5 -0.00023 -0.00004 0.00057
F6 0.02308 -0.00096 -0.00242
F7 0.00005 0.00019 0.00065
F8 -0.00028 0.00004 0.00029
F9 -0.00017 -0.00031 0.00030
F10 -0.00017 0.00041 -0.00030
F11 -0.00350 0.00024 0.00077
F12 -0.00014 0.00028 0.00036
F13 0.00017 0.00029 0.00123
F14 -0.00016 0.00056 0.00035
F15 -0.00058 -0.00027 0.00062
F16 0.02772 0.01424 0.00898
F17 0.00115 -0.00152 0.00179
F18 -0.00055 -0.00031 0.00064
F19 -0.00065 -0.00039 0.00003
F20 -0.00150 0.00001 0.00188
F21 0.00047 0.00099 -0.00333
F22 0.00002 -0.00006 -0.00020
F23 0.07850 0.01787 -0.03028
F24 -0.00024 0.00353 -0.00054
F25 0.00427 -0.00854 0.00316
F26 0.14538 -0.11498 0.12668
F27 -0.00215 0.00034 -0.00340
F28 -0.00021 -0.00010 0.00027
F29 -0.00279 0.00445 0.00143
F30 -0.00818 0.00234 -0.00072
F31 0.29816 0.10424 -0.11404
F32 -0.00063 -0.00048 -0.00028
V1 -0.63363 -0.01904 0.01064
V2 0.00222 0.00055 -0.00473
V3 0.00797 -0.00968 0.00087
Dy1 -0.00042 -0.00057 -0.00128
Dy2 0.05562 0.01026 -0.01160
Dy3 0.00106 -0.00026 0.00040
Pb1 -0.00054 0.00153 -0.00061
Pb2 -0.00471 0.00572 0.00967

V1 moved by -0.01500 -0.00001 0.00000; energy -82514.736473
F1 -0.01574 0.01029 -0.00309
F2 0.00011 -0.00015 0.00019
F3 0.00105 -0.00097 0.00304
F4 0.00014 0.00024 0.00014
F5 0.00001 -0.00008 -0.00001
F6 -0.02363 -0.00126 0.00007
F7 0.00057 -0.00034 0.00084
F8 -0.00021 0.00017 -0.00002
F9 0.00001 -0.00127 -0.00008
F10 -0.00102 -0.00008 -0.00072
F11 0.00154 0.00006 -0.00027
F12 0.00043 -0.00044 0.00024
F13 0.00037 0.00019 0.00010
F14 0.00083 -0.00117 -0.00184
F15 -0.00049 -0.00041 -0.00009
F16 -0.02597 -0.01044 -0.00733
F17 -0.00188 0.00132 -0.00279
F18 0.00019 0.00009 0.00026
F19 0.00174 0.00069 -0.00127
F20 0.00142 -0.00035 -0.00059
F21 -0.00083 -0.00103 0.00324
F22 -0.00025 0.00041 -0.00021
F23 -0.08733 -0.02106 0.03640
F24 0.00103 -0.00321 0.00058
F25 -0.00428 0.00843 -0.00378
F26 -0.14865 0.12173 -0.13409
F27 0.00192 0.00016 0.00231
F28 0.00011 -0.00040 0.00040
F29 0.00201 -0.00423 -0.00096
F30 0.00867 -0.00192 -0.00006
F31 -0.27495 -0.09436 0.10224
F32 -0.00012 -0.00025 -0.00005
V1 0.62078 0.00470 0.00164
V2 -0.00132 0.00066 0.00011
V3 -0.00616 0.00967 -0.00333
Dy1 0.00000 -0.00003 -0.00068
Dy2 -0.05446 -0.01085 0.01563
Dy3 0.00015 0.00092 0.00068
Pb1 0.00016 0.00046 0.00070
Pb2 0.00406 -0.00579 -0.00750

V1 moved by 0.00285 0.01473 0.00000; energy -82514.736280
F1 -0.00230 0.04187 -0.01316
F2 0.00028 0.00134 -0.00148
F3 -0.00105 -0.00800 0.00160
F4 -0.00008 0.00010 -0.00010
F5 0.00003 -0.00019 0.00020
F6 -0.01222 0.04116 0.01034
F7 -0.00032 -0.00161 -0.00082
F8 0.00013 -0.00077 0.00036
F9 -0.00058 0.00218 -0.00049
F10 -0.00272 -0.00141 -0.00335
F11 -0.00372 -0.00545 0.00150
F12 -0.00089 0.00187 0.00019
F13 0.00015 0.00030 0.00066
F14 -0.00118 0.00164 0.00257
F15 0.00101 0.00161 -0.00025
F16 0.01671 0.27147 0.16478
F17 0.00235 0.00337 0.00550
F18 -0.00060 -0.00038 0.00073
F19 0.00536 -0.00645 -0.01267
F20 0.00029 0.00046 0.00581
F21 -0.00391 -0.01378 -0.00179
F22 0.00074 -0.00159 -0.00005
F23 0.04369 0.03661 -0.02032
F24 0.00376 -0.01041 -0.00105
F25 0.00674 -0.02234 0.00270
F26 -0.09695 0.12058 -0.10651
F27 -0.00262 -0.00964 0.00146
F28 -0.00208 -0.00391 -0.00291
F29 0.00240 -0.01221 -0.00453
F30 -0.00995 0.02240 -0.00507
F31 0.16366 0.08493 -0.06560
F32 -0.00032 -0.00347 0.00175
V1 -0.13189 -0.63164 0.03125
V2 -0.00061 -0.00249 -0.00840
V3 0.00146 0.04301 0.00359
Dy1 -0.00023 -0.00133 0.00472
Dy2 -0.00411 -0.00137 -0.04498
Dy3 -0.00001 0.00464 0.00733
Pb1 -0.00013 0.00052 -0.00371
Pb2 0.02973 0.05845 0.05023

V1 moved by -0.00285 -0.01473 0.00000; energy -82514.736222
F1 0.00268 -0.04233 0.01282
F2 -0.00006 -0.00160 0.00225
F3 0.00125 0.00801 -0.00084
F4 0.00052 0.00041 0.00078
F5 -0.00027 0.00008 0.00039
F6 0.01203 -0.03565 -0.00573
F7 0.00099 0.00144 0.00240
F8 -0.00064 0.00101 -0.00009
F9 0.00042 -0.00378 0.00073
F10 0.00156 0.00178 0.00236
F11 0.00174 0.00577 -0.00096
F12 0.00120 -0.00206 0.00042
F13 0.00039 0.00018 0.00071
F14 0.00185 -0.00227 -0.00406
F15 -0.00211 -0.00232 0.00079
F16 -0.01557 -0.28978 -0.18143
F17 -0.00307 -0.00358 -0.00646
F18 0.00026 0.00017 0.00017
F19 -0.00445 0.00680 0.01160
F20 -0.00039 -0.00080 -0.00462
F21 0.00363 0.01389 0.00147
F22 -0.00098 0.00196 -0.00035
F23 -0.04408 -0.03570 0.01979
F24 -0.00296 0.01073 0.00114
F25 -0.00672 0.02227 -0.00340
F26 0.09330 -0.12074 0.10289
F27 0.00237 0.01014 -0.00258
F28 0.00198 0.00342 0.00369
F29 -0.00321 0.01234 0.00504
F30 0.01044 -0.02202 0.00434
F31 -0.15800 -0.08653 0.06236
F32 -0.00043 0.00274 -0.00208
V1 0.12891 0.64474 -0.01247
V2 0.00153 0.00371 0.00386
V3 0.00016 -0.04304 -0.00641
Dy1 -0.00019 0.00077 -0.00686
Dy2 0.00528 0.00110 0.04867
Dy3 0.00122 -0.00402 -0.00635
Pb1 -0.00026 0.00148 0.00372
Pb2 -0.03034 -0.05864 -0.04767

V1 moved by 0.00248 0.00320 0.01444; energy -82514.736253
F1 0.03514 -0.03746 0.08054
F2 0.00207 0.00578 -0.01502
F3 0.00105 -0.00236 0.00671
F4 -0.00533 -0.00335 -0.01272
F5 0.00437 -0.00290 -0.01182
F6 -0.00600 0.05127 0.06203
F7 -0.00600 0.00136 -0.01144
F8 -0.00070 0.00155 -0.00410
F9 0.00005 -0.00101 -0.00660
F10 -0.00534 -0.00156 -0.01095
F11 -0.00081 0.00002 -0.00041
F12 0.00131 -0.00181 -0.00483
F13 -0.00488 -0.00172 -0.02367
F14 0.00412 -0.00065 -0.01192
F15 0.00040 -0.00082 -0.00588
F16 0.01465 0.21872 0.17749
F17 -0.00364 0.00076 -0.01613
F18 0.00163 0.00122 -0.00383
F19 0.00660 -0.00473 -0.01476
F20 -0.00218 -0.00029 -0.01808
F21 -0.00666 -0.00549 0.01047
F22 0.00004 0.00047 -0.00696
F23 -0.07100 -0.02122 0.07992
F24 -0.00013 0.00305 -0.00317
F25 -0.00019 0.00106 0.00099
F26 0.12110 -0.10633 0.15213
F27 0.00005 0.00381 -0.00730
F28 0.00338 -0.00081 -0.01131
F29 0.00202 -0.01116 -0.00441
F30 -0.00480 -0.00423 -0.00742
F31 -0.02637 -0.00607 0.04486
F32 -0.00129 0.00128 -0.00907
V1 -0.09944 -0.11476 -0.63402
V2 0.00112 -0.00138 0.04733
V3 0.00015 0.01080 0.00962
Dy1 0.00200 0.00216 0.03879
Dy2 0.01922 -0.01517 0.03493
Dy3 0.00310 0.00186 0.03895
Pb1 -0.00088 -0.00015 0.04004
Pb2 0.02208 0.04035 0.03105

V1 moved by -0.00248 -0.00320 -0.01444; energy -82514.736174
F1 -0.03245 0.03309 -0.07820
F2 -0.00184 -0.00600 0.01570
F3 -0.00101 0.00240 -0.00618
F4 0.00574 0.00385 0.01333
F5 -0.00460 0.00278 0.01236
F6 0.00552 -0.04489 -0.05826
F7 0.00658 -0.00149 0.01285
F8 0.00021 -0.00131 0.00435
F9 -0.00020 -0.00057 0.00680
F10 0.00415 0.00190 0.00994
F11 -0.00107 0.00036 0.00087
F12 -0.00098 0.00162 0.00542
F13 0.00540 0.00219 0.02491
F14 -0.00342 0.00003 0.01035
F15 -0.00153 0.00010 0.00642
F16 -0.01358 -0.23593 -0.18597
F17 0.00293 -0.00094 0.01503
F18 -0.00195 -0.00142 0.00471
F19 -0.00559 0.00500 0.01358
F20 0.00210 -0.00007 0.01925
F21 0.00631 0.00550 -0.01059
F22 -0.00027 -0.00012 0.00653
F23 0.07103 0.02108 -0.08269
F24 0.00094 -0.00278 0.00318
F25 0.00014 -0.00112 -0.00152
F26 -0.12752 0.11341 -0.15594
F27 -0.00025 -0.00323 0.00621
F28 -0.00339 0.00038 0.01193
F29 -0.00283 0.01139 0.00486
F30 0.00525 0.00451 0.00669
F31 0.02358 0.00443 -0.04411
F32 0.00054 -0.00198 0.00871
V1 0.10494 0.12373 0.64129
V2 -0.00019 0.00265 -0.05171
V3 0.00148 -0.01099 -0.01184
Dy1 -0.00241 -0.00277 -0.04063
Dy2 -0.01782 0.01450 -0.03113
Dy3 -0.00188 -0.00120 -0.03781
Pb1 0.00050 0.00212 -0.03978
Pb2 -0.02254 -0.04009 -0.02887

V2 moved by 0.01500 0.00001 0.00000; energy -82514.736807
F1 -0.00033 0.00000 -0.00082
F2 -0.00951 -0.00094 -0.00609
F3 0.00024 -0.00060 -0.00037
F4 -0.00689 -0.00006 -0.00067
F5 0.00579 -0.00130 -0.00323
F6 -0.00028 -0.00055 -0.00074
F7 0.00865 -0.00443 0.00273
F8 0.10651 -0.11581 -0.00011
F9 0.00075 -0.00139 0.00012
F10 -0.00133 0.00024 -0.00114
F11 0.00008 0.00026 0.00020
F12 0.03767 -0.03733 -0.00459
F13 0.02712 0.00284 0.02035
F14 -0.00030 -0.00069 -0.00030
F15 0.06786 0.02584 -0.01374
F16 0.00049 0.00061 0.00021
F17 -0.00025 -0.00014 -0.00067
F18 0.27599 0.14920 -0.06515
F19 0.00090 0.00002 -0.00124
F20 0.02731 0.00102 0.03572
F21 -0.00018 0.00000 -0.00014
F22 -0.00378 0.00032 0.00441
F23 0.00064 0.00036 -0.00090
F24 -0.00138 -0.00424 -0.00288
F25 -0.00006 0.00008 -0.00042
F26 -0.00125 0.00073 -0.00132
F27 -0.00020 0.00063 -0.00051
F28 -0.00487 0.00349 0.00020
F29 0.00095 -0.00134 0.00033
F30 0.00024 0.00004 -0.00045
F31 -0.00021 -0.00037 0.00006
F32 0.00029 0.00046 -0.00094
V1 0.00098 -0.00144 0.00235
V2 -0.57952 -0.03303 0.01479
V3 -0.00310 0.00850 0.00097
Dy1 0.04891 0.00247 0.01519
Dy2 0.00082 -0.00041 0.00219
Dy3 0.00513 0.00027 0.01181
Pb1 -0.00337 0.00689 -0.00707
Pb2 -0.00047 -0.00008 0.00189

V2 moved by -0.01500 -0.00001 0.00000; energy -82514.736846
F1 0.00007 -0.00028 -0.00018
F2 0.00974 0.00076 0.00680
F3 -0.00018 0.00061 0.00093
F4 0.00731 0.00050 0.00132
F5 -0.00599 0.00117 0.00373
F6 -0.00001 0.00004 0.00002
F7 -0.00799 0.00428 -0.00121
F8 -0.10948 0.12331 0.00021
F9 -0.00091 -0.00019 0.00009
F10 0.00018 0.00011 0.00015
F11 -0.00196 0.00010 0.00028
F12 -0.03650 0.03401 0.00479
F13 -0.02546 -0.00205 -0.01690
F14 0.00096 0.00006 -0.00120
F15 -0.07724 -0.03364 0.01534
F16 0.00081 -0.00040 -0.00069
F17 -0.00048 -0.00008 -0.00031
F18 -0.25620 -0.13489 0.05949
F19 0.00018 0.00032 0.00007
F20 -0.02824 -0.00131 -0.03838
F21 -0.00022 -0.00001 0.00009
F22 0.00357 0.00000 -0.00478
F23 0.00047 0.00015 -0.00045
F24 0.00227 0.00444 0.00283
F25 0.00005 -0.00020 -0.00015
F26 0.00107 -0.00070 0.00114
F27 0.00000 -0.00010 -0.00056
F28 0.00482 -0.00397 0.00044
F29 -0.00174 0.00147 0.00014
F30 0.00020 0.00038 -0.00027
F31 0.00015 -0.00028 -0.00044
F32 -0.00104 -0.00119 0.00061
V1 -0.00257 0.00141 0.00099
V2 0.56986 0.02259 -0.01146
V3 0.00462 -0.00837 -0.00336
Dy1 -0.04933 -0.00331 -0.01710
Dy2 0.00037 -0.00005 0.00156
Dy3 -0.00388 0.00034 -0.01082
Pb1 0.00292 -0.00483 0.00713
Pb2 -0.00019 -0.00010 0.00014

V2 moved by 0.00285 0.01473 0.00000; energy -82514.736432
F1 -0.00003 -0.00011 -0.00037
F2 0.00279 -0.00021 -0.01675
F3 -0.00037 -0.00244 -0.00050
F4 -0.00546 -0.01630 -0.00397
F5 -0.00111 -0.01086 0.00534
F6 -0.00017 -0.00023 -0.00050
F7 0.00149 -0.02199 0.00637
F8 -0.10861 0.17586 -0.00055
F9 0.00059 -0.00706 -0.00242
F10 -0.00136 0.00089 -0.00247
F11 -0.00465 -0.00424 0.00027
F12 -0.03973 0.11139 0.00923
F13 0.00943 0.02847 0.02015
F14 0.00040 -0.00135 -0.00009
F15 0.08058 0.07474 -0.01202
F16 0.00071 0.00144 0.00125
F17 -0.00016 -0.00073 0.00011
F18 0.19293 0.13440 -0.04723
F19 0.00079 0.00019 -0.00149
F20 0.00561 0.02413 0.00804
F21 -0.00015 0.00007 -0.00034
F22 -0.00252 0.00177 0.00605
F23 0.00049 0.00032 -0.00058
F24 0.00669 -0.01732 -0.00973
F25 -0.00019 0.00035 -0.00031
F26 -0.00084 0.00097 -0.00081
F27 -0.00002 0.00121 -0.00022
F28 -0.00596 -0.01569 0.01114
F29 0.00176 -0.01312 0.00099
F30 0.00037 -0.00042 -0.00049
F31 0.00035 0.00010 -0.00031
F32 0.00125 0.00187 0.00106
V1 -0.00051 -0.00336 0.00046
V2 -0.13571 -0.61355 0.01224
V3 0.00487 0.05187 0.00202
Dy1 -0.00695 0.11701 0.01307
Dy2 0.00035 0.00012 0.00060
Dy3 0.00065 -0.01306 0.01265
Pb1 0.00283 0.01580 -0.01272
Pb2 -0.00041 -0.00086 0.00283

V2 moved by -0.00285 -0.01473 0.00000; energy -82514.736416
F1 -0.00023 -0.00018 -0.00064
F2 -0.00257 -0.00012 0.01756
F3 0.00040 0.00247 0.00100
F4 0.00593 0.01689 0.00476
F5 0.00088 0.01075 -0.00469
F6 -0.00012 -0.00028 -0.00022
F7 -0.00091 0.02190 -0.00507
F8 0.09818 -0.16510 0.00063
F9 -0.00074 0.00544 0.00267
F10 0.00020 -0.00055 0.00146
F11 0.00276 0.00461 0.00017
F12 0.04641 -0.12032 -0.01000
F13 -0.00838 -0.02752 -0.01655
F14 0.00028 0.00073 -0.00140
F15 -0.08997 -0.07986 0.01362
F16 0.00059 -0.00125 -0.00175
F17 -0.00057 0.00052 -0.00110
F18 -0.18094 -0.13081 0.04457
F19 0.00031 0.00015 0.00030
F20 -0.00626 -0.02475 -0.01117
F21 -0.00026 -0.00008 0.00028
F22 0.00228 -0.00137 -0.00649
F23 0.00061 0.00019 -0.00078
F24 -0.00588 0.01768 0.00968
F25 0.00017 -0.00047 -0.00028
F26 0.00066 -0.00095 0.00063
F27 -0.00018 -0.00068 -0.00087
F28 0.00592 0.01530 -0.01060
F29 -0.00258 0.01327 -0.00059
F30 0.00006 0.00083 -0.00024
F31 -0.00040 -0.00075 -0.00007
F32 -0.00201 -0.00258 -0.00140
V1 -0.00108 0.00336 0.00288
V2 0.13631 0.61372 -0.01059
V3 -0.00314 -0.05206 -0.00407
Dy1 0.00633 -0.11802 -0.01525
Dy2 0.00084 -0.00060 0.00318
Dy3 0.00057 0.01381 -0.01149
Pb1 -0.00320 -0.01392 0.01267
Pb2 -0.00025 0.00068 -0.00076

V2 moved by 0.00248 0.00320 0.01444; energy -82514.735773
F1 -0.00808 0.00583 -0.01566
F2 -0.00700 -0.01640 0.00940
F3 -0.00247 -0.00009 -0.00437
F4 0.00535 0.00145 0.01237
F5 -0.00306 0.00587 0.00979
F6 -0.00290 -0.01151 -0.01449
F7 0.00991 -0.00818 0.02045
F8 -0.00027 0.00779 0.03381
F9 0.00217 -0.01518 -0.00400
F10 -0.00788 -0.00201 -0.01315
F11 -0.00541 -0.00482 0.00077
F12 -0.01882 0.04492 0.03823
F13 0.00973 0.00651 0.10933
F14 0.00340 -0.00017 -0.00743
F15 0.03274 0.03075 0.03255
F16 0.00031 -0.00323 -0.00632
F17 -0.00349 0.00026 -0.01103
F18 -0.00462 0.00150 0.03288
F19 0.00687 -0.00178 -0.01398
F20 0.05119 0.01405 0.42362
F21 0.00087 0.00008 -0.00685
F22 -0.00567 0.01141 -0.00415
F23 0.00851 0.00392 -0.01329
F24 0.00223 -0.01205 -0.00066
F25 0.00013 0.00077 -0.00640
F26 -0.00760 0.00634 -0.01218
F27 -0.00153 0.00243 -0.00980
F28 -0.00957 -0.00642 0.01729
F29 -0.00119 0.00806 0.00120
F30 -0.00034 -0.00059 -0.00643
F31 0.00750 0.00255 -0.00793
F32 0.00073 0.00728 -0.01221
V1 -0.00284 -0.00657 0.05278
V2 -0.08842 -0.12560 -0.70185
V3 0.01053 0.01954 -0.01127
Dy1 -0.00261 0.02608 -0.06055
Dy2 0.00386 -0.00475 0.03462
Dy3 0.03132 0.01727 0.07287
Pb1 -0.00459 -0.00988 0.00595
Pb2 0.00100 0.00464 0.03612

V2 moved by -0.00248 -0.00320 -0.01444; energy -82514.735945
F1 0.00780 -0.00609 0.01461
F2 0.00729 0.01622 -0.00882
F3 0.00254 0.00010 0.00500
F4 -0.00495 -0.00094 -0.01178
F5 0.00286 -0.00600 -0.00935
F6 0.00259 0.01097 0.01372
F7 -0.00922 0.00802 -0.01884
F8 0.00142 -0.01006 -0.03330
F9 -0.00232 0.01371 0.00424
F10 0.00667 0.00235 0.01213
F11 0.00340 0.00506 -0.00026
F12 0.01858 -0.04390 -0.03653
F13 -0.01194 -0.00686 -0.12519
F14 -0.00271 -0.00046 0.00588
F15 -0.03242 -0.03018 -0.03106
F16 0.00098 0.00346 0.00582
F17 0.00275 -0.00048 0.00999
F18 0.00111 -0.00353 -0.03071
F19 -0.00579 0.00212 0.01280
F20 -0.04714 -0.01486 -0.38441
F21 -0.00126 -0.00009 0.00677
F22 0.00550 -0.01112 0.00369
F23 -0.00739 -0.00340 0.01191
F24 -0.00152 0.01226 0.00085
F25 -0.00014 -0.00088 0.00580
F26 0.00732 -0.00625 0.01185
F27 0.00133 -0.00189 0.00871
F28 0.00942 0.00585 -0.01648
F29 0.00038 -0.00771 -0.00069
F30 0.00078 0.00099 0.00567
F31 -0.00746 -0.00316 0.00745
F32 -0.00150 -0.00805 0.01189
V1 0.00123 0.00640 -0.04919
V2 0.08870 0.13001 0.67324
V3 -0.00865 -0.01944 0.00846
Dy1 0.00220 -0.02673 0.05885
Dy2 -0.00267 0.00428 -0.03076
Dy3 -0.03034 -0.01672 -0.07230
Pb1 0.00423 0.01187 -0.00565
Pb2 -0.00165 -0.00480 -0.03399

V3 moved by 0.01500 0.00001 0.00000; energy -82514.736968
F1 -0.00019 -0.00007 0.00006
F2 0.00056 -0.00300 0.00325
F3 0.10362 -0.01823 0.14711
F4 0.00250 0.00001 0.00121
F5 -0.00157 0.00133 -0.00032
F6 -0.00088 0.00113 -0.00043
F7 0.00700 0.00563 -0.00753
F8 -0.00342 0.00104 0.00056
F9 -0.00012 -0.00061 0.00014
F10 -0.00048 0.00017 0.00002
F11 0.27966 0.10241 -0.09579
F12 0.00590 -0.00638 0.00290
F13 0.00072 -0.00013 0.00069
F14 0.00021 -0.00029 -0.00058
F15 -0.00212 0.00138 -0.00080
F16 -0.00118 -0.00104 -0.00106
F17 -0.00034 -0.00013 -0.00042
F18 0.00091 -0.00025 -0.00021
F19 0.00072 0.00031 -0.00060
F20 0.00063 -0.00074 -0.00559
F21 -0.00212 -0.00021 0.00247
F22 -0.00001 0.00002 -0.00013
F23 0.00011 -0.00018 -0.00017
F24 0.05715 -0.10208 -0.04272
F25 -0.00077 0.00029 -0.00169
F26 0.00066 0.00109 -0.00106
F27 0.00011 0.00056 -0.00012
F28 0.03260 0.01023 0.00828
F29 0.02658 -0.04253 -0.00853
F30 0.00033 -0.00051 -0.00006
F31 -0.00393 -0.00130 0.00162
F32 -0.00041 -0.00053 -0.00018
V1 0.00623 -0.00067 -0.00003
V2 -0.00334 0.00539 0.00729
V3 -0.55341 0.04867 0.01672
Dy1 0.04543 -0.00215 -0.02732
Dy2 -0.00019 0.00071 0.00171
Dy3 0.00095 0.00076 -0.00053
Pb1 -0.00086 0.00104 0.00040
Pb2 0.00278 -0.00104 0.00144

V3 moved by -0.01500 -0.00001 0.00000; energy -82514.736844
F1 -0.00008 -0.00021 -0.00107
F2 -0.00034 0.00273 -0.00249
F3 -0.10322 0.01735 -0.14067
F4 -0.00205 0.00050 -0.00052
F5 0.00134 -0.00145 0.00090
F6 0.00058 -0.00165 -0.00030
F7 -0.00669 -0.00580 0.00822
F8 0.00282 -0.00066 -0.00024
F9 -0.00003 -0.00099 0.00010
F10 -0.00070 0.00017 -0.00103
F11 -0.30519 -0.11358 0.10679
F12 -0.00555 0.00613 -0.00224
F13 -0.00019 0.00061 0.00064
F14 0.00046 -0.00033 -0.00091
F15 0.00100 -0.00211 0.00133
F16 0.00246 0.00118 0.00054
F17 -0.00039 -0.00008 -0.00055
F18 -0.00127 0.00004 0.00113
F19 0.00037 0.00002 -0.00058
F20 -0.00075 0.00040 0.00680
F21 0.00172 0.00020 -0.00257
F22 -0.00022 0.00034 -0.00028
F23 0.00101 0.00070 -0.00119
F24 -0.05885 0.10092 0.04271
F25 0.00077 -0.00041 0.00111
F26 -0.00083 -0.00107 0.00089
F27 -0.00032 -0.00002 -0.00096
F28 -0.02644 -0.00806 -0.01150
F29 -0.02723 0.04029 0.00906
F30 0.00011 0.00092 -0.00067
F31 0.00391 0.00067 -0.00203
F32 -0.00034 -0.00019 -0.00014
V1 -0.00790 0.00070 0.00347
V2 0.00437 -0.00432 -0.01183
V3 0.57478 -0.03515 -0.03048
Dy1 -0.04578 0.00174 0.02477
Dy2 0.00139 -0.00118 0.00204
Dy3 0.00027 -0.00011 0.00154
Pb1 0.00047 0.00095 -0.00037
Pb2 -0.00346 0.00086 0.00063

V3 moved by 0.00285 0.01473 0.00000; energy -82514.735622
F1 0.00041 -0.00206 -0.00082
F2 -0.00019 -0.00436 0.00440
F3 0.00165 0.03355 0.00169
F4 0.00220 0.00258 0.00240
F5 -0.00129 0.00238 0.00193
F6 -0.00028 -0.00414 -0.00188
F7 -0.00400 0.03389 -0.00647
F8 0.00533 -0.00699 -0.00296
F9 -0.00006 -0.00130 0.00036
F10 -0.00054 0.00003 0.00000
F11 0.16150 0.09982 -0.05778
F12 0.00746 -0.01567 0.00272
F13 -0.00096 -0.00285 -0.00297
F14 0.00036 -0.00021 -0.00064
F15 -0.00729 -0.01225 0.00292
F16 0.00067 -0.01582 -0.01294
F17 -0.00041 -0.00008 -0.00067
F18 -0.00886 -0.00775 0.00001
F19 0.00071 0.00017 -0.00046
F20 -0.00110 -0.00801 -0.00354
F21 -0.00135 0.00018 0.00287
F22 -0.00031 0.00077 -0.00064
F23 -0.00081 -0.00222 -0.00145
F24 -0.07195 0.21208 0.07445
F25 -0.00099 0.00142 -0.00047
F26 0.00826 -0.01231 0.01052
F27 0.00029 0.00103 -0.00022
F28 0.01887 0.04412 0.00437
F29 -0.05776 0.31424 0.04372
F30 0.00054 -0.00131 -0.00022
F31 0.00025 -0.00454 0.00016
F32 -0.00035 -0.00003 -0.00029
V1 -0.00895 0.04476 0.00440
V2 0.00789 0.05199 0.00658
V3 -0.06153 -0.73874 -0.03797
Dy1 0.00912 -0.00315 -0.03383
Dy2 0.00062 -0.00067 0.00437
Dy3 0.00157 0.00187 0.00068
Pb1 -0.00002 -0.00068 -0.00050
Pb2 0.00129 0.00036 -0.00181

V3 moved by -0.00285 -0.01473 0.00000; energy -82514.735662
F1 -0.00070 0.00180 -0.00026
F2 0.00042 0.00411 -0.00365
F3 -0.00346 -0.03300 -0.00445
F4 -0.00176 -0.00206 -0.00175
F5 0.00105 -0.00249 -0.00135
F6 -0.00004 0.00355 0.00109
F7 0.00538 -0.03425 0.00945
F8 -0.00581 0.00716 0.00326
F9 -0.00010 -0.00029 -0.00013
F10 -0.00064 0.00031 -0.00101
F11 -0.17074 -0.09937 0.06107
F12 -0.00712 0.01541 -0.00203
F13 0.00149 0.00331 0.00430
F14 0.00032 -0.00041 -0.00086
F15 0.00616 0.01150 -0.00231
F16 0.00065 0.01597 0.01226
F17 -0.00032 -0.00013 -0.00032
F18 0.00854 0.00756 0.00104
F19 0.00038 0.00016 -0.00072
F20 0.00109 0.00761 0.00505
F21 0.00093 -0.00021 -0.00291
F22 0.00008 -0.00041 0.00023
F23 0.00191 0.00273 0.00003
F24 0.08144 -0.22855 -0.08287
F25 0.00097 -0.00152 -0.00009
F26 -0.00857 0.01255 -0.01097
F27 -0.00049 -0.00048 -0.00085
F28 -0.01755 -0.04440 -0.00451
F29 0.04941 -0.28782 -0.03868
F30 -0.00010 0.00170 -0.00051
F31 -0.00020 0.00389 -0.00066
F32 -0.00040 -0.00069 -0.00004
V1 0.00740 -0.04473 -0.00051
V2 -0.00712 -0.05058 -0.01161
V3 0.06909 0.72860 0.03938
Dy1 -0.00948 0.00243 0.03172
Dy2 0.00058 0.00016 -0.00056
Dy3 -0.00036 -0.00122 0.00033
Pb1 -0.00036 0.00267 0.00056
Pb2 -0.00194 -0.00049 0.00384

V3 moved by 0.00248 0.00320 0.01444; energy -82514.736265
F1 -0.00382 0.00094 -0.00846
F2 0.00286 0.00870 -0.01530
F3 0.16855 -0.02505 0.33133
F4 -0.00526 -0.00530 -0.01753
F5 0.00368 -0.00423 -0.01403
F6 -0.00181 -0.00151 -0.00722
F7 0.00026 0.01141 0.04905
F8 0.00329 -0.01051 -0.00184
F9 -0.00053 0.00198 -0.00637
F10 -0.00502 -0.00019 -0.01229
F11 -0.01749 0.00055 0.04320
F12 -0.00175 0.00617 0.00055
F13 -0.00276 -0.00145 -0.01237
F14 0.00474 -0.00152 -0.01238
F15 -0.00026 0.00480 0.00084
F16 -0.00101 -0.01095 -0.00555
F17 -0.00440 -0.00076 -0.01215
F18 -0.00559 -0.00481 0.00014
F19 0.00494 -0.00042 -0.01202
F20 0.00087 -0.00203 0.01452
F21 0.00222 0.00223 -0.01010
F22 0.00093 -0.00200 -0.00638
F23 0.00263 0.00002 -0.00699
F24 -0.05390 0.14573 0.08163
F25 0.00067 -0.00213 -0.00948
F26 0.00130 -0.00138 0.00419
F27 -0.00205 -0.00066 -0.00976
F28 -0.03868 -0.00614 0.06001
F29 -0.01547 0.08048 0.03753
F30 -0.00084 0.00285 -0.00617
F31 -0.00062 -0.00125 0.00033
F32 -0.00212 -0.00121 -0.00918
V1 0.00034 0.01417 0.01127
V2 0.00365 0.01480 -0.00978
V3 -0.06989 -0.19289 -0.62220
Dy1 0.02761 -0.02176 0.04280
Dy2 0.00215 0.00302 0.03545
Dy3 0.00268 -0.00068 0.03497
Pb1 -0.00121 0.00429 0.04039
Pb2 0.00110 -0.00322 0.03941

V3 moved by -0.00248 -0.00320 -0.01444; energy -82514.736391
F1 0.00360 -0.00128 0.00753
F2 -0.00264 -0.00897 0.01603
F3 -0.15234 0.02053 -0.30539
F4 0.00565 0.00580 0.01825
F5 -0.00392 0.00413 0.01465
F6 0.00152 0.00109 0.00654
F7 -0.00383 -0.01019 -0.05571
F8 -0.00382 0.01088 0.00211
F9 0.00038 -0.00357 0.00661
F10 0.00383 0.00053 0.01130
F11 0.01838 0.00071 -0.04367
F12 0.00204 -0.00636 0.00002
F13 0.00329 0.00193 0.01363
F14 -0.00405 0.00090 0.01087
F15 -0.00083 -0.00552 -0.00033
F16 0.00225 0.01105 0.00506
F17 0.00367 0.00055 0.01116
F18 0.00534 0.00470 0.00074
F19 -0.00387 0.00076 0.01085
F20 -0.00098 0.00163 -0.01335
F21 -0.00258 -0.00221 0.00999
F22 -0.00116 0.00235 0.00598
F23 -0.00160 0.00045 0.00570
F24 0.05743 -0.14978 -0.07989
F25 -0.00070 0.00201 0.00883
F26 -0.00147 0.00143 -0.00436
F27 0.00184 0.00119 0.00869
F28 0.03907 0.00574 -0.05844
F29 0.01452 -0.08025 -0.03775
F30 0.00129 -0.00244 0.00545
F31 0.00054 0.00061 -0.00069
F32 0.00136 0.00049 0.00884
V1 -0.00189 -0.01412 -0.00814
V2 -0.00282 -0.01387 0.00547
V3 0.05411 0.19922 0.60154
Dy1 -0.02829 0.02142 -0.04483
Dy2 -0.00098 -0.00343 -0.03170
Dy3 -0.00145 0.00134 -0.03392
Pb1 0.00083 -0.00232 -0.04039
Pb2 -0.00176 0.00296 -0.03729

Dy1 moved by 0.01500 0.00001 0.00000; energy -82514.739766
F1 -0.00061 0.00017 -0.00140
F2 0.00890 -0.00046 0.00018
F3 -0.00379 -0.00002 -0.00360
F4 0.04182 0.02695 0.02249
F5 -0.00007 -0.00919 -0.00357
F6 -0.00030 -0.00068 -0.00107
F7 0.03406 -0.01369 0.01518
F8 -0.00166 0.00325 0.00036
F9 -0.00463 0.00158 0.00023
F10 -0.00070 0.00013 -0.00102
F11 -0.00246 0.00071 -0.00340
F12 0.00103 0.00618 0.00065
F13 -0.00276 0.00075 -0.00011
F14 0.00417 -0.00065 -0.00534
F15 -0.00916 -0.00329 0.00606
F16 0.00065 -0.00037 -0.00062
F17 -0.00078 -0.00045 -0.00001
F18 -0.00290 0.00192 0.00158
F19 0.00080 0.00017 -0.00117
F20 -0.00272 0.00094 0.00344
F21 -0.00006 0.00008 -0.00071
F22 0.00041 -0.00451 -0.00198
F23 0.00103 0.00046 -0.00146
F24 -0.00453 0.00244 0.00018
F25 0.00016 -0.00029 -0.00072
F26 -0.00030 0.00035 -0.00047
F27 -0.00019 -0.00001 -0.00128
F28 0.00580 -0.00158 -0.02734
F29 -0.00385 -0.00159 -0.00245
F30 0.00014 0.00057 -0.00095
F31 0.00027 -0.00023 -0.00048
F32 0.00005 0.00084 0.00082
V1 -0.00102 0.00000 0.00406
V2 0.04921 -0.01532 -0.00955
V3 0.04669 0.00059 0.02010
Dy1 -0.18223 -0.00334 -0.02510
Dy2 -0.00024 0.00040 0.00501
Dy3 -0.00030 0.00286 -0.00102
Pb1 0.03008 0.00459 0.01106
Pb2 0.00000 -0.00016 0.00346

Dy1 moved by -0.01500 -0.00001 0.00000; energy -82514.739767
F1 0.00033 -0.00043 0.00035
F2 -0.00845 0.00022 0.00060
F3 0.00382 0.00003 0.00412
F4 -0.04499 -0.02887 -0.02454
F5 0.00012 0.00854 0.00348
F6 -0.00001 0.00013 0.00030
F7 -0.02998 0.01213 -0.01109
F8 0.00124 -0.00315 -0.00008
F9 0.00456 -0.00319 0.00010
F10 -0.00052 0.00022 -0.00006
F11 0.00053 -0.00035 0.00380
F12 -0.00218 -0.00520 0.00018
F13 0.00339 -0.00030 0.00154
F14 -0.00351 0.00003 0.00385
F15 0.00863 0.00343 -0.00531
F16 0.00065 0.00056 0.00011
F17 0.00005 0.00024 -0.00100
F18 0.00267 -0.00213 -0.00070
F19 0.00031 0.00014 -0.00006
F20 0.00268 -0.00132 -0.00222
F21 -0.00034 -0.00009 0.00062
F22 -0.00064 0.00490 0.00160
F23 0.00010 0.00006 0.00006
F24 0.00531 -0.00216 -0.00018
F25 -0.00018 0.00018 0.00012
F26 0.00011 -0.00031 0.00028
F27 -0.00002 0.00056 0.00018
F28 -0.00605 0.00095 0.02928
F29 0.00301 0.00177 0.00284
F30 0.00030 -0.00017 0.00021
F31 -0.00030 -0.00041 0.00009
F32 -0.00079 -0.00154 -0.00117
V1 -0.00060 -0.00003 -0.00057
V2 -0.04905 0.01712 0.00507
V3 -0.04455 -0.00069 -0.02196
Dy1 0.18301 0.00533 0.02185
Dy2 0.00145 -0.00089 -0.00115
Dy3 0.00129 -0.00236 0.00225
Pb1 -0.03074 -0.00286 -0.01148
Pb2 -0.00064 -0.00001 -0.00127

Dy1 moved by 0.00285 0.01473 0.00000; energy -82514.739674
F1 -0.00068 0.00029 -0.00149
F2 -0.00286 0.04996 -0.04947
F3 0.00066 0.00019 0.00274
F4 0.03932 0.02983 0.01775
F5 -0.00754 0.02195 0.01284
F6 -0.00015 -0.00034 -0.00045
F7 -0.00864 0.01119 -0.00191
F8 0.01949 -0.04535 0.00213
F9 -0.00592 0.01664 0.00045
F10 0.00182 -0.00036 0.00386
F11 -0.00197 -0.00047 0.00160
F12 -0.00502 -0.00368 0.00011
F13 -0.00071 -0.00823 0.00799
F14 0.00133 -0.00032 -0.00553
F15 -0.00969 0.01356 0.01379
F16 0.00068 0.00033 -0.00064
F17 -0.00114 -0.00015 -0.00253
F18 -0.00868 -0.01118 0.00415
F19 -0.00007 0.00071 0.00106
F20 -0.00178 -0.00693 -0.00527
F21 -0.00023 -0.00016 0.00038
F22 0.00524 -0.01334 -0.00081
F23 0.00109 0.00059 -0.00149
F24 -0.00019 -0.00263 0.00043
F25 0.00055 -0.00114 -0.00032
F26 -0.00052 0.00019 -0.00088
F27 -0.00041 -0.00193 -0.00027
F28 0.00190 0.00619 -0.00876
F29 -0.00283 0.00668 0.00167
F30 -0.00023 0.00196 -0.00051
F31 0.00046 -0.00014 -0.00075
F32 -0.00363 -0.00688 -0.00197
V1 -0.00111 -0.00103 0.00493
V2 0.01305 0.11440 -0.00306
V3 0.00767 -0.00211 -0.01861
Dy1 -0.03882 -0.19155 0.01729
Dy2 0.00113 0.00075 0.00627
Dy3 0.00943 0.01687 -0.02557
Pb1 -0.00050 0.00492 0.03287
Pb2 -0.00049 0.00078 -0.00200

Dy1 moved by -0.00285 -0.01473 0.00000; energy -82514.739707
F1 0.00041 -0.00056 0.00049
F2 0.00301 -0.04840 0.04674
F3 -0.00057 -0.00020 -0.00208
F4 -0.04137 -0.03021 -0.01898
F5 0.00810 -0.02285 -0.01351
F6 -0.00015 -0.00018 -0.00028
F7 0.00953 -0.01133 0.00367
F8 -0.02031 0.04573 -0.00190
F9 0.00571 -0.01810 -0.00019
F10 -0.00298 0.00071 -0.00483
F11 -0.00004 0.00073 -0.00107
F12 0.00435 0.00431 0.00064
F13 0.00119 0.00870 -0.00651
F14 -0.00063 -0.00031 0.00401
F15 0.01012 -0.01073 -0.01198
F16 0.00062 -0.00008 0.00017
F17 0.00041 -0.00006 0.00154
F18 0.00837 0.01104 -0.00326
F19 0.00115 -0.00037 -0.00221
F20 0.00162 0.00659 0.00633
F21 -0.00017 0.00014 -0.00042
F22 -0.00540 0.01353 0.00048
F23 0.00002 -0.00007 0.00012
F24 0.00107 0.00265 -0.00046
F25 -0.00057 0.00103 -0.00025
F26 0.00034 -0.00017 0.00069
F27 0.00020 0.00246 -0.00079
F28 -0.00225 -0.00668 0.00975
F29 0.00199 -0.00638 -0.00118
F30 0.00067 -0.00155 -0.00022
F31 -0.00050 -0.00051 0.00036
F32 0.00285 0.00610 0.00165
V1 -0.00050 0.00096 -0.00154
V2 -0.01120 -0.11338 -0.00126
V3 -0.00584 0.00251 0.01565
Dy1 0.03901 0.18604 -0.01419
Dy2 0.00007 -0.00121 -0.00251
Dy3 -0.00820 -0.01621 0.02623
Pb1 0.00004 -0.00281 -0.03280
Pb2 -0.00017 -0.00095 0.00400

Dy1 moved by 0.00248 0.00320 0.01444; energy -82514.738829
F1 -0.00675 0.00421 -0.01331
F2 0.00482 -0.03142 0.06009
F3 -0.00474 0.00243 -0.01428
F4 0.05383 0.02963 0.04336
F5 -0.01121 0.02033 0.03081
F6 -0.00244 -0.00837 -0.01157
F7 0.03513 -0.00991 0.03155
F8 0.00114 -0.00391 0.00958
F9 -0.00012 0.00767 -0.00691
F10 -0.00328 0.00111 -0.01071
F11 0.00567 0.00492 -0.00468
F12 -0.00382 0.00137 0.01513
F13 0.00704 0.00222 0.03567
F14 0.00267 -0.00375 -0.01328
F15 -0.00986 0.00054 0.02052
F16 0.00004 -0.00891 -0.00945
F17 -0.00442 -0.00134 -0.01212
F18 -0.00771 -0.00583 0.00935
F19 0.00372 -0.00044 -0.00994
F20 -0.00014 -0.00159 0.01247
F21 0.00124 0.00069 -0.00736
F22 0.00255 -0.00782 -0.00085
F23 0.00707 0.00285 -0.01140
F24 -0.00062 0.01236 -0.00023
F25 0.00073 -0.00080 -0.00620
F26 -0.00347 0.00362 -0.00658
F27 -0.00137 -0.00025 -0.00765
F28 -0.01131 -0.00063 0.05496
F29 0.00177 -0.00483 -0.00637
F30 -0.00067 0.00146 -0.00627
F31 0.00295 0.00052 -0.00412
F32 -0.00236 -0.00418 -0.00579
V1 -0.00117 0.00554 0.04118
V2 0.02476 0.03413 -0.06818
V3 -0.01714 -0.02791 0.05180
Dy1 -0.05305 -0.02094 -0.30429
Dy2 0.00269 0.00082 0.03484
Dy3 -0.01104 -0.01770 0.01603
Pb1 -0.00232 0.02264 0.04246
Pb2 0.00121 0.00154 0.03177

Dy1 moved by -0.00248 -0.00320 -0.01444; energy -82514.738850
F1 0.00649 -0.00450 0.01232
F2 -0.00434 0.03429 -0.06229
F3 0.00484 -0.00241 0.01490
F4 -0.05710 -0.03117 -0.04439
F5 0.01249 -0.02256 -0.03235
F6 0.00214 0.00784 0.01083
F7 -0.03224 0.00876 -0.02879
F8 -0.00165 0.00411 -0.00937
F9 -0.00003 -0.00929 0.00714
F10 0.00207 -0.00080 0.00971
F11 -0.00766 -0.00458 0.00520
F12 0.00388 -0.00128 -0.01453
F13 -0.00659 -0.00177 -0.03458
F14 -0.00194 0.00319 0.01183
F15 0.00919 -0.00022 -0.01975
F16 0.00126 0.00905 0.00889
F17 0.00370 0.00115 0.01111
F18 0.00751 0.00575 -0.00853
F19 -0.00263 0.00075 0.00873
F20 0.00008 0.00126 -0.01106
F21 -0.00162 -0.00069 0.00727
F22 -0.00276 0.00820 0.00041
F23 -0.00598 -0.00235 0.01005
F24 0.00145 -0.01200 0.00031
F25 -0.00075 0.00071 0.00561
F26 0.00330 -0.00360 0.00640
F27 0.00117 0.00080 0.00656
F28 0.00892 -0.00063 -0.05029
F29 -0.00260 0.00510 0.00683
F30 0.00112 -0.00107 0.00555
F31 -0.00300 -0.00117 0.00374
F32 0.00160 0.00348 0.00541
V1 -0.00043 -0.00547 -0.03778
V2 -0.02375 -0.03317 0.06360
V3 0.01871 0.02755 -0.05430
Dy1 0.05442 0.02237 0.30371
Dy2 -0.00148 -0.00132 -0.03108
Dy3 0.01230 0.01846 -0.01485
Pb1 0.00182 -0.02095 -0.04249
Pb2 -0.00187 -0.00169 -0.02969

Dy2 moved by 0.01500 0.00001 0.00000; energy -82514.739602
F1 0.01488 0.01033 0.01144
F2 0.00052 -0.00009 0.00026
F3 0.00011 0.00006 0.00042
F4 0.00009 0.00071 0.00147
F5 0.00214 -0.00159 -0.00351
F6 -0.00317 0.00427 0.00125
F7 -0.00016 0.00005 -0.00020
F8 -0.00025 0.00028 -0.00024
F9 -0.00090 -0.00566 -0.00234
F10 -0.00261 -0.00088 0.00281
F11 -0.00050 0.00036 -0.00014
F12 0.00014 -0.00006 0.00003
F13 0.00035 0.00065 -0.00109
F14 -0.00158 -0.00690 -0.01037
F15 -0.00044 -0.00028 -0.00006
F16 -0.00288 -0.00016 -0.00263
F17 0.04248 0.02750 0.01195
F18 -0.00018 -0.00006 0.00023
F19 0.00432 0.00140 -0.00251
F20 -0.00015 -0.00017 -0.00061
F21 -0.00397 -0.00151 -0.00104
F22 -0.00284 0.00057 0.00150
F23 -0.00721 0.00143 -0.00542
F24 0.00045 0.00015 -0.00025
F25 0.02492 -0.03110 -0.02430
F26 -0.00510 0.00243 -0.00115
F27 0.02701 0.02397 -0.01144
F28 0.00033 -0.00012 -0.00047
F29 -0.00027 -0.00036 -0.00014
F30 0.00595 -0.00824 0.00022
F31 -0.00278 0.00086 -0.00235
F32 0.00797 0.00640 -0.00611
V1 0.05416 -0.01533 0.01470
V2 0.00068 0.00032 0.00115
V3 0.00006 0.00016 0.00051
Dy1 -0.00106 0.00041 0.00116
Dy2 -0.20552 0.00213 0.00751
Dy3 -0.01085 0.00332 -0.00560
Pb1 0.03526 0.00074 0.01921
Pb2 0.03058 -0.01590 0.00618

Dy2 moved by -0.01500 -0.00001 0.00000; energy -82514.739597
F1 -0.01739 -0.01025 -0.01493
F2 -0.00028 -0.00016 0.00047
F3 -0.00007 -0.00004 0.00012
F4 0.00034 -0.00019 -0.00080
F5 -0.00233 0.00147 0.00401
F6 0.00282 -0.00490 -0.00201
F7 0.00078 -0.00020 0.00169
F8 -0.00025 -0.00006 0.00049
F9 0.00073 0.00399 0.00252
F10 0.00143 0.00123 -0.00370
F11 -0.00140 -0.00001 0.00061
F12 0.00015 -0.00011 0.00057
F13 0.00019 -0.00017 0.00242
F14 0.00193 0.00645 0.00953
F15 -0.00065 -0.00041 0.00059
F16 0.00419 0.00032 0.00215
F17 -0.03862 -0.02568 -0.01114
F18 -0.00017 -0.00016 0.00067
F19 -0.00327 -0.00108 0.00134
F20 0.00006 -0.00017 0.00180
F21 0.00362 0.00160 0.00089
F22 0.00260 -0.00023 -0.00191
F23 0.00873 -0.00064 0.00323
F24 0.00036 0.00014 0.00029
F25 -0.02391 0.02889 0.02257
F26 0.00489 -0.00241 0.00096
F27 -0.02871 -0.02565 0.01128
F28 -0.00042 -0.00036 0.00115
F29 -0.00053 0.00053 0.00060
F30 -0.00567 0.00894 -0.00096
F31 0.00277 -0.00152 0.00198
F32 -0.00833 -0.00715 0.00607
V1 -0.05597 0.01556 -0.01167
V2 0.00024 0.00091 -0.00566
V3 0.00163 -0.00019 -0.00292
Dy1 0.00063 -0.00099 -0.00313
Dy2 0.20422 -0.00091 -0.00344
Dy3 0.01204 -0.00263 0.00660
Pb1 -0.03539 0.00118 -0.01824
Pb2 -0.03096 0.01517 -0.00408

Dy2 moved by 0.00285 0.01473 0.00000; energy -82514.739093
F1 -0.00585 0.01308 -0.00708
F2 -0.00081 -0.00259 0.00198
F3 -0.00077 0.00004 -0.00231
F4 -0.00015 0.00046 -0.00152
F5 -0.00084 0.00177 0.00040
F6 0.00030 -0.00628 0.00109
F7 0.00011 0.00006 0.00015
F8 -0.00033 0.00039 0.00028
F9 0.00173 -0.00973 -0.00206
F10 -0.00121 -0.01276 -0.00225
F11 -0.00094 0.00009 -0.00003
F12 0.00036 -0.00048 0.00042
F13 0.00107 0.00005 0.00445
F14 -0.00277 0.01674 0.01091
F15 -0.00080 -0.00066 0.00055
F16 -0.00059 0.00380 0.00280
F17 0.03397 0.02899 0.00214
F18 -0.00022 -0.00013 0.00078
F19 0.00079 -0.01340 0.00096
F20 0.00003 -0.00021 0.00180
F21 -0.00232 -0.01377 -0.00243
F22 -0.00166 0.00581 0.00289
F23 -0.00060 0.00890 -0.00804
F24 0.00057 -0.00055 -0.00012
F25 -0.02242 0.02964 0.01866
F26 -0.00079 -0.00027 0.00181
F27 0.03082 0.03867 -0.01398
F28 0.00022 -0.00005 0.00009
F29 -0.00066 0.00109 0.00030
F30 -0.00004 0.06369 -0.00957
F31 -0.00171 0.00004 0.00058
F32 0.00983 0.01619 0.01006
V1 0.02004 -0.00655 -0.01188
V2 0.00033 0.00096 -0.00623
V3 0.00162 -0.00056 0.00237
Dy1 0.00026 0.00067 0.00023
Dy2 -0.03628 -0.27067 0.00316
Dy3 0.00013 0.02809 -0.02204
Pb1 -0.00336 -0.02677 0.01710
Pb2 -0.01704 0.10629 0.00361

Dy2 moved by -0.00285 -0.01473 0.00000; energy -82514.739105
F1 0.00561 -0.01322 0.00605
F2 0.00105 0.00240 -0.00133
F3 0.00083 -0.00003 0.00288
F4 0.00058 0.00007 0.00222
F5 0.00061 -0.00188 0.00018
F6 -0.00056 0.00597 -0.00160
F7 0.00052 -0.00022 0.00135
F8 -0.00016 -0.00019 -0.00002
F9 -0.00195 0.00832 0.00225
F10 0.00003 0.01300 0.00119
F11 -0.00097 0.00025 0.00051
F12 -0.00006 0.00031 0.00018
F13 -0.00055 0.00041 -0.00318
F14 0.00319 -0.01743 -0.01207
F15 -0.00029 -0.00004 -0.00002
F16 0.00187 -0.00359 -0.00333
F17 -0.03311 -0.02896 -0.00239
F18 -0.00014 -0.00009 0.00012
F19 0.00007 0.01375 -0.00218
F20 -0.00013 -0.00013 -0.00062
F21 0.00214 0.01383 0.00233
F22 0.00151 -0.00561 -0.00333
F23 0.00218 -0.00815 0.00589
F24 0.00024 0.00085 0.00016
F25 0.02467 -0.03191 -0.02056
F26 0.00055 0.00039 -0.00203
F27 -0.03460 -0.04207 0.01469
F28 -0.00031 -0.00044 0.00059
F29 -0.00014 -0.00093 0.00015
F30 -0.00084 -0.05561 0.00776
F31 0.00176 -0.00059 -0.00100
F32 -0.01053 -0.01732 -0.01011
V1 -0.02162 0.00583 0.01544
V2 0.00060 0.00028 0.00177
V3 0.00007 0.00057 -0.00483
Dy1 -0.00068 -0.00131 -0.00220
Dy2 0.03833 0.26830 0.00033
Dy3 0.00118 -0.02746 0.02370
Pb1 0.00311 0.02875 -0.01714
Pb2 0.01596 -0.10601 -0.00176

Dy2 moved by 0.00248 0.00320 0.01444; energy -82514.739249
F1 0.03006 0.00693 0.03238
F2 0.00119 0.00049 -0.00596
F3 -0.00394 0.00032 -0.00987
F4 -0.00514 -0.00427 -0.01338
F5 0.00195 -0.00349 -0.01059
F6 0.00381 0.01655 0.01346
F7 -0.00638 0.00212 -0.01292
F8 -0.00051 0.00098 -0.00310
F9 0.00260 -0.01309 -0.00230
F10 0.00342 -0.00130 0.01259
F11 0.00144 0.00117 -0.00316
F12 0.00088 -0.00103 -0.00317
F13 -0.00188 0.00029 -0.01315
F14 -0.00979 0.02377 0.05400
F15 -0.00028 -0.00059 -0.00344
F16 0.00021 -0.00377 -0.00852
F17 0.04383 0.01722 0.03180
F18 0.00121 0.00088 -0.00259
F19 -0.00816 -0.00200 0.01717
F20 -0.00115 -0.00042 -0.01163
F21 -0.00191 -0.00548 0.00593
F22 -0.00412 0.01168 -0.00421
F23 -0.00113 -0.00028 0.02349
F24 0.00122 -0.00173 -0.00459
F25 -0.01562 0.01775 0.03020
F26 -0.00572 0.00893 -0.00819
F27 0.00558 0.00632 0.02311
F28 0.00568 0.00176 -0.01079
F29 0.00044 -0.00371 -0.00462
F30 0.00178 -0.00035 0.01266
F31 0.00555 0.00565 -0.00484
F32 0.00100 0.01129 0.00384
V1 -0.00259 -0.04648 0.04525
V2 0.00076 -0.00069 0.03021
V3 0.00076 0.00230 0.03285
Dy1 0.00276 0.00375 0.03118
Dy2 -0.02770 -0.05936 -0.24565
Dy3 -0.00623 -0.01226 -0.00780
Pb1 -0.00309 0.00222 0.04877
Pb2 -0.01079 0.01801 -0.05440

Dy2 moved by -0.00248 -0.00320 -0.01444; energy -82514.739204
F1 -0.03349 -0.00658 -0.03602
F2 -0.00097 -0.00078 0.00672
F3 0.00398 -0.00029 0.01043
F4 0.00557 0.00477 0.01403
F5 -0.00223 0.00337 0.01114
F6 -0.00418 -0.01728 -0.01435
F7 0.00701 -0.00228 0.01440
F8 0.00001 -0.00074 0.00336
F9 -0.00276 0.01144 0.00255
F10 -0.00457 0.00156 -0.01338
F11 -0.00334 -0.00082 0.00363
F12 -0.00058 0.00084 0.00377
F13 0.00243 0.00020 0.01451
F14 0.00836 -0.02271 -0.05116
F15 -0.00082 -0.00011 0.00397
F16 0.00109 0.00388 0.00799
F17 -0.04212 -0.01661 -0.03212
F18 -0.00155 -0.00109 0.00349
F19 0.00917 0.00228 -0.01825
F20 0.00106 0.00008 0.01285
F21 0.00167 0.00558 -0.00620
F22 0.00389 -0.01125 0.00383
F23 0.00349 0.00159 -0.02666
F24 -0.00041 0.00201 0.00462
F25 0.01657 -0.01890 -0.03087
F26 0.00550 -0.00889 0.00795
F27 -0.00560 -0.00572 -0.02420
F28 -0.00576 -0.00224 0.01146
F29 -0.00125 0.00391 0.00509
F30 -0.00131 0.00030 -0.01332
F31 -0.00550 -0.00630 0.00442
F32 -0.00134 -0.01238 -0.00315
V1 0.00084 0.04686 -0.04188
V2 0.00015 0.00190 -0.03475
V3 0.00092 -0.00237 -0.03527
Dy1 -0.00317 -0.00430 -0.03312
Dy2 0.02885 0.05657 0.24779
Dy3 0.00737 0.01292 0.00847
Pb1 0.00277 -0.00028 -0.04844
Pb2 0.01030 -0.01806 0.05667

Dy3 moved by 0.01500 0.00001 0.00000; energy -82514.739574
F1 -0.00058 0.00059 -0.00139
F2 0.02467 0.01265 -0.01571
F3 -0.00031 0.00004 -0.00055
F4 -0.00226 0.00244 0.00049
F5 0.00265 -0.00201 -0.00421
F6 -0.00098 -0.00004 0.00001
F7 0.00118 -0.00041 0.00102
F8 0.00124 -0.00323 -0.00218
F9 0.01799 -0.01937 0.00598
F10 0.05269 0.02754 0.01342
F11 -0.00086 0.00011 -0.00006
F12 -0.00431 0.00441 -0.00026
F13 0.01811 0.00813 0.01186
F14 0.00077 0.00072 -0.00117
F15 0.00387 0.00410 -0.00015
F16 0.00057 -0.00009 -0.00067
F17 -0.00040 0.00017 0.00599
F18 -0.00397 -0.00175 0.00008
F19 0.00143 -0.00807 -0.01729
F20 0.00013 0.00012 -0.00437
F21 -0.00049 0.00009 -0.00311
F22 0.01857 -0.01761 -0.01875
F23 0.00118 0.00028 -0.00132
F24 0.00065 -0.00084 -0.00062
F25 -0.00192 -0.00017 0.00123
F26 -0.00048 0.00037 -0.00073
F27 0.00984 0.00671 -0.00459
F28 -0.00112 -0.00013 0.00165
F29 -0.00048 0.00035 -0.00001
F30 0.00197 -0.00612 -0.00333
F31 0.00017 -0.00022 -0.00056
F32 0.00982 0.00888 -0.00464
V1 -0.00035 -0.00073 0.00432
V2 0.00491 -0.00024 0.02905
V3 0.00119 0.00090 0.00062
Dy1 -0.00099 0.00886 -0.01500
Dy2 -0.01086 0.00143 -0.00357
Dy3 -0.20797 -0.00055 -0.00100
Pb1 0.02973 -0.02757 0.00708
Pb2 0.03501 0.00038 0.02248

Dy3 moved by -0.01500 -0.00001 0.00000; energy -82514.739528
F1 0.00032 -0.00087 0.00038
F2 -0.02501 -0.01386 0.01769
F3 0.00037 -0.00003 0.00112
F4 0.00270 -0.00194 0.00016
F5 -0.00290 0.00188 0.00477
F6 0.00068 -0.00050 -0.00076
F7 -0.00054 0.00025 0.00049
F8 -0.00175 0.00347 0.00244
F9 -0.01753 0.01615 -0.00546
F10 -0.05949 -0.02929 -0.01668
F11 -0.00106 0.00023 0.00054
F12 0.00464 -0.00463 0.00086
F13 -0.01697 -0.00725 -0.00877
F14 -0.00004 -0.00132 -0.00037
F15 -0.00498 -0.00481 0.00067
F16 0.00073 0.00031 0.00019
F17 -0.00034 -0.00036 -0.00706
F18 0.00370 0.00156 0.00082
F19 0.00015 0.00817 0.01507
F20 -0.00020 -0.00046 0.00566
F21 0.00009 -0.00012 0.00309
F22 -0.02006 0.01977 0.01931
F23 -0.00009 0.00024 -0.00003
F24 0.00015 0.00113 0.00068
F25 0.00191 0.00008 -0.00181
F26 0.00031 -0.00035 0.00057
F27 -0.01042 -0.00609 0.00319
F28 0.00101 -0.00036 -0.00095
F29 -0.00032 -0.00017 0.00048
F30 -0.00156 0.00666 0.00268
F31 -0.00022 -0.00042 0.00019
F32 -0.00956 -0.00823 0.00387
V1 -0.00126 0.00070 -0.00099
V2 -0.00410 0.00147 -0.03379
V3 0.00051 -0.00093 -0.00312
Dy1 0.00061 -0.00944 0.01305
Dy2 0.01203 -0.00198 0.00739
Dy3 0.21474 0.00199 0.00270
Pb1 -0.03025 0.02992 -0.00690
Pb2 -0.03598 -0.00049 -0.02134

Dy3 moved by 0.00285 0.01473 0.00000; energy -82514.739407
F1 0.00163 -0.00214 0.00187
F2 0.02427 0.02747 -0.01835
F3 0.00002 -0.00004 0.00032
F4 -0.00075 -0.00899 -0.00027
F5 0.00060 -0.01391 -0.00360
F6 -0.00070 -0.00295 -0.00336
F7 0.00213 -0.00101 0.00249
F8 -0.00029 -0.00120 -0.00182
F9 -0.02325 0.02598 -0.00876
F10 0.03291 0.02480 0.00241
F11 -0.00119 -0.00005 0.00032
F12 -0.00534 0.00736 0.00155
F13 0.01157 0.01146 0.00673
F14 0.00127 -0.01392 -0.00137
F15 0.00479 0.00625 0.00105
F16 0.00067 -0.00037 -0.00044
F17 -0.00168 -0.01210 -0.00057
F18 0.00068 0.00089 -0.00191
F19 -0.00503 0.01485 0.01161
F20 0.00013 0.00117 -0.00329
F21 -0.00051 0.00194 0.00071
F22 -0.02185 0.02010 0.01342
F23 -0.00009 -0.00076 0.00018
F24 0.00067 -0.00094 -0.00042
F25 -0.00235 0.00629 0.00204
F26 -0.00017 -0.00025 -0.00044
F27 0.00775 0.01315 0.00991
F28 -0.00190 -0.00047 0.00300
F29 -0.00052 0.00042 0.00031
F30 0.00108 -0.00821 -0.00376
F31 0.00006 -0.00064 -0.00039
F32 0.01644 0.02118 -0.00581
V1 -0.00130 0.00434 0.00290
V2 0.00128 -0.01301 0.02397
V3 0.00133 0.00162 -0.00223
Dy1 0.00217 0.01752 -0.02593
Dy2 0.00128 0.02731 -0.01880
Dy3 -0.04104 -0.22724 -0.00949
Pb1 -0.00414 0.09888 0.00706
Pb2 -0.00061 -0.02471 0.01916

Dy3 moved by -0.00285 -0.01473 0.00000; energy -82514.739393
F1 -0.00187 0.00185 -0.00285
F2 -0.02559 -0.02925 0.02164
F3 0.00002 0.00006 0.00020
F4 0.00117 0.00949 0.00088
F5 -0.00094 0.01377 0.00411
F6 0.00039 0.00232 0.00253
F7 -0.00151 0.00087 -0.00105
F8 -0.00024 0.00148 0.00208
F9 0.02555 -0.03107 0.00981
F10 -0.03540 -0.02444 -0.00406
F11 -0.00071 0.00040 0.00015
F12 0.00567 -0.00759 -0.00097
F13 -0.01089 -0.01114 -0.00501
F14 -0.00039 0.01330 -0.00009
F15 -0.00591 -0.00699 -0.00054
F16 0.00063 0.00056 -0.00006
F17 0.00094 0.01195 -0.00038
F18 -0.00098 -0.00107 0.00281
F19 0.00639 -0.01442 -0.01311
F20 -0.00021 -0.00151 0.00453
F21 0.00011 -0.00195 -0.00079
F22 0.01999 -0.01846 -0.01303
F23 0.00118 0.00126 -0.00153
F24 0.00013 0.00123 0.00046
F25 0.00225 -0.00622 -0.00260
F26 -0.00001 0.00027 0.00026
F27 -0.00804 -0.01206 -0.01129
F28 0.00182 -0.00001 -0.00234
F29 -0.00028 -0.00025 0.00014
F30 -0.00056 0.00844 0.00308
F31 -0.00010 -0.00001 0.00000
F32 -0.01480 -0.01901 0.00451
V1 -0.00031 -0.00428 0.00052
V2 -0.00040 0.01419 -0.02865
V3 0.00036 -0.00165 -0.00011
Dy1 -0.00262 -0.01805 0.02426
Dy2 -0.00017 -0.02775 0.02203
Dy3 0.04157 0.22823 0.00817
Pb1 0.00397 -0.09696 -0.00681
Pb2 -0.00021 0.02454 -0.01684

Dy3 moved by 0.00248 0.00320 0.01444; energy -82514.738855
F1 -0.00390 0.00295 -0.00841
F2 -0.02012 -0.01440 0.04248
F3 -0.00471 0.00097 -0.01160
F4 0.00422 0.00137 0.00718
F5 -0.00461 0.00005 0.00990
F6 -0.00316 -0.01414 -0.01586
F7 -0.00525 0.00195 -0.00929
F8 0.00253 -0.00808 -0.00516
F9 0.00314 -0.00763 0.01655
F10 0.04490 0.01622 0.02926
F11 0.00214 0.00129 -0.00376
F12 -0.00438 0.00677 -0.00481
F13 0.03579 0.01895 0.05092
F14 -0.00785 -0.00186 0.01601
F15 0.00277 0.00453 -0.00677
F16 0.00018 -0.00647 -0.00728
F17 0.00446 -0.00209 0.01302
F18 -0.00450 -0.00314 -0.00384
F19 -0.00984 0.02041 0.05209
F20 -0.00167 -0.00059 -0.01719
F21 -0.00009 0.00007 -0.00647
F22 -0.01425 0.01079 0.02782
F23 0.00487 0.00153 -0.00761
F24 0.00176 -0.00380 -0.00528
F25 -0.00349 0.01184 -0.00460
F26 -0.00433 0.00358 -0.00773
F27 0.00223 0.01435 0.00457
F28 0.00508 0.00209 -0.00914
F29 0.00000 -0.00111 -0.00393
F30 0.00064 -0.01139 -0.00382
F31 0.00377 0.00045 -0.00487
F32 0.01167 0.01193 0.02304
V1 -0.00098 0.00752 0.03925
V2 0.01224 0.00729 0.07633
V3 0.00000 0.00082 0.03331
Dy1 -0.00138 -0.02048 0.01293
Dy2 -0.00649 -0.01533 -0.00544
Dy3 -0.03691 -0.05743 -0.29772
Pb1 -0.00347 0.01738 -0.05534
Pb2 -0.00100 0.00291 0.05128

Dy3 moved by -0.00248 -0.00320 -0.01444; energy -82514.738841
F1 0.00359 -0.00321 0.00733
F2 0.01923 0.01284 -0.04052
F3 0.00476 -0.00096 0.01217
F4 -0.00369 -0.00082 -0.00632
F5 0.00423 -0.00018 -0.00913
F6 0.00285 0.01362 0.01511
F7 0.00591 -0.00212 0.01083
F8 -0.00303 0.00823 0.00536
F9 -0.00346 0.00609 -0.01652
F10 -0.04885 -0.01659 -0.03104
F11 -0.00406 -0.00095 0.00425
F12 0.00459 -0.00685 0.00538
F13 -0.03162 -0.01678 -0.04346
F14 0.00864 0.00127 -0.01766
F15 -0.00384 -0.00516 0.00723
F16 0.00112 0.00665 0.00675
F17 -0.00525 0.00197 -0.01427
F18 0.00413 0.00291 0.00471
F19 0.01332 -0.02153 -0.05776
F20 0.00160 0.00025 0.01841
F21 -0.00026 -0.00008 0.00636
F22 0.01329 -0.00978 -0.02820
F23 -0.00374 -0.00100 0.00620
F24 -0.00094 0.00404 0.00530
F25 0.00346 -0.01202 0.00398
F26 0.00412 -0.00352 0.00750
F27 -0.00280 -0.01338 -0.00656
F28 -0.00519 -0.00257 0.00986
F29 -0.00080 0.00131 0.00439
F30 -0.00013 0.01185 0.00308
F31 -0.00379 -0.00108 0.00446
F32 -0.01246 -0.01264 -0.02353
V1 -0.00063 -0.00762 -0.03575
V2 -0.01107 -0.00599 -0.08002
V3 0.00168 -0.00081 -0.03576
Dy1 0.00090 0.01972 -0.01522
Dy2 0.00776 0.01486 0.00961
Dy3 0.03717 0.05845 0.29757
Pb1 0.00302 -0.01531 0.05527
Pb2 0.00025 -0.00304 -0.04936

Pb1 moved by 0.01500 0.00001 0.00000; energy -82514.738604
F1 0.00052 -0.00054 -0.00025
F2 -0.00488 0.00292 -0.00026
F3 0.00024 -0.00001 0.00068
F4 0.01991 0.00682 0.03522
F5 0.08465 0.00635 -0.06880
F6 0.00022 -0.00008 -0.00035
F7 0.00182 0.00044 0.00220
F8 -0.00091 -0.00198 0.00146
F9 0.00853 -0.01616 -0.00013
F10 0.00019 -0.00096 -0.00013
F11 -0.00106 0.00012 0.00039
F12 0.00024 -0.00176 -0.00030
F13 -0.00103 -0.00170 0.00417
F14 0.09732 0.02720 -0.03984
F15 -0.00065 -0.00070 0.00042
F16 0.00070 0.00027 -0.00003
F17 0.01056 -0.00546 0.02010
F18 0.00175 0.00014 0.00021
F19 0.00105 -0.00089 -0.00250
F20 0.00016 -0.00029 0.00129
F21 -0.00018 -0.00007 0.00098
F22 0.03265 -0.06049 0.02171
F23 -0.00054 -0.00034 -0.00009
F24 0.00048 0.00008 0.00005
F25 -0.00103 0.00075 -0.00224
F26 0.00005 -0.00011 0.00012
F27 -0.00166 0.00564 0.00418
F28 -0.00092 -0.00099 0.00111
F29 -0.00037 0.00014 0.00045
F30 -0.00085 -0.00216 0.00271
F31 -0.00010 -0.00037 -0.00008
F32 0.00540 0.00451 0.00157
V1 -0.00116 0.00012 0.00101
V2 -0.00265 0.00428 -0.00710
V3 0.00018 0.00029 -0.00224
Dy1 0.03015 -0.00643 -0.00686
Dy2 0.03606 -0.01042 -0.00524
Dy3 0.03061 -0.00968 -0.00575
Pb1 -0.33813 0.05886 0.04189
Pb2 -0.00735 0.00277 0.00028

Pb1 moved by -0.01500 -0.00001 0.00000; energy -82514.738628
F1 -0.00077 0.00026 -0.00077
F2 0.00507 -0.00329 0.00095
F3 -0.00019 0.00002 -0.00014
F4 -0.01921 -0.00578 -0.03276
F5 -0.09063 -0.00612 0.07580
F6 -0.00052 -0.00045 -0.00040
F7 -0.00120 -0.00060 -0.00070
F8 0.00041 0.00222 -0.00122
F9 -0.00840 0.01380 0.00034
F10 -0.00137 0.00126 -0.00091
F11 -0.00085 0.00022 0.00008
F12 0.00005 0.00160 0.00091
F13 0.00156 0.00224 -0.00287
F14 -0.08718 -0.02575 0.03324
F15 -0.00044 0.00001 0.00010
F16 0.00060 -0.00006 -0.00046
F17 -0.01089 0.00510 -0.02099
F18 -0.00212 -0.00035 0.00069
F19 0.00006 0.00124 0.00125
F20 -0.00026 -0.00005 -0.00009
F21 -0.00022 0.00006 -0.00103
F22 -0.03273 0.05851 -0.02160
F23 0.00164 0.00085 -0.00127
F24 0.00032 0.00020 -0.00001
F25 0.00099 -0.00084 0.00166
F26 -0.00023 0.00013 -0.00030
F27 0.00150 -0.00501 -0.00521
F28 0.00083 0.00050 -0.00042
F29 -0.00043 0.00003 0.00001
F30 0.00127 0.00253 -0.00340
F31 0.00006 -0.00027 -0.00031
F32 -0.00751 -0.00672 -0.00273
V1 -0.00046 -0.00015 0.00239
V2 0.00363 -0.00310 0.00263
V3 0.00151 -0.00031 -0.00020
Dy1 -0.03067 0.00592 0.00515
Dy2 -0.03459 0.00990 0.00850
Dy3 -0.02934 0.01010 0.00685
Pb1 0.33410 -0.05483 -0.04452
Pb2 0.00663 -0.00294 0.00180

Pb1 moved by 0.00285 0.01473 0.00000; energy -82514.738232
F1 -0.00081 0.00062 -0.00063
F2 0.00140 -0.01288 -0.00122
F3 -0.00023 0.00012 -0.00047
F4 0.01152 0.01988 0.02618
F5 0.01179 0.01563 -0.00639
F6 -0.00021 -0.00048 0.00017
F7 -0.00066 0.00106 -0.00228
F8 -0.00090 0.00165 0.00069
F9 -0.00527 0.13740 0.00854
F10 -0.00328 -0.01043 0.00010
F11 -0.00057 0.00050 -0.00015
F12 0.00315 -0.00724 -0.00132
F13 0.00036 -0.00855 0.00913
F14 0.03829 0.02619 -0.01396
F15 -0.00369 -0.00556 0.00042
F16 0.00063 0.00021 -0.00016
F17 0.00145 0.02086 -0.01787
F18 -0.00471 -0.00339 0.00435
F19 0.00045 -0.00818 0.00113
F20 -0.00023 -0.00114 0.00313
F21 -0.00023 -0.00117 -0.00101
F22 -0.04365 0.10810 -0.03702
F23 0.00041 0.00039 -0.00014
F24 0.00017 0.00112 0.00019
F25 -0.00042 -0.00035 -0.00330
F26 0.00002 -0.00003 0.00016
F27 0.00051 -0.00349 -0.01081
F28 0.00083 -0.00024 -0.00170
F29 -0.00031 -0.00033 -0.00003
F30 0.00017 -0.00096 0.00200
F31 -0.00019 -0.00034 -0.00005
F32 0.00091 0.02031 -0.00164
V1 -0.00035 -0.00060 0.00049
V2 0.00557 0.01511 -0.01814
V3 0.00076 -0.00163 0.00231
Dy1 0.00925 0.00148 0.01875
Dy2 0.00714 -0.02975 0.00820
Dy3 -0.02201 0.10191 -0.00211
Pb1 -0.00893 -0.39425 0.03179
Pb2 0.00186 0.01850 0.00270

Pb1 moved by -0.00285 -0.01473 0.00000; energy -82514.738219
F1 0.00052 -0.00088 -0.00044
F2 -0.00118 0.01270 0.00179
F3 0.00028 -0.00011 0.00102
F4 -0.01077 -0.01955 -0.02475
F5 -0.01131 -0.01541 0.00635
F6 -0.00009 -0.00001 -0.00089
F7 0.00131 -0.00121 0.00383
F8 0.00044 -0.00153 -0.00043
F9 0.00264 -0.12517 -0.00797
F10 0.00201 0.01073 -0.00095
F11 -0.00134 -0.00016 0.00063
F12 -0.00287 0.00708 0.00188
F13 0.00023 0.00905 -0.00806
F14 -0.03681 -0.02745 0.01194
F15 0.00263 0.00491 0.00007
F16 0.00067 0.00000 -0.00033
F17 -0.00226 -0.02150 0.01727
F18 0.00438 0.00317 -0.00352
F19 0.00064 0.00847 -0.00224
F20 0.00014 0.00079 -0.00197
F21 -0.00016 0.00116 0.00096
F22 0.04852 -0.11543 0.03901
F23 0.00072 0.00014 -0.00128
F24 0.00063 -0.00085 -0.00015
F25 0.00045 0.00015 0.00273
F26 -0.00020 0.00006 -0.00035
F27 -0.00082 0.00389 0.00983
F28 -0.00094 -0.00025 0.00242
F29 -0.00049 0.00051 0.00049
F30 0.00023 0.00149 -0.00273
F31 0.00015 -0.00030 -0.00034
F32 -0.00393 -0.02355 -0.00005
V1 -0.00127 0.00051 0.00296
V2 -0.00471 -0.01379 0.01395
V3 0.00092 0.00162 -0.00479
Dy1 -0.00965 -0.00249 -0.02078
Dy2 -0.00591 0.02955 -0.00413
Dy3 0.02314 -0.10111 0.00314
Pb1 0.00658 0.39356 -0.03317
Pb2 -0.00250 -0.01869 -0.00091

Pb1 moved by 0.00248 0.00320 0.01444; energy -82514.738002
F1 -0.00753 0.00557 -0.01663
F2 -0.00512 -0.01628 0.01930
F3 -0.00483 0.00096 -0.01190
F4 0.03950 0.02122 0.10181
F5 -0.07317 0.00669 0.07625
F6 -0.00153 -0.00424 -0.00822
F7 -0.00714 0.00293 -0.01789
F8 -0.00283 0.00617 -0.00178
F9 0.00131 0.02858 0.02093
F10 0.00379 -0.00093 0.01083
F11 0.00263 0.00196 -0.00432
F12 0.00284 -0.00579 -0.00190
F13 0.00423 0.00215 0.01782
F14 -0.03358 -0.00130 0.03826
F15 -0.00156 -0.00371 -0.00090
F16 0.00014 -0.00616 -0.00763
F17 0.01308 -0.02389 0.10685
F18 0.00509 0.00476 -0.00185
F19 -0.00119 0.00017 0.00586
F20 -0.00078 -0.00037 -0.00723
F21 0.00131 0.00004 -0.00543
F22 0.00846 -0.01422 0.02123
F23 0.00694 0.00328 -0.01253
F24 0.00103 -0.00099 -0.00467
F25 0.00226 -0.00766 -0.00609
F26 -0.00447 0.00471 -0.00763
F27 0.00096 -0.01431 -0.00136
F28 0.00591 0.00169 -0.01227
F29 0.00026 -0.00334 -0.00454
F30 -0.00358 0.01018 -0.00351
F31 0.00398 0.00145 -0.00478
F32 0.00258 -0.00066 0.02942
V1 -0.00137 -0.00363 0.04217
V2 -0.00570 -0.00695 0.00296
V3 0.00113 -0.00093 0.03995
Dy1 0.01657 0.02958 0.03654
Dy2 0.02429 0.00537 0.04491
Dy3 0.00615 0.02670 -0.05844
Pb1 -0.00094 -0.05601 -0.42173
Pb2 0.00088 0.00726 0.00816

Pb1 moved by -0.00248 -0.00320 -0.01444; energy -82514.737996
F1 0.00726 -0.00586 0.01565
F2 0.00526 0.01592 -0.01842
F3 0.00488 -0.00095 0.01245
F4 -0.03387 -0.01800 -0.09180
F5 0.06948 -0.00680 -0.07399
F6 0.00122 0.00367 0.00745
F7 0.00778 -0.00309 0.01929
F8 0.00231 -0.00589 0.00205
F9 -0.00158 -0.03034 -0.02119
F10 -0.00501 0.00128 -0.01195
F11 -0.00454 -0.00162 0.00480
F12 -0.00252 0.00554 0.00250
F13 -0.00365 -0.00166 -0.01627
F14 0.03447 0.00079 -0.03954
F15 0.00047 0.00299 0.00145
F16 0.00115 0.00633 0.00710
F17 -0.01638 0.02629 -0.11778
F18 -0.00536 -0.00488 0.00273
F19 0.00231 0.00014 -0.00718
F20 0.00069 0.00003 0.00847
F21 -0.00170 -0.00004 0.00533
F22 -0.00911 0.01534 -0.02218
F23 -0.00582 -0.00277 0.01116
F24 -0.00022 0.00127 0.00470
F25 -0.00227 0.00761 0.00551
F26 0.00427 -0.00467 0.00742
F27 -0.00129 0.01497 0.00020
F28 -0.00600 -0.00218 0.01293
F29 -0.00106 0.00351 0.00500
F30 0.00403 -0.00981 0.00274
F31 -0.00400 -0.00210 0.00437
F32 -0.00472 -0.00151 -0.03061
V1 -0.00025 0.00366 -0.03873
V2 0.00649 0.00811 -0.00773
V3 0.00057 0.00091 -0.04227
Dy1 -0.01676 -0.02994 -0.03844
Dy2 -0.02338 -0.00578 -0.04119
Dy3 -0.00489 -0.02602 0.05962
Pb1 0.00329 0.05316 0.42224
Pb2 -0.00154 -0.00753 -0.00587

Pb2 moved by 0.01500 0.00001 0.00000; energy -82514.738545
F1 0.00637 -0.00586 0.00623
F2 -0.00143 -0.00063 -0.00084
F3 -0.00080 0.00012 -0.00127
F4 0.00022 -0.00014 -0.00031
F5 -0.00055 0.00012 0.00071
F6 0.02482 0.00331 0.00825
F7 0.00002 -0.00007 0.00037
F8 -0.00030 0.00020 0.00003
F9 0.00113 -0.00311 0.00312
F10 0.00587 -0.00577 0.01317
F11 -0.00252 -0.00040 0.00118
F12 0.00028 -0.00025 0.00012
F13 0.00067 0.00011 0.00061
F14 0.00194 -0.00063 -0.00397
F15 -0.00061 -0.00046 0.00002
F16 0.00107 -0.00579 -0.00297
F17 -0.00150 -0.00149 0.00013
F18 0.00004 0.00001 0.00026
F19 0.08038 0.02041 -0.02836
F20 -0.00013 -0.00019 -0.00016
F21 0.10108 0.03806 -0.13183
F22 -0.00053 0.00045 -0.00266
F23 -0.00445 0.00048 0.00198
F24 0.00026 0.00038 -0.00016
F25 0.03845 -0.05444 0.02278
F26 -0.00182 -0.00052 -0.00325
F27 -0.00074 -0.00027 -0.00088
F28 0.00001 -0.00032 -0.00002
F29 -0.00038 -0.00056 -0.00005
F30 0.03443 -0.04927 -0.00084
F31 0.00434 -0.00056 -0.00256
F32 -0.00128 0.00399 0.00327
V1 -0.00520 0.03142 0.01869
V2 0.00032 0.00056 -0.00085
V3 0.00396 0.00104 -0.00052
Dy1 0.00011 -0.00052 0.00059
Dy2 0.03140 -0.02280 -0.00931
Dy3 0.03597 -0.00675 -0.00441
Pb1 -0.00716 0.00457 0.00171
Pb2 -0.34375 0.05567 0.11201

Pb2 moved by -0.01500 -0.00001 0.00000; energy -82514.738515
F1 -0.00665 0.00557 -0.00726
F2 0.00169 0.00040 0.00157
F3 0.00085 -0.00011 0.00184
F4 0.00020 0.00065 0.00096
F5 0.00033 -0.00024 -0.00017
F6 -0.02574 -0.00503 -0.01016
F7 0.00061 -0.00008 0.00112
F8 -0.00020 0.00001 0.00023
F9 -0.00130 0.00156 -0.00295
F10 -0.00751 0.00626 -0.01482
F11 0.00061 0.00074 -0.00069
F12 0.00002 0.00007 0.00048
F13 -0.00014 0.00036 0.00070
F14 -0.00128 0.00000 0.00251
F15 -0.00048 -0.00023 0.00051
F16 0.00021 0.00595 0.00244
F17 0.00078 0.00132 -0.00112
F18 -0.00039 -0.00022 0.00064
F19 -0.08883 -0.02170 0.03211
F20 0.00004 -0.00016 0.00135
F21 -0.09899 -0.03610 0.12534
F22 0.00032 -0.00010 0.00224
F23 0.00557 0.00006 -0.00337
F24 0.00054 -0.00009 0.00020
F25 -0.03959 0.05752 -0.02412
F26 0.00161 0.00058 0.00303
F27 0.00135 0.00172 0.00030
F28 -0.00011 -0.00017 0.00071
F29 -0.00042 0.00072 0.00050
F30 -0.03353 0.04684 0.00022
F31 -0.00437 -0.00006 0.00218
F32 0.00050 -0.00477 -0.00365
V1 0.00360 -0.03150 -0.01523
V2 0.00060 0.00067 -0.00365
V3 -0.00228 -0.00105 -0.00194
Dy1 -0.00052 -0.00007 -0.00258
Dy2 -0.03014 0.02262 0.01305
Dy3 -0.03502 0.00744 0.00596
Pb1 0.00682 -0.00260 -0.00161
Pb2 0.35126 -0.05671 -0.10684

Pb2 moved by 0.00285 0.01473 0.00000; energy -82514.738654
F1 0.00569 -0.01834 0.00863
F2 0.00039 0.00033 -0.00017
F3 0.00095 0.00009 0.00316
F4 -0.00012 -0.00060 -0.00025
F5 0.00045 -0.00157 -0.00117
F6 0.02280 0.00779 0.00570
F7 0.00016 -0.00012 0.00051
F8 -0.00038 0.00040 -0.00025
F9 -0.00073 -0.00139 0.00224
F10 -0.00156 0.01800 -0.01984
F11 -0.00122 0.00026 0.00065
F12 0.00020 -0.00015 -0.00004
F13 0.00001 0.00058 -0.00158
F14 -0.00012 -0.00864 -0.00053
F15 -0.00042 -0.00033 -0.00022
F16 0.00023 -0.01125 -0.00625
F17 -0.00129 -0.01142 0.00192
F18 0.00023 0.00018 -0.00008
F19 0.03373 0.02529 -0.01270
F20 -0.00025 -0.00015 -0.00162
F21 0.05563 0.03273 -0.07173
F22 -0.00038 0.00012 -0.00377
F23 -0.00514 -0.01253 0.00448
F24 0.00011 0.00129 0.00001
F25 -0.04502 0.07827 -0.03431
F26 -0.00277 -0.00209 -0.00573
F27 -0.00690 0.00911 -0.00367
F28 -0.00011 -0.00046 -0.00010
F29 0.00002 -0.00172 -0.00020
F30 -0.04799 0.07730 0.00027
F31 0.00152 -0.00404 -0.00363
F32 -0.00160 -0.00542 -0.00925
V1 0.00390 0.06352 0.03203
V2 0.00044 -0.00018 0.00299
V3 0.00049 0.00078 -0.00417
Dy1 -0.00022 0.00056 0.00079
Dy2 -0.00877 0.10457 -0.00343
Dy3 0.00778 -0.02587 0.00786
Pb1 0.00126 0.01974 0.00357
Pb2 -0.01102 -0.33454 0.10988

Pb2 moved by -0.00285 -0.01473 0.00000; energy -82514.738648
F1 -0.00592 0.01793 -0.00941
F2 -0.00015 -0.00061 0.00095
F3 -0.00091 -0.00006 -0.00263
F4 0.00054 0.00110 0.00088
F5 -0.00068 0.00144 0.00169
F6 -0.02492 -0.01024 -0.00876
F7 0.00046 -0.00003 0.00097
F8 -0.00012 -0.00017 0.00051
F9 0.00060 -0.00032 -0.00202
F10 0.00048 -0.01720 0.01816
F11 -0.00067 0.00009 -0.00019
F12 0.00010 -0.00002 0.00064
F13 0.00054 -0.00009 0.00294
F14 0.00080 0.00804 -0.00106
F15 -0.00067 -0.00037 0.00075
F16 0.00106 0.01140 0.00577
F17 0.00063 0.01125 -0.00309
F18 -0.00057 -0.00040 0.00098
F19 -0.03330 -0.02437 0.01181
F20 0.00016 -0.00019 0.00282
F21 -0.05532 -0.03378 0.07053
F22 0.00012 0.00031 0.00334
F23 0.00621 0.01299 -0.00577
F24 0.00070 -0.00101 0.00003
F25 0.04067 -0.07344 0.03200
F26 0.00261 0.00210 0.00557
F27 0.00807 -0.00672 0.00355
F28 0.00002 -0.00003 0.00078
F29 -0.00083 0.00191 0.00066
F30 0.05314 -0.08367 -0.00073
F31 -0.00155 0.00340 0.00328
F32 0.00092 0.00482 0.00881
V1 -0.00569 -0.06337 -0.02903
V2 0.00047 0.00139 -0.00752
V3 0.00117 -0.00083 0.00179
Dy1 -0.00019 -0.00112 -0.00276
Dy2 0.01015 -0.10499 0.00722
Dy3 -0.00662 0.02623 -0.00707
Pb1 -0.00166 -0.01772 -0.00317
Pb2 0.01016 0.33643 -0.10318

Pb2 moved by 0.00248 0.00320 0.01444; energy -82514.738095
F1 0.01105 -0.01080 0.01639
F2 0.00060 0.00682 -0.01584
F3 -0.00600 0.00182 -0.01352
F4 -0.00347 -0.00207 -0.00821
F5 0.00288 -0.00183 -0.00701
F6 0.02816 0.00408 0.02340
F7 -0.00676 0.00254 -0.01305
F8 0.00016 -0.00069 -0.00307
F9 -0.00003 0.00964 -0.00311
F10 0.01086 -0.02627 0.14198
F11 0.00240 0.00170 -0.00383
F12 0.00070 -0.00043 -0.00352
F13 -0.00396 -0.00215 -0.02061
F14 -0.00201 0.00041 0.00517
F15 -0.00032 -0.00033 -0.00391
F16 -0.00007 -0.00962 -0.00531
F17 0.00448 -0.00116 0.01209
F18 0.00044 0.00018 -0.00260
F19 -0.03683 -0.00107 0.04006
F20 -0.00117 -0.00060 -0.01194
F21 -0.10007 -0.03498 0.14384
F22 0.00189 -0.00755 -0.00586
F23 -0.01172 -0.00953 0.01161
F24 0.00140 -0.00260 -0.00479
F25 0.00940 -0.01537 0.02431
F26 -0.00287 -0.00170 -0.00594
F27 -0.00381 -0.00641 0.02701
F28 0.00623 0.00226 -0.01122
F29 -0.00020 -0.00063 -0.00364
F30 -0.00405 0.00912 0.01783
F31 0.00043 -0.00504 -0.00393
F32 -0.00045 -0.01311 -0.00100
V1 0.00784 0.06384 0.02878
V2 0.00128 0.00202 0.03361
V3 0.00154 -0.00254 0.03706
Dy1 0.00211 -0.00353 0.03065
Dy2 0.00731 0.02144 -0.05747
Dy3 0.02782 0.00730 0.04525
Pb1 -0.00146 0.00748 0.00761
Pb2 0.05627 0.01942 -0.43725

Pb2 moved by -0.00248 -0.00320 -0.01444; energy -82514.738099
F1 -0.01140 0.01061 -0.01752
F2 -0.00037 -0.00707 0.01658
F3 0.00611 -0.00184 0.01419
F4 0.00390 0.00258 0.00889
F5 -0.00312 0.00171 0.00760
F6 -0.03127 -0.00782 -0.02696
F7 0.00741 -0.00271 0.01457
F8 -0.00066 0.00091 0.00334
F9 -0.00010 -0.01116 0.00336
F10 -0.00965 0.02405 -0.13117
F11 -0.00433 -0.00137 0.00433
F12 -0.00040 0.00025 0.00412
F13 0.00450 0.00262 0.02190
F14 0.00265 -0.00103 -0.00655
F15 -0.00078 -0.00037 0.00444
F16 0.00135 0.00977 0.00475
F17 -0.00516 0.00092 -0.01298
F18 -0.00078 -0.00039 0.00350
F19 0.03754 0.00122 -0.04143
F20 0.00109 0.00025 0.01317
F21 0.10530 0.03754 -0.14822
F22 -0.00212 0.00782 0.00544
F23 0.01292 0.01011 -0.01308
F24 -0.00059 0.00289 0.00484
F25 -0.00903 0.01486 -0.02434
F26 0.00265 0.00181 0.00569
F27 0.00452 0.00804 -0.02728
F28 -0.00633 -0.00276 0.01192
F29 -0.00060 0.00078 0.00410
F30 0.00408 -0.00809 -0.01833
F31 -0.00034 0.00452 0.00351
F32 -0.00021 0.01227 0.00073
V1 -0.00965 -0.06437 -0.02520
V2 -0.00037 -0.00080 -0.03814
V3 0.00011 0.00258 -0.03964
Dy1 -0.00253 0.00294 -0.03269
Dy2 -0.00605 -0.02188 0.06112
Dy3 -0.02630 -0.00671 -0.04408
Pb1 0.00110 -0.00538 -0.00770
Pb2 -0.06306 -0.01724 0.43326
```

The force constants are Φ(iα, jβ) = −ΔF(jβ)/Δu(iα), with the forces at rest taken off. In the first cell the force on F1 changes by -0.12367 eV/Å along its shift, so its spring that way is 0.12367/0.015 = 8.245 eV/Å² from this one sense. The two senses are averaged, and symmetry supplies the other atoms.

An exact Φ is symmetric, and each row sums to zero over the atoms, since moving the whole crystal costs nothing. The raw one is asymmetric by 0.0011 eV/Å² in root mean square and 0.031 at most, and its sums miss zero by up to 0.0045. Both faults were taken out. That repair, weighted by the masses and applied to a mode's eigenvector, measures the mode's noise, which is taken as no less than the root-mean-square asymmetry divided by the mode's mean mass, weighted by the squared displacements. For the lowest mode its size is 3.68e-05 eV/Å²/amu, which is worth 521.47 × √3.68e-05 = 3.2 cm⁻¹. A mode whose frequency is under its own noise can't be told from zero.

Each site's own block of Φ gives the springs that hold it when all other atoms stand still, and the frequencies at which it would rattle alone:

| Site | Atoms | Principal springs (eV/Å²) | Lone frequencies (cm⁻¹) |
| --- | --- | --- | --- |
| F1 | 1 | 3.48 5.22 16.34 | 223 273 484 |
| F2 | 1 | 3.09 3.93 15.13 | 210 237 465 |
| F3 | 1 | 2.69 3.72 30.01 | 196 231 655 |
| F4 | 1 | 2.97 3.88 14.88 | 206 236 461 |
| F5 | 1 | 2.76 4.24 15.79 | 199 246 475 |
| F6 | 1 | 3.20 5.31 15.39 | 214 276 469 |
| F7 | 1 | 4.05 4.96 13.34 | 241 266 437 |
| F8 | 1 | 3.40 4.61 23.82 | 221 257 584 |
| F9 | 1 | 2.93 3.84 16.55 | 205 234 487 |
| F10 | 1 | 2.73 8.73 14.70 | 198 353 459 |
| F11 | 1 | 2.95 3.59 29.88 | 205 227 654 |
| F12 | 1 | 3.65 5.06 18.50 | 229 269 515 |
| F13 | 1 | 3.53 4.71 19.69 | 225 260 531 |
| F14 | 1 | 3.67 5.29 13.05 | 229 275 432 |
| F15 | 1 | 4.04 4.94 16.13 | 241 266 481 |
| F16 | 1 | 2.93 3.43 31.54 | 205 221 672 |
| F17 | 1 | 2.31 7.79 12.61 | 182 334 425 |
| F18 | 1 | 3.33 4.56 30.50 | 218 255 661 |
| F19 | 1 | 3.78 5.81 13.02 | 233 288 432 |
| F20 | 1 | 2.79 3.91 32.51 | 200 237 682 |
| F21 | 1 | 1.25 1.74 19.98 | 134 158 535 |
| F22 | 1 | 2.41 4.52 16.65 | 186 254 488 |
| F23 | 1 | 3.87 5.19 19.14 | 235 272 523 |
| F24 | 1 | 3.58 4.74 27.57 | 227 261 628 |
| F25 | 1 | 1.83 4.59 16.35 | 162 256 484 |
| F26 | 1 | 3.20 3.72 32.30 | 214 231 680 |
| F27 | 1 | 3.17 4.43 10.41 | 213 252 386 |
| F28 | 1 | 4.62 5.02 14.81 | 257 268 460 |
| F29 | 1 | 2.94 3.59 27.28 | 205 227 625 |
| F30 | 1 | 2.69 3.57 17.21 | 196 226 496 |
| F31 | 1 | 3.03 3.31 30.50 | 208 218 661 |
| F32 | 1 | 3.52 4.71 8.72 | 224 260 353 |
| V1 | 1 | 41.42 42.54 45.56 | 470 477 493 |
| V2 | 1 | 37.43 42.03 48.06 | 447 474 507 |
| V3 | 1 | 36.82 41.17 51.97 | 443 469 527 |
| Dy1 | 1 | 11.63 12.84 21.55 | 140 147 190 |
| Dy2 | 1 | 13.62 17.19 18.32 | 151 170 175 |
| Dy3 | 1 | 14.08 15.39 20.53 | 154 160 185 |
| Pb1 | 1 | 19.35 29.52 31.11 | 159 197 202 |
| Pb2 | 1 | 14.74 27.07 37.55 | 139 188 222 |

### The modes

Dividing Φ by the square roots of the two masses gives the dynamical matrix, whose eigenvalues are the squared frequencies. Three are the crystal's rigid translations, which leaves 117 optical modes. The matrix was first split by the point group's representations, so that each mode has a label however close two frequencies lie. By symmetry the optical modes are 117A, allowed in both Raman and infrared spectra.

For the highest mode the eigenvalue is 2.4090 eV/Å²/amu, and 521.47 × √2.4090 = 809.4 cm⁻¹. These are transverse frequencies, without the field of a long polar wave. The number of atoms that take part is the inverse of the sum of the squares of their shares of the kinetic energy.

| Mode | cm⁻¹ | THz | Symmetry | Allowed in | Atoms taking part | Kinetic energy and motion |
| --- | --- | --- | --- | --- | --- | --- |
| 1 | 36.6 | 1.10 | A | Raman and infrared | 11.8 | F 38%, Pb 28%, Dy 24% |
| 2 | 43.1 | 1.29 | A | Raman and infrared | 16.6 | F 62%, Dy 21% |
| 3 | 48.2 | 1.45 | A | Raman and infrared | 14.1 | F 42%, Pb 23%, Dy 22% |
| 4 | 54.6 | 1.64 | A | Raman and infrared | 14.7 | F 84%; turns VF₆ groups |
| 5 | 60.9 | 1.83 | A | Raman and infrared | 13.2 | F 49%, Pb 21%, Dy 18% |
| 6 | 65.2 | 1.96 | A | Raman and infrared | 17.3 | F 65% |
| 7 | 70.1 | 2.10 | A | Raman and infrared | 21.8 | F 72% |
| 8 | 72.3 | 2.17 | A | Raman and infrared | 12.4 | F 74% |
| 9 | 78.3 | 2.35 | A | Raman and infrared | 18.4 | F 64%, Dy 19% |
| 10 | 81.2 | 2.43 | A | Raman and infrared | 11.4 | F 46%, Pb 25%, Dy 17% |
| 11 | 84.1 | 2.52 | A | Raman and infrared | 17.8 | F 57%, Dy 19% |
| 12 | 88.1 | 2.64 | A | Raman and infrared | 20.7 | F 56%, Dy 18%, Pb 17% |
| 13 | 91.3 | 2.74 | A | Raman and infrared | 15.0 | F 79% |
| 14 | 92.6 | 2.78 | A | Raman and infrared | 26.5 | F 68%, Dy 16% |
| 15 | 96.2 | 2.88 | A | Raman and infrared | 18.7 | F 64%, Pb 18% |
| 16 | 97.7 | 2.93 | A | Raman and infrared | 19.8 | F 81% |
| 17 | 101.3 | 3.04 | A | Raman and infrared | 23.1 | F 72%, Dy 20% |
| 18 | 103.1 | 3.09 | A | Raman and infrared | 13.5 | F 80% |
| 19 | 106.1 | 3.18 | A | Raman and infrared | 16.6 | F 81%; turns VF₆ groups |
| 20 | 107.1 | 3.21 | A | Raman and infrared | 21.6 | F 80% |
| 21 | 111.0 | 3.33 | A | Raman and infrared | 14.6 | F 49%, Dy 25%, Pb 20% |
| 22 | 115.2 | 3.45 | A | Raman and infrared | 23.4 | F 68%, Dy 19% |
| 23 | 120.3 | 3.61 | A | Raman and infrared | 12.3 | F 62%, Dy 33% |
| 24 | 121.9 | 3.65 | A | Raman and infrared | 22.2 | F 72% |
| 25 | 127.5 | 3.82 | A | Raman and infrared | 14.7 | F 70%, Dy 19% |
| 26 | 129.3 | 3.88 | A | Raman and infrared | 22.8 | F 77% |
| 27 | 131.4 | 3.94 | A | Raman and infrared | 20.4 | F 77% |
| 28 | 134.4 | 4.03 | A | Raman and infrared | 19.3 | F 71%, Dy 19% |
| 29 | 135.9 | 4.07 | A | Raman and infrared | 16.7 | F 62%, Dy 29% |
| 30 | 144.9 | 4.34 | A | Raman and infrared | 16.2 | F 70%, Dy 20% |
| 31 | 146.2 | 4.38 | A | Raman and infrared | 17.7 | F 77%, Dy 19% |
| 32 | 148.7 | 4.46 | A | Raman and infrared | 18.6 | F 78% |
| 33 | 151.5 | 4.54 | A | Raman and infrared | 18.4 | F 84% |
| 34 | 153.0 | 4.59 | A | Raman and infrared | 20.6 | F 85% |
| 35 | 162.0 | 4.86 | A | Raman and infrared | 15.5 | F 77%, Dy 18% |
| 36 | 168.0 | 5.04 | A | Raman and infrared | 17.1 | F 68%, Dy 20% |
| 37 | 171.6 | 5.15 | A | Raman and infrared | 13.8 | F 83% |
| 38 | 173.5 | 5.20 | A | Raman and infrared | 14.4 | F 90%; bends VF₆ groups |
| 39 | 175.7 | 5.27 | A | Raman and infrared | 15.3 | F 78% |
| 40 | 179.9 | 5.39 | A | Raman and infrared | 21.1 | F 84% |
| 41 | 187.1 | 5.61 | A | Raman and infrared | 23.9 | F 87% |
| 42 | 188.5 | 5.65 | A | Raman and infrared | 24.8 | F 74% |
| 43 | 199.3 | 5.97 | A | Raman and infrared | 18.8 | F 82% |
| 44 | 201.0 | 6.03 | A | Raman and infrared | 7.6 | F 81% |
| 45 | 203.7 | 6.11 | A | Raman and infrared | 24.4 | F 87% |
| 46 | 209.2 | 6.27 | A | Raman and infrared | 18.1 | F 90% |
| 47 | 213.8 | 6.41 | A | Raman and infrared | 19.2 | F 86% |
| 48 | 215.8 | 6.47 | A | Raman and infrared | 20.9 | F 85% |
| 49 | 218.3 | 6.55 | A | Raman and infrared | 25.8 | F 88% |
| 50 | 220.9 | 6.62 | A | Raman and infrared | 12.3 | F 96% |
| 51 | 225.1 | 6.75 | A | Raman and infrared | 16.8 | F 84%; bends VF₆ groups |
| 52 | 228.8 | 6.86 | A | Raman and infrared | 21.1 | F 91% |
| 53 | 233.9 | 7.01 | A | Raman and infrared | 17.4 | F 88% |
| 54 | 237.2 | 7.11 | A | Raman and infrared | 12.5 | F 90% |
| 55 | 243.6 | 7.30 | A | Raman and infrared | 16.0 | F 92% |
| 56 | 246.3 | 7.38 | A | Raman and infrared | 17.9 | F 77% |
| 57 | 254.7 | 7.64 | A | Raman and infrared | 11.5 | F 93% |
| 58 | 258.8 | 7.76 | A | Raman and infrared | 7.2 | F 93% |
| 59 | 260.3 | 7.80 | A | Raman and infrared | 13.0 | F 81% |
| 60 | 266.4 | 7.99 | A | Raman and infrared | 16.9 | F 83% |
| 61 | 275.9 | 8.27 | A | Raman and infrared | 10.3 | F 71%, V 22% |
| 62 | 279.8 | 8.39 | A | Raman and infrared | 10.1 | F 91% |
| 63 | 285.4 | 8.56 | A | Raman and infrared | 12.6 | F 89% |
| 64 | 291.3 | 8.73 | A | Raman and infrared | 14.3 | F 81% |
| 65 | 296.0 | 8.87 | A | Raman and infrared | 13.7 | F 94% |
| 66 | 298.5 | 8.95 | A | Raman and infrared | 18.7 | F 80%, V 15% |
| 67 | 301.5 | 9.04 | A | Raman and infrared | 17.9 | F 76%, V 21%; bends VF₆ groups |
| 68 | 304.2 | 9.12 | A | Raman and infrared | 10.5 | F 79%, V 19%; bends VF₆ groups |
| 69 | 305.2 | 9.15 | A | Raman and infrared | 12.2 | F 80%, V 19%; bends VF₆ groups |
| 70 | 309.3 | 9.27 | A | Raman and infrared | 12.0 | F 95%; bends VF₆ groups |
| 71 | 314.1 | 9.42 | A | Raman and infrared | 17.8 | F 78%, V 20%; bends VF₆ groups |
| 72 | 317.6 | 9.52 | A | Raman and infrared | 11.8 | F 91%; bends VF₆ groups |
| 73 | 319.6 | 9.58 | A | Raman and infrared | 14.3 | F 84%, V 15%; bends VF₆ groups |
| 74 | 323.1 | 9.68 | A | Raman and infrared | 14.6 | F 93% |
| 75 | 323.1 | 9.69 | A | Raman and infrared | 11.5 | F 81%, V 16%; bends VF₆ groups |
| 76 | 328.8 | 9.86 | A | Raman and infrared | 14.1 | F 92%; bends VF₆ groups |
| 77 | 333.0 | 9.98 | A | Raman and infrared | 16.0 | F 80%, V 17%; bends VF₆ groups |
| 78 | 333.8 | 10.01 | A | Raman and infrared | 9.6 | F 90%; bends VF₆ groups |
| 79 | 341.2 | 10.23 | A | Raman and infrared | 11.4 | F 87%; bends VF₆ groups |
| 80 | 343.8 | 10.31 | A | Raman and infrared | 11.1 | F 88%; bends VF₆ groups |
| 81 | 347.9 | 10.43 | A | Raman and infrared | 9.7 | F 92%; bends VF₆ groups |
| 82 | 350.6 | 10.51 | A | Raman and infrared | 15.9 | F 88%; bends VF₆ groups |
| 83 | 351.6 | 10.54 | A | Raman and infrared | 11.9 | F 89% |
| 84 | 353.3 | 10.59 | A | Raman and infrared | 7.3 | F 95%; bends VF₆ groups |
| 85 | 357.6 | 10.72 | A | Raman and infrared | 16.1 | F 86%; bends VF₆ groups |
| 86 | 373.6 | 11.20 | A | Raman and infrared | 5.8 | F 98% |
| 87 | 388.3 | 11.64 | A | Raman and infrared | 5.8 | F 98%; stretches Pb–F |
| 88 | 404.8 | 12.13 | A | Raman and infrared | 6.4 | F 98%; stretches Pb–F |
| 89 | 411.4 | 12.33 | A | Raman and infrared | 3.0 | F 99%; stretches V–F out of phase |
| 90 | 421.7 | 12.64 | A | Raman and infrared | 9.9 | F 99%; stretches Pb–F |
| 91 | 429.2 | 12.87 | A | Raman and infrared | 6.2 | F 98%; stretches Pb–F |
| 92 | 431.1 | 12.92 | A | Raman and infrared | 6.8 | F 97%; stretches Pb–F |
| 93 | 441.5 | 13.24 | A | Raman and infrared | 9.4 | F 96%; stretches Pb–F |
| 94 | 450.5 | 13.51 | A | Raman and infrared | 7.1 | F 99%; stretches Pb–F |
| 95 | 462.3 | 13.86 | A | Raman and infrared | 4.0 | F 96%; stretches V–F out of phase |
| 96 | 469.0 | 14.06 | A | Raman and infrared | 4.1 | F 96%; stretches V–F out of phase |
| 97 | 476.4 | 14.28 | A | Raman and infrared | 6.7 | F 97%; stretches V–F out of phase |
| 98 | 481.4 | 14.43 | A | Raman and infrared | 8.2 | F 94% |
| 99 | 497.5 | 14.92 | A | Raman and infrared | 3.2 | F 92%; stretches Pb–F |
| 100 | 499.4 | 14.97 | A | Raman and infrared | 3.6 | F 94%; stretches Pb–F |
| 101 | 510.6 | 15.31 | A | Raman and infrared | 11.9 | F 94%; stretches Pb–F |
| 102 | 546.1 | 16.37 | A | Raman and infrared | 7.8 | F 93%; stretches Pb–F |
| 103 | 561.0 | 16.82 | A | Raman and infrared | 6.1 | F 97%; stretches Pb–F |
| 104 | 573.0 | 17.18 | A | Raman and infrared | 7.9 | F 97%; stretches Pb–F |
| 105 | 583.9 | 17.50 | A | Raman and infrared | 9.2 | F 95%; stretches Pb–F |
| 106 | 629.9 | 18.88 | A | Raman and infrared | 7.1 | F 83%, V 17%; stretches V–F |
| 107 | 646.8 | 19.39 | A | Raman and infrared | 6.6 | F 85%; stretches V–F |
| 108 | 674.0 | 20.21 | A | Raman and infrared | 2.1 | F 69%, V 30%; stretches V–F out of phase |
| 109 | 683.4 | 20.49 | A | Raman and infrared | 2.9 | F 94%; stretches V–F |
| 110 | 739.4 | 22.17 | A | Raman and infrared | 4.7 | F 68%, V 32%; stretches V–F out of phase |
| 111 | 748.0 | 22.42 | A | Raman and infrared | 7.8 | F 69%, V 31%; stretches V–F out of phase |
| 112 | 754.1 | 22.61 | A | Raman and infrared | 2.7 | F 70%, V 30%; stretches V–F out of phase |
| 113 | 764.4 | 22.92 | A | Raman and infrared | 5.3 | F 73%, V 27%; stretches V–F out of phase |
| 114 | 766.9 | 22.99 | A | Raman and infrared | 3.1 | F 75%, V 25%; stretches V–F out of phase |
| 115 | 779.0 | 23.35 | A | Raman and infrared | 5.6 | F 77%, V 23%; stretches V–F |
| 116 | 792.1 | 23.75 | A | Raman and infrared | 7.6 | F 63%, V 37%; stretches V–F out of phase |
| 117 | 809.4 | 24.26 | A | Raman and infrared | 4.2 | F 69%, V 31%; stretches V–F out of phase |

The eigenvectors of the lowest and highest modes follow, weighted by mass and of unit length, with one partner of any degenerate set:

| Atom | 37 cm⁻¹ (A) | 43 cm⁻¹ (A) | 48 cm⁻¹ (A) | 792 cm⁻¹ (A) | 809 cm⁻¹ (A) |
| --- | --- | --- | --- | --- | --- |
| F1 | 0.011 -0.124 0.041 | -0.043 -0.021 -0.126 | -0.041 -0.027 0.071 | -0.004 -0.011 -0.008 | -0.013 0.016 -0.025 |
| F2 | -0.033 0.086 0.005 | 0.018 0.029 0.064 | -0.032 0.040 -0.001 | -0.001 -0.006 0.008 | -0.007 -0.019 0.024 |
| F3 | -0.046 0.035 0.016 | 0.091 0.125 0.035 | 0.176 -0.168 -0.037 | 0.045 0.007 0.075 | 0.010 -0.004 0.015 |
| F4 | -0.006 0.059 0.011 | 0.020 0.060 -0.067 | 0.033 0.094 -0.026 | 0.006 0.009 0.001 | 0.014 0.009 0.020 |
| F5 | -0.019 0.091 -0.005 | 0.011 -0.015 -0.022 | 0.037 -0.011 0.003 | -0.001 0.006 -0.002 | -0.010 0.009 0.015 |
| F6 | -0.031 -0.126 0.026 | -0.137 -0.054 0.158 | -0.075 -0.032 -0.013 | 0.007 -0.019 -0.013 | -0.001 0.000 -0.009 |
| F7 | -0.029 0.103 0.012 | 0.072 0.005 0.022 | 0.103 -0.046 0.018 | 0.002 0.015 0.014 | 0.016 -0.005 0.031 |
| F8 | -0.043 0.108 -0.009 | 0.010 0.006 -0.028 | 0.065 -0.034 -0.061 | 0.046 -0.054 -0.003 | -0.007 0.011 0.008 |
| F9 | 0.002 0.073 0.038 | -0.039 -0.015 -0.034 | -0.085 0.045 -0.030 | 0.000 -0.002 -0.002 | 0.003 -0.011 0.000 |
| F10 | 0.059 -0.123 -0.042 | 0.065 -0.107 0.016 | -0.103 0.053 0.004 | -0.003 0.000 -0.007 | -0.008 -0.002 -0.014 |
| F11 | -0.039 0.102 0.001 | 0.070 0.134 0.078 | 0.145 -0.085 0.013 | 0.068 0.038 -0.022 | -0.064 -0.032 0.024 |
| F12 | -0.039 0.101 0.019 | 0.108 0.055 0.114 | 0.085 -0.022 0.042 | 0.011 -0.018 0.004 | 0.002 0.000 0.012 |
| F13 | -0.050 0.089 0.006 | 0.084 -0.031 0.035 | 0.056 -0.067 -0.025 | 0.000 -0.003 0.012 | 0.006 0.001 0.056 |
| F14 | -0.015 -0.015 -0.029 | -0.033 -0.040 -0.085 | 0.031 0.089 0.037 | 0.007 -0.001 -0.011 | -0.001 0.001 0.002 |
| F15 | -0.047 0.102 0.009 | 0.087 -0.026 0.027 | 0.074 -0.044 -0.018 | -0.022 -0.019 0.012 | -0.016 -0.008 0.018 |
| F16 | 0.111 -0.125 0.000 | 0.020 0.241 -0.245 | 0.075 -0.120 0.074 | -0.015 -0.338 -0.228 | -0.007 -0.127 -0.090 |
| F17 | -0.011 0.033 0.016 | -0.062 -0.035 -0.059 | 0.031 0.016 -0.026 | -0.007 -0.002 -0.014 | 0.001 0.001 0.002 |
| F18 | -0.047 0.102 0.001 | 0.029 0.058 0.059 | 0.067 -0.026 -0.031 | -0.186 -0.110 0.040 | -0.080 -0.047 0.026 |
| F19 | 0.028 -0.043 0.022 | 0.000 0.021 0.083 | -0.117 0.002 -0.008 | 0.001 0.002 0.000 | 0.008 -0.001 -0.012 |
| F20 | -0.066 0.116 0.003 | -0.018 0.108 0.052 | 0.020 -0.004 -0.023 | 0.013 -0.010 0.146 | 0.076 0.010 0.610 |
| F21 | 0.015 -0.102 -0.017 | -0.042 -0.036 0.027 | -0.084 0.014 0.041 | 0.007 0.011 -0.009 | 0.011 0.001 -0.024 |
| F22 | -0.058 0.035 -0.019 | -0.016 0.010 0.022 | -0.016 0.074 0.031 | 0.000 0.004 -0.009 | -0.004 0.010 -0.003 |
| F23 | 0.025 -0.147 -0.048 | -0.056 -0.117 -0.114 | -0.036 -0.035 0.002 | -0.001 -0.006 -0.006 | 0.032 0.013 -0.031 |
| F24 | -0.045 0.069 0.007 | 0.046 0.030 0.096 | 0.111 -0.104 -0.043 | -0.107 0.301 0.119 | 0.003 -0.028 0.006 |
| F25 | 0.061 -0.092 0.014 | -0.023 -0.066 -0.003 | -0.089 -0.008 -0.001 | -0.007 0.017 -0.007 | 0.006 -0.013 -0.006 |
| F26 | 0.100 -0.133 -0.044 | -0.125 0.201 0.122 | 0.009 -0.149 -0.059 | 0.204 -0.202 0.217 | -0.263 0.246 -0.280 |
| F27 | 0.031 -0.083 0.010 | -0.057 -0.020 0.011 | -0.052 0.049 0.053 | 0.002 0.008 -0.008 | -0.004 -0.006 -0.005 |
| F28 | -0.021 0.055 0.000 | 0.089 -0.013 0.006 | 0.130 -0.103 -0.030 | -0.006 0.010 0.022 | -0.016 -0.007 0.026 |
| F29 | 0.040 0.085 0.018 | 0.120 0.089 -0.037 | 0.192 -0.100 0.054 | -0.069 0.323 0.053 | -0.003 0.029 0.002 |
| F30 | 0.049 -0.112 -0.076 | -0.002 -0.054 -0.083 | -0.065 0.009 0.012 | 0.005 -0.017 0.000 | -0.004 0.017 -0.003 |
| F31 | 0.075 -0.097 0.100 | -0.094 0.255 0.051 | -0.005 -0.046 0.064 | -0.069 -0.032 0.026 | 0.188 0.069 -0.085 |
| F32 | -0.010 0.025 -0.012 | -0.001 -0.018 0.003 | -0.032 0.049 -0.007 | -0.001 0.003 -0.008 | 0.002 0.004 -0.005 |
| V1 | 0.082 -0.214 0.016 | -0.112 0.160 -0.046 | -0.016 -0.134 0.034 | -0.076 0.372 0.003 | 0.040 -0.132 0.306 |
| V2 | -0.078 0.170 0.000 | 0.077 0.031 0.075 | 0.119 -0.047 -0.049 | 0.084 0.130 -0.133 | 0.013 0.019 -0.439 |
| V3 | -0.041 0.119 0.014 | 0.127 0.113 0.055 | 0.230 -0.169 -0.023 | 0.041 -0.407 -0.147 | 0.034 0.028 -0.043 |
| Dy1 | -0.081 0.297 0.026 | 0.139 -0.108 0.015 | 0.307 -0.017 -0.039 | -0.001 -0.010 -0.012 | -0.003 0.001 -0.026 |
| Dy2 | 0.147 -0.303 0.029 | -0.156 -0.173 -0.281 | -0.065 0.048 0.137 | 0.005 0.001 0.015 | -0.003 0.001 0.002 |
| Dy3 | -0.064 0.156 -0.046 | 0.005 0.067 0.191 | -0.248 0.197 -0.029 | 0.002 0.002 0.006 | 0.006 0.005 0.007 |
| Pb1 | -0.019 0.240 0.044 | -0.055 -0.017 -0.185 | 0.056 0.247 -0.059 | -0.001 -0.003 0.008 | 0.000 -0.004 -0.005 |
| Pb2 | 0.050 -0.454 -0.090 | -0.037 -0.175 0.157 | -0.401 -0.065 -0.007 | -0.005 -0.008 0.003 | -0.004 -0.001 0.015 |

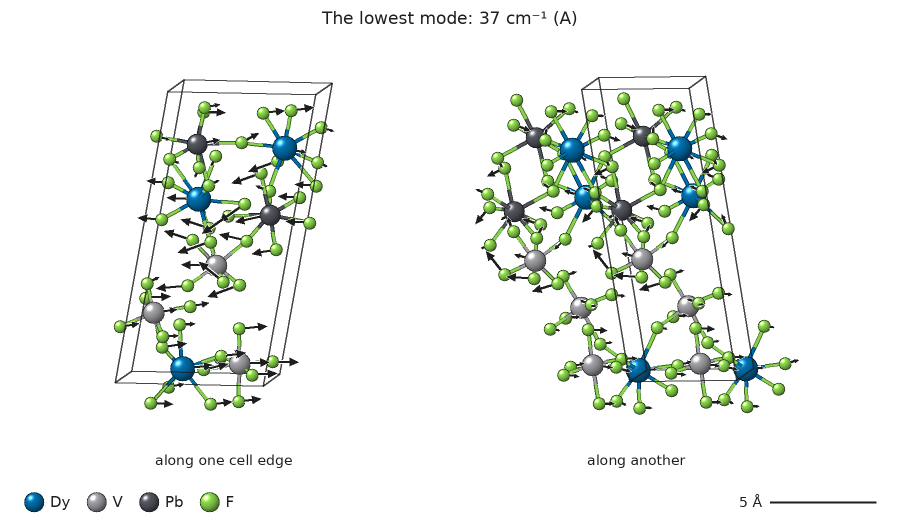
The lowest mode of polymorph S1 of Dy3V3Pb2F32, at 37 cm⁻¹ (A). Its kinetic energy and motion: F 38%, Pb 28%, Dy 24%. The arrows give the atoms' displacements, much enlarged and seen along two edges of the cell. Those under 15% of the largest are left out.

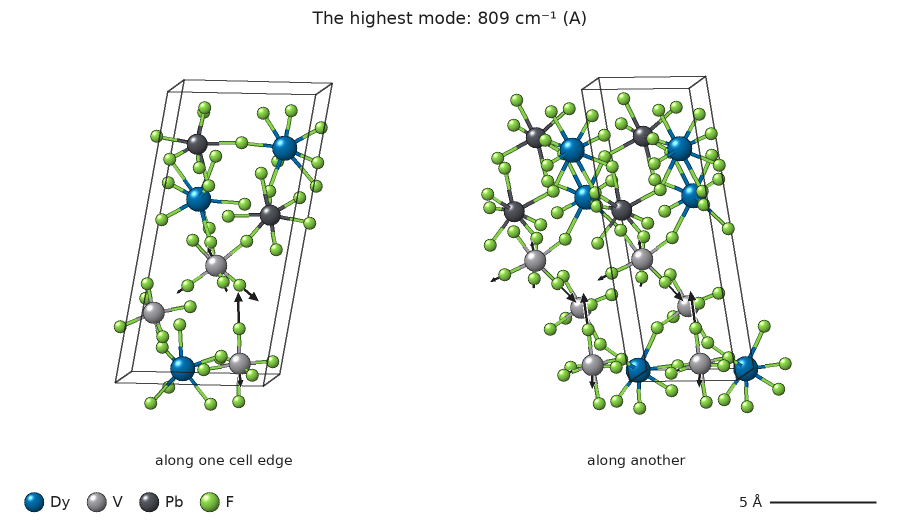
The highest mode of polymorph S1 of Dy3V3Pb2F32, at 809 cm⁻¹ (A). Its kinetic energy and motion: F 69%, V 31%; stretches V–F out of phase. The arrows give the atoms' displacements, much enlarged and seen along two edges of the cell. Those under 15% of the largest are left out.

### Convergence and error bars

To test the settings, a mode was frozen in, by 0.03 Å for the atom that moves most, in both senses. The table has its normal coordinate Q in Å √amu, and the returned forces projected on it, in eV/(Å √amu). The frequency is 521.47 times the root of (F₋ − F₊)/2Q.

| Mode | k-mesh | Cutoff (eV) | Q | F₊ | F₋ | cm⁻¹ |
| --- | --- | --- | --- | --- | --- | --- |
| 153 cm⁻¹ (A) | 5×3×2 | 500 | 0.43990 | -0.037748 | 0.038049 | 153.06 |
| 153 cm⁻¹ (A) | 7×5×3 | 500 | 0.43990 | -0.037748 | 0.038049 | 153.06 |
| 153 cm⁻¹ (A) | 5×3×2 | 650 | 0.43990 | -0.037791 | 0.038117 | 153.17 |
| 809 cm⁻¹ (A) | 5×3×2 | 500 | 0.21284 | -0.559892 | 0.469998 | 811.12 |
| 809 cm⁻¹ (A) | 7×5×3 | 500 | 0.21284 | -0.559897 | 0.469994 | 811.12 |
| 809 cm⁻¹ (A) | 5×3×2 | 650 | 0.21284 | -0.556202 | 0.472955 | 810.83 |

So the mode at 153 cm⁻¹ (A) moves by 0.00 for the finer mesh, 0.11 for the higher cutoff, 0.08 for freezing the mode in place of single atoms and 0.10 for the noise in the force constants, which add in quadrature to ±0.2 cm⁻¹.

So the mode at 809 cm⁻¹ (A) moves by 0.00 for the finer mesh, 0.29 for the higher cutoff, 1.74 for freezing the mode in place of single atoms and 0.04 for the noise in the force constants, which add in quadrature to ±1.8 cm⁻¹.

The error bars are numerical, and rounded up. They leave out the functional's own error, which is usually the larger, and all effects of temperature.

### Against the learned potential

The search for structures calculated the same modes in its learned interatomic potential, which is neither PET-MAD nor PET-OMat, and returned the frequencies in the last column.

| Place | DFT (cm⁻¹) | Potential (cm⁻¹) |
| --- | --- | --- |
| 1 | 37 | 35 |
| 2 | 43 | 43 |
| 3 | 48 | 46 |
| 4 | 55 | 53 |
| 5 | 61 | 61 |
| 6 | 65 | 65 |
| 7 | 70 | 68 |
| 8 | 72 | 70 |
| 9 | 78 | 77 |
| 10 | 81 | 79 |
| 11 | 84 | 83 |
| 12 | 88 | 86 |
| 13 | 91 | 88 |
| 14 | 93 | 91 |
| 15 | 96 | 94 |
| 16 | 98 | 96 |
| 17 | 101 | 98 |
| 18 | 103 | 101 |
| 19 | 106 | 104 |
| 20 | 107 | 104 |
| 21 | 111 | 108 |
| 22 | 115 | 112 |
| 23 | 120 | 121 |
| 24 | 122 | 122 |
| 25 | 128 | 126 |
| 26 | 129 | 130 |
| 27 | 131 | 132 |
| 28 | 134 | 134 |
| 29 | 136 | 138 |
| 30 | 145 | 144 |
| 31 | 146 | 147 |
| 32 | 149 | 148 |
| 33 | 152 | 151 |
| 34 | 153 | 158 |
| 35 | 162 | 160 |
| 36 | 168 | 169 |
| 37 | 172 | 170 |
| 38 | 173 | 175 |
| 39 | 176 | 176 |
| 40 | 180 | 180 |
| 41 | 187 | 188 |
| 42 | 188 | 193 |
| 43 | 199 | 198 |
| 44 | 201 | 201 |
| 45 | 204 | 203 |
| 46 | 209 | 208 |
| 47 | 214 | 214 |
| 48 | 216 | 215 |
| 49 | 218 | 220 |
| 50 | 221 | 221 |
| 51 | 225 | 225 |
| 52 | 229 | 228 |
| 53 | 234 | 232 |
| 54 | 237 | 238 |
| 55 | 244 | 241 |
| 56 | 246 | 249 |
| 57 | 255 | 257 |
| 58 | 259 | 260 |
| 59 | 260 | 262 |
| 60 | 266 | 266 |
| 61 | 276 | 273 |
| 62 | 280 | 278 |
| 63 | 285 | 286 |
| 64 | 291 | 293 |
| 65 | 296 | 297 |
| 66 | 299 | 298 |
| 67 | 301 | 302 |
| 68 | 304 | 304 |
| 69 | 305 | 307 |
| 70 | 309 | 308 |
| 71 | 314 | 315 |
| 72 | 318 | 316 |
| 73 | 320 | 320 |
| 74 | 323 | 323 |
| 75 | 323 | 325 |
| 76 | 329 | 327 |
| 77 | 333 | 332 |
| 78 | 334 | 333 |
| 79 | 341 | 341 |
| 80 | 344 | 342 |
| 81 | 348 | 344 |
| 82 | 351 | 348 |
| 83 | 352 | 349 |
| 84 | 353 | 352 |
| 85 | 358 | 355 |
| 86 | 374 | 377 |
| 87 | 388 | 393 |
| 88 | 405 | 407 |
| 89 | 411 | 407 |
| 90 | 422 | 419 |
| 91 | 429 | 429 |
| 92 | 431 | 435 |
| 93 | 442 | 449 |
| 94 | 451 | 451 |
| 95 | 462 | 457 |
| 96 | 469 | 458 |
| 97 | 476 | 475 |
| 98 | 481 | 484 |
| 99 | 498 | 509 |
| 100 | 499 | 512 |
| 101 | 511 | 521 |
| 102 | 546 | 563 |
| 103 | 561 | 585 |
| 104 | 573 | 590 |
| 105 | 584 | 607 |
| 106 | 630 | 616 |
| 107 | 647 | 633 |
| 108 | 674 | 682 |
| 109 | 683 | 687 |
| 110 | 739 | 750 |
| 111 | 748 | 753 |
| 112 | 754 | 763 |
| 113 | 764 | 770 |
| 114 | 767 | 775 |
| 115 | 779 | 778 |
| 116 | 792 | 806 |
| 117 | 809 | 813 |

Paired in order of frequency, the learned potential's 117 optical modes differ from DFT's by 6 cm⁻¹ in root mean square, and by 24 at most. Above 100 cm⁻¹ the potential is 0.1% higher at the median. Its lowest is 35 cm⁻¹ and its highest 813. Each method is on its own relaxed cell.

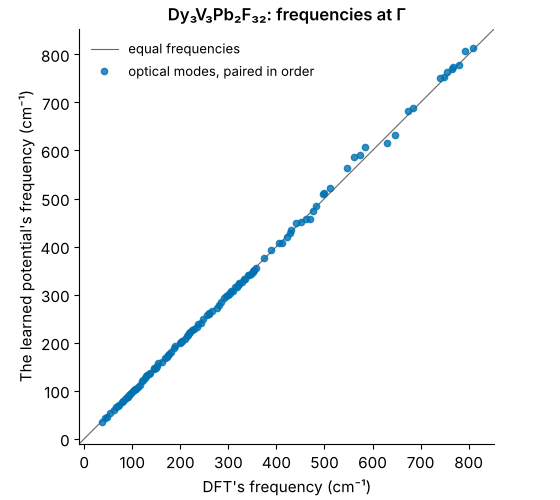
The optical frequencies at Γ of polymorph S1 of Dy3V3Pb2F32, in the learned potential against DFT, paired in order of frequency and not by symmetry. An imaginary frequency is drawn as negative.


```
Our DFT code, r²SCAN+rVV10, a relaxation of the cell and the atoms: 40 atoms (P1 at rest), 5×3×2 k-points, 500 eV, 42 s on one NVIDIA H100 GPU
Our DFT code, r²SCAN+rVV10, the forces and stress at rest: 40 atoms (P1 at rest), 5×3×2 k-points, 500 eV, 7 s on one NVIDIA H100 GPU
Our DFT code, r²SCAN+rVV10, the forces of a displaced cell: 40 atoms (P1 at rest), 5×3×2 k-points, 500 eV, 6 s (median of 240 runs) on one NVIDIA H100 GPU
Our DFT code, r²SCAN+rVV10, the forces of a frozen mode: 40 atoms (P1 at rest), 5×3×2 k-points, 500 eV, 7 s (median of 4 runs) on one NVIDIA H100 GPU
Our DFT code, r²SCAN+rVV10, the forces of a frozen mode: 40 atoms (P1 at rest), 7×5×3 k-points, 500 eV, 12 s (median of 4 runs) on one NVIDIA H100 GPU
Our DFT code, r²SCAN+rVV10, the forces of a frozen mode: 40 atoms (P1 at rest), 5×3×2 k-points, 650 eV, 9 s (median of 4 runs) on one NVIDIA H100 GPU
```

### Limits

Only Γ was calculated, so these modes say nothing of distortions that enlarge the cell. They are harmonic, at 0 K.

## Permittivity and Born charges: polymorph S1 of Dy3V3Pb2F32

### The electrons' response

A steady field polarises the electrons while the nuclei stay where they are. Density-functional perturbation theory gives that response, local fields included, here in r²SCAN in our DFT code, starting from a mesh of 4×3×2 k-points. The cell is the one that was relaxed for the vibrations, in r²SCAN+rVV10, and the axes are its Cartesian ones. The gap in this run is 3.00 eV.

It printed the following, with the sites numbered from 0 in the order F1, F2, F3, F4, F5, F6, F7, F8, F9, F10, F11, F12, F13, F14, F15, F16, F17, F18, F19, F20, F21, F22, F23, F24, F25, F26, F27, F28, F29, F30, F31, F32, V1, V2, V3, Dy1, Dy2, Dy3, Pb1, Pb2.

```
  ε∞ (high-frequency dielectric tensor):
        2.634011    -0.012826     0.012770
       -0.012826     2.673597     0.007325
        0.012770     0.007325     2.646291
  Born effective charges Z* (e; rows j = field, columns β = displacement):
    site 0:
        -1.34694    0.46410   -0.91781
         0.43572   -0.90212    0.58857
        -0.82829    0.57413   -1.59542
    site 1:
        -0.91417   -0.24316    0.27132
        -0.15148   -1.32625    0.63591
         0.20440    0.67945   -1.65548
    site 2:
        -0.67966    0.05035   -0.59013
         0.02079   -0.41504    0.12073
        -0.61918    0.12548   -1.55605
    site 3:
        -1.41204   -0.35624   -0.66002
        -0.35244   -0.93043   -0.38490
        -0.58784   -0.39885   -1.40858
    site 4:
        -1.14002    0.28887    0.56249
         0.13334   -0.91919   -0.22359
         0.46673   -0.32277   -1.27970
    site 5:
        -0.66203   -0.36754   -0.36357
        -0.32513   -1.80064   -1.08375
        -0.28672   -1.06077   -1.42479
    site 6:
        -1.33336    0.23222   -0.89633
         0.17760   -0.74487    0.26751
        -0.92934    0.32914   -1.85384
    site 7:
        -0.85897    0.66184   -0.01527
         0.71682   -1.75426    0.02989
         0.01709   -0.00937   -0.43593
    site 8:
        -0.81666    0.40595   -0.03658
         0.47566   -2.01602    0.10764
         0.00437    0.06789   -0.67728
    site 9:
        -1.28636   -0.12025   -0.44001
        -0.14082   -0.73973   -0.08213
        -0.51225   -0.07645   -1.29546
    site 10:
        -1.37582   -0.39625    0.29130
        -0.40445   -0.52033    0.14405
         0.43989    0.19026   -0.55329
    site 11:
        -1.29422    0.98795    0.16061
         0.91258   -1.85953   -0.17962
         0.08674   -0.08562   -0.49916
    site 12:
        -0.67800   -0.08879   -0.56081
        -0.06962   -0.61695   -0.14522
        -0.52332   -0.21217   -2.46753
    site 13:
        -1.41347    0.05833    0.58821
        -0.00249   -0.72107   -0.10780
         0.46964   -0.11323   -1.22768
    site 14:
        -1.61216   -1.01435    0.00810
        -0.84787   -1.48934   -0.01356
         0.02987   -0.01797   -0.54018
    site 15:
        -0.37109   -0.08249   -0.06183
        -0.05001   -1.26466   -0.64829
        -0.06100   -0.82610   -0.93764
    site 16:
        -1.26583   -0.14065   -0.40462
        -0.08687   -0.72804    0.01310
        -0.44820   -0.04736   -1.33262
    site 17:
        -1.26885   -0.47355    0.27186
        -0.63001   -0.71514    0.19023
         0.12229    0.07608   -0.41234
    site 18:
        -1.45579    0.05752    0.64586
         0.03472   -0.75998   -0.14058
         0.50852   -0.13416   -1.27103
    site 19:
        -0.35707    0.00015   -0.22277
        -0.01469   -0.40350   -0.06057
        -0.15490   -0.04840   -1.68754
    site 20:
        -0.77723   -0.07275    0.10264
        -0.09384   -0.76502    0.05435
         0.15686    0.05805   -0.86003
    site 21:
        -1.14634    0.59661    0.12327
         0.67177   -1.57619   -0.09937
         0.03832   -0.02264   -0.72276
    site 22:
        -1.75616   -0.44873    0.98282
        -0.43386   -0.72055    0.40067
         0.81699    0.34522   -1.33063
    site 23:
        -0.58848    0.30535    0.07186
         0.44157   -1.58206   -0.45960
         0.12646   -0.31131   -0.63373
    site 24:
        -1.15052    0.64187    0.10165
         0.75661   -1.70958   -0.14356
         0.06513   -0.03408   -0.72043
    site 25:
        -0.81532    0.44075   -0.49340
         0.38072   -0.77567    0.41701
        -0.55954    0.54458   -0.98628
    site 26:
        -1.25870   -0.42866   -0.13678
        -0.52549   -1.54128    0.06627
        -0.15533    0.02847   -0.97901
    site 27:
        -1.68368   -0.35895    0.93090
        -0.42985   -0.75194    0.43595
         0.81679    0.30658   -1.54149
    site 28:
        -0.48369    0.28850    0.03679
         0.25797   -1.64725   -0.20080
         0.07472   -0.29890   -0.58008
    site 29:
        -0.85948    0.44076   -0.06860
         0.40205   -2.04608    0.10860
        -0.09325    0.07397   -0.69724
    site 30:
        -1.36875   -0.35500    0.34953
        -0.24423   -0.45782    0.07480
         0.51039    0.17452   -0.59872
    site 31:
        -1.26390   -0.42874   -0.19073
        -0.49005   -1.41452    0.01890
        -0.15844    0.03577   -1.00150
    site 32:
         4.83830    0.06891    0.27866
        -0.03245    4.75058    0.20329
        -0.08973    0.14739    5.05667
    site 33:
         4.69677   -0.15857    0.08683
         0.05717    4.96467   -0.05701
         0.09410    0.04510    4.67198
    site 34:
         4.61323    0.02698    0.24993
         0.03259    4.67953    0.01520
        -0.08165   -0.04697    4.87518
    site 35:
         4.21513   -0.08104   -0.16369
        -0.12711    4.30218   -0.11627
         0.32750   -0.02834    4.33099
    site 36:
         4.19753   -0.24956   -0.40253
        -0.23445    4.12889   -0.36953
         0.31037   -0.15619    3.89610
    site 37:
         3.90723   -0.16426   -0.28732
        -0.27650    4.06317   -0.15184
         0.36455    0.03403    4.11455
    site 38:
         4.19062    0.02596    0.31267
        -0.00462    4.17168    0.24403
        -0.13273    0.06595    3.99387
    site 39:
         4.03598   -0.01347    0.48549
         0.06064    4.55436    0.53131
         0.16999    0.34959    3.82412
  Z* charge neutrality: 1.893e-2 e pre-enforcement
  solved inside a basis spanned on kpoints, on 4×4×2 k-points, taken by the longest dipole's decay: ε∞ is read to err by 1.2e-2, Z* by 8.6e-2 e
```

From the change between its meshes, our DFT code puts the error of ε∞ at 0.012 and that of the charges at 0.086 e.

The principal values of the electronic permittivity ε∞ are 2.622, 2.654 and 2.678, with a mean of 2.651. Their square roots, 1.619, 1.629 and 1.636, are the refractive indices well below the gap and above the vibrations.

The log of the vibrations tells of the 4f electrons.

### Born charges

A Born charge Z*(αβ) is the dipole along α that appears for each Å that the atom moves along β, which is also the force along β in a field along α. The charges have to sum to zero over the cell. Our DFT code's raw ones missed that by 0.019 e, which it took off itself. The printed tensors come to the following in e, for one atom of each site:

| Site | Atoms | Mean | Principal values of the symmetric part |
| --- | --- | --- | --- |
| F1 | 1 | -1.281 | -2.66 -0.63 -0.55 |
| F2 | 1 | -1.299 | -2.24 -0.84 -0.81 |
| F3 | 1 | -0.884 | -1.88 -0.42 -0.36 |
| F4 | 1 | -1.250 | -2.25 -0.79 -0.71 |
| F5 | 1 | -1.113 | -1.86 -0.80 -0.69 |
| F6 | 1 | -1.296 | -2.81 -0.57 -0.51 |
| F7 | 1 | -1.311 | -2.61 -0.68 -0.64 |
| F8 | 1 | -1.016 | -2.13 -0.49 -0.44 |
| F9 | 1 | -1.170 | -2.17 -0.68 -0.66 |
| F10 | 1 | -1.107 | -1.79 -0.83 -0.71 |
| F11 | 1 | -0.816 | -1.68 -0.42 -0.35 |
| F12 | 1 | -1.218 | -2.58 -0.59 -0.48 |
| F13 | 1 | -1.254 | -2.64 -0.61 -0.52 |
| F14 | 1 | -1.121 | -1.87 -0.82 -0.67 |
| F15 | 1 | -1.214 | -2.48 -0.62 -0.53 |
| F16 | 1 | -0.858 | -1.86 -0.37 -0.34 |
| F17 | 1 | -1.109 | -1.73 -0.90 -0.69 |
| F18 | 1 | -0.799 | -1.65 -0.38 -0.36 |
| F19 | 1 | -1.162 | -1.96 -0.84 -0.69 |
| F20 | 1 | -0.816 | -1.72 -0.40 -0.33 |
| F21 | 1 | -0.801 | -0.99 -0.74 -0.67 |
| F22 | 1 | -1.148 | -2.04 -0.74 -0.67 |
| F23 | 1 | -1.269 | -2.64 -0.62 -0.54 |
| F24 | 1 | -0.935 | -1.84 -0.52 -0.45 |
| F25 | 1 | -1.194 | -2.19 -0.72 -0.67 |
| F26 | 1 | -0.859 | -1.82 -0.39 -0.37 |
| F27 | 1 | -1.260 | -1.90 -1.09 -0.79 |
| F28 | 1 | -1.326 | -2.64 -0.74 -0.60 |
| F29 | 1 | -0.904 | -1.76 -0.52 -0.42 |
| F30 | 1 | -1.201 | -2.19 -0.76 -0.65 |
| F31 | 1 | -0.808 | -1.65 -0.41 -0.37 |
| F32 | 1 | -1.227 | -1.82 -1.09 -0.77 |
| V1 | 1 | 4.882 | 4.67 4.81 5.16 |
| V2 | 1 | 4.778 | 4.59 4.77 4.98 |
| V3 | 1 | 4.723 | 4.58 4.69 4.90 |
| Dy1 | 1 | 4.283 | 4.14 4.25 4.46 |
| Dy2 | 1 | 4.074 | 3.66 4.11 4.45 |
| Dy3 | 1 | 4.028 | 3.75 4.08 4.25 |
| Pb1 | 1 | 4.119 | 3.89 4.18 4.29 |
| Pb2 | 1 | 4.138 | 3.47 4.15 4.80 |

The mean Born charges are -1.09 on F (nominally -1), +4.79 on V (nominally +5), +4.13 on Dy (nominally +3) and +4.13 on Pb (nominally +4). A Born charge differs from the ion's own charge because electrons shift along the bonds as their lengths change. The nominal charges are only those assumed for the formula, and needn't be the ions' own.

### The lattice's part

In a slow field the ions move too, along the modes that were calculated for the vibrations at Γ. A mode with the mass-weighted eigenvector e has the dipole p(α) = Σ Z*(αβ) e(β)/√m, summed over the atoms, and adds 4π(e²/4πε₀) p(α) p(β)/(V ω²) to the permittivity, where e²/4πε₀ = 14.400 eV Å.

For the mode that adds most, at 153 cm⁻¹ (A), |p|² is 0.24011 e²/amu, ω² is 0.08606 eV/Å²/amu and V is 524.04 Å³. So it adds 4π × 14.400 × 0.24011/(524.04 × 0.08606) = 0.963 to the trace, or 0.321 to the mean. All the real modes that carry a dipole follow.

| cm⁻¹ | Symmetry | Dipole p (e/√amu) | Δε xx | yy | zz | yz | xz | xy | Mean |
| --- | --- | --- | --- | --- | --- | --- | --- | --- | --- |
| 36.6 | A | -0.0047 -0.0118 -0.0084 | 0.002 | 0.010 | 0.005 | 0.007 | 0.003 | 0.004 | 0.005 |
| 43.1 | A | -0.0096 -0.0375 -0.0117 | 0.005 | 0.071 | 0.007 | 0.022 | 0.006 | 0.018 | 0.028 |
| 48.2 | A | -0.0088 0.0066 -0.0422 | 0.003 | 0.002 | 0.072 | -0.011 | 0.015 | -0.002 | 0.026 |
| 54.6 | A | 0.0166 0.0717 0.0252 | 0.009 | 0.162 | 0.020 | 0.057 | 0.013 | 0.038 | 0.064 |
| 60.9 | A | 0.0160 0.0629 -0.0071 | 0.007 | 0.100 | 0.001 | -0.011 | -0.003 | 0.026 | 0.036 |
| 65.2 | A | 0.0084 0.0191 0.0377 | 0.002 | 0.008 | 0.031 | 0.016 | 0.007 | 0.004 | 0.014 |
| 70.1 | A | -0.0638 -0.0625 -0.0570 | 0.078 | 0.075 | 0.062 | 0.068 | 0.070 | 0.076 | 0.072 |
| 72.3 | A | -0.0329 0.0358 -0.0328 | 0.019 | 0.023 | 0.019 | -0.021 | 0.019 | -0.021 | 0.021 |
| 78.3 | A | -0.0768 -0.0645 0.0354 | 0.090 | 0.064 | 0.019 | -0.035 | -0.042 | 0.076 | 0.058 |
| 81.2 | A | 0.0157 -0.0761 0.0296 | 0.004 | 0.082 | 0.012 | -0.032 | 0.007 | -0.017 | 0.033 |
| 84.1 | A | -0.1406 -0.0509 0.0057 | 0.262 | 0.034 | 0.000 | -0.004 | -0.011 | 0.095 | 0.099 |
| 88.1 | A | -0.0252 0.0968 0.0140 | 0.008 | 0.113 | 0.002 | 0.016 | -0.004 | -0.030 | 0.041 |
| 91.3 | A | -0.0366 -0.1099 -0.0871 | 0.015 | 0.136 | 0.085 | 0.108 | 0.036 | 0.045 | 0.079 |
| 92.6 | A | -0.1569 0.0876 -0.0449 | 0.270 | 0.084 | 0.022 | -0.043 | 0.077 | -0.151 | 0.125 |
| 96.2 | A | -0.0529 -0.0751 -0.0819 | 0.028 | 0.057 | 0.068 | 0.062 | 0.044 | 0.040 | 0.051 |
| 97.7 | A | 0.0613 0.0204 0.0526 | 0.037 | 0.004 | 0.027 | 0.011 | 0.032 | 0.012 | 0.023 |
| 101.3 | A | 0.0900 0.2291 -0.0463 | 0.074 | 0.481 | 0.020 | -0.097 | -0.038 | 0.189 | 0.191 |
| 103.1 | A | -0.1701 -0.1269 -0.0496 | 0.256 | 0.142 | 0.022 | 0.056 | 0.075 | 0.191 | 0.140 |
| 106.1 | A | -0.0665 -0.0377 0.0460 | 0.037 | 0.012 | 0.018 | -0.014 | -0.025 | 0.021 | 0.022 |
| 107.1 | A | -0.0385 0.0161 -0.0160 | 0.012 | 0.002 | 0.002 | -0.002 | 0.005 | -0.005 | 0.005 |
| 111.0 | A | 0.1060 0.1660 0.1203 | 0.086 | 0.210 | 0.110 | 0.152 | 0.097 | 0.134 | 0.135 |
| 115.2 | A | 0.0028 -0.0484 -0.1252 | 0.000 | 0.017 | 0.111 | 0.043 | -0.003 | -0.001 | 0.043 |
| 120.3 | A | 0.2244 0.0014 0.0523 | 0.327 | 0.000 | 0.018 | 0.000 | 0.076 | 0.002 | 0.115 |
| 121.9 | A | -0.1789 -0.0969 0.0447 | 0.202 | 0.059 | 0.013 | -0.027 | -0.051 | 0.110 | 0.091 |
| 127.5 | A | -0.1677 -0.2115 -0.0765 | 0.162 | 0.258 | 0.034 | 0.093 | 0.074 | 0.205 | 0.152 |
| 129.3 | A | -0.0921 0.0954 0.0526 | 0.048 | 0.051 | 0.016 | 0.028 | -0.027 | -0.049 | 0.038 |
| 131.4 | A | -0.0618 -0.1841 0.0598 | 0.021 | 0.184 | 0.019 | -0.060 | -0.020 | 0.062 | 0.075 |
| 134.4 | A | 0.0291 -0.1918 -0.1836 | 0.004 | 0.191 | 0.175 | 0.183 | -0.028 | -0.029 | 0.124 |
| 135.9 | A | 0.1091 -0.2262 -0.0664 | 0.061 | 0.260 | 0.022 | 0.076 | -0.037 | -0.126 | 0.114 |
| 144.9 | A | 0.0422 -0.3411 0.1718 | 0.008 | 0.521 | 0.132 | -0.262 | 0.032 | -0.064 | 0.220 |
| 146.2 | A | 0.1388 0.1443 0.0557 | 0.085 | 0.091 | 0.014 | 0.035 | 0.034 | 0.088 | 0.063 |
| 148.7 | A | 0.2113 -0.1116 -0.0585 | 0.190 | 0.053 | 0.015 | 0.028 | -0.052 | -0.100 | 0.086 |
| 151.5 | A | -0.0110 0.0945 -0.0183 | 0.000 | 0.036 | 0.001 | -0.007 | 0.001 | -0.004 | 0.013 |
| 153.0 | A | 0.3182 -0.3657 0.0716 | 0.406 | 0.537 | 0.021 | -0.105 | 0.091 | -0.467 | 0.321 |
| 162.0 | A | 0.1576 0.0642 0.2238 | 0.089 | 0.015 | 0.179 | 0.051 | 0.126 | 0.036 | 0.094 |
| 168.0 | A | -0.1355 0.0283 -0.2359 | 0.061 | 0.003 | 0.185 | -0.022 | 0.106 | -0.013 | 0.083 |
| 171.6 | A | -0.2971 0.1219 -0.0674 | 0.281 | 0.047 | 0.014 | -0.026 | 0.064 | -0.115 | 0.114 |
| 173.5 | A | -0.3462 0.0100 -0.1215 | 0.374 | 0.000 | 0.046 | -0.004 | 0.131 | -0.011 | 0.140 |
| 175.7 | A | 0.0178 0.0816 0.1355 | 0.001 | 0.020 | 0.056 | 0.034 | 0.007 | 0.004 | 0.026 |
| 179.9 | A | 0.1791 -0.0302 0.1177 | 0.093 | 0.003 | 0.040 | -0.010 | 0.061 | -0.016 | 0.045 |
| 187.1 | A | -0.0535 -0.0041 0.0973 | 0.008 | 0.000 | 0.025 | -0.001 | -0.014 | 0.001 | 0.011 |
| 188.5 | A | -0.1621 -0.0693 -0.0166 | 0.069 | 0.013 | 0.001 | 0.003 | 0.007 | 0.030 | 0.028 |
| 199.3 | A | -0.0853 -0.1189 -0.1203 | 0.017 | 0.033 | 0.034 | 0.034 | 0.024 | 0.024 | 0.028 |
| 201.0 | A | 0.1195 -0.0737 -0.1654 | 0.033 | 0.013 | 0.064 | 0.028 | -0.046 | -0.020 | 0.036 |
| 203.7 | A | 0.0536 -0.2479 -0.2157 | 0.006 | 0.139 | 0.105 | 0.121 | -0.026 | -0.030 | 0.084 |
| 209.2 | A | -0.1308 -0.0079 -0.0126 | 0.037 | 0.000 | 0.000 | 0.000 | 0.004 | 0.002 | 0.012 |
| 213.8 | A | -0.2262 -0.0089 -0.0479 | 0.105 | 0.000 | 0.005 | 0.001 | 0.022 | 0.004 | 0.037 |
| 215.8 | A | -0.1113 0.1824 0.2186 | 0.025 | 0.067 | 0.096 | 0.080 | -0.049 | -0.041 | 0.063 |
| 218.3 | A | -0.0399 -0.0601 0.0677 | 0.003 | 0.007 | 0.009 | -0.008 | -0.005 | 0.005 | 0.006 |
| 220.9 | A | 0.0351 0.0991 -0.0903 | 0.002 | 0.019 | 0.016 | -0.017 | -0.006 | 0.007 | 0.012 |
| 225.1 | A | -0.0349 -0.0583 0.1003 | 0.002 | 0.006 | 0.019 | -0.011 | -0.006 | 0.004 | 0.009 |
| 228.8 | A | -0.1037 0.0445 -0.0935 | 0.019 | 0.004 | 0.016 | -0.007 | 0.017 | -0.008 | 0.013 |
| 233.9 | A | -0.0186 -0.0058 0.0932 | 0.001 | 0.000 | 0.015 | -0.001 | -0.003 | 0.000 | 0.005 |
| 237.2 | A | -0.1082 -0.0953 -0.1399 | 0.020 | 0.015 | 0.033 | 0.022 | 0.025 | 0.017 | 0.022 |
| 243.6 | A | -0.2025 -0.0358 -0.4315 | 0.065 | 0.002 | 0.295 | 0.024 | 0.138 | 0.011 | 0.121 |
| 246.3 | A | -0.0322 0.0665 0.2993 | 0.002 | 0.007 | 0.139 | 0.031 | -0.015 | -0.003 | 0.049 |
| 254.7 | A | -0.0334 0.0905 -0.2792 | 0.002 | 0.012 | 0.113 | -0.037 | 0.013 | -0.004 | 0.042 |
| 258.8 | A | 0.0920 0.3213 -0.0947 | 0.012 | 0.145 | 0.013 | -0.043 | -0.012 | 0.041 | 0.056 |
| 260.3 | A | -0.0295 0.0167 -0.3026 | 0.001 | 0.000 | 0.127 | -0.007 | 0.012 | -0.001 | 0.043 |
| 266.4 | A | -0.2921 -0.2750 -0.0137 | 0.113 | 0.100 | 0.000 | 0.005 | 0.005 | 0.106 | 0.071 |
| 275.9 | A | 0.3680 0.0167 0.1397 | 0.167 | 0.000 | 0.024 | 0.003 | 0.063 | 0.008 | 0.064 |
| 279.8 | A | 0.0879 0.3165 0.1963 | 0.009 | 0.120 | 0.046 | 0.075 | 0.021 | 0.033 | 0.059 |
| 285.4 | A | 0.0201 -0.1837 -0.0688 | 0.000 | 0.039 | 0.005 | 0.015 | -0.002 | -0.004 | 0.015 |
| 291.3 | A | 0.0135 0.1170 -0.2041 | 0.000 | 0.015 | 0.046 | -0.026 | -0.003 | 0.002 | 0.020 |
| 296.0 | A | -0.2591 0.0175 0.1825 | 0.072 | 0.000 | 0.036 | 0.003 | -0.051 | -0.005 | 0.036 |
| 298.5 | A | 0.1769 -0.2714 0.0939 | 0.033 | 0.078 | 0.009 | -0.027 | 0.017 | -0.051 | 0.040 |
| 301.5 | A | 0.0095 -0.1590 -0.1139 | 0.000 | 0.026 | 0.013 | 0.019 | -0.001 | -0.002 | 0.013 |
| 304.2 | A | 0.2661 0.0678 -0.1074 | 0.072 | 0.005 | 0.012 | -0.007 | -0.029 | 0.018 | 0.029 |
| 305.2 | A | -0.1717 -0.1418 0.0904 | 0.030 | 0.020 | 0.008 | -0.013 | -0.016 | 0.025 | 0.019 |
| 309.3 | A | 0.0118 0.0618 -0.0187 | 0.000 | 0.004 | 0.000 | -0.001 | 0.000 | 0.001 | 0.001 |
| 314.1 | A | -0.0894 0.1416 0.2610 | 0.008 | 0.019 | 0.065 | 0.035 | -0.022 | -0.012 | 0.031 |
| 317.6 | A | 0.0646 0.0875 -0.0205 | 0.004 | 0.007 | 0.000 | -0.002 | -0.001 | 0.005 | 0.004 |
| 319.6 | A | 0.1200 0.1216 -0.0483 | 0.013 | 0.014 | 0.002 | -0.005 | -0.005 | 0.013 | 0.010 |
| 323.1 | A | 0.2140 0.0760 -0.2215 | 0.041 | 0.005 | 0.044 | -0.015 | -0.043 | 0.015 | 0.030 |
| 323.1 | A | -0.0848 -0.2254 0.0768 | 0.006 | 0.046 | 0.005 | -0.016 | -0.006 | 0.017 | 0.019 |
| 328.8 | A | 0.0467 -0.0363 -0.0022 | 0.002 | 0.001 | 0.000 | 0.000 | 0.000 | -0.001 | 0.001 |
| 333.0 | A | -0.0087 0.0858 0.0168 | 0.000 | 0.006 | 0.000 | 0.001 | 0.000 | -0.001 | 0.002 |
| 333.8 | A | -0.0678 0.0109 -0.0200 | 0.004 | 0.000 | 0.000 | 0.000 | 0.001 | -0.001 | 0.001 |
| 341.2 | A | 0.0430 0.0404 -0.1061 | 0.001 | 0.001 | 0.009 | -0.003 | -0.004 | 0.001 | 0.004 |
| 343.8 | A | -0.2494 0.0734 -0.0383 | 0.049 | 0.004 | 0.001 | -0.002 | 0.008 | -0.015 | 0.018 |
| 347.9 | A | 0.0959 0.2597 -0.0045 | 0.007 | 0.052 | 0.000 | -0.001 | 0.000 | 0.019 | 0.020 |
| 350.6 | A | -0.0147 -0.0921 0.1327 | 0.000 | 0.006 | 0.013 | -0.009 | -0.001 | 0.001 | 0.007 |
| 351.6 | A | -0.1837 -0.0727 0.1080 | 0.026 | 0.004 | 0.009 | -0.006 | -0.015 | 0.010 | 0.013 |
| 353.3 | A | 0.0807 0.0571 -0.1511 | 0.005 | 0.002 | 0.017 | -0.006 | -0.009 | 0.003 | 0.008 |
| 357.6 | A | -0.0963 0.1316 0.0344 | 0.007 | 0.013 | 0.001 | 0.003 | -0.002 | -0.009 | 0.007 |
| 373.6 | A | 0.2183 -0.0865 0.0123 | 0.032 | 0.005 | 0.000 | -0.001 | 0.002 | -0.013 | 0.012 |
| 388.3 | A | -0.0301 0.0417 0.0952 | 0.001 | 0.001 | 0.006 | 0.002 | -0.002 | -0.001 | 0.002 |
| 404.8 | A | 0.2331 0.0739 0.1056 | 0.031 | 0.003 | 0.006 | 0.004 | 0.014 | 0.010 | 0.014 |
| 411.4 | A | -0.4436 -0.0583 -0.1614 | 0.109 | 0.002 | 0.014 | 0.005 | 0.040 | 0.014 | 0.042 |
| 421.7 | A | -0.0241 0.0004 0.2211 | 0.000 | 0.000 | 0.026 | 0.000 | -0.003 | 0.000 | 0.009 |
| 429.2 | A | -0.0022 -0.0507 -0.0949 | 0.000 | 0.001 | 0.005 | 0.002 | 0.000 | 0.000 | 0.002 |
| 431.1 | A | 0.3382 0.2770 -0.2545 | 0.058 | 0.039 | 0.033 | -0.036 | -0.043 | 0.047 | 0.043 |
| 441.5 | A | 0.3452 0.1254 0.5438 | 0.057 | 0.008 | 0.142 | 0.033 | 0.090 | 0.021 | 0.069 |
| 450.5 | A | 0.0468 0.4500 -0.1412 | 0.001 | 0.094 | 0.009 | -0.029 | -0.003 | 0.010 | 0.035 |
| 462.3 | A | -0.3776 -0.0758 -0.3284 | 0.063 | 0.003 | 0.047 | 0.011 | 0.054 | 0.013 | 0.038 |
| 469.0 | A | 0.2445 -0.1695 -0.2496 | 0.026 | 0.012 | 0.027 | 0.018 | -0.026 | -0.018 | 0.021 |
| 476.4 | A | 0.4650 0.2819 0.2229 | 0.089 | 0.033 | 0.021 | 0.026 | 0.043 | 0.054 | 0.048 |
| 481.4 | A | -0.4155 -0.3101 0.8096 | 0.070 | 0.039 | 0.266 | -0.102 | -0.136 | 0.052 | 0.125 |
| 497.5 | A | -0.2110 0.4670 -0.1219 | 0.017 | 0.083 | 0.006 | -0.022 | 0.010 | -0.037 | 0.035 |
| 499.4 | A | -0.6285 0.6891 -0.0335 | 0.149 | 0.179 | 0.000 | -0.009 | 0.008 | -0.163 | 0.109 |
| 510.6 | A | 0.0870 0.2444 0.2049 | 0.003 | 0.022 | 0.015 | 0.018 | 0.006 | 0.008 | 0.013 |
| 546.1 | A | -0.1290 -0.2225 0.2853 | 0.005 | 0.016 | 0.026 | -0.020 | -0.012 | 0.009 | 0.015 |
| 561.0 | A | -0.0500 -0.2760 -0.4280 | 0.001 | 0.023 | 0.055 | 0.035 | 0.006 | 0.004 | 0.026 |
| 573.0 | A | -0.0292 0.0766 0.4382 | 0.000 | 0.002 | 0.055 | 0.010 | -0.004 | -0.001 | 0.019 |
| 583.9 | A | 0.0840 -0.1071 0.2963 | 0.002 | 0.003 | 0.024 | -0.009 | 0.007 | -0.002 | 0.010 |
| 629.9 | A | 0.0124 -0.5551 -0.5104 | 0.000 | 0.073 | 0.062 | 0.067 | -0.001 | -0.002 | 0.045 |
| 646.8 | A | -0.0964 -0.4267 0.3041 | 0.002 | 0.041 | 0.021 | -0.029 | -0.007 | 0.009 | 0.021 |
| 674.0 | A | 0.5892 -0.6060 0.0432 | 0.072 | 0.076 | 0.000 | -0.005 | 0.005 | -0.074 | 0.049 |
| 683.4 | A | -0.0417 -0.0917 0.2497 | 0.000 | 0.002 | 0.013 | -0.005 | -0.002 | 0.001 | 0.005 |
| 739.4 | A | 0.7294 -0.3233 0.0875 | 0.091 | 0.018 | 0.001 | -0.005 | 0.011 | -0.040 | 0.037 |
| 748.0 | A | -0.3345 -0.8894 -0.0698 | 0.019 | 0.133 | 0.001 | 0.010 | 0.004 | 0.050 | 0.051 |
| 754.1 | A | 0.6417 0.2668 -0.1592 | 0.068 | 0.012 | 0.004 | -0.007 | -0.017 | 0.028 | 0.028 |
| 764.4 | A | -0.2628 0.3234 0.0701 | 0.011 | 0.017 | 0.001 | 0.004 | -0.003 | -0.014 | 0.010 |
| 766.9 | A | 0.1082 0.0749 -0.2960 | 0.002 | 0.001 | 0.014 | -0.004 | -0.005 | 0.001 | 0.006 |
| 779.0 | A | 0.1278 0.0292 0.8704 | 0.003 | 0.000 | 0.117 | 0.004 | 0.017 | 0.001 | 0.040 |
| 792.1 | A | 0.0538 0.1113 -0.3237 | 0.000 | 0.002 | 0.016 | -0.005 | -0.003 | 0.001 | 0.006 |
| 809.4 | A | 0.1061 -0.0893 -0.2061 | 0.002 | 0.001 | 0.006 | 0.003 | -0.003 | -0.001 | 0.003 |

With ε∞, the static permittivity is:

```
8.432  0.425  1.016
0.425  8.905  0.557
1.016  0.557  6.913
```

Its principal values are 6.36, 8.32 and 9.57, with a mean of 8.08, of which the lattice gives 67%. It is the value at fixed cell shape, harmonic and at 0 K.

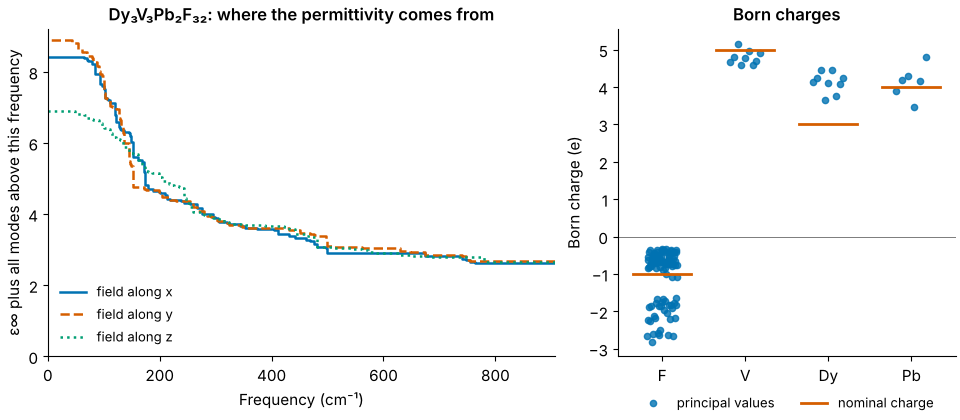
Left: the diagonal entries of the permittivity of polymorph S1 of Dy3V3Pb2F32, as ε∞ plus what each real polar mode adds, summed from the highest mode down, so that they reach the static values at zero frequency. Right: the three principal values of the Born charge of each site, by element.

### Longitudinal modes

A long longitudinal wave of polarisation carries its own field, which stiffens it. For a wave along the unit vector q, the dynamical matrix gains 4π(e²/4πε₀) (q·p)(q·p)′/(V q·ε∞·q) between any two polar modes. The table has the polar modes' frequencies in cm⁻¹, in order, without that field and for waves along each axis. A row needn't be one mode throughout, since the field mixes them.

| No field | q along x | q along y | q along z |
| --- | --- | --- | --- |
| 36.6 | 36.6 | 36.6 | 36.6 |
| 43.1 | 43.1 | 43.3 | 43.1 |
| 48.2 | 48.2 | 48.2 | 48.5 |
| 54.6 | 54.6 | 55.0 | 54.6 |
| 60.9 | 61.0 | 61.3 | 61.0 |
| 65.2 | 65.2 | 65.3 | 65.4 |
| 70.1 | 70.3 | 70.3 | 70.4 |
| 72.3 | 72.4 | 72.4 | 72.4 |
| 78.3 | 78.6 | 78.5 | 78.4 |
| 81.2 | 81.2 | 81.5 | 81.3 |
| 84.1 | 85.1 | 84.2 | 84.1 |
| 88.1 | 88.2 | 88.5 | 88.1 |
| 91.3 | 91.3 | 91.7 | 91.7 |
| 92.6 | 93.7 | 93.0 | 92.7 |
| 96.2 | 96.3 | 96.4 | 96.5 |
| 97.7 | 97.9 | 97.7 | 97.9 |
| 101.3 | 101.5 | 102.4 | 101.4 |
| 103.1 | 104.4 | 104.8 | 103.2 |
| 106.1 | 106.4 | 106.3 | 106.3 |
| 107.1 | 107.2 | 107.1 | 107.1 |
| 111.0 | 111.5 | 112.4 | 111.7 |
| 115.2 | 115.2 | 115.3 | 116.1 |
| 120.3 | 121.1 | 120.3 | 120.5 |
| 121.9 | 123.9 | 122.1 | 122.0 |
| 127.5 | 128.6 | 128.4 | 127.8 |
| 129.3 | 130.2 | 129.5 | 129.4 |
| 131.4 | 131.7 | 132.2 | 131.5 |
| 134.4 | 134.5 | 135.0 | 135.5 |
| 135.9 | 136.5 | 138.3 | 136.6 |
| 144.9 | 144.9 | 146.0 | 145.9 |
| 146.2 | 146.6 | 148.0 | 146.7 |
| 148.7 | 149.7 | 149.6 | 148.9 |
| 151.5 | 151.5 | 151.6 | 151.5 |
| 153.0 | 157.1 | 161.7 | 153.2 |
| 162.0 | 163.0 | 167.6 | 163.5 |
| 168.0 | 168.3 | 168.7 | 170.1 |
| 171.6 | 172.4 | 173.4 | 171.9 |
| 173.5 | 175.7 | 174.2 | 174.2 |
| 175.7 | 178.7 | 178.0 | 177.1 |
| 179.9 | 185.4 | 180.2 | 181.0 |
| 187.1 | 187.3 | 187.1 | 187.6 |
| 188.5 | 193.3 | 188.9 | 188.5 |
| 199.3 | 199.7 | 199.7 | 199.6 |
| 201.0 | 202.3 | 201.2 | 201.7 |
| 203.7 | 204.0 | 207.7 | 205.9 |
| 209.2 | 210.0 | 209.2 | 209.2 |
| 213.8 | 215.3 | 213.8 | 213.8 |
| 215.8 | 218.1 | 217.6 | 217.3 |
| 218.3 | 219.6 | 218.9 | 218.6 |
| 220.9 | 221.2 | 222.0 | 221.3 |
| 225.1 | 225.2 | 225.5 | 225.5 |
| 228.8 | 229.5 | 228.9 | 229.0 |
| 233.9 | 234.0 | 233.9 | 234.1 |
| 237.2 | 237.8 | 237.7 | 237.5 |
| 243.6 | 245.5 | 243.6 | 245.2 |
| 246.3 | 246.5 | 246.5 | 250.7 |
| 254.7 | 254.8 | 254.9 | 257.1 |
| 258.8 | 259.1 | 260.3 | 259.0 |
| 260.3 | 260.3 | 261.6 | 266.4 |
| 266.4 | 268.7 | 269.8 | 268.9 |
| 275.9 | 279.4 | 276.0 | 276.8 |
| 279.8 | 282.6 | 282.9 | 282.4 |
| 285.4 | 285.4 | 287.8 | 285.7 |
| 291.3 | 291.3 | 292.1 | 293.0 |
| 296.0 | 297.3 | 296.0 | 297.5 |
| 298.5 | 300.0 | 300.4 | 299.4 |
| 301.5 | 301.5 | 303.2 | 302.3 |
| 304.2 | 304.9 | 304.4 | 304.7 |
| 305.2 | 309.3 | 307.6 | 306.2 |
| 309.3 | 310.3 | 309.7 | 309.3 |
| 314.1 | 314.7 | 315.1 | 317.2 |
| 317.6 | 317.7 | 317.9 | 317.7 |
| 319.6 | 320.2 | 320.2 | 319.7 |
| 323.1 | 323.1 | 323.1 | 323.1 |
| 323.1 | 326.6 | 327.2 | 327.6 |
| 328.8 | 329.1 | 329.1 | 328.8 |
| 333.0 | 333.0 | 333.6 | 333.1 |
| 333.8 | 334.1 | 333.9 | 333.9 |
| 341.2 | 341.2 | 341.3 | 341.8 |
| 343.8 | 346.0 | 344.0 | 343.9 |
| 347.9 | 348.4 | 349.9 | 347.9 |
| 350.6 | 350.6 | 351.2 | 351.0 |
| 351.6 | 352.8 | 352.6 | 352.1 |
| 353.3 | 354.5 | 353.9 | 355.0 |
| 357.6 | 358.4 | 359.3 | 357.7 |
| 373.6 | 375.5 | 374.0 | 373.6 |
| 388.3 | 388.4 | 388.4 | 388.6 |
| 404.8 | 405.6 | 404.9 | 405.0 |
| 411.4 | 416.8 | 411.5 | 411.9 |
| 421.7 | 421.7 | 421.7 | 422.5 |
| 429.2 | 429.2 | 429.2 | 429.3 |
| 431.1 | 433.8 | 432.7 | 432.1 |
| 441.5 | 445.2 | 441.8 | 447.1 |
| 450.5 | 450.6 | 455.0 | 451.3 |
| 462.3 | 464.6 | 462.4 | 464.0 |
| 469.0 | 470.1 | 469.5 | 470.0 |
| 476.4 | 478.9 | 477.5 | 476.8 |
| 481.4 | 488.0 | 483.3 | 496.9 |
| 497.5 | 497.7 | 498.1 | 499.4 |
| 499.4 | 510.4 | 509.3 | 505.4 |
| 510.6 | 531.9 | 526.6 | 516.2 |
| 546.1 | 548.1 | 548.5 | 548.3 |
| 561.0 | 561.2 | 564.7 | 565.2 |
| 573.0 | 573.1 | 573.3 | 579.3 |
| 583.9 | 584.2 | 584.3 | 592.2 |
| 629.9 | 629.9 | 635.7 | 638.2 |
| 646.8 | 647.1 | 652.1 | 653.2 |
| 674.0 | 682.2 | 682.8 | 674.1 |
| 683.4 | 683.7 | 686.7 | 686.0 |
| 739.4 | 744.5 | 740.2 | 739.6 |
| 748.0 | 749.6 | 753.5 | 748.0 |
| 754.1 | 762.9 | 762.1 | 754.5 |
| 764.4 | 766.7 | 766.8 | 764.5 |
| 766.9 | 777.7 | 779.0 | 767.8 |
| 779.0 | 788.4 | 787.1 | 789.8 |
| 792.1 | 792.9 | 795.0 | 805.1 |
| 809.4 | 810.3 | 810.1 | 817.5 |

The Lyddane–Sachs–Teller relation checks the bookkeeping: the product of the squared frequencies with the field, over that without it, has to equal ε(0)/ε∞ along q. Along x the product is 3.201, and 8.432/2.634 = 3.201. Along y the product is 3.331, and 8.905/2.674 = 3.331. Along z the product is 2.612, and 6.913/2.646 = 2.612.

Over all directions the highest polar vibration reaches 818 cm⁻¹, against 809 without the field.

### Error bars

The response was calculated again on the same structure in HSE06, from a mesh of 3×2×1, to see how much rests on the functional. That run printed:

```
  ε∞ (high-frequency dielectric tensor):
        2.494714    -0.017065     0.003435
       -0.017065     2.523690     0.000783
        0.003435     0.000783     2.505556
  Born effective charges Z* (e; rows j = field, columns β = displacement):
    site 0:
        -1.33743    0.45246   -0.90318
         0.42655   -0.90930    0.57799
        -0.83177    0.57800   -1.61117
    site 1:
        -0.90789   -0.23017    0.26794
        -0.15620   -1.30654    0.62389
         0.20940    0.66375   -1.63125
    site 2:
        -0.70566    0.05656   -0.61488
         0.02251   -0.42375    0.12061
        -0.63598    0.12870   -1.58673
    site 3:
        -1.40160   -0.35155   -0.65021
        -0.34363   -0.92916   -0.37875
        -0.58425   -0.39240   -1.41883
    site 4:
        -1.15971    0.27985    0.56515
         0.13470   -0.91871   -0.22240
         0.47239   -0.31789   -1.28858
    site 5:
        -0.68370   -0.36499   -0.36262
        -0.33297   -1.80184   -1.08002
        -0.29565   -1.06659   -1.44687
    site 6:
        -1.31708    0.22595   -0.87344
         0.18025   -0.74212    0.26640
        -0.91438    0.32153   -1.84758
    site 7:
        -0.89682    0.69740   -0.01774
         0.72849   -1.78594    0.03058
         0.00973    0.00235   -0.44723
    site 8:
        -0.82407    0.40161   -0.03289
         0.46324   -2.00859    0.10456
         0.00461    0.07176   -0.68899
    site 9:
        -1.28004   -0.11687   -0.43961
        -0.13871   -0.74452   -0.07597
        -0.49935   -0.06186   -1.31431
    site 10:
        -1.43699   -0.41621    0.31703
        -0.41610   -0.53912    0.14741
         0.43631    0.18543   -0.55730
    site 11:
        -1.29675    0.98321    0.15713
         0.92638   -1.89123   -0.17932
         0.10046   -0.10575   -0.51505
    site 12:
        -0.69218   -0.09124   -0.55464
        -0.07669   -0.62909   -0.15463
        -0.52287   -0.21322   -2.47721
    site 13:
        -1.42088    0.05311    0.57997
        -0.00217   -0.73061   -0.10192
         0.46892   -0.10568   -1.22785
    site 14:
        -1.61982   -1.00907    0.00328
        -0.86194   -1.50233   -0.01773
         0.02298   -0.02310   -0.55388
    site 15:
        -0.38013   -0.08283   -0.05958
        -0.05031   -1.32215   -0.68083
        -0.05767   -0.82787   -0.94617
    site 16:
        -1.26047   -0.13707   -0.40580
        -0.09190   -0.73794    0.00697
        -0.44062   -0.03813   -1.34304
    site 17:
        -1.32112   -0.50474    0.28086
        -0.64412   -0.74086    0.18649
         0.15889    0.09470   -0.43717
    site 18:
        -1.46161    0.05522    0.63482
         0.02858   -0.76342   -0.13049
         0.50705   -0.12763   -1.26553
    site 19:
        -0.36601   -0.00132   -0.21913
        -0.01733   -0.41958   -0.03431
        -0.16305   -0.04895   -1.75242
    site 20:
        -0.78413   -0.07054    0.11222
        -0.08644   -0.76130    0.05430
         0.15580    0.05734   -0.86028
    site 21:
        -1.14378    0.58693    0.11813
         0.66582   -1.58493   -0.08789
         0.03922   -0.02239   -0.72988
    site 22:
        -1.75753   -0.44802    0.97788
        -0.42938   -0.71897    0.39298
         0.84561    0.35710   -1.35412
    site 23:
        -0.60122    0.33097    0.08376
         0.44521   -1.60903   -0.46601
         0.13826   -0.35474   -0.64734
    site 24:
        -1.15873    0.64342    0.09555
         0.74089   -1.70195   -0.12687
         0.07311   -0.03934   -0.72702
    site 25:
        -0.85034    0.46860   -0.51891
         0.41059   -0.81092    0.45176
        -0.56722    0.55579   -0.99652
    site 26:
        -1.25447   -0.42691   -0.13582
        -0.51596   -1.53396    0.06110
        -0.15828    0.02473   -0.98631
    site 27:
        -1.66735   -0.36053    0.91223
        -0.42393   -0.75029    0.41880
         0.82214    0.31016   -1.53595
    site 28:
        -0.49206    0.29748    0.03816
         0.27166   -1.70406   -0.20710
         0.06867   -0.27707   -0.57609
    site 29:
        -0.85979    0.43334   -0.06392
         0.41119   -2.05251    0.10486
        -0.09029    0.08573   -0.70052
    site 30:
        -1.43177   -0.37489    0.37315
        -0.26968   -0.47663    0.08437
         0.50442    0.17161   -0.60476
    site 31:
        -1.26818   -0.43487   -0.19168
        -0.48891   -1.42057    0.01202
        -0.16282    0.02885   -1.00813
    site 32:
         4.96915    0.06833    0.26187
        -0.03101    4.86689    0.19440
        -0.08265    0.12989    5.14082
    site 33:
         4.82682   -0.15305    0.08058
         0.06101    5.10351   -0.06784
         0.07676    0.04458    4.81507
    site 34:
         4.72106    0.00802    0.22465
         0.01555    4.81212    0.02764
        -0.07745   -0.03234    4.94282
    site 35:
         4.15682   -0.08315   -0.13804
        -0.12558    4.23806   -0.09865
         0.30836   -0.02354    4.30143
    site 36:
         4.14439   -0.23180   -0.37795
        -0.21839    4.09628   -0.34027
         0.28596   -0.15138    3.87033
    site 37:
         3.87896   -0.15456   -0.27477
        -0.25349    4.03857   -0.15292
         0.34069    0.02641    4.07327
    site 38:
         4.25323    0.02547    0.29100
        -0.00629    4.23216    0.23890
        -0.13011    0.06421    4.06973
    site 39:
         4.08888   -0.02356    0.45948
         0.04851    4.58436    0.49789
         0.16467    0.32724    3.87059
  Z* charge neutrality: 6.881e-5 e pre-enforcement
```

Its mean ε∞ is 2.5080, and its Born charges differ from the first run's by at most 0.144 e.

The mean of ε∞ is 2.65 ± 0.02. Worked out again, it changes by 0.012 with ε∞ raised by the program's estimate of its error. With the field's response in HSE06 instead it is 2.51, which the error bar leaves out.

The mean static permittivity is 8.08 ± 0.19. Worked out again, it changes by 0.018 with every frequency raised by 0.09%, as the tests moved the first frozen mode, with its noise added in quadrature; by 0.186 with the Born charges raised by the program's estimate of their error; by 0.012 with ε∞ raised by the program's estimate of its error. In quadrature those give 0.188. With the field's response in HSE06 instead it is 7.96, which the error bar leaves out.

The error bars are numerical, and rounded up. They leave out the functional's own error, which is usually the larger, and all effects of temperature.


```
Our DFT code, r²SCAN, ε∞ and the Born charges: 40 atoms (P1 at rest), 4×3×2 k-points, 500 eV, 127 s on one NVIDIA H100 GPU
Our DFT code, HSE06, ε∞ and the Born charges: 40 atoms (P1 at rest), 3×2×1 k-points, 500 eV, 59 s on one NVIDIA H100 GPU
```

### Limits

The static value is harmonic, at 0 K and fixed cell shape, and leaves out any conduction by ions or electrons.

## Raman spectrum: polymorph S1 of Dy3V3Pb2F32

### The Raman tensors

A vibration scatters light if it changes the polarisability. The modes are from r²SCAN+rVV10. Third-order perturbation theory in r²SCAN, in our DFT code, gives how a shift of each atom changes the cell's polarisability. It bounds its own error by the change between its k-meshes and by a sum rule.

The log of the vibrations tells of the 4f electrons.

It returned these slopes of the polarisability in Å², for a shift of each atom along each axis, and 0.429 Å² as the bound on any one's error. They were then made to sum to zero over the atoms, and averaged over the symmetry.

| Atom | Shift | xx | yy | zz | yz | xz | xy |
| --- | --- | --- | --- | --- | --- | --- | --- |
| F1 | x | 2.7809 | 0.2570 | 0.8969 | 0.4969 | 0.9655 | -0.3403 |
| F1 | y | -0.8865 | -2.1585 | -0.8102 | 0.8520 | 0.1865 | 0.5349 |
| F1 | z | 1.8995 | 1.0343 | 3.1042 | -0.2536 | 0.9039 | 0.1154 |
| F2 | x | -0.8690 | -0.5776 | -1.0162 | 0.0456 | -0.2150 | 0.5589 |
| F2 | y | 0.7721 | 0.3279 | 0.7379 | 0.1124 | 0.2453 | 0.1786 |
| F2 | z | -0.3808 | -0.1656 | -1.5817 | 0.0361 | -0.1264 | -0.1739 |
| F3 | x | 3.0518 | 1.1563 | 2.0626 | 0.3754 | 2.3973 | 0.2109 |
| F3 | y | -0.1215 | -0.5107 | -0.4762 | 2.2923 | 0.1217 | 1.1505 |
| F3 | z | 1.9764 | 1.6911 | 7.7174 | -0.6123 | 1.6425 | 0.3644 |
| F4 | x | 2.5509 | 0.7647 | -0.0874 | 0.2864 | 0.5663 | 0.4541 |
| F4 | y | 0.8327 | 1.0201 | 0.3102 | 0.8729 | 0.3235 | 0.2793 |
| F4 | z | 3.0581 | 2.4351 | 2.2375 | 0.2605 | 0.0885 | 0.1882 |
| F5 | x | -3.8451 | -3.0492 | -2.5185 | -0.6111 | 0.6912 | 0.3706 |
| F5 | y | 0.3484 | 0.5144 | 0.1021 | 1.4264 | 0.1265 | -0.9461 |
| F5 | z | 1.4113 | 3.2345 | 3.3074 | 0.4951 | -0.3400 | -0.3155 |
| F6 | x | -0.8130 | -1.1464 | -0.4755 | -0.2325 | 0.6341 | 0.7228 |
| F6 | y | 0.5040 | 1.3007 | 1.0237 | 0.2362 | 0.5583 | 0.5337 |
| F6 | z | 0.7080 | 0.2013 | 1.5526 | 0.4905 | 0.3469 | 0.8748 |
| F7 | x | -1.6714 | 0.4320 | 0.8957 | 0.2015 | -0.4452 | 0.0673 |
| F7 | y | 0.5560 | 0.1459 | -0.2534 | -1.2781 | -0.1386 | -0.4044 |
| F7 | z | -1.4289 | -0.6843 | -1.1081 | 0.2598 | 0.0517 | -0.1125 |
| F8 | x | -4.6332 | -2.4423 | -1.4506 | -0.2979 | 0.3899 | 2.4308 |
| F8 | y | 2.5328 | 8.7849 | 2.8819 | -0.0426 | -0.1733 | -1.3684 |
| F8 | z | 0.2507 | 0.1127 | -0.1108 | 2.1341 | -1.0305 | -0.4948 |
| F9 | x | -0.2369 | -0.6135 | -0.1473 | 0.0888 | 0.0222 | 1.2826 |
| F9 | y | 2.8378 | 4.8947 | 3.2369 | -0.0818 | 0.1599 | -0.7106 |
| F9 | z | 0.2125 | 0.1515 | 0.6796 | 0.9758 | 0.0156 | -0.0505 |
| F10 | x | 1.3023 | 0.1624 | 0.0549 | 0.3751 | 1.5277 | 0.0873 |
| F10 | y | -0.6211 | -1.0906 | -1.3993 | 0.8124 | -0.0023 | 0.0194 |
| F10 | z | 3.9043 | 2.9313 | 5.1253 | -0.1064 | 1.3455 | 0.1853 |
| F11 | x | -6.5880 | -1.2286 | -2.4723 | 0.4083 | 1.4938 | -1.1454 |
| F11 | y | -0.8233 | -1.9047 | -1.2381 | 0.8695 | 0.1104 | -1.9433 |
| F11 | z | 1.0363 | 0.3586 | 3.2027 | -1.0821 | -2.0765 | 0.2569 |
| F12 | x | 4.1885 | 1.8077 | 1.1515 | 0.0987 | -0.3694 | -1.6598 |
| F12 | y | -3.4768 | -5.8818 | -2.3508 | 0.3564 | -0.2109 | 1.1082 |
| F12 | z | -0.7352 | 0.1421 | -0.6062 | -1.6022 | 0.6688 | 0.1621 |
| F13 | x | -0.7614 | -0.6181 | -0.7951 | -0.3189 | -1.6722 | -0.2229 |
| F13 | y | -0.4591 | -0.4704 | -0.3920 | -1.4474 | -0.4038 | -0.3294 |
| F13 | z | -1.7735 | -3.0068 | -4.3742 | -0.3980 | -0.8913 | -0.3382 |
| F14 | x | 3.7349 | 2.7697 | 2.7328 | 0.3390 | -0.0702 | -0.2505 |
| F14 | y | 0.8731 | 1.2936 | 0.7893 | -0.4671 | 0.0094 | 0.5707 |
| F14 | z | -0.0364 | -1.0816 | -1.7618 | -0.1427 | 0.7703 | 0.3103 |
| F15 | x | -4.7117 | -2.6529 | -1.6916 | -0.4960 | -0.0687 | -0.9740 |
| F15 | y | -1.3912 | -4.4357 | -1.8553 | -0.1181 | -0.3717 | -1.5428 |
| F15 | z | -0.4071 | 0.1244 | 0.1526 | -1.0752 | -1.3572 | -0.3131 |
| F16 | x | -0.2561 | -0.2343 | -0.2901 | 0.1324 | -2.0490 | -2.2325 |
| F16 | y | -2.2388 | -6.8263 | -4.2806 | -3.1516 | -0.2323 | -0.3519 |
| F16 | z | -1.5863 | -3.0201 | -5.4330 | -3.1897 | -0.1619 | 0.1581 |
| F17 | x | -1.4300 | -0.4315 | 0.4938 | -0.4846 | -1.2196 | -0.1610 |
| F17 | y | 0.8124 | 1.5364 | 1.1805 | -0.8477 | -0.1817 | -0.2092 |
| F17 | z | -3.9183 | -3.0299 | -3.5271 | 0.0759 | -0.2413 | -0.4872 |
| F18 | x | 7.4539 | 3.4261 | 2.6614 | 0.4791 | 0.0169 | 2.0355 |
| F18 | y | 2.0338 | 4.9577 | 1.9237 | 0.1870 | 0.4099 | 2.2639 |
| F18 | z | -0.7723 | 0.0604 | -0.8952 | 2.0585 | 2.1218 | 0.5219 |
| F19 | x | -4.2882 | -3.2894 | -3.5280 | -0.7104 | 0.0029 | 0.3030 |
| F19 | y | -0.7071 | -0.9089 | -0.4916 | 0.2238 | -0.0089 | -0.6150 |
| F19 | z | 0.2387 | 1.0981 | 2.5796 | 0.1765 | -0.5956 | -0.3287 |
| F20 | x | 1.0773 | 0.8992 | 1.2581 | 0.7755 | 2.3184 | 0.6088 |
| F20 | y | 0.3606 | 0.2998 | 0.2426 | 3.0597 | 0.4133 | 0.7108 |
| F20 | z | 2.4962 | 3.6536 | 9.2485 | 0.1813 | 1.2394 | 0.2241 |
| F21 | x | 3.7900 | 3.4460 | 2.9275 | 0.0334 | -1.4208 | 0.3732 |
| F21 | y | 0.7091 | 2.2198 | 1.2527 | -1.2808 | -0.0499 | 0.6176 |
| F21 | z | -2.6850 | -4.5841 | -6.2829 | 0.4025 | 1.2127 | -0.3110 |
| F22 | x | 3.0847 | 1.7570 | 1.2121 | 0.7257 | 0.3628 | -1.0590 |
| F22 | y | -3.9846 | -4.9456 | -2.7737 | -0.3037 | 0.1468 | 1.0683 |
| F22 | z | 1.1063 | 0.8793 | 1.8637 | -1.1777 | 0.2555 | -0.0672 |
| F23 | x | -5.7724 | -2.2867 | -2.6614 | 0.2698 | 0.6581 | -0.0552 |
| F23 | y | -0.3816 | -2.2544 | -1.1970 | 1.2061 | 0.0254 | -1.0459 |
| F23 | z | 1.8053 | 1.9401 | 4.0692 | -0.8390 | -1.3740 | 0.0270 |
| F24 | x | 2.0108 | 1.0832 | 1.1355 | -0.2200 | -0.6904 | -2.0829 |
| F24 | y | -2.4245 | -7.4196 | -3.4984 | -0.6641 | -0.7112 | 0.6017 |
| F24 | z | -1.2367 | -1.4961 | -1.8664 | -2.7152 | 0.4900 | -0.3787 |
| F25 | x | -2.4954 | -1.3070 | -1.0998 | -0.8214 | 0.1999 | 0.7145 |
| F25 | y | 2.8601 | 3.7090 | 1.8959 | -0.2851 | -0.5494 | -0.4833 |
| F25 | z | -0.5118 | -1.5012 | -1.6205 | 1.1368 | -0.2931 | -0.2165 |
| F26 | x | -4.3466 | -1.5084 | -2.9800 | 0.2872 | -2.0997 | 1.0680 |
| F26 | y | 1.4251 | 4.4061 | 3.1496 | -2.5856 | 0.8908 | -1.4976 |
| F26 | z | -1.6980 | -2.8505 | -6.3507 | 2.3163 | -2.3746 | 0.6504 |
| F27 | x | 0.4715 | 0.3083 | 0.3823 | -0.9463 | -0.1580 | 0.1272 |
| F27 | y | 0.3378 | 0.9367 | 0.2736 | -0.6046 | -0.6300 | 0.1913 |
| F27 | z | 0.4722 | 0.0461 | 1.5008 | -0.0033 | 0.4548 | -0.6472 |
| F28 | x | 2.9551 | -0.2582 | 1.9768 | 0.1802 | 0.3599 | -0.1017 |
| F28 | y | -0.0679 | 0.9910 | 0.7802 | -0.5526 | 0.1819 | 0.2958 |
| F28 | z | 0.2564 | 0.3866 | -2.4492 | 0.7494 | 0.6635 | 0.5953 |
| F29 | x | -1.3924 | -1.1581 | -0.7703 | -0.5612 | 1.0301 | 1.8714 |
| F29 | y | 2.0158 | 6.1325 | 3.3722 | 0.6953 | -0.7222 | -0.9366 |
| F29 | z | 0.5060 | 0.6506 | 1.4447 | 2.4288 | -0.5306 | -0.2707 |
| F30 | x | 2.3432 | 1.8038 | 1.5505 | -0.0165 | -0.2745 | -0.4324 |
| F30 | y | -1.3975 | -3.8615 | -2.5991 | 0.3681 | -0.5219 | 0.2228 |
| F30 | z | -0.1375 | 0.3762 | -0.0609 | -0.8012 | 0.4623 | 0.3010 |
| F31 | x | 7.7836 | 2.1154 | 3.1497 | 0.1320 | -1.7331 | 0.5934 |
| F31 | y | 1.0424 | 1.6000 | 1.0590 | -1.2778 | 0.0343 | 1.7827 |
| F31 | z | -1.3610 | -1.2686 | -3.4069 | 0.5633 | 2.3622 | 0.1797 |
| F32 | x | -1.6496 | -1.3294 | -0.8527 | 0.6552 | 0.0577 | -0.3828 |
| F32 | y | -1.0694 | -2.7343 | -0.9214 | 0.1317 | 0.6104 | -0.6254 |
| F32 | z | -0.7808 | -0.5910 | -0.9971 | -0.1836 | -0.4889 | 0.5423 |
| V1 | x | -0.3000 | 1.9023 | 1.4194 | -1.0548 | 2.5442 | -0.4698 |
| V1 | y | 0.1425 | 1.8591 | 0.0494 | 2.4380 | -1.0786 | -0.5198 |
| V1 | z | -0.4084 | 1.6209 | 2.4401 | 0.7365 | -0.0435 | -0.8968 |
| V2 | x | -2.2055 | -0.2178 | -0.8873 | -0.4060 | -0.7225 | -1.7178 |
| V2 | y | 0.2326 | -2.9565 | -0.7196 | -0.8395 | 0.0536 | -0.0872 |
| V2 | z | 0.5489 | -0.1201 | -1.8066 | -0.9562 | -0.6087 | -0.3301 |
| V3 | x | 1.4786 | -0.4885 | -1.8407 | -0.2874 | -3.2910 | 1.4286 |
| V3 | y | 0.8901 | 1.1923 | 0.8890 | -1.0998 | 0.7607 | 0.9808 |
| V3 | z | -0.0451 | 0.6610 | -3.8478 | -0.0283 | -0.7697 | -0.6350 |
| Dy1 | x | -0.6404 | 0.4290 | -0.3439 | -0.0867 | 0.3311 | -0.6703 |
| Dy1 | y | -0.7900 | -0.7076 | -0.1847 | -0.3154 | -0.4489 | 0.0650 |
| Dy1 | z | 1.9399 | -0.2081 | 3.8959 | 0.0393 | 0.2760 | -0.2766 |
| Dy2 | x | 1.2006 | -0.3748 | -0.5111 | 0.9336 | 0.4588 | -0.3694 |
| Dy2 | y | -0.9027 | 1.2939 | 0.0943 | -0.2566 | 0.9322 | 0.7552 |
| Dy2 | z | -1.9677 | -0.9239 | -1.7922 | -0.5324 | -0.2027 | -0.8362 |
| Dy3 | x | -0.4557 | 1.5372 | 1.4682 | -0.7918 | -0.3956 | -0.0824 |
| Dy3 | y | 0.6706 | 1.3781 | 0.9306 | 0.4036 | -0.4937 | -0.2674 |
| Dy3 | z | 0.6892 | 0.6088 | -2.0774 | 0.5772 | -0.5114 | 1.1771 |
| Pb1 | x | -2.1701 | -0.5702 | -0.2821 | -0.3306 | -0.4378 | -0.3400 |
| Pb1 | y | -0.8865 | -1.9379 | -1.4575 | -0.3597 | 0.1289 | -0.0604 |
| Pb1 | z | -0.6773 | -0.9528 | -1.1099 | -0.9200 | 0.1204 | 0.9301 |
| Pb2 | x | 0.2736 | -0.2743 | -0.7279 | 1.3542 | 0.3038 | -0.5587 |
| Pb2 | y | -0.1596 | 0.2104 | 0.7237 | 1.3159 | 0.4995 | 0.0134 |
| Pb2 | z | -1.9680 | 1.0861 | -1.0551 | 0.5249 | -1.4743 | -0.2840 |

Summing over the atoms with a mode's eigenvector, over the roots of the masses, gives its Raman tensor, in Å²/√amu. A degenerate mode has one for each partner.

| cm⁻¹ | Symmetry | xx | yy | zz | yz | xz | xy |
| --- | --- | --- | --- | --- | --- | --- | --- |
| 36.6 | A | -0.012 | -0.013 | 0.015 | 0.086 | -0.027 | -0.031 |
| 43.1 | A | 0.000 | 0.037 | 0.032 | 0.004 | 0.048 | 0.018 |
| 48.2 | A | -0.024 | -0.018 | -0.011 | -0.019 | 0.070 | -0.011 |
| 54.6 | A | -0.013 | 0.061 | 0.087 | 0.023 | 0.020 | 0.021 |
| 60.9 | A | -0.038 | -0.020 | -0.123 | -0.035 | -0.002 | -0.041 |
| 65.2 | A | -0.081 | -0.120 | -0.203 | 0.039 | 0.020 | -0.013 |
| 70.1 | A | 0.040 | -0.064 | -0.020 | 0.006 | -0.026 | -0.040 |
| 72.3 | A | 0.081 | 0.073 | 0.218 | -0.007 | -0.023 | 0.030 |
| 78.3 | A | 0.116 | 0.144 | 0.074 | 0.064 | 0.008 | -0.013 |
| 81.2 | A | 0.024 | 0.011 | 0.178 | -0.028 | -0.043 | 0.013 |
| 84.1 | A | 0.056 | 0.077 | 0.177 | -0.040 | -0.024 | -0.022 |
| 88.1 | A | -0.014 | 0.106 | 0.134 | 0.047 | 0.030 | -0.022 |
| 91.3 | A | 0.046 | 0.021 | -0.045 | -0.062 | 0.035 | 0.015 |
| 92.6 | A | -0.036 | -0.042 | 0.047 | -0.002 | -0.064 | 0.011 |
| 96.2 | A | 0.039 | 0.009 | -0.120 | -0.062 | 0.003 | -0.020 |
| 97.7 | A | -0.082 | -0.104 | 0.003 | 0.012 | -0.003 | 0.004 |
| 101.3 | A | 0.104 | -0.138 | 0.050 | -0.037 | 0.016 | -0.027 |
| 103.1 | A | 0.086 | -0.055 | -0.067 | -0.105 | -0.014 | -0.010 |
| 106.1 | A | 0.156 | -0.040 | -0.071 | -0.008 | 0.012 | 0.031 |
| 107.1 | A | -0.043 | -0.158 | 0.046 | 0.040 | -0.023 | 0.012 |
| 111.0 | A | -0.008 | -0.113 | 0.006 | -0.023 | -0.001 | 0.004 |
| 115.2 | A | 0.067 | 0.040 | 0.021 | -0.049 | 0.020 | -0.059 |
| 120.3 | A | 0.107 | 0.057 | 0.206 | 0.053 | -0.006 | -0.038 |
| 121.9 | A | -0.087 | -0.182 | -0.090 | 0.055 | 0.008 | 0.012 |
| 127.5 | A | 0.090 | 0.123 | -0.046 | 0.050 | -0.027 | 0.001 |
| 129.3 | A | 0.193 | 0.057 | -0.032 | 0.137 | -0.047 | 0.046 |
| 131.4 | A | 0.092 | 0.140 | 0.013 | -0.093 | 0.017 | 0.033 |
| 134.4 | A | 0.122 | 0.035 | 0.077 | -0.043 | 0.037 | -0.045 |
| 135.9 | A | -0.062 | 0.118 | 0.084 | 0.030 | -0.050 | -0.043 |
| 144.9 | A | -0.006 | -0.115 | -0.121 | 0.048 | 0.092 | -0.012 |
| 146.2 | A | -0.090 | 0.002 | -0.069 | 0.070 | -0.011 | -0.061 |
| 148.7 | A | 0.092 | 0.111 | -0.106 | 0.073 | -0.105 | 0.060 |
| 151.5 | A | -0.217 | 0.124 | -0.055 | -0.067 | 0.041 | 0.000 |
| 153.0 | A | -0.036 | 0.045 | 0.031 | -0.115 | -0.073 | 0.003 |
| 162.0 | A | 0.131 | 0.041 | -0.023 | 0.000 | -0.020 | -0.017 |
| 168.0 | A | 0.097 | 0.042 | -0.113 | 0.016 | -0.026 | -0.076 |
| 171.6 | A | -0.057 | -0.155 | -0.065 | -0.059 | -0.075 | 0.092 |
| 173.5 | A | 0.027 | -0.175 | -0.057 | 0.126 | -0.004 | -0.040 |
| 175.7 | A | 0.130 | 0.220 | 0.423 | 0.015 | 0.024 | -0.188 |
| 179.9 | A | -0.247 | -0.232 | 0.037 | 0.077 | 0.054 | -0.035 |
| 187.1 | A | 0.031 | 0.145 | 0.290 | -0.308 | -0.036 | 0.006 |
| 188.5 | A | -0.076 | 0.034 | -0.329 | 0.111 | -0.031 | -0.009 |
| 199.3 | A | -0.009 | 0.150 | 0.090 | -0.125 | 0.294 | 0.217 |
| 201.0 | A | -0.159 | 0.000 | -0.150 | -0.127 | 0.009 | 0.124 |
| 203.7 | A | -0.185 | 0.151 | -0.158 | 0.032 | 0.107 | 0.039 |
| 209.2 | A | 0.465 | 0.133 | 0.266 | 0.205 | 0.175 | 0.018 |
| 213.8 | A | -0.144 | -0.183 | 0.081 | -0.002 | 0.039 | 0.240 |
| 215.8 | A | -0.183 | -0.009 | -0.011 | -0.185 | 0.075 | 0.123 |
| 218.3 | A | -0.145 | -0.107 | -0.056 | -0.051 | 0.166 | -0.218 |
| 220.9 | A | 0.140 | 0.288 | -0.144 | 0.087 | 0.001 | 0.128 |
| 225.1 | A | -0.323 | 0.003 | -0.173 | -0.079 | -0.038 | 0.191 |
| 228.8 | A | -0.289 | -0.099 | -0.239 | -0.162 | -0.184 | 0.125 |
| 233.9 | A | -0.205 | -0.380 | -0.504 | 0.109 | -0.001 | -0.047 |
| 237.2 | A | 0.070 | 0.214 | 0.334 | -0.075 | -0.055 | -0.022 |
| 243.6 | A | 0.010 | 0.094 | 0.338 | -0.190 | 0.003 | -0.098 |
| 246.3 | A | -0.062 | 0.048 | -0.351 | -0.265 | -0.276 | -0.012 |
| 254.7 | A | -0.108 | -0.003 | -0.113 | -0.183 | 0.180 | 0.094 |
| 258.8 | A | 0.017 | -0.096 | -0.277 | 0.147 | -0.045 | 0.161 |
| 260.3 | A | 0.136 | -0.021 | 0.060 | 0.170 | -0.211 | -0.143 |
| 266.4 | A | -0.150 | 0.135 | 0.006 | 0.115 | 0.079 | 0.193 |
| 275.9 | A | -0.002 | 0.085 | -0.158 | -0.003 | 0.187 | 0.061 |
| 279.8 | A | 0.364 | 0.111 | 0.223 | -0.235 | 0.118 | 0.152 |
| 285.4 | A | -0.080 | -0.070 | -0.205 | -0.061 | 0.002 | 0.087 |
| 291.3 | A | -0.080 | 0.114 | 0.106 | -0.008 | 0.093 | 0.067 |
| 296.0 | A | 0.122 | -0.137 | -0.364 | -0.091 | -0.030 | -0.060 |
| 298.5 | A | -0.394 | -0.032 | 0.316 | 0.046 | -0.189 | 0.039 |
| 301.5 | A | 0.263 | -0.293 | -0.057 | 0.087 | -0.144 | -0.192 |
| 304.2 | A | 0.005 | -0.078 | 0.165 | -0.077 | 0.114 | 0.441 |
| 305.2 | A | 0.187 | -0.073 | 0.032 | -0.098 | -0.051 | -0.188 |
| 309.3 | A | -0.197 | -0.562 | 0.453 | 0.245 | -0.257 | -0.270 |
| 314.1 | A | 0.143 | 0.031 | 0.136 | -0.228 | -0.011 | 0.022 |
| 317.6 | A | 0.331 | -0.609 | -0.072 | -0.307 | 0.051 | -0.279 |
| 319.6 | A | -0.579 | 0.235 | 0.424 | 0.335 | -0.702 | -0.115 |
| 323.1 | A | 0.102 | 0.292 | -0.410 | 0.154 | -0.012 | -0.076 |
| 323.1 | A | 0.135 | -0.228 | 0.451 | 0.506 | -0.011 | 0.295 |
| 328.8 | A | 0.129 | -0.436 | 0.442 | 0.120 | -0.277 | -0.289 |
| 333.0 | A | 0.506 | -0.531 | -0.505 | 0.218 | 0.227 | 0.122 |
| 333.8 | A | 0.287 | 0.249 | -0.083 | 0.610 | 0.345 | -0.042 |
| 341.2 | A | 0.428 | -0.159 | -0.205 | -0.603 | -0.499 | -0.572 |
| 343.8 | A | -0.909 | -0.488 | -0.204 | -0.282 | 0.015 | -0.035 |
| 347.9 | A | -0.336 | 0.562 | 0.514 | -0.009 | -0.038 | 0.086 |
| 350.6 | A | -0.291 | -0.212 | -0.103 | -0.393 | 0.113 | 0.081 |
| 351.6 | A | -0.227 | 0.175 | -0.153 | -0.204 | -0.245 | -0.263 |
| 353.3 | A | -0.829 | 0.954 | 0.092 | -0.696 | 0.277 | 0.463 |
| 357.6 | A | -0.356 | 0.210 | 0.676 | -0.793 | -0.298 | -0.137 |
| 373.6 | A | 0.043 | -0.052 | -0.099 | 0.107 | 0.196 | 0.094 |
| 388.3 | A | -0.002 | -0.438 | -0.569 | 0.156 | 0.333 | -0.080 |
| 404.8 | A | -0.120 | -0.111 | -0.004 | 0.074 | -0.008 | -0.263 |
| 411.4 | A | -0.111 | -0.210 | 0.193 | 0.104 | 0.070 | -0.039 |
| 421.7 | A | 0.515 | -0.185 | 0.238 | 0.165 | 0.161 | 0.250 |
| 429.2 | A | -0.307 | 0.020 | -0.334 | 0.251 | 0.127 | -0.093 |
| 431.1 | A | 0.573 | 0.711 | 0.719 | 0.108 | 0.078 | -0.016 |
| 441.5 | A | 0.069 | 0.152 | 0.056 | -0.231 | -0.246 | -0.008 |
| 450.5 | A | -0.078 | -0.313 | -0.385 | 0.006 | -0.067 | -0.297 |
| 462.3 | A | -0.035 | 0.094 | 0.102 | 0.178 | 0.387 | -0.039 |
| 469.0 | A | 0.632 | 0.137 | 0.293 | -0.015 | 0.078 | 0.464 |
| 476.4 | A | -0.536 | -0.658 | -0.458 | 0.203 | 0.063 | 0.428 |
| 481.4 | A | -0.187 | -0.550 | 0.000 | -0.137 | 0.226 | -0.056 |
| 497.5 | A | 0.623 | 0.343 | -0.097 | 0.081 | -0.126 | -0.187 |
| 499.4 | A | -0.084 | -0.003 | 0.074 | 0.009 | 0.289 | 0.028 |
| 510.6 | A | 0.104 | 0.632 | -0.637 | 0.119 | -0.142 | -0.158 |
| 546.1 | A | -0.095 | 0.502 | 0.272 | 0.151 | -0.228 | 0.168 |
| 561.0 | A | 1.824 | 1.547 | 1.270 | 0.160 | 0.079 | -0.170 |
| 573.0 | A | 1.529 | 2.125 | 2.076 | -0.052 | -0.119 | -0.155 |
| 583.9 | A | -1.111 | -0.899 | -0.504 | 0.291 | 0.482 | -0.010 |
| 629.9 | A | -0.880 | -1.021 | -0.501 | -0.121 | -0.175 | 0.104 |
| 646.8 | A | -2.316 | -1.687 | -2.205 | 0.197 | -0.228 | -0.119 |
| 674.0 | A | 0.869 | 1.807 | 0.852 | 0.039 | -0.054 | -0.631 |
| 683.4 | A | 1.175 | 2.065 | 1.267 | 0.313 | -0.132 | -0.405 |
| 739.4 | A | 0.606 | -0.018 | -0.395 | -0.332 | -0.546 | 0.278 |
| 748.0 | A | 0.312 | 0.353 | 0.520 | -0.381 | 0.546 | -0.067 |
| 754.1 | A | -1.819 | -0.551 | -0.547 | -0.140 | 0.890 | -0.537 |
| 764.4 | A | 1.403 | 2.181 | 1.573 | 0.726 | 0.168 | 0.392 |
| 766.9 | A | 1.251 | 0.723 | 1.948 | -0.246 | 0.336 | 0.213 |
| 779.0 | A | 0.385 | 0.959 | 0.349 | 0.221 | 0.120 | -0.312 |
| 792.1 | A | -0.716 | -0.104 | 0.108 | 0.839 | -0.266 | -0.051 |
| 809.4 | A | 1.125 | 1.458 | 2.678 | -0.095 | 0.451 | -0.124 |

### The lines of a powder

A powder sees only a tensor's mean a and its anisotropy γ, summed in squares over any partners. The activity, here for each primitive cell, is 45a² + 7γ², and the depolarisation ratio is 3γ²/(45a² + 4γ²), which is 0.75 unless the mode keeps the whole symmetry. For the strongest line, at 647 cm⁻¹ (A), a² = 4.2821 and γ² = 0.6523 Å⁴/amu, so 45a² + 7γ² = 197.26. A line's area is the activity times (ν₀ − ν)⁴ (n + 1)/ν, where ν₀ is the laser's 18,797 cm⁻¹ and n is the mode's occupation, here 0.047 at 300 K. These modes include polar ones. Light that is sent straight back makes a wave along its own path, whose field mixes those modes and moves some of their scattering to other frequencies. So the waves were found for 300 directions, and each one's scattering was shared among the modes that it is made of, with a weight of 1/(1 + (Δ/15 cm⁻¹)⁴) for its distance Δ from each. That usually lowers a polar line's activity, and mixing can raise it. The depolarisation ratios are those of the plain tensors. For this line the activity that is seen becomes 186.29. As the share of the light that is sent straight back, this line's is 36.5 × 10⁻⁹ per cm and steradian.

| cm⁻¹ | Symmetry | a² | γ² | Activity (Å⁴/amu) | Activity seen | Depolarisation | Area (strongest = 100) | Kinetic energy and motion |
| --- | --- | --- | --- | --- | --- | --- | --- | --- |
| 36.6 | A | 0 | 0.0278 | 0.195 | 0.197 | 0.75 | 12.7 | F 38%, Pb 28%, Dy 24% |
| 43.1 | A | 0.0005 | 0.0091 | 0.0871 | 0.0870 | 0.46 | 4.1 | F 62%, Dy 21% |
| 48.2 | A | 0.0003 | 0.0162 | 0.128 | 0.130 | 0.62 | 4.9 | F 42%, Pb 23%, Dy 22% |
| 54.6 | A | 0.0020 | 0.0122 | 0.177 | 0.186 | 0.26 | 5.6 | F 84%; turns VF₆ groups |
| 60.9 | A | 0.0037 | 0.0178 | 0.290 | 0.282 | 0.23 | 6.9 | F 49%, Pb 21%, Dy 18% |
| 65.2 | A | 0.0181 | 0.0180 | 0.940 | 0.932 | 0.06 | 20.0 | F 65% |
| 70.1 | A | 0.0002 | 0.0151 | 0.115 | 0.122 | 0.65 | 2.3 | F 72% |
| 72.3 | A | 0.0153 | 0.0244 | 0.859 | 0.851 | 0.09 | 15.1 | F 74% |
| 78.3 | A | 0.0124 | 0.0167 | 0.674 | 0.642 | 0.08 | 9.8 | F 64%, Dy 19% |
| 81.2 | A | 0.0050 | 0.0344 | 0.467 | 0.497 | 0.28 | 7.1 | F 46%, Pb 25%, Dy 17% |
| 84.1 | A | 0.0107 | 0.0206 | 0.626 | 0.726 | 0.11 | 9.7 | F 57%, Dy 19% |
| 88.1 | A | 0.0057 | 0.0293 | 0.461 | 0.446 | 0.24 | 5.5 | F 56%, Dy 18%, Pb 17% |
| 91.3 | A | 0.0001 | 0.0225 | 0.160 | 0.137 | 0.73 | 1.6 | F 79% |
| 92.6 | A | 0.0001 | 0.0202 | 0.146 | 0.176 | 0.71 | 2.0 | F 68%, Dy 16% |
| 96.2 | A | 0.0006 | 0.0342 | 0.266 | 0.228 | 0.63 | 2.4 | F 64%, Pb 18% |
| 97.7 | A | 0.0037 | 0.0101 | 0.237 | 0.244 | 0.15 | 2.5 | F 81% |
| 101.3 | A | 0 | 0.0553 | 0.389 | 0.456 | 0.75 | 4.4 | F 72%, Dy 20% |
| 103.1 | A | 0.0001 | 0.0554 | 0.395 | 0.348 | 0.73 | 3.2 | F 80% |
| 106.1 | A | 0.0002 | 0.0490 | 0.353 | 0.337 | 0.71 | 3.0 | F 81%; turns VF₆ groups |
| 107.1 | A | 0.0026 | 0.0382 | 0.386 | 0.372 | 0.42 | 3.2 | F 80% |
| 111.0 | A | 0.0015 | 0.0143 | 0.166 | 0.191 | 0.35 | 1.5 | F 49%, Dy 25%, Pb 20% |
| 115.2 | A | 0.0018 | 0.0206 | 0.226 | 0.234 | 0.38 | 1.8 | F 68%, Dy 19% |
| 120.3 | A | 0.0153 | 0.0300 | 0.898 | 0.695 | 0.11 | 4.9 | F 62%, Dy 33% |
| 121.9 | A | 0.0143 | 0.0183 | 0.771 | 0.815 | 0.08 | 5.6 | F 72% |
| 127.5 | A | 0.0031 | 0.0336 | 0.375 | 0.490 | 0.37 | 3.1 | F 70%, Dy 19% |
| 129.3 | A | 0.0052 | 0.108 | 0.993 | 0.868 | 0.49 | 5.4 | F 77% |
| 131.4 | A | 0.0067 | 0.0425 | 0.600 | 0.601 | 0.27 | 3.6 | F 77% |
| 134.4 | A | 0.0061 | 0.0215 | 0.425 | 0.410 | 0.18 | 2.4 | F 71%, Dy 19% |
| 135.9 | A | 0.0022 | 0.0431 | 0.400 | 0.499 | 0.48 | 2.8 | F 62%, Dy 29% |
| 144.9 | A | 0.0065 | 0.0451 | 0.607 | 0.577 | 0.29 | 2.9 | F 70%, Dy 20% |
| 146.2 | A | 0.0027 | 0.0334 | 0.357 | 0.473 | 0.39 | 2.4 | F 77%, Dy 19% |
| 148.7 | A | 0.0010 | 0.103 | 0.770 | 0.601 | 0.67 | 2.9 | F 78% |
| 151.5 | A | 0.0024 | 0.106 | 0.853 | 0.865 | 0.60 | 4.1 | F 84% |
| 153.0 | A | 0.0002 | 0.0612 | 0.437 | 0.390 | 0.72 | 1.8 | F 85% |
| 162.0 | A | 0.0024 | 0.0199 | 0.249 | 0.350 | 0.32 | 1.5 | F 77%, Dy 18% |
| 168.0 | A | 0.0001 | 0.0556 | 0.393 | 0.537 | 0.74 | 2.1 | F 68%, Dy 20% |
| 171.6 | A | 0.0086 | 0.0615 | 0.816 | 0.823 | 0.29 | 3.1 | F 83% |
| 173.5 | A | 0.0047 | 0.0833 | 0.793 | 1.14 | 0.46 | 4.3 | F 90%; bends VF₆ groups |
| 175.7 | A | 0.0664 | 0.176 | 4.22 | 3.39 | 0.14 | 12.4 | F 78% |
| 179.9 | A | 0.0217 | 0.107 | 1.72 | 1.78 | 0.23 | 6.3 | F 84% |
| 187.1 | A | 0.0240 | 0.340 | 3.46 | 3.33 | 0.42 | 11.0 | F 87% |
| 188.5 | A | 0.0153 | 0.144 | 1.70 | 1.78 | 0.34 | 5.8 | F 74% |
| 199.3 | A | 0.0060 | 0.467 | 3.54 | 2.87 | 0.66 | 8.6 | F 82% |
| 201.0 | A | 0.0106 | 0.119 | 1.31 | 1.33 | 0.37 | 3.9 | F 81% |
| 203.7 | A | 0.0041 | 0.147 | 1.21 | 1.82 | 0.57 | 5.2 | F 87% |
| 209.2 | A | 0.0831 | 0.302 | 5.85 | 5.39 | 0.18 | 14.8 | F 90% |
| 213.8 | A | 0.0067 | 0.239 | 1.97 | 2.21 | 0.57 | 5.9 | F 86% |
| 215.8 | A | 0.0046 | 0.194 | 1.57 | 1.87 | 0.59 | 4.9 | F 85% |
| 218.3 | A | 0.0105 | 0.239 | 2.15 | 1.85 | 0.50 | 4.7 | F 88% |
| 220.9 | A | 0.0089 | 0.216 | 1.91 | 1.88 | 0.51 | 4.7 | F 96% |
| 225.1 | A | 0.0270 | 0.212 | 2.70 | 2.66 | 0.31 | 6.5 | F 84%; bends VF₆ groups |
| 228.8 | A | 0.0438 | 0.257 | 3.77 | 3.55 | 0.26 | 8.5 | F 91% |
| 233.9 | A | 0.132 | 0.110 | 6.70 | 6.30 | 0.05 | 14.5 | F 88% |
| 237.2 | A | 0.0424 | 0.0797 | 2.47 | 1.96 | 0.11 | 4.4 | F 90% |
| 243.6 | A | 0.0218 | 0.225 | 2.55 | 2.61 | 0.36 | 5.6 | F 92% |
| 246.3 | A | 0.0149 | 0.566 | 4.63 | 4.50 | 0.58 | 9.5 | F 77% |
| 254.7 | A | 0.0056 | 0.236 | 1.90 | 1.99 | 0.59 | 4.0 | F 93% |
| 258.8 | A | 0.0141 | 0.214 | 2.13 | 2.68 | 0.43 | 5.2 | F 93% |
| 260.3 | A | 0.0034 | 0.300 | 2.25 | 2.29 | 0.66 | 4.5 | F 81% |
| 266.4 | A | 0 | 0.232 | 1.62 | 1.68 | 0.75 | 3.1 | F 83% |
| 275.9 | A | 0.0006 | 0.161 | 1.16 | 1.66 | 0.72 | 2.9 | F 71%, V 22% |
| 279.8 | A | 0.0541 | 0.325 | 4.71 | 3.01 | 0.26 | 5.2 | F 91% |
| 285.4 | A | 0.0140 | 0.0509 | 0.987 | 1.49 | 0.18 | 2.5 | F 89% |
| 291.3 | A | 0.0022 | 0.0754 | 0.626 | 0.729 | 0.57 | 1.2 | F 81% |
| 296.0 | A | 0.0160 | 0.215 | 2.23 | 2.10 | 0.41 | 3.3 | F 94% |
| 298.5 | A | 0.0014 | 0.496 | 3.53 | 3.49 | 0.73 | 5.5 | F 80%, V 15% |
| 301.5 | A | 0.0009 | 0.428 | 3.03 | 3.12 | 0.73 | 4.8 | F 76%, V 21%; bends VF₆ groups |
| 304.2 | A | 0.0010 | 0.686 | 4.85 | 3.72 | 0.74 | 5.7 | F 79%, V 19%; bends VF₆ groups |
| 305.2 | A | 0.0024 | 0.195 | 1.47 | 3.40 | 0.66 | 5.2 | F 80%, V 19%; bends VF₆ groups |
| 309.3 | A | 0.0104 | 1.39 | 10.2 | 8.81 | 0.69 | 13.2 | F 95%; bends VF₆ groups |
| 314.1 | A | 0.0107 | 0.169 | 1.67 | 3.10 | 0.44 | 4.5 | F 78%, V 20%; bends VF₆ groups |
| 317.6 | A | 0.0136 | 1.19 | 8.96 | 10.3 | 0.67 | 14.7 | F 91%; bends VF₆ groups |
| 319.6 | A | 0.0007 | 2.71 | 19.0 | 15.5 | 0.75 | 22.0 | F 84%, V 15%; bends VF₆ groups |
| 323.1 | A | 0 | 0.485 | 3.40 | 5.14 | 0.75 | 7.2 | F 93% |
| 323.1 | A | 0.0143 | 1.38 | 10.3 | 7.85 | 0.67 | 11.0 | F 81%, V 16%; bends VF₆ groups |
| 328.8 | A | 0.0020 | 1.12 | 7.91 | 7.51 | 0.73 | 10.2 | F 92%; bends VF₆ groups |
| 333.0 | A | 0.0312 | 1.39 | 11.1 | 10.6 | 0.60 | 14.2 | F 80%, V 17%; bends VF₆ groups |
| 333.8 | A | 0.0228 | 1.60 | 12.2 | 13.5 | 0.65 | 18.0 | F 90%; bends VF₆ groups |
| 341.2 | A | 0.0005 | 3.20 | 22.4 | 24.5 | 0.75 | 31.6 | F 87%; bends VF₆ groups |
| 343.8 | A | 0.285 | 0.621 | 17.2 | 15.0 | 0.12 | 19.1 | F 88%; bends VF₆ groups |
| 347.9 | A | 0.0610 | 0.793 | 8.29 | 7.32 | 0.40 | 9.2 | F 92%; bends VF₆ groups |
| 350.6 | A | 0.0409 | 0.547 | 5.67 | 7.17 | 0.41 | 8.9 | F 88%; bends VF₆ groups |
| 351.6 | A | 0.0047 | 0.650 | 4.76 | 10.3 | 0.69 | 12.7 | F 89% |
| 353.3 | A | 0.0052 | 4.71 | 33.2 | 25.9 | 0.74 | 31.8 | F 95%; bends VF₆ groups |
| 357.6 | A | 0.0312 | 3.01 | 22.5 | 20.4 | 0.67 | 24.6 | F 86%; bends VF₆ groups |
| 373.6 | A | 0.0013 | 0.192 | 1.41 | 2.07 | 0.70 | 2.3 | F 98% |
| 388.3 | A | 0.113 | 0.688 | 9.90 | 9.60 | 0.26 | 10.3 | F 98%; stretches Pb–F |
| 404.8 | A | 0.0062 | 0.236 | 1.93 | 2.17 | 0.58 | 2.2 | F 98%; stretches Pb–F |
| 411.4 | A | 0.0018 | 0.184 | 1.37 | 1.16 | 0.67 | 1.1 | F 99%; stretches V–F out of phase |
| 421.7 | A | 0.0359 | 0.719 | 6.65 | 7.28 | 0.48 | 6.9 | F 99%; stretches Pb–F |
| 429.2 | A | 0.0428 | 0.380 | 4.59 | 4.77 | 0.33 | 4.4 | F 98%; stretches Pb–F |
| 431.1 | A | 0.445 | 0.0741 | 20.6 | 17.9 | 0.01 | 16.5 | F 97%; stretches Pb–F |
| 441.5 | A | 0.0086 | 0.350 | 2.84 | 4.67 | 0.59 | 4.2 | F 96%; stretches Pb–F |
| 450.5 | A | 0.0668 | 0.357 | 5.50 | 4.96 | 0.24 | 4.3 | F 99%; stretches Pb–F |
| 462.3 | A | 0.0029 | 0.566 | 4.09 | 5.66 | 0.71 | 4.7 | F 96%; stretches V–F out of phase |
| 469.0 | A | 0.125 | 0.858 | 11.6 | 10.7 | 0.28 | 8.8 | F 96%; stretches V–F out of phase |
| 476.4 | A | 0.303 | 0.716 | 18.7 | 12.4 | 0.13 | 10.0 | F 97%; stretches V–F out of phase |
| 481.4 | A | 0.0603 | 0.454 | 5.89 | 5.54 | 0.30 | 4.4 | F 94% |
| 497.5 | A | 0.0840 | 0.568 | 7.76 | 6.00 | 0.28 | 4.6 | F 92%; stretches Pb–F |
| 499.4 | A | 0 | 0.272 | 1.90 | 4.14 | 0.75 | 3.1 | F 94%; stretches Pb–F |
| 510.6 | A | 0.0011 | 1.40 | 9.83 | 9.03 | 0.74 | 6.6 | F 94%; stretches Pb–F |
| 546.1 | A | 0.0513 | 0.581 | 6.37 | 5.94 | 0.38 | 4.0 | F 93%; stretches Pb–F |
| 561.0 | A | 2.39 | 0.412 | 111 | 141 | 0.01 | 90.9 | F 97%; stretches Pb–F |
| 573.0 | A | 3.65 | 0.451 | 167 | 127 | 0.01 | 80.0 | F 97%; stretches Pb–F |
| 583.9 | A | 0.702 | 1.24 | 40.2 | 35.4 | 0.10 | 21.7 | F 95%; stretches Pb–F |
| 629.9 | A | 0.641 | 0.384 | 31.6 | 30.7 | 0.04 | 17.1 | F 83%, V 17%; stretches V–F |
| 646.8 | A | 4.28 | 0.652 | 197 | 186 | 0.01 | 100.0 | F 85%; stretches V–F |
| 674.0 | A | 1.38 | 2.10 | 77.0 | 66.6 | 0.09 | 33.9 | F 69%, V 30%; stretches V–F out of phase |
| 683.4 | A | 2.26 | 1.56 | 112 | 93.1 | 0.04 | 46.6 | F 94%; stretches V–F |
| 739.4 | A | 0.0042 | 2.22 | 15.8 | 16.8 | 0.73 | 7.6 | F 68%, V 32%; stretches V–F out of phase |
| 748.0 | A | 0.156 | 1.38 | 16.7 | 27.7 | 0.33 | 12.3 | F 69%, V 31%; stretches V–F out of phase |
| 754.1 | A | 0.946 | 4.91 | 76.9 | 61.5 | 0.24 | 27.2 | F 70%, V 30%; stretches V–F out of phase |
| 764.4 | A | 2.96 | 2.63 | 151 | 110 | 0.05 | 47.8 | F 73%, V 27%; stretches V–F out of phase |
| 766.9 | A | 1.71 | 1.79 | 89.4 | 95.6 | 0.06 | 41.3 | F 75%, V 25%; stretches V–F out of phase |
| 779.0 | A | 0.318 | 0.832 | 20.1 | 23.7 | 0.14 | 10.0 | F 77%, V 23%; stretches V–F |
| 792.1 | A | 0.0564 | 2.88 | 22.7 | 27.7 | 0.61 | 11.5 | F 63%, V 37%; stretches V–F out of phase |
| 809.4 | A | 3.08 | 2.69 | 157 | 122 | 0.05 | 49.3 | F 69%, V 31%; stretches V–F out of phase |

The Raman tensors are static ones, which hold for a laser well below the crystal's electronic transitions. On its k-mesh, r²SCAN+rVV10 gives 3.00 eV for both the gap and the smallest direct gap. The r²SCAN run for the field gives a gap of 3.00 eV on its own mesh. HSE06 gives 4.46 eV, on the mesh of its run in a field. The laser's 2.33 eV is 0.67 eV below the smallest calculated gap, where the approach to resonance can already strengthen some lines more than others.

These gaps are only a guide to where absorption starts, since semilocal functionals tend to make gaps too small, a k-mesh can miss the band edges, and excitons are left out. The modes' frequencies and symmetries don't depend on the laser, but the strengths are those of scattering far from resonance, and a spectrum measured with this laser may have different ones.

The 4f levels of Dy are in the core, so the gaps and the tensors leave out their transitions. Any that lie near or below the laser's energy could add resonance, luminescence or electronic Raman lines to a measured spectrum.

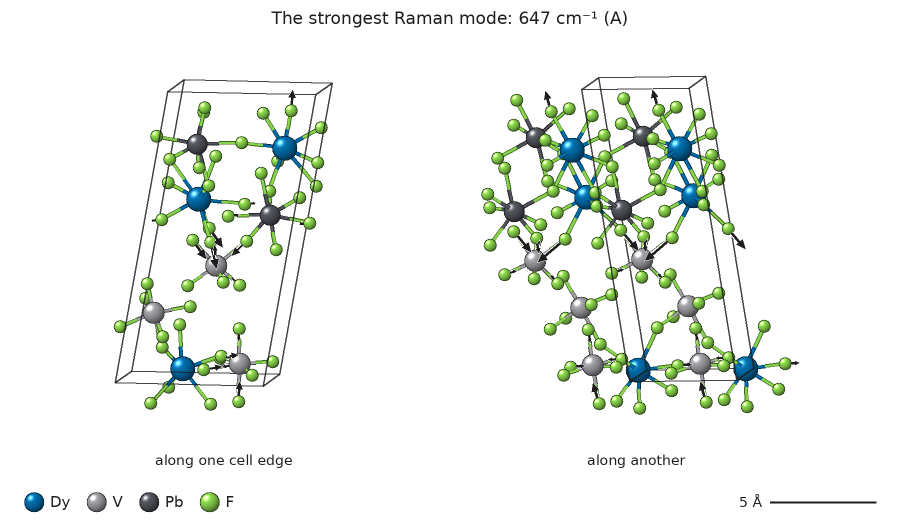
The strongest Raman mode of polymorph S1 of Dy3V3Pb2F32, at 647 cm⁻¹ (A). Its kinetic energy and motion: F 85%; stretches V–F. The arrows give the atoms' displacements, much enlarged and seen along two edges of the cell. Those under 15% of the largest are left out.

With each line a Lorentzian of 6 cm⁻¹, an assumed width, the spectrum's peaks are as follows, in % of the tallest.

| cm⁻¹ | Height |
| --- | --- |
| 37 | 14.4 |
| 43 | 8.9 |
| 48 | 9.4 |
| 55 | 10.9 |
| 65 | 27.0 |
| 72 | 24.1 |
| 79 | 21.6 |
| 98 | 10.8 |
| 102 | 12.5 |
| 121 | 13.3 |
| 130 | 13.7 |
| 151 | 9.9 |
| 176 | 20.6 |
| 188 | 19.7 |
| 200 | 17.7 |
| 209 | 22.0 |
| 214 | 18.7 |
| 229 | 18.2 |
| 234 | 21.9 |
| 246 | 16.4 |
| 259 | 12.9 |
| 266 | 7.2 |
| 280 | 9.1 |
| 285 | 6.9 |
| 305 | 22.2 |
| 309 | 24.8 |
| 320 | 46.3 |
| 334 | 45.4 |
| 342 | 55.4 |
| 353 | 62.0 |
| 373 | 6.0 |
| 388 | 11.8 |
| 405 | 4.0 |
| 412 | 3.5 |
| 422 | 10.0 |
| 431 | 21.3 |
| 441 | 7.0 |
| 450 | 6.4 |
| 463 | 7.8 |
| 469 | 12.0 |
| 476 | 13.2 |
| 498 | 8.4 |
| 510 | 8.0 |
| 547 | 9.1 |
| 561 | 94.9 |
| 573 | 86.0 |
| 584 | 29.2 |
| 630 | 20.8 |
| 647 | 100.0 |
| 674 | 39.3 |
| 683 | 50.0 |
| 740 | 11.7 |
| 749 | 21.8 |
| 754 | 35.7 |
| 766 | 78.2 |
| 779 | 16.0 |
| 792 | 14.7 |
| 809 | 49.6 |

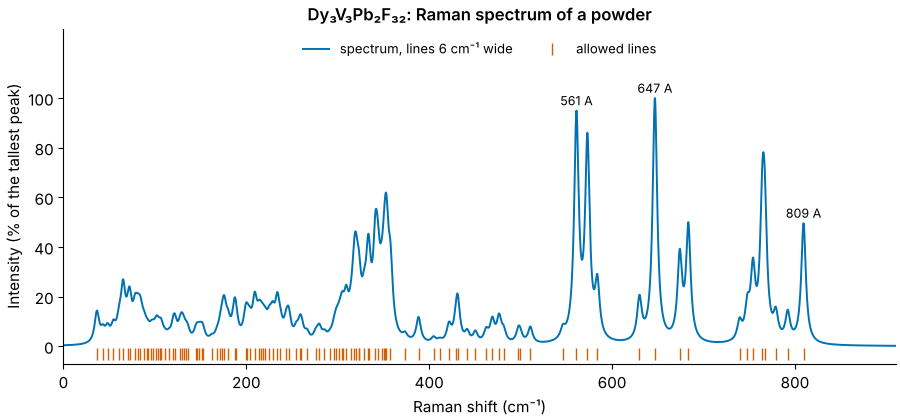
The Stokes Raman spectrum of a powder of polymorph S1 of Dy3V3Pb2F32, for a laser at 532 nm and 300 K, with resonance left out, with an assumed width of 6 cm⁻¹. The ticks mark every real line that symmetry allows.

### Error bars

The program's bound of 0.429 Å² is 5% of the largest slope, 9.25 Å². An area goes as a slope's square, so the strongest lines' areas are within about 10%, and weak lines' less well.

The error bars are numerical, and rounded up. They leave out the functional's own error, which is usually the larger, and all effects of temperature.


```
Our DFT code, r²SCAN, the Raman tensors by third-order perturbation theory: 40 atoms (P1 at rest), 3×3×1 k-points, 500 eV, 5.6 min on one NVIDIA H100 GPU
```

### Limits

The polarisability is the static one. Widths are assumed, and overtones and longitudinal lines are left out.

## The vibrations under pressure: polymorph S1 of Dy3V3Pb2F32

The modes are from r²SCAN+rVV10, in our DFT code. The log of the vibrations tells of the 4f electrons.

Pressure shortens bonds and usually raises their frequencies, and a mode that falls instead may point to a coming distortion. The elastic constants and the atoms' shifts under strain, from strained cells, gave the cell and the atoms for a small pressure of each sign. Each of those cells then had its force constants calculated as the relaxed one had, by displacements of 0.015 Å in r²SCAN+rVV10, in our DFT code.

### The squeezed cell

Its vectors, as rows in Å, are:

```
 5.0638  -0.0025  -0.0023
 1.4013   7.2789  -0.0058
 2.4095   3.1063  14.0429
```

It returned this stress in GPa, positive in tension:

```
-0.3546   0.0002  -0.0035
 0.0002  -0.3546  -0.0019
-0.0035  -0.0019  -0.3608
```

So its pressure is +0.3544 GPa from the relaxed cell's 0.0022, at a volume -1.20% from it. The largest force left on an atom is 9.0 meV/Å. Its displaced cells returned these forces in eV/Å, with the shifts in Å:

```
at rest
F1 -0.00042 0.00031 -0.00113
F2 0.00014 -0.00036 0.00074
F3 -0.00061 0.00056 -0.00311
F4 0.00019 0.00043 0.00005
F5 0.00001 0.00015 -0.00017
F6 -0.00046 -0.00291 -0.00143
F7 0.00019 -0.00018 0.00163
F8 0.00016 -0.00056 0.00040
F9 -0.00028 -0.00122 0.00055
F10 -0.00035 0.00070 -0.00135
F11 0.00090 0.00125 -0.00107
F12 -0.00005 0.00083 0.00041
F13 0.00027 0.00008 0.00123
F14 0.00020 -0.00060 -0.00165
F15 0.00016 -0.00016 0.00012
F16 0.00216 0.00627 0.00602
F17 -0.00045 0.00008 -0.00014
F18 -0.00134 -0.00057 0.00079
F19 0.00062 0.00061 -0.00037
F20 -0.00223 -0.00061 -0.00512
F21 -0.00060 0.00008 0.00178
F22 -0.00056 0.00077 -0.00021
F23 0.00212 0.00077 -0.00210
F24 0.00033 0.00223 0.00008
F25 0.00058 -0.00012 0.00151
F26 0.00347 -0.00202 0.00576
F27 0.00089 0.00082 -0.00016
F28 -0.00175 -0.00217 -0.00337
F29 -0.00051 -0.00164 -0.00021
F30 -0.00010 0.00014 -0.00067
F31 -0.00535 -0.00169 0.00289
F32 -0.00119 -0.00072 -0.00030
V1 0.00066 -0.00051 -0.00072
V2 0.00094 -0.00017 -0.00235
V3 0.00122 -0.00042 -0.00118
Dy1 -0.00028 -0.00035 -0.00086
Dy2 0.00030 -0.00045 0.00233
Dy3 0.00059 0.00037 0.00044
Pb1 0.00060 0.00118 0.00011
Pb2 -0.00014 -0.00010 0.00086

F1 moved by 0.01500 -0.00001 -0.00001
F1 -0.12536 0.02637 -0.08053
F2 -0.00016 -0.00113 0.00299
F3 -0.00025 0.00036 -0.00275
F4 0.00118 0.00118 0.00250
F5 -0.00066 0.00077 0.00195
F6 -0.00250 -0.02140 -0.00907
F7 0.00138 -0.00058 0.00400
F8 0.00024 -0.00079 0.00113
F9 -0.00050 -0.00056 0.00138
F10 -0.00048 0.00054 -0.00063
F11 0.00050 0.00082 -0.00061
F12 -0.00024 0.00112 0.00125
F13 0.00103 0.00031 0.00520
F14 -0.00250 0.00031 0.00264
F15 0.00011 -0.00004 0.00105
F16 0.00452 0.00905 0.02080
F17 0.00685 0.00322 0.00027
F18 -0.00165 -0.00078 0.00151
F19 0.00144 0.00001 -0.00192
F20 -0.00186 -0.00052 -0.00177
F21 -0.00115 -0.00166 -0.00061
F22 -0.00028 0.00011 0.00104
F23 0.06689 -0.00119 -0.00817
F24 0.00038 0.00184 0.00074
F25 0.00613 -0.00308 -0.00181
F26 0.01861 -0.01147 0.01087
F27 -0.00155 -0.00409 0.00203
F28 -0.00255 -0.00232 -0.00121
F29 -0.00063 -0.00075 0.00040
F30 0.00182 0.01431 0.00233
F31 -0.01145 0.00222 -0.00327
F32 0.00033 -0.00311 0.00399
V1 0.01592 -0.00602 0.03250
V2 0.00073 -0.00002 -0.01070
V3 0.00110 0.00014 -0.00491
Dy1 -0.00076 -0.00084 -0.00759
Dy2 0.01760 -0.00942 0.03608
Dy3 0.00014 0.00223 -0.00383
Pb1 0.00124 0.00037 -0.00756
Pb2 0.00641 0.00458 0.01029

F1 moved by -0.01500 0.00001 0.00001
F1 0.12462 -0.02748 0.07834
F2 0.00045 0.00040 -0.00149
F3 -0.00097 0.00075 -0.00345
F4 -0.00079 -0.00030 -0.00238
F5 0.00067 -0.00046 -0.00227
F6 0.00171 0.01550 0.00621
F7 -0.00100 0.00022 -0.00073
F8 0.00008 -0.00034 -0.00033
F9 -0.00007 -0.00187 -0.00027
F10 -0.00024 0.00086 -0.00208
F11 0.00129 0.00167 -0.00152
F12 0.00014 0.00054 -0.00041
F13 -0.00049 -0.00015 -0.00270
F14 0.00282 -0.00149 -0.00587
F15 0.00022 -0.00028 -0.00080
F16 -0.00004 0.00343 -0.00888
F17 -0.00763 -0.00301 -0.00053
F18 -0.00103 -0.00035 0.00007
F19 -0.00020 0.00119 0.00115
F20 -0.00260 -0.00070 -0.00843
F21 -0.00005 0.00186 0.00412
F22 -0.00083 0.00141 -0.00146
F23 -0.06383 0.00330 0.00352
F24 0.00029 0.00262 -0.00058
F25 -0.00492 0.00269 0.00481
F26 -0.01186 0.00730 0.00075
F27 0.00326 0.00570 -0.00240
F28 -0.00097 -0.00203 -0.00551
F29 -0.00038 -0.00253 -0.00080
F30 -0.00208 -0.01380 -0.00361
F31 0.00076 -0.00570 0.00922
F32 -0.00266 0.00160 -0.00450
V1 -0.01548 0.00675 -0.03631
V2 0.00114 -0.00032 0.00593
V3 0.00135 -0.00096 0.00250
Dy1 0.00019 0.00014 0.00582
Dy2 -0.01514 0.00816 -0.02911
Dy3 0.00105 -0.00145 0.00470
Pb1 -0.00005 0.00198 0.00773
Pb2 -0.00669 -0.00474 -0.00844

F1 moved by 0.00284 0.01473 -0.00001
F1 0.00306 -0.08715 0.03881
F2 0.00034 0.00003 -0.00036
F3 -0.00062 0.00095 -0.00285
F4 -0.00029 0.00008 -0.00110
F5 0.00039 -0.00014 -0.00125
F6 -0.00784 0.02360 0.00141
F7 -0.00034 0.00006 0.00062
F8 0.00010 -0.00040 0.00001
F9 -0.00023 -0.00160 0.00012
F10 -0.00024 0.00172 -0.00126
F11 0.00114 0.00170 -0.00124
F12 0.00010 0.00058 -0.00001
F13 -0.00015 -0.00008 -0.00083
F14 0.00080 -0.00125 -0.00315
F15 0.00013 -0.00031 -0.00034
F16 0.00539 -0.00262 0.01270
F17 -0.00295 -0.00193 -0.00219
F18 -0.00114 -0.00043 0.00040
F19 0.00018 0.00196 0.00060
F20 -0.00236 -0.00069 -0.00706
F21 0.00054 0.00646 0.00214
F22 -0.00060 0.00098 -0.00103
F23 0.00033 -0.00795 0.00332
F24 0.00013 0.00311 -0.00022
F25 0.00243 0.00420 0.00052
F26 -0.00154 0.00772 0.00320
F27 0.00007 0.00589 -0.00584
F28 -0.00135 -0.00200 -0.00426
F29 -0.00048 -0.00182 -0.00030
F30 0.00643 0.00831 0.00732
F31 -0.00471 0.00763 -0.01544
F32 -0.00127 -0.00043 -0.00126
V1 -0.00808 0.04342 -0.04036
V2 0.00104 -0.00013 0.00227
V3 0.00132 -0.00233 -0.00057
Dy1 -0.00007 -0.00005 0.00224
Dy2 0.01341 0.00885 0.01111
Dy3 0.00122 -0.00139 0.00315
Pb1 0.00032 0.00185 0.00448
Pb2 -0.00460 -0.01633 -0.00350

F1 moved by -0.00284 -0.01473 0.00001
F1 -0.00263 0.08693 -0.03929
F2 -0.00005 -0.00075 0.00185
F3 -0.00061 0.00017 -0.00338
F4 0.00066 0.00078 0.00119
F5 -0.00037 0.00044 0.00089
F6 0.00654 -0.02865 -0.00430
F7 0.00070 -0.00041 0.00262
F8 0.00022 -0.00073 0.00078
F9 -0.00034 -0.00086 0.00098
F10 -0.00047 -0.00031 -0.00143
F11 0.00067 0.00079 -0.00090
F12 -0.00020 0.00108 0.00084
F13 0.00069 0.00025 0.00329
F14 -0.00040 0.00004 -0.00018
F15 0.00019 -0.00001 0.00058
F16 -0.00103 0.01521 -0.00061
F17 0.00202 0.00206 0.00186
F18 -0.00153 -0.00070 0.00117
F19 0.00106 -0.00075 -0.00132
F20 -0.00210 -0.00053 -0.00318
F21 -0.00176 -0.00648 0.00142
F22 -0.00053 0.00056 0.00060
F23 0.00413 0.00937 -0.00743
F24 0.00054 0.00135 0.00037
F25 -0.00142 -0.00446 0.00258
F26 0.00855 -0.01166 0.00838
F27 0.00176 -0.00427 0.00565
F28 -0.00215 -0.00235 -0.00249
F29 -0.00053 -0.00145 -0.00012
F30 -0.00638 -0.00784 -0.00841
F31 -0.00591 -0.01085 0.02066
F32 -0.00111 -0.00098 0.00063
V1 0.00840 -0.04440 0.03753
V2 0.00083 -0.00021 -0.00697
V3 0.00113 0.00148 -0.00174
Dy1 -0.00049 -0.00064 -0.00394
Dy2 -0.01318 -0.00998 -0.00675
Dy3 -0.00005 0.00214 -0.00231
Pb1 0.00087 0.00050 -0.00421
Pb2 0.00431 0.01622 0.00509

F1 moved by 0.00248 0.00320 0.01444
F1 -0.09167 0.03601 -0.15574
F2 -0.00047 -0.00182 0.00501
F3 -0.00014 0.00052 -0.00254
F4 0.00204 0.00174 0.00454
F5 -0.00143 0.00125 0.00403
F6 -0.00550 -0.01285 -0.01858
F7 0.00252 -0.00091 0.00627
F8 0.00028 -0.00094 0.00178
F9 -0.00058 0.00045 0.00246
F10 -0.00032 0.00050 -0.00019
F11 0.00014 0.00070 -0.00020
F12 -0.00042 0.00135 0.00197
F13 0.00171 0.00059 0.00857
F14 -0.00205 0.00027 0.00388
F15 0.00007 0.00005 0.00185
F16 0.01773 0.00708 0.03415
F17 0.00295 0.00488 0.01018
F18 -0.00190 -0.00096 0.00212
F19 0.00167 0.00009 -0.00218
F20 -0.00159 -0.00042 0.00098
F21 0.00009 -0.00032 -0.00335
F22 -0.00012 -0.00034 0.00206
F23 0.03085 0.00267 -0.02262
F24 0.00028 0.00168 0.00157
F25 0.00389 -0.00651 -0.00329
F26 0.01990 -0.01520 0.01824
F27 -0.00067 -0.00856 0.00453
F28 -0.00348 -0.00255 0.00075
F29 -0.00088 0.00066 0.00134
F30 0.00536 0.02032 0.00175
F31 -0.00868 -0.01827 0.01517
F32 -0.00023 -0.00412 0.00491
V1 0.00287 -0.00435 0.07630
V2 0.00062 0.00006 -0.01776
V3 0.00176 -0.00129 -0.00918
Dy1 -0.00117 -0.00119 -0.01366
Dy2 0.01969 -0.00860 0.04379
Dy3 -0.00017 0.00268 -0.00788
Pb1 0.00083 0.00111 -0.01628
Pb2 0.00623 0.00463 0.01524

F1 moved by -0.00248 -0.00320 -0.01444
F1 0.09130 -0.03880 0.15572
F2 0.00076 0.00111 -0.00353
F3 -0.00106 0.00059 -0.00362
F4 -0.00165 -0.00087 -0.00442
F5 0.00144 -0.00095 -0.00435
F6 0.00467 0.00669 0.01574
F7 -0.00214 0.00055 -0.00298
F8 0.00003 -0.00018 -0.00098
F9 0.00001 -0.00286 -0.00135
F10 -0.00040 0.00091 -0.00254
F11 0.00165 0.00179 -0.00193
F12 0.00032 0.00031 -0.00114
F13 -0.00118 -0.00042 -0.00609
F14 0.00241 -0.00147 -0.00714
F15 0.00025 -0.00038 -0.00160
F16 -0.01415 0.00533 -0.02345
F17 -0.00383 -0.00460 -0.01027
F18 -0.00077 -0.00018 -0.00055
F19 -0.00041 0.00112 0.00138
F20 -0.00287 -0.00080 -0.01121
F21 -0.00127 0.00053 0.00684
F22 -0.00099 0.00185 -0.00248
F23 -0.02661 -0.00122 0.01869
F24 0.00038 0.00280 -0.00140
F25 -0.00264 0.00620 0.00618
F26 -0.01317 0.01118 -0.00712
F27 0.00240 0.01004 -0.00483
F28 -0.00005 -0.00181 -0.00747
F29 -0.00015 -0.00393 -0.00173
F30 -0.00538 -0.01959 -0.00306
F31 -0.00182 0.01528 -0.00951
F32 -0.00212 0.00261 -0.00545
V1 -0.00448 0.00712 -0.08139
V2 0.00125 -0.00040 0.01303
V3 0.00070 0.00043 0.00669
Dy1 0.00060 0.00050 0.01190
Dy2 -0.01630 0.00707 -0.03653
Dy3 0.00136 -0.00190 0.00878
Pb1 0.00036 0.00126 0.01641
Pb2 -0.00645 -0.00482 -0.01325

F2 moved by 0.01500 -0.00001 -0.00001
F1 -0.00073 0.00057 -0.00178
F2 -0.06949 -0.02281 0.03523
F3 -0.00097 0.00062 -0.00384
F4 0.00534 0.00697 0.00099
F5 -0.00086 -0.00178 0.00181
F6 -0.00052 -0.00345 -0.00213
F7 -0.00291 0.00033 -0.00058
F8 0.00054 -0.00045 0.00072
F9 0.02183 -0.01334 -0.01039
F10 -0.00053 -0.00130 0.00613
F11 0.00112 0.00138 -0.00135
F12 0.00980 -0.00518 -0.00871
F13 0.01158 0.00901 0.00984
F14 0.00059 -0.00018 -0.00079
F15 0.00163 0.00208 0.00634
F16 0.00213 0.00590 0.00562
F17 -0.00063 -0.00009 -0.00110
F18 0.00017 -0.00049 0.00141
F19 0.00363 -0.00064 -0.00392
F20 -0.00159 -0.00091 -0.00483
F21 -0.00055 -0.00001 0.00163
F22 -0.00228 0.00049 0.00171
F23 0.00238 0.00089 -0.00258
F24 0.00031 0.00243 -0.00010
F25 0.00069 -0.00007 0.00117
F26 0.00327 -0.00181 0.00541
F27 -0.00061 0.00147 -0.00201
F28 -0.00147 -0.00200 -0.00300
F29 -0.00047 -0.00187 -0.00053
F30 -0.00039 0.00074 -0.00069
F31 -0.00517 -0.00163 0.00267
F32 0.00186 0.00272 0.00000
V1 0.00066 -0.00034 0.00126
V2 -0.00859 0.00443 -0.00909
V3 0.00168 -0.00081 0.00167
Dy1 0.00819 -0.00522 0.00374
Dy2 0.00071 -0.00146 0.00361
Dy3 0.02578 0.02194 -0.03010
Pb1 -0.00440 0.00346 -0.00495
Pb2 -0.00169 0.00049 0.00151

F2 moved by -0.01500 0.00001 0.00001
F1 -0.00012 0.00005 -0.00049
F2 0.06901 0.02073 -0.03167
F3 -0.00025 0.00050 -0.00239
F4 -0.00496 -0.00622 -0.00081
F5 0.00080 0.00212 -0.00211
F6 -0.00039 -0.00238 -0.00073
F7 0.00325 -0.00068 0.00382
F8 -0.00026 -0.00062 0.00009
F9 -0.02186 0.01051 0.01100
F10 -0.00014 0.00269 -0.00884
F11 0.00069 0.00112 -0.00079
F12 -0.01003 0.00690 0.00979
F13 -0.01081 -0.00853 -0.00723
F14 -0.00017 -0.00103 -0.00252
F15 -0.00144 -0.00246 -0.00612
F16 0.00218 0.00664 0.00640
F17 -0.00028 0.00024 0.00081
F18 -0.00283 -0.00063 0.00018
F19 -0.00238 0.00186 0.00318
F20 -0.00287 -0.00029 -0.00538
F21 -0.00065 0.00016 0.00191
F22 0.00118 0.00101 -0.00212
F23 0.00188 0.00064 -0.00163
F24 0.00036 0.00205 0.00025
F25 0.00046 -0.00017 0.00184
F26 0.00367 -0.00222 0.00611
F27 0.00238 0.00020 0.00165
F28 -0.00194 -0.00235 -0.00386
F29 -0.00054 -0.00142 0.00011
F30 0.00020 -0.00047 -0.00065
F31 -0.00553 -0.00176 0.00311
F32 -0.00424 -0.00419 -0.00059
V1 0.00066 -0.00068 -0.00268
V2 0.01058 -0.00482 0.00423
V3 0.00073 -0.00007 -0.00397
Dy1 -0.00892 0.00504 -0.00605
Dy2 -0.00010 0.00057 0.00106
Dy3 -0.02432 -0.02027 0.02975
Pb1 0.00563 -0.00100 0.00513
Pb2 0.00141 -0.00069 0.00021

F2 moved by 0.00284 0.01473 -0.00001
F1 -0.00123 0.00089 -0.00274
F2 -0.03515 -0.10562 0.08604
F3 -0.00166 0.00096 -0.00597
F4 0.01039 0.01110 0.00508
F5 -0.00805 0.01338 0.00656
F6 -0.00087 -0.00490 -0.00387
F7 -0.00713 0.00182 -0.00467
F8 -0.00125 0.00361 0.00133
F9 -0.00086 -0.01092 0.00517
F10 -0.00428 -0.00136 -0.00683
F11 0.00243 0.00213 -0.00223
F12 0.00459 -0.00672 -0.00036
F13 0.01388 0.00881 0.01563
F14 0.00139 0.00184 0.00065
F15 0.00050 -0.00447 0.00616
F16 0.00206 0.00480 0.00460
F17 -0.00020 0.00088 0.00014
F18 -0.00108 -0.00015 0.00269
F19 0.00456 -0.00273 -0.00768
F20 -0.00173 -0.00051 -0.00280
F21 -0.00044 0.00016 0.00047
F22 -0.00705 0.01762 -0.00153
F23 0.00292 0.00102 -0.00344
F24 0.00011 0.00407 -0.00015
F25 0.00017 0.00102 0.00049
F26 0.00294 -0.00148 0.00475
F27 -0.00002 0.00321 -0.00273
F28 0.00686 -0.00114 -0.01523
F29 0.00012 -0.00306 -0.00141
F30 0.00018 -0.00135 -0.00130
F31 -0.00490 -0.00161 0.00228
F32 0.00303 0.00715 0.00046
V1 0.00069 0.00103 0.00535
V2 -0.00162 0.00075 -0.02010
V3 -0.00148 -0.00419 0.00967
Dy1 0.00071 0.04723 -0.04283
Dy2 0.00043 -0.00313 0.00382
Dy3 0.01939 0.03132 -0.02881
Pb1 0.00266 -0.01191 -0.01478
Pb2 -0.00099 0.00054 0.00809

F2 moved by -0.00284 -0.01473 0.00001
F1 0.00039 -0.00027 0.00048
F2 0.03386 0.10561 -0.08578
F3 0.00044 0.00015 -0.00023
F4 -0.01021 -0.01041 -0.00492
F5 0.00821 -0.01336 -0.00692
F6 -0.00004 -0.00093 0.00101
F7 0.00758 -0.00220 0.00795
F8 0.00158 -0.00477 -0.00054
F9 0.00009 0.00865 -0.00391
F10 0.00359 0.00269 0.00427
F11 -0.00065 0.00035 0.00010
F12 -0.00458 0.00833 0.00107
F13 -0.01297 -0.00850 -0.01300
F14 -0.00098 -0.00303 -0.00398
F15 -0.00025 0.00404 -0.00601
F16 0.00225 0.00775 0.00744
F17 -0.00071 -0.00070 -0.00040
F18 -0.00161 -0.00099 -0.00110
F19 -0.00324 0.00387 0.00681
F20 -0.00273 -0.00073 -0.00746
F21 -0.00076 -0.00001 0.00309
F22 0.00584 -0.01579 0.00101
F23 0.00133 0.00051 -0.00076
F24 0.00056 0.00037 0.00029
F25 0.00099 -0.00126 0.00253
F26 0.00400 -0.00256 0.00677
F27 0.00178 -0.00156 0.00238
F28 -0.01048 -0.00323 0.00861
F29 -0.00114 -0.00020 0.00100
F30 -0.00037 0.00164 -0.00003
F31 -0.00580 -0.00177 0.00350
F32 -0.00542 -0.00859 -0.00106
V1 0.00064 -0.00206 -0.00680
V2 0.00352 -0.00084 0.01537
V3 0.00396 0.00338 -0.01207
Dy1 -0.00119 -0.04977 0.04442
Dy2 0.00018 0.00221 0.00084
Dy3 -0.01683 -0.02927 0.02743
Pb1 -0.00145 0.01406 0.01506
Pb2 0.00066 -0.00074 -0.00643

F2 moved by 0.00248 0.00320 0.01444
F1 0.00153 -0.00103 0.00268
F2 0.01592 0.05261 -0.13412
F3 0.00111 0.00004 0.00139
F4 -0.00637 -0.00292 -0.01223
F5 0.00345 -0.00174 -0.01062
F6 0.00044 0.00052 0.00294
F7 0.00628 -0.00185 0.00713
F8 0.00004 -0.00091 -0.00073
F9 -0.01240 0.00853 0.00036
F10 0.00785 -0.00418 0.01982
F11 -0.00074 0.00047 0.00051
F12 -0.00960 0.00570 0.00594
F13 0.00159 0.00248 -0.01357
F14 0.00131 0.00129 -0.00179
F15 0.01414 0.01231 0.01733
F16 0.00232 0.00875 0.00871
F17 -0.00023 0.00018 0.00099
F18 0.00094 0.00130 -0.00045
F19 0.00000 0.00202 0.00397
F20 -0.00084 0.00080 -0.00333
F21 -0.00095 -0.00023 0.00449
F22 0.00214 -0.00413 -0.00417
F23 0.00011 0.00002 0.00116
F24 0.00014 0.00205 0.00141
F25 0.00114 -0.00141 0.00338
F26 0.00488 -0.00335 0.00829
F27 0.00074 -0.00176 0.00192
F28 -0.00813 -0.00265 0.00634
F29 -0.00100 -0.00066 0.00153
F30 -0.00048 0.00237 0.00127
F31 -0.00659 -0.00205 0.00442
F32 -0.00681 -0.00861 -0.00174
V1 0.00085 -0.00203 -0.01427
V2 -0.00722 -0.01499 0.00673
V3 0.00345 0.00211 -0.01548
Dy1 0.00112 -0.03933 0.06345
Dy2 0.00026 0.00045 -0.00411
Dy3 -0.00850 -0.00709 0.03869
Pb1 -0.00021 -0.00279 0.01539
Pb2 -0.00163 -0.00016 -0.01363

F2 moved by -0.00248 -0.00320 -0.01444
F1 -0.00237 0.00165 -0.00493
F2 -0.01627 -0.05203 0.13374
F3 -0.00233 0.00107 -0.00760
F4 0.00674 0.00384 0.01225
F5 -0.00346 0.00212 0.01026
F6 -0.00135 -0.00635 -0.00579
F7 -0.00588 0.00150 -0.00387
F8 0.00029 -0.00027 0.00150
F9 0.01189 -0.01093 0.00090
F10 -0.00883 0.00580 -0.02318
F11 0.00253 0.00202 -0.00264
F12 0.00933 -0.00404 -0.00505
F13 -0.00109 -0.00236 0.01587
F14 -0.00095 -0.00252 -0.00150
F15 -0.01337 -0.01228 -0.01636
F16 0.00199 0.00380 0.00332
F17 -0.00066 -0.00001 -0.00123
F18 -0.00357 -0.00241 0.00199
F19 0.00117 -0.00080 -0.00465
F20 -0.00360 -0.00200 -0.00692
F21 -0.00025 0.00039 -0.00095
F22 -0.00324 0.00558 0.00379
F23 0.00414 0.00151 -0.00536
F24 0.00053 0.00241 -0.00127
F25 0.00000 0.00119 -0.00036
F26 0.00206 -0.00068 0.00322
F27 0.00108 0.00343 -0.00222
F28 0.00462 -0.00167 -0.01306
F29 -0.00002 -0.00262 -0.00194
F30 0.00031 -0.00214 -0.00261
F31 -0.00411 -0.00133 0.00136
F32 0.00451 0.00726 0.00116
V1 0.00048 0.00102 0.01281
V2 0.00892 0.01460 -0.01112
V3 -0.00099 -0.00293 0.01311
Dy1 -0.00195 0.03571 -0.06259
Dy2 0.00034 -0.00135 0.00872
Dy3 0.01058 0.00887 -0.03888
Pb1 0.00140 0.00509 -0.01531
Pb2 0.00137 -0.00004 0.01536

F3 moved by 0.01500 -0.00001 -0.00001
F1 -0.00005 0.00023 -0.00069
F2 -0.00022 -0.00136 0.00281
F3 -0.13622 0.01782 -0.17154
F4 0.00096 0.00112 0.00196
F5 -0.00050 0.00062 0.00162
F6 -0.00020 -0.00390 -0.00078
F7 0.01136 -0.00304 0.01359
F8 -0.00003 0.00016 0.00081
F9 -0.00026 -0.00148 0.00140
F10 0.00029 0.00074 0.00025
F11 0.03129 0.00773 0.01143
F12 -0.00010 0.00060 0.00065
F13 0.00074 0.00030 0.00355
F14 -0.00034 -0.00046 -0.00021
F15 0.00007 -0.00075 0.00054
F16 0.00552 0.01275 0.00615
F17 0.00004 0.00017 0.00132
F18 -0.00115 -0.00034 0.00113
F19 -0.00003 0.00063 0.00125
F20 -0.00229 -0.00065 -0.00504
F21 0.00024 -0.00023 0.00325
F22 -0.00066 0.00094 0.00063
F23 0.00198 0.00083 -0.00184
F24 -0.00806 0.00638 -0.00023
F25 0.00045 0.00040 0.00348
F26 0.00262 -0.00112 0.00464
F27 0.00118 0.00101 0.00106
F28 -0.00347 -0.00034 -0.01288
F29 0.00240 -0.01752 0.00804
F30 0.00005 -0.00028 0.00001
F31 -0.00423 -0.00157 0.00222
F32 -0.00098 -0.00062 0.00094
V1 -0.00028 -0.00150 0.00110
V2 0.00114 -0.00061 -0.00486
V3 0.10231 -0.01864 0.14635
Dy1 -0.00403 0.00100 -0.00551
Dy2 0.00043 -0.00136 -0.00154
Dy3 0.00025 0.00044 -0.00444
Pb1 0.00080 0.00087 -0.00491
Pb2 -0.00102 0.00114 -0.00572

F3 moved by -0.01500 0.00001 0.00001
F1 -0.00077 0.00038 -0.00156
F2 0.00051 0.00063 -0.00132
F3 0.13579 -0.01759 0.17194
F4 -0.00057 -0.00024 -0.00185
F5 0.00052 -0.00031 -0.00195
F6 -0.00070 -0.00190 -0.00206
F7 -0.01103 0.00265 -0.01020
F8 0.00035 -0.00129 -0.00002
F9 -0.00031 -0.00097 -0.00029
F10 -0.00099 0.00067 -0.00295
F11 -0.03036 -0.00550 -0.01427
F12 0.00001 0.00104 0.00018
F13 -0.00021 -0.00013 -0.00108
F14 0.00072 -0.00075 -0.00310
F15 0.00025 0.00041 -0.00031
F16 -0.00114 0.00001 0.00590
F17 -0.00095 -0.00001 -0.00158
F18 -0.00153 -0.00079 0.00045
F19 0.00127 0.00059 -0.00198
F20 -0.00217 -0.00057 -0.00521
F21 -0.00144 0.00039 0.00033
F22 -0.00046 0.00060 -0.00106
F23 0.00226 0.00069 -0.00235
F24 0.00882 -0.00186 0.00063
F25 0.00069 -0.00064 -0.00046
F26 0.00430 -0.00288 0.00686
F27 0.00062 0.00063 -0.00138
F28 -0.00007 -0.00397 0.00607
F29 -0.00329 0.01446 -0.00851
F30 -0.00024 0.00055 -0.00135
F31 -0.00647 -0.00182 0.00356
F32 -0.00140 -0.00083 -0.00154
V1 0.00165 0.00042 -0.00258
V2 0.00073 0.00029 0.00018
V3 -0.10004 0.01851 -0.15493
Dy1 0.00342 -0.00167 0.00379
Dy2 0.00017 0.00047 0.00618
Dy3 0.00092 0.00032 0.00530
Pb1 0.00040 0.00149 0.00510
Pb2 0.00072 -0.00136 0.00738

F3 moved by 0.00284 0.01473 -0.00001
F1 -0.00054 0.00071 -0.00114
F2 0.00013 -0.00017 0.00053
F3 -0.00954 -0.05446 -0.00720
F4 0.00006 0.00030 -0.00010
F5 0.00007 0.00004 -0.00019
F6 -0.00040 -0.00111 -0.00156
F7 0.00199 0.00199 0.00299
F8 -0.00007 -0.00014 0.00049
F9 -0.00029 -0.00120 0.00053
F10 -0.00037 0.00070 -0.00142
F11 0.01089 -0.00301 0.00690
F12 -0.00031 0.00152 0.00029
F13 0.00033 0.00021 0.00131
F14 0.00019 -0.00060 -0.00165
F15 0.00049 0.00048 -0.00011
F16 0.00719 0.01598 0.00779
F17 -0.00044 0.00010 -0.00012
F18 -0.00080 -0.00005 0.00083
F19 0.00060 0.00056 -0.00042
F20 -0.00224 -0.00039 -0.00514
F21 -0.00041 0.00003 0.00144
F22 -0.00055 0.00074 -0.00021
F23 0.00236 0.00108 -0.00211
F24 0.00462 0.00576 0.02179
F25 0.00080 -0.00043 0.00200
F26 0.00272 0.00273 0.00452
F27 0.00085 0.00072 -0.00020
F28 0.00008 -0.00282 -0.01205
F29 -0.01602 0.01005 -0.01894
F30 -0.00017 0.00037 -0.00071
F31 -0.00485 -0.00102 0.00278
F32 -0.00119 -0.00074 -0.00028
V1 0.00140 -0.00925 -0.00140
V2 0.00039 -0.00257 -0.00227
V3 0.00261 0.03269 -0.00181
Dy1 -0.00097 0.00013 0.00070
Dy2 0.00038 -0.00058 0.00186
Dy3 0.00056 0.00033 0.00054
Pb1 0.00061 0.00125 0.00014
Pb2 -0.00018 0.00018 0.00159

F3 moved by -0.00284 -0.01473 0.00001
F1 -0.00029 -0.00011 -0.00110
F2 0.00015 -0.00058 0.00100
F3 0.00690 0.05543 -0.00116
F4 0.00034 0.00059 0.00025
F5 -0.00006 0.00028 -0.00011
F6 -0.00050 -0.00474 -0.00125
F7 -0.00135 -0.00245 0.00069
F8 0.00038 -0.00096 0.00032
F9 -0.00028 -0.00125 0.00059
F10 -0.00033 0.00071 -0.00125
F11 -0.00912 0.00568 -0.00912
F12 0.00022 0.00011 0.00053
F13 0.00022 -0.00004 0.00118
F14 0.00019 -0.00061 -0.00162
F15 -0.00017 -0.00083 0.00035
F16 -0.00258 -0.00306 0.00423
F17 -0.00045 0.00006 -0.00012
F18 -0.00188 -0.00108 0.00074
F19 0.00063 0.00065 -0.00029
F20 -0.00222 -0.00083 -0.00512
F21 -0.00080 0.00013 0.00214
F22 -0.00057 0.00080 -0.00020
F23 0.00188 0.00045 -0.00208
F24 -0.00396 -0.00131 -0.02217
F25 0.00035 0.00019 0.00106
F26 0.00418 -0.00696 0.00699
F27 0.00094 0.00093 -0.00010
F28 -0.00360 -0.00158 0.00524
F29 0.01451 -0.01304 0.01802
F30 -0.00002 -0.00010 -0.00061
F31 -0.00583 -0.00235 0.00299
F32 -0.00118 -0.00070 -0.00029
V1 -0.00012 0.00823 -0.00005
V2 0.00148 0.00223 -0.00243
V3 0.00136 -0.03385 0.00240
Dy1 0.00031 -0.00076 -0.00255
Dy2 0.00022 -0.00032 0.00270
Dy3 0.00061 0.00042 0.00024
Pb1 0.00058 0.00111 -0.00004
Pb2 -0.00013 -0.00038 0.00000

F3 moved by 0.00248 0.00320 0.01444
F1 -0.00008 0.00060 -0.00067
F2 -0.00060 -0.00311 0.00614
F3 -0.17735 0.01757 -0.35102
F4 0.00209 0.00207 0.00517
F5 -0.00141 0.00151 0.00433
F6 -0.00004 -0.00667 -0.00082
F7 0.01343 -0.00461 0.02426
F8 -0.00046 0.00108 0.00132
F9 -0.00021 -0.00190 0.00269
F10 0.00125 0.00076 0.00275
F11 0.02312 0.00691 -0.00720
F12 0.00051 -0.00073 0.00129
F13 0.00157 0.00062 0.00709
F14 -0.00119 -0.00022 0.00205
F15 -0.00010 -0.00121 0.00091
F16 0.00502 0.01022 0.00435
F17 0.00081 0.00033 0.00351
F18 -0.00036 0.00030 0.00166
F19 -0.00097 0.00058 0.00366
F20 -0.00234 -0.00062 -0.00577
F21 -0.00075 -0.00105 0.00550
F22 -0.00082 0.00123 0.00194
F23 0.00265 0.00130 -0.00215
F24 0.00275 0.02107 0.02499
F25 0.00063 0.00156 0.00751
F26 0.00219 -0.00138 0.00322
F27 0.00170 0.00141 0.00302
F28 -0.00879 -0.00835 0.00724
F29 0.00459 -0.01906 -0.00498
F30 0.00031 -0.00117 0.00099
F31 -0.00324 -0.00136 0.00126
F32 -0.00064 -0.00042 0.00287
V1 -0.00193 -0.00055 0.00720
V2 0.00022 -0.00141 -0.00714
V3 0.14365 -0.01923 0.30537
Dy1 -0.00463 0.00291 -0.01578
Dy2 0.00060 -0.00345 -0.00773
Dy3 -0.00026 0.00058 -0.01200
Pb1 0.00101 0.00032 -0.01261
Pb2 -0.00195 0.00364 -0.01440

F3 moved by -0.00248 -0.00320 -0.01444
F1 -0.00079 0.00004 -0.00165
F2 0.00090 0.00241 -0.00469
F3 0.19147 -0.02040 0.36976
F4 -0.00172 -0.00121 -0.00512
F5 0.00143 -0.00122 -0.00471
F6 -0.00089 0.00078 -0.00208
F7 -0.01338 0.00432 -0.02169
F8 0.00078 -0.00223 -0.00052
F9 -0.00036 -0.00053 -0.00160
F10 -0.00196 0.00065 -0.00548
F11 -0.02178 -0.00457 0.00554
F12 -0.00061 0.00240 -0.00046
F13 -0.00105 -0.00046 -0.00465
F14 0.00158 -0.00099 -0.00539
F15 0.00042 0.00089 -0.00067
F16 -0.00073 0.00226 0.00761
F17 -0.00173 -0.00018 -0.00381
F18 -0.00235 -0.00145 -0.00009
F19 0.00222 0.00063 -0.00443
F20 -0.00212 -0.00060 -0.00441
F21 -0.00044 0.00120 -0.00198
F22 -0.00030 0.00030 -0.00239
F23 0.00163 0.00025 -0.00210
F24 -0.00207 -0.01752 -0.02577
F25 0.00054 -0.00178 -0.00438
F26 0.00471 -0.00254 0.00824
F27 0.00009 0.00024 -0.00337
F28 0.00550 0.00416 -0.01407
F29 -0.00551 0.01594 0.00498
F30 -0.00050 0.00145 -0.00235
F31 -0.00745 -0.00201 0.00450
F32 -0.00175 -0.00103 -0.00349
V1 0.00331 -0.00056 -0.00841
V2 0.00168 0.00112 0.00238
V3 -0.15621 0.02307 -0.33200
Dy1 0.00416 -0.00365 0.01415
Dy2 0.00003 0.00252 0.01247
Dy3 0.00145 0.00017 0.01297
Pb1 0.00018 0.00204 0.01293
Pb2 0.00162 -0.00380 0.01618

F4 moved by 0.01500 -0.00001 -0.00001
F1 0.00057 -0.00037 0.00078
F2 0.00530 0.00920 -0.00912
F3 0.00016 0.00027 -0.00119
F4 -0.12704 -0.04231 -0.07270
F5 0.05302 -0.00432 -0.01164
F6 -0.00015 -0.00180 0.00013
F7 0.00835 -0.00455 0.00236
F8 0.00355 -0.00475 0.00114
F9 0.00637 -0.01451 0.00861
F10 -0.00072 0.00078 -0.00105
F11 0.00005 0.00088 -0.00056
F12 -0.00254 0.00307 -0.00022
F13 -0.00033 0.00015 -0.00452
F14 -0.00415 -0.00114 -0.00009
F15 0.00561 0.00954 0.00065
F16 0.00223 0.00737 0.00721
F17 0.00000 0.00061 0.00082
F18 0.00165 0.00279 -0.00153
F19 0.00017 0.00030 0.00097
F20 -0.00176 -0.00040 -0.00525
F21 -0.00080 0.00001 0.00275
F22 -0.00560 0.00794 0.00020
F23 0.00117 0.00035 -0.00054
F24 0.00031 0.00165 0.00062
F25 0.00037 0.00014 0.00236
F26 0.00403 -0.00260 0.00678
F27 0.00108 0.00134 0.00093
F28 -0.00512 -0.00305 0.00184
F29 -0.00084 -0.00105 0.00051
F30 0.00013 -0.00039 0.00020
F31 -0.00585 -0.00187 0.00351
F32 -0.00076 0.00010 0.00010
V1 0.00074 -0.00085 -0.00645
V2 -0.00632 -0.00455 0.00525
V3 0.00350 0.00116 -0.00764
Dy1 0.04618 0.03409 0.04419
Dy2 0.00016 -0.00081 -0.00321
Dy3 -0.00192 -0.00013 0.00506
Pb1 0.01935 0.00826 0.03170
Pb2 -0.00015 -0.00044 -0.00297

F4 moved by -0.01500 0.00001 0.00001
F1 -0.00140 0.00098 -0.00301
F2 -0.00500 -0.00976 0.01044
F3 -0.00136 0.00084 -0.00500
F4 0.12484 0.04143 0.07195
F5 -0.05347 0.00422 0.01079
F6 -0.00076 -0.00401 -0.00297
F7 -0.00784 0.00411 0.00104
F8 -0.00320 0.00355 -0.00031
F9 -0.00686 0.01223 -0.00760
F10 0.00001 0.00063 -0.00165
F11 0.00174 0.00161 -0.00157
F12 0.00243 -0.00149 0.00099
F13 0.00087 0.00002 0.00693
F14 0.00449 -0.00004 -0.00313
F15 -0.00514 -0.00962 -0.00040
F16 0.00208 0.00519 0.00484
F17 -0.00089 -0.00046 -0.00105
F18 -0.00427 -0.00389 0.00308
F19 0.00107 0.00091 -0.00171
F20 -0.00268 -0.00081 -0.00500
F21 -0.00041 0.00015 0.00081
F22 0.00455 -0.00632 -0.00053
F23 0.00307 0.00117 -0.00364
F24 0.00037 0.00280 -0.00047
F25 0.00078 -0.00038 0.00067
F26 0.00291 -0.00144 0.00475
F27 0.00070 0.00032 -0.00125
F28 0.00153 -0.00133 -0.00850
F29 -0.00017 -0.00223 -0.00091
F30 -0.00032 0.00066 -0.00153
F31 -0.00486 -0.00152 0.00228
F32 -0.00162 -0.00155 -0.00073
V1 0.00059 -0.00018 0.00493
V2 0.00800 0.00415 -0.00985
V3 -0.00105 -0.00195 0.00521
Dy1 -0.04335 -0.03241 -0.04299
Dy2 0.00046 -0.00011 0.00779
Dy3 0.00312 0.00084 -0.00414
Pb1 -0.01878 -0.00644 -0.03322
Pb2 -0.00015 0.00024 0.00465

F4 moved by 0.00284 0.01473 -0.00001
F1 0.00050 -0.00031 0.00055
F2 0.00770 0.01104 -0.00783
F3 0.00020 0.00023 -0.00113
F4 -0.06557 -0.07356 -0.05335
F5 0.01654 -0.00792 -0.00615
F6 -0.00019 -0.00208 -0.00022
F7 0.00671 -0.00528 0.00816
F8 -0.00259 0.00319 -0.00193
F9 -0.00472 -0.00314 -0.00756
F10 -0.00046 0.00141 -0.00128
F11 0.00009 0.00071 -0.00027
F12 -0.00450 0.01461 0.00500
F13 -0.00033 0.00160 -0.00282
F14 -0.00346 -0.00227 0.00243
F15 0.00357 0.00700 0.00036
F16 0.00222 0.00723 0.00704
F17 -0.00023 -0.00037 0.00049
F18 0.00385 0.00617 -0.00282
F19 0.00036 0.00082 0.00020
F20 -0.00226 0.00030 -0.00575
F21 -0.00079 0.00005 0.00266
F22 -0.00444 0.02072 0.01055
F23 0.00127 0.00038 -0.00075
F24 0.00070 0.00099 0.00027
F25 0.00029 0.00035 0.00228
F26 0.00392 -0.00251 0.00657
F27 0.00111 0.00171 0.00130
F28 -0.00405 -0.00304 0.00071
F29 -0.00070 -0.00104 0.00053
F30 0.00011 -0.00062 0.00013
F31 -0.00574 -0.00184 0.00338
F32 -0.00008 0.00039 0.00083
V1 0.00069 -0.00075 -0.00544
V2 -0.00074 -0.01764 0.00403
V3 0.00136 0.00225 -0.00859
Dy1 0.03704 0.03094 0.02891
Dy2 0.00069 -0.00042 -0.00345
Dy3 0.00222 -0.00936 0.00420
Pb1 0.01023 0.02108 0.02078
Pb2 -0.00053 -0.00094 -0.00204

F4 moved by -0.00284 -0.01473 0.00001
F1 -0.00133 0.00092 -0.00279
F2 -0.00720 -0.01154 0.00917
F3 -0.00141 0.00088 -0.00507
F4 0.06423 0.07383 0.05268
F5 -0.01676 0.00836 0.00586
F6 -0.00072 -0.00374 -0.00263
F7 -0.00618 0.00484 -0.00486
F8 0.00288 -0.00424 0.00274
F9 0.00413 0.00063 0.00861
F10 -0.00026 -0.00001 -0.00144
F11 0.00170 0.00178 -0.00186
F12 0.00435 -0.01269 -0.00403
F13 0.00086 -0.00143 0.00524
F14 0.00385 0.00111 -0.00566
F15 -0.00326 -0.00733 -0.00013
F16 0.00209 0.00532 0.00501
F17 -0.00065 0.00053 -0.00071
F18 -0.00661 -0.00746 0.00448
F19 0.00089 0.00039 -0.00095
F20 -0.00220 -0.00150 -0.00448
F21 -0.00042 0.00011 0.00090
F22 0.00338 -0.01971 -0.01138
F23 0.00297 0.00114 -0.00344
F24 -0.00003 0.00346 -0.00011
F25 0.00086 -0.00059 0.00074
F26 0.00303 -0.00153 0.00496
F27 0.00067 -0.00006 -0.00163
F28 0.00052 -0.00132 -0.00743
F29 -0.00032 -0.00224 -0.00094
F30 -0.00030 0.00088 -0.00146
F31 -0.00496 -0.00155 0.00241
F32 -0.00230 -0.00181 -0.00145
V1 0.00063 -0.00027 0.00394
V2 0.00271 0.01717 -0.00872
V3 0.00108 -0.00307 0.00619
Dy1 -0.03566 -0.03096 -0.02915
Dy2 -0.00008 -0.00050 0.00805
Dy3 -0.00112 0.01017 -0.00323
Pb1 -0.00927 -0.01861 -0.02114
Pb2 0.00024 0.00074 0.00373

F4 moved by 0.00248 0.00320 0.01444
F1 0.00225 -0.00148 0.00390
F2 0.00320 0.00795 -0.01579
F3 0.00150 -0.00007 0.00251
F4 -0.09847 -0.05920 -0.14893
F5 0.02165 -0.00691 -0.02065
F6 0.00036 -0.00016 0.00253
F7 0.00337 -0.00474 0.01594
F8 0.00356 -0.00471 -0.00030
F9 0.01083 -0.02080 0.00679
F10 -0.00067 0.00079 -0.00010
F11 -0.00111 0.00001 0.00122
F12 -0.00402 0.01298 0.00230
F13 -0.00240 -0.00016 -0.01285
F14 -0.00909 0.00102 0.01389
F15 0.00498 0.01050 0.00022
F16 0.00235 0.00905 0.00903
F17 0.00070 0.00075 0.00218
F18 -0.00014 0.00022 -0.00146
F19 -0.00029 0.00029 0.00227
F20 -0.00198 -0.00012 -0.00539
F21 -0.00116 -0.00015 0.00440
F22 -0.00608 0.02263 0.00442
F23 -0.00050 -0.00039 0.00209
F24 0.00042 0.00119 0.00161
F25 -0.00017 0.00093 0.00362
F26 0.00496 -0.00360 0.00842
F27 0.00147 0.00246 0.00257
F28 -0.00474 -0.00240 0.00468
F29 -0.00095 0.00045 0.00193
F30 0.00046 -0.00163 0.00186
F31 -0.00667 -0.00218 0.00448
F32 -0.00033 0.00148 0.00006
V1 0.00087 -0.00109 -0.01551
V2 -0.00128 -0.00858 0.01323
V3 0.00217 0.00226 -0.02233
Dy1 0.03846 0.02534 0.04887
Dy2 0.00136 -0.00253 -0.01322
Dy3 0.00077 -0.00235 0.00853
Pb1 0.03524 0.02382 0.09180
Pb2 -0.00086 -0.00077 -0.00882

F4 moved by -0.00248 -0.00320 -0.01444
F1 -0.00309 0.00210 -0.00615
F2 -0.00303 -0.00876 0.01721
F3 -0.00271 0.00118 -0.00871
F4 0.10057 0.06063 0.15597
F5 -0.02201 0.00733 0.02074
F6 -0.00128 -0.00566 -0.00537
F7 -0.00303 0.00432 -0.01254
F8 -0.00323 0.00358 0.00108
F9 -0.01153 0.01875 -0.00567
F10 -0.00003 0.00062 -0.00259
F11 0.00289 0.00247 -0.00335
F12 0.00387 -0.01116 -0.00147
F13 0.00294 0.00034 0.01529
F14 0.00976 -0.00221 -0.01750
F15 -0.00458 -0.01066 0.00004
F16 0.00196 0.00350 0.00301
F17 -0.00157 -0.00063 -0.00231
F18 -0.00245 -0.00127 0.00297
F19 0.00153 0.00092 -0.00301
F20 -0.00247 -0.00109 -0.00488
F21 -0.00005 0.00030 -0.00085
F22 0.00512 -0.02158 -0.00483
F23 0.00475 0.00192 -0.00629
F24 0.00025 0.00324 -0.00146
F25 0.00133 -0.00118 -0.00059
F26 0.00197 -0.00044 0.00310
F27 0.00032 -0.00082 -0.00290
F28 0.00121 -0.00193 -0.01129
F29 -0.00007 -0.00372 -0.00234
F30 -0.00066 0.00192 -0.00320
F31 -0.00403 -0.00121 0.00130
F32 -0.00200 -0.00289 -0.00063
V1 0.00046 0.00006 0.01405
V2 0.00303 0.00806 -0.01779
V3 0.00032 -0.00304 0.01992
Dy1 -0.03553 -0.02415 -0.04881
Dy2 -0.00079 0.00166 0.01790
Dy3 0.00040 0.00314 -0.00771
Pb1 -0.03911 -0.02414 -0.10083
Pb2 0.00057 0.00056 0.01050

F5 moved by 0.01500 -0.00001 -0.00001
F1 -0.00109 0.00083 -0.00263
F2 -0.00066 -0.00849 0.00627
F3 -0.00112 0.00072 -0.00454
F4 0.05360 0.00738 0.01239
F5 -0.15740 0.00609 0.09716
F6 -0.00067 -0.00380 -0.00270
F7 -0.00157 0.00041 0.00079
F8 -0.00049 0.00768 -0.00538
F9 -0.00064 0.01242 -0.00312
F10 0.00011 0.00041 -0.00168
F11 0.00151 0.00153 -0.00153
F12 0.00192 -0.00042 0.00093
F13 0.00049 0.00133 0.00567
F14 0.00323 -0.00058 0.00491
F15 -0.00169 -0.00201 0.00040
F16 0.00210 0.00546 0.00511
F17 -0.00055 -0.00042 -0.00239
F18 -0.00279 -0.00253 0.00261
F19 0.00103 0.00069 -0.00162
F20 -0.00281 -0.00047 -0.00566
F21 -0.00046 0.00010 0.00106
F22 0.00646 -0.00489 -0.00058
F23 0.00278 0.00103 -0.00332
F24 0.00046 0.00243 -0.00030
F25 0.00058 -0.00014 0.00075
F26 0.00300 -0.00154 0.00492
F27 0.00065 0.00073 -0.00106
F28 0.00144 -0.00037 -0.00763
F29 -0.00031 -0.00203 -0.00075
F30 -0.00029 0.00019 -0.00100
F31 -0.00492 -0.00154 0.00238
F32 -0.00569 -0.00345 -0.00149
V1 0.00055 -0.00033 0.00391
V2 0.00689 -0.00254 -0.00588
V3 -0.00024 -0.00131 0.00318
Dy1 -0.00054 -0.00817 -0.01110
Dy2 0.00252 -0.00164 0.00438
Dy3 0.00335 0.00059 -0.00464
Pb1 0.09188 -0.00382 -0.09178
Pb2 -0.00058 0.00056 0.00396

F5 moved by -0.01500 0.00001 0.00001
F1 0.00025 -0.00020 0.00036
F2 0.00100 0.00775 -0.00479
F3 -0.00011 0.00039 -0.00169
F4 -0.05293 -0.00606 -0.01173
F5 0.15190 -0.00625 -0.09205
F6 -0.00025 -0.00203 -0.00016
F7 0.00192 -0.00079 0.00239
F8 0.00087 -0.00884 0.00622
F9 -0.00002 -0.01462 0.00421
F10 -0.00083 0.00099 -0.00103
F11 0.00029 0.00096 -0.00062
F12 -0.00200 0.00206 -0.00010
F13 0.00007 -0.00112 -0.00321
F14 -0.00295 -0.00064 -0.00832
F15 0.00206 0.00173 -0.00017
F16 0.00221 0.00709 0.00692
F17 -0.00034 0.00057 0.00210
F18 0.00013 0.00139 -0.00103
F19 0.00022 0.00052 0.00087
F20 -0.00164 -0.00075 -0.00458
F21 -0.00074 0.00006 0.00249
F22 -0.00745 0.00618 0.00013
F23 0.00147 0.00050 -0.00089
F24 0.00021 0.00204 0.00045
F25 0.00058 -0.00010 0.00227
F26 0.00394 -0.00249 0.00660
F27 0.00113 0.00092 0.00072
F28 -0.00497 -0.00398 0.00089
F29 -0.00070 -0.00126 0.00033
F30 0.00010 0.00009 -0.00034
F31 -0.00578 -0.00185 0.00340
F32 0.00324 0.00201 0.00095
V1 0.00077 -0.00069 -0.00534
V2 -0.00505 0.00213 0.00122
V3 0.00272 0.00048 -0.00549
Dy1 -0.00032 0.00786 0.00985
Dy2 -0.00192 0.00076 0.00029
Dy3 -0.00222 0.00020 0.00552
Pb1 -0.08513 0.00585 0.08561
Pb2 0.00029 -0.00077 -0.00223

F5 moved by 0.00284 0.01473 -0.00001
F1 0.00006 0.00000 -0.00030
F2 -0.00198 0.01198 -0.00291
F3 -0.00025 0.00038 -0.00202
F4 0.00606 -0.00570 -0.00262
F5 -0.02258 -0.05895 -0.00032
F6 -0.00036 -0.00263 -0.00098
F7 0.00240 -0.00131 0.00525
F8 0.00172 0.00477 -0.00705
F9 0.00595 0.00754 -0.00858
F10 -0.00025 0.00155 -0.00200
F11 0.00025 0.00080 -0.00060
F12 -0.00374 0.00632 0.00057
F13 0.00066 0.00696 -0.00265
F14 0.00129 -0.00244 -0.00181
F15 0.00288 0.00385 0.00013
F16 0.00219 0.00678 0.00652
F17 -0.00066 -0.00141 0.00073
F18 -0.00037 0.00165 -0.00113
F19 0.00059 0.00135 -0.00056
F20 -0.00239 -0.00002 -0.00653
F21 -0.00071 0.00011 0.00218
F22 -0.00381 0.00469 0.00076
F23 0.00175 0.00058 -0.00149
F24 0.00052 0.00118 -0.00001
F25 0.00037 0.00031 0.00222
F26 0.00362 -0.00222 0.00605
F27 0.00133 0.00149 0.00058
F28 -0.00506 -0.00403 0.00209
F29 -0.00070 -0.00107 0.00023
F30 0.00005 -0.00040 -0.00052
F31 -0.00548 -0.00175 0.00306
F32 0.00049 0.00596 0.01012
V1 0.00065 -0.00064 -0.00273
V2 0.00091 -0.01108 0.00568
V3 0.00237 0.00161 -0.00533
Dy1 -0.00952 0.02276 0.01602
Dy2 -0.00078 0.00144 -0.00101
Dy3 -0.00079 -0.01314 0.00290
Pb1 0.02336 0.01433 -0.01389
Pb2 -0.00004 -0.00153 -0.00010

F5 moved by -0.00284 -0.01473 0.00001
F1 -0.00090 0.00062 -0.00194
F2 0.00216 -0.01241 0.00433
F3 -0.00096 0.00073 -0.00419
F4 -0.00569 0.00642 0.00263
F5 0.02396 0.05923 -0.00142
F6 -0.00055 -0.00320 -0.00187
F7 -0.00203 0.00093 -0.00201
F8 -0.00147 -0.00591 0.00800
F9 -0.00628 -0.00981 0.00941
F10 -0.00046 -0.00014 -0.00072
F11 0.00154 0.00169 -0.00154
F12 0.00365 -0.00467 0.00026
F13 -0.00014 -0.00706 0.00517
F14 -0.00085 0.00124 -0.00145
F15 -0.00256 -0.00419 0.00011
F16 0.00212 0.00578 0.00552
F17 -0.00024 0.00158 -0.00099
F18 -0.00229 -0.00279 0.00272
F19 0.00065 -0.00014 -0.00019
F20 -0.00207 -0.00119 -0.00369
F21 -0.00049 0.00004 0.00137
F22 0.00267 -0.00313 -0.00121
F23 0.00250 0.00095 -0.00271
F24 0.00015 0.00328 0.00017
F25 0.00078 -0.00054 0.00080
F26 0.00332 -0.00182 0.00548
F27 0.00046 0.00016 -0.00091
F28 0.00152 -0.00034 -0.00876
F29 -0.00032 -0.00221 -0.00064
F30 -0.00024 0.00066 -0.00082
F31 -0.00522 -0.00164 0.00272
F32 -0.00285 -0.00746 -0.01093
V1 0.00067 -0.00038 0.00124
V2 0.00096 0.01066 -0.01044
V3 0.00010 -0.00244 0.00296
Dy1 0.00828 -0.02291 -0.01668
Dy2 0.00137 -0.00235 0.00564
Dy3 0.00197 0.01389 -0.00194
Pb1 -0.02294 -0.01240 0.01472
Pb2 -0.00025 0.00132 0.00180

F5 moved by 0.00248 0.00320 0.01444
F1 0.00164 -0.00114 0.00304
F2 0.00149 0.00749 -0.01157
F3 0.00114 0.00017 0.00128
F4 -0.00278 -0.00394 -0.01716
F5 0.06597 -0.02959 -0.11391
F6 0.00012 -0.00083 0.00167
F7 0.00589 -0.00022 0.01307
F8 -0.00149 -0.01287 0.00741
F9 -0.00127 -0.01394 -0.00164
F10 -0.00110 0.00106 -0.00122
F11 -0.00054 0.00039 0.00056
F12 -0.00478 0.00548 -0.00044
F13 -0.00166 0.00059 -0.01065
F14 0.00847 -0.00128 0.00203
F15 0.00257 0.00303 -0.00059
F16 0.00230 0.00842 0.00839
F17 0.00099 -0.00027 0.00589
F18 -0.00066 -0.00127 0.00012
F19 0.00016 0.00101 0.00122
F20 -0.00170 -0.00057 -0.00457
F21 -0.00105 -0.00003 0.00374
F22 -0.00539 0.00634 -0.00223
F23 0.00017 -0.00010 0.00130
F24 0.00043 0.00153 0.00116
F25 0.00010 0.00079 0.00366
F26 0.00471 -0.00332 0.00795
F27 0.00173 0.00219 0.00154
F28 -0.00597 -0.00461 0.00397
F29 -0.00074 -0.00010 0.00161
F30 0.00048 -0.00116 0.00069
F31 -0.00647 -0.00212 0.00421
F32 0.00264 0.01250 0.01161
V1 0.00092 -0.00067 -0.01280
V2 -0.00196 0.00295 0.00791
V3 0.00085 0.00165 -0.01620
Dy1 -0.00659 0.01870 0.03185
Dy2 -0.00320 0.00062 -0.00876
Dy3 -0.00369 -0.00548 0.01123
Pb1 -0.05190 0.01049 0.07082
Pb2 0.00023 -0.00183 -0.00620

F5 moved by -0.00248 -0.00320 -0.01444
F1 -0.00247 0.00175 -0.00527
F2 -0.00117 -0.00825 0.01292
F3 -0.00234 0.00094 -0.00745
F4 0.00307 0.00466 0.01697
F5 -0.06757 0.02870 0.11373
F6 -0.00103 -0.00498 -0.00450
F7 -0.00539 -0.00011 -0.00954
F8 0.00169 0.01151 -0.00648
F9 0.00068 0.01146 0.00288
F10 0.00039 0.00034 -0.00146
F11 0.00232 0.00209 -0.00268
F12 0.00456 -0.00370 0.00125
F13 0.00219 -0.00037 0.01300
F14 -0.00837 0.00010 -0.00544
F15 -0.00218 -0.00329 0.00081
F16 0.00201 0.00414 0.00366
F17 -0.00191 0.00045 -0.00623
F18 -0.00197 0.00016 0.00141
F19 0.00107 0.00019 -0.00193
F20 -0.00276 -0.00064 -0.00570
F21 -0.00015 0.00018 -0.00017
F22 0.00430 -0.00483 0.00186
F23 0.00407 0.00162 -0.00549
F24 0.00025 0.00291 -0.00101
F25 0.00106 -0.00104 -0.00063
F26 0.00223 -0.00072 0.00358
F27 0.00005 -0.00055 -0.00185
F28 0.00242 0.00023 -0.01063
F29 -0.00027 -0.00316 -0.00201
F30 -0.00067 0.00143 -0.00202
F31 -0.00424 -0.00127 0.00158
F32 -0.00503 -0.01432 -0.01258
V1 0.00041 -0.00036 0.01129
V2 0.00378 -0.00342 -0.01237
V3 0.00159 -0.00244 0.01372
Dy1 0.00482 -0.01759 -0.03162
Dy2 0.00384 -0.00153 0.01336
Dy3 0.00488 0.00628 -0.01042
Pb1 0.05640 -0.00811 -0.07236
Pb2 -0.00053 0.00163 0.00785

F6 moved by 0.01500 -0.00001 -0.00001
F1 -0.00259 -0.00658 -0.00454
F2 0.00008 -0.00077 0.00178
F3 -0.00036 0.00056 -0.00271
F4 0.00050 0.00064 0.00081
F5 -0.00020 0.00029 0.00043
F6 -0.08675 -0.02009 -0.02381
F7 0.00062 -0.00030 0.00244
F8 0.00017 -0.00061 0.00064
F9 -0.00026 -0.00156 0.00088
F10 -0.00015 0.00103 -0.00023
F11 0.00115 0.00126 -0.00111
F12 -0.00011 0.00090 0.00071
F13 0.00061 0.00023 0.00273
F14 -0.00016 -0.00088 -0.00110
F15 0.00015 -0.00013 0.00045
F16 0.00617 0.01211 0.00917
F17 -0.00025 0.00005 -0.00068
F18 -0.00142 -0.00062 0.00103
F19 -0.00087 -0.00178 -0.00493
F20 -0.00202 -0.00059 -0.00403
F21 0.00628 0.00464 0.00100
F22 -0.00065 0.00093 0.00022
F23 0.01508 0.02290 -0.00152
F24 0.00038 0.00202 0.00033
F25 -0.00091 0.00207 0.00092
F26 0.00474 0.00459 0.02117
F27 0.00202 0.00251 0.00078
F28 -0.00200 -0.00219 -0.00258
F29 -0.00041 -0.00132 0.00003
F30 0.01425 -0.00806 0.00865
F31 -0.00152 -0.01503 -0.01613
F32 -0.00103 -0.00037 0.00008
V1 0.02403 -0.01776 -0.00763
V2 0.00079 -0.00017 -0.00521
V3 0.00045 -0.00045 -0.00271
Dy1 -0.00043 -0.00033 -0.00324
Dy2 -0.00265 0.00060 0.00675
Dy3 -0.00025 -0.00002 -0.00247
Pb1 0.00097 0.00104 -0.00137
Pb2 0.02653 0.02132 0.02501

F6 moved by -0.01500 0.00001 0.00001
F1 0.00161 0.00728 0.00220
F2 0.00021 0.00004 -0.00027
F3 -0.00086 0.00055 -0.00351
F4 -0.00012 0.00023 -0.00069
F5 0.00021 0.00001 -0.00076
F6 0.08526 0.01320 0.01952
F7 -0.00024 -0.00006 0.00084
F8 0.00014 -0.00052 0.00016
F9 -0.00031 -0.00089 0.00024
F10 -0.00054 0.00039 -0.00245
F11 0.00065 0.00123 -0.00103
F12 0.00001 0.00075 0.00012
F13 -0.00006 -0.00006 -0.00024
F14 0.00055 -0.00033 -0.00219
F15 0.00018 -0.00020 -0.00020
F16 -0.00199 0.00066 0.00299
F17 -0.00065 0.00010 0.00041
F18 -0.00126 -0.00051 0.00055
F19 0.00210 0.00299 0.00424
F20 -0.00244 -0.00063 -0.00618
F21 -0.00735 -0.00428 0.00252
F22 -0.00047 0.00060 -0.00064
F23 -0.01095 -0.02187 -0.00280
F24 0.00028 0.00245 -0.00017
F25 0.00204 -0.00224 0.00209
F26 0.00229 -0.00869 -0.00987
F27 -0.00023 -0.00085 -0.00110
F28 -0.00151 -0.00215 -0.00414
F29 -0.00061 -0.00194 -0.00043
F30 -0.01404 0.00806 -0.00958
F31 -0.00915 0.01144 0.02151
F32 -0.00134 -0.00107 -0.00067
V1 -0.02279 0.01721 0.00674
V2 0.00108 -0.00017 0.00043
V3 0.00200 -0.00042 0.00033
Dy1 -0.00014 -0.00036 0.00146
Dy2 0.00330 -0.00145 -0.00201
Dy3 0.00142 0.00076 0.00329
Pb1 0.00022 0.00132 0.00155
Pb2 -0.02648 -0.02049 -0.02223

F6 moved by 0.00284 0.01473 -0.00001
F1 -0.01871 0.02824 -0.01507
F2 -0.00039 -0.00231 0.00493
F3 -0.00155 0.00257 -0.00712
F4 0.00133 0.00109 0.00266
F5 -0.00090 0.00063 0.00209
F6 -0.03373 -0.13650 -0.09316
F7 0.00145 -0.00034 0.00400
F8 0.00026 -0.00085 0.00136
F9 0.00014 -0.00359 0.00226
F10 0.00188 0.00114 0.00208
F11 0.00075 0.00131 -0.00102
F12 -0.00035 0.00128 0.00160
F13 0.00176 0.00073 0.00750
F14 0.00002 -0.00115 -0.00127
F15 0.00009 0.00004 0.00150
F16 0.00375 0.03219 0.01683
F17 -0.00078 -0.00037 -0.00235
F18 -0.00173 -0.00083 0.00178
F19 -0.00874 0.00504 0.01818
F20 -0.00170 -0.00052 -0.00021
F21 0.00937 0.00851 -0.00140
F22 -0.00131 0.00211 0.00120
F23 0.03055 0.03048 -0.00916
F24 0.00042 0.00137 0.00078
F25 -0.00452 0.01555 0.00289
F26 0.01073 -0.00553 0.02112
F27 0.00292 0.00705 0.00092
F28 -0.00233 -0.00190 -0.00082
F29 -0.00143 0.00228 0.00139
F30 0.00556 -0.01587 -0.00016
F31 -0.01671 -0.00473 0.01144
F32 -0.00053 0.00170 0.00096
V1 0.00510 0.03111 0.03507
V2 0.00062 -0.00007 -0.01445
V3 0.00245 -0.00482 -0.00155
Dy1 -0.00071 -0.00038 -0.00953
Dy2 0.00424 -0.00742 0.02099
Dy3 0.00064 -0.00237 -0.01380
Pb1 0.00085 0.00086 -0.00419
Pb2 0.01127 0.01437 0.01176

F6 moved by -0.00284 -0.01473 0.00001
F1 0.01831 -0.02834 0.01298
F2 0.00068 0.00160 -0.00347
F3 0.00032 -0.00144 0.00087
F4 -0.00096 -0.00023 -0.00258
F5 0.00092 -0.00033 -0.00245
F6 0.03168 0.13535 0.09341
F7 -0.00109 -0.00002 -0.00077
F8 0.00005 -0.00028 -0.00057
F9 -0.00070 0.00114 -0.00116
F10 -0.00259 0.00026 -0.00482
F11 0.00105 0.00118 -0.00112
F12 0.00025 0.00037 -0.00077
F13 -0.00123 -0.00057 -0.00507
F14 0.00037 -0.00005 -0.00203
F15 0.00024 -0.00037 -0.00126
F16 0.00045 -0.02016 -0.00483
F17 -0.00011 0.00057 0.00205
F18 -0.00094 -0.00030 -0.00021
F19 0.00978 -0.00397 -0.01880
F20 -0.00276 -0.00070 -0.01005
F21 -0.01028 -0.00827 0.00483
F22 0.00019 -0.00058 -0.00164
F23 -0.02729 -0.02993 0.00493
F24 0.00025 0.00308 -0.00063
F25 0.00563 -0.01557 0.00020
F26 -0.00378 0.00185 -0.00956
F27 -0.00116 -0.00544 -0.00124
F28 -0.00117 -0.00245 -0.00595
F29 0.00042 -0.00557 -0.00181
F30 -0.00592 0.01612 -0.00137
F31 0.00606 0.00170 -0.00550
F32 -0.00183 -0.00313 -0.00155
V1 -0.00376 -0.03732 -0.04193
V2 0.00125 -0.00027 0.00980
V3 0.00000 0.00403 -0.00076
Dy1 0.00016 -0.00031 0.00787
Dy2 -0.00362 0.00628 -0.01652
Dy3 0.00055 0.00314 0.01471
Pb1 0.00034 0.00148 0.00447
Pb2 -0.00971 -0.01248 -0.00770

F6 moved by 0.00248 0.00320 0.01444
F1 -0.01210 0.00995 -0.02134
F2 -0.00066 -0.00310 0.00676
F3 -0.00014 0.00071 -0.00329
F4 0.00197 0.00150 0.00420
F5 -0.00143 0.00094 0.00353
F6 -0.04033 -0.12015 -0.16041
F7 0.00254 -0.00082 0.00613
F8 0.00025 -0.00084 0.00185
F9 0.00015 -0.00355 0.00311
F10 0.00253 0.00200 0.00241
F11 0.00061 0.00107 -0.00062
F12 -0.00045 0.00140 0.00214
F13 0.00237 0.00099 0.01022
F14 -0.00015 -0.00142 -0.00039
F15 0.00009 0.00010 0.00207
F16 0.00404 0.03115 0.02136
F17 -0.00084 -0.00190 0.00031
F18 -0.00186 -0.00091 0.00222
F19 -0.01205 0.01348 0.02785
F20 -0.00150 -0.00047 0.00169
F21 0.00678 0.00605 -0.00562
F22 -0.00135 0.00211 0.00185
F23 0.02302 0.01930 -0.01950
F24 0.00036 0.00170 0.00145
F25 -0.00352 0.01239 0.00021
F26 0.01831 0.00949 0.03678
F27 0.00255 0.00661 0.00059
F28 -0.00326 -0.00231 0.00092
F29 -0.00130 0.00184 0.00174
F30 0.01657 -0.01654 0.00477
F31 -0.02497 0.01069 0.02000
F32 -0.00065 0.00134 0.00153
V1 0.00318 0.00989 0.06310
V2 0.00048 -0.00021 -0.01963
V3 0.00123 -0.00295 -0.00774
Dy1 -0.00108 -0.00034 -0.01430
Dy2 0.00244 -0.00075 0.02050
Dy3 0.00086 -0.00328 -0.01815
Pb1 0.00071 0.00161 -0.00909
Pb2 0.01663 0.01330 0.03080

F6 moved by -0.00248 -0.00320 -0.01444
F1 0.01118 -0.00902 0.01925
F2 0.00094 0.00237 -0.00528
F3 -0.00103 0.00038 -0.00282
F4 -0.00160 -0.00063 -0.00411
F5 0.00145 -0.00065 -0.00389
F6 0.03720 0.11816 0.16031
F7 -0.00216 0.00045 -0.00286
F8 0.00006 -0.00027 -0.00106
F9 -0.00071 0.00108 -0.00200
F10 -0.00321 -0.00057 -0.00514
F11 0.00119 0.00142 -0.00151
F12 0.00036 0.00025 -0.00132
F13 -0.00184 -0.00083 -0.00777
F14 0.00055 0.00021 -0.00294
F15 0.00024 -0.00043 -0.00184
F16 0.00016 -0.01898 -0.00986
F17 -0.00007 0.00206 -0.00062
F18 -0.00081 -0.00022 -0.00066
F19 0.01276 -0.01189 -0.02775
F20 -0.00297 -0.00074 -0.01195
F21 -0.00788 -0.00591 0.00893
F22 0.00023 -0.00056 -0.00229
F23 -0.01886 -0.01776 0.01568
F24 0.00031 0.00278 -0.00128
F25 0.00464 -0.01252 0.00275
F26 -0.01218 -0.01395 -0.02674
F27 -0.00080 -0.00497 -0.00096
F28 -0.00026 -0.00205 -0.00766
F29 0.00030 -0.00517 -0.00215
F30 -0.01640 0.01655 -0.00613
F31 0.01502 -0.01434 -0.01456
F32 -0.00172 -0.00276 -0.00215
V1 -0.00186 -0.01723 -0.06901
V2 0.00140 -0.00014 0.01499
V3 0.00118 0.00218 0.00523
Dy1 0.00052 -0.00034 0.01260
Dy2 -0.00178 -0.00020 -0.01573
Dy3 0.00034 0.00399 0.01900
Pb1 0.00048 0.00075 0.00939
Pb2 -0.01432 -0.01042 -0.02607

F7 moved by 0.01500 -0.00001 -0.00001
F1 0.00077 -0.00044 0.00124
F2 -0.00289 -0.00716 0.00900
F3 0.01068 0.00012 0.00893
F4 0.00822 0.00538 0.00079
F5 -0.00171 0.00272 0.00540
F6 -0.00002 -0.00170 0.00066
F7 -0.11489 0.01642 -0.05595
F8 0.00165 0.00851 0.00115
F9 -0.00047 -0.00182 0.00185
F10 0.00050 0.00071 0.00107
F11 -0.00581 0.00269 -0.00891
F12 0.00391 0.00076 -0.00267
F13 -0.00043 -0.00010 0.00050
F14 -0.00041 -0.00028 0.00049
F15 -0.00266 -0.00698 -0.00064
F16 0.00234 0.00797 0.00736
F17 0.00033 0.00021 0.00227
F18 -0.00283 -0.00166 0.00045
F19 -0.00024 0.00081 0.00192
F20 -0.00311 -0.00086 -0.01031
F21 -0.00088 -0.00017 0.00359
F22 -0.00082 0.00128 0.00063
F23 0.00104 0.00035 -0.00013
F24 0.01075 -0.01367 0.00915
F25 0.00044 0.00009 0.00305
F26 0.00396 -0.00294 0.00684
F27 0.00121 0.00087 0.00158
F28 0.04929 0.00660 -0.00939
F29 -0.00328 0.00717 0.00692
F30 0.00008 -0.00013 0.00055
F31 -0.00569 -0.00179 0.00335
F32 -0.00088 -0.00047 0.00139
V1 0.00038 -0.00113 -0.00687
V2 0.00935 -0.00076 0.00612
V3 0.00879 -0.00653 0.00215
Dy1 0.03044 -0.01515 0.03105
Dy2 -0.00016 -0.00060 -0.00450
Dy3 0.00142 0.00203 -0.00591
Pb1 0.00209 -0.00011 -0.00767
Pb2 -0.00045 -0.00015 -0.00647

F7 moved by -0.01500 0.00001 0.00001
F1 -0.00162 0.00107 -0.00352
F2 0.00327 0.00663 -0.00773
F3 -0.01172 0.00101 -0.01526
F4 -0.00798 -0.00463 -0.00085
F5 0.00177 -0.00246 -0.00576
F6 -0.00089 -0.00413 -0.00353
F7 0.11697 -0.01777 0.05987
F8 -0.00136 -0.00981 -0.00038
F9 -0.00009 -0.00062 -0.00075
F10 -0.00122 0.00070 -0.00381
F11 0.00762 -0.00014 0.00650
F12 -0.00409 0.00102 0.00352
F13 0.00098 0.00028 0.00199
F14 0.00081 -0.00094 -0.00383
F15 0.00305 0.00667 0.00091
F16 0.00197 0.00457 0.00466
F17 -0.00124 -0.00006 -0.00256
F18 0.00019 0.00057 0.00113
F19 0.00149 0.00040 -0.00269
F20 -0.00134 -0.00034 0.00013
F21 -0.00032 0.00032 -0.00006
F22 -0.00030 0.00024 -0.00106
F23 0.00322 0.00118 -0.00410
F24 -0.01004 0.01780 -0.00876
F25 0.00072 -0.00034 -0.00005
F26 0.00297 -0.00108 0.00468
F27 0.00057 0.00078 -0.00193
F28 -0.05214 -0.01069 0.00332
F29 0.00204 -0.01051 -0.00751
F30 -0.00028 0.00041 -0.00190
F31 -0.00500 -0.00159 0.00242
F32 -0.00149 -0.00097 -0.00200
V1 0.00094 0.00011 0.00547
V2 -0.00755 0.00035 -0.01095
V3 -0.00555 0.00541 -0.00265
Dy1 -0.03410 0.01582 -0.03527
Dy2 0.00077 -0.00029 0.00923
Dy3 -0.00027 -0.00132 0.00686
Pb1 -0.00089 0.00250 0.00794
Pb2 0.00016 -0.00006 0.00826

F7 moved by 0.00284 0.01473 -0.00001
F1 -0.00059 0.00048 -0.00143
F2 0.00005 0.00024 0.00011
F3 -0.00134 0.00321 -0.00560
F4 -0.00254 -0.00286 -0.00275
F5 0.00027 -0.00059 0.00098
F6 -0.00049 -0.00282 -0.00163
F7 -0.00510 -0.06229 0.00860
F8 0.00212 0.01106 0.00284
F9 -0.00037 -0.00118 0.00020
F10 -0.00049 0.00072 -0.00180
F11 0.00067 0.00057 -0.01703
F12 0.00148 0.00958 -0.00055
F13 0.00043 0.00094 0.00157
F14 0.00046 -0.00067 -0.00210
F15 0.00163 0.01193 -0.00204
F16 0.00224 0.00672 0.00635
F17 -0.00057 0.00003 -0.00045
F18 0.00059 0.00353 0.00060
F19 0.00075 0.00059 -0.00075
F20 -0.00204 0.00042 -0.00400
F21 -0.00047 0.00013 0.00127
F22 -0.00050 0.00052 -0.00035
F23 0.00235 0.00093 -0.00234
F24 -0.01177 0.00848 -0.01162
F25 0.00066 -0.00026 0.00127
F26 0.00315 -0.00138 0.00527
F27 0.00082 0.00077 -0.00047
F28 0.00611 -0.00651 0.00229
F29 0.00646 0.00095 0.02058
F30 -0.00014 0.00028 -0.00087
F31 -0.00527 -0.00147 0.00281
F32 -0.00121 -0.00070 -0.00049
V1 0.00086 -0.00229 -0.00021
V2 -0.00161 -0.02158 -0.00358
V3 0.00790 0.03126 0.00134
Dy1 -0.00640 0.01010 -0.00462
Dy2 0.00034 -0.00034 0.00326
Dy3 0.00044 -0.00016 0.00162
Pb1 0.00135 0.00196 0.00147
Pb2 -0.00020 -0.00018 0.00223

F7 moved by -0.00284 -0.01473 0.00001
F1 -0.00025 0.00014 -0.00084
F2 0.00022 -0.00099 0.00139
F3 0.00003 -0.00213 -0.00076
F4 0.00291 0.00374 0.00287
F5 -0.00025 0.00090 -0.00134
F6 -0.00042 -0.00300 -0.00123
F7 0.00514 0.06200 -0.00550
F8 -0.00197 -0.01240 -0.00214
F9 -0.00020 -0.00127 0.00090
F10 -0.00022 0.00068 -0.00093
F11 0.00112 0.00206 0.01505
F12 -0.00142 -0.00780 0.00130
F13 0.00010 -0.00078 0.00083
F14 -0.00006 -0.00054 -0.00122
F15 -0.00138 -0.01198 0.00220
F16 0.00207 0.00582 0.00567
F17 -0.00034 0.00013 0.00016
F18 -0.00325 -0.00473 0.00093
F19 0.00050 0.00062 -0.00001
F20 -0.00241 -0.00163 -0.00620
F21 -0.00074 0.00003 0.00227
F22 -0.00062 0.00102 -0.00010
F23 0.00191 0.00060 -0.00188
F24 0.01274 -0.00409 0.01202
F25 0.00049 0.00001 0.00174
F26 0.00379 -0.00265 0.00626
F27 0.00096 0.00088 0.00013
F28 -0.00961 0.00207 -0.00899
F29 -0.00739 -0.00417 -0.02053
F30 -0.00005 -0.00001 -0.00047
F31 -0.00544 -0.00191 0.00298
F32 -0.00117 -0.00074 -0.00012
V1 0.00046 0.00128 -0.00123
V2 0.00341 0.02121 -0.00114
V3 -0.00566 -0.03203 -0.00425
Dy1 0.00623 -0.01101 0.00310
Dy2 0.00027 -0.00054 0.00144
Dy3 0.00075 0.00093 -0.00068
Pb1 -0.00017 0.00039 -0.00121
Pb2 -0.00009 -0.00003 -0.00047

F7 moved by 0.00248 0.00320 0.01444
F1 0.00198 -0.00116 0.00366
F2 -0.00237 -0.00686 0.00880
F3 0.01222 0.00006 0.01941
F4 0.00131 0.00661 0.01227
F5 -0.00094 0.00399 0.01128
F6 0.00037 -0.00055 0.00268
F7 -0.07233 0.00628 -0.15751
F8 0.00208 0.00791 -0.00069
F9 0.00001 -0.00359 0.00338
F10 0.00118 0.00076 0.00322
F11 -0.00598 -0.01177 0.02448
F12 0.00364 -0.00665 -0.00360
F13 -0.00008 -0.00012 0.00007
F14 -0.00148 0.00004 0.00343
F15 -0.00132 -0.00542 -0.00318
F16 0.00252 0.00979 0.00877
F17 0.00126 0.00038 0.00491
F18 -0.00104 0.00085 -0.00039
F19 -0.00105 0.00092 0.00412
F20 -0.00338 -0.00106 -0.01556
F21 -0.00138 -0.00044 0.00564
F22 -0.00145 0.00293 0.00170
F23 -0.00002 -0.00003 0.00188
F24 0.01128 -0.01534 -0.00321
F25 0.00018 0.00049 0.00463
F26 0.00439 -0.00348 0.00741
F27 0.00159 0.00117 0.00341
F28 0.02761 0.00510 -0.02376
F29 0.00903 0.02101 0.02594
F30 0.00033 -0.00068 0.00184
F31 -0.00620 -0.00191 0.00386
F32 -0.00033 0.00021 0.00322
V1 0.00056 -0.00258 -0.01289
V2 0.00334 0.00046 0.01659
V3 -0.00171 -0.00142 0.05899
Dy1 0.01435 -0.00472 0.03075
Dy2 -0.00065 -0.00094 -0.01193
Dy3 0.00089 0.00214 -0.01085
Pb1 0.00217 -0.00210 -0.01897
Pb2 -0.00057 -0.00019 -0.01379

F7 moved by -0.00248 -0.00320 -0.01444
F1 -0.00281 0.00178 -0.00590
F2 0.00266 0.00613 -0.00728
F3 -0.01321 0.00113 -0.02504
F4 -0.00081 -0.00575 -0.01220
F5 0.00090 -0.00375 -0.01184
F6 -0.00128 -0.00527 -0.00552
F7 0.07043 -0.00614 0.15331
F8 -0.00181 -0.00906 0.00153
F9 -0.00058 0.00116 -0.00225
F10 -0.00188 0.00064 -0.00589
F11 0.00739 0.01372 -0.02588
F12 -0.00384 0.00828 0.00449
F13 0.00063 0.00029 0.00249
F14 0.00185 -0.00125 -0.00671
F15 0.00163 0.00493 0.00349
F16 0.00179 0.00277 0.00326
F17 -0.00216 -0.00023 -0.00515
F18 -0.00163 -0.00199 0.00197
F19 0.00228 0.00029 -0.00483
F20 -0.00108 -0.00015 0.00528
F21 0.00017 0.00059 -0.00207
F22 0.00034 -0.00141 -0.00211
F23 0.00426 0.00156 -0.00606
F24 -0.01055 0.01956 0.00306
F25 0.00096 -0.00073 -0.00159
F26 0.00255 -0.00055 0.00410
F27 0.00021 0.00048 -0.00371
F28 -0.03060 -0.00939 0.01662
F29 -0.00969 -0.02329 -0.02534
F30 -0.00052 0.00095 -0.00316
F31 -0.00451 -0.00147 0.00192
F32 -0.00204 -0.00166 -0.00380
V1 0.00077 0.00155 0.01143
V2 -0.00141 -0.00074 -0.02135
V3 0.00782 -0.00092 -0.05400
Dy1 -0.01702 0.00493 -0.03386
Dy2 0.00125 0.00004 0.01651
Dy3 0.00027 -0.00140 0.01161
Pb1 -0.00102 0.00447 0.01909
Pb2 0.00028 -0.00001 0.01540

F8 moved by 0.01500 -0.00001 -0.00001
F1 -0.00034 0.00023 -0.00100
F2 0.00054 -0.00188 0.00088
F3 -0.00080 0.00037 -0.00368
F4 0.00355 -0.00296 0.00372
F5 -0.00071 0.00190 -0.00207
F6 -0.00044 -0.00280 -0.00135
F7 0.00169 0.00163 0.00298
F8 -0.16492 0.14711 0.00369
F9 0.00008 -0.00301 0.00056
F10 -0.00063 0.00066 -0.00166
F11 0.00123 0.00104 -0.00141
F12 0.01568 -0.01733 -0.00338
F13 -0.00489 -0.00454 -0.00973
F14 0.00008 -0.00058 -0.00126
F15 -0.00532 0.00651 -0.00009
F16 0.00216 0.00603 0.00594
F17 -0.00039 0.00010 -0.00001
F18 0.03875 -0.00858 -0.00505
F19 0.00075 0.00057 -0.00059
F20 0.00082 -0.01168 0.00896
F21 -0.00057 0.00012 0.00165
F22 -0.00058 0.00189 -0.00011
F23 0.00205 0.00071 -0.00199
F24 0.00760 -0.00107 -0.00698
F25 0.00055 -0.00007 0.00145
F26 0.00374 -0.00208 0.00608
F27 0.00088 0.00099 -0.00024
F28 -0.00068 -0.00513 -0.00404
F29 0.00021 -0.00467 -0.00042
F30 -0.00007 0.00005 -0.00066
F31 -0.00555 -0.00176 0.00306
F32 -0.00092 -0.00007 -0.00042
V1 0.00062 -0.00006 -0.00136
V2 0.10732 -0.12785 0.00649
V3 -0.00194 0.00586 0.00171
Dy1 -0.00167 0.02054 -0.00379
Dy2 0.00030 -0.00053 0.00206
Dy3 0.00207 0.00009 0.00313
Pb1 -0.00002 0.00059 -0.00237
Pb2 -0.00020 -0.00024 0.00130

F8 moved by -0.01500 0.00001 0.00001
F1 -0.00050 0.00039 -0.00126
F2 -0.00025 0.00115 0.00060
F3 -0.00042 0.00075 -0.00254
F4 -0.00321 0.00390 -0.00370
F5 0.00065 -0.00161 0.00177
F6 -0.00047 -0.00302 -0.00149
F7 -0.00132 -0.00194 0.00026
F8 0.16244 -0.14026 -0.00317
F9 -0.00066 0.00056 0.00055
F10 -0.00007 0.00075 -0.00105
F11 0.00054 0.00145 -0.00073
F12 -0.01552 0.01887 0.00418
F13 0.00526 0.00482 0.01224
F14 0.00031 -0.00062 -0.00205
F15 0.00567 -0.00678 0.00033
F16 0.00215 0.00653 0.00610
F17 -0.00052 0.00006 -0.00026
F18 -0.04050 0.00682 0.00630
F19 0.00049 0.00065 -0.00015
F20 -0.00541 0.01035 -0.01893
F21 -0.00063 0.00004 0.00190
F22 -0.00055 -0.00036 -0.00034
F23 0.00220 0.00082 -0.00220
F24 -0.00714 0.00563 0.00740
F25 0.00060 -0.00017 0.00157
F26 0.00320 -0.00195 0.00545
F27 0.00091 0.00065 -0.00009
F28 -0.00281 0.00079 -0.00270
F29 -0.00124 0.00139 0.00001
F30 -0.00012 0.00022 -0.00067
F31 -0.00515 -0.00163 0.00273
F32 -0.00146 -0.00137 -0.00018
V1 0.00071 -0.00096 -0.00011
V2 -0.10317 0.11996 -0.01109
V3 0.00449 -0.00675 -0.00403
Dy1 0.00096 -0.02113 0.00206
Dy2 0.00030 -0.00036 0.00259
Dy3 -0.00091 0.00066 -0.00226
Pb1 0.00127 0.00176 0.00257
Pb2 -0.00009 0.00003 0.00040

F8 moved by 0.00284 0.01473 -0.00001
F1 -0.00062 0.00051 -0.00150
F2 0.00031 0.00357 -0.00055
F3 0.00007 0.00079 -0.00170
F4 -0.00330 0.00427 -0.00382
F5 0.00807 0.00424 -0.01537
F6 -0.00050 -0.00317 -0.00164
F7 0.00965 0.01026 0.00691
F8 0.10529 -0.20894 0.00871
F9 -0.00071 0.00325 0.00049
F10 0.00027 0.00088 -0.00072
F11 0.00090 0.00138 -0.00031
F12 -0.01293 0.02947 0.00620
F13 -0.00361 0.00932 0.02622
F14 0.00002 -0.00081 -0.00233
F15 0.00988 0.03129 0.00003
F16 0.00217 0.00670 0.00606
F17 -0.00064 0.00001 -0.00079
F18 -0.00616 -0.01335 0.00384
F19 0.00033 0.00071 0.00009
F20 -0.01264 0.00370 -0.02160
F21 -0.00066 0.00000 0.00199
F22 0.00036 -0.00198 0.00003
F23 0.00235 0.00091 -0.00241
F24 -0.00195 0.00193 0.00187
F25 0.00064 -0.00024 0.00159
F26 0.00298 -0.00185 0.00506
F27 0.00090 0.00044 0.00003
F28 -0.00388 0.00298 -0.00116
F29 -0.00149 0.00273 0.00078
F30 -0.00017 0.00035 -0.00071
F31 -0.00494 -0.00155 0.00249
F32 -0.00191 -0.00255 -0.00023
V1 0.00060 -0.00143 0.00101
V2 -0.08919 0.16266 -0.01479
V3 0.00148 -0.00624 -0.01046
Dy1 0.00282 -0.04289 0.00449
Dy2 0.00049 -0.00021 0.00314
Dy3 -0.00249 -0.00052 -0.00677
Pb1 -0.00172 0.00320 0.00580
Pb2 -0.00005 0.00017 0.00007

F8 moved by -0.00284 -0.01473 0.00001
F1 -0.00022 0.00012 -0.00076
F2 -0.00001 -0.00419 0.00191
F3 -0.00128 0.00032 -0.00450
F4 0.00358 -0.00342 0.00382
F5 -0.00791 -0.00397 0.01468
F6 -0.00042 -0.00266 -0.00121
F7 -0.00892 -0.01041 -0.00341
F8 -0.11491 0.21781 -0.00786
F9 0.00014 -0.00564 0.00061
F10 -0.00097 0.00053 -0.00199
F11 0.00088 0.00109 -0.00181
F12 0.01266 -0.02798 -0.00539
F13 0.00426 -0.00907 -0.02397
F14 0.00037 -0.00041 -0.00099
F15 -0.00975 -0.03253 0.00030
F16 0.00215 0.00585 0.00598
F17 -0.00027 0.00014 0.00051
F18 0.00335 0.01254 -0.00230
F19 0.00091 0.00051 -0.00083
F20 0.00827 -0.00472 0.01156
F21 -0.00055 0.00015 0.00156
F22 -0.00145 0.00347 -0.00043
F23 0.00191 0.00062 -0.00180
F24 0.00272 0.00239 -0.00180
F25 0.00051 0.00000 0.00143
F26 0.00395 -0.00218 0.00645
F27 0.00089 0.00120 -0.00035
F28 0.00027 -0.00727 -0.00544
F29 0.00047 -0.00600 -0.00117
F30 -0.00003 -0.00008 -0.00063
F31 -0.00575 -0.00184 0.00328
F32 -0.00047 0.00108 -0.00037
V1 0.00072 0.00038 -0.00244
V2 0.10086 -0.17305 0.01027
V3 0.00094 0.00562 0.00794
Dy1 -0.00331 0.04214 -0.00603
Dy2 0.00013 -0.00067 0.00153
Dy3 0.00365 0.00120 0.00758
Pb1 0.00288 -0.00075 -0.00555
Pb2 -0.00024 -0.00038 0.00165

F8 moved by 0.00248 0.00320 0.01444
F1 0.00025 -0.00017 0.00018
F2 0.00052 0.00115 -0.00085
F3 -0.00009 0.00059 -0.00202
F4 0.00055 -0.00156 -0.00059
F5 -0.00387 -0.00495 0.00555
F6 -0.00023 -0.00205 -0.00025
F7 0.00316 0.00464 0.00115
F8 0.00743 -0.02228 -0.06264
F9 -0.00043 -0.00047 0.00108
F10 0.00017 0.00090 -0.00027
F11 0.00109 0.00158 -0.00076
F12 0.00195 0.00091 0.00365
F13 -0.01010 0.02241 0.02091
F14 -0.00008 -0.00058 -0.00095
F15 0.00075 0.00472 -0.00430
F16 0.00219 0.00689 0.00670
F17 -0.00011 0.00008 0.00103
F18 -0.00016 -0.00106 -0.00494
F19 0.00011 0.00074 0.00079
F20 0.01175 -0.02185 0.00012
F21 -0.00074 0.00003 0.00251
F22 -0.00014 0.00016 0.00021
F23 0.00146 0.00048 -0.00102
F24 -0.00555 0.00422 0.00454
F25 0.00053 -0.00010 0.00213
F26 0.00388 -0.00249 0.00649
F27 0.00104 0.00074 0.00071
F28 -0.00185 -0.00029 -0.00353
F29 -0.00107 -0.00051 0.00024
F30 -0.00002 0.00009 -0.00010
F31 -0.00579 -0.00187 0.00336
F32 -0.00111 -0.00100 0.00071
V1 0.00079 -0.00044 -0.00478
V2 -0.00708 0.02090 0.02993
V3 0.00127 -0.00416 -0.00425
Dy1 0.00050 -0.00515 0.00913
Dy2 -0.00002 -0.00020 -0.00083
Dy3 -0.00209 -0.00132 -0.00531
Pb1 0.00139 0.00180 -0.00129
Pb2 -0.00023 -0.00042 -0.00245

F8 moved by -0.00248 -0.00320 -0.01444
F1 -0.00109 0.00079 -0.00243
F2 -0.00025 -0.00188 0.00236
F3 -0.00113 0.00052 -0.00419
F4 -0.00019 0.00248 0.00070
F5 0.00402 0.00542 -0.00604
F6 -0.00068 -0.00377 -0.00260
F7 -0.00272 -0.00488 0.00206
F8 -0.00619 0.01971 0.06346
F9 -0.00014 -0.00198 0.00003
F10 -0.00088 0.00050 -0.00243
F11 0.00072 0.00093 -0.00136
F12 -0.00229 0.00113 -0.00277
F13 0.01105 -0.02302 -0.01910
F14 0.00047 -0.00062 -0.00236
F15 -0.00039 -0.00495 0.00458
F16 0.00212 0.00566 0.00533
F17 -0.00079 0.00008 -0.00130
F18 -0.00272 -0.00003 0.00656
F19 0.00113 0.00047 -0.00153
F20 -0.01587 0.02007 -0.01017
F21 -0.00047 0.00013 0.00105
F22 -0.00099 0.00137 -0.00064
F23 0.00278 0.00105 -0.00319
F24 0.00602 0.00030 -0.00428
F25 0.00063 -0.00014 0.00089
F26 0.00306 -0.00154 0.00503
F27 0.00074 0.00090 -0.00104
F28 -0.00167 -0.00398 -0.00323
F29 0.00004 -0.00274 -0.00065
F30 -0.00017 0.00018 -0.00123
F31 -0.00491 -0.00151 0.00242
F32 -0.00126 -0.00044 -0.00131
V1 0.00053 -0.00058 0.00333
V2 0.00766 -0.01919 -0.03435
V3 0.00118 0.00323 0.00188
Dy1 -0.00099 0.00425 -0.01079
Dy2 0.00062 -0.00069 0.00549
Dy3 0.00330 0.00208 0.00620
Pb1 -0.00020 0.00056 0.00149
Pb2 -0.00005 0.00021 0.00415

F9 moved by 0.01500 -0.00001 -0.00001
F1 -0.00064 0.00041 -0.00142
F2 0.02171 -0.00492 -0.01431
F3 -0.00059 0.00055 -0.00303
F4 0.00680 -0.00538 0.01187
F5 -0.00028 0.00639 -0.00250
F6 -0.00043 -0.00249 -0.00108
F7 -0.00001 -0.00023 0.00197
F8 0.00053 -0.00106 0.00029
F9 -0.06434 0.04973 0.00429
F10 0.01029 0.00667 -0.00598
F11 0.00087 0.00121 -0.00102
F12 0.00010 0.00140 0.00023
F13 -0.00141 -0.00043 -0.00157
F14 0.00930 -0.00636 -0.00787
F15 -0.00002 -0.00007 -0.00025
F16 0.00216 0.00630 0.00599
F17 -0.00457 0.00103 -0.00168
F18 -0.00168 -0.00084 0.00067
F19 -0.00304 0.00026 0.00354
F20 -0.00234 -0.00064 -0.00552
F21 -0.00054 0.00016 0.00170
F22 0.00336 -0.00405 -0.00260
F23 0.00236 0.00091 -0.00245
F24 0.00035 0.00216 0.00008
F25 0.00091 -0.00105 0.00167
F26 0.00343 -0.00195 0.00571
F27 0.00165 -0.00036 0.00143
F28 -0.00157 -0.00209 -0.00344
F29 -0.00051 -0.00157 -0.00019
F30 0.00002 0.00082 -0.00095
F31 -0.00531 -0.00164 0.00287
F32 -0.00319 -0.00395 0.00049
V1 0.00058 -0.00101 -0.00046
V2 0.00176 0.00036 -0.00022
V3 0.00117 -0.00038 -0.00165
Dy1 -0.00484 -0.00533 0.00100
Dy2 -0.00047 0.00161 0.00481
Dy3 0.01870 -0.02854 0.00731
Pb1 0.00860 -0.00450 0.00135
Pb2 0.00115 -0.00101 0.00090

F9 moved by -0.01500 0.00001 0.00001
F1 -0.00021 0.00021 -0.00083
F2 -0.02198 0.00448 0.01635
F3 -0.00063 0.00056 -0.00319
F4 -0.00645 0.00614 -0.01163
F5 0.00034 -0.00618 0.00219
F6 -0.00049 -0.00334 -0.00177
F7 0.00038 -0.00013 0.00128
F8 -0.00021 -0.00005 0.00050
F9 0.06449 -0.05474 -0.00349
F10 -0.01083 -0.00505 0.00305
F11 0.00093 0.00128 -0.00112
F12 -0.00020 0.00026 0.00060
F13 0.00197 0.00056 0.00402
F14 -0.00879 0.00497 0.00445
F15 0.00035 -0.00026 0.00049
F16 0.00215 0.00625 0.00604
F17 0.00371 -0.00077 0.00149
F18 -0.00100 -0.00029 0.00090
F19 0.00431 0.00089 -0.00422
F20 -0.00212 -0.00058 -0.00472
F21 -0.00066 -0.00001 0.00185
F22 -0.00450 0.00556 0.00218
F23 0.00189 0.00063 -0.00176
F24 0.00032 0.00231 0.00007
F25 0.00024 0.00081 0.00136
F26 0.00351 -0.00208 0.00581
F27 0.00014 0.00203 -0.00179
F28 -0.00194 -0.00226 -0.00330
F29 -0.00051 -0.00171 -0.00023
F30 -0.00020 -0.00056 -0.00039
F31 -0.00540 -0.00175 0.00292
F32 0.00087 0.00255 -0.00110
V1 0.00075 -0.00001 -0.00099
V2 0.00012 -0.00071 -0.00447
V3 0.00128 -0.00046 -0.00070
Dy1 0.00423 0.00471 -0.00272
Dy2 0.00103 -0.00251 -0.00013
Dy3 -0.01787 0.03079 -0.00670
Pb1 -0.00758 0.00770 -0.00112
Pb2 -0.00140 0.00081 0.00084

F9 moved by 0.00284 0.01473 -0.00001
F1 0.00018 -0.00016 0.00050
F2 -0.00733 -0.00890 0.01137
F3 -0.00086 0.00063 -0.00377
F4 -0.01165 0.00008 -0.01568
F5 0.01301 0.00740 -0.01695
F6 -0.00079 -0.00514 -0.00315
F7 -0.00044 -0.00003 -0.00068
F8 -0.00153 0.00412 0.00040
F9 0.03867 -0.22051 0.01351
F10 0.00447 0.00250 -0.01274
F11 0.00118 0.00146 -0.00138
F12 0.00084 -0.00048 0.00152
F13 0.00204 0.01001 0.01756
F14 -0.00974 0.00284 0.00656
F15 -0.00065 -0.00152 0.00106
F16 0.00214 0.00603 0.00600
F17 0.00597 0.00929 0.02058
F18 -0.00004 0.00070 0.00118
F19 0.00329 0.00351 -0.01492
F20 -0.00231 -0.00021 -0.00329
F21 -0.00081 0.00006 0.00118
F22 -0.00890 0.01378 0.00502
F23 0.00155 0.00030 -0.00071
F24 0.00024 0.00264 0.00004
F25 -0.00092 0.00418 0.00135
F26 0.00358 -0.00231 0.00588
F27 0.00086 0.00803 -0.00435
F28 -0.00134 -0.00210 -0.00440
F29 -0.00048 -0.00200 -0.00043
F30 0.00123 -0.00520 -0.00054
F31 -0.00552 -0.00197 0.00296
F32 0.00416 0.01106 -0.00068
V1 0.00108 0.00229 -0.00161
V2 0.00054 -0.00625 -0.01532
V3 0.00140 -0.00098 0.00167
Dy1 0.00123 0.01548 0.00418
Dy2 -0.00455 -0.00816 -0.00704
Dy3 -0.01580 0.03004 -0.01034
Pb1 -0.01192 0.12992 0.00350
Pb2 -0.00208 -0.00035 0.01195

F9 moved by -0.00284 -0.01473 0.00001
F1 -0.00102 0.00079 -0.00277
F2 0.00781 0.00793 -0.01002
F3 -0.00036 0.00048 -0.00245
F4 0.01215 0.00098 0.01599
F5 -0.01342 -0.00719 0.01710
F6 -0.00013 -0.00069 0.00030
F7 0.00081 -0.00032 0.00391
F8 0.00184 -0.00524 0.00042
F9 -0.03946 0.22821 -0.01127
F10 -0.00508 -0.00118 0.00987
F11 0.00062 0.00103 -0.00075
F12 -0.00091 0.00208 -0.00072
F13 -0.00151 -0.00965 -0.01479
F14 0.01034 -0.00393 -0.00996
F15 0.00096 0.00116 -0.00083
F16 0.00217 0.00652 0.00603
F17 -0.00694 -0.00908 -0.02127
F18 -0.00263 -0.00184 0.00040
F19 -0.00206 -0.00239 0.01406
F20 -0.00215 -0.00101 -0.00693
F21 -0.00040 0.00009 0.00236
F22 0.00753 -0.01188 -0.00541
F23 0.00270 0.00124 -0.00351
F24 0.00043 0.00183 0.00012
F25 0.00207 -0.00443 0.00167
F26 0.00336 -0.00172 0.00564
F27 0.00089 -0.00635 0.00394
F28 -0.00216 -0.00225 -0.00235
F29 -0.00053 -0.00128 0.00001
F30 -0.00142 0.00547 -0.00079
F31 -0.00518 -0.00141 0.00282
F32 -0.00652 -0.01248 0.00006
V1 0.00025 -0.00332 0.00017
V2 0.00131 0.00600 0.01051
V3 0.00105 0.00014 -0.00401
Dy1 -0.00181 -0.01633 -0.00573
Dy2 0.00517 0.00720 0.01171
Dy3 0.01485 -0.02594 0.01036
Pb1 0.01559 -0.14137 -0.00363
Pb2 0.00183 0.00022 -0.01026

F9 moved by 0.00248 0.00320 0.01444
F1 0.00048 -0.00035 0.00108
F2 -0.00911 0.00368 0.00117
F3 0.00015 0.00039 -0.00120
F4 0.00632 -0.00994 0.00511
F5 -0.00071 -0.00564 -0.00404
F6 -0.00022 -0.00172 0.00039
F7 0.00128 -0.00073 0.00390
F8 -0.00016 0.00034 0.00092
F9 0.00371 -0.03183 -0.04712
F10 -0.00387 -0.00189 -0.00399
F11 0.00038 0.00102 -0.00040
F12 -0.00029 0.00194 0.00164
F13 -0.00068 0.00598 0.00400
F14 -0.00170 0.00128 -0.00319
F15 0.00019 0.00022 0.00079
F16 0.00222 0.00737 0.00726
F17 0.00248 0.01455 0.01341
F18 -0.00094 -0.00020 0.00091
F19 -0.00008 -0.00748 0.00876
F20 -0.00212 -0.00025 -0.00305
F21 -0.00081 -0.00007 0.00244
F22 0.00053 -0.00002 -0.00243
F23 0.00118 0.00035 -0.00025
F24 0.00018 0.00259 0.00086
F25 0.00029 0.00003 0.00231
F26 0.00420 -0.00275 0.00704
F27 0.00079 0.00215 -0.00161
F28 -0.00268 -0.00253 -0.00152
F29 -0.00060 -0.00126 0.00052
F30 0.00047 -0.00089 -0.00005
F31 -0.00603 -0.00195 0.00367
F32 -0.00069 0.00138 -0.00270
V1 0.00092 -0.00058 -0.00754
V2 0.00097 -0.00397 -0.00857
V3 0.00126 -0.00031 -0.00722
Dy1 -0.00044 0.00285 -0.00678
Dy2 -0.00315 -0.00353 -0.00115
Dy3 0.00552 -0.00811 0.01714
Pb1 -0.00165 0.03874 0.02042
Pb2 0.00243 0.00125 -0.00094

F9 moved by -0.00248 -0.00320 -0.01444
F1 -0.00132 0.00098 -0.00335
F2 0.00933 -0.00437 0.00019
F3 -0.00137 0.00073 -0.00502
F4 -0.00578 0.01055 -0.00488
F5 0.00071 0.00592 0.00363
F6 -0.00070 -0.00410 -0.00324
F7 -0.00091 0.00038 -0.00065
F8 0.00047 -0.00145 -0.00012
F9 -0.00467 0.02969 0.04815
F10 0.00313 0.00329 0.00137
F11 0.00142 0.00147 -0.00174
F12 0.00020 -0.00027 -0.00080
F13 0.00119 -0.00567 -0.00150
F14 0.00210 -0.00248 -0.00009
F15 0.00013 -0.00055 -0.00055
F16 0.00209 0.00518 0.00477
F17 -0.00345 -0.01494 -0.01426
F18 -0.00173 -0.00093 0.00065
F19 0.00131 0.00893 -0.00976
F20 -0.00234 -0.00096 -0.00719
F21 -0.00039 0.00022 0.00112
F22 -0.00160 0.00149 0.00196
F23 0.00307 0.00118 -0.00396
F24 0.00049 0.00188 -0.00071
F25 0.00087 -0.00028 0.00072
F26 0.00274 -0.00129 0.00448
F27 0.00099 -0.00052 0.00130
F28 -0.00083 -0.00182 -0.00522
F29 -0.00041 -0.00202 -0.00093
F30 -0.00067 0.00118 -0.00128
F31 -0.00467 -0.00144 0.00212
F32 -0.00171 -0.00287 0.00211
V1 0.00040 -0.00045 0.00609
V2 0.00092 0.00357 0.00385
V3 0.00118 -0.00052 0.00486
Dy1 -0.00010 -0.00350 0.00508
Dy2 0.00381 0.00266 0.00579
Dy3 -0.00405 0.00847 -0.01594
Pb1 0.00288 -0.03581 -0.01965
Pb2 -0.00273 -0.00145 0.00259

F10 moved by 0.01500 -0.00001 -0.00001
F1 -0.00053 0.00045 -0.00109
F2 -0.00010 -0.00437 0.01038
F3 0.00003 0.00041 -0.00150
F4 -0.00017 0.00040 -0.00022
F5 0.00047 0.00016 -0.00103
F6 -0.00026 -0.00067 0.00103
F7 0.00106 -0.00049 0.00316
F8 -0.00012 0.00013 0.00085
F9 0.01021 0.00141 -0.00541
F10 -0.12227 -0.03861 -0.04652
F11 0.00048 0.00108 -0.00053
F12 0.00012 0.00041 0.00096
F13 0.00372 0.00185 0.01333
F14 0.00030 -0.00047 -0.00362
F15 0.00003 -0.00037 0.00090
F16 0.00218 0.00719 0.00689
F17 -0.00078 0.00075 -0.00210
F18 -0.00098 -0.00032 0.00119
F19 0.04399 -0.00113 0.00233
F20 -0.00201 -0.00053 -0.00271
F21 0.00082 0.00002 0.00194
F22 -0.00376 0.00555 0.00056
F23 0.00176 0.00063 -0.00151
F24 0.00017 0.00267 0.00074
F25 0.00266 -0.00401 0.00229
F26 0.00395 -0.00232 0.00673
F27 0.00142 0.01452 -0.01156
F28 -0.00255 -0.00247 -0.00190
F29 -0.00056 -0.00145 0.00034
F30 -0.00493 0.00222 -0.00606
F31 -0.00583 -0.00169 0.00346
F32 0.00320 -0.00004 -0.00467
V1 0.00109 -0.00277 -0.00532
V2 0.00019 -0.00084 -0.00983
V3 0.00133 -0.00040 -0.00589
Dy1 -0.00040 0.00211 -0.00422
Dy2 -0.00163 -0.00068 0.00685
Dy3 0.06005 0.02584 0.03603
Pb1 0.00138 -0.00171 0.00524
Pb2 0.00628 -0.00238 0.01052

F10 moved by -0.01500 0.00001 0.00001
F1 -0.00029 0.00017 -0.00115
F2 0.00029 0.00356 -0.00873
F3 -0.00123 0.00070 -0.00467
F4 0.00055 0.00046 0.00031
F5 -0.00047 0.00013 0.00069
F6 -0.00064 -0.00515 -0.00388
F7 -0.00067 0.00012 0.00015
F8 0.00043 -0.00124 -0.00003
F9 -0.01091 -0.00425 0.00672
F10 0.11782 0.03797 0.04132
F11 0.00130 0.00140 -0.00159
F12 -0.00021 0.00123 -0.00012
F13 -0.00306 -0.00163 -0.01045
F14 0.00013 -0.00070 0.00024
F15 0.00028 0.00003 -0.00064
F16 0.00213 0.00538 0.00516
F17 -0.00015 -0.00059 0.00174
F18 -0.00168 -0.00080 0.00039
F19 -0.04359 0.00234 -0.00397
F20 -0.00244 -0.00068 -0.00744
F21 -0.00204 0.00010 0.00170
F22 0.00254 -0.00398 -0.00104
F23 0.00246 0.00090 -0.00266
F24 0.00049 0.00181 -0.00057
F25 -0.00150 0.00380 0.00071
F26 0.00300 -0.00172 0.00482
F27 0.00008 -0.01288 0.01114
F28 -0.00098 -0.00189 -0.00479
F29 -0.00045 -0.00182 -0.00074
F30 0.00460 -0.00170 0.00487
F31 -0.00488 -0.00170 0.00234
F32 -0.00552 -0.00119 0.00395
V1 0.00023 0.00174 0.00375
V2 0.00166 0.00048 0.00487
V3 0.00112 -0.00044 0.00338
Dy1 -0.00016 -0.00276 0.00242
Dy2 0.00232 -0.00029 -0.00207
Dy3 -0.05362 -0.02311 -0.03252
Pb1 -0.00029 0.00409 -0.00487
Pb2 -0.00664 0.00218 -0.00875

F10 moved by 0.00284 0.01473 -0.00001
F1 -0.00060 0.00139 -0.00155
F2 -0.00186 -0.00274 -0.00187
F3 -0.00046 0.00052 -0.00275
F4 0.00020 0.00113 -0.00008
F5 -0.00018 0.00105 -0.00012
F6 -0.00011 -0.00210 0.00021
F7 0.00035 -0.00022 0.00197
F8 0.00006 -0.00025 0.00065
F9 0.00736 0.00003 -0.00432
F10 -0.06155 -0.07883 0.01117
F11 0.00081 0.00122 -0.00094
F12 0.00026 0.00033 0.00052
F13 0.00140 0.00096 0.00690
F14 0.00127 0.00677 -0.00249
F15 -0.00020 -0.00061 0.00027
F16 0.00216 0.00682 0.00649
F17 -0.00016 0.00190 -0.00056
F18 -0.00136 -0.00059 0.00109
F19 0.01010 -0.00544 -0.00074
F20 -0.00219 -0.00064 -0.00411
F21 -0.00068 -0.00172 0.00172
F22 -0.00023 0.00942 0.00464
F23 0.00176 0.00145 -0.00189
F24 0.00028 0.00238 0.00030
F25 0.00018 -0.00054 0.00126
F26 0.00367 -0.00205 0.00622
F27 0.01941 0.03253 -0.02033
F28 -0.00189 -0.00224 -0.00307
F29 -0.00053 -0.00153 -0.00003
F30 -0.00625 0.01310 0.01499
F31 -0.00550 -0.00158 0.00314
F32 -0.00210 0.00399 -0.00053
V1 0.00099 -0.00260 -0.00304
V2 0.00087 0.00040 -0.00615
V3 0.00124 -0.00056 -0.00237
Dy1 -0.00034 -0.00042 -0.00039
Dy2 -0.00115 -0.01316 0.00474
Dy3 0.04025 0.02423 0.01511
Pb1 -0.00039 -0.00983 0.00242
Pb2 -0.00486 0.01815 -0.02646

F10 moved by -0.00284 -0.01473 0.00001
F1 -0.00025 -0.00076 -0.00073
F2 0.00214 0.00205 0.00332
F3 -0.00076 0.00059 -0.00345
F4 0.00019 -0.00025 0.00019
F5 0.00020 -0.00075 -0.00022
F6 -0.00081 -0.00370 -0.00305
F7 0.00002 -0.00014 0.00130
F8 0.00025 -0.00088 0.00015
F9 -0.00814 -0.00252 0.00556
F10 0.05898 0.07997 -0.01443
F11 0.00099 0.00127 -0.00119
F12 -0.00036 0.00133 0.00031
F13 -0.00087 -0.00078 -0.00445
F14 -0.00086 -0.00823 -0.00080
F15 0.00053 0.00029 -0.00003
F16 0.00215 0.00573 0.00554
F17 -0.00076 -0.00174 0.00027
F18 -0.00132 -0.00054 0.00048
F19 -0.00877 0.00671 0.00003
F20 -0.00227 -0.00058 -0.00613
F21 -0.00050 0.00188 0.00183
F22 -0.00084 -0.00774 -0.00490
F23 0.00250 0.00008 -0.00232
F24 0.00039 0.00208 -0.00014
F25 0.00100 0.00025 0.00176
F26 0.00327 -0.00198 0.00530
F27 -0.01694 -0.02978 0.01921
F28 -0.00163 -0.00211 -0.00366
F29 -0.00048 -0.00175 -0.00038
F30 0.00622 -0.01285 -0.01665
F31 -0.00520 -0.00180 0.00265
F32 -0.00032 -0.00543 -0.00006
V1 0.00034 0.00154 0.00158
V2 0.00101 -0.00074 0.00144
V3 0.00121 -0.00027 -0.00002
Dy1 -0.00022 -0.00028 -0.00135
Dy2 0.00171 0.01226 0.00001
Dy3 -0.03795 -0.02369 -0.01355
Pb1 0.00163 0.01223 -0.00222
Pb2 0.00455 -0.01893 0.02882

F10 moved by 0.00248 0.00320 0.01444
F1 0.00023 0.00050 -0.00013
F2 0.00705 -0.00831 0.02349
F3 0.00104 0.00015 0.00109
F4 0.00043 0.00061 0.00116
F5 -0.00029 -0.00022 0.00001
F6 0.00072 0.00072 0.00212
F7 0.00268 -0.00110 0.00622
F8 -0.00019 0.00027 0.00148
F9 -0.00161 -0.01083 -0.00098
F10 -0.07079 -0.00193 -0.19342
F11 -0.00041 0.00071 0.00050
F12 -0.00031 0.00089 0.00189
F13 0.00180 0.00177 0.01189
F14 0.00263 -0.00131 -0.00904
F15 0.00031 0.00000 0.00201
F16 0.00227 0.00835 0.00822
F17 -0.00291 0.00085 -0.00780
F18 -0.00125 -0.00040 0.00178
F19 0.02878 -0.00342 -0.01150
F20 -0.00180 -0.00036 -0.00026
F21 0.00206 -0.00128 0.00381
F22 -0.00146 0.01450 0.00303
F23 0.00035 0.00106 -0.00011
F24 -0.00006 0.00319 0.00178
F25 0.00274 -0.00400 0.00118
F26 0.00466 -0.00291 0.00805
F27 -0.00606 -0.00978 -0.00912
F28 -0.00403 -0.00299 0.00084
F29 -0.00068 -0.00106 0.00127
F30 -0.00892 0.02779 0.01465
F31 -0.00626 -0.00170 0.00422
F32 -0.00077 0.00604 -0.00766
V1 0.00102 -0.00409 -0.01178
V2 0.00021 -0.00196 -0.01642
V3 0.00175 -0.00005 -0.01410
Dy1 -0.00082 0.00427 -0.01241
Dy2 0.00294 -0.00554 0.01622
Dy3 0.03224 0.00951 0.03584
Pb1 0.00082 -0.00100 0.01258
Pb2 0.01196 -0.01687 0.12938

F10 moved by -0.00248 -0.00320 -0.01444
F1 -0.00106 0.00010 -0.00210
F2 -0.00647 0.00735 -0.02131
F3 -0.00227 0.00096 -0.00732
F4 -0.00006 0.00027 -0.00109
F5 0.00031 0.00052 -0.00039
F6 -0.00163 -0.00654 -0.00498
F7 -0.00231 0.00074 -0.00299
F8 0.00050 -0.00140 -0.00069
F9 0.00112 0.00840 0.00200
F10 0.06995 0.00085 0.20088
F11 0.00221 0.00178 -0.00264
F12 0.00021 0.00076 -0.00107
F13 -0.00130 -0.00162 -0.00950
F14 -0.00222 0.00018 0.00572
F15 0.00002 -0.00032 -0.00177
F16 0.00204 0.00419 0.00381
F17 0.00203 -0.00067 0.00755
F18 -0.00142 -0.00073 -0.00021
F19 -0.02815 0.00467 0.01104
F20 -0.00266 -0.00086 -0.00999
F21 -0.00336 0.00146 -0.00031
F22 0.00036 -0.01268 -0.00336
F23 0.00390 0.00046 -0.00408
F24 0.00073 0.00127 -0.00163
F25 -0.00163 0.00382 0.00182
F26 0.00228 -0.00113 0.00346
F27 0.00769 0.01113 0.00911
F28 0.00053 -0.00136 -0.00759
F29 -0.00034 -0.00222 -0.00169
F30 0.00915 -0.02839 -0.01647
F31 -0.00444 -0.00170 0.00156
F32 -0.00156 -0.00746 0.00702
V1 0.00030 0.00310 0.01033
V2 0.00166 0.00162 0.01176
V3 0.00069 -0.00079 0.01178
Dy1 0.00027 -0.00494 0.01074
Dy2 -0.00227 0.00475 -0.01174
Dy3 -0.02893 -0.00812 -0.03433
Pb1 0.00035 0.00328 -0.01225
Pb2 -0.01422 0.01934 -0.13907

F11 moved by 0.01500 -0.00001 -0.00001
F1 -0.00082 0.00062 -0.00192
F2 0.00036 0.00118 -0.00135
F3 0.03059 0.00493 0.01433
F4 -0.00067 -0.00023 -0.00175
F5 0.00062 -0.00063 -0.00160
F6 -0.00020 -0.00311 -0.00173
F7 -0.00664 0.00080 -0.00426
F8 0.00051 -0.00063 0.00054
F9 -0.00031 -0.00093 -0.00005
F10 -0.00077 0.00069 -0.00265
F11 -0.37225 -0.12898 0.11183
F12 -0.00127 0.00308 0.00022
F13 0.00001 0.00029 0.00051
F14 0.00058 -0.00072 -0.00271
F15 0.00111 0.00118 -0.00011
F16 0.00293 0.00624 0.00651
F17 -0.00079 0.00004 -0.00112
F18 -0.00204 -0.00081 0.00088
F19 0.00088 0.00050 -0.00135
F20 -0.00239 0.00104 -0.00168
F21 0.00053 0.00032 -0.00129
F22 -0.00045 0.00053 -0.00076
F23 0.00278 0.00127 -0.00265
F24 0.01914 -0.01266 -0.01289
F25 0.00123 -0.00075 0.00143
F26 0.00361 -0.00228 0.00612
F27 0.00054 0.00040 -0.00122
F28 0.02771 0.00430 -0.02070
F29 -0.00425 0.01236 0.00059
F30 -0.00031 0.00104 -0.00131
F31 -0.00376 -0.00027 0.00213
F32 -0.00135 -0.00083 -0.00107
V1 -0.00196 -0.00299 0.00017
V2 0.00192 -0.00420 -0.00643
V3 0.30685 0.11915 -0.09801
Dy1 -0.00174 -0.00096 0.00661
Dy2 0.00078 -0.00051 0.00466
Dy3 0.00069 0.00011 0.00370
Pb1 0.00049 0.00160 0.00375
Pb2 -0.00187 -0.00010 0.00460

F11 moved by -0.01500 0.00001 0.00001
F1 -0.00003 0.00000 -0.00035
F2 -0.00007 -0.00187 0.00280
F3 -0.03106 -0.00361 -0.01985
F4 0.00103 0.00109 0.00182
F5 -0.00059 0.00092 0.00124
F6 -0.00071 -0.00270 -0.00112
F7 0.00678 -0.00133 0.00779
F8 -0.00018 -0.00052 0.00025
F9 -0.00026 -0.00152 0.00115
F10 0.00006 0.00072 -0.00008
F11 0.35004 0.11970 -0.10404
F12 0.00116 -0.00140 0.00060
F13 0.00052 -0.00013 0.00195
F14 -0.00019 -0.00050 -0.00062
F15 -0.00078 -0.00150 0.00035
F16 0.00138 0.00638 0.00557
F17 -0.00012 0.00011 0.00084
F18 -0.00064 -0.00032 0.00069
F19 0.00037 0.00071 0.00059
F20 -0.00206 -0.00221 -0.00846
F21 -0.00169 -0.00015 0.00479
F22 -0.00067 0.00100 0.00032
F23 0.00147 0.00027 -0.00156
F24 -0.01813 0.01660 0.01262
F25 -0.00007 0.00050 0.00159
F26 0.00326 -0.00168 0.00534
F27 0.00124 0.00124 0.00087
F28 -0.03065 -0.00836 0.01336
F29 0.00287 -0.01548 -0.00088
F30 0.00011 -0.00074 -0.00004
F31 -0.00695 -0.00312 0.00366
F32 -0.00102 -0.00062 0.00046
V1 0.00336 0.00184 -0.00160
V2 -0.00007 0.00383 0.00163
V3 -0.28138 -0.10823 0.08556
Dy1 0.00107 0.00026 -0.00815
Dy2 -0.00016 -0.00038 0.00002
Dy3 0.00049 0.00064 -0.00276
Pb1 0.00070 0.00077 -0.00348
Pb2 0.00154 -0.00012 -0.00284

F11 moved by 0.00284 0.01473 -0.00001
F1 -0.00090 0.00089 -0.00187
F2 0.00031 0.00079 -0.00065
F3 0.01168 -0.00431 0.00613
F4 -0.00032 -0.00015 -0.00137
F5 0.00040 -0.00049 -0.00124
F6 -0.00040 -0.00288 -0.00167
F7 0.00028 -0.00107 -0.01252
F8 0.00002 -0.00038 0.00075
F9 -0.00032 -0.00094 0.00017
F10 -0.00059 0.00070 -0.00212
F11 -0.19334 -0.11668 0.06776
F12 -0.00134 0.00336 0.00034
F13 0.00022 0.00045 0.00133
F14 0.00043 -0.00069 -0.00233
F15 0.00122 0.00144 -0.00007
F16 0.00229 0.00898 0.00769
F17 -0.00067 0.00005 -0.00075
F18 -0.00165 -0.00060 0.00092
F19 0.00078 0.00054 -0.00096
F20 -0.00254 0.00258 -0.00085
F21 0.00003 0.00000 0.00008
F22 -0.00046 0.00052 -0.00050
F23 0.00268 0.00131 -0.00257
F24 -0.00913 -0.00689 0.00328
F25 0.00098 -0.00051 0.00149
F26 0.00119 0.00082 0.00428
F27 0.00069 0.00057 -0.00078
F28 0.00999 0.00448 -0.01529
F29 0.01474 0.02036 -0.00415
F30 -0.00022 0.00064 -0.00107
F31 -0.00411 -0.00021 0.00215
F32 -0.00130 -0.00083 -0.00075
V1 0.00026 -0.00676 0.00040
V2 0.00121 -0.00535 -0.00725
V3 0.16730 0.10021 -0.05504
Dy1 0.00000 -0.00111 0.00540
Dy2 0.00058 -0.00057 0.00372
Dy3 0.00055 0.00011 0.00223
Pb1 0.00053 0.00160 0.00253
Pb2 -0.00108 0.00008 0.00316

F11 moved by -0.00284 -0.01473 0.00001
F1 0.00008 -0.00029 -0.00037
F2 -0.00002 -0.00153 0.00215
F3 -0.01294 0.00527 -0.01229
F4 0.00071 0.00103 0.00148
F5 -0.00039 0.00080 0.00090
F6 -0.00051 -0.00293 -0.00117
F7 0.00004 0.00055 0.01580
F8 0.00029 -0.00073 0.00004
F9 -0.00025 -0.00150 0.00094
F10 -0.00012 0.00071 -0.00059
F11 0.18730 0.11872 -0.06690
F12 0.00127 -0.00176 0.00048
F13 0.00030 -0.00029 0.00111
F14 -0.00005 -0.00053 -0.00098
F15 -0.00093 -0.00181 0.00031
F16 0.00200 0.00354 0.00432
F17 -0.00024 0.00010 0.00049
F18 -0.00102 -0.00053 0.00065
F19 0.00046 0.00068 0.00022
F20 -0.00192 -0.00394 -0.00955
F21 -0.00123 0.00016 0.00346
F22 -0.00066 0.00101 0.00007
F23 0.00155 0.00021 -0.00162
F24 0.00971 0.01142 -0.00311
F25 0.00018 0.00026 0.00153
F26 0.00583 -0.00494 0.00729
F27 0.00110 0.00107 0.00045
F28 -0.01350 -0.00875 0.00863
F29 -0.01513 -0.02267 0.00355
F30 0.00003 -0.00037 -0.00026
F31 -0.00664 -0.00324 0.00367
F32 -0.00108 -0.00062 0.00015
V1 0.00109 0.00588 -0.00191
V2 0.00068 0.00505 0.00270
V3 -0.15748 -0.10122 0.04977
Dy1 -0.00060 0.00047 -0.00722
Dy2 0.00003 -0.00031 0.00093
Dy3 0.00063 0.00065 -0.00134
Pb1 0.00066 0.00076 -0.00233
Pb2 0.00078 -0.00031 -0.00145

F11 moved by 0.00248 0.00320 0.01444
F1 -0.00014 0.00023 -0.00054
F2 -0.00006 -0.00102 0.00205
F3 0.01850 0.00555 -0.00875
F4 0.00047 0.00092 0.00158
F5 -0.00028 0.00047 0.00101
F6 -0.00045 -0.00288 -0.00109
F7 -0.00789 -0.01426 0.02703
F8 -0.00016 0.00027 0.00067
F9 -0.00025 -0.00144 0.00113
F10 0.00006 0.00073 -0.00019
F11 0.01962 0.00660 -0.06176
F12 -0.00021 0.00043 0.00050
F13 0.00055 0.00031 0.00264
F14 -0.00018 -0.00050 -0.00065
F15 0.00035 -0.00041 0.00009
F16 0.00198 0.00734 0.00632
F17 -0.00011 0.00013 0.00085
F18 -0.00123 -0.00047 0.00086
F19 0.00030 0.00066 0.00060
F20 -0.00258 0.00092 -0.00482
F21 -0.00142 -0.00031 0.00505
F22 -0.00064 0.00094 0.00035
F23 0.00189 0.00067 -0.00169
F24 -0.01188 0.00297 0.00016
F25 0.00027 0.00029 0.00206
F26 0.00383 -0.00258 0.00571
F27 0.00117 0.00110 0.00077
F28 0.00654 -0.00108 -0.00353
F29 0.00297 0.00177 -0.00687
F30 0.00006 -0.00044 -0.00014
F31 -0.00535 -0.00180 0.00286
F32 -0.00103 -0.00064 0.00049
V1 0.00077 -0.00104 -0.00114
V2 0.00106 -0.00174 -0.00342
V3 -0.02414 -0.00377 0.04405
Dy1 -0.00384 0.00135 -0.00334
Dy2 0.00005 -0.00070 -0.00032
Dy3 0.00030 0.00042 -0.00276
Pb1 0.00071 0.00091 -0.00341
Pb2 0.00041 0.00022 -0.00244

F11 moved by -0.00248 -0.00320 -0.01444
F1 -0.00070 0.00039 -0.00171
F2 0.00035 0.00028 -0.00054
F3 -0.01923 -0.00438 0.00242
F4 -0.00007 -0.00004 -0.00147
F5 0.00028 -0.00016 -0.00133
F6 -0.00047 -0.00295 -0.00177
F7 0.00857 0.01440 -0.02456
F8 0.00047 -0.00139 0.00012
F9 -0.00032 -0.00100 -0.00002
F10 -0.00076 0.00068 -0.00250
F11 -0.01577 -0.00340 0.05879
F12 0.00013 0.00120 0.00033
F13 -0.00001 -0.00014 -0.00016
F14 0.00057 -0.00070 -0.00265
F15 -0.00004 0.00007 0.00016
F16 0.00232 0.00522 0.00570
F17 -0.00079 0.00003 -0.00111
F18 -0.00145 -0.00066 0.00072
F19 0.00094 0.00055 -0.00134
F20 -0.00187 -0.00220 -0.00545
F21 0.00018 0.00045 -0.00135
F22 -0.00048 0.00060 -0.00077
F23 0.00236 0.00086 -0.00252
F24 0.01266 0.00155 0.00009
F25 0.00087 -0.00052 0.00097
F26 0.00311 -0.00146 0.00580
F27 0.00062 0.00056 -0.00108
F28 -0.01048 -0.00337 -0.00286
F29 -0.00403 -0.00516 0.00637
F30 -0.00025 0.00069 -0.00119
F31 -0.00535 -0.00159 0.00292
F32 -0.00134 -0.00080 -0.00108
V1 0.00057 0.00004 -0.00028
V2 0.00080 0.00144 -0.00128
V3 0.02405 0.00190 -0.04507
Dy1 0.00334 -0.00203 0.00148
Dy2 0.00055 -0.00020 0.00495
Dy3 0.00088 0.00033 0.00360
Pb1 0.00048 0.00145 0.00358
Pb2 -0.00068 -0.00042 0.00411

F12 moved by 0.01500 -0.00001 -0.00001
F1 -0.00062 0.00050 -0.00152
F2 0.01015 0.00241 -0.01159
F3 -0.00067 0.00030 -0.00246
F4 -0.00234 -0.00360 -0.00274
F5 0.00200 -0.00404 -0.00451
F6 -0.00051 -0.00321 -0.00178
F7 0.00423 0.00049 0.00473
F8 0.01568 -0.01675 0.00348
F9 -0.00013 -0.00036 0.00009
F10 -0.00019 0.00098 -0.00172
F11 -0.00033 0.00015 -0.00079
F12 -0.12673 0.09115 0.01835
F13 0.00782 -0.00944 0.02143
F14 0.00026 -0.00094 -0.00217
F15 0.06336 0.00093 -0.00517
F16 0.00219 0.00667 0.00619
F17 -0.00058 -0.00008 -0.00043
F18 -0.00940 0.00897 0.00178
F19 0.00051 0.00062 -0.00043
F20 -0.00407 -0.00614 -0.01455
F21 -0.00060 0.00006 0.00170
F22 0.00008 -0.00038 0.00045
F23 0.00236 0.00090 -0.00245
F24 0.00073 -0.00116 -0.00112
F25 0.00058 -0.00010 0.00146
F26 0.00307 -0.00172 0.00520
F27 0.00091 0.00082 -0.00017
F28 -0.00437 -0.01185 0.00757
F29 -0.00114 -0.00079 0.00016
F30 -0.00011 0.00010 -0.00083
F31 -0.00488 -0.00148 0.00249
F32 -0.00127 -0.00133 0.00018
V1 0.00037 -0.00160 0.00074
V2 0.03789 -0.04988 -0.01635
V3 0.00694 0.00594 -0.00547
Dy1 0.00170 -0.00560 -0.00403
Dy2 0.00030 -0.00024 0.00304
Dy3 -0.00386 -0.00435 -0.00233
Pb1 0.00070 0.00420 0.00218
Pb2 -0.00001 -0.00008 0.00140

F12 moved by -0.01500 0.00001 0.00001
F1 -0.00023 0.00012 -0.00074
F2 -0.00969 -0.00309 0.01270
F3 -0.00055 0.00082 -0.00376
F4 0.00264 0.00448 0.00283
F5 -0.00191 0.00425 0.00403
F6 -0.00040 -0.00262 -0.00108
F7 -0.00378 -0.00091 -0.00137
F8 -0.01552 0.01534 -0.00267
F9 -0.00043 -0.00207 0.00102
F10 -0.00052 0.00043 -0.00099
F11 0.00211 0.00233 -0.00134
F12 0.12755 -0.09244 -0.01778
F13 -0.00714 0.00972 -0.01906
F14 0.00013 -0.00028 -0.00114
F15 -0.06428 -0.00062 0.00579
F16 0.00212 0.00588 0.00584
F17 -0.00032 0.00024 0.00015
F18 0.00668 -0.01033 -0.00023
F19 0.00073 0.00059 -0.00032
F20 -0.00021 0.00485 0.00428
F21 -0.00061 0.00009 0.00185
F22 -0.00120 0.00190 -0.00086
F23 0.00189 0.00063 -0.00176
F24 -0.00006 0.00561 0.00127
F25 0.00058 -0.00015 0.00156
F26 0.00386 -0.00231 0.00632
F27 0.00088 0.00082 -0.00016
F28 0.00073 0.00744 -0.01419
F29 0.00012 -0.00245 -0.00057
F30 -0.00009 0.00017 -0.00051
F31 -0.00581 -0.00190 0.00329
F32 -0.00110 -0.00013 -0.00079
V1 0.00095 0.00057 -0.00217
V2 -0.03710 0.05373 0.01214
V3 -0.00445 -0.00679 0.00309
Dy1 -0.00104 0.00373 0.00214
Dy2 0.00031 -0.00065 0.00163
Dy3 0.00499 0.00505 0.00319
Pb1 0.00046 -0.00183 -0.00194
Pb2 -0.00027 -0.00013 0.00033

F12 moved by 0.00284 0.01473 -0.00001
F1 -0.00018 0.00005 -0.00066
F2 -0.00397 -0.00617 0.00589
F3 -0.00083 0.00125 -0.00469
F4 0.00197 0.01278 0.00840
F5 -0.00084 0.00509 0.00261
F6 -0.00039 -0.00253 -0.00102
F7 0.00076 0.00857 -0.00720
F8 -0.01471 0.02885 -0.00324
F9 0.00030 -0.00242 0.00180
F10 -0.00072 0.00033 -0.00119
F11 0.00287 0.00317 -0.00224
F12 0.06870 -0.20433 -0.00767
F13 -0.01216 0.00227 -0.02133
F14 -0.00017 -0.00013 -0.00077
F15 -0.00839 -0.02009 -0.00105
F16 0.00210 0.00553 0.00565
F17 -0.00028 0.00039 0.00017
F18 0.00394 0.04285 -0.00335
F19 0.00082 0.00049 -0.00043
F20 -0.00906 0.00686 0.01176
F21 -0.00057 0.00013 0.00173
F22 -0.00139 0.00311 -0.00143
F23 0.00182 0.00057 -0.00169
F24 -0.00094 0.00833 0.00225
F25 0.00057 -0.00015 0.00148
F26 0.00410 -0.00246 0.00663
F27 0.00086 0.00087 -0.00031
F28 -0.00268 0.01122 -0.01945
F29 0.00012 -0.00191 -0.00137
F30 -0.00008 0.00015 -0.00050
F31 -0.00602 -0.00202 0.00348
F32 -0.00108 0.00007 -0.00097
V1 0.00097 0.00134 -0.00271
V2 -0.03100 0.11918 0.01948
V3 -0.00364 -0.01370 0.00865
Dy1 0.00603 -0.00760 -0.00005
Dy2 0.00033 -0.00079 0.00159
Dy3 0.00420 0.00615 0.00452
Pb1 -0.00104 -0.00506 -0.00341
Pb2 -0.00028 -0.00015 0.00064

F12 moved by -0.00284 -0.01473 0.00001
F1 -0.00066 0.00057 -0.00160
F2 0.00413 0.00554 -0.00430
F3 -0.00038 -0.00014 -0.00149
F4 -0.00159 -0.01214 -0.00854
F5 0.00085 -0.00481 -0.00302
F6 -0.00052 -0.00329 -0.00183
F7 -0.00049 -0.00910 0.01067
F8 0.01491 -0.02937 0.00395
F9 -0.00088 0.00003 -0.00069
F10 0.00002 0.00107 -0.00150
F11 -0.00108 -0.00068 0.00013
F12 -0.06338 0.19674 0.00712
F13 0.01260 -0.00229 0.02363
F14 0.00057 -0.00108 -0.00255
F15 0.00897 0.01946 0.00124
F16 0.00221 0.00701 0.00638
F17 -0.00063 -0.00024 -0.00044
F18 -0.00627 -0.04203 0.00471
F19 0.00042 0.00072 -0.00031
F20 0.00447 -0.00812 -0.02164
F21 -0.00063 0.00003 0.00183
F22 0.00030 -0.00163 0.00100
F23 0.00243 0.00096 -0.00252
F24 0.00162 -0.00387 -0.00209
F25 0.00059 -0.00010 0.00154
F26 0.00284 -0.00158 0.00489
F27 0.00093 0.00077 -0.00002
F28 -0.00068 -0.01569 0.01303
F29 -0.00114 -0.00131 0.00097
F30 -0.00011 0.00013 -0.00083
F31 -0.00469 -0.00137 0.00230
F32 -0.00130 -0.00154 0.00037
V1 0.00036 -0.00236 0.00127
V2 0.02656 -0.11092 -0.02281
V3 0.00606 0.01278 -0.01115
Dy1 -0.00589 0.00599 -0.00181
Dy2 0.00028 -0.00010 0.00307
Dy3 -0.00301 -0.00535 -0.00373
Pb1 0.00224 0.00742 0.00374
Pb2 -0.00001 -0.00005 0.00105

F12 moved by 0.00248 0.00320 0.01444
F1 0.00041 -0.00029 0.00046
F2 -0.00828 -0.00027 0.00706
F3 -0.00044 0.00051 -0.00251
F4 -0.00030 0.00709 0.00250
F5 0.00055 0.00077 -0.00101
F6 -0.00016 -0.00176 0.00005
F7 -0.00216 0.00150 -0.00340
F8 -0.00470 0.01008 0.00248
F9 -0.00032 -0.00026 0.00175
F10 0.00011 0.00066 0.00003
F11 0.00100 0.00150 -0.00117
F12 0.01582 -0.04180 -0.05870
F13 0.01184 -0.01746 0.00676
F14 -0.00034 -0.00035 -0.00053
F15 -0.00059 -0.00448 -0.00798
F16 0.00221 0.00690 0.00686
F17 -0.00004 0.00024 0.00107
F18 -0.00018 0.00718 -0.00740
F19 0.00011 0.00070 0.00093
F20 -0.01343 0.01806 0.00448
F21 -0.00073 0.00004 0.00253
F22 -0.00013 0.00071 -0.00026
F23 0.00130 0.00040 -0.00077
F24 -0.00044 0.00307 0.00046
F25 0.00055 -0.00017 0.00216
F26 0.00412 -0.00259 0.00686
F27 0.00101 0.00068 0.00070
F28 0.00115 -0.01007 -0.00012
F29 -0.00063 -0.00251 0.00009
F30 -0.00003 0.00018 0.00001
F31 -0.00595 -0.00192 0.00356
F32 -0.00129 -0.00102 0.00037
V1 0.00075 -0.00036 -0.00611
V2 -0.00497 0.02803 0.03597
V3 0.00331 -0.00064 -0.00017
Dy1 0.00125 -0.00265 0.01374
Dy2 0.00004 -0.00033 -0.00125
Dy3 0.00025 0.00233 -0.00438
Pb1 -0.00030 -0.00120 -0.00225
Pb2 -0.00033 -0.00041 -0.00289

F12 moved by -0.00248 -0.00320 -0.01444
F1 -0.00125 0.00091 -0.00273
F2 0.00882 -0.00044 -0.00573
F3 -0.00078 0.00060 -0.00371
F4 0.00071 -0.00639 -0.00244
F5 -0.00056 -0.00047 0.00071
F6 -0.00075 -0.00407 -0.00291
F7 0.00254 -0.00184 0.00664
F8 0.00512 -0.01133 -0.00158
F9 -0.00025 -0.00220 -0.00068
F10 -0.00082 0.00074 -0.00274
F11 0.00080 0.00099 -0.00097
F12 -0.01594 0.04365 0.06002
F13 -0.01152 0.01801 -0.00439
F14 0.00073 -0.00086 -0.00278
F15 0.00118 0.00411 0.00814
F16 0.00210 0.00565 0.00517
F17 -0.00087 -0.00008 -0.00135
F18 -0.00249 -0.00848 0.00887
F19 0.00113 0.00051 -0.00168
F20 0.00857 -0.01863 -0.01433
F21 -0.00047 0.00012 0.00102
F22 -0.00099 0.00082 -0.00017
F23 0.00295 0.00113 -0.00344
F24 0.00111 0.00137 -0.00032
F25 0.00061 -0.00007 0.00086
F26 0.00281 -0.00144 0.00466
F27 0.00077 0.00097 -0.00103
F28 -0.00460 0.00549 -0.00652
F29 -0.00039 -0.00078 -0.00048
F30 -0.00017 0.00010 -0.00135
F31 -0.00475 -0.00147 0.00222
F32 -0.00108 -0.00043 -0.00097
V1 0.00058 -0.00066 0.00468
V2 0.00700 -0.02907 -0.04131
V3 -0.00083 -0.00017 -0.00216
Dy1 -0.00204 0.00218 -0.01548
Dy2 0.00057 -0.00056 0.00592
Dy3 0.00092 -0.00163 0.00526
Pb1 0.00151 0.00361 0.00247
Pb2 0.00004 0.00021 0.00461

F13 moved by 0.01500 -0.00001 -0.00001
F1 0.00033 -0.00025 0.00035
F2 0.01119 0.01094 -0.00232
F3 -0.00014 0.00052 -0.00183
F4 -0.00040 -0.00005 -0.00248
F5 0.00020 0.00051 -0.00226
F6 -0.00013 -0.00147 0.00036
F7 -0.00051 0.00012 0.00132
F8 -0.00486 -0.00365 -0.00908
F9 -0.00197 0.00090 -0.00058
F10 0.00304 0.00121 -0.00044
F11 0.00064 0.00125 -0.00074
F12 0.00740 -0.01329 0.01449
F13 -0.08214 -0.01781 -0.06316
F14 0.00003 -0.00067 -0.00160
F15 0.00071 0.00452 -0.01505
F16 0.00222 0.00695 0.00685
F17 -0.00029 0.00000 0.00029
F18 0.01412 0.01088 0.02434
F19 -0.00292 0.00132 0.00369
F20 0.00310 -0.00138 0.00363
F21 -0.00072 0.00005 0.00258
F22 0.00984 -0.00420 0.00067
F23 0.00137 0.00045 -0.00087
F24 0.00015 0.00368 0.00127
F25 0.00073 -0.00066 0.00218
F26 0.00431 -0.00265 0.00709
F27 0.00134 -0.00039 0.00136
F28 -0.00124 -0.00272 -0.00332
F29 -0.00063 -0.00162 0.00017
F30 -0.00011 0.00058 -0.00009
F31 -0.00588 -0.00187 0.00350
F32 -0.00286 -0.00157 -0.00124
V1 0.00054 -0.00057 -0.00601
V2 0.02688 0.00373 0.00315
V3 0.00165 -0.00175 -0.00411
Dy1 -0.00327 -0.00077 0.00667
Dy2 0.00038 0.00034 -0.00012
Dy3 0.01835 0.00849 0.03061
Pb1 -0.00067 0.00143 0.00429
Pb2 0.00027 -0.00044 -0.00356

F13 moved by -0.01500 0.00001 0.00001
F1 -0.00119 0.00089 -0.00264
F2 -0.01119 -0.01207 0.00382
F3 -0.00109 0.00059 -0.00440
F4 0.00080 0.00093 0.00263
F5 -0.00021 -0.00022 0.00196
F6 -0.00079 -0.00439 -0.00325
F7 0.00089 -0.00048 0.00195
F8 0.00529 0.00245 0.00982
F9 0.00141 -0.00334 0.00172
F10 -0.00373 0.00021 -0.00226
F11 0.00115 0.00123 -0.00140
F12 -0.00756 0.01477 -0.01342
F13 0.08300 0.01841 0.06668
F14 0.00037 -0.00053 -0.00172
F15 -0.00032 -0.00491 0.01545
F16 0.00209 0.00559 0.00516
F17 -0.00063 0.00016 -0.00058
F18 -0.01639 -0.01159 -0.02199
F19 0.00423 -0.00013 -0.00451
F20 -0.00741 0.00016 -0.01410
F21 -0.00048 0.00010 0.00095
F22 -0.01110 0.00596 -0.00127
F23 0.00289 0.00109 -0.00336
F24 0.00053 0.00078 -0.00112
F25 0.00043 0.00043 0.00083
F26 0.00262 -0.00137 0.00441
F27 0.00044 0.00205 -0.00171
F28 -0.00227 -0.00163 -0.00341
F29 -0.00038 -0.00165 -0.00059
F30 -0.00008 -0.00031 -0.00126
F31 -0.00480 -0.00151 0.00226
F32 0.00048 0.00012 0.00066
V1 0.00078 -0.00046 0.00467
V2 -0.02552 -0.00409 -0.00858
V3 0.00080 0.00092 0.00178
Dy1 0.00268 0.00008 -0.00855
Dy2 0.00023 -0.00125 0.00484
Dy3 -0.01729 -0.00800 -0.03070
Pb1 0.00189 0.00085 -0.00410
Pb2 -0.00056 0.00024 0.00534

F13 moved by 0.00284 0.01473 -0.00001
F1 -0.00006 0.00001 -0.00035
F2 0.01067 0.00869 -0.00039
F3 -0.00031 0.00064 -0.00238
F4 0.00015 0.00185 -0.00100
F5 0.00125 0.00713 -0.00176
F6 -0.00025 -0.00203 -0.00034
F7 -0.00013 0.00077 0.00121
F8 -0.00548 0.00898 0.02055
F9 -0.00108 0.00898 0.00408
F10 0.00200 0.00134 0.00013
F11 0.00106 0.00158 -0.00089
F12 -0.00799 0.00230 -0.01423
F13 -0.03292 -0.06828 -0.03870
F14 -0.00019 0.00000 -0.00178
F15 0.00418 -0.00042 -0.01485
F16 0.00218 0.00659 0.00642
F17 -0.00022 0.00078 0.00033
F18 0.01218 0.00066 0.01817
F19 -0.00097 0.00092 0.00181
F20 -0.00152 0.00386 0.00106
F21 -0.00066 0.00003 0.00229
F22 0.00007 -0.00015 -0.00300
F23 0.00172 0.00061 -0.00142
F24 -0.00021 0.00394 0.00119
F25 0.00078 -0.00064 0.00175
F26 0.00395 -0.00242 0.00652
F27 0.00120 -0.00072 0.00093
F28 -0.00122 -0.00128 -0.00421
F29 -0.00060 -0.00088 -0.00008
F30 -0.00018 0.00074 -0.00026
F31 -0.00573 -0.00184 0.00331
F32 -0.00182 -0.00039 -0.00603
V1 0.00069 -0.00046 -0.00373
V2 0.00824 0.02763 -0.00158
V3 0.00094 -0.00368 -0.00277
Dy1 -0.00030 -0.00911 0.00435
Dy2 0.00071 -0.00056 0.00189
Dy3 0.01170 0.01188 0.02115
Pb1 -0.00163 -0.00719 0.00513
Pb2 -0.00018 0.00021 -0.00250

F13 moved by -0.00284 -0.01473 0.00001
F1 -0.00079 0.00063 -0.00194
F2 -0.01078 -0.00964 0.00186
F3 -0.00091 0.00047 -0.00385
F4 0.00025 -0.00097 0.00114
F5 -0.00123 -0.00656 0.00144
F6 -0.00066 -0.00382 -0.00254
F7 0.00051 -0.00113 0.00207
F8 0.00559 -0.01002 -0.01929
F9 0.00053 -0.01166 -0.00314
F10 -0.00268 0.00007 -0.00283
F11 0.00074 0.00091 -0.00125
F12 0.00804 -0.00059 0.01525
F13 0.03385 0.06840 0.04180
F14 0.00059 -0.00121 -0.00154
F15 -0.00392 0.00020 0.01529
F16 0.00213 0.00595 0.00560
F17 -0.00070 -0.00062 -0.00063
F18 -0.01457 -0.00188 -0.01627
F19 0.00221 0.00029 -0.00256
F20 -0.00293 -0.00497 -0.01152
F21 -0.00055 0.00012 0.00125
F22 -0.00115 0.00167 0.00256
F23 0.00255 0.00093 -0.00280
F24 0.00088 0.00051 -0.00105
F25 0.00038 0.00039 0.00126
F26 0.00297 -0.00160 0.00498
F27 0.00057 0.00237 -0.00129
F28 -0.00230 -0.00307 -0.00251
F29 -0.00041 -0.00239 -0.00033
F30 -0.00001 -0.00046 -0.00109
F31 -0.00496 -0.00155 0.00246
F32 -0.00055 -0.00105 0.00533
V1 0.00063 -0.00058 0.00237
V2 -0.00662 -0.02833 -0.00427
V3 0.00151 0.00284 0.00042
Dy1 -0.00025 0.00838 -0.00624
Dy2 -0.00010 -0.00034 0.00284
Dy3 -0.01051 -0.01079 -0.02034
Pb1 0.00277 0.00958 -0.00489
Pb2 -0.00010 -0.00040 0.00426

F13 moved by 0.00248 0.00320 0.01444
F1 0.00357 -0.00258 0.00652
F2 0.01207 0.01554 -0.01866
F3 0.00175 0.00021 0.00278
F4 -0.00542 -0.00222 -0.01300
F5 0.00455 -0.00307 -0.01229
F6 0.00106 0.00336 0.00648
F7 -0.00072 0.00059 0.00024
F8 -0.01247 0.02817 0.01968
F9 -0.00332 0.01755 0.00082
F10 0.01187 0.00423 0.00705
F11 0.00022 0.00157 0.00047
F12 0.01874 -0.02664 0.00680
F13 -0.07985 -0.04449 -0.28420
F14 -0.00041 -0.00102 -0.00127
F15 -0.01716 -0.02010 0.01018
F16 0.00239 0.00966 0.01027
F17 0.00032 -0.00053 0.00382
F18 0.02831 0.01442 0.01633
F19 -0.00629 0.00239 0.01042
F20 -0.00057 -0.00082 0.03130
F21 -0.00123 -0.00009 0.00586
F22 0.00773 -0.01033 -0.00284
F23 -0.00180 -0.00090 0.00424
F24 -0.00112 0.00733 0.00405
F25 0.00085 -0.00139 0.00512
F26 0.00688 -0.00489 0.01138
F27 0.00214 -0.00279 0.00584
F28 -0.00101 -0.00289 -0.00384
F29 -0.00049 -0.00228 0.00159
F30 -0.00003 0.00157 0.00246
F31 -0.00838 -0.00275 0.00631
F32 -0.00503 -0.01274 0.01084
V1 0.00122 -0.00048 -0.02668
V2 0.02588 0.02109 0.11916
V3 0.00122 -0.00499 -0.01421
Dy1 -0.00138 0.00471 0.03509
Dy2 -0.00132 0.00363 -0.01288
Dy3 0.01399 0.00699 0.05033
Pb1 0.00343 0.00738 0.01592
Pb2 -0.00016 -0.00227 -0.02150

F13 moved by -0.00248 -0.00320 -0.01444
F1 -0.00439 0.00319 -0.00875
F2 -0.01179 -0.01619 0.02036
F3 -0.00298 0.00091 -0.00901
F4 0.00578 0.00308 0.01307
F5 -0.00458 0.00320 0.01199
F6 -0.00198 -0.00918 -0.00933
F7 0.00104 -0.00091 0.00290
F8 0.01232 -0.02852 -0.01847
F9 0.00282 -0.02022 0.00037
F10 -0.01290 -0.00291 -0.00980
F11 0.00160 0.00094 -0.00262
F12 -0.01862 0.02782 -0.00614
F13 0.08064 0.04498 0.27536
F14 0.00078 -0.00020 -0.00196
F15 0.01720 0.01947 -0.01001
F16 0.00192 0.00287 0.00175
F17 -0.00119 0.00069 -0.00402
F18 -0.02996 -0.01507 -0.01448
F19 0.00763 -0.00119 -0.01125
F20 -0.00379 -0.00030 -0.04052
F21 0.00003 0.00025 -0.00231
F22 -0.00893 0.01186 0.00261
F23 0.00603 0.00242 -0.00842
F24 0.00178 -0.00282 -0.00389
F25 0.00029 0.00119 -0.00210
F26 0.00007 0.00085 0.00015
F27 -0.00037 0.00453 -0.00620
F28 -0.00245 -0.00144 -0.00298
F29 -0.00052 -0.00101 -0.00202
F30 -0.00015 -0.00134 -0.00379
F31 -0.00232 -0.00064 -0.00052
F32 0.00277 0.01154 -0.01154
V1 0.00011 -0.00051 0.02518
V2 -0.02134 -0.02060 -0.10773
V3 0.00122 0.00408 0.01198
Dy1 0.00076 -0.00554 -0.03641
Dy2 0.00190 -0.00455 0.01741
Dy3 -0.01611 -0.00790 -0.05601
Pb1 -0.00216 -0.00481 -0.01609
Pb2 -0.00014 0.00205 0.02327

F14 moved by 0.01500 -0.00001 -0.00001
F1 -0.00309 0.00144 -0.00324
F2 0.00051 0.00077 0.00159
F3 -0.00114 0.00066 -0.00448
F4 -0.00407 -0.00244 -0.00832
F5 0.00318 0.00062 0.00794
F6 -0.00081 -0.00302 -0.00170
F7 -0.00043 0.00020 -0.00008
F8 0.00004 -0.00071 0.00017
F9 0.00871 -0.01301 -0.00029
F10 -0.00028 0.00174 0.00091
F11 0.00128 0.00142 -0.00156
F12 0.00002 0.00043 -0.00007
F13 0.00010 -0.00028 0.00073
F14 -0.14824 -0.00913 0.05366
F15 0.00023 -0.00029 -0.00023
F16 0.00210 0.00560 0.00514
F17 0.03815 0.00072 0.01650
F18 -0.00078 -0.00032 0.00032
F19 -0.00064 0.00010 0.00203
F20 -0.00231 -0.00066 -0.00648
F21 -0.00018 0.00039 0.00119
F22 -0.00435 0.01286 -0.00231
F23 0.00529 0.00271 -0.00489
F24 0.00045 0.00198 -0.00052
F25 0.00434 -0.00434 0.00157
F26 0.00293 -0.00138 0.00487
F27 -0.00115 0.00143 0.00324
F28 -0.00117 -0.00201 -0.00470
F29 -0.00043 -0.00200 -0.00075
F30 -0.00196 0.00658 -0.00540
F31 -0.00476 -0.00135 0.00239
F32 0.01355 -0.01436 0.00291
V1 0.00016 -0.00197 0.00354
V2 0.00028 0.00003 0.00090
V3 0.00112 -0.00036 0.00335
Dy1 0.00358 -0.00013 0.00080
Dy2 -0.00140 -0.00308 -0.00583
Dy3 0.00104 0.00095 -0.00825
Pb1 0.08877 0.02119 -0.05305
Pb2 0.00137 -0.00089 -0.00160

F14 moved by -0.01500 0.00001 0.00001
F1 0.00223 -0.00081 0.00098
F2 -0.00025 -0.00150 -0.00011
F3 -0.00007 0.00045 -0.00173
F4 0.00457 0.00335 0.00850
F5 -0.00300 -0.00038 -0.00826
F6 -0.00010 -0.00280 -0.00115
F7 0.00080 -0.00056 0.00334
F8 0.00027 -0.00041 0.00063
F9 -0.00938 0.01093 0.00147
F10 -0.00044 -0.00039 -0.00363
F11 0.00051 0.00107 -0.00057
F12 -0.00012 0.00122 0.00090
F13 0.00044 0.00045 0.00174
F14 0.15742 0.01032 -0.06110
F15 0.00010 -0.00004 0.00047
F16 0.00221 0.00695 0.00690
F17 -0.03957 -0.00056 -0.01757
F18 -0.00189 -0.00081 0.00125
F19 0.00190 0.00111 -0.00281
F20 -0.00214 -0.00055 -0.00375
F21 -0.00103 -0.00024 0.00238
F22 0.00345 -0.01149 0.00188
F23 -0.00106 -0.00119 0.00071
F24 0.00022 0.00249 0.00067
F25 -0.00321 0.00414 0.00146
F26 0.00401 -0.00265 0.00666
F27 0.00297 0.00034 -0.00350
F28 -0.00234 -0.00234 -0.00203
F29 -0.00059 -0.00128 0.00034
F30 0.00167 -0.00636 0.00414
F31 -0.00594 -0.00204 0.00339
F32 -0.01579 0.01242 -0.00351
V1 0.00117 0.00094 -0.00500
V2 0.00159 -0.00037 -0.00563
V3 0.00133 -0.00047 -0.00574
Dy1 -0.00414 -0.00056 -0.00250
Dy2 0.00235 0.00204 0.01004
Dy3 0.00025 -0.00028 0.00921
Pb1 -0.09665 -0.02076 0.05826
Pb2 -0.00173 0.00070 0.00329

F14 moved by 0.00284 0.01473 -0.00001
F1 -0.00003 -0.00030 -0.00060
F2 0.00064 0.00222 0.00227
F3 -0.00057 0.00055 -0.00300
F4 -0.00117 -0.00171 0.00053
F5 0.00061 -0.00161 0.00103
F6 -0.00080 -0.00344 -0.00216
F7 0.00039 -0.00024 0.00194
F8 0.00015 -0.00079 0.00042
F9 -0.00415 0.00096 0.00229
F10 -0.00023 0.00849 -0.00338
F11 0.00086 0.00122 -0.00103
F12 -0.00036 0.00129 0.00052
F13 0.00017 0.00064 0.00060
F14 -0.03805 -0.06313 0.00316
F15 0.00049 0.00026 0.00020
F16 0.00213 0.00621 0.00603
F17 0.00577 -0.00499 0.00079
F18 -0.00091 -0.00037 0.00047
F19 0.00002 0.00179 -0.00029
F20 -0.00219 -0.00052 -0.00523
F21 -0.00051 0.00093 0.00203
F22 0.00246 0.01180 -0.00684
F23 0.00061 -0.00043 -0.00014
F24 0.00035 0.00217 0.00008
F25 0.00064 0.00064 0.00183
F26 0.00348 -0.00219 0.00581
F27 0.00420 0.01351 0.00712
F28 -0.00193 -0.00222 -0.00308
F29 -0.00052 -0.00158 -0.00015
F30 0.00150 0.00437 -0.00992
F31 -0.00556 -0.00190 0.00291
F32 -0.00988 0.00594 -0.00061
V1 0.00143 0.00104 -0.00081
V2 0.00043 -0.00111 -0.00135
V3 0.00123 -0.00032 -0.00159
Dy1 0.00013 -0.00018 -0.00407
Dy2 -0.00643 0.01770 0.02173
Dy3 0.00153 -0.01345 0.00005
Pb1 0.04421 0.02737 -0.02065
Pb2 -0.00011 -0.00855 0.00311

F14 moved by -0.00284 -0.01473 0.00001
F1 -0.00079 0.00090 -0.00163
F2 -0.00034 -0.00292 -0.00074
F3 -0.00065 0.00056 -0.00322
F4 0.00155 0.00256 -0.00045
F5 -0.00061 0.00189 -0.00143
F6 -0.00012 -0.00240 -0.00070
F7 -0.00002 -0.00012 0.00132
F8 0.00016 -0.00033 0.00038
F9 0.00354 -0.00341 -0.00115
F10 -0.00050 -0.00686 0.00062
F11 0.00093 0.00127 -0.00111
F12 0.00026 0.00036 0.00031
F13 0.00038 -0.00047 0.00188
F14 0.03889 0.06138 -0.00665
F15 -0.00016 -0.00059 0.00004
F16 0.00218 0.00635 0.00601
F17 -0.00655 0.00518 -0.00108
F18 -0.00177 -0.00076 0.00111
F19 0.00123 -0.00058 -0.00047
F20 -0.00227 -0.00069 -0.00500
F21 -0.00070 -0.00078 0.00151
F22 -0.00374 -0.01060 0.00670
F23 0.00362 0.00194 -0.00404
F24 0.00032 0.00230 0.00007
F25 0.00045 -0.00079 0.00120
F26 0.00347 -0.00185 0.00572
F27 -0.00248 -0.01219 -0.00773
F28 -0.00158 -0.00213 -0.00365
F29 -0.00049 -0.00170 -0.00026
F30 -0.00166 -0.00410 0.00840
F31 -0.00515 -0.00150 0.00287
F32 0.00770 -0.00744 -0.00002
V1 -0.00010 -0.00203 -0.00067
V2 0.00144 0.00076 -0.00338
V3 0.00122 -0.00052 -0.00078
Dy1 -0.00068 -0.00048 0.00234
Dy2 0.00715 -0.01833 -0.01716
Dy3 -0.00044 0.01416 0.00083
Pb1 -0.04356 -0.02436 0.02132
Pb2 -0.00012 0.00835 -0.00130

F14 moved by 0.00248 0.00320 0.01444
F1 0.00340 -0.00191 0.00400
F2 0.00114 0.00247 0.00041
F3 0.00072 0.00029 0.00027
F4 0.00076 0.00330 0.01386
F5 0.00699 -0.00159 0.00414
F6 -0.00005 -0.00276 -0.00048
F7 0.00223 -0.00097 0.00637
F8 0.00053 -0.00136 0.00117
F9 -0.00592 0.00699 -0.00178
F10 -0.00217 0.00200 -0.00842
F11 -0.00006 0.00079 0.00015
F12 -0.00060 0.00185 0.00136
F13 0.00028 0.00002 0.00136
F14 0.02711 -0.02046 -0.10524
F15 0.00037 0.00041 0.00100
F16 0.00227 0.00799 0.00822
F17 0.00742 -0.00127 -0.00906
F18 -0.00197 -0.00104 0.00147
F19 0.00232 0.00075 -0.00508
F20 -0.00193 -0.00050 -0.00204
F21 -0.00135 -0.00010 0.00333
F22 -0.00052 -0.01020 -0.00124
F23 -0.00323 -0.00270 0.00445
F24 0.00010 0.00270 0.00146
F25 -0.00564 0.00926 0.00195
F26 0.00477 -0.00360 0.00801
F27 0.00465 0.01428 -0.00037
F28 -0.00352 -0.00276 0.00025
F29 -0.00070 -0.00070 0.00116
F30 -0.00062 -0.01206 0.00640
F31 -0.00674 -0.00248 0.00419
F32 -0.00431 0.00011 -0.00849
V1 0.00186 0.00269 -0.01218
V2 0.00117 0.00022 -0.00867
V3 0.00134 -0.00034 -0.01240
Dy1 -0.00410 -0.00410 -0.01244
Dy2 -0.00983 0.01572 0.05500
Dy3 0.00046 -0.00311 0.01621
Pb1 -0.01355 0.00340 0.03464
Pb2 -0.00306 -0.00115 0.00706

F14 moved by -0.00248 -0.00320 -0.01444
F1 -0.00430 0.00256 -0.00631
F2 -0.00083 -0.00315 0.00105
F3 -0.00195 0.00083 -0.00652
F4 -0.00052 -0.00245 -0.01353
F5 -0.00679 0.00184 -0.00431
F6 -0.00087 -0.00305 -0.00235
F7 -0.00187 0.00062 -0.00314
F8 -0.00021 0.00023 -0.00038
F9 0.00537 -0.00948 0.00285
F10 0.00147 -0.00064 0.00580
F11 0.00187 0.00170 -0.00230
F12 0.00051 -0.00019 -0.00055
F13 0.00025 0.00014 0.00104
F14 -0.02860 0.02079 0.10585
F15 -0.00004 -0.00074 -0.00077
F16 0.00204 0.00454 0.00379
F17 -0.00838 0.00152 0.00904
F18 -0.00070 -0.00009 0.00008
F19 -0.00112 0.00045 0.00442
F20 -0.00254 -0.00072 -0.00824
F21 0.00015 0.00026 0.00021
F22 -0.00061 0.01182 0.00073
F23 0.00759 0.00431 -0.00878
F24 0.00057 0.00175 -0.00132
F25 0.00695 -0.00975 0.00107
F26 0.00216 -0.00042 0.00349
F27 -0.00294 -0.01290 0.00009
F28 0.00003 -0.00158 -0.00702
F29 -0.00031 -0.00258 -0.00158
F30 0.00047 0.01261 -0.00787
F31 -0.00394 -0.00089 0.00158
F32 0.00187 -0.00141 0.00796
V1 -0.00057 -0.00379 0.01083
V2 0.00069 -0.00056 0.00410
V3 0.00111 -0.00049 0.01013
Dy1 0.00353 0.00338 0.01080
Dy2 0.01239 -0.01814 -0.05447
Dy3 0.00072 0.00382 -0.01542
Pb1 0.01459 -0.00107 -0.03449
Pb2 0.00279 0.00101 -0.00554

F15 moved by 0.01500 -0.00001 -0.00001
F1 -0.00047 0.00029 -0.00121
F2 0.00175 -0.00027 0.01470
F3 -0.00070 0.00091 -0.00345
F4 0.00557 0.00289 0.00356
F5 -0.00185 0.00328 0.00190
F6 -0.00047 -0.00298 -0.00149
F7 -0.00269 0.00196 0.00011
F8 -0.00546 0.01044 -0.00051
F9 -0.00047 -0.00200 0.00079
F10 -0.00048 0.00036 -0.00111
F11 0.00184 0.00217 -0.00124
F12 0.06438 -0.02060 -0.00699
F13 0.00069 0.00410 -0.01766
F14 0.00026 -0.00029 -0.00153
F15 -0.18000 -0.08970 0.00413
F16 0.00214 0.00543 0.00522
F17 -0.00046 0.00023 -0.00024
F18 0.02835 0.00393 -0.00822
F19 0.00083 0.00057 -0.00056
F20 0.01097 0.01157 0.01160
F21 -0.00060 0.00008 0.00173
F22 -0.00053 0.00154 -0.00141
F23 0.00218 0.00073 -0.00217
F24 0.00012 0.00539 0.00144
F25 0.00060 -0.00016 0.00142
F26 0.00394 -0.00236 0.00620
F27 0.00083 0.00079 -0.00040
F28 0.00296 0.00061 -0.00669
F29 -0.00076 -0.00121 -0.00029
F30 -0.00012 0.00020 -0.00068
F31 -0.00571 -0.00190 0.00305
F32 -0.00125 -0.00025 -0.00104
V1 0.00058 0.00123 0.00003
V2 0.07804 0.07704 0.00194
V3 -0.00045 -0.00698 0.00079
Dy1 -0.00925 -0.00927 -0.00736
Dy2 0.00041 -0.00072 0.00268
Dy3 0.00497 0.00497 0.00203
Pb1 0.00050 -0.00199 -0.00016
Pb2 -0.00021 0.00004 0.00109

F15 moved by -0.01500 0.00001 0.00001
F1 -0.00037 0.00033 -0.00105
F2 -0.00133 -0.00046 -0.01326
F3 -0.00053 0.00021 -0.00278
F4 -0.00517 -0.00199 -0.00343
F5 0.00190 -0.00298 -0.00229
F6 -0.00044 -0.00284 -0.00137
F7 0.00302 -0.00219 0.00311
F8 0.00553 -0.01163 0.00131
F9 -0.00009 -0.00043 0.00032
F10 -0.00023 0.00105 -0.00160
F11 -0.00004 0.00034 -0.00091
F12 -0.06323 0.02164 0.00739
F13 -0.00033 -0.00394 0.01996
F14 0.00013 -0.00092 -0.00179
F15 0.17166 0.08254 -0.00248
F16 0.00217 0.00710 0.00681
F17 -0.00045 -0.00007 -0.00004
F18 -0.03043 -0.00508 0.00965
F19 0.00042 0.00064 -0.00019
F20 -0.01525 -0.01247 -0.02133
F21 -0.00061 0.00007 0.00182
F22 -0.00058 -0.00001 0.00097
F23 0.00207 0.00080 -0.00204
F24 0.00053 -0.00087 -0.00126
F25 0.00055 -0.00008 0.00160
F26 0.00300 -0.00167 0.00533
F27 0.00095 0.00086 0.00007
F28 -0.00651 -0.00499 -0.00001
F29 -0.00029 -0.00201 -0.00014
F30 -0.00007 0.00007 -0.00066
F31 -0.00499 -0.00149 0.00273
F32 -0.00113 -0.00120 0.00043
V1 0.00073 -0.00223 -0.00147
V2 -0.06876 -0.06971 -0.00763
V3 0.00301 0.00596 -0.00311
Dy1 0.00818 0.00802 0.00547
Dy2 0.00020 -0.00017 0.00200
Dy3 -0.00379 -0.00418 -0.00119
Pb1 0.00068 0.00432 0.00040
Pb2 -0.00008 -0.00025 0.00063

F15 moved by 0.00284 0.01473 -0.00001
F1 -0.00032 0.00014 -0.00092
F2 0.00268 -0.00490 0.01653
F3 -0.00119 0.00138 -0.00430
F4 0.01048 0.00621 0.00857
F5 -0.00215 0.00509 0.00273
F6 -0.00042 -0.00274 -0.00123
F7 -0.00693 0.01330 -0.00559
F8 0.00581 0.03272 -0.00281
F9 -0.00023 -0.00269 0.00127
F10 -0.00057 0.00023 -0.00102
F11 0.00239 0.00278 -0.00186
F12 0.01241 -0.02299 -0.00099
F13 0.00499 -0.00046 -0.02306
F14 0.00009 -0.00010 -0.00114
F15 -0.12118 -0.14957 -0.00431
F16 0.00212 0.00520 0.00523
F17 -0.00038 0.00035 -0.00007
F18 0.02435 0.01424 -0.01063
F19 0.00087 0.00053 -0.00053
F20 0.01495 0.00520 0.01193
F21 -0.00058 0.00011 0.00171
F22 -0.00089 0.00262 -0.00193
F23 0.00199 0.00062 -0.00192
F24 -0.00136 0.00887 0.00213
F25 0.00060 -0.00018 0.00142
F26 0.00420 -0.00255 0.00665
F27 0.00083 0.00080 -0.00043
F28 0.00422 0.00153 -0.00910
F29 -0.00134 -0.00055 -0.00148
F30 -0.00011 0.00021 -0.00059
F31 -0.00594 -0.00202 0.00332
F32 -0.00124 0.00005 -0.00119
V1 0.00069 0.00193 -0.00148
V2 0.04826 0.08738 0.00797
V3 0.00240 -0.01378 0.00668
Dy1 -0.00560 0.00949 -0.00415
Dy2 0.00038 -0.00081 0.00221
Dy3 0.00575 0.00701 0.00352
Pb1 0.00026 -0.00452 -0.00207
Pb2 -0.00027 -0.00004 0.00092

F15 moved by -0.00284 -0.01473 0.00001
F1 -0.00053 0.00049 -0.00136
F2 -0.00236 0.00442 -0.01510
F3 -0.00002 -0.00027 -0.00189
F4 -0.01038 -0.00543 -0.00873
F5 0.00224 -0.00485 -0.00321
F6 -0.00049 -0.00310 -0.00163
F7 0.00755 -0.01397 0.00908
F8 -0.00519 -0.03277 0.00348
F9 -0.00035 0.00032 -0.00017
F10 -0.00013 0.00118 -0.00168
F11 -0.00061 -0.00030 -0.00026
F12 -0.01323 0.02484 0.00193
F13 -0.00447 0.00043 0.02548
F14 0.00031 -0.00112 -0.00220
F15 0.11460 0.14683 0.00651
F16 0.00219 0.00735 0.00679
F17 -0.00053 -0.00020 -0.00021
F18 -0.02664 -0.01479 0.01205
F19 0.00037 0.00068 -0.00022
F20 -0.01913 -0.00654 -0.02179
F21 -0.00063 0.00004 0.00184
F22 -0.00020 -0.00116 0.00151
F23 0.00227 0.00092 -0.00230
F24 0.00206 -0.00447 -0.00197
F25 0.00056 -0.00007 0.00159
F26 0.00273 -0.00148 0.00486
F27 0.00095 0.00084 0.00010
F28 -0.00785 -0.00592 0.00252
F29 0.00030 -0.00264 0.00109
F30 -0.00009 0.00007 -0.00075
F31 -0.00475 -0.00136 0.00244
F32 -0.00115 -0.00152 0.00058
V1 0.00062 -0.00296 0.00011
V2 -0.03826 -0.08297 -0.01365
V3 0.00004 0.01294 -0.00926
Dy1 0.00365 -0.01380 0.00144
Dy2 0.00023 -0.00008 0.00249
Dy3 -0.00459 -0.00627 -0.00276
Pb1 0.00092 0.00693 0.00245
Pb2 -0.00002 -0.00016 0.00081

F15 moved by 0.00248 0.00320 0.01444
F1 0.00049 -0.00036 0.00062
F2 0.00672 0.00337 0.02021
F3 -0.00034 0.00048 -0.00263
F4 0.00361 0.00214 0.00233
F5 -0.00042 0.00156 -0.00001
F6 -0.00014 -0.00159 0.00022
F7 -0.00249 0.00111 -0.00294
F8 0.00044 0.00774 -0.00480
F9 -0.00065 -0.00065 0.00125
F10 0.00032 0.00057 0.00050
F11 0.00112 0.00155 -0.00123
F12 0.00518 -0.00703 -0.00788
F13 -0.01318 -0.01133 0.00880
F14 -0.00016 -0.00032 -0.00061
F15 -0.04373 -0.04846 -0.06664
F16 0.00218 0.00692 0.00694
F17 -0.00006 0.00017 0.00107
F18 0.01034 0.00429 0.00041
F19 0.00015 0.00079 0.00099
F20 0.02013 0.01452 0.00108
F21 -0.00073 0.00004 0.00257
F22 -0.00047 0.00044 -0.00026
F23 0.00119 0.00036 -0.00063
F24 0.00010 0.00423 0.00064
F25 0.00058 -0.00023 0.00219
F26 0.00414 -0.00262 0.00698
F27 0.00099 0.00060 0.00074
F28 0.00020 -0.00180 -0.00722
F29 0.00051 -0.00350 0.00024
F30 -0.00005 0.00028 0.00006
F31 -0.00608 -0.00195 0.00370
F32 -0.00131 -0.00120 0.00056
V1 0.00103 -0.00037 -0.00701
V2 0.00502 0.01714 0.03676
V3 0.00034 -0.00144 0.00092
Dy1 0.00296 0.01247 0.01434
Dy2 0.00001 -0.00022 -0.00145
Dy3 0.00183 0.00318 -0.00587
Pb1 0.00066 -0.00027 -0.00173
Pb2 -0.00042 -0.00051 -0.00320

F15 moved by -0.00248 -0.00320 -0.01444
F1 -0.00133 0.00098 -0.00288
F2 -0.00679 -0.00429 -0.01963
F3 -0.00088 0.00063 -0.00360
F4 -0.00325 -0.00129 -0.00225
F5 0.00044 -0.00129 -0.00034
F6 -0.00078 -0.00424 -0.00308
F7 0.00286 -0.00144 0.00618
F8 -0.00017 -0.00901 0.00554
F9 0.00009 -0.00180 -0.00014
F10 -0.00103 0.00085 -0.00322
F11 0.00068 0.00094 -0.00091
F12 -0.00567 0.00882 0.00879
F13 0.01401 0.01175 -0.00651
F14 0.00055 -0.00090 -0.00269
F15 0.04478 0.04912 0.06781
F16 0.00213 0.00563 0.00509
F17 -0.00084 -0.00001 -0.00134
F18 -0.01316 -0.00544 0.00140
F19 0.00109 0.00042 -0.00173
F20 -0.02376 -0.01519 -0.01100
F21 -0.00048 0.00011 0.00098
F22 -0.00065 0.00109 -0.00014
F23 0.00306 0.00117 -0.00357
F24 0.00058 0.00022 -0.00050
F25 0.00057 -0.00001 0.00083
F26 0.00279 -0.00141 0.00454
F27 0.00080 0.00106 -0.00107
F28 -0.00372 -0.00254 0.00049
F29 -0.00149 0.00019 -0.00063
F30 -0.00014 -0.00001 -0.00140
F31 -0.00463 -0.00144 0.00208
F32 -0.00106 -0.00024 -0.00116
V1 0.00029 -0.00065 0.00556
V2 -0.00369 -0.01811 -0.04187
V3 0.00212 0.00064 -0.00323
Dy1 -0.00384 -0.01401 -0.01610
Dy2 0.00059 -0.00067 0.00611
Dy3 -0.00070 -0.00251 0.00675
Pb1 0.00053 0.00268 0.00192
Pb2 0.00013 0.00030 0.00492

F16 moved by 0.01500 -0.00001 -0.00001
F1 0.00181 0.00318 0.01445
F2 0.00012 -0.00044 0.00091
F3 0.00268 0.00480 -0.00166
F4 0.00025 0.00048 0.00021
F5 -0.00004 0.00019 -0.00004
F6 0.00356 -0.00225 -0.00052
F7 0.00036 -0.00013 0.00194
F8 0.00017 -0.00056 0.00043
F9 -0.00028 -0.00124 0.00061
F10 -0.00034 0.00070 -0.00126
F11 0.00167 0.00124 -0.00138
F12 -0.00001 0.00077 0.00047
F13 0.00032 0.00009 0.00143
F14 0.00015 -0.00062 -0.00154
F15 0.00016 -0.00019 0.00015
F16 -0.05079 -0.00597 0.00034
F17 -0.00057 0.00018 -0.00007
F18 -0.00132 -0.00056 0.00081
F19 0.00060 0.00059 -0.00042
F20 -0.00222 -0.00059 -0.00512
F21 -0.00058 0.00008 0.00198
F22 -0.00057 0.00077 -0.00014
F23 0.00863 -0.00744 -0.01972
F24 0.00041 0.00236 0.00019
F25 0.00036 0.00015 0.00134
F26 0.00140 -0.01737 0.00232
F27 0.00103 0.00082 0.00007
F28 -0.00127 -0.00164 -0.00261
F29 0.00802 -0.00287 -0.00286
F30 0.00067 -0.00004 -0.00067
F31 0.00156 0.01949 0.00985
F32 -0.00116 -0.00075 -0.00019
V1 0.02677 0.00704 0.00452
V2 0.00076 -0.00008 -0.00260
V3 -0.00041 0.00014 -0.00251
Dy1 -0.00027 -0.00031 -0.00138
Dy2 -0.00314 -0.00106 0.00268
Dy3 0.00052 0.00042 0.00007
Pb1 0.00064 0.00115 -0.00033
Pb2 0.00037 -0.00044 0.00026

F16 moved by -0.01500 0.00001 0.00001
F1 -0.00276 -0.00251 -0.01657
F2 0.00017 -0.00026 0.00053
F3 -0.00398 -0.00386 -0.00457
F4 0.00011 0.00038 -0.00014
F5 0.00006 0.00010 -0.00033
F6 -0.00460 -0.00400 -0.00272
F7 -0.00001 -0.00023 0.00127
F8 0.00015 -0.00057 0.00036
F9 -0.00029 -0.00120 0.00048
F10 -0.00039 0.00070 -0.00148
F11 0.00011 0.00124 -0.00075
F12 -0.00009 0.00089 0.00035
F13 0.00020 0.00007 0.00098
F14 0.00025 -0.00058 -0.00179
F15 0.00018 -0.00013 0.00008
F16 0.05506 0.02102 0.01354
F17 -0.00034 -0.00002 -0.00022
F18 -0.00135 -0.00057 0.00075
F19 0.00067 0.00060 -0.00039
F20 -0.00224 -0.00062 -0.00512
F21 -0.00065 0.00005 0.00160
F22 -0.00055 0.00076 -0.00030
F23 -0.00446 0.00916 0.01594
F24 0.00028 0.00206 -0.00005
F25 0.00080 -0.00042 0.00168
F26 0.00570 0.01348 0.00923
F27 0.00076 0.00082 -0.00042
F28 -0.00221 -0.00272 -0.00417
F29 -0.00878 -0.00059 0.00216
F30 -0.00089 0.00033 -0.00068
F31 -0.01211 -0.02226 -0.00391
F32 -0.00122 -0.00070 -0.00043
V1 -0.02570 -0.01094 -0.00794
V2 0.00111 -0.00026 -0.00204
V3 0.00287 -0.00083 0.00021
Dy1 -0.00028 -0.00038 -0.00023
Dy2 0.00377 0.00015 0.00200
Dy3 0.00066 0.00034 0.00091
Pb1 0.00055 0.00121 0.00063
Pb2 -0.00055 0.00037 0.00156

F16 moved by 0.00284 0.01473 -0.00001
F1 0.00273 -0.00872 0.00417
F2 -0.00023 -0.00178 0.00368
F3 0.00610 0.00952 -0.00174
F4 0.00128 0.00120 0.00257
F5 -0.00080 0.00082 0.00204
F6 0.00603 0.02268 0.01801
F7 0.00188 -0.00003 0.00495
F8 -0.00009 -0.00009 0.00097
F9 -0.00026 -0.00148 0.00174
F10 0.00055 0.00108 0.00056
F11 0.00101 0.00397 -0.00067
F12 0.00035 0.00000 0.00118
F13 0.00095 0.00028 0.00459
F14 -0.00048 -0.00055 0.00023
F15 -0.00067 -0.00110 0.00114
F16 -0.02117 -0.33833 -0.20047
F17 0.00016 -0.00019 0.00211
F18 -0.00134 -0.00057 0.00125
F19 -0.00090 0.00189 0.00316
F20 -0.00232 -0.00083 -0.00542
F21 0.00051 0.00283 -0.00014
F22 -0.00068 0.00093 0.00087
F23 -0.00461 -0.00769 0.00198
F24 -0.00110 0.00706 0.00138
F25 0.00064 0.00055 0.00086
F26 -0.01128 0.02418 0.00363
F27 0.00081 0.00068 0.00074
F28 -0.00094 0.00006 0.00183
F29 -0.00146 0.00287 0.00216
F30 0.00060 0.00004 0.00098
F31 0.01495 0.01737 0.00710
F32 -0.00097 -0.00075 0.00106
V1 0.01564 0.28594 0.17951
V2 0.00148 0.00119 -0.00605
V3 -0.00033 -0.01678 -0.00850
Dy1 -0.00075 -0.00007 -0.01037
Dy2 -0.00055 0.00309 -0.00229
Dy3 0.00038 -0.00005 -0.00630
Pb1 0.00077 0.00123 -0.00648
Pb2 -0.00587 -0.01036 -0.00600

F16 moved by -0.00284 -0.01473 0.00001
F1 -0.00364 0.00911 -0.00668
F2 0.00051 0.00105 -0.00217
F3 -0.00768 -0.00874 -0.00459
F4 -0.00089 -0.00032 -0.00245
F5 0.00081 -0.00051 -0.00236
F6 -0.00680 -0.02785 -0.02048
F7 -0.00153 -0.00031 -0.00170
F8 0.00041 -0.00105 -0.00017
F9 -0.00031 -0.00097 -0.00062
F10 -0.00124 0.00033 -0.00324
F11 0.00085 -0.00150 -0.00152
F12 -0.00044 0.00166 -0.00034
F13 -0.00041 -0.00011 -0.00208
F14 0.00087 -0.00066 -0.00353
F15 0.00097 0.00076 -0.00088
F16 0.02581 0.33249 0.19650
F17 -0.00107 0.00033 -0.00237
F18 -0.00135 -0.00056 0.00033
F19 0.00211 -0.00066 -0.00385
F20 -0.00214 -0.00039 -0.00479
F21 -0.00170 -0.00265 0.00370
F22 -0.00044 0.00061 -0.00129
F23 0.00886 0.00895 -0.00637
F24 0.00177 -0.00260 -0.00123
F25 0.00049 -0.00074 0.00217
F26 0.01759 -0.02742 0.00771
F27 0.00098 0.00098 -0.00106
F28 -0.00255 -0.00439 -0.00863
F29 0.00034 -0.00596 -0.00249
F30 -0.00076 0.00018 -0.00230
F31 -0.02479 -0.02016 -0.00123
F32 -0.00140 -0.00069 -0.00165
V1 -0.01451 -0.26957 -0.16470
V2 0.00041 -0.00148 0.00125
V3 0.00279 0.01562 0.00627
Dy1 0.00018 -0.00065 0.00859
Dy2 0.00118 -0.00399 0.00698
Dy3 0.00079 0.00079 0.00710
Pb1 0.00043 0.00113 0.00664
Pb2 0.00549 0.01004 0.00754

F16 moved by 0.00248 0.00320 0.01444
F1 0.01518 0.00254 0.02804
F2 -0.00031 -0.00200 0.00445
F3 0.00144 0.00480 -0.00460
F4 0.00158 0.00139 0.00326
F5 -0.00105 0.00096 0.00269
F6 0.00446 0.01282 0.01592
F7 0.00188 -0.00006 0.00491
F8 0.00003 -0.00040 0.00121
F9 -0.00030 -0.00128 0.00206
F10 0.00068 0.00109 0.00107
F11 0.00146 0.00340 -0.00113
F12 0.00022 0.00024 0.00149
F13 0.00124 0.00037 0.00604
F14 -0.00081 -0.00042 0.00108
F15 -0.00078 -0.00099 0.00153
F16 -0.01605 -0.27017 -0.21711
F17 0.00049 0.00002 0.00319
F18 -0.00154 -0.00074 0.00154
F19 -0.00081 0.00174 0.00303
F20 -0.00224 -0.00075 -0.00411
F21 0.00042 0.00179 -0.00036
F22 -0.00063 0.00079 0.00128
F23 -0.01223 0.00536 0.01130
F24 -0.00073 0.00618 0.00101
F25 0.00110 -0.00086 0.00098
F26 -0.00275 -0.00104 -0.00830
F27 0.00068 -0.00006 0.00133
F28 -0.00006 0.00139 0.00325
F29 -0.00351 0.00472 0.00288
F30 0.00023 0.00222 0.00129
F31 0.00501 0.00645 -0.00418
F32 -0.00089 -0.00103 0.00174
V1 0.01384 0.24013 0.18853
V2 0.00154 0.00164 -0.00959
V3 -0.00032 -0.01675 -0.00488
Dy1 -0.00074 -0.00064 -0.01228
Dy2 -0.00267 0.00374 -0.00737
Dy3 0.00013 0.00018 -0.00810
Pb1 0.00085 0.00123 -0.00892
Pb2 -0.00402 -0.00792 -0.00416

F16 moved by -0.00248 -0.00320 -0.01444
F1 -0.01539 -0.00189 -0.02919
F2 0.00060 0.00128 -0.00297
F3 -0.00262 -0.00367 -0.00152
F4 -0.00120 -0.00051 -0.00316
F5 0.00106 -0.00066 -0.00304
F6 -0.00531 -0.01848 -0.01844
F7 -0.00151 -0.00030 -0.00164
F8 0.00029 -0.00073 -0.00041
F9 -0.00027 -0.00116 -0.00096
F10 -0.00138 0.00032 -0.00378
F11 0.00034 -0.00092 -0.00099
F12 -0.00031 0.00141 -0.00066
F13 -0.00071 -0.00021 -0.00358
F14 0.00119 -0.00080 -0.00440
F15 0.00111 0.00066 -0.00130
F16 0.02036 0.26576 0.22066
F17 -0.00140 0.00013 -0.00346
F18 -0.00114 -0.00040 0.00004
F19 0.00205 -0.00051 -0.00377
F20 -0.00223 -0.00047 -0.00612
F21 -0.00162 -0.00160 0.00387
F22 -0.00049 0.00074 -0.00171
F23 0.01604 -0.00377 -0.01527
F24 0.00139 -0.00171 -0.00084
F25 0.00006 0.00062 0.00201
F26 0.00965 -0.00324 0.01959
F27 0.00110 0.00170 -0.00167
F28 -0.00355 -0.00589 -0.01017
F29 0.00245 -0.00799 -0.00324
F30 -0.00041 -0.00192 -0.00261
F31 -0.01559 -0.00991 0.00971
F32 -0.00149 -0.00042 -0.00235
V1 -0.01267 -0.22398 -0.18248
V2 0.00034 -0.00198 0.00489
V3 0.00280 0.01589 0.00233
Dy1 0.00016 -0.00004 0.01060
Dy2 0.00321 -0.00456 0.01201
Dy3 0.00105 0.00057 0.00900
Pb1 0.00035 0.00114 0.00914
Pb2 0.00370 0.00759 0.00592

F17 moved by 0.01500 -0.00001 -0.00001
F1 0.00672 -0.00355 0.00187
F2 -0.00002 -0.00007 0.00092
F3 -0.00012 0.00047 -0.00187
F4 0.00063 0.00056 0.00112
F5 -0.00006 -0.00006 0.00134
F6 -0.00026 -0.00328 -0.00177
F7 0.00096 -0.00045 0.00330
F8 0.00022 -0.00076 0.00078
F9 -0.00443 0.00604 0.00264
F10 -0.00066 0.00107 -0.00390
F11 0.00057 0.00110 -0.00063
F12 -0.00018 0.00103 0.00082
F13 0.00044 0.00029 0.00191
F14 0.03934 -0.00181 0.00055
F15 0.00016 -0.00009 0.00050
F16 0.00204 0.00692 0.00686
F17 -0.10095 -0.03269 -0.04572
F18 -0.00161 -0.00074 0.00114
F19 0.00098 0.00116 -0.00247
F20 -0.00211 -0.00056 -0.00378
F21 -0.00093 -0.00012 0.00198
F22 0.00053 -0.00204 0.00034
F23 0.00002 -0.00024 0.00208
F24 0.00024 0.00244 0.00061
F25 -0.00227 0.00415 0.00223
F26 0.00415 -0.00291 0.00669
F27 0.00619 0.00199 -0.00568
F28 -0.00241 -0.00241 -0.00206
F29 -0.00059 -0.00127 0.00032
F30 0.00832 -0.00783 0.00114
F31 -0.00600 -0.00201 0.00335
F32 -0.00141 0.01119 -0.01154
V1 0.00223 0.00190 -0.00480
V2 0.00105 0.00001 -0.00561
V3 0.00124 -0.00048 -0.00526
Dy1 -0.00072 -0.00102 -0.00479
Dy2 0.03828 0.02484 0.03261
Dy3 0.00045 -0.00092 0.00559
Pb1 0.01115 0.00117 0.01304
Pb2 -0.00115 -0.00094 0.00618

F17 moved by -0.01500 0.00001 0.00001
F1 -0.00776 0.00429 -0.00441
F2 0.00033 -0.00065 0.00055
F3 -0.00111 0.00064 -0.00438
F4 -0.00026 0.00031 -0.00102
F5 0.00015 0.00033 -0.00179
F6 -0.00066 -0.00252 -0.00106
F7 -0.00061 0.00009 -0.00009
F8 0.00009 -0.00036 0.00001
F9 0.00383 -0.00867 -0.00166
F10 -0.00003 0.00034 0.00127
F11 0.00124 0.00140 -0.00152
F12 0.00008 0.00062 0.00000
F13 0.00010 -0.00013 0.00050
F14 -0.03836 0.00058 -0.00308
F15 0.00017 -0.00024 -0.00027
F16 0.00226 0.00561 0.00515
F17 0.10363 0.03499 0.04720
F18 -0.00106 -0.00039 0.00042
F19 0.00022 0.00000 0.00180
F20 -0.00236 -0.00066 -0.00650
F21 -0.00027 0.00027 0.00156
F22 -0.00166 0.00354 -0.00075
F23 0.00429 0.00179 -0.00636
F24 0.00043 0.00202 -0.00048
F25 0.00353 -0.00446 0.00082
F26 0.00276 -0.00110 0.00481
F27 -0.00447 -0.00057 0.00549
F28 -0.00107 -0.00193 -0.00472
F29 -0.00043 -0.00202 -0.00075
F30 -0.00867 0.00839 -0.00259
F31 -0.00468 -0.00137 0.00242
F32 -0.00067 -0.01256 0.01100
V1 -0.00086 -0.00303 0.00348
V2 0.00083 -0.00035 0.00102
V3 0.00120 -0.00035 0.00302
Dy1 0.00013 0.00035 0.00319
Dy2 -0.04193 -0.02775 -0.03026
Dy3 0.00061 0.00172 -0.00481
Pb1 -0.00991 0.00118 -0.01261
Pb2 0.00096 0.00071 -0.00460

F17 moved by 0.00284 0.01473 -0.00001
F1 0.00398 -0.00301 0.00432
F2 -0.00005 0.00051 0.00073
F3 -0.00043 0.00054 -0.00263
F4 0.00080 -0.00009 0.00098
F5 -0.00050 -0.00129 0.00013
F6 -0.00044 -0.00345 -0.00342
F7 0.00046 -0.00031 0.00224
F8 0.00019 -0.00066 0.00048
F9 -0.00016 0.00922 0.01400
F10 0.00025 0.00246 -0.00154
F11 0.00080 0.00120 -0.00093
F12 -0.00023 0.00121 0.00060
F13 0.00022 0.00084 0.00060
F14 0.00812 -0.00605 -0.00169
F15 0.00031 0.00010 0.00020
F16 0.00223 0.00611 0.00616
F17 -0.05198 -0.08041 0.01421
F18 -0.00130 -0.00054 0.00075
F19 0.00140 0.00879 -0.00130
F20 -0.00219 -0.00053 -0.00488
F21 -0.00075 0.00087 0.00202
F22 -0.00166 0.00109 -0.00073
F23 0.00127 -0.00047 -0.00123
F24 0.00031 0.00228 0.00023
F25 0.00026 0.00637 0.00441
F26 0.00383 -0.00259 0.00600
F27 0.00011 0.00624 -0.00088
F28 -0.00199 -0.00225 -0.00290
F29 -0.00053 -0.00153 -0.00004
F30 -0.00210 -0.00004 -0.00315
F31 -0.00549 -0.00209 0.00300
F32 0.01442 0.02672 -0.02008
V1 -0.00042 0.00377 -0.00115
V2 0.00093 -0.00075 -0.00245
V3 0.00120 -0.00040 -0.00261
Dy1 -0.00070 -0.00043 -0.00278
Dy2 0.03317 0.02839 0.01508
Dy3 0.00089 -0.01191 0.00193
Pb1 -0.00236 0.02373 -0.02721
Pb2 -0.00183 -0.01153 0.00350

F17 moved by -0.00284 -0.01473 0.00001
F1 -0.00487 0.00363 -0.00661
F2 0.00033 -0.00124 0.00077
F3 -0.00079 0.00057 -0.00359
F4 -0.00042 0.00095 -0.00089
F5 0.00051 0.00159 -0.00051
F6 -0.00047 -0.00238 0.00054
F7 -0.00010 -0.00005 0.00100
F8 0.00013 -0.00046 0.00031
F9 -0.00038 -0.01158 -0.01256
F10 -0.00095 -0.00106 -0.00115
F11 0.00100 0.00129 -0.00121
F12 0.00014 0.00044 0.00022
F13 0.00031 -0.00067 0.00187
F14 -0.00779 0.00482 -0.00164
F15 0.00002 -0.00043 0.00003
F16 0.00208 0.00643 0.00587
F17 0.05311 0.08086 -0.01433
F18 -0.00137 -0.00059 0.00082
F19 -0.00017 -0.00731 0.00055
F20 -0.00227 -0.00068 -0.00537
F21 -0.00046 -0.00071 0.00153
F22 0.00053 0.00047 0.00030
F23 0.00297 0.00199 -0.00297
F24 0.00036 0.00219 -0.00009
F25 0.00086 -0.00670 -0.00147
F26 0.00311 -0.00145 0.00552
F27 0.00173 -0.00459 0.00053
F28 -0.00151 -0.00210 -0.00385
F29 -0.00049 -0.00175 -0.00038
F30 0.00191 0.00030 0.00180
F31 -0.00521 -0.00130 0.00277
F32 -0.01740 -0.02913 0.02027
V1 0.00175 -0.00478 -0.00026
V2 0.00095 0.00040 -0.00223
V3 0.00125 -0.00043 0.00029
Dy1 0.00013 -0.00024 0.00111
Dy2 -0.03391 -0.02934 -0.01116
Dy3 0.00033 0.01268 -0.00113
Pb1 0.00357 -0.02085 0.02710
Pb2 0.00148 0.01129 -0.00178

F17 moved by 0.00248 0.00320 0.01444
F1 0.00187 -0.00296 0.01103
F2 -0.00084 0.00032 0.00192
F3 0.00090 0.00028 0.00063
F4 0.00125 0.00072 0.00233
F5 -0.00231 0.00108 0.00630
F6 -0.00094 -0.00511 -0.00087
F7 0.00267 -0.00098 0.00677
F8 0.00029 -0.00127 0.00176
F9 -0.00230 0.02315 0.01341
F10 -0.00213 0.00107 -0.00906
F11 -0.00011 0.00079 0.00026
F12 -0.00038 0.00129 0.00169
F13 0.00070 0.00067 0.00493
F14 0.02337 -0.00418 -0.01292
F15 0.00010 -0.00001 0.00138
F16 0.00223 0.00850 0.00899
F17 -0.06976 0.00226 -0.16343
F18 -0.00183 -0.00095 0.00181
F19 0.00311 0.00010 -0.00806
F20 -0.00182 -0.00048 -0.00074
F21 -0.00126 -0.00004 0.00206
F22 0.00121 -0.00246 -0.00014
F23 0.00043 -0.00061 0.00790
F24 0.00004 0.00285 0.00175
F25 -0.00066 0.00960 0.00300
F26 0.00531 -0.00451 0.00892
F27 0.00199 0.00895 -0.00942
F28 -0.00384 -0.00293 0.00075
F29 -0.00076 -0.00046 0.00143
F30 0.00540 -0.00882 -0.00186
F31 -0.00726 -0.00298 0.00481
F32 -0.01057 -0.01423 -0.00871
V1 0.00259 0.00617 -0.01863
V2 0.00076 0.00036 -0.01360
V3 0.00127 -0.00066 -0.01369
Dy1 0.00000 -0.00256 -0.01322
Dy2 0.02272 0.00858 0.03868
Dy3 0.00694 -0.00384 0.01422
Pb1 0.02168 -0.01643 0.11362
Pb2 -0.00002 -0.00017 0.01401

F17 moved by -0.00248 -0.00320 -0.01444
F1 -0.00262 0.00356 -0.01336
F2 0.00112 -0.00102 -0.00046
F3 -0.00211 0.00084 -0.00684
F4 -0.00093 0.00009 -0.00233
F5 0.00226 -0.00078 -0.00653
F6 0.00005 -0.00067 -0.00195
F7 -0.00230 0.00063 -0.00351
F8 0.00002 0.00014 -0.00096
F9 0.00170 -0.02484 -0.01187
F10 0.00140 0.00032 0.00635
F11 0.00190 0.00170 -0.00239
F12 0.00029 0.00036 -0.00086
F13 -0.00017 -0.00050 -0.00250
F14 -0.02254 0.00297 0.00937
F15 0.00023 -0.00032 -0.00115
F16 0.00208 0.00404 0.00304
F17 0.06809 0.00060 0.15462
F18 -0.00084 -0.00018 -0.00024
F19 -0.00190 0.00103 0.00733
F20 -0.00263 -0.00074 -0.00950
F21 0.00005 0.00019 0.00150
F22 -0.00231 0.00398 -0.00026
F23 0.00379 0.00216 -0.01241
F24 0.00063 0.00161 -0.00159
F25 0.00181 -0.01001 -0.00002
F26 0.00163 0.00050 0.00259
F27 -0.00029 -0.00734 0.00917
F28 0.00034 -0.00141 -0.00749
F29 -0.00025 -0.00282 -0.00185
F30 -0.00563 0.00913 0.00058
F31 -0.00343 -0.00040 0.00097
F32 0.00829 0.01300 0.00778
V1 -0.00136 -0.00727 0.01719
V2 0.00111 -0.00070 0.00892
V3 0.00117 -0.00018 0.01132
Dy1 -0.00054 0.00184 0.01150
Dy2 -0.02396 -0.01013 -0.03468
Dy3 -0.00575 0.00451 -0.01318
Pb1 -0.01814 0.01616 -0.10385
Pb2 -0.00025 0.00004 -0.01242

F18 moved by 0.01500 -0.00001 -0.00001
F1 -0.00073 0.00057 -0.00171
F2 0.00164 -0.00039 0.00280
F3 -0.00042 0.00107 -0.00223
F4 0.00313 0.00520 -0.00033
F5 -0.00143 0.00138 0.00050
F6 -0.00053 -0.00330 -0.00186
F7 -0.00132 0.00203 0.00166
F8 0.03939 -0.01275 -0.00219
F9 -0.00062 0.00015 0.00071
F10 0.00000 0.00062 -0.00131
F11 0.00020 0.00106 -0.00080
F12 -0.00793 0.00769 0.00146
F13 0.01546 0.01067 0.02618
F14 0.00074 -0.00028 -0.00248
F15 0.02922 0.01987 0.00275
F16 0.00217 0.00629 0.00581
F17 -0.00073 0.00016 -0.00061
F18 -0.33679 -0.16235 0.06817
F19 0.00049 0.00062 -0.00030
F20 -0.00134 0.00347 -0.01945
F21 -0.00059 0.00004 0.00166
F22 0.00142 0.00103 -0.00716
F23 0.00245 0.00093 -0.00258
F24 0.00106 0.00941 0.00926
F25 0.00063 -0.00022 0.00139
F26 0.00314 -0.00185 0.00523
F27 0.00093 0.00049 -0.00060
F28 -0.00048 -0.00094 -0.00460
F29 -0.00066 0.00157 0.00009
F30 -0.00016 0.00029 -0.00087
F31 -0.00487 -0.00152 0.00244
F32 -0.00186 -0.00159 -0.00027
V1 0.00029 -0.00093 0.00129
V2 0.25909 0.13141 -0.07830
V3 0.00234 -0.00944 -0.00499
Dy1 -0.00306 -0.00837 -0.00642
Dy2 0.00030 -0.00050 0.00376
Dy3 -0.00325 0.00196 -0.00366
Pb1 0.00262 -0.00372 0.00620
Pb2 0.00007 0.00027 0.00136

F18 moved by -0.01500 0.00001 0.00001
F1 -0.00010 0.00005 -0.00052
F2 -0.00136 -0.00035 -0.00138
F3 -0.00080 0.00004 -0.00400
F4 -0.00280 -0.00431 0.00038
F5 0.00148 -0.00115 -0.00081
F6 -0.00038 -0.00251 -0.00097
F7 0.00169 -0.00246 0.00153
F8 -0.03986 0.01220 0.00322
F9 0.00005 -0.00261 0.00040
F10 -0.00070 0.00080 -0.00140
F11 0.00160 0.00143 -0.00135
F12 0.00815 -0.00576 -0.00072
F13 -0.01504 -0.01072 -0.02434
F14 -0.00036 -0.00094 -0.00082
F15 -0.02959 -0.02074 -0.00259
F16 0.00214 0.00627 0.00624
F17 -0.00018 -0.00001 0.00036
F18 0.35490 0.17542 -0.07333
F19 0.00075 0.00060 -0.00044
F20 -0.00287 -0.00467 0.00948
F21 -0.00062 0.00012 0.00190
F22 -0.00259 0.00052 0.00670
F23 0.00179 0.00060 -0.00160
F24 -0.00047 -0.00494 -0.00911
F25 0.00051 -0.00002 0.00164
F26 0.00380 -0.00218 0.00630
F27 0.00086 0.00116 0.00028
F28 -0.00303 -0.00341 -0.00215
F29 -0.00034 -0.00488 -0.00050
F30 -0.00004 -0.00002 -0.00046
F31 -0.00584 -0.00187 0.00335
F32 -0.00051 0.00015 -0.00033
V1 0.00105 -0.00010 -0.00280
V2 -0.27694 -0.14618 0.08063
V3 0.00013 0.00867 0.00274
Dy1 0.00250 0.00788 0.00484
Dy2 0.00030 -0.00040 0.00085
Dy3 0.00443 -0.00123 0.00459
Pb1 -0.00136 0.00616 -0.00611
Pb2 -0.00037 -0.00050 0.00032

F18 moved by 0.00284 0.01473 -0.00001
F1 -0.00069 0.00053 -0.00164
F2 0.00050 0.00007 0.00292
F3 -0.00035 0.00113 -0.00218
F4 0.00409 0.00763 -0.00127
F5 -0.00221 0.00299 -0.00105
F6 -0.00052 -0.00325 -0.00180
F7 -0.00121 0.00464 0.00236
F8 0.00018 -0.01442 0.00318
F9 -0.00063 0.00038 0.00071
F10 -0.00004 0.00062 -0.00119
F11 0.00052 0.00122 -0.00087
F12 0.00779 0.04181 -0.00194
F13 0.01413 0.00133 0.01923
F14 0.00054 -0.00040 -0.00237
F15 0.01019 0.01727 0.00179
F16 0.00216 0.00628 0.00581
F17 -0.00068 0.00015 -0.00060
F18 -0.22645 -0.17516 0.04872
F19 0.00050 0.00062 -0.00027
F20 0.00291 -0.00263 -0.01671
F21 -0.00060 0.00004 0.00171
F22 0.00129 -0.00044 -0.00406
F23 0.00241 0.00091 -0.00252
F24 0.00228 0.00833 0.01064
F25 0.00064 -0.00022 0.00142
F26 0.00318 -0.00188 0.00527
F27 0.00090 0.00052 -0.00047
F28 -0.00063 -0.00044 -0.00500
F29 -0.00060 0.00131 0.00024
F30 -0.00016 0.00030 -0.00083
F31 -0.00496 -0.00155 0.00250
F32 -0.00176 -0.00156 -0.00042
V1 0.00040 -0.00084 0.00111
V2 0.18463 0.12911 -0.05995
V3 0.00132 -0.00970 -0.00508
Dy1 0.00107 -0.01338 -0.00556
Dy2 0.00035 -0.00049 0.00360
Dy3 -0.00175 0.00195 -0.00342
Pb1 0.00127 -0.00296 0.00685
Pb2 0.00001 0.00024 0.00114

F18 moved by -0.00284 -0.01473 0.00001
F1 -0.00014 0.00008 -0.00061
F2 -0.00021 -0.00074 -0.00145
F3 -0.00086 -0.00001 -0.00401
F4 -0.00360 -0.00655 0.00120
F5 0.00219 -0.00266 0.00064
F6 -0.00039 -0.00257 -0.00105
F7 0.00154 -0.00489 0.00098
F8 0.00031 0.01329 -0.00243
F9 0.00005 -0.00279 0.00039
F10 -0.00065 0.00079 -0.00150
F11 0.00127 0.00126 -0.00126
F12 -0.00818 -0.04196 0.00289
F13 -0.01367 -0.00102 -0.01695
F14 -0.00015 -0.00082 -0.00095
F15 -0.00979 -0.01775 -0.00157
F16 0.00215 0.00628 0.00623
F17 -0.00023 0.00000 0.00033
F18 0.23599 0.17827 -0.05060
F19 0.00074 0.00060 -0.00046
F20 -0.00729 0.00156 0.00656
F21 -0.00061 0.00012 0.00185
F22 -0.00240 0.00190 0.00367
F23 0.00183 0.00062 -0.00168
F24 -0.00157 -0.00391 -0.01034
F25 0.00052 -0.00002 0.00161
F26 0.00376 -0.00216 0.00625
F27 0.00089 0.00112 0.00015
F28 -0.00286 -0.00391 -0.00175
F29 -0.00041 -0.00457 -0.00063
F30 -0.00004 -0.00003 -0.00051
F31 -0.00574 -0.00184 0.00328
F32 -0.00062 0.00010 -0.00018
V1 0.00094 -0.00018 -0.00257
V2 -0.19493 -0.13231 0.05865
V3 0.00109 0.00887 0.00262
Dy1 -0.00170 0.01257 0.00388
Dy2 0.00025 -0.00040 0.00105
Dy3 0.00293 -0.00122 0.00423
Pb1 -0.00007 0.00538 -0.00653
Pb2 -0.00031 -0.00046 0.00054

F18 moved by 0.00248 0.00320 0.01444
F1 0.00017 -0.00012 0.00001
F2 0.00099 0.00145 -0.00021
F3 -0.00020 0.00073 -0.00196
F4 -0.00082 -0.00058 -0.00137
F5 0.00108 -0.00128 -0.00072
F6 -0.00025 -0.00211 -0.00037
F7 -0.00064 0.00106 0.00067
F8 -0.00028 -0.00110 -0.00507
F9 -0.00050 -0.00031 0.00067
F10 0.00014 0.00089 -0.00043
F11 0.00082 0.00133 -0.00097
F12 0.00167 0.00672 -0.00732
F13 0.02701 0.01402 0.01682
F14 -0.00011 -0.00074 -0.00109
F15 -0.00244 -0.00310 0.00391
F16 0.00219 0.00672 0.00659
F17 -0.00019 0.00001 0.00069
F18 -0.02763 -0.02515 -0.06180
F19 0.00010 0.00077 0.00068
F20 -0.01967 -0.01093 0.00553
F21 -0.00070 0.00005 0.00237
F22 -0.00288 -0.00063 0.00688
F23 0.00154 0.00051 -0.00116
F24 0.00478 0.01016 0.01496
F25 0.00056 -0.00015 0.00203
F26 0.00393 -0.00245 0.00652
F27 0.00101 0.00072 0.00070
F28 -0.00116 -0.00180 -0.00467
F29 -0.00026 -0.00114 0.00016
F30 -0.00004 0.00015 -0.00019
F31 -0.00577 -0.00184 0.00336
F32 -0.00116 -0.00120 0.00055
V1 0.00075 -0.00036 -0.00444
V2 0.01667 0.01301 0.02369
V3 0.00074 -0.00400 -0.00259
Dy1 0.00077 -0.00084 0.00532
Dy2 0.00010 -0.00010 -0.00032
Dy3 -0.00075 -0.00132 -0.00465
Pb1 0.00073 0.00348 -0.00079
Pb2 -0.00027 -0.00046 -0.00196

F18 moved by -0.00248 -0.00320 -0.01444
F1 -0.00102 0.00074 -0.00228
F2 -0.00072 -0.00221 0.00174
F3 -0.00102 0.00039 -0.00424
F4 0.00122 0.00147 0.00152
F5 -0.00110 0.00163 0.00039
F6 -0.00067 -0.00372 -0.00249
F7 0.00099 -0.00137 0.00256
F8 0.00084 -0.00011 0.00580
F9 -0.00006 -0.00215 0.00044
F10 -0.00085 0.00051 -0.00227
F11 0.00098 0.00116 -0.00118
F12 -0.00172 -0.00484 0.00823
F13 -0.02746 -0.01436 -0.01489
F14 0.00050 -0.00046 -0.00222
F15 0.00314 0.00319 -0.00363
F16 0.00212 0.00582 0.00544
F17 -0.00072 0.00015 -0.00096
F18 0.02246 0.02243 0.06358
F19 0.00115 0.00044 -0.00143
F20 0.01469 0.00934 -0.01533
F21 -0.00050 0.00010 0.00118
F22 0.00194 0.00221 -0.00769
F23 0.00271 0.00102 -0.00305
F24 -0.00381 -0.00529 -0.01397
F25 0.00060 -0.00009 0.00099
F26 0.00300 -0.00158 0.00500
F27 0.00078 0.00092 -0.00104
F28 -0.00233 -0.00254 -0.00210
F29 -0.00074 -0.00212 -0.00056
F30 -0.00015 0.00012 -0.00115
F31 -0.00493 -0.00155 0.00242
F32 -0.00122 -0.00024 -0.00115
V1 0.00058 -0.00066 0.00302
V2 -0.01190 -0.01181 -0.02905
V3 0.00168 0.00311 0.00027
Dy1 -0.00136 0.00001 -0.00714
Dy2 0.00051 -0.00079 0.00500
Dy3 0.00193 0.00211 0.00556
Pb1 0.00048 -0.00118 0.00101
Pb2 -0.00002 0.00026 0.00369

F19 moved by 0.01500 -0.00001 -0.00001
F1 0.00039 -0.00029 -0.00007
F2 0.00316 0.00305 -0.00114
F3 -0.00126 0.00066 -0.00468
F4 -0.00027 0.00025 -0.00079
F5 0.00042 0.00004 -0.00070
F6 -0.00202 -0.01209 -0.01204
F7 -0.00068 0.00011 -0.00003
F8 0.00028 -0.00088 -0.00008
F9 -0.00396 0.00227 -0.00038
F10 0.04386 0.00191 0.02090
F11 0.00116 0.00136 -0.00147
F12 -0.00016 0.00104 -0.00014
F13 -0.00329 -0.00085 -0.00514
F14 -0.00109 -0.00097 0.00045
F15 0.00037 0.00005 -0.00045
F16 0.00212 0.00474 0.00487
F17 -0.00006 0.00083 0.00225
F18 -0.00147 -0.00066 0.00028
F19 -0.14959 -0.01067 0.05739
F20 -0.00243 -0.00065 -0.00713
F21 -0.00010 -0.00173 0.00813
F22 0.00296 -0.00280 -0.00005
F23 0.00231 0.00130 -0.00259
F24 0.00046 0.00190 -0.00057
F25 -0.00638 0.01658 -0.00197
F26 0.00288 -0.00182 0.00443
F27 0.01340 -0.01087 0.00248
F28 -0.00103 -0.00191 -0.00479
F29 -0.00044 -0.00198 -0.00078
F30 0.01179 -0.00146 0.00243
F31 -0.00459 -0.00166 0.00226
F32 -0.00292 -0.00080 0.00221
V1 -0.00064 0.00477 0.00480
V2 0.00129 0.00002 0.00421
V3 0.00143 -0.00026 0.00338
Dy1 -0.00002 -0.00101 0.00262
Dy2 0.00407 -0.00092 -0.00726
Dy3 0.00119 -0.00572 -0.01074
Pb1 0.00108 0.00103 -0.00173
Pb2 0.08779 0.01820 -0.05836

F19 moved by -0.01500 0.00001 0.00001
F1 -0.00125 0.00092 -0.00221
F2 -0.00286 -0.00374 0.00262
F3 0.00004 0.00045 -0.00154
F4 0.00063 0.00062 0.00087
F5 -0.00039 0.00026 0.00033
F6 0.00096 0.00623 0.00919
F7 0.00105 -0.00047 0.00327
F8 0.00003 -0.00024 0.00088
F9 0.00339 -0.00460 0.00132
F10 -0.04374 -0.00049 -0.02268
F11 0.00064 0.00114 -0.00067
F12 0.00007 0.00060 0.00097
F13 0.00388 0.00103 0.00768
F14 0.00146 -0.00024 -0.00372
F15 -0.00004 -0.00038 0.00069
F16 0.00219 0.00780 0.00716
F17 -0.00083 -0.00061 -0.00250
F18 -0.00120 -0.00047 0.00129
F19 0.14248 0.00995 -0.05455
F20 -0.00202 -0.00057 -0.00311
F21 -0.00125 0.00183 -0.00438
F22 -0.00406 0.00431 -0.00037
F23 0.00196 0.00023 -0.00162
F24 0.00021 0.00257 0.00072
F25 0.00722 -0.01670 0.00504
F26 0.00406 -0.00221 0.00709
F27 -0.01174 0.01296 -0.00279
F28 -0.00247 -0.00244 -0.00196
F29 -0.00058 -0.00131 0.00037
F30 -0.01206 0.00133 -0.00388
F31 -0.00612 -0.00173 0.00352
F32 0.00051 -0.00074 -0.00288
V1 0.00196 -0.00582 -0.00624
V2 0.00058 -0.00036 -0.00893
V3 0.00101 -0.00057 -0.00572
Dy1 -0.00054 0.00033 -0.00431
Dy2 -0.00355 0.00013 0.01185
Dy3 -0.00047 0.00664 0.01223
Pb1 0.00018 0.00128 0.00197
Pb2 -0.07930 -0.01684 0.05501

F19 moved by 0.00284 0.01473 -0.00001
F1 -0.00085 0.00167 -0.00169
F2 -0.00051 -0.00275 0.00269
F3 -0.00071 0.00053 -0.00343
F4 -0.00020 0.00067 -0.00044
F5 0.00017 0.00087 -0.00002
F6 -0.00307 0.00034 0.00876
F7 0.00022 -0.00018 0.00161
F8 0.00014 -0.00052 0.00043
F9 -0.00128 0.00247 -0.00852
F10 0.00615 -0.00484 0.00023
F11 0.00085 0.00122 -0.00106
F12 -0.00005 0.00075 0.00042
F13 0.00029 0.00008 0.00165
F14 -0.00054 0.00061 -0.00129
F15 0.00017 -0.00019 0.00021
F16 0.00215 0.00726 0.00666
F17 0.00020 0.00803 -0.00198
F18 -0.00136 -0.00057 0.00086
F19 -0.03726 -0.06176 0.00478
F20 -0.00221 -0.00061 -0.00489
F21 -0.00055 -0.00205 0.00252
F22 0.00001 0.00095 0.00016
F23 0.00300 0.00255 -0.00301
F24 0.00035 0.00215 0.00007
F25 0.00578 0.01843 -0.01147
F26 0.00373 -0.00179 0.00611
F27 -0.00635 0.00681 -0.00003
F28 -0.00178 -0.00216 -0.00330
F29 -0.00055 -0.00152 -0.00018
F30 0.00507 0.00410 0.00141
F31 -0.00560 -0.00128 0.00326
F32 0.00215 0.00996 0.00590
V1 -0.00011 -0.00610 -0.00316
V2 0.00086 -0.00008 -0.00307
V3 0.00141 -0.00042 -0.00089
Dy1 -0.00023 0.00004 -0.00094
Dy2 0.00226 -0.01446 0.00124
Dy3 -0.00736 0.01532 0.01801
Pb1 -0.00042 -0.00704 0.00169
Pb2 0.03608 0.02364 -0.01929

F19 moved by -0.00284 -0.01473 0.00001
F1 0.00000 -0.00104 -0.00058
F2 0.00081 0.00207 -0.00124
F3 -0.00051 0.00058 -0.00280
F4 0.00058 0.00020 0.00054
F5 -0.00016 -0.00056 -0.00030
F6 0.00216 -0.00609 -0.01166
F7 0.00014 -0.00018 0.00164
F8 0.00017 -0.00061 0.00037
F9 0.00074 -0.00486 0.00977
F10 -0.00698 0.00620 -0.00291
F11 0.00095 0.00128 -0.00108
F12 -0.00004 0.00091 0.00040
F13 0.00022 0.00007 0.00076
F14 0.00093 -0.00181 -0.00200
F15 0.00016 -0.00014 0.00002
F16 0.00217 0.00529 0.00537
F17 -0.00109 -0.00812 0.00176
F18 -0.00132 -0.00056 0.00071
F19 0.03827 0.06335 -0.00477
F20 -0.00225 -0.00060 -0.00536
F21 -0.00062 0.00220 0.00103
F22 -0.00107 0.00050 -0.00059
F23 0.00126 -0.00101 -0.00121
F24 0.00032 0.00231 0.00008
F25 -0.00440 -0.01811 0.01393
F26 0.00321 -0.00224 0.00541
F27 0.00798 -0.00513 -0.00028
F28 -0.00172 -0.00219 -0.00345
F29 -0.00047 -0.00177 -0.00023
F30 -0.00542 -0.00386 -0.00282
F31 -0.00509 -0.00211 0.00252
F32 -0.00447 -0.01116 -0.00628
V1 0.00143 0.00504 0.00174
V2 0.00101 -0.00025 -0.00159
V3 0.00104 -0.00041 -0.00145
Dy1 -0.00033 -0.00075 -0.00076
Dy2 -0.00159 0.01358 0.00342
Dy3 0.00855 -0.01490 -0.01724
Pb1 0.00156 0.00941 -0.00156
Pb2 -0.03610 -0.02442 0.02072

F19 moved by 0.00248 0.00320 0.01444
F1 -0.00187 0.00174 -0.00288
F2 -0.00308 -0.00698 0.00730
F3 0.00085 0.00020 0.00050
F4 0.00134 0.00078 0.00220
F5 -0.00111 0.00034 0.00156
F6 -0.00546 0.01545 0.02347
F7 0.00231 -0.00094 0.00570
F8 -0.00004 -0.00009 0.00144
F9 0.00281 -0.01510 0.01051
F10 0.00957 -0.00138 -0.01000
F11 -0.00001 0.00085 0.00011
F12 -0.00011 0.00079 0.00168
F13 0.00381 0.00137 0.01044
F14 0.00222 -0.00075 -0.00642
F15 0.00001 -0.00026 0.00149
F16 0.00214 0.00973 0.00865
F17 -0.00233 0.00144 -0.00752
F18 -0.00129 -0.00049 0.00177
F19 0.02891 -0.02050 -0.12464
F20 -0.00183 -0.00046 -0.00087
F21 0.00036 -0.00047 -0.00009
F22 -0.00600 0.00877 -0.00028
F23 0.00302 0.00144 -0.00259
F24 0.00003 0.00299 0.00155
F25 0.00015 -0.01714 0.00186
F26 0.00472 -0.00241 0.00815
F27 -0.00208 0.00241 -0.00818
F28 -0.00360 -0.00285 0.00017
F29 -0.00067 -0.00099 0.00110
F30 0.00120 0.00623 -0.00314
F31 -0.00684 -0.00128 0.00456
F32 0.00208 0.01040 -0.00067
V1 0.00106 -0.01306 -0.01249
V2 0.00033 -0.00092 -0.01516
V3 0.00125 -0.00028 -0.01222
Dy1 -0.00082 0.00139 -0.01032
Dy2 -0.00066 -0.00150 0.01862
Dy3 -0.01853 0.01937 0.06160
Pb1 -0.00138 0.00130 0.00675
Pb2 -0.01043 0.00096 0.03632

F19 moved by -0.00248 -0.00320 -0.01444
F1 0.00106 -0.00114 0.00067
F2 0.00330 0.00611 -0.00573
F3 -0.00205 0.00091 -0.00668
F4 -0.00096 0.00009 -0.00209
F5 0.00111 -0.00004 -0.00191
F6 0.00484 -0.02169 -0.02704
F7 -0.00193 0.00057 -0.00242
F8 0.00035 -0.00102 -0.00063
F9 -0.00331 0.01231 -0.00916
F10 -0.01021 0.00267 0.00706
F11 0.00180 0.00164 -0.00223
F12 0.00002 0.00086 -0.00084
F13 -0.00322 -0.00119 -0.00787
F14 -0.00179 -0.00045 0.00304
F15 0.00031 -0.00007 -0.00124
F16 0.00218 0.00280 0.00337
F17 0.00142 -0.00122 0.00716
F18 -0.00138 -0.00063 -0.00019
F19 -0.02609 0.02079 0.12005
F20 -0.00262 -0.00075 -0.00933
F21 -0.00155 0.00067 0.00360
F22 0.00474 -0.00705 -0.00016
F23 0.00118 0.00006 -0.00156
F24 0.00063 0.00149 -0.00139
F25 0.00105 0.01685 0.00128
F26 0.00222 -0.00163 0.00339
F27 0.00390 -0.00088 0.00776
F28 0.00008 -0.00150 -0.00688
F29 -0.00035 -0.00229 -0.00150
F30 -0.00145 -0.00595 0.00183
F31 -0.00385 -0.00211 0.00122
F32 -0.00440 -0.01164 0.00004
V1 0.00028 0.01215 0.01097
V2 0.00153 0.00057 0.01034
V3 0.00119 -0.00055 0.00977
Dy1 0.00025 -0.00205 0.00855
Dy2 0.00124 0.00066 -0.01388
Dy3 0.01746 -0.01721 -0.05644
Pb1 0.00256 0.00102 -0.00632
Pb2 0.01045 -0.00107 -0.03459

F20 moved by 0.01500 -0.00001 -0.00001
F1 -0.00004 0.00010 -0.00046
F2 0.00078 0.00004 0.00196
F3 -0.00067 0.00056 -0.00321
F4 0.00064 0.00031 0.00024
F5 -0.00057 0.00009 0.00048
F6 -0.00024 -0.00239 -0.00079
F7 -0.00072 0.00018 0.00048
F8 0.00332 -0.01170 0.01656
F9 -0.00039 -0.00127 0.00070
F10 -0.00013 0.00070 -0.00092
F11 0.00074 0.00096 -0.00135
F12 -0.00205 -0.00569 -0.00926
F13 0.00559 -0.00018 0.00235
F14 0.00011 -0.00054 -0.00132
F15 0.01315 0.01448 0.01710
F16 0.00217 0.00618 0.00603
F17 -0.00032 0.00010 0.00027
F18 -0.00057 0.00456 -0.01851
F19 0.00041 0.00067 0.00007
F20 -0.05540 -0.00860 -0.05899
F21 -0.00063 0.00008 0.00196
F22 -0.00024 0.00067 -0.00022
F23 0.00185 0.00061 -0.00168
F24 0.00483 0.00791 0.00032
F25 0.00058 -0.00016 0.00170
F26 0.00688 -0.00209 0.01156
F27 0.00093 0.00076 0.00012
F28 -0.00090 -0.00190 -0.00443
F29 -0.00135 -0.00090 -0.00083
F30 -0.00007 0.00017 -0.00045
F31 -0.00457 -0.00148 0.00136
F32 -0.00119 -0.00072 -0.00007
V1 -0.00100 0.00022 -0.00290
V2 0.02860 0.00067 0.04355
V3 0.00191 -0.00158 -0.00004
Dy1 -0.00292 -0.00154 -0.00027
Dy2 0.00019 -0.00034 0.00115
Dy3 0.00075 0.00052 -0.00133
Pb1 0.00082 0.00094 -0.00067
Pb2 -0.00023 -0.00031 -0.00028

F20 moved by -0.01500 0.00001 0.00001
F1 -0.00078 0.00050 -0.00175
F2 -0.00049 -0.00073 -0.00051
F3 -0.00055 0.00056 -0.00301
F4 -0.00028 0.00055 -0.00016
F5 0.00060 0.00019 -0.00084
F6 -0.00066 -0.00339 -0.00202
F7 0.00106 -0.00053 0.00271
F8 -0.00292 0.01075 -0.01603
F9 -0.00018 -0.00114 0.00042
F10 -0.00055 0.00071 -0.00174
F11 0.00107 0.00153 -0.00080
F12 0.00181 0.00738 0.01005
F13 -0.00491 0.00042 0.00071
F14 0.00027 -0.00066 -0.00196
F15 -0.01308 -0.01519 -0.01739
F16 0.00215 0.00637 0.00601
F17 -0.00057 0.00006 -0.00051
F18 -0.00210 -0.00551 0.01966
F19 0.00081 0.00055 -0.00078
F20 0.04977 0.00702 0.04628
F21 -0.00058 0.00007 0.00161
F22 -0.00087 0.00084 -0.00020
F23 0.00238 0.00091 -0.00249
F24 -0.00396 -0.00317 -0.00016
F25 0.00058 -0.00009 0.00134
F26 0.00013 -0.00195 0.00016
F27 0.00086 0.00088 -0.00042
F28 -0.00257 -0.00242 -0.00237
F29 0.00036 -0.00238 0.00039
F30 -0.00013 0.00011 -0.00087
F31 -0.00615 -0.00192 0.00447
F32 -0.00118 -0.00075 -0.00050
V1 0.00232 -0.00121 0.00128
V2 -0.02562 -0.00100 -0.04521
V3 0.00053 0.00072 -0.00224
Dy1 0.00240 0.00084 -0.00133
Dy2 0.00041 -0.00053 0.00341
Dy3 0.00034 0.00018 0.00204
Pb1 0.00038 0.00145 0.00085
Pb2 -0.00006 0.00009 0.00189

F20 moved by 0.00284 0.01473 -0.00001
F1 -0.00025 0.00017 -0.00080
F2 -0.00003 -0.00010 0.00240
F3 -0.00066 0.00078 -0.00318
F4 0.00047 0.00127 0.00035
F5 0.00004 0.00069 -0.00016
F6 -0.00039 -0.00272 -0.00118
F7 -0.00025 0.00097 0.00073
F8 -0.01021 0.00359 -0.01758
F9 -0.00034 -0.00081 0.00086
F10 -0.00023 0.00066 -0.00101
F11 0.00248 0.00422 -0.00043
F12 -0.00571 0.00807 0.01613
F13 0.00057 0.00463 0.00050
F14 0.00012 -0.00050 -0.00149
F15 0.01427 0.00622 0.01550
F16 0.00217 0.00604 0.00593
F17 -0.00038 0.00015 0.00006
F18 0.00286 -0.00254 -0.01332
F19 0.00053 0.00062 -0.00012
F20 -0.02002 -0.05572 -0.02172
F21 -0.00063 0.00007 0.00192
F22 -0.00048 0.00074 -0.00051
F23 0.00197 0.00067 -0.00188
F24 0.00478 0.00890 0.00117
F25 0.00058 -0.00015 0.00161
F26 0.00470 -0.00268 0.00762
F27 0.00091 0.00075 -0.00003
F28 -0.00096 -0.00084 -0.00464
F29 0.00024 0.00976 -0.00423
F30 -0.00009 0.00018 -0.00055
F31 -0.00537 -0.00190 0.00266
F32 -0.00123 -0.00073 -0.00040
V1 0.00053 0.00024 -0.00146
V2 0.00748 0.02405 0.01778
V3 0.00075 -0.00827 -0.00097
Dy1 0.00031 -0.00766 -0.00074
Dy2 0.00028 -0.00046 0.00181
Dy3 0.00085 0.00166 -0.00076
Pb1 0.00052 0.00022 -0.00002
Pb2 -0.00017 -0.00012 0.00015

F20 moved by -0.00284 -0.01473 0.00001
F1 -0.00057 0.00043 -0.00143
F2 0.00034 -0.00058 -0.00096
F3 -0.00055 0.00033 -0.00303
F4 -0.00011 -0.00041 -0.00027
F5 -0.00002 -0.00041 -0.00020
F6 -0.00051 -0.00308 -0.00164
F7 0.00059 -0.00131 0.00246
F8 0.01027 -0.00475 0.01807
F9 -0.00024 -0.00160 0.00026
F10 -0.00046 0.00075 -0.00166
F11 -0.00064 -0.00158 -0.00166
F12 0.00577 -0.00651 -0.01569
F13 0.00011 -0.00437 0.00253
F14 0.00026 -0.00071 -0.00181
F15 -0.01429 -0.00658 -0.01566
F16 0.00214 0.00652 0.00611
F17 -0.00052 0.00001 -0.00030
F18 -0.00544 0.00129 0.01468
F19 0.00069 0.00059 -0.00059
F20 0.01518 0.05462 0.00831
F21 -0.00058 0.00008 0.00165
F22 -0.00063 0.00076 0.00009
F23 0.00226 0.00085 -0.00229
F24 -0.00385 -0.00425 -0.00101
F25 0.00057 -0.00009 0.00143
F26 0.00223 -0.00139 0.00390
F27 0.00088 0.00090 -0.00028
F28 -0.00251 -0.00348 -0.00216
F29 -0.00131 -0.01360 0.00407
F30 -0.00010 0.00010 -0.00078
F31 -0.00534 -0.00150 0.00313
F32 -0.00115 -0.00073 -0.00017
V1 0.00080 -0.00125 -0.00011
V2 -0.00518 -0.02407 -0.01880
V3 0.00164 0.00744 -0.00130
Dy1 -0.00087 0.00697 -0.00086
Dy2 0.00032 -0.00042 0.00277
Dy3 0.00024 -0.00096 0.00150
Pb1 0.00068 0.00218 0.00022
Pb2 -0.00012 -0.00009 0.00147

F20 moved by 0.00248 0.00320 0.01444
F1 0.00286 -0.00225 0.00510
F2 0.00044 0.00194 0.00253
F3 -0.00056 0.00059 -0.00385
F4 0.00021 0.00001 0.00006
F5 -0.00058 -0.00101 0.00087
F6 0.00062 0.00181 0.00429
F7 -0.00502 0.00214 -0.00866
F8 0.01163 -0.01965 0.00569
F9 -0.00069 0.00069 0.00235
F10 0.00196 0.00124 0.00309
F11 0.00449 0.00550 -0.00201
F12 -0.01042 0.01946 0.00960
F13 0.00937 0.00546 0.03396
F14 -0.00114 -0.00043 0.00170
F15 0.02045 0.01634 0.00603
F16 0.00216 0.00588 0.00705
F17 0.00088 0.00009 0.00409
F18 -0.01405 -0.00893 0.01016
F19 -0.00134 0.00122 0.00413
F20 -0.06174 -0.01904 -0.46384
F21 -0.00090 0.00016 0.00397
F22 -0.00001 -0.00092 0.00234
F23 -0.00114 -0.00082 0.00292
F24 0.00396 0.00807 -0.00200
F25 0.00051 -0.00041 0.00359
F26 0.01209 -0.00405 0.01829
F27 0.00131 0.00031 0.00310
F28 0.00343 0.00086 -0.01260
F29 -0.00029 -0.00969 -0.00169
F30 0.00015 0.00038 0.00165
F31 -0.01009 -0.00338 0.00867
F32 -0.00103 -0.00195 0.00333
V1 0.00164 0.00512 -0.02119
V2 0.03808 0.00896 0.38784
V3 -0.00484 -0.00529 0.01473
Dy1 0.00224 -0.00810 0.01172
Dy2 -0.00089 0.00097 -0.01042
Dy3 -0.00409 -0.00221 -0.01639
Pb1 0.00128 0.00328 -0.00872
Pb2 -0.00092 -0.00223 -0.01151

F20 moved by -0.00248 -0.00320 -0.01444
F1 -0.00372 0.00289 -0.00740
F2 -0.00017 -0.00273 -0.00101
F3 -0.00069 0.00054 -0.00242
F4 0.00020 0.00088 0.00008
F5 0.00059 0.00135 -0.00118
F6 -0.00154 -0.00766 -0.00719
F7 0.00545 -0.00252 0.01203
F8 -0.01156 0.01902 -0.00463
F9 0.00013 -0.00319 -0.00126
F10 -0.00270 0.00015 -0.00586
F11 -0.00268 -0.00296 -0.00012
F12 0.01067 -0.01835 -0.00881
F13 -0.00916 -0.00552 -0.03271
F14 0.00154 -0.00078 -0.00504
F15 -0.02073 -0.01709 -0.00569
F16 0.00215 0.00662 0.00492
F17 -0.00180 0.00007 -0.00441
F18 0.01184 0.00809 -0.00852
F19 0.00261 -0.00001 -0.00494
F20 0.06089 0.01738 0.49058
F21 -0.00030 0.00000 -0.00046
F22 -0.00112 0.00249 -0.00280
F23 0.00541 0.00236 -0.00717
F24 -0.00330 -0.00370 0.00212
F25 0.00064 0.00018 -0.00060
F26 -0.00490 0.00009 -0.00644
F27 0.00047 0.00135 -0.00347
F28 -0.00698 -0.00522 0.00595
F29 -0.00074 0.00660 0.00122
F30 -0.00034 -0.00011 -0.00302
F31 -0.00064 0.00000 -0.00281
F32 -0.00135 0.00053 -0.00398
V1 -0.00032 -0.00615 0.01999
V2 -0.03974 -0.00869 -0.42925
V3 0.00735 0.00447 -0.01709
Dy1 -0.00286 0.00747 -0.01375
Dy2 0.00151 -0.00188 0.01521
Dy3 0.00539 0.00304 0.01753
Pb1 -0.00010 -0.00096 0.00898
Pb2 0.00062 0.00202 0.01338

F21 moved by 0.01500 -0.00001 -0.00001
F1 -0.00096 0.00156 -0.00060
F2 0.00019 -0.00021 0.00033
F3 0.00023 0.00059 -0.00344
F4 -0.00001 0.00028 -0.00047
F5 0.00015 0.00001 -0.00064
F6 0.00632 0.00565 0.00306
F7 -0.00009 0.00001 0.00082
F8 0.00019 -0.00062 0.00026
F9 -0.00022 -0.00144 0.00038
F10 0.00105 0.00034 0.00125
F11 0.00200 0.00167 -0.00218
F12 -0.00005 0.00086 0.00027
F13 0.00015 0.00005 0.00060
F14 0.00062 -0.00059 -0.00251
F15 0.00017 -0.00014 -0.00002
F16 0.00219 0.00738 0.00682
F17 -0.00078 0.00000 -0.00074
F18 -0.00133 -0.00056 0.00068
F19 0.00119 0.00052 0.00060
F20 -0.00225 -0.00063 -0.00543
F21 -0.11504 -0.03377 0.12691
F22 -0.00065 0.00096 -0.00034
F23 0.00182 0.00068 -0.00071
F24 0.00052 0.00182 -0.00017
F25 0.01696 -0.01170 -0.00292
F26 0.00430 -0.00264 0.00696
F27 -0.00167 0.00218 0.00310
F28 -0.00127 -0.00192 -0.00403
F29 -0.00051 -0.00130 -0.00033
F30 -0.00382 0.00354 -0.00040
F31 -0.00604 -0.00162 0.00346
F32 -0.00124 -0.00059 -0.00100
V1 0.00133 -0.00431 -0.00668
V2 0.00096 -0.00011 -0.00122
V3 -0.00087 -0.00126 0.00187
Dy1 -0.00013 -0.00041 0.00067
Dy2 -0.00343 -0.00214 0.00132
Dy3 0.00039 0.00008 0.00065
Pb1 0.00059 0.00116 0.00171
Pb2 0.09907 0.03668 -0.12786

F21 moved by -0.01500 0.00001 0.00001
F1 0.00013 -0.00098 -0.00165
F2 0.00009 -0.00051 0.00114
F3 -0.00147 0.00053 -0.00283
F4 0.00039 0.00058 0.00056
F5 -0.00013 0.00029 0.00029
F6 -0.00732 -0.01174 -0.00598
F7 0.00046 -0.00037 0.00242
F8 0.00013 -0.00050 0.00053
F9 -0.00034 -0.00100 0.00074
F10 -0.00181 0.00106 -0.00405
F11 -0.00022 0.00081 0.00005
F12 -0.00005 0.00080 0.00055
F13 0.00039 0.00011 0.00186
F14 -0.00023 -0.00062 -0.00080
F15 0.00016 -0.00019 0.00025
F16 0.00212 0.00514 0.00520
F17 -0.00012 0.00016 0.00047
F18 -0.00135 -0.00057 0.00089
F19 0.00004 0.00067 -0.00122
F20 -0.00221 -0.00059 -0.00482
F21 0.11679 0.03584 -0.12994
F22 -0.00046 0.00057 -0.00009
F23 0.00242 0.00085 -0.00350
F24 0.00015 0.00265 0.00032
F25 -0.01603 0.01180 0.00611
F26 0.00265 -0.00140 0.00456
F27 0.00343 -0.00056 -0.00351
F28 -0.00223 -0.00242 -0.00271
F29 -0.00051 -0.00198 -0.00009
F30 0.00369 -0.00324 -0.00100
F31 -0.00464 -0.00176 0.00232
F32 -0.00113 -0.00086 0.00041
V1 -0.00007 0.00339 0.00529
V2 0.00091 -0.00023 -0.00347
V3 0.00333 0.00043 -0.00420
Dy1 -0.00043 -0.00029 -0.00237
Dy2 0.00411 0.00117 0.00328
Dy3 0.00084 0.00065 0.00022
Pb1 0.00058 0.00122 -0.00148
Pb2 -0.10207 -0.03883 0.13621

F21 moved by 0.00284 0.01473 -0.00001
F1 -0.00227 0.00744 -0.00267
F2 0.00007 -0.00023 0.00033
F3 -0.00075 0.00057 -0.00427
F4 0.00008 0.00039 -0.00027
F5 0.00005 0.00015 -0.00038
F6 0.00515 0.00626 0.00312
F7 -0.00011 -0.00004 0.00096
F8 0.00020 -0.00065 0.00033
F9 -0.00019 -0.00129 0.00036
F10 -0.00012 -0.00115 -0.00184
F11 0.00134 0.00120 -0.00168
F12 -0.00006 0.00088 0.00034
F13 0.00022 0.00004 0.00094
F14 0.00059 0.00019 -0.00223
F15 0.00017 -0.00013 0.00005
F16 0.00218 0.00923 0.00729
F17 -0.00071 0.00089 -0.00051
F18 -0.00138 -0.00060 0.00075
F19 -0.00105 -0.00119 -0.00008
F20 -0.00223 -0.00062 -0.00511
F21 -0.05638 -0.04590 0.07207
F22 -0.00065 0.00084 0.00001
F23 0.00233 0.00258 -0.00182
F24 0.00053 0.00168 -0.00017
F25 -0.00158 -0.00105 0.00530
F26 0.00331 -0.00120 0.00639
F27 0.00189 0.00302 0.00982
F28 -0.00140 -0.00199 -0.00387
F29 -0.00055 -0.00131 -0.00033
F30 -0.00131 0.01695 -0.00928
F31 -0.00428 0.00002 0.00327
F32 -0.00095 -0.00045 -0.00006
V1 0.00189 -0.01538 -0.00445
V2 0.00095 -0.00008 -0.00203
V3 0.00059 -0.00035 0.00179
Dy1 -0.00017 -0.00053 0.00022
Dy2 -0.00207 -0.01441 -0.00039
Dy3 0.00067 0.00225 0.00019
Pb1 0.00054 0.00001 0.00074
Pb2 0.05548 0.03404 -0.07283

F21 moved by -0.00284 -0.01473 0.00001
F1 0.00139 -0.00664 0.00040
F2 0.00022 -0.00049 0.00113
F3 -0.00046 0.00054 -0.00195
F4 0.00030 0.00048 0.00036
F5 -0.00003 0.00014 0.00003
F6 -0.00620 -0.01213 -0.00595
F7 0.00048 -0.00031 0.00228
F8 0.00011 -0.00047 0.00046
F9 -0.00038 -0.00115 0.00074
F10 -0.00059 0.00257 -0.00086
F11 0.00046 0.00129 -0.00046
F12 -0.00003 0.00077 0.00049
F13 0.00031 0.00013 0.00151
F14 -0.00020 -0.00140 -0.00108
F15 0.00016 -0.00020 0.00019
F16 0.00213 0.00332 0.00474
F17 -0.00019 -0.00073 0.00025
F18 -0.00130 -0.00053 0.00082
F19 0.00225 0.00242 -0.00066
F20 -0.00223 -0.00060 -0.00514
F21 0.05594 0.04539 -0.06991
F22 -0.00046 0.00068 -0.00045
F23 0.00190 -0.00106 -0.00237
F24 0.00014 0.00279 0.00032
F25 0.00282 0.00068 -0.00227
F26 0.00361 -0.00281 0.00512
F27 -0.00013 -0.00143 -0.01004
F28 -0.00211 -0.00235 -0.00288
F29 -0.00046 -0.00198 -0.00008
F30 0.00111 -0.01695 0.00821
F31 -0.00644 -0.00343 0.00250
F32 -0.00143 -0.00100 -0.00055
V1 -0.00048 0.01429 0.00304
V2 0.00092 -0.00026 -0.00264
V3 0.00185 -0.00047 -0.00413
Dy1 -0.00040 -0.00016 -0.00191
Dy2 0.00261 0.01356 0.00497
Dy3 0.00052 -0.00150 0.00072
Pb1 0.00065 0.00236 -0.00050
Pb2 -0.05633 -0.03325 0.07556

F21 moved by 0.00248 0.00320 0.01444
F1 -0.00316 0.00276 -0.00627
F2 0.00000 -0.00157 0.00363
F3 0.00086 -0.00004 0.00023
F4 0.00107 0.00109 0.00223
F5 -0.00065 0.00067 0.00168
F6 0.00088 -0.00274 -0.00637
F7 0.00184 -0.00095 0.00512
F8 0.00005 -0.00035 0.00107
F9 -0.00033 -0.00183 0.00128
F10 0.00000 0.00017 0.00099
F11 -0.00177 0.00020 0.00254
F12 -0.00012 0.00081 0.00116
F13 0.00103 0.00043 0.00496
F14 -0.00023 -0.00006 -0.00031
F15 0.00012 -0.00021 0.00090
F16 0.00234 0.00514 0.00468
F17 -0.00035 0.00045 -0.00011
F18 -0.00146 -0.00062 0.00139
F19 0.00642 -0.00023 -0.00301
F20 -0.00206 -0.00051 -0.00298
F21 0.09909 0.03265 -0.15169
F22 -0.00079 0.00114 0.00135
F23 0.00522 0.00270 -0.00632
F24 -0.00010 0.00339 0.00117
F25 -0.00499 0.00506 -0.00086
F26 0.00249 -0.00070 0.00435
F27 0.00470 0.01017 0.01354
F28 -0.00342 -0.00298 -0.00061
F29 -0.00036 -0.00264 0.00031
F30 0.00031 -0.00850 -0.00150
F31 -0.00288 0.00021 0.00195
F32 -0.00052 -0.00010 0.00095
V1 -0.00225 -0.00520 0.00904
V2 0.00083 -0.00045 -0.00896
V3 0.00344 0.00202 -0.01128
Dy1 -0.00092 0.00012 -0.00790
Dy2 -0.00166 -0.00589 0.00843
Dy3 -0.00242 0.00206 -0.00590
Pb1 0.00157 -0.00027 -0.00497
Pb2 -0.10179 -0.03530 0.14612

F21 moved by -0.00248 -0.00320 -0.01444
F1 0.00233 -0.00218 0.00403
F2 0.00029 0.00085 -0.00214
F3 -0.00210 0.00116 -0.00647
F4 -0.00070 -0.00022 -0.00213
F5 0.00067 -0.00037 -0.00203
F6 -0.00181 -0.00305 0.00355
F7 -0.00147 0.00060 -0.00187
F8 0.00026 -0.00077 -0.00027
F9 -0.00024 -0.00062 -0.00018
F10 -0.00069 0.00121 -0.00357
F11 0.00360 0.00230 -0.00480
F12 0.00002 0.00085 -0.00033
F13 -0.00049 -0.00027 -0.00250
F14 0.00063 -0.00114 -0.00301
F15 0.00020 -0.00012 -0.00067
F16 0.00197 0.00742 0.00737
F17 -0.00057 -0.00029 -0.00018
F18 -0.00122 -0.00051 0.00018
F19 -0.00505 0.00143 0.00220
F20 -0.00240 -0.00070 -0.00725
F21 -0.09501 -0.03033 0.15083
F22 -0.00032 0.00040 -0.00178
F23 -0.00098 -0.00117 0.00213
F24 0.00077 0.00106 -0.00102
F25 0.00610 -0.00523 0.00375
F26 0.00446 -0.00335 0.00719
F27 -0.00281 -0.00818 -0.01337
F28 -0.00008 -0.00136 -0.00613
F29 -0.00065 -0.00063 -0.00071
F30 -0.00045 0.00870 0.00008
F31 -0.00785 -0.00362 0.00384
F32 -0.00185 -0.00134 -0.00156
V1 0.00358 0.00417 -0.01063
V2 0.00104 0.00011 0.00426
V3 -0.00101 -0.00287 0.00891
Dy1 0.00035 -0.00081 0.00619
Dy2 0.00225 0.00499 -0.00365
Dy3 0.00354 -0.00130 0.00680
Pb1 -0.00037 0.00262 0.00521
Pb2 0.09602 0.03263 -0.14030

F22 moved by 0.01500 -0.00001 -0.00001
F1 -0.00015 0.00022 -0.00070
F2 -0.00162 -0.00659 0.00523
F3 -0.00071 0.00059 -0.00337
F4 -0.00490 -0.00266 -0.00427
F5 0.00692 -0.00445 -0.00532
F6 -0.00055 -0.00367 -0.00207
F7 -0.00008 -0.00007 0.00071
F8 0.00014 0.00037 0.00064
F9 0.00369 -0.01045 0.00303
F10 -0.00351 0.00164 -0.00195
F11 0.00101 0.00133 -0.00119
F12 0.00060 -0.00017 0.00097
F13 0.01082 -0.00138 0.00855
F14 -0.00374 0.00329 -0.00176
F15 0.00018 -0.00053 0.00029
F16 0.00215 0.00615 0.00597
F17 0.00065 -0.00124 0.00178
F18 0.00070 0.00093 -0.00239
F19 0.00417 0.00047 -0.00658
F20 -0.00191 -0.00060 -0.00459
F21 -0.00070 0.00000 0.00157
F22 -0.08694 0.09088 -0.00068
F23 0.00193 0.00063 -0.00176
F24 0.00028 0.00239 0.00006
F25 0.00004 0.00128 0.00172
F26 0.00348 -0.00208 0.00576
F27 0.00050 0.00249 -0.00395
F28 -0.00159 -0.00211 -0.00376
F29 -0.00050 -0.00177 -0.00030
F30 0.00030 -0.00132 -0.00060
F31 -0.00538 -0.00177 0.00288
F32 0.02371 0.00542 0.00852
V1 0.00078 0.00034 -0.00075
V2 -0.00272 -0.00194 -0.00715
V3 0.00133 -0.00064 -0.00005
Dy1 0.00029 0.00493 0.00065
Dy2 -0.00234 -0.00149 -0.00111
Dy3 0.02127 -0.02682 -0.01283
Pb1 0.03303 -0.05122 0.01577
Pb2 -0.00062 -0.00030 0.00305

F22 moved by -0.01500 0.00001 0.00001
F1 -0.00069 0.00040 -0.00155
F2 0.00184 0.00587 -0.00371
F3 -0.00051 0.00052 -0.00284
F4 0.00526 0.00339 0.00430
F5 -0.00699 0.00484 0.00508
F6 -0.00037 -0.00217 -0.00079
F7 0.00045 -0.00029 0.00254
F8 0.00017 -0.00148 0.00016
F9 -0.00417 0.00781 -0.00188
F10 0.00278 -0.00018 -0.00071
F11 0.00079 0.00116 -0.00094
F12 -0.00068 0.00180 -0.00014
F13 -0.01012 0.00139 -0.00579
F14 0.00406 -0.00451 -0.00149
F15 0.00013 0.00019 -0.00004
F16 0.00216 0.00640 0.00607
F17 -0.00154 0.00142 -0.00208
F18 -0.00331 -0.00205 0.00396
F19 -0.00285 0.00073 0.00572
F20 -0.00254 -0.00062 -0.00563
F21 -0.00051 0.00016 0.00199
F22 0.08517 -0.08951 0.00192
F23 0.00232 0.00090 -0.00244
F24 0.00038 0.00207 0.00009
F25 0.00111 -0.00151 0.00129
F26 0.00346 -0.00196 0.00576
F27 0.00122 -0.00081 0.00371
F28 -0.00192 -0.00224 -0.00298
F29 -0.00051 -0.00151 -0.00011
F30 -0.00050 0.00158 -0.00073
F31 -0.00532 -0.00162 0.00290
F32 -0.02639 -0.00679 -0.00959
V1 0.00054 -0.00136 -0.00071
V2 0.00452 0.00158 0.00231
V3 0.00112 -0.00020 -0.00231
Dy1 -0.00080 -0.00560 -0.00234
Dy2 0.00301 0.00055 0.00574
Dy3 -0.01896 0.02573 0.01277
Pb1 -0.03208 0.05591 -0.01615
Pb2 0.00027 0.00008 -0.00135

F22 moved by 0.00284 0.01473 -0.00001
F1 -0.00100 0.00062 -0.00213
F2 -0.00040 0.01504 -0.00695
F3 -0.00046 0.00050 -0.00270
F4 0.00629 0.01896 0.01664
F5 -0.00416 0.00422 0.00442
F6 -0.00031 -0.00175 -0.00052
F7 0.00065 -0.00051 0.00366
F8 0.00125 -0.00332 0.00028
F9 -0.00427 0.01071 -0.00199
F10 0.00370 0.00846 0.00975
F11 0.00069 0.00106 -0.00083
F12 -0.00106 0.00325 0.00008
F13 -0.00276 -0.00010 -0.00788
F14 0.01158 0.00915 -0.01712
F15 0.00094 0.00153 -0.00069
F16 0.00216 0.00641 0.00599
F17 -0.00301 0.00066 -0.00278
F18 -0.00067 -0.00147 -0.00108
F19 -0.00219 0.00148 0.00687
F20 -0.00225 -0.00060 -0.00676
F21 -0.00043 0.00011 0.00208
F22 0.07332 -0.18491 0.01629
F23 0.00265 0.00114 -0.00295
F24 0.00045 0.00175 0.00003
F25 0.00181 -0.00271 0.00149
F26 0.00335 -0.00183 0.00562
F27 -0.00066 -0.00426 0.00273
F28 -0.00200 -0.00220 -0.00257
F29 -0.00054 -0.00132 -0.00005
F30 -0.00112 0.00436 -0.00123
F31 -0.00521 -0.00152 0.00281
F32 -0.00465 -0.01243 -0.00052
V1 0.00047 -0.00209 -0.00001
V2 0.00035 0.00106 0.00801
V3 0.00107 0.00019 -0.00332
Dy1 -0.00484 -0.01186 -0.00531
Dy2 0.00023 0.00497 0.01201
Dy3 -0.01442 0.01877 0.00697
Pb1 -0.05460 0.11883 -0.03180
Pb2 0.00007 -0.00026 -0.00654

F22 moved by -0.00284 -0.01473 0.00001
F1 0.00017 -0.00001 -0.00013
F2 0.00076 -0.01610 0.00857
F3 -0.00076 0.00061 -0.00352
F4 -0.00583 -0.01764 -0.01606
F5 0.00407 -0.00393 -0.00468
F6 -0.00060 -0.00409 -0.00235
F7 -0.00027 0.00014 -0.00039
F8 -0.00094 0.00220 0.00051
F9 0.00368 -0.01330 0.00308
F10 -0.00449 -0.00724 -0.01273
F11 0.00111 0.00143 -0.00130
F12 0.00094 -0.00155 0.00075
F13 0.00327 0.00034 0.01035
F14 -0.01086 -0.01011 0.01343
F15 -0.00059 -0.00182 0.00093
F16 0.00215 0.00614 0.00604
F17 0.00207 -0.00050 0.00248
F18 -0.00193 0.00039 0.00258
F19 0.00345 -0.00027 -0.00773
F20 -0.00220 -0.00061 -0.00350
F21 -0.00078 0.00005 0.00148
F22 -0.07120 0.18003 -0.01364
F23 0.00160 0.00039 -0.00126
F24 0.00022 0.00271 0.00012
F25 -0.00066 0.00248 0.00154
F26 0.00358 -0.00221 0.00590
F27 0.00244 0.00597 -0.00289
F28 -0.00151 -0.00215 -0.00415
F29 -0.00047 -0.00196 -0.00036
F30 0.00093 -0.00411 -0.00012
F31 -0.00549 -0.00186 0.00297
F32 0.00237 0.01092 0.00002
V1 0.00085 0.00108 -0.00142
V2 0.00147 -0.00152 -0.01262
V3 0.00138 -0.00101 0.00096
Dy1 0.00424 0.01117 0.00350
Dy2 0.00038 -0.00573 -0.00737
Dy3 0.01705 -0.01926 -0.00677
Pb1 0.05084 -0.10895 0.02950
Pb2 -0.00039 -0.00004 0.00830

F22 moved by 0.00248 0.00320 0.01444
F1 0.00069 -0.00066 0.00100
F2 0.00164 0.00066 -0.00435
F3 0.00023 0.00039 -0.00099
F4 0.00123 0.01490 0.00532
F5 -0.00036 0.00148 -0.00206
F6 -0.00002 -0.00144 0.00041
F7 0.00107 -0.00051 0.00378
F8 0.00051 -0.00083 0.00076
F9 -0.00296 0.00580 -0.00273
F10 0.00090 0.00695 0.00302
F11 0.00035 0.00104 -0.00034
F12 0.00045 -0.00009 0.00055
F13 0.00186 -0.00306 -0.00213
F14 0.00012 -0.00429 -0.00419
F15 -0.00083 -0.00132 0.00043
F16 0.00224 0.00733 0.00726
F17 -0.00034 -0.00057 -0.00035
F18 -0.00772 -0.00311 0.00914
F19 0.00059 0.00112 0.00030
F20 -0.00221 -0.00089 -0.00277
F21 -0.00070 0.00032 0.00334
F22 0.00273 -0.01219 -0.06445
F23 0.00110 0.00033 -0.00044
F24 0.00009 0.00288 0.00101
F25 0.00072 -0.00033 0.00241
F26 0.00424 -0.00276 0.00708
F27 -0.00162 0.00193 0.01358
F28 -0.00246 -0.00247 -0.00182
F29 -0.00058 -0.00127 0.00056
F30 -0.00007 0.00056 0.00005
F31 -0.00601 -0.00193 0.00369
F32 0.00626 -0.00388 0.00081
V1 0.00065 -0.00058 -0.00745
V2 0.00491 0.00521 -0.00676
V3 0.00126 -0.00077 -0.00767
Dy1 -0.00293 -0.00246 -0.00190
Dy2 0.00156 0.00330 -0.00106
Dy3 -0.01910 0.01839 0.02845
Pb1 0.01504 -0.02388 0.02368
Pb2 -0.00250 -0.00320 -0.00514

F22 moved by -0.00248 -0.00320 -0.01444
F1 -0.00153 0.00128 -0.00325
F2 -0.00136 -0.00135 0.00580
F3 -0.00145 0.00072 -0.00522
F4 -0.00086 -0.01367 -0.00512
F5 0.00039 -0.00119 0.00169
F6 -0.00089 -0.00438 -0.00326
F7 -0.00070 0.00016 -0.00053
F8 -0.00019 -0.00028 0.00004
F9 0.00239 -0.00825 0.00382
F10 -0.00165 -0.00574 -0.00583
F11 0.00145 0.00146 -0.00180
F12 -0.00054 0.00173 0.00028
F13 -0.00129 0.00321 0.00453
F14 0.00026 0.00306 0.00097
F15 0.00113 0.00098 -0.00019
F16 0.00207 0.00522 0.00478
F17 -0.00055 0.00073 0.00010
F18 0.00486 0.00192 -0.00725
F19 0.00064 0.00009 -0.00101
F20 -0.00225 -0.00033 -0.00746
F21 -0.00051 -0.00017 0.00020
F22 -0.00468 0.01488 0.06329
F23 0.00314 0.00120 -0.00376
F24 0.00058 0.00159 -0.00086
F25 0.00043 0.00009 0.00062
F26 0.00270 -0.00128 0.00445
F27 0.00353 -0.00031 -0.01443
F28 -0.00105 -0.00188 -0.00492
F29 -0.00043 -0.00202 -0.00097
F30 -0.00012 -0.00030 -0.00138
F31 -0.00469 -0.00146 0.00209
F32 -0.00887 0.00247 -0.00144
V1 0.00068 -0.00045 0.00599
V2 -0.00298 -0.00549 0.00209
V3 0.00118 -0.00007 0.00531
Dy1 0.00235 0.00178 0.00023
Dy2 -0.00097 -0.00425 0.00565
Dy3 0.02087 -0.01812 -0.02737
Pb1 -0.01333 0.02547 -0.02271
Pb2 0.00225 0.00303 0.00685

F23 moved by 0.01500 -0.00001 -0.00001
F1 0.06548 -0.01441 0.02095
F2 0.00040 0.00040 -0.00158
F3 -0.00075 0.00083 -0.00261
F4 -0.00077 -0.00025 -0.00237
F5 0.00066 -0.00036 -0.00221
F6 0.01257 0.02422 0.01222
F7 -0.00091 0.00026 -0.00051
F8 0.00008 -0.00033 -0.00033
F9 -0.00005 -0.00186 -0.00034
F10 -0.00071 0.00039 -0.00306
F11 0.00155 0.00170 -0.00153
F12 0.00019 0.00047 -0.00041
F13 -0.00050 -0.00020 -0.00267
F14 0.00334 -0.00274 -0.00733
F15 0.00021 -0.00032 -0.00083
F16 0.00867 -0.00196 -0.00813
F17 -0.00259 -0.00036 -0.00148
F18 -0.00101 -0.00034 0.00007
F19 0.00080 0.00146 0.00036
F20 -0.00250 -0.00070 -0.00848
F21 -0.00091 0.00036 0.00499
F22 -0.00075 0.00134 -0.00137
F23 -0.19467 -0.04003 0.10093
F24 0.00013 0.00332 -0.00059
F25 -0.00597 0.00757 0.00148
F26 -0.00033 0.00431 -0.00067
F27 0.00411 0.00518 0.00008
F28 -0.00103 -0.00201 -0.00539
F29 0.00009 -0.00238 -0.00057
F30 0.01029 -0.01450 -0.00717
F31 0.02782 0.00614 0.00452
F32 -0.00200 0.00032 -0.00255
V1 0.08915 0.03099 -0.09956
V2 0.00102 -0.00025 0.00602
V3 0.00082 -0.00192 0.00094
Dy1 0.00019 0.00014 0.00576
Dy2 -0.00776 -0.00027 0.00134
Dy3 0.00122 -0.00038 0.00503
Pb1 -0.00049 0.00123 0.00695
Pb2 -0.00510 -0.00499 -0.00990

F23 moved by -0.01500 0.00001 0.00001
F1 -0.06524 0.01458 -0.02273
F2 -0.00010 -0.00111 0.00304
F3 -0.00047 0.00028 -0.00359
F4 0.00114 0.00111 0.00245
F5 -0.00064 0.00066 0.00184
F6 -0.01347 -0.02965 -0.01489
F7 0.00127 -0.00061 0.00375
F8 0.00024 -0.00081 0.00112
F9 -0.00052 -0.00060 0.00143
F10 -0.00001 0.00102 0.00036
F11 0.00025 0.00080 -0.00061
F12 -0.00027 0.00118 0.00123
F13 0.00102 0.00036 0.00510
F14 -0.00300 0.00155 0.00405
F15 0.00011 -0.00001 0.00106
F16 -0.00443 0.01429 0.01989
F17 0.00168 0.00054 0.00108
F18 -0.00167 -0.00079 0.00150
F19 0.00045 -0.00024 -0.00112
F20 -0.00196 -0.00051 -0.00179
F21 -0.00030 -0.00020 -0.00143
F22 -0.00037 0.00020 0.00093
F23 0.18941 0.03785 -0.09845
F24 0.00054 0.00116 0.00073
F25 0.00710 -0.00754 0.00141
F26 0.00694 -0.00838 0.01235
F27 -0.00235 -0.00354 -0.00043
F28 -0.00247 -0.00234 -0.00137
F29 -0.00110 -0.00091 0.00015
F30 -0.01049 0.01497 0.00600
F31 -0.03796 -0.00941 0.00130
F32 -0.00035 -0.00177 0.00196
V1 -0.07898 -0.02819 0.09012
V2 0.00086 -0.00008 -0.01065
V3 0.00160 0.00107 -0.00329
Dy1 -0.00075 -0.00082 -0.00741
Dy2 0.00779 -0.00098 0.00405
Dy3 -0.00005 0.00114 -0.00409
Pb1 0.00171 0.00111 -0.00663
Pb2 0.00487 0.00469 0.01161

F23 moved by 0.00284 0.01473 -0.00001
F1 0.00951 -0.01060 0.00715
F2 0.00031 0.00001 -0.00053
F3 -0.00057 0.00091 -0.00257
F4 -0.00039 0.00000 -0.00145
F5 0.00039 -0.00018 -0.00143
F6 0.02443 0.02859 0.01064
F7 -0.00043 0.00015 0.00043
F8 0.00009 -0.00037 -0.00005
F9 -0.00010 -0.00184 0.00005
F10 -0.00054 0.00135 -0.00150
F11 0.00152 0.00179 -0.00144
F12 0.00013 0.00054 -0.00009
F13 -0.00019 -0.00007 -0.00112
F14 0.00269 -0.00256 -0.00627
F15 0.00014 -0.00034 -0.00044
F16 -0.00479 -0.00198 0.01095
F17 -0.00186 -0.00104 -0.00142
F18 -0.00112 -0.00041 0.00034
F19 0.00115 0.00243 0.00004
F20 -0.00242 -0.00069 -0.00734
F21 -0.00071 0.00197 0.00395
F22 -0.00073 0.00127 -0.00094
F23 -0.07361 -0.09026 0.06214
F24 0.00003 0.00351 -0.00027
F25 -0.00708 0.02576 -0.00834
F26 0.01161 0.00588 -0.01310
F27 0.00244 0.00409 -0.00041
F28 -0.00127 -0.00196 -0.00447
F29 -0.00032 -0.00157 -0.00018
F30 -0.00269 -0.00136 0.00582
F31 0.00701 0.00819 0.00269
F32 -0.00170 0.00002 -0.00199
V1 0.03788 0.03754 -0.05229
V2 0.00106 -0.00013 0.00299
V3 0.00072 -0.00328 -0.00065
Dy1 0.00000 0.00005 0.00294
Dy2 -0.00013 0.00784 -0.00086
Dy3 0.00073 -0.00077 0.00283
Pb1 -0.00020 0.00143 0.00455
Pb2 -0.00092 -0.01384 -0.00834

F23 moved by -0.00284 -0.01473 0.00001
F1 -0.01080 0.01136 -0.00950
F2 -0.00002 -0.00074 0.00202
F3 -0.00065 0.00020 -0.00367
F4 0.00077 0.00087 0.00155
F5 -0.00038 0.00048 0.00108
F6 -0.02451 -0.03355 -0.01327
F7 0.00080 -0.00051 0.00283
F8 0.00023 -0.00076 0.00085
F9 -0.00047 -0.00061 0.00106
F10 -0.00015 0.00005 -0.00119
F11 0.00028 0.00070 -0.00070
F12 -0.00023 0.00112 0.00092
F13 0.00073 0.00024 0.00360
F14 -0.00234 0.00137 0.00301
F15 0.00019 0.00001 0.00068
F16 0.00901 0.01459 0.00117
F17 0.00095 0.00121 0.00109
F18 -0.00156 -0.00072 0.00124
F19 0.00003 -0.00125 -0.00073
F20 -0.00203 -0.00053 -0.00289
F21 -0.00044 -0.00181 -0.00043
F22 -0.00039 0.00026 0.00052
F23 0.07553 0.09197 -0.06541
F24 0.00063 0.00096 0.00042
F25 0.00846 -0.02683 0.01183
F26 -0.00456 -0.00979 0.02406
F27 -0.00061 -0.00239 0.00009
F28 -0.00223 -0.00238 -0.00227
F29 -0.00070 -0.00170 -0.00023
F30 0.00244 0.00158 -0.00710
F31 -0.01779 -0.01138 0.00313
F32 -0.00066 -0.00145 0.00139
V1 -0.03452 -0.03926 0.04936
V2 0.00082 -0.00021 -0.00772
V3 0.00174 0.00242 -0.00169
Dy1 -0.00057 -0.00075 -0.00467
Dy2 0.00061 -0.00883 0.00588
Dy3 0.00045 0.00151 -0.00198
Pb1 0.00141 0.00093 -0.00431
Pb2 0.00054 0.01371 0.01001

F23 moved by 0.00248 0.00320 0.01444
F1 0.00412 0.00250 -0.01784
F2 -0.00025 -0.00141 0.00380
F3 -0.00037 0.00061 -0.00297
F4 0.00144 0.00129 0.00314
F5 -0.00100 0.00085 0.00273
F6 0.00703 0.00007 -0.01340
F7 0.00184 -0.00065 0.00489
F8 0.00024 -0.00081 0.00135
F9 -0.00055 0.00002 0.00194
F10 0.00011 0.00091 0.00027
F11 0.00058 0.00106 -0.00062
F12 -0.00031 0.00119 0.00149
F13 0.00128 0.00047 0.00629
F14 -0.00155 0.00115 0.00319
F15 0.00010 -0.00002 0.00132
F16 -0.01540 0.01078 0.01973
F17 0.00310 -0.00015 0.00904
F18 -0.00172 -0.00083 0.00170
F19 0.00030 0.00031 -0.00048
F20 -0.00191 -0.00051 -0.00105
F21 0.00068 0.00052 -0.00183
F22 -0.00028 0.00005 0.00129
F23 0.05780 0.01999 -0.12152
F24 0.00032 0.00187 0.00123
F25 0.00353 -0.01051 0.00036
F26 -0.00708 -0.01776 0.01989
F27 -0.00284 -0.00502 -0.00020
F28 -0.00305 -0.00248 -0.00054
F29 -0.00117 0.00066 0.00122
F30 -0.01085 0.01311 0.00416
F31 -0.01888 -0.00826 0.00977
F32 -0.00098 -0.00219 0.00182
V1 -0.01216 -0.00180 0.06593
V2 0.00076 -0.00003 -0.01296
V3 0.00152 -0.00218 -0.00672
Dy1 -0.00092 -0.00088 -0.00980
Dy2 -0.00612 -0.00537 0.03083
Dy3 0.00006 0.00099 -0.00562
Pb1 0.00091 0.00168 -0.01023
Pb2 0.00166 0.00086 0.00841

F23 moved by -0.00248 -0.00320 -0.01444
F1 -0.00523 -0.00182 0.01530
F2 0.00053 0.00068 -0.00230
F3 -0.00084 0.00050 -0.00323
F4 -0.00106 -0.00042 -0.00302
F5 0.00100 -0.00054 -0.00305
F6 -0.00802 -0.00603 0.01032
F7 -0.00145 0.00028 -0.00161
F8 0.00008 -0.00031 -0.00055
F9 -0.00002 -0.00243 -0.00082
F10 -0.00082 0.00050 -0.00297
F11 0.00121 0.00143 -0.00151
F12 0.00021 0.00046 -0.00066
F13 -0.00074 -0.00030 -0.00379
F14 0.00195 -0.00234 -0.00646
F15 0.00022 -0.00031 -0.00107
F16 0.02030 0.00158 -0.00809
F17 -0.00390 0.00029 -0.00897
F18 -0.00096 -0.00031 -0.00012
F19 0.00095 0.00089 -0.00030
F20 -0.00255 -0.00071 -0.00915
F21 -0.00187 -0.00038 0.00533
F22 -0.00082 0.00146 -0.00171
F23 -0.05395 -0.01877 0.11624
F24 0.00035 0.00259 -0.00107
F25 -0.00235 0.01022 0.00255
F26 0.01424 0.01424 -0.00866
F27 0.00453 0.00653 -0.00015
F28 -0.00047 -0.00187 -0.00617
F29 0.00015 -0.00393 -0.00162
F30 0.01036 -0.01252 -0.00541
F31 0.00802 0.00483 -0.00429
F32 -0.00140 0.00072 -0.00241
V1 0.01467 0.00131 -0.06673
V2 0.00111 -0.00031 0.00817
V3 0.00092 0.00135 0.00429
Dy1 0.00035 0.00018 0.00800
Dy2 0.00582 0.00382 -0.02467
Dy3 0.00112 -0.00022 0.00649
Pb1 0.00027 0.00070 0.01034
Pb2 -0.00189 -0.00099 -0.00648

F24 moved by 0.01500 -0.00001 -0.00001
F1 -0.00038 0.00010 -0.00114
F2 0.00012 -0.00059 0.00059
F3 -0.00907 0.00647 -0.00058
F4 0.00016 0.00081 0.00006
F5 0.00013 0.00032 -0.00014
F6 -0.00041 -0.00284 -0.00143
F7 0.01057 -0.01451 0.01432
F8 0.00765 -0.00443 -0.00617
F9 -0.00027 -0.00132 0.00041
F10 -0.00051 0.00068 -0.00173
F11 0.01925 -0.01166 -0.01382
F12 0.00036 -0.00058 -0.00016
F13 0.00007 -0.00044 -0.00015
F14 0.00032 -0.00061 -0.00192
F15 -0.00005 -0.00188 0.00028
F16 0.00222 0.00480 0.00522
F17 -0.00055 0.00007 -0.00043
F18 -0.00055 0.00124 0.00469
F19 0.00075 0.00060 -0.00071
F20 0.00208 0.00283 -0.00289
F21 -0.00042 0.00024 0.00125
F22 -0.00061 0.00089 -0.00049
F23 0.00192 0.00050 -0.00202
F24 -0.09746 0.09542 0.05157
F25 0.00064 -0.00025 0.00122
F26 0.00367 -0.00159 0.00506
F27 0.00081 0.00076 -0.00048
F28 0.00022 0.02439 -0.00653
F29 0.00926 -0.01840 0.00123
F30 -0.00013 0.00029 -0.00082
F31 -0.00546 -0.00201 0.00303
F32 -0.00122 -0.00068 -0.00059
V1 0.00007 0.00322 -0.00203
V2 -0.00103 0.00681 -0.00156
V3 0.06151 -0.08936 -0.04984
Dy1 -0.00520 -0.00007 -0.00119
Dy2 0.00035 -0.00027 0.00319
Dy3 0.00085 0.00061 0.00182
Pb1 0.00066 0.00093 0.00085
Pb2 -0.00029 -0.00040 0.00203

F24 moved by -0.01500 0.00001 0.00001
F1 -0.00046 0.00052 -0.00112
F2 0.00017 -0.00014 0.00089
F3 0.00780 -0.00550 -0.00580
F4 0.00022 0.00006 0.00004
F5 -0.00011 -0.00001 -0.00021
F6 -0.00051 -0.00299 -0.00143
F7 -0.01023 0.01443 -0.01121
F8 -0.00709 0.00318 0.00670
F9 -0.00030 -0.00113 0.00069
F10 -0.00020 0.00073 -0.00098
F11 -0.01803 0.01472 0.01224
F12 -0.00043 0.00219 0.00098
F13 0.00046 0.00059 0.00258
F14 0.00007 -0.00060 -0.00139
F15 0.00036 0.00153 -0.00004
F16 0.00209 0.00775 0.00681
F17 -0.00035 0.00008 0.00015
F18 -0.00207 -0.00238 -0.00313
F19 0.00050 0.00062 -0.00005
F20 -0.00672 -0.00426 -0.00735
F21 -0.00079 -0.00009 0.00229
F22 -0.00051 0.00064 0.00005
F23 0.00233 0.00103 -0.00218
F24 0.09759 -0.09333 -0.05199
F25 0.00051 0.00000 0.00179
F26 0.00329 -0.00241 0.00641
F27 0.00098 0.00089 0.00014
F28 -0.00390 -0.02855 -0.00024
F29 -0.01054 0.01490 -0.00166
F30 -0.00006 -0.00002 -0.00052
F31 -0.00526 -0.00139 0.00276
F32 -0.00115 -0.00077 -0.00002
V1 0.00129 -0.00422 0.00058
V2 0.00278 -0.00707 -0.00318
V3 -0.05745 0.09053 0.04827
Dy1 0.00464 -0.00060 -0.00057
Dy2 0.00026 -0.00062 0.00148
Dy3 0.00033 0.00014 -0.00091
Pb1 0.00053 0.00143 -0.00062
Pb2 0.00000 0.00019 -0.00030

F24 moved by 0.00284 0.01473 -0.00001
F1 -0.00078 0.00121 -0.00182
F2 0.00033 0.00140 0.00011
F3 0.00190 0.00435 0.01586
F4 -0.00037 -0.00062 -0.00062
F5 0.00022 -0.00090 -0.00065
F6 -0.00065 -0.00369 -0.00175
F7 -0.01335 0.00628 -0.01322
F8 -0.00179 -0.00081 0.00169
F9 -0.00036 -0.00083 0.00081
F10 0.00004 0.00077 -0.00052
F11 -0.00998 -0.00780 0.00103
F12 -0.00329 0.00730 0.00025
F13 0.00165 0.00143 0.00557
F14 -0.00004 -0.00063 -0.00117
F15 0.00319 0.00557 0.00031
F16 0.00231 0.01080 0.00881
F17 -0.00027 0.00008 0.00042
F18 0.00585 0.00457 0.00710
F19 0.00031 0.00059 0.00040
F20 0.00391 0.00551 -0.00092
F21 -0.00098 -0.00037 0.00304
F22 -0.00041 0.00028 0.00048
F23 0.00313 0.00177 -0.00285
F24 0.07872 -0.31002 -0.10573
F25 0.00047 0.00029 0.00243
F26 0.00241 0.00662 -0.00683
F27 0.00112 0.00102 0.00055
F28 0.02257 0.04214 -0.02091
F29 0.00198 0.02764 -0.00363
F30 -0.00001 -0.00032 -0.00040
F31 -0.00570 -0.00124 0.00266
F32 -0.00113 -0.00089 0.00037
V1 0.00395 -0.01163 0.00415
V2 -0.00364 -0.01559 -0.01002
V3 -0.09305 0.22735 0.10877
Dy1 0.00115 -0.00306 0.01175
Dy2 0.00033 -0.00117 0.00072
Dy3 -0.00033 -0.00048 -0.00297
Pb1 0.00056 0.00211 -0.00118
Pb2 0.00006 0.00103 -0.00210

F24 moved by -0.00284 -0.01473 0.00001
F1 -0.00004 -0.00060 -0.00040
F2 -0.00004 -0.00214 0.00140
F3 -0.00302 -0.00342 -0.02182
F4 0.00077 0.00149 0.00077
F5 -0.00020 0.00121 0.00033
F6 -0.00025 -0.00210 -0.00109
F7 0.01364 -0.00676 0.01635
F8 0.00198 -0.00017 -0.00082
F9 -0.00022 -0.00162 0.00030
F10 -0.00074 0.00064 -0.00217
F11 0.01169 0.00996 -0.00324
F12 0.00320 -0.00565 0.00057
F13 -0.00113 -0.00126 -0.00313
F14 0.00042 -0.00059 -0.00213
F15 -0.00288 -0.00594 -0.00009
F16 0.00199 0.00176 0.00323
F17 -0.00064 0.00007 -0.00067
F18 -0.00852 -0.00562 -0.00557
F19 0.00092 0.00063 -0.00112
F20 -0.00864 -0.00688 -0.00947
F21 -0.00023 0.00052 0.00051
F22 -0.00070 0.00125 -0.00090
F23 0.00109 -0.00026 -0.00132
F24 -0.06949 0.29809 0.09805
F25 0.00068 -0.00053 0.00060
F26 0.00447 -0.01070 0.01856
F27 0.00068 0.00063 -0.00087
F28 -0.02516 -0.04488 0.01367
F29 -0.00281 -0.03040 0.00309
F30 -0.00018 0.00058 -0.00093
F31 -0.00498 -0.00213 0.00310
F32 -0.00125 -0.00056 -0.00097
V1 -0.00262 0.01054 -0.00564
V2 0.00545 0.01497 0.00535
V3 0.08641 -0.21312 -0.10283
Dy1 -0.00170 0.00255 -0.01354
Dy2 0.00027 0.00028 0.00388
Dy3 0.00151 0.00123 0.00382
Pb1 0.00063 0.00025 0.00132
Pb2 -0.00035 -0.00125 0.00377

F24 moved by 0.00248 0.00320 0.01444
F1 0.00014 0.00007 0.00017
F2 0.00001 -0.00019 0.00199
F3 -0.00149 0.02432 0.02259
F4 0.00059 0.00034 0.00133
F5 -0.00029 -0.00007 0.00088
F6 -0.00026 -0.00244 -0.00033
F7 0.00714 -0.01376 -0.00164
F8 -0.00617 0.00202 0.00473
F9 -0.00029 -0.00119 0.00138
F10 0.00034 0.00081 0.00035
F11 -0.01146 0.00314 -0.00135
F12 -0.00183 0.00438 0.00038
F13 0.00168 0.00118 0.00555
F14 -0.00041 -0.00049 -0.00013
F15 0.00207 0.00260 0.00015
F16 0.00231 0.00833 0.00715
F17 0.00010 0.00013 0.00151
F18 0.00894 0.00911 0.01330
F19 -0.00005 0.00072 0.00130
F20 -0.00009 0.00219 -0.00619
F21 -0.00089 -0.00019 0.00316
F22 -0.00055 0.00064 0.00084
F23 0.00169 0.00074 -0.00096
F24 0.05567 -0.16391 -0.12729
F25 0.00050 0.00007 0.00276
F26 0.00138 -0.00683 0.01096
F27 0.00115 0.00089 0.00118
F28 0.00278 -0.00037 -0.01813
F29 0.00072 0.02069 0.00609
F30 0.00003 -0.00014 0.00016
F31 -0.00541 -0.00130 0.00274
F32 -0.00098 -0.00081 0.00105
V1 0.00070 -0.00354 -0.00242
V2 -0.00297 -0.01171 -0.00231
V3 -0.05456 0.12421 0.08485
Dy1 -0.00039 -0.00045 0.00140
Dy2 0.00006 -0.00072 -0.00252
Dy3 -0.00021 -0.00010 -0.00531
Pb1 0.00063 0.00151 -0.00487
Pb2 -0.00031 0.00018 -0.00452

F24 moved by -0.00248 -0.00320 -0.01444
F1 -0.00099 0.00056 -0.00245
F2 0.00027 -0.00054 -0.00051
F3 0.00033 -0.02217 -0.02757
F4 -0.00020 0.00053 -0.00122
F5 0.00030 0.00039 -0.00122
F6 -0.00066 -0.00341 -0.00255
F7 -0.00682 0.01351 0.00497
F8 0.00666 -0.00316 -0.00402
F9 -0.00028 -0.00126 -0.00028
F10 -0.00105 0.00060 -0.00307
F11 0.01317 -0.00074 -0.00090
F12 0.00178 -0.00280 0.00045
F13 -0.00118 -0.00103 -0.00316
F14 0.00080 -0.00072 -0.00320
F15 -0.00180 -0.00299 0.00010
F16 0.00200 0.00423 0.00488
F17 -0.00101 0.00002 -0.00179
F18 -0.01209 -0.01075 -0.01251
F19 0.00129 0.00049 -0.00205
F20 -0.00436 -0.00342 -0.00395
F21 -0.00031 0.00035 0.00038
F22 -0.00057 0.00090 -0.00128
F23 0.00257 0.00080 -0.00326
F24 -0.05177 0.16362 0.12782
F25 0.00066 -0.00031 0.00026
F26 0.00545 0.00267 0.00065
F27 0.00064 0.00076 -0.00152
F28 -0.00646 -0.00440 0.01147
F29 -0.00163 -0.02393 -0.00616
F30 -0.00022 0.00041 -0.00151
F31 -0.00529 -0.00208 0.00303
F32 -0.00139 -0.00064 -0.00167
V1 0.00065 0.00244 0.00108
V2 0.00491 0.01148 -0.00259
V3 0.05427 -0.12024 -0.08826
Dy1 -0.00020 -0.00021 -0.00323
Dy2 0.00055 -0.00019 0.00720
Dy3 0.00140 0.00086 0.00625
Pb1 0.00056 0.00085 0.00511
Pb2 0.00002 -0.00038 0.00626

F25 moved by 0.01500 -0.00001 -0.00001
F1 0.00510 0.00127 0.00107
F2 0.00026 -0.00079 0.00140
F3 -0.00072 0.00081 -0.00309
F4 -0.00002 0.00018 -0.00063
F5 0.00001 -0.00006 -0.00063
F6 -0.00195 -0.00779 -0.00432
F7 0.00004 -0.00007 0.00122
F8 0.00013 -0.00049 0.00034
F9 0.00005 -0.00280 0.00054
F10 0.00173 -0.00012 0.00076
F11 0.00155 0.00153 -0.00155
F12 -0.00005 0.00082 0.00039
F13 0.00042 0.00026 0.00145
F14 0.00393 -0.00124 -0.00864
F15 0.00019 -0.00015 0.00011
F16 0.00193 0.00639 0.00657
F17 -0.00334 0.00031 -0.00099
F18 -0.00128 -0.00052 0.00074
F19 -0.00613 0.00714 -0.00115
F20 -0.00223 -0.00060 -0.00519
F21 0.01602 -0.00546 -0.00575
F22 -0.00110 0.00212 -0.00027
F23 -0.00438 -0.00596 0.00358
F24 0.00040 0.00211 0.00001
F25 -0.09474 0.09530 0.00801
F26 0.00372 -0.00283 0.00626
F27 0.01956 0.00794 0.00232
F28 -0.00159 -0.00206 -0.00364
F29 -0.00055 -0.00127 -0.00013
F30 0.00200 -0.01256 0.00207
F31 -0.00618 -0.00251 0.00289
F32 -0.00197 0.00076 -0.00266
V1 0.00507 0.00555 -0.00287
V2 0.00088 -0.00034 -0.00216
V3 0.00039 -0.00133 -0.00016
Dy1 -0.00012 0.00018 -0.00022
Dy2 0.02447 -0.02902 -0.01238
Dy3 -0.00134 -0.00149 -0.00238
Pb1 -0.00037 0.00091 0.00267
Pb2 0.04023 -0.05402 0.01641

F25 moved by -0.01500 0.00001 0.00001
F1 -0.00595 -0.00052 -0.00342
F2 0.00003 0.00008 0.00007
F3 -0.00049 0.00031 -0.00310
F4 0.00040 0.00069 0.00074
F5 0.00001 0.00036 0.00028
F6 0.00101 0.00200 0.00148
F7 0.00033 -0.00029 0.00204
F8 0.00018 -0.00063 0.00046
F9 -0.00062 0.00037 0.00055
F10 -0.00244 0.00150 -0.00343
F11 0.00025 0.00097 -0.00059
F12 -0.00005 0.00084 0.00044
F13 0.00012 -0.00009 0.00100
F14 -0.00361 0.00004 0.00545
F15 0.00014 -0.00018 0.00012
F16 0.00237 0.00615 0.00546
F17 0.00247 -0.00018 0.00070
F18 -0.00140 -0.00062 0.00083
F19 0.00747 -0.00583 0.00031
F20 -0.00223 -0.00061 -0.00505
F21 -0.01697 0.00539 0.00904
F22 -0.00002 -0.00060 -0.00015
F23 0.00869 0.00736 -0.00773
F24 0.00027 0.00235 0.00015
F25 0.09527 -0.09427 -0.00680
F26 0.00321 -0.00120 0.00527
F27 -0.01773 -0.00632 -0.00233
F28 -0.00192 -0.00229 -0.00309
F29 -0.00046 -0.00202 -0.00028
F30 -0.00225 0.01306 -0.00343
F31 -0.00453 -0.00087 0.00290
F32 -0.00037 -0.00224 0.00199
V1 -0.00365 -0.00659 0.00142
V2 0.00099 0.00000 -0.00254
V3 0.00204 0.00049 -0.00222
Dy1 -0.00045 -0.00088 -0.00150
Dy2 -0.02478 0.02994 0.01799
Dy3 0.00246 0.00228 0.00331
Pb1 0.00163 0.00146 -0.00246
Pb2 -0.03939 0.05067 -0.01386

F25 moved by 0.00284 0.01473 -0.00001
F1 -0.00217 0.00536 -0.00780
F2 0.00021 0.00069 -0.00072
F3 -0.00012 0.00020 -0.00138
F4 0.00041 0.00081 0.00086
F5 -0.00001 0.00053 0.00058
F6 0.00138 0.01125 0.00698
F7 0.00037 -0.00033 0.00218
F8 0.00020 -0.00068 0.00042
F9 -0.00113 0.00297 -0.00012
F10 -0.00379 0.00089 -0.00435
F11 0.00041 0.00103 -0.00058
F12 -0.00002 0.00080 0.00036
F13 -0.00024 -0.00030 0.00014
F14 -0.00327 0.00081 0.00715
F15 0.00013 -0.00021 0.00002
F16 0.00239 0.00686 0.00518
F17 0.00326 0.00590 0.00779
F18 -0.00142 -0.00064 0.00078
F19 0.01546 0.01672 -0.02365
F20 -0.00227 -0.00063 -0.00543
F21 -0.00895 0.00049 0.00723
F22 0.00071 -0.00184 -0.00005
F23 0.00830 0.02475 -0.01864
F24 0.00022 0.00265 0.00019
F25 0.07472 -0.16705 0.02114
F26 0.00299 0.00048 0.00414
F27 -0.00183 -0.01026 0.00009
F28 -0.00199 -0.00237 -0.00308
F29 -0.00033 -0.00252 -0.00039
F30 -0.00110 0.01408 -0.00249
F31 -0.00380 0.00056 0.00230
F32 -0.00211 -0.00485 0.00326
V1 -0.00690 -0.02022 0.00592
V2 0.00106 0.00017 -0.00158
V3 0.00141 0.00094 -0.00364
Dy1 -0.00048 -0.00126 -0.00129
Dy2 -0.02636 0.03250 0.01659
Dy3 0.00011 0.00616 0.01069
Pb1 0.00122 0.00082 -0.00723
Pb2 -0.04662 0.07484 -0.02156

F25 moved by -0.00284 -0.01473 0.00001
F1 0.00139 -0.00472 0.00549
F2 0.00008 -0.00141 0.00220
F3 -0.00108 0.00092 -0.00479
F4 -0.00003 0.00006 -0.00075
F5 0.00003 -0.00024 -0.00093
F6 -0.00231 -0.01722 -0.00990
F7 0.00001 -0.00003 0.00109
F8 0.00012 -0.00044 0.00037
F9 0.00056 -0.00540 0.00124
F10 0.00310 0.00052 0.00166
F11 0.00139 0.00146 -0.00155
F12 -0.00007 0.00086 0.00047
F13 0.00078 0.00046 0.00232
F14 0.00363 -0.00200 -0.01032
F15 0.00020 -0.00012 0.00022
F16 0.00192 0.00564 0.00683
F17 -0.00411 -0.00564 -0.00791
F18 -0.00125 -0.00049 0.00079
F19 -0.01465 -0.01597 0.02358
F20 -0.00219 -0.00059 -0.00482
F21 0.00787 -0.00017 -0.00383
F22 -0.00183 0.00337 -0.00039
F23 -0.00408 -0.02246 0.01392
F24 0.00044 0.00183 -0.00003
F25 -0.07541 0.16927 -0.02109
F26 0.00394 -0.00449 0.00734
F27 0.00356 0.01187 -0.00050
F28 -0.00152 -0.00198 -0.00365
F29 -0.00068 -0.00077 -0.00002
F30 0.00086 -0.01369 0.00115
F31 -0.00688 -0.00392 0.00347
F32 -0.00027 0.00333 -0.00398
V1 0.00813 0.01926 -0.00726
V2 0.00081 -0.00051 -0.00312
V3 0.00101 -0.00177 0.00121
Dy1 -0.00009 0.00057 -0.00044
Dy2 0.02502 -0.03151 -0.01085
Dy3 0.00109 -0.00552 -0.00980
Pb1 0.00001 0.00164 0.00742
Pb2 0.05054 -0.07988 0.02514

F25 moved by 0.00248 0.00320 0.01444
F1 -0.00332 0.00110 -0.00639
F2 -0.00015 -0.00112 0.00263
F3 0.00137 0.00060 0.00280
F4 0.00102 0.00109 0.00197
F5 -0.00073 0.00105 0.00202
F6 -0.00080 0.00097 -0.00144
F7 0.00170 -0.00071 0.00466
F8 0.00010 -0.00049 0.00100
F9 -0.00028 -0.00069 0.00121
F10 -0.00009 0.00025 -0.00212
F11 0.00079 0.00122 -0.00046
F12 -0.00009 0.00080 0.00105
F13 0.00083 0.00014 0.00449
F14 -0.00002 -0.00008 -0.00029
F15 0.00007 -0.00024 0.00081
F16 0.00201 0.00582 0.00556
F17 0.00067 0.00417 0.00227
F18 -0.00147 -0.00065 0.00133
F19 -0.00034 -0.00685 -0.00218
F20 -0.00206 -0.00056 -0.00314
F21 -0.00472 0.00402 -0.00048
F22 -0.00014 0.00030 0.00069
F23 0.00268 -0.00486 -0.00380
F24 0.00005 0.00325 0.00118
F25 0.01277 -0.00621 -0.05315
F26 0.00339 -0.00182 0.00589
F27 0.00393 -0.00223 -0.00026
F28 -0.00307 -0.00276 -0.00106
F29 -0.00038 -0.00196 0.00053
F30 -0.00096 0.00768 -0.00350
F31 -0.00555 -0.00161 0.00283
F32 -0.00209 0.00093 0.01042
V1 0.00297 -0.00170 0.00059
V2 0.00083 -0.00012 -0.00835
V3 -0.00033 -0.00011 -0.01085
Dy1 -0.00074 -0.00044 -0.00686
Dy2 -0.02580 0.02766 0.03301
Dy3 0.00170 0.00339 -0.00283
Pb1 -0.00128 -0.00155 -0.00618
Pb2 0.01757 -0.02761 0.02640

F25 moved by -0.00248 -0.00320 -0.01444
F1 0.00246 -0.00051 0.00414
F2 0.00044 0.00041 -0.00116
F3 -0.00261 0.00049 -0.00914
F4 -0.00065 -0.00022 -0.00188
F5 0.00074 -0.00074 -0.00236
F6 -0.00011 -0.00684 -0.00141
F7 -0.00134 0.00035 -0.00142
F8 0.00021 -0.00064 -0.00021
F9 -0.00029 -0.00173 -0.00011
F10 -0.00063 0.00115 -0.00060
F11 0.00099 0.00126 -0.00167
F12 -0.00001 0.00085 -0.00023
F13 -0.00030 0.00002 -0.00204
F14 0.00043 -0.00113 -0.00306
F15 0.00026 -0.00009 -0.00057
F16 0.00230 0.00675 0.00649
F17 -0.00156 -0.00390 -0.00249
F18 -0.00121 -0.00049 0.00024
F19 0.00158 0.00805 0.00129
F20 -0.00239 -0.00066 -0.00710
F21 0.00353 -0.00387 0.00409
F22 -0.00096 0.00122 -0.00112
F23 0.00156 0.00635 -0.00032
F24 0.00063 0.00121 -0.00103
F25 -0.01042 0.00467 0.05668
F26 0.00355 -0.00222 0.00564
F27 -0.00200 0.00386 -0.00006
F28 -0.00043 -0.00159 -0.00569
F29 -0.00063 -0.00131 -0.00094
F30 0.00077 -0.00738 0.00218
F31 -0.00515 -0.00178 0.00296
F32 -0.00034 -0.00232 -0.01066
V1 -0.00162 0.00068 -0.00211
V2 0.00105 -0.00021 0.00366
V3 0.00281 -0.00072 0.00854
Dy1 0.00018 -0.00026 0.00517
Dy2 0.02558 -0.02776 -0.02847
Dy3 -0.00051 -0.00259 0.00380
Pb1 0.00242 0.00387 0.00640
Pb2 -0.01832 0.02784 -0.02543

F26 moved by 0.01500 -0.00001 -0.00001
F1 0.01496 -0.00778 0.01526
F2 -0.00006 -0.00086 0.00235
F3 -0.00144 -0.00004 -0.00413
F4 0.00076 0.00078 0.00143
F5 -0.00046 0.00040 0.00114
F6 0.00068 0.00427 0.01259
F7 0.00068 -0.00060 0.00259
F8 0.00042 -0.00111 0.00090
F9 -0.00032 -0.00110 0.00129
F10 0.00013 0.00082 -0.00022
F11 0.00108 -0.00112 -0.00021
F12 -0.00044 0.00153 0.00100
F13 0.00111 0.00042 0.00454
F14 -0.00035 -0.00050 -0.00023
F15 0.00062 0.00048 0.00060
F16 -0.00009 -0.00806 0.00305
F17 0.00024 0.00031 0.00161
F18 -0.00167 -0.00080 0.00138
F19 0.00003 0.00099 0.00094
F20 0.00112 0.00000 0.00289
F21 0.00021 -0.00023 0.00069
F22 -0.00054 0.00064 0.00060
F23 -0.00148 0.00972 -0.01454
F24 0.00051 0.00113 -0.00183
F25 0.00083 -0.00065 0.00150
F26 -0.19810 0.13904 -0.14769
F27 0.00081 -0.00004 0.00088
F28 -0.00261 -0.00292 -0.00284
F29 -0.00003 -0.00308 -0.00070
F30 0.00055 0.00142 0.00001
F31 0.03725 -0.00591 0.00757
F32 -0.00101 -0.00103 0.00091
V1 0.15107 -0.13185 0.13468
V2 -0.00033 -0.00073 -0.00997
V3 0.00202 0.00832 -0.00153
Dy1 -0.00049 -0.00077 -0.00416
Dy2 -0.00473 -0.00015 -0.00273
Dy3 0.00019 0.00036 -0.00392
Pb1 0.00074 0.00128 -0.00451
Pb2 -0.00184 -0.00252 -0.00118

F26 moved by -0.01500 0.00001 0.00001
F1 -0.01553 0.00835 -0.01741
F2 0.00035 0.00014 -0.00086
F3 0.00023 0.00113 -0.00206
F4 -0.00037 0.00009 -0.00133
F5 0.00048 -0.00009 -0.00148
F6 -0.00177 -0.01004 -0.01542
F7 -0.00031 0.00024 0.00066
F8 -0.00011 -0.00001 -0.00010
F9 -0.00025 -0.00134 -0.00018
F10 -0.00083 0.00059 -0.00248
F11 0.00073 0.00367 -0.00195
F12 0.00035 0.00011 -0.00017
F13 -0.00058 -0.00026 -0.00209
F14 0.00073 -0.00072 -0.00308
F15 -0.00031 -0.00083 -0.00035
F16 0.00420 0.02054 0.00886
F17 -0.00115 -0.00016 -0.00187
F18 -0.00100 -0.00033 0.00020
F19 0.00121 0.00023 -0.00169
F20 -0.00563 -0.00123 -0.01329
F21 -0.00143 0.00039 0.00288
F22 -0.00057 0.00088 -0.00104
F23 0.00579 -0.00813 0.01029
F24 0.00014 0.00330 0.00199
F25 0.00032 0.00041 0.00152
F26 0.20130 -0.13554 0.15128
F27 0.00098 0.00168 -0.00121
F28 -0.00089 -0.00142 -0.00391
F29 -0.00098 -0.00023 0.00028
F30 -0.00076 -0.00114 -0.00135
F31 -0.04724 0.00216 -0.00133
F32 -0.00137 -0.00042 -0.00151
V1 -0.14654 0.12362 -0.12843
V2 0.00223 0.00040 0.00528
V3 0.00034 -0.00909 -0.00085
Dy1 -0.00008 0.00008 0.00244
Dy2 0.00531 -0.00074 0.00737
Dy3 0.00099 0.00039 0.00481
Pb1 0.00046 0.00109 0.00473
Pb2 0.00157 0.00232 0.00290

F26 moved by 0.00284 0.01473 -0.00001
F1 -0.00685 0.01021 -0.01256
F2 0.00031 0.00005 -0.00047
F3 0.00012 0.00526 -0.00393
F4 -0.00028 0.00012 -0.00113
F5 0.00039 -0.00010 -0.00127
F6 0.00627 -0.00658 0.01312
F7 -0.00065 0.00056 0.00027
F8 0.00015 -0.00049 -0.00002
F9 -0.00023 -0.00150 0.00000
F10 -0.00056 0.00074 -0.00201
F11 0.00063 0.00377 -0.00209
F12 0.00017 0.00047 0.00000
F13 -0.00021 -0.00015 -0.00090
F14 0.00072 -0.00088 -0.00306
F15 -0.00009 -0.00051 -0.00024
F16 -0.01306 0.03181 0.00288
F17 -0.00122 -0.00028 -0.00213
F18 -0.00124 -0.00050 0.00040
F19 0.00070 0.00087 -0.00060
F20 -0.00166 -0.00112 -0.00555
F21 -0.00106 0.00094 0.00284
F22 -0.00061 0.00094 -0.00086
F23 0.00761 0.00905 -0.02308
F24 0.00080 0.01067 -0.00724
F25 -0.00018 0.00243 0.00126
F26 0.09846 -0.15979 0.12230
F27 0.00119 0.00225 -0.00109
F28 -0.00055 -0.00097 -0.00409
F29 -0.00139 0.00172 0.00066
F30 0.00082 -0.00232 -0.00085
F31 -0.00519 -0.01300 0.00796
F32 -0.00130 -0.00032 -0.00130
V1 -0.08794 0.12084 -0.09838
V2 0.00146 0.00060 0.00248
V3 0.00238 -0.01190 -0.00036
Dy1 0.00001 -0.00031 0.00210
Dy2 0.00174 -0.00119 0.01034
Dy3 0.00087 0.00005 0.00329
Pb1 0.00050 0.00117 0.00410
Pb2 -0.00099 -0.00253 -0.00077

F26 moved by -0.00284 -0.01473 0.00001
F1 0.00583 -0.00966 0.01010
F2 -0.00002 -0.00076 0.00194
F3 -0.00130 -0.00388 -0.00237
F4 0.00066 0.00075 0.00121
F5 -0.00037 0.00040 0.00092
F6 -0.00722 0.00061 -0.01597
F7 0.00099 -0.00090 0.00294
F8 0.00018 -0.00064 0.00082
F9 -0.00034 -0.00094 0.00110
F10 -0.00015 0.00066 -0.00071
F11 0.00115 -0.00120 -0.00009
F12 -0.00026 0.00119 0.00083
F13 0.00074 0.00031 0.00335
F14 -0.00032 -0.00033 -0.00027
F15 0.00041 0.00018 0.00048
F16 0.01802 -0.02021 0.00923
F17 0.00030 0.00043 0.00184
F18 -0.00144 -0.00064 0.00117
F19 0.00054 0.00035 -0.00015
F20 -0.00279 -0.00008 -0.00468
F21 -0.00016 -0.00079 0.00074
F22 -0.00050 0.00059 0.00042
F23 -0.00349 -0.00760 0.01934
F24 -0.00009 -0.00608 0.00712
F25 0.00132 -0.00265 0.00176
F26 -0.09579 0.15641 -0.11430
F27 0.00060 -0.00059 0.00076
F28 -0.00293 -0.00336 -0.00270
F29 0.00036 -0.00493 -0.00107
F30 -0.00101 0.00257 -0.00050
F31 -0.00567 0.00969 -0.00229
F32 -0.00108 -0.00113 0.00068
V1 0.09328 -0.12182 0.10050
V2 0.00041 -0.00092 -0.00718
V3 0.00009 0.01095 -0.00190
Dy1 -0.00057 -0.00039 -0.00375
Dy2 -0.00108 0.00028 -0.00563
Dy3 0.00031 0.00069 -0.00237
Pb1 0.00069 0.00119 -0.00383
Pb2 0.00072 0.00236 0.00249

F26 moved by 0.00248 0.00320 0.01444
F1 0.00492 -0.00194 0.01105
F2 -0.00018 -0.00125 0.00347
F3 -0.00161 0.00045 -0.00548
F4 0.00113 0.00101 0.00232
F5 -0.00077 0.00057 0.00197
F6 0.01646 0.00963 0.03061
F7 0.00111 -0.00076 0.00310
F8 0.00048 -0.00135 0.00121
F9 -0.00032 -0.00114 0.00178
F10 0.00058 0.00100 0.00071
F11 0.00123 -0.00007 -0.00093
F12 -0.00058 0.00179 0.00137
F13 0.00155 0.00058 0.00643
F14 -0.00062 -0.00044 0.00057
F15 0.00057 0.00063 0.00108
F16 -0.00487 0.00881 -0.00813
F17 0.00037 0.00009 0.00264
F18 -0.00187 -0.00096 0.00170
F19 -0.00072 0.00131 0.00221
F20 0.00364 0.00012 0.00682
F21 0.00057 0.00063 0.00014
F22 -0.00057 0.00066 0.00109
F23 -0.00349 -0.01348 0.01096
F24 -0.00017 -0.00828 0.00620
F25 0.00093 -0.00130 0.00186
F26 -0.14717 0.12767 -0.19060
F27 0.00080 0.00011 0.00113
F28 -0.00281 -0.00307 -0.00240
F29 -0.00005 -0.00302 -0.00075
F30 0.00109 0.00086 0.00071
F31 0.00712 -0.00078 -0.00597
F32 -0.00096 -0.00100 0.00146
V1 0.12841 -0.12127 0.15381
V2 -0.00038 -0.00055 -0.01405
V3 0.00064 0.00899 0.00147
Dy1 -0.00061 -0.00111 -0.00674
Dy2 -0.00095 0.00149 -0.00482
Dy3 -0.00002 0.00005 -0.00692
Pb1 0.00079 0.00141 -0.00715
Pb2 -0.00366 -0.00601 -0.00392

F26 moved by -0.00248 -0.00320 -0.01444
F1 -0.00587 0.00270 -0.01332
F2 0.00047 0.00053 -0.00200
F3 0.00043 0.00064 -0.00067
F4 -0.00075 -0.00014 -0.00223
F5 0.00080 -0.00027 -0.00233
F6 -0.01672 -0.01498 -0.03220
F7 -0.00074 0.00040 0.00017
F8 -0.00018 0.00025 -0.00041
F9 -0.00025 -0.00130 -0.00068
F10 -0.00128 0.00041 -0.00344
F11 0.00055 0.00255 -0.00118
F12 0.00050 -0.00015 -0.00055
F13 -0.00104 -0.00042 -0.00403
F14 0.00101 -0.00078 -0.00390
F15 -0.00027 -0.00098 -0.00084
F16 0.00907 0.00384 0.02013
F17 -0.00129 0.00006 -0.00293
F18 -0.00080 -0.00016 -0.00014
F19 0.00195 -0.00008 -0.00296
F20 -0.00844 -0.00136 -0.01752
F21 -0.00175 -0.00047 0.00338
F22 -0.00055 0.00088 -0.00153
F23 0.00755 0.01469 -0.01498
F24 0.00090 0.01300 -0.00619
F25 0.00023 0.00106 0.00115
F26 0.14827 -0.12507 0.19880
F27 0.00099 0.00155 -0.00148
F28 -0.00069 -0.00128 -0.00433
F29 -0.00097 -0.00028 0.00034
F30 -0.00125 -0.00060 -0.00206
F31 -0.01781 -0.00251 0.01157
F32 -0.00142 -0.00044 -0.00208
V1 -0.12127 0.11301 -0.15259
V2 0.00230 0.00021 0.00947
V3 0.00179 -0.00980 -0.00400
Dy1 0.00004 0.00044 0.00504
Dy2 0.00160 -0.00239 0.00956
Dy3 0.00121 0.00069 0.00786
Pb1 0.00040 0.00095 0.00743
Pb2 0.00330 0.00571 0.00567

F27 moved by 0.01500 -0.00001 -0.00001
F1 -0.00282 -0.00011 -0.00220
F2 -0.00135 -0.00098 0.00096
F3 -0.00033 0.00045 -0.00231
F4 0.00037 0.00062 0.00056
F5 -0.00023 0.00065 0.00064
F6 0.00067 -0.00105 -0.00029
F7 0.00050 -0.00031 0.00231
F8 0.00014 -0.00056 0.00055
F9 0.00047 -0.00137 0.00036
F10 0.00043 0.01898 -0.01256
F11 0.00055 0.00111 -0.00070
F12 -0.00003 0.00079 0.00054
F13 0.00071 0.00031 0.00239
F14 -0.00189 0.00314 0.00179
F15 0.00010 -0.00022 0.00023
F16 0.00229 0.00616 0.00579
F17 0.00488 -0.00174 0.00054
F18 -0.00130 -0.00057 0.00090
F19 0.01321 -0.00924 -0.00347
F20 -0.00220 -0.00060 -0.00470
F21 -0.00309 0.00164 0.00578
F22 -0.00088 -0.00077 -0.00255
F23 0.00537 0.00170 -0.00671
F24 0.00025 0.00247 0.00030
F25 0.01914 -0.00642 0.00265
F26 0.00338 -0.00170 0.00560
F27 -0.08325 -0.04942 0.01029
F28 -0.00206 -0.00233 -0.00285
F29 -0.00048 -0.00182 -0.00009
F30 -0.00424 0.01198 -0.00122
F31 -0.00486 -0.00138 0.00283
F32 0.01777 0.00342 0.00731
V1 -0.00141 -0.00267 0.00029
V2 0.00084 -0.00008 -0.00379
V3 0.00145 -0.00003 -0.00332
Dy1 -0.00037 -0.00064 -0.00210
Dy2 0.02938 0.02918 -0.00379
Dy3 0.01056 0.00631 0.00005
Pb1 -0.00090 0.00226 0.00139
Pb2 -0.00078 -0.00707 -0.00144

F27 moved by -0.01500 0.00001 0.00001
F1 0.00199 0.00069 -0.00002
F2 0.00164 0.00027 0.00053
F3 -0.00089 0.00066 -0.00392
F4 0.00000 0.00025 -0.00048
F5 0.00025 -0.00034 -0.00097
F6 -0.00158 -0.00476 -0.00255
F7 -0.00014 -0.00004 0.00093
F8 0.00017 -0.00057 0.00024
F9 -0.00104 -0.00104 0.00075
F10 -0.00091 -0.01774 0.01006
F11 0.00125 0.00139 -0.00144
F12 -0.00007 0.00087 0.00028
F13 -0.00018 -0.00016 0.00004
F14 0.00222 -0.00443 -0.00511
F15 0.00022 -0.00011 0.00000
F16 0.00202 0.00639 0.00624
F17 -0.00578 0.00196 -0.00082
F18 -0.00137 -0.00056 0.00067
F19 -0.01192 0.01020 0.00276
F20 -0.00226 -0.00061 -0.00555
F21 0.00201 -0.00140 -0.00219
F22 -0.00016 0.00225 0.00202
F23 -0.00108 -0.00015 0.00246
F24 0.00042 0.00199 -0.00015
F25 -0.01814 0.00622 0.00009
F26 0.00356 -0.00234 0.00591
F27 0.08384 0.05015 -0.00986
F28 -0.00145 -0.00202 -0.00389
F29 -0.00054 -0.00146 -0.00033
F30 0.00399 -0.01155 -0.00012
F31 -0.00583 -0.00201 0.00295
F32 -0.01984 -0.00469 -0.00752
V1 0.00268 0.00165 -0.00173
V2 0.00103 -0.00026 -0.00088
V3 0.00100 -0.00080 0.00099
Dy1 -0.00019 -0.00006 0.00040
Dy2 -0.02744 -0.02808 0.00759
Dy3 -0.00915 -0.00585 0.00118
Pb1 0.00193 0.00012 -0.00117
Pb2 -0.00024 0.00607 0.00264

F27 moved by 0.00284 0.01473 -0.00001
F1 -0.00572 0.00625 -0.01138
F2 0.00051 0.00180 -0.00249
F3 -0.00038 0.00040 -0.00237
F4 0.00072 0.00125 0.00156
F5 -0.00012 0.00091 0.00123
F6 0.00141 0.00339 0.00311
F7 0.00029 -0.00027 0.00211
F8 0.00032 -0.00097 0.00040
F9 -0.00134 0.00621 0.00045
F10 0.01296 0.03219 -0.02228
F11 0.00042 0.00105 -0.00062
F12 -0.00005 0.00087 0.00027
F13 -0.00085 -0.00118 -0.00181
F14 0.00037 0.01303 0.01013
F15 0.00012 -0.00019 -0.00009
F16 0.00218 0.00609 0.00510
F17 0.00187 0.00493 0.00704
F18 -0.00166 -0.00080 0.00081
F19 -0.00865 0.00699 0.00092
F20 -0.00228 -0.00067 -0.00556
F21 0.00031 0.00240 0.01115
F22 0.00102 -0.00499 0.00132
F23 0.00707 0.00337 -0.01023
F24 0.00026 0.00249 0.00015
F25 0.01114 -0.01376 0.00023
F26 0.00260 -0.00037 0.00478
F27 -0.06476 -0.12541 0.01992
F28 -0.00189 -0.00231 -0.00319
F29 -0.00040 -0.00217 -0.00030
F30 -0.00524 0.01865 -0.00113
F31 -0.00425 -0.00039 0.00219
F32 0.00555 -0.00522 0.00570
V1 0.00029 -0.01085 0.00520
V2 0.00127 0.00071 -0.00070
V3 0.00159 0.00042 -0.00284
Dy1 -0.00058 -0.00252 -0.00116
Dy2 0.03241 0.04273 -0.00571
Dy3 0.00883 0.01244 0.01120
Pb1 0.00566 -0.00325 -0.01472
Pb2 -0.00099 0.00680 -0.00836

F27 moved by -0.00284 -0.01473 0.00001
F1 0.00481 -0.00561 0.00901
F2 -0.00018 -0.00249 0.00395
F3 -0.00085 0.00072 -0.00386
F4 -0.00035 -0.00040 -0.00146
F5 0.00015 -0.00064 -0.00159
F6 -0.00232 -0.00917 -0.00594
F7 0.00007 -0.00009 0.00113
F8 -0.00001 -0.00015 0.00039
F9 0.00072 -0.00858 0.00068
F10 -0.01425 -0.03188 0.02059
F11 0.00138 0.00144 -0.00152
F12 -0.00005 0.00078 0.00055
F13 0.00138 0.00135 0.00423
F14 0.00005 -0.01390 -0.01308
F15 0.00021 -0.00014 0.00032
F16 0.00214 0.00644 0.00692
F17 -0.00268 -0.00473 -0.00712
F18 -0.00101 -0.00033 0.00075
F19 0.00999 -0.00578 -0.00164
F20 -0.00218 -0.00054 -0.00470
F21 -0.00142 -0.00211 -0.00771
F22 -0.00208 0.00644 -0.00193
F23 -0.00270 -0.00180 0.00582
F24 0.00041 0.00198 0.00000
F25 -0.00990 0.01346 0.00286
F26 0.00433 -0.00365 0.00672
F27 0.06479 0.12629 -0.01898
F28 -0.00161 -0.00204 -0.00356
F29 -0.00061 -0.00112 -0.00012
F30 0.00500 -0.01828 -0.00021
F31 -0.00643 -0.00299 0.00358
F32 -0.00796 0.00360 -0.00634
V1 0.00096 0.00976 -0.00656
V2 0.00060 -0.00107 -0.00392
V3 0.00085 -0.00125 0.00053
Dy1 0.00002 0.00183 -0.00052
Dy2 -0.02851 -0.03982 0.00862
Dy3 -0.00749 -0.01238 -0.00976
Pb1 -0.00446 0.00596 0.01491
Pb2 -0.00081 -0.00905 0.00901

F27 moved by 0.00248 0.00320 0.01444
F1 0.00029 -0.00446 0.00218
F2 -0.00174 -0.00214 0.00292
F3 0.00065 0.00024 0.00021
F4 0.00138 0.00188 0.00272
F5 -0.00091 0.00128 0.00188
F6 0.00099 -0.00044 0.00013
F7 0.00194 -0.00083 0.00523
F8 0.00012 -0.00045 0.00126
F9 0.00116 -0.00405 -0.00026
F10 -0.00823 -0.00725 -0.01091
F11 -0.00025 0.00077 0.00026
F12 -0.00005 0.00069 0.00130
F13 0.00157 0.00065 0.00632
F14 0.00327 0.00957 -0.00097
F15 -0.00008 -0.00039 0.00108
F16 0.00241 0.00706 0.00707
F17 -0.00470 0.00122 -0.00703
F18 -0.00183 -0.00084 0.00180
F19 0.00263 0.00046 -0.00880
F20 -0.00197 -0.00055 -0.00193
F21 0.00244 0.00973 0.01493
F22 -0.00402 0.00284 0.01399
F23 0.00381 0.00114 -0.00437
F24 0.00001 0.00307 0.00136
F25 0.00731 -0.00393 0.00094
F26 0.00429 -0.00273 0.00692
F27 -0.01347 -0.01479 -0.06426
F28 -0.00332 -0.00281 -0.00044
F29 -0.00058 -0.00142 0.00084
F30 -0.00075 0.00418 -0.00324
F31 -0.00549 -0.00174 0.00366
F32 0.00976 0.00363 0.00279
V1 -0.00237 -0.00046 -0.00625
V2 0.00105 0.00035 -0.01167
V3 0.00175 0.00005 -0.01129
Dy1 -0.00110 -0.00050 -0.00831
Dy2 -0.00138 -0.00059 0.02870
Dy3 -0.00017 0.01501 0.00661
Pb1 0.00622 -0.01100 -0.00217
Pb2 -0.00060 -0.00233 0.02682

F27 moved by -0.00248 -0.00320 -0.01444
F1 -0.00110 0.00515 -0.00443
F2 0.00201 0.00141 -0.00144
F3 -0.00187 0.00088 -0.00642
F4 -0.00100 -0.00100 -0.00262
F5 0.00093 -0.00098 -0.00223
F6 -0.00191 -0.00539 -0.00296
F7 -0.00156 0.00047 -0.00197
F8 0.00019 -0.00067 -0.00046
F9 -0.00168 0.00152 0.00135
F10 0.00759 0.00885 0.00804
F11 0.00205 0.00172 -0.00240
F12 -0.00005 0.00096 -0.00047
F13 -0.00103 -0.00048 -0.00384
F14 -0.00279 -0.01052 -0.00234
F15 0.00040 0.00006 -0.00084
F16 0.00190 0.00550 0.00498
F17 0.00375 -0.00109 0.00662
F18 -0.00085 -0.00029 -0.00022
F19 -0.00151 0.00085 0.00806
F20 -0.00249 -0.00067 -0.00830
F21 -0.00370 -0.00990 -0.01193
F22 0.00276 -0.00125 -0.01389
F23 0.00040 0.00037 0.00025
F24 0.00066 0.00139 -0.00120
F25 -0.00636 0.00382 0.00210
F26 0.00266 -0.00132 0.00462
F27 0.01602 0.01789 0.06362
F28 -0.00019 -0.00153 -0.00630
F29 -0.00043 -0.00185 -0.00124
F30 0.00061 -0.00407 0.00193
F31 -0.00523 -0.00166 0.00213
F32 -0.01186 -0.00501 -0.00338
V1 0.00373 -0.00051 0.00469
V2 0.00083 -0.00068 0.00693
V3 0.00068 -0.00090 0.00892
Dy1 0.00053 -0.00019 0.00659
Dy2 0.00171 -0.00056 -0.02381
Dy3 0.00166 -0.01459 -0.00493
Pb1 -0.00497 0.01327 0.00256
Pb2 -0.00050 0.00110 -0.02576

F28 moved by 0.01500 -0.00001 -0.00001
F1 -0.00121 0.00086 -0.00289
F2 0.00039 0.00844 -0.00787
F3 -0.00221 0.00276 -0.01068
F4 -0.00314 -0.00125 -0.00207
F5 0.00321 -0.00381 -0.00419
F6 -0.00070 -0.00346 -0.00282
F7 0.05062 -0.00203 0.02323
F8 0.00122 -0.00290 0.00063
F9 -0.00010 -0.00084 -0.00051
F10 -0.00114 0.00072 -0.00358
F11 0.02987 0.00753 0.00135
F12 -0.00251 0.00020 0.00399
F13 0.00080 0.00053 0.00181
F14 0.00078 -0.00090 -0.00352
F15 0.00492 0.00508 0.00017
F16 0.00262 0.00700 0.00757
F17 -0.00112 -0.00004 -0.00215
F18 -0.00007 0.00031 0.00098
F19 0.00133 0.00044 -0.00236
F20 -0.00139 0.00002 -0.00003
F21 -0.00013 0.00034 -0.00009
F22 -0.00039 0.00049 -0.00091
F23 0.00284 0.00111 -0.00363
F24 0.00256 0.02598 -0.00081
F25 0.00074 -0.00039 0.00018
F26 0.00261 -0.00065 0.00451
F27 0.00059 0.00074 -0.00171
F28 -0.13870 -0.03265 0.06395
F29 0.02330 -0.01671 -0.01683
F30 -0.00026 0.00048 -0.00172
F31 -0.00452 -0.00130 0.00233
F32 -0.00143 -0.00088 -0.00174
V1 0.00054 -0.00281 0.00283
V2 -0.00412 -0.00512 -0.01011
V3 0.02870 0.01163 -0.04784
Dy1 0.00570 0.00065 -0.01334
Dy2 0.00066 -0.00020 0.00808
Dy3 -0.00045 -0.00129 0.00627
Pb1 -0.00031 0.00224 0.00615
Pb2 -0.00010 -0.00025 0.00736

F28 moved by -0.01500 0.00001 0.00001
F1 0.00038 -0.00025 0.00065
F2 -0.00008 -0.00912 0.00935
F3 0.00119 -0.00164 0.00455
F4 0.00353 0.00212 0.00223
F5 -0.00319 0.00413 0.00387
F6 -0.00021 -0.00236 -0.00002
F7 -0.05082 0.00144 -0.02060
F8 -0.00091 0.00174 0.00016
F9 -0.00047 -0.00161 0.00164
F10 0.00044 0.00069 0.00090
F11 -0.02850 -0.00516 -0.00350
F12 0.00259 0.00124 -0.00309
F13 -0.00024 -0.00037 0.00069
F14 -0.00040 -0.00031 0.00024
F15 -0.00457 -0.00538 0.00004
F16 0.00168 0.00555 0.00445
F17 0.00022 0.00019 0.00191
F18 -0.00262 -0.00147 0.00059
F19 -0.00010 0.00078 0.00163
F20 -0.00307 -0.00125 -0.01026
F21 -0.00108 -0.00019 0.00366
F22 -0.00072 0.00105 0.00049
F23 0.00140 0.00042 -0.00055
F24 -0.00156 -0.02178 0.00085
F25 0.00041 0.00016 0.00286
F26 0.00434 -0.00340 0.00701
F27 0.00120 0.00091 0.00140
F28 0.14122 0.03099 -0.07422
F29 -0.02503 0.01405 0.01711
F30 0.00007 -0.00022 0.00040
F31 -0.00619 -0.00210 0.00345
F32 -0.00094 -0.00057 0.00115
V1 0.00081 0.00182 -0.00431
V2 0.00586 0.00500 0.00548
V3 -0.03157 -0.01521 0.04998
Dy1 -0.00588 -0.00130 0.01052
Dy2 -0.00006 -0.00070 -0.00350
Dy3 0.00162 0.00203 -0.00546
Pb1 0.00149 0.00012 -0.00602
Pb2 -0.00019 0.00004 -0.00573

F28 moved by 0.00284 0.01473 -0.00001
F1 -0.00071 0.00061 -0.00186
F2 0.00036 0.00227 -0.00161
F3 0.00087 0.00005 -0.01100
F4 -0.00128 -0.00058 -0.00028
F5 0.00239 -0.00279 -0.00323
F6 -0.00052 -0.00273 -0.00188
F7 0.01826 -0.00639 0.01302
F8 -0.00255 0.00469 0.00155
F9 -0.00017 -0.00109 -0.00004
F10 -0.00079 0.00069 -0.00255
F11 0.01262 0.00778 -0.00172
F12 -0.01009 0.01609 -0.00875
F13 -0.00018 0.00117 0.00044
F14 0.00047 -0.00074 -0.00262
F15 0.00384 0.00403 -0.00070
F16 0.00279 0.00854 0.00949
F17 -0.00081 0.00003 -0.00125
F18 0.00012 0.00111 0.00066
F19 0.00102 0.00054 -0.00148
F20 -0.00182 0.00079 -0.00138
F21 -0.00027 0.00026 0.00052
F22 -0.00047 0.00068 -0.00065
F23 0.00242 0.00101 -0.00277
F24 0.02616 0.04421 -0.01075
F25 0.00072 -0.00039 0.00069
F26 0.00257 -0.00043 0.00445
F27 0.00068 0.00070 -0.00106
F28 -0.05785 -0.09690 0.03843
F29 -0.01090 -0.01127 0.00720
F30 -0.00021 0.00047 -0.00124
F31 -0.00475 -0.00122 0.00254
F32 -0.00136 -0.00085 -0.00120
V1 0.00079 -0.00501 -0.00022
V2 0.00350 -0.01736 -0.00702
V3 0.01550 0.04491 -0.02715
Dy1 -0.00079 0.00642 -0.00383
Dy2 0.00047 -0.00019 0.00534
Dy3 0.00053 -0.00016 0.00392
Pb1 -0.00031 0.00152 0.00330
Pb2 -0.00023 -0.00039 0.00471

F28 moved by -0.00284 -0.01473 0.00001
F1 -0.00012 0.00000 -0.00039
F2 -0.00007 -0.00308 0.00318
F3 -0.00206 0.00113 0.00484
F4 0.00168 0.00146 0.00042
F5 -0.00236 0.00309 0.00288
F6 -0.00039 -0.00308 -0.00096
F7 -0.01789 0.00612 -0.00977
F8 0.00285 -0.00579 -0.00079
F9 -0.00040 -0.00136 0.00115
F10 0.00008 0.00071 -0.00014
F11 -0.01087 -0.00546 -0.00044
F12 0.00982 -0.01427 0.00929
F13 0.00070 -0.00100 0.00196
F14 -0.00008 -0.00047 -0.00068
F15 -0.00346 -0.00434 0.00088
F16 0.00154 0.00402 0.00260
F17 -0.00009 0.00013 0.00098
F18 -0.00278 -0.00223 0.00091
F19 0.00022 0.00068 0.00073
F20 -0.00265 -0.00201 -0.00887
F21 -0.00094 -0.00010 0.00303
F22 -0.00065 0.00086 0.00022
F23 0.00182 0.00052 -0.00142
F24 -0.02667 -0.04185 0.01140
F25 0.00044 0.00015 0.00233
F26 0.00437 -0.00362 0.00709
F27 0.00110 0.00094 0.00074
F28 0.05766 0.09487 -0.04709
F29 0.01000 0.00790 -0.00772
F30 0.00001 -0.00019 -0.00010
F31 -0.00594 -0.00217 0.00325
F32 -0.00101 -0.00059 0.00060
V1 0.00052 0.00400 -0.00129
V2 -0.00159 0.01690 0.00241
V3 -0.01506 -0.04600 0.02628
Dy1 0.00004 -0.00703 0.00234
Dy2 0.00013 -0.00070 -0.00070
Dy3 0.00067 0.00093 -0.00304
Pb1 0.00149 0.00082 -0.00311
Pb2 -0.00006 0.00018 -0.00301

F28 moved by 0.00248 0.00320 0.01444
F1 0.00148 -0.00081 0.00250
F2 0.00062 -0.01036 0.01129
F3 -0.00978 -0.00613 0.00813
F4 0.00440 0.00302 0.00610
F5 -0.00315 0.00509 0.00528
F6 0.00025 -0.00058 0.00192
F7 0.00431 0.00492 -0.01363
F8 -0.00093 0.00249 0.00015
F9 -0.00030 -0.00213 0.00237
F10 0.00084 0.00072 0.00206
F11 -0.00926 -0.00509 0.00357
F12 0.00790 -0.01376 0.00426
F13 0.00029 -0.00046 0.00091
F14 -0.00095 -0.00014 0.00162
F15 -0.00167 -0.00366 -0.00219
F16 0.00313 0.01187 0.01251
F17 0.00067 0.00028 0.00320
F18 -0.00204 -0.00145 0.00001
F19 -0.00056 0.00091 0.00281
F20 -0.00303 -0.00125 -0.01249
F21 -0.00110 -0.00021 0.00421
F22 -0.00089 0.00155 0.00103
F23 0.00035 0.00016 0.00085
F24 0.00340 -0.00166 -0.01313
F25 0.00037 0.00012 0.00344
F26 0.00367 -0.00227 0.00635
F27 0.00131 0.00087 0.00226
F28 0.03406 0.00161 -0.11950
F29 -0.02172 0.00605 0.00510
F30 0.00016 -0.00020 0.00107
F31 -0.00553 -0.00164 0.00342
F32 -0.00076 -0.00045 0.00200
V1 0.00062 -0.00530 -0.01096
V2 0.00092 0.00617 0.01004
V3 0.01745 0.01328 0.04410
Dy1 -0.02637 -0.00212 0.05506
Dy2 -0.00040 -0.00049 -0.00737
Dy3 0.00167 0.00241 -0.00848
Pb1 0.00113 -0.00075 -0.01081
Pb2 -0.00052 -0.00052 -0.00907

F28 moved by -0.00248 -0.00320 -0.01444
F1 -0.00233 0.00144 -0.00480
F2 -0.00037 0.00981 -0.00999
F3 0.00826 0.00699 -0.01396
F4 -0.00411 -0.00220 -0.00613
F5 0.00321 -0.00488 -0.00570
F6 -0.00117 -0.00527 -0.00480
F7 -0.00386 -0.00533 0.01722
F8 0.00127 -0.00366 0.00065
F9 -0.00027 -0.00030 -0.00128
F10 -0.00156 0.00068 -0.00480
F11 0.01120 0.00760 -0.00551
F12 -0.00810 0.01566 -0.00345
F13 0.00026 0.00064 0.00161
F14 0.00135 -0.00107 -0.00496
F15 0.00202 0.00338 0.00249
F16 0.00123 0.00073 -0.00033
F17 -0.00158 -0.00012 -0.00351
F18 -0.00062 0.00034 0.00158
F19 0.00181 0.00030 -0.00358
F20 -0.00142 0.00005 0.00235
F21 -0.00010 0.00037 -0.00068
F22 -0.00022 -0.00004 -0.00146
F23 0.00391 0.00138 -0.00509
F24 -0.00249 0.00649 0.01320
F25 0.00079 -0.00036 -0.00044
F26 0.00325 -0.00174 0.00514
F27 0.00047 0.00077 -0.00261
F28 -0.03905 -0.00698 0.11596
F29 0.02038 -0.00923 -0.00561
F30 -0.00036 0.00048 -0.00243
F31 -0.00516 -0.00174 0.00235
F32 -0.00162 -0.00100 -0.00263
V1 0.00070 0.00427 0.00964
V2 0.00092 -0.00657 -0.01496
V3 -0.01559 -0.01433 -0.04648
Dy1 0.02814 0.00215 -0.06056
Dy2 0.00102 -0.00040 0.01213
Dy3 -0.00051 -0.00170 0.00943
Pb1 0.00006 0.00315 0.01114
Pb2 0.00024 0.00031 0.01088

F29 moved by 0.01500 -0.00001 -0.00001
F1 -0.00054 0.00035 -0.00149
F2 0.00018 0.00028 0.00009
F3 0.00219 -0.01564 0.00527
F4 -0.00015 0.00031 -0.00032
F5 0.00020 -0.00008 -0.00039
F6 -0.00035 -0.00385 -0.00205
F7 -0.00239 0.00740 0.01016
F8 0.00088 -0.00169 -0.00005
F9 -0.00028 -0.00119 0.00045
F10 -0.00041 0.00069 -0.00151
F11 -0.00265 0.01697 -0.00031
F12 -0.00068 0.00159 0.00023
F13 0.00015 0.00001 0.00129
F14 0.00027 -0.00064 -0.00186
F15 -0.00007 -0.00093 0.00136
F16 0.01043 0.00381 0.00221
F17 -0.00053 0.00007 -0.00038
F18 -0.00148 -0.00063 0.00108
F19 0.00069 0.00055 -0.00054
F20 -0.00310 0.00032 -0.00493
F21 -0.00060 0.00003 0.00193
F22 -0.00055 0.00073 -0.00028
F23 0.00270 0.00084 -0.00289
F24 0.01013 0.00295 -0.00039
F25 0.00053 0.00006 0.00161
F26 0.00393 -0.00298 0.00636
F27 0.00092 0.00092 -0.00027
F28 0.02270 -0.01778 -0.02633
F29 -0.06181 0.06540 0.01384
F30 -0.00007 -0.00003 -0.00081
F31 -0.00442 -0.00210 0.00218
F32 -0.00120 -0.00070 -0.00042
V1 -0.00174 0.00267 0.00138
V2 0.00213 0.00167 -0.00386
V3 0.02720 -0.05836 -0.00864
Dy1 -0.00361 -0.00207 0.00246
Dy2 0.00044 -0.00075 0.00325
Dy3 0.00051 0.00026 0.00088
Pb1 0.00062 0.00127 0.00075
Pb2 -0.00014 0.00034 0.00093

F29 moved by -0.01500 0.00001 0.00001
F1 -0.00029 0.00026 -0.00075
F2 0.00011 -0.00100 0.00140
F3 -0.00351 0.01652 -0.01138
F4 0.00053 0.00057 0.00043
F5 -0.00019 0.00038 0.00006
F6 -0.00056 -0.00193 -0.00077
F7 0.00294 -0.00772 -0.00680
F8 -0.00058 0.00059 0.00086
F9 -0.00028 -0.00125 0.00066
F10 -0.00029 0.00072 -0.00118
F11 0.00447 -0.01479 -0.00178
F12 0.00058 0.00006 0.00060
F13 0.00039 0.00016 0.00119
F14 0.00011 -0.00057 -0.00143
F15 0.00041 0.00064 -0.00115
F16 -0.00637 0.00889 0.01017
F17 -0.00037 0.00009 0.00012
F18 -0.00117 -0.00049 0.00050
F19 0.00055 0.00066 -0.00020
F20 -0.00138 -0.00159 -0.00528
F21 -0.00060 0.00012 0.00162
F22 -0.00056 0.00080 -0.00014
F23 0.00152 0.00069 -0.00128
F24 -0.00967 0.00192 0.00083
F25 0.00062 -0.00031 0.00142
F26 0.00299 -0.00102 0.00513
F27 0.00086 0.00072 -0.00006
F28 -0.02563 0.01285 0.01894
F29 0.06173 -0.06948 -0.01436
F30 -0.00013 0.00031 -0.00053
F31 -0.00627 -0.00129 0.00359
F32 -0.00117 -0.00074 -0.00018
V1 0.00309 -0.00384 -0.00290
V2 -0.00031 -0.00209 -0.00084
V3 -0.02584 0.05897 0.00619
Dy1 0.00303 0.00140 -0.00419
Dy2 0.00016 -0.00014 0.00136
Dy3 0.00067 0.00049 -0.00003
Pb1 0.00057 0.00110 -0.00057
Pb2 -0.00016 -0.00057 0.00076

F29 moved by 0.00284 0.01473 -0.00001
F1 0.00043 -0.00004 0.00107
F2 -0.00007 -0.00164 0.00196
F3 -0.01559 0.01210 -0.01967
F4 0.00071 0.00091 0.00190
F5 -0.00033 0.00076 0.00127
F6 -0.00013 0.00076 0.00112
F7 0.00833 0.00224 0.02399
F8 -0.00269 0.00417 0.00086
F9 -0.00021 -0.00159 0.00099
F10 -0.00018 0.00078 -0.00084
F11 0.01361 0.02274 -0.00383
F12 0.00067 0.00046 -0.00054
F13 0.00025 0.00082 0.00038
F14 -0.00014 -0.00048 -0.00071
F15 0.00048 0.00061 -0.00179
F16 0.00268 0.01033 0.01083
F17 -0.00010 0.00011 0.00094
F18 0.00180 0.00174 0.00027
F19 0.00031 0.00079 0.00027
F20 -0.00165 0.01132 -0.01625
F21 -0.00026 0.00034 0.00066
F22 -0.00069 0.00111 0.00009
F23 0.00152 0.00098 0.00016
F24 -0.01391 0.03394 0.01809
F25 0.00093 -0.00102 0.00134
F26 0.00219 0.00135 0.00395
F27 0.00072 0.00035 0.00017
F28 -0.01236 -0.01152 0.00431
F29 0.05055 -0.35873 -0.04011
F30 -0.00021 0.00101 -0.00015
F31 -0.00829 0.00071 0.00511
F32 -0.00106 -0.00069 0.00021
V1 0.00433 -0.01337 -0.00990
V2 -0.00001 -0.01252 0.00847
V3 -0.02952 0.28499 0.01742
Dy1 -0.00261 0.00602 -0.00677
Dy2 -0.00013 0.00069 -0.00177
Dy3 0.00082 0.00064 -0.00090
Pb1 0.00065 0.00077 -0.00327
Pb2 -0.00080 -0.00186 0.00068

F29 moved by -0.00284 -0.01473 0.00001
F1 -0.00126 0.00064 -0.00332
F2 0.00036 0.00090 -0.00047
F3 0.01475 -0.01095 0.01392
F4 -0.00032 -0.00002 -0.00179
F5 0.00035 -0.00044 -0.00161
F6 -0.00078 -0.00660 -0.00397
F7 -0.00804 -0.00239 -0.02096
F8 0.00299 -0.00527 -0.00008
F9 -0.00036 -0.00086 0.00011
F10 -0.00052 0.00064 -0.00188
F11 -0.01240 -0.02102 0.00185
F12 -0.00071 0.00109 0.00138
F13 0.00026 -0.00066 0.00200
F14 0.00053 -0.00073 -0.00261
F15 -0.00022 -0.00104 0.00206
F16 0.00173 0.00202 0.00105
F17 -0.00081 0.00004 -0.00122
F18 -0.00449 -0.00289 0.00129
F19 0.00094 0.00043 -0.00102
F20 -0.00278 -0.01210 0.00565
F21 -0.00094 -0.00018 0.00289
F22 -0.00043 0.00043 -0.00054
F23 0.00271 0.00053 -0.00436
F24 0.01499 -0.03064 -0.01854
F25 0.00021 0.00079 0.00168
F26 0.00480 -0.00545 0.00762
F27 0.00107 0.00130 -0.00051
F28 0.00867 0.00762 -0.01084
F29 -0.05838 0.38160 0.04430
F30 0.00002 -0.00075 -0.00119
F31 -0.00248 -0.00408 0.00073
F32 -0.00132 -0.00075 -0.00083
V1 -0.00304 0.01276 0.00851
V2 0.00196 0.01241 -0.01303
V3 0.03878 -0.31133 -0.02404
Dy1 0.00201 -0.00669 0.00487
Dy2 0.00075 -0.00158 0.00648
Dy3 0.00037 0.00012 0.00185
Pb1 0.00054 0.00158 0.00352
Pb2 0.00050 0.00164 0.00105

F29 moved by 0.00248 0.00320 0.01444
F1 0.00033 0.00005 0.00079
F2 -0.00020 -0.00168 0.00297
F3 0.00447 -0.01872 -0.00776
F4 0.00095 0.00112 0.00230
F5 -0.00056 0.00078 0.00190
F6 -0.00014 -0.00068 0.00063
F7 0.00844 0.01968 0.02734
F8 -0.00058 0.00131 0.00072
F9 -0.00025 -0.00151 0.00141
F10 0.00020 0.00079 0.00012
F11 0.00401 0.00412 -0.00745
F12 0.00038 -0.00036 0.00067
F13 0.00062 0.00029 0.00281
F14 -0.00040 -0.00043 -0.00004
F15 0.00013 -0.00131 0.00057
F16 0.00091 0.00963 0.00946
F17 0.00013 0.00016 0.00162
F18 -0.00039 0.00030 0.00094
F19 0.00000 0.00077 0.00112
F20 -0.00280 -0.00193 -0.00792
F21 -0.00065 0.00003 0.00210
F22 -0.00068 0.00100 0.00059
F23 0.00173 0.00092 -0.00024
F24 -0.00030 0.00591 0.01071
F25 0.00073 -0.00049 0.00225
F26 0.00277 -0.00045 0.00475
F27 0.00098 0.00062 0.00095
F28 -0.01729 0.00428 0.00138
F29 0.01683 -0.11683 -0.06357
F30 -0.00007 0.00041 0.00019
F31 -0.00730 0.00018 0.00432
F32 -0.00097 -0.00070 0.00090
V1 0.00223 -0.00809 -0.00596
V2 0.00093 -0.00194 0.00046
V3 -0.01095 0.09973 0.03322
Dy1 -0.00372 0.00268 -0.00844
Dy2 -0.00013 -0.00010 -0.00343
Dy3 0.00039 0.00054 -0.00403
Pb1 0.00081 0.00081 -0.00538
Pb2 -0.00055 -0.00081 -0.00296

F29 moved by -0.00248 -0.00320 -0.01444
F1 -0.00116 0.00057 -0.00303
F2 0.00049 0.00095 -0.00146
F3 -0.00557 0.01959 0.00145
F4 -0.00056 -0.00024 -0.00218
F5 0.00057 -0.00048 -0.00223
F6 -0.00076 -0.00510 -0.00345
F7 -0.00839 -0.02089 -0.02508
F8 0.00089 -0.00245 0.00010
F9 -0.00032 -0.00093 -0.00030
F10 -0.00090 0.00062 -0.00281
F11 -0.00215 -0.00148 0.00534
F12 -0.00046 0.00202 0.00015
F13 -0.00008 -0.00012 -0.00031
F14 0.00078 -0.00078 -0.00325
F15 0.00018 0.00101 -0.00035
F16 0.00344 0.00296 0.00259
F17 -0.00103 0.00000 -0.00186
F18 -0.00229 -0.00143 0.00064
F19 0.00123 0.00044 -0.00185
F20 -0.00166 0.00067 -0.00225
F21 -0.00056 0.00013 0.00144
F22 -0.00044 0.00053 -0.00101
F23 0.00253 0.00062 -0.00393
F24 0.00072 -0.00111 -0.01043
F25 0.00043 0.00024 0.00077
F26 0.00416 -0.00355 0.00674
F27 0.00081 0.00102 -0.00126
F28 0.01394 -0.00870 -0.00798
F29 -0.01846 0.11488 0.06248
F30 -0.00013 -0.00013 -0.00152
F31 -0.00346 -0.00349 0.00149
F32 -0.00140 -0.00075 -0.00149
V1 -0.00088 0.00695 0.00450
V2 0.00094 0.00162 -0.00526
V3 0.01422 -0.10127 -0.03405
Dy1 0.00321 -0.00339 0.00664
Dy2 0.00073 -0.00079 0.00800
Dy3 0.00079 0.00021 0.00486
Pb1 0.00038 0.00156 0.00554
Pb2 0.00026 0.00059 0.00463

F30 moved by 0.01500 -0.00001 -0.00001
F1 0.00157 0.00641 0.00274
F2 -0.00015 -0.00002 0.00030
F3 -0.00047 0.00046 -0.00269
F4 0.00041 0.00060 0.00055
F5 -0.00019 0.00034 0.00041
F6 0.01350 0.00023 0.01233
F7 0.00037 -0.00026 0.00205
F8 0.00018 -0.00064 0.00049
F9 -0.00017 0.00011 0.00084
F10 -0.00506 -0.00478 -0.00872
F11 0.00069 0.00116 -0.00085
F12 -0.00006 0.00085 0.00048
F13 0.00025 0.00000 0.00131
F14 -0.00158 0.00138 -0.00238
F15 0.00014 -0.00017 0.00017
F16 0.00294 0.00680 0.00608
F17 0.00811 -0.00368 0.00503
F18 -0.00140 -0.00061 0.00086
F19 0.01259 0.00374 -0.00165
F20 -0.00220 -0.00061 -0.00487
F21 -0.00434 -0.00046 0.00292
F22 -0.00016 -0.00036 -0.00001
F23 0.01253 -0.00394 -0.01396
F24 0.00030 0.00233 0.00019
F25 0.00269 -0.00152 0.00059
F26 0.00412 -0.00122 0.00667
F27 -0.00323 -0.00360 0.00082
F28 -0.00192 -0.00225 -0.00306
F29 -0.00048 -0.00177 -0.00016
F30 -0.06919 0.07175 -0.00360
F31 -0.00470 -0.00136 0.00290
F32 -0.00130 -0.00206 0.00066
V1 -0.00773 -0.00917 -0.00261
V2 0.00096 -0.00002 -0.00297
V3 0.00135 -0.00009 -0.00238
Dy1 -0.00036 -0.00079 -0.00168
Dy2 0.00594 -0.00115 0.00304
Dy3 0.00243 0.00088 0.00038
Pb1 -0.00043 0.00135 -0.00370
Pb2 0.03407 -0.05776 0.00348

F30 moved by -0.01500 0.00001 0.00001
F1 -0.00233 -0.00587 -0.00500
F2 0.00044 -0.00070 0.00118
F3 -0.00075 0.00066 -0.00352
F4 -0.00004 0.00026 -0.00046
F5 0.00020 -0.00004 -0.00076
F6 -0.01481 -0.00605 -0.01568
F7 0.00000 -0.00010 0.00120
F8 0.00013 -0.00049 0.00031
F9 -0.00039 -0.00255 0.00028
F10 0.00447 0.00612 0.00603
F11 0.00111 0.00133 -0.00128
F12 -0.00004 0.00081 0.00034
F13 0.00029 0.00017 0.00114
F14 0.00205 -0.00254 -0.00102
F15 0.00019 -0.00016 0.00006
F16 0.00138 0.00572 0.00593
F17 -0.00889 0.00367 -0.00515
F18 -0.00128 -0.00052 0.00071
F19 -0.01126 -0.00234 0.00103
F20 -0.00226 -0.00061 -0.00537
F21 0.00317 0.00057 0.00061
F22 -0.00096 0.00189 -0.00042
F23 -0.00825 0.00531 0.00960
F24 0.00037 0.00214 -0.00004
F25 -0.00157 0.00131 0.00249
F26 0.00281 -0.00283 0.00483
F27 0.00501 0.00526 -0.00114
F28 -0.00159 -0.00209 -0.00368
F29 -0.00054 -0.00152 -0.00026
F30 0.06929 -0.07422 0.00291
F31 -0.00597 -0.00204 0.00287
F32 -0.00109 0.00062 -0.00128
V1 0.00894 0.00833 0.00121
V2 0.00092 -0.00032 -0.00172
V3 0.00110 -0.00075 0.00002
Dy1 -0.00020 0.00010 -0.00002
Dy2 -0.00530 0.00069 0.00153
Dy3 -0.00122 -0.00015 0.00049
Pb1 0.00157 0.00103 0.00390
Pb2 -0.03470 0.05999 -0.00185

F30 moved by 0.00284 0.01473 -0.00001
F1 0.01355 0.00682 0.01614
F2 0.00068 -0.00191 0.00321
F3 -0.00098 0.00085 -0.00437
F4 -0.00029 -0.00018 -0.00143
F5 0.00002 -0.00035 -0.00127
F6 -0.00562 -0.01681 -0.01097
F7 -0.00005 0.00000 0.00088
F8 0.00008 -0.00034 0.00033
F9 0.00041 -0.00643 0.00064
F10 0.00065 0.01221 0.02294
F11 0.00174 0.00157 -0.00183
F12 -0.00008 0.00084 0.00047
F13 0.00070 0.00058 0.00255
F14 0.00617 0.00281 -0.01601
F15 0.00022 -0.00011 0.00025
F16 0.00212 0.00636 0.00819
F17 -0.00677 0.00082 -0.00724
F18 -0.00120 -0.00044 0.00076
F19 0.00154 0.00541 0.00491
F20 -0.00219 -0.00058 -0.00483
F21 0.00209 0.01642 -0.01119
F22 -0.00190 0.00505 -0.00049
F23 -0.01030 0.00127 0.01085
F24 0.00048 0.00177 -0.00010
F25 -0.01142 0.01572 0.00750
F26 0.00484 -0.00454 0.00707
F27 0.01158 0.01614 -0.00131
F28 -0.00144 -0.00192 -0.00377
F29 -0.00067 -0.00075 -0.00010
F30 0.06001 -0.21547 0.00105
F31 -0.00696 -0.00354 0.00355
F32 -0.00162 0.00475 -0.00410
V1 0.00125 0.01962 -0.01063
V2 0.00077 -0.00072 -0.00312
V3 0.00047 -0.00185 0.00183
Dy1 0.00006 0.00122 -0.00012
Dy2 -0.00675 0.05952 -0.01015
Dy3 -0.00528 -0.00653 -0.00869
Pb1 -0.00185 0.00040 0.01016
Pb2 -0.04406 0.08238 -0.00153

F30 moved by -0.00284 -0.01473 0.00001
F1 -0.01481 -0.00635 -0.01888
F2 -0.00039 0.00118 -0.00173
F3 -0.00024 0.00026 -0.00185
F4 0.00067 0.00106 0.00154
F5 0.00000 0.00066 0.00093
F6 0.00489 0.01097 0.00836
F7 0.00042 -0.00036 0.00238
F8 0.00024 -0.00078 0.00046
F9 -0.00098 0.00400 0.00045
F10 -0.00143 -0.01094 -0.02529
F11 0.00006 0.00093 -0.00031
F12 -0.00001 0.00081 0.00036
F13 -0.00017 -0.00042 -0.00007
F14 -0.00585 -0.00394 0.01292
F15 0.00010 -0.00022 -0.00001
F16 0.00218 0.00623 0.00385
F17 0.00595 -0.00051 0.00700
F18 -0.00148 -0.00069 0.00081
F19 -0.00023 -0.00423 -0.00560
F20 -0.00227 -0.00064 -0.00540
F21 -0.00315 -0.01600 0.01427
F22 0.00079 -0.00354 0.00007
F23 0.01468 0.00037 -0.01520
F24 0.00019 0.00269 0.00026
F25 0.01293 -0.01639 -0.00460
F26 0.00209 0.00053 0.00448
F27 -0.00998 -0.01467 0.00106
F28 -0.00207 -0.00242 -0.00296
F29 -0.00035 -0.00253 -0.00032
F30 -0.05706 0.21670 -0.00312
F31 -0.00370 0.00020 0.00225
F32 -0.00070 -0.00623 0.00363
V1 0.00011 -0.02109 0.00907
V2 0.00110 0.00039 -0.00161
V3 0.00197 0.00101 -0.00418
Dy1 -0.00063 -0.00192 -0.00160
Dy2 0.00870 -0.06794 0.01600
Dy3 0.00648 0.00744 0.00961
Pb1 0.00303 0.00186 -0.00996
Pb2 0.03893 -0.07539 0.00294

F30 moved by 0.00248 0.00320 0.01444
F1 0.00567 0.00952 0.00343
F2 0.00021 -0.00127 0.00330
F3 -0.00002 0.00043 -0.00173
F4 0.00095 0.00094 0.00204
F5 -0.00033 0.00027 0.00102
F6 0.00880 -0.00659 0.00236
F7 0.00134 -0.00057 0.00391
F8 0.00015 -0.00056 0.00097
F9 -0.00039 -0.00202 0.00123
F10 -0.00614 0.01941 0.01611
F11 0.00044 0.00102 -0.00051
F12 -0.00021 0.00103 0.00110
F13 0.00093 0.00048 0.00449
F14 -0.00336 -0.00780 0.00490
F15 0.00016 -0.00007 0.00087
F16 0.00225 0.00796 0.00808
F17 0.00102 -0.00302 -0.00198
F18 -0.00151 -0.00066 0.00133
F19 0.00538 0.00354 -0.00276
F20 -0.00201 -0.00053 -0.00274
F21 -0.00021 -0.00507 0.00023
F22 -0.00074 0.00100 0.00058
F23 -0.00554 0.00775 0.00341
F24 0.00022 0.00243 0.00085
F25 0.00082 0.00092 -0.00006
F26 0.00450 -0.00276 0.00749
F27 0.00221 0.00329 -0.00273
F28 -0.00273 -0.00249 -0.00141
F29 -0.00067 -0.00093 0.00058
F30 0.00089 -0.03499 -0.05209
F31 -0.00526 -0.00141 0.00377
F32 -0.00171 0.00013 -0.00178
V1 -0.00055 -0.00170 -0.00913
V2 0.00082 -0.00038 -0.00871
V3 0.00138 -0.00062 -0.00656
Dy1 -0.00080 -0.00010 -0.00668
Dy2 -0.00009 0.00434 0.01443
Dy3 -0.00336 -0.00389 -0.00398
Pb1 0.00288 0.00282 -0.00222
Pb2 -0.00538 0.01025 0.01860

F30 moved by -0.00248 -0.00320 -0.01444
F1 -0.00670 -0.00918 -0.00578
F2 0.00008 0.00055 -0.00182
F3 -0.00120 0.00068 -0.00448
F4 -0.00057 -0.00007 -0.00194
F5 0.00035 0.00003 -0.00137
F6 -0.00999 0.00084 -0.00529
F7 -0.00097 0.00022 -0.00065
F8 0.00017 -0.00056 -0.00017
F9 -0.00018 -0.00044 -0.00013
F10 0.00510 -0.01735 -0.01814
F11 0.00135 0.00147 -0.00162
F12 0.00012 0.00063 -0.00028
F13 -0.00039 -0.00032 -0.00203
F14 0.00367 0.00643 -0.00808
F15 0.00016 -0.00026 -0.00063
F16 0.00206 0.00458 0.00394
F17 -0.00191 0.00315 0.00167
F18 -0.00117 -0.00047 0.00025
F19 -0.00404 -0.00228 0.00197
F20 -0.00244 -0.00069 -0.00750
F21 -0.00098 0.00527 0.00333
F22 -0.00038 0.00053 -0.00101
F23 0.00998 -0.00641 -0.00772
F24 0.00045 0.00204 -0.00069
F25 0.00029 -0.00110 0.00312
F26 0.00243 -0.00126 0.00403
F27 -0.00039 -0.00159 0.00237
F28 -0.00078 -0.00186 -0.00533
F29 -0.00034 -0.00236 -0.00100
F30 -0.00098 0.03541 0.05048
F31 -0.00546 -0.00199 0.00199
F32 -0.00067 -0.00156 0.00116
V1 0.00190 0.00068 0.00767
V2 0.00106 0.00004 0.00401
V3 0.00107 -0.00021 0.00419
Dy1 0.00023 -0.00059 0.00497
Dy2 0.00068 -0.00458 -0.00983
Dy3 0.00450 0.00461 0.00487
Pb1 -0.00169 -0.00046 0.00249
Pb2 0.00561 -0.01147 -0.01702

F31 moved by 0.01500 -0.00001 -0.00001
F1 -0.00640 0.00219 -0.00414
F2 0.00033 0.00006 -0.00066
F3 0.00051 0.00083 -0.00117
F4 -0.00030 0.00013 -0.00116
F5 0.00043 -0.00006 -0.00135
F6 0.00346 -0.01515 -0.02002
F7 -0.00016 -0.00003 0.00078
F8 -0.00004 -0.00012 -0.00011
F9 -0.00024 -0.00140 -0.00012
F10 -0.00083 0.00064 -0.00220
F11 0.00249 0.00222 -0.00156
F12 0.00042 0.00006 -0.00011
F13 -0.00027 -0.00021 -0.00174
F14 0.00078 -0.00093 -0.00312
F15 -0.00020 -0.00070 -0.00044
F16 0.00904 0.02495 0.01124
F17 -0.00110 0.00006 -0.00199
F18 -0.00085 -0.00026 0.00021
F19 0.00138 0.00020 -0.00196
F20 -0.00145 -0.00078 -0.01012
F21 -0.00130 0.00131 0.00418
F22 -0.00059 0.00091 -0.00092
F23 0.03463 0.00694 -0.02277
F24 0.00025 0.00186 0.00009
F25 -0.00024 0.00158 0.00106
F26 0.04537 -0.00969 0.01299
F27 0.00137 0.00183 -0.00060
F28 -0.00092 -0.00173 -0.00381
F29 0.00041 -0.00478 -0.00167
F30 0.00052 -0.00162 -0.00027
F31 -0.36174 -0.11547 0.12154
F32 -0.00132 -0.00043 -0.00136
V1 0.27545 0.10642 -0.09215
V2 0.00073 0.00028 0.00541
V3 -0.00283 0.00041 -0.00143
Dy1 0.00001 0.00009 0.00194
Dy2 -0.00237 -0.00159 0.00880
Dy3 0.00078 0.00043 0.00426
Pb1 0.00051 0.00102 0.00423
Pb2 0.00431 0.00058 0.00024

F31 moved by -0.01500 0.00001 0.00001
F1 0.00582 -0.00139 0.00168
F2 -0.00004 -0.00078 0.00216
F3 -0.00173 0.00026 -0.00505
F4 0.00070 0.00074 0.00128
F5 -0.00042 0.00037 0.00102
F6 -0.00417 0.00955 0.01738
F7 0.00053 -0.00033 0.00248
F8 0.00036 -0.00102 0.00092
F9 -0.00033 -0.00103 0.00123
F10 0.00013 0.00077 -0.00050
F11 -0.00069 0.00027 -0.00058
F12 -0.00051 0.00159 0.00095
F13 0.00081 0.00037 0.00423
F14 -0.00040 -0.00028 -0.00016
F15 0.00051 0.00037 0.00070
F16 -0.00462 -0.01285 0.00054
F17 0.00021 0.00009 0.00175
F18 -0.00184 -0.00088 0.00138
F19 -0.00015 0.00102 0.00123
F20 -0.00302 -0.00044 -0.00011
F21 0.00009 -0.00116 -0.00066
F22 -0.00053 0.00062 0.00050
F23 -0.03114 -0.00562 0.01924
F24 0.00045 0.00257 0.00004
F25 0.00141 -0.00186 0.00197
F26 -0.03911 0.00606 -0.00189
F27 0.00041 -0.00020 0.00028
F28 -0.00259 -0.00262 -0.00294
F29 -0.00143 0.00149 0.00124
F30 -0.00075 0.00194 -0.00105
F31 0.37443 0.12299 -0.12669
F32 -0.00105 -0.00102 0.00077
V1 -0.29673 -0.11859 0.10172
V2 0.00117 -0.00060 -0.01020
V3 0.00526 -0.00118 -0.00090
Dy1 -0.00058 -0.00078 -0.00370
Dy2 0.00308 0.00074 -0.00431
Dy3 0.00039 0.00032 -0.00342
Pb1 0.00068 0.00134 -0.00407
Pb2 -0.00460 -0.00076 0.00155

F31 moved by 0.00284 0.01473 -0.00001
F1 0.00231 0.00908 -0.02112
F2 0.00024 -0.00021 0.00008
F3 -0.00029 0.00126 -0.00259
F4 -0.00008 0.00027 -0.00063
F5 0.00024 0.00003 -0.00084
F6 -0.01270 -0.00605 0.01014
F7 0.00001 0.00009 0.00119
F8 0.00006 -0.00032 0.00009
F9 -0.00023 -0.00154 0.00022
F10 -0.00044 0.00080 -0.00154
F11 0.00263 0.00270 -0.00180
F12 0.00025 0.00032 0.00013
F13 -0.00001 -0.00009 -0.00035
F14 0.00064 -0.00093 -0.00275
F15 -0.00011 -0.00056 -0.00015
F16 0.02351 0.02429 0.00849
F17 -0.00089 -0.00027 -0.00168
F18 -0.00107 -0.00039 0.00047
F19 0.00080 0.00094 -0.00035
F20 -0.00186 -0.00089 -0.00777
F21 -0.00066 0.00205 0.00383
F22 -0.00064 0.00097 -0.00062
F23 0.01598 0.01018 -0.01593
F24 0.00001 0.00267 0.00042
F25 -0.00039 0.00260 0.00112
F26 0.00760 -0.01409 0.01104
F27 0.00130 0.00226 -0.00062
F28 -0.00119 -0.00168 -0.00357
F29 -0.00073 0.00026 0.00090
F30 0.00036 -0.00215 0.00007
F31 -0.18846 -0.11460 0.06757
F32 -0.00127 -0.00032 -0.00103
V1 0.15223 0.09077 -0.05495
V2 0.00084 0.00038 0.00210
V3 -0.00056 -0.00461 -0.00110
Dy1 -0.00014 -0.00009 0.00049
Dy2 0.00092 -0.00060 0.00962
Dy3 0.00072 0.00006 0.00205
Pb1 0.00053 0.00113 0.00277
Pb2 0.00056 -0.00367 -0.00339

F31 moved by -0.00284 -0.01473 0.00001
F1 -0.00316 -0.00857 0.01931
F2 0.00005 -0.00051 0.00140
F3 -0.00096 -0.00013 -0.00366
F4 0.00046 0.00061 0.00072
F5 -0.00023 0.00028 0.00050
F6 0.01181 0.00005 -0.01305
F7 0.00034 -0.00044 0.00204
F8 0.00026 -0.00081 0.00070
F9 -0.00035 -0.00089 0.00089
F10 -0.00026 0.00061 -0.00117
F11 -0.00077 -0.00015 -0.00037
F12 -0.00034 0.00133 0.00070
F13 0.00054 0.00025 0.00281
F14 -0.00025 -0.00028 -0.00057
F15 0.00042 0.00022 0.00039
F16 -0.02010 -0.01250 0.00336
F17 -0.00002 0.00042 0.00141
F18 -0.00161 -0.00074 0.00110
F19 0.00044 0.00027 -0.00040
F20 -0.00260 -0.00034 -0.00246
F21 -0.00054 -0.00185 -0.00021
F22 -0.00048 0.00055 0.00019
F23 -0.01171 -0.00881 0.01166
F24 0.00066 0.00180 -0.00027
F25 0.00153 -0.00283 0.00191
F26 -0.00043 0.01005 0.00042
F27 0.00050 -0.00060 0.00029
F28 -0.00230 -0.00265 -0.00320
F29 -0.00028 -0.00351 -0.00134
F30 -0.00054 0.00239 -0.00141
F31 0.18479 0.11156 -0.06469
F32 -0.00111 -0.00113 0.00042
V1 -0.15734 -0.09096 0.05629
V2 0.00104 -0.00070 -0.00680
V3 0.00300 0.00363 -0.00119
Dy1 -0.00043 -0.00060 -0.00218
Dy2 -0.00033 -0.00034 -0.00491
Dy3 0.00045 0.00069 -0.00115
Pb1 0.00066 0.00123 -0.00253
Pb2 -0.00080 0.00349 0.00506

F31 moved by 0.00248 0.00320 0.01444
F1 -0.00668 -0.01426 0.01124
F2 -0.00002 -0.00083 0.00210
F3 -0.00104 0.00076 -0.00425
F4 0.00066 0.00072 0.00115
F5 -0.00038 0.00036 0.00087
F6 -0.02108 0.00684 0.01674
F7 0.00056 -0.00027 0.00236
F8 0.00027 -0.00087 0.00080
F9 -0.00029 -0.00125 0.00116
F10 0.00011 0.00085 -0.00030
F11 0.00074 0.00108 -0.00106
F12 -0.00030 0.00126 0.00087
F13 0.00074 0.00031 0.00374
F14 -0.00011 -0.00061 -0.00073
F15 0.00021 0.00008 0.00068
F16 0.01428 0.01533 -0.00137
F17 -0.00019 0.00003 0.00112
F18 -0.00166 -0.00079 0.00125
F19 0.00015 0.00111 0.00110
F20 -0.00351 -0.00062 -0.00043
F21 -0.00016 0.00094 0.00143
F22 -0.00059 0.00075 0.00042
F23 0.01101 0.00315 -0.00104
F24 0.00038 0.00204 0.00004
F25 0.00025 0.00013 0.00143
F26 0.01383 -0.00141 -0.00251
F27 0.00099 0.00060 0.00061
F28 -0.00207 -0.00225 -0.00278
F29 -0.00110 0.00061 0.00086
F30 0.00011 0.00004 0.00030
F31 0.02692 0.00045 -0.05885
F32 -0.00109 -0.00079 0.00050
V1 -0.03090 -0.00968 0.04452
V2 0.00116 -0.00016 -0.00813
V3 0.00207 -0.00102 -0.00084
Dy1 -0.00049 -0.00074 -0.00388
Dy2 -0.00198 0.00055 0.00036
Dy3 0.00028 0.00018 -0.00328
Pb1 0.00068 0.00128 -0.00335
Pb2 -0.00173 -0.00382 -0.00284

F31 moved by -0.00248 -0.00320 -0.01444
F1 0.00568 0.01453 -0.01333
F2 0.00031 0.00011 -0.00065
F3 -0.00017 0.00035 -0.00194
F4 -0.00029 0.00014 -0.00108
F5 0.00040 -0.00006 -0.00124
F6 0.01952 -0.01240 -0.01920
F7 -0.00019 -0.00009 0.00089
F8 0.00004 -0.00025 -0.00001
F9 -0.00028 -0.00120 -0.00006
F10 -0.00082 0.00055 -0.00242
F11 0.00107 0.00142 -0.00108
F12 0.00021 0.00038 -0.00005
F13 -0.00021 -0.00015 -0.00132
F14 0.00051 -0.00061 -0.00261
F15 0.00011 -0.00042 -0.00044
F16 -0.01012 -0.00296 0.01360
F17 -0.00073 0.00013 -0.00142
F18 -0.00101 -0.00034 0.00031
F19 0.00110 0.00010 -0.00185
F20 -0.00087 -0.00059 -0.01001
F21 -0.00105 -0.00076 0.00215
F22 -0.00053 0.00078 -0.00086
F23 -0.00628 -0.00151 -0.00359
F24 0.00029 0.00242 0.00012
F25 0.00089 -0.00034 0.00158
F26 -0.00697 -0.00260 0.01421
F27 0.00081 0.00107 -0.00094
F28 -0.00143 -0.00209 -0.00396
F29 0.00012 -0.00398 -0.00131
F30 -0.00028 0.00020 -0.00162
F31 -0.03949 -0.00446 0.06553
F32 -0.00129 -0.00065 -0.00112
V1 0.03458 0.00949 -0.04734
V2 0.00071 -0.00018 0.00356
V3 0.00035 0.00018 -0.00154
Dy1 -0.00007 0.00005 0.00221
Dy2 0.00254 -0.00148 0.00445
Dy3 0.00090 0.00057 0.00422
Pb1 0.00050 0.00109 0.00364
Pb2 0.00145 0.00361 0.00455

F32 moved by 0.01500 -0.00001 -0.00001
F1 0.00108 -0.00006 -0.00031
F2 0.00317 0.00333 -0.00644
F3 -0.00039 0.00051 -0.00255
F4 0.00062 0.00149 0.00061
F5 -0.00448 0.00266 0.00397
F6 -0.00031 -0.00228 -0.00104
F7 0.00049 -0.00026 0.00248
F8 0.00043 -0.00134 0.00060
F9 -0.00228 0.00456 0.00015
F10 0.00399 -0.00106 -0.00130
F11 0.00073 0.00117 -0.00086
F12 -0.00014 0.00096 0.00029
F13 -0.00138 -0.00022 -0.00250
F14 0.01482 -0.01221 -0.00479
F15 0.00011 -0.00019 0.00001
F16 0.00218 0.00649 0.00628
F17 -0.00094 0.01638 -0.01354
F18 -0.00202 -0.00101 0.00103
F19 -0.00106 0.00433 0.00246
F20 -0.00223 -0.00065 -0.00495
F21 -0.00066 0.00033 0.00241
F22 0.02468 -0.00771 0.00541
F23 0.00130 0.00039 -0.00166
F24 0.00030 0.00230 0.00028
F25 -0.00024 -0.00089 0.00095
F26 0.00365 -0.00217 0.00600
F27 0.01953 0.00401 0.00691
F28 -0.00200 -0.00230 -0.00286
F29 -0.00052 -0.00151 -0.00001
F30 -0.00021 -0.00032 -0.00110
F31 -0.00549 -0.00175 0.00303
F32 -0.08205 -0.03545 -0.00337
V1 0.00044 -0.00039 -0.00167
V2 0.00158 0.00138 -0.00169
V3 0.00119 -0.00039 -0.00300
Dy1 0.00011 -0.00371 -0.00227
Dy2 0.00823 0.00831 0.00012
Dy3 0.01005 0.01430 0.00818
Pb1 0.00859 0.00426 0.00362
Pb2 -0.00086 -0.00121 0.00110

F32 moved by -0.01500 0.00001 0.00001
F1 -0.00190 0.00067 -0.00192
F2 -0.00293 -0.00409 0.00799
F3 -0.00082 0.00060 -0.00365
F4 -0.00024 -0.00060 -0.00051
F5 0.00444 -0.00245 -0.00438
F6 -0.00061 -0.00354 -0.00181
F7 -0.00012 -0.00010 0.00078
F8 -0.00011 0.00022 0.00019
F9 0.00177 -0.00708 0.00097
F10 -0.00472 0.00243 -0.00140
F11 0.00106 0.00133 -0.00128
F12 0.00004 0.00070 0.00054
F13 0.00196 0.00042 0.00488
F14 -0.01452 0.01135 0.00144
F15 0.00022 -0.00013 0.00023
F16 0.00213 0.00606 0.00576
F17 -0.00020 -0.01612 0.01309
F18 -0.00067 -0.00012 0.00054
F19 0.00236 -0.00306 -0.00321
F20 -0.00222 -0.00057 -0.00529
F21 -0.00055 -0.00018 0.00112
F22 -0.02540 0.00907 -0.00543
F23 0.00295 0.00113 -0.00255
F24 0.00037 0.00216 -0.00012
F25 0.00136 0.00068 0.00216
F26 0.00329 -0.00187 0.00553
F27 -0.01808 -0.00252 -0.00765
F28 -0.00151 -0.00205 -0.00388
F29 -0.00049 -0.00177 -0.00041
F30 0.00001 0.00058 -0.00025
F31 -0.00522 -0.00164 0.00275
F32 0.07977 0.03368 0.00204
V1 0.00088 -0.00062 0.00020
V2 0.00030 -0.00172 -0.00299
V3 0.00126 -0.00045 0.00063
Dy1 -0.00070 0.00304 0.00053
Dy2 -0.00788 -0.00899 0.00423
Dy3 -0.00975 -0.01482 -0.00692
Pb1 -0.00618 -0.00053 -0.00256
Pb2 0.00070 0.00098 0.00060

F32 moved by 0.00284 0.01473 -0.00001
F1 -0.00243 0.00095 -0.00416
F2 0.00406 0.00748 -0.01076
F3 -0.00046 0.00051 -0.00269
F4 0.00107 0.00156 0.00201
F5 -0.00355 0.00785 0.01323
F6 -0.00008 -0.00045 0.00014
F7 0.00050 -0.00022 0.00271
F8 0.00084 -0.00265 0.00047
F9 -0.00382 0.01222 0.00046
F10 0.00100 0.00495 0.00434
F11 0.00076 0.00115 -0.00091
F12 -0.00066 0.00177 -0.00001
F13 -0.00087 0.00054 -0.01176
F14 -0.01025 0.00640 -0.00126
F15 0.00062 0.00053 -0.00063
F16 0.00214 0.00628 0.00577
F17 0.01140 0.02930 -0.02472
F18 -0.00231 -0.00131 0.00063
F19 0.00027 0.01174 0.00891
F20 -0.00221 -0.00062 -0.00634
F21 -0.00048 0.00038 0.00245
F22 0.01007 -0.01364 -0.00066
F23 0.00298 0.00123 -0.00379
F24 0.00037 0.00207 0.00006
F25 0.00188 -0.00459 0.00382
F26 0.00321 -0.00159 0.00547
F27 0.00842 -0.00365 0.00609
F28 -0.00196 -0.00230 -0.00293
F29 -0.00049 -0.00159 -0.00015
F30 -0.00142 0.00576 -0.00094
F31 -0.00509 -0.00136 0.00272
F32 -0.05041 -0.11578 0.00890
V1 0.00055 -0.00358 0.00142
V2 0.00181 0.00221 0.00490
V3 0.00106 -0.00003 -0.00249
Dy1 0.00096 -0.00763 -0.00380
Dy2 0.00819 0.01700 0.00889
Dy3 0.01034 0.02051 0.00911
Pb1 0.00997 0.02509 -0.00297
Pb2 0.00406 -0.00642 -0.01155

F32 moved by -0.00284 -0.01473 0.00001
F1 0.00164 -0.00035 0.00193
F2 -0.00388 -0.00835 0.01251
F3 -0.00075 0.00060 -0.00351
F4 -0.00072 -0.00073 -0.00196
F5 0.00347 -0.00757 -0.01340
F6 -0.00083 -0.00539 -0.00302
F7 -0.00011 -0.00014 0.00056
F8 -0.00053 0.00153 0.00033
F9 0.00331 -0.01476 0.00067
F10 -0.00179 -0.00359 -0.00722
F11 0.00103 0.00134 -0.00122
F12 0.00055 -0.00011 0.00084
F13 0.00144 -0.00031 0.01433
F14 0.01050 -0.00760 -0.00207
F15 -0.00029 -0.00085 0.00087
F16 0.00217 0.00626 0.00627
F17 -0.01182 -0.02820 0.02346
F18 -0.00035 0.00019 0.00093
F19 0.00097 -0.01080 -0.00998
F20 -0.00224 -0.00059 -0.00388
F21 -0.00073 -0.00022 0.00111
F22 -0.01136 0.01519 0.00014
F23 0.00124 0.00029 -0.00039
F24 0.00029 0.00240 0.00010
F25 -0.00077 0.00445 -0.00067
F26 0.00374 -0.00246 0.00606
F27 -0.00664 0.00546 -0.00639
F28 -0.00156 -0.00205 -0.00379
F29 -0.00052 -0.00169 -0.00026
F30 0.00125 -0.00557 -0.00041
F31 -0.00562 -0.00204 0.00306
F32 0.04823 0.11378 -0.01033
V1 0.00077 0.00260 -0.00289
V2 0.00005 -0.00259 -0.00962
V3 0.00139 -0.00080 0.00009
Dy1 -0.00151 0.00699 0.00201
Dy2 -0.00776 -0.01735 -0.00480
Dy3 -0.01132 -0.02269 -0.00740
Pb1 -0.00654 -0.02018 0.00460
Pb2 -0.00439 0.00596 0.01335

F32 moved by 0.00248 0.00320 0.01444
F1 0.00339 -0.00130 0.00315
F2 0.00168 0.00254 -0.00439
F3 0.00064 0.00032 0.00007
F4 0.00083 0.00186 0.00058
F5 -0.00252 0.01289 0.01341
F6 0.00001 -0.00113 0.00049
F7 0.00192 -0.00069 0.00530
F8 0.00023 -0.00103 0.00145
F9 -0.00055 0.00196 -0.00196
F10 -0.00364 0.00199 -0.00678
F11 0.00012 0.00091 -0.00003
F12 0.00027 0.00030 0.00106
F13 -0.00113 -0.00533 0.01055
F14 0.00292 -0.00150 -0.01050
F15 -0.00046 -0.00075 0.00108
F16 0.00227 0.00761 0.00773
F17 -0.00887 -0.00943 -0.00939
F18 -0.00161 -0.00091 0.00165
F19 0.00276 0.00890 0.00004
F20 -0.00202 -0.00077 -0.00172
F21 -0.00126 0.00054 0.00329
F22 0.01377 -0.00543 0.00043
F23 0.00005 -0.00041 0.00034
F24 0.00007 0.00292 0.00134
F25 -0.00143 0.00274 0.01178
F26 0.00460 -0.00314 0.00756
F27 0.01186 0.00474 0.00294
F28 -0.00322 -0.00283 -0.00053
F29 -0.00062 -0.00108 0.00093
F30 0.00053 -0.00262 -0.00152
F31 -0.00634 -0.00214 0.00398
F32 -0.02498 -0.02076 -0.06417
V1 0.00052 0.00075 -0.00974
V2 0.00046 0.00188 -0.01300
V3 0.00116 -0.00046 -0.01077
Dy1 0.00097 -0.00438 -0.00719
Dy2 -0.00284 0.01542 0.00530
Dy3 -0.00025 0.00234 0.02814
Pb1 0.00670 0.00666 0.03037
Pb2 0.00403 -0.01111 -0.00129

F32 moved by -0.00248 -0.00320 -0.01444
F1 -0.00428 0.00193 -0.00545
F2 -0.00137 -0.00320 0.00575
F3 -0.00187 0.00080 -0.00630
F4 -0.00046 -0.00098 -0.00052
F5 0.00244 -0.01221 -0.01333
F6 -0.00092 -0.00468 -0.00333
F7 -0.00155 0.00033 -0.00205
F8 0.00009 -0.00011 -0.00066
F9 -0.00003 -0.00432 0.00304
F10 0.00298 -0.00056 0.00421
F11 0.00168 0.00158 -0.00211
F12 -0.00037 0.00135 -0.00024
F13 0.00161 0.00535 -0.00796
F14 -0.00239 0.00018 0.00721
F15 0.00078 0.00042 -0.00085
F16 0.00204 0.00493 0.00430
F17 0.00792 0.00944 0.00930
F18 -0.00107 -0.00023 -0.00009
F19 -0.00158 -0.00790 -0.00078
F20 -0.00244 -0.00045 -0.00853
F21 0.00006 -0.00039 0.00026
F22 -0.01454 0.00679 -0.00086
F23 0.00422 0.00195 -0.00456
F24 0.00060 0.00154 -0.00119
F25 0.00266 -0.00308 -0.00913
F26 0.00234 -0.00089 0.00396
F27 -0.01037 -0.00317 -0.00329
F28 -0.00029 -0.00152 -0.00622
F29 -0.00039 -0.00220 -0.00134
F30 -0.00073 0.00298 0.00021
F31 -0.00436 -0.00124 0.00180
F32 0.02177 0.01786 0.06365
V1 0.00081 -0.00181 0.00831
V2 0.00141 -0.00220 0.00836
V3 0.00129 -0.00038 0.00843
Dy1 -0.00151 0.00362 0.00550
Dy2 0.00310 -0.01599 -0.00153
Dy3 0.00146 -0.00150 -0.02729
Pb1 -0.00434 -0.00295 -0.02948
Pb2 -0.00437 0.01100 0.00284

V1 moved by 0.01500 -0.00001 -0.00001
F1 0.01565 -0.01166 0.00326
F2 0.00015 -0.00033 0.00093
F3 -0.00158 0.00152 -0.00589
F4 0.00027 0.00045 0.00025
F5 -0.00011 0.00016 0.00011
F6 0.02286 -0.00378 -0.00366
F7 -0.00009 0.00008 0.00151
F8 0.00012 -0.00062 0.00056
F9 -0.00037 -0.00077 0.00075
F10 0.00008 0.00095 -0.00111
F11 -0.00178 0.00132 -0.00052
F12 -0.00034 0.00120 0.00047
F13 0.00015 0.00013 0.00183
F14 -0.00031 0.00028 -0.00049
F15 0.00010 -0.00011 0.00050
F16 0.02859 0.01819 0.01395
F17 0.00110 -0.00132 0.00196
F18 -0.00172 -0.00077 0.00098
F19 -0.00069 0.00007 0.00037
F20 -0.00388 -0.00042 -0.00379
F21 0.00012 0.00114 -0.00163
F22 -0.00043 0.00055 -0.00020
F23 0.08121 0.01958 -0.03144
F24 -0.00029 0.00572 -0.00056
F25 0.00493 -0.00860 0.00500
F26 0.15070 -0.11945 0.13296
F27 -0.00116 0.00086 -0.00299
F28 -0.00189 -0.00201 -0.00342
F29 -0.00291 0.00262 0.00090
F30 -0.00840 0.00232 -0.00101
F31 0.29232 0.10635 -0.10858
F32 -0.00141 -0.00080 -0.00039
V1 -0.63328 -0.01867 0.00703
V2 0.00289 -0.00022 -0.00490
V3 0.00850 -0.01006 0.00093
Dy1 -0.00051 -0.00062 -0.00118
Dy2 0.05504 0.00987 -0.01163
Dy3 0.00103 -0.00022 0.00022
Pb1 0.00030 0.00170 -0.00051
Pb2 -0.00489 0.00547 0.00943

V1 moved by -0.01500 0.00001 0.00001
F1 -0.01575 0.01118 -0.00394
F2 0.00014 -0.00038 0.00054
F3 0.00034 -0.00041 -0.00034
F4 0.00011 0.00042 -0.00015
F5 0.00012 0.00013 -0.00046
F6 -0.02400 -0.00373 -0.00081
F7 0.00046 -0.00044 0.00174
F8 0.00021 -0.00052 0.00024
F9 -0.00020 -0.00165 0.00036
F10 -0.00079 0.00045 -0.00160
F11 0.00353 0.00113 -0.00159
F12 0.00024 0.00047 0.00036
F13 0.00038 0.00003 0.00064
F14 0.00070 -0.00147 -0.00280
F15 0.00025 -0.00021 -0.00027
F16 -0.02390 -0.00202 0.00029
F17 -0.00200 0.00149 -0.00224
F18 -0.00096 -0.00037 0.00059
F19 0.00192 0.00112 -0.00115
F20 -0.00056 -0.00078 -0.00633
F21 -0.00128 -0.00101 0.00515
F22 -0.00068 0.00098 -0.00022
F23 -0.08700 -0.02186 0.03468
F24 0.00093 -0.00122 0.00071
F25 -0.00377 0.00836 -0.00202
F26 -0.14694 0.12229 -0.12872
F27 0.00293 0.00075 0.00266
F28 -0.00162 -0.00235 -0.00333
F29 0.00192 -0.00584 -0.00130
F30 0.00826 -0.00204 -0.00038
F31 -0.27985 -0.09888 0.10321
F32 -0.00097 -0.00066 -0.00020
V1 0.62370 0.00293 0.00016
V2 -0.00104 -0.00014 0.00009
V3 -0.00592 0.00922 -0.00333
Dy1 -0.00006 -0.00008 -0.00050
Dy2 -0.05448 -0.01089 0.01651
Dy3 0.00015 0.00098 0.00069
Pb1 0.00089 0.00066 0.00072
Pb2 0.00461 -0.00557 -0.00764

V1 moved by 0.00284 0.01473 -0.00001
F1 -0.00337 0.04319 -0.01484
F2 0.00031 0.00114 -0.00111
F3 -0.00167 -0.00782 -0.00147
F4 -0.00011 0.00027 -0.00038
F5 0.00016 0.00000 -0.00025
F6 -0.01315 0.03750 0.00936
F7 -0.00045 -0.00181 0.00002
F8 0.00059 -0.00156 0.00065
F9 -0.00079 0.00176 -0.00002
F10 -0.00247 -0.00088 -0.00420
F11 -0.00201 -0.00461 0.00022
F12 -0.00116 0.00294 0.00031
F13 0.00020 0.00017 0.00139
F14 -0.00133 0.00137 0.00173
F15 0.00184 0.00196 -0.00042
F16 0.01615 0.27527 0.17321
F17 0.00227 0.00362 0.00588
F18 -0.00181 -0.00086 0.00111
F19 0.00547 -0.00606 -0.01245
F20 -0.00184 0.00004 0.00061
F21 -0.00419 -0.01377 -0.00001
F22 0.00030 -0.00102 -0.00003
F23 0.04627 0.03769 -0.02178
F24 0.00386 -0.00888 -0.00108
F25 0.00736 -0.02259 0.00450
F26 -0.09569 0.12057 -0.10147
F27 -0.00164 -0.00908 0.00187
F28 -0.00406 -0.00621 -0.00691
F29 0.00222 -0.01455 -0.00516
F30 -0.01023 0.02254 -0.00534
F31 0.16219 0.08690 -0.06276
F32 -0.00112 -0.00385 0.00166
V1 -0.12970 -0.63584 0.02962
V2 -0.00026 -0.00348 -0.00922
V3 0.00215 0.04505 0.00365
Dy1 -0.00031 -0.00137 0.00516
Dy2 -0.00451 -0.00167 -0.04522
Dy3 -0.00003 0.00466 0.00716
Pb1 0.00068 0.00073 -0.00373
Pb2 0.02992 0.05860 0.04972

V1 moved by -0.00284 -0.01473 0.00001
F1 0.00325 -0.04279 0.01335
F2 -0.00002 -0.00188 0.00263
F3 0.00059 0.00893 -0.00452
F4 0.00051 0.00061 0.00051
F5 -0.00015 0.00031 -0.00006
F6 0.01228 -0.03750 -0.00697
F7 0.00086 0.00144 0.00332
F8 -0.00028 0.00045 0.00015
F9 0.00022 -0.00420 0.00114
F10 0.00180 0.00231 0.00154
F11 0.00374 0.00708 -0.00228
F12 0.00108 -0.00131 0.00052
F13 0.00035 0.00000 0.00112
F14 0.00172 -0.00259 -0.00501
F15 -0.00153 -0.00231 0.00067
F16 -0.01181 -0.28069 -0.17732
F17 -0.00316 -0.00347 -0.00612
F18 -0.00086 -0.00027 0.00047
F19 -0.00441 0.00729 0.01183
F20 -0.00262 -0.00125 -0.01085
F21 0.00311 0.01404 0.00330
F22 -0.00142 0.00255 -0.00039
F23 -0.04367 -0.03581 0.01848
F24 -0.00320 0.01338 0.00129
F25 -0.00619 0.02239 -0.00160
F26 0.09901 -0.12467 0.10944
F27 0.00339 0.01069 -0.00223
F28 0.00055 0.00186 0.00026
F29 -0.00324 0.01122 0.00480
F30 0.01009 -0.02230 0.00400
F31 -0.16678 -0.09108 0.06557
F32 -0.00126 0.00240 -0.00225
V1 0.12933 0.64740 -0.01555
V2 0.00214 0.00314 0.00450
V3 0.00022 -0.04590 -0.00642
Dy1 -0.00027 0.00071 -0.00702
Dy2 0.00510 0.00098 0.04975
Dy3 0.00121 -0.00393 -0.00635
Pb1 0.00051 0.00164 0.00386
Pb2 -0.03016 -0.05881 -0.04754

V1 moved by 0.00248 0.00320 0.01444
F1 0.03547 -0.03841 0.08095
F2 0.00208 0.00556 -0.01477
F3 0.00080 -0.00213 0.00460
F4 -0.00537 -0.00316 -0.01310
F5 0.00448 -0.00270 -0.01236
F6 -0.00730 0.04781 0.06106
F7 -0.00596 0.00115 -0.01029
F8 -0.00035 0.00102 -0.00389
F9 -0.00015 -0.00144 -0.00622
F10 -0.00514 -0.00105 -0.01193
F11 0.00082 0.00098 -0.00152
F12 0.00108 -0.00091 -0.00475
F13 -0.00493 -0.00192 -0.02331
F14 0.00392 -0.00094 -0.01283
F15 0.00121 -0.00063 -0.00615
F16 0.01455 0.22670 0.18809
F17 -0.00365 0.00101 -0.01592
F18 0.00049 0.00078 -0.00351
F19 0.00680 -0.00437 -0.01479
F20 -0.00437 -0.00074 -0.02391
F21 -0.00705 -0.00535 0.01236
F22 -0.00038 0.00104 -0.00705
F23 -0.06939 -0.02122 0.07783
F24 -0.00023 0.00527 -0.00293
F25 0.00051 0.00084 0.00282
F26 0.12450 -0.10879 0.15587
F27 0.00107 0.00428 -0.00695
F28 0.00120 -0.00315 -0.01505
F29 0.00184 -0.01332 -0.00465
F30 -0.00518 -0.00409 -0.00774
F31 -0.02880 -0.00674 0.04640
F32 -0.00211 0.00088 -0.00928
V1 -0.09925 -0.11508 -0.63768
V2 0.00153 -0.00235 0.04776
V3 0.00083 0.01146 0.00753
Dy1 0.00198 0.00232 0.03925
Dy2 0.01883 -0.01547 0.03520
Dy3 0.00309 0.00201 0.03924
Pb1 -0.00009 0.00004 0.04044
Pb2 0.02263 0.04090 0.03117

V1 moved by -0.00248 -0.00320 -0.01444
F1 -0.03334 0.03487 -0.07986
F2 -0.00179 -0.00626 0.01620
F3 -0.00203 0.00327 -0.01082
F4 0.00573 0.00402 0.01316
F5 -0.00446 0.00299 0.01199
F6 0.00615 -0.04674 -0.05932
F7 0.00629 -0.00148 0.01346
F8 0.00067 -0.00214 0.00467
F9 -0.00042 -0.00099 0.00730
F10 0.00443 0.00245 0.00924
F11 0.00102 0.00155 -0.00063
F12 -0.00115 0.00253 0.00556
F13 0.00544 0.00207 0.02567
F14 -0.00351 -0.00027 0.00946
F15 -0.00093 0.00027 0.00640
F16 -0.01033 -0.23185 -0.18447
F17 0.00276 -0.00082 0.01555
F18 -0.00316 -0.00190 0.00507
F19 -0.00564 0.00553 0.01407
F20 -0.00008 -0.00049 0.01363
F21 0.00588 0.00552 -0.00886
F22 -0.00073 0.00048 0.00661
F23 0.07265 0.02211 -0.08349
F24 0.00090 -0.00082 0.00305
F25 0.00061 -0.00102 0.00026
F26 -0.12366 0.11168 -0.14777
F27 0.00073 -0.00259 0.00661
F28 -0.00463 -0.00114 0.00824
F29 -0.00286 0.01009 0.00423
F30 0.00499 0.00424 0.00642
F31 0.01525 0.00226 -0.03954
F32 -0.00028 -0.00231 0.00864
V1 0.10748 0.12363 0.64034
V2 0.00037 0.00208 -0.05231
V3 0.00155 -0.01247 -0.00969
Dy1 -0.00254 -0.00302 -0.04081
Dy2 -0.01802 0.01439 -0.03056
Dy3 -0.00191 -0.00126 -0.03827
Pb1 0.00128 0.00230 -0.04006
Pb2 -0.02272 -0.04066 -0.02938

V2 moved by 0.01500 -0.00001 -0.00001
F1 -0.00061 0.00045 -0.00143
F2 -0.00945 -0.00110 -0.00583
F3 -0.00040 -0.00004 -0.00376
F4 -0.00697 0.00003 -0.00088
F5 0.00599 -0.00102 -0.00395
F6 -0.00059 -0.00319 -0.00179
F7 0.00864 -0.00435 0.00357
F8 0.10424 -0.11408 0.00045
F9 0.00053 -0.00176 0.00056
F10 -0.00106 0.00078 -0.00198
F11 0.00191 0.00133 -0.00112
F12 0.03789 -0.03728 -0.00439
F13 0.02706 0.00276 0.02165
F14 -0.00047 -0.00100 -0.00120
F15 0.06935 0.02617 -0.01402
F16 0.00198 0.00685 0.00655
F17 -0.00034 0.00004 -0.00032
F18 0.27689 0.14841 -0.06503
F19 0.00096 0.00047 -0.00100
F20 0.02449 0.00064 0.02816
F21 -0.00058 0.00009 0.00167
F22 -0.00416 0.00087 0.00450
F23 0.00219 0.00086 -0.00231
F24 -0.00154 -0.00206 -0.00279
F25 0.00052 0.00002 0.00138
F26 0.00220 -0.00124 0.00443
F27 0.00081 0.00118 -0.00010
F28 -0.00672 0.00139 -0.00334
F29 0.00072 -0.00291 -0.00014
F30 -0.00008 -0.00003 -0.00075
F31 -0.00557 -0.00175 0.00318
F32 -0.00055 0.00004 -0.00107
V1 0.00263 -0.00210 -0.00016
V2 -0.57814 -0.03535 0.01577
V3 -0.00241 0.00789 0.00102
Dy1 0.04810 0.00249 0.01553
Dy2 0.00053 -0.00061 0.00260
Dy3 0.00506 0.00024 0.01159
Pb1 -0.00273 0.00706 -0.00691
Pb2 -0.00029 -0.00011 0.00167

V2 moved by -0.01500 0.00001 0.00001
F1 -0.00021 0.00016 -0.00080
F2 0.00973 0.00043 0.00730
F3 -0.00081 0.00114 -0.00244
F4 0.00735 0.00078 0.00098
F5 -0.00595 0.00132 0.00356
F6 -0.00031 -0.00262 -0.00103
F7 -0.00825 0.00400 -0.00030
F8 -0.10626 0.12002 0.00017
F9 -0.00111 -0.00066 0.00054
F10 0.00040 0.00064 -0.00069
F11 -0.00008 0.00117 -0.00101
F12 -0.03715 0.03580 0.00484
F13 -0.02537 -0.00228 -0.01705
F14 0.00085 -0.00022 -0.00210
F15 -0.07741 -0.03361 0.01536
F16 0.00233 0.00570 0.00549
F17 -0.00056 0.00011 0.00006
F18 -0.25919 -0.13502 0.06003
F19 0.00026 0.00076 0.00029
F20 -0.02973 -0.00182 -0.04233
F21 -0.00063 0.00007 0.00190
F22 0.00307 0.00062 -0.00488
F23 0.00204 0.00066 -0.00187
F24 0.00228 0.00645 0.00286
F25 0.00063 -0.00026 0.00165
F26 0.00475 -0.00281 0.00710
F27 0.00099 0.00046 -0.00020
F28 0.00325 -0.00573 -0.00345
F29 -0.00172 -0.00042 -0.00026
F30 -0.00012 0.00030 -0.00058
F31 -0.00514 -0.00164 0.00261
F32 -0.00183 -0.00150 0.00047
V1 -0.00129 0.00110 -0.00138
V2 0.56912 0.02357 -0.01259
V3 0.00469 -0.00858 -0.00334
Dy1 -0.04867 -0.00343 -0.01717
Dy2 0.00008 -0.00028 0.00200
Dy3 -0.00384 0.00046 -0.01077
Pb1 0.00385 -0.00463 0.00709
Pb2 0.00000 -0.00011 -0.00004

V2 moved by 0.00284 0.01473 -0.00001
F1 -0.00030 0.00033 -0.00096
F2 0.00286 -0.00063 -0.01631
F3 -0.00101 -0.00187 -0.00395
F4 -0.00543 -0.01618 -0.00415
F5 -0.00116 -0.01050 0.00511
F6 -0.00048 -0.00285 -0.00153
F7 0.00120 -0.02222 0.00729
F8 -0.10656 0.17397 -0.00070
F9 0.00039 -0.00755 -0.00198
F10 -0.00112 0.00142 -0.00332
F11 -0.00284 -0.00315 -0.00106
F12 -0.04059 0.11424 0.00909
F13 0.00933 0.02805 0.02052
F14 0.00026 -0.00165 -0.00098
F15 0.08198 0.07462 -0.01230
F16 0.00221 0.00770 0.00765
F17 -0.00025 -0.00054 0.00048
F18 0.19170 0.13253 -0.04664
F19 0.00087 0.00063 -0.00128
F20 0.00342 0.02338 0.00267
F21 -0.00054 0.00016 0.00145
F22 -0.00297 0.00243 0.00605
F23 0.00205 0.00083 -0.00197
F24 0.00678 -0.01513 -0.00982
F25 0.00040 0.00027 0.00149
F26 0.00267 -0.00101 0.00503
F27 0.00097 0.00176 0.00017
F28 -0.00763 -0.01762 0.00748
F29 0.00156 -0.01471 0.00049
F30 0.00006 -0.00048 -0.00078
F31 -0.00497 -0.00125 0.00278
F32 0.00045 0.00153 0.00091
V1 0.00100 -0.00408 -0.00221
V2 -0.13663 -0.61393 0.01261
V3 0.00532 0.05130 0.00222
Dy1 -0.00711 0.11845 0.01275
Dy2 0.00006 -0.00008 0.00102
Dy3 0.00067 -0.01299 0.01269
Pb1 0.00363 0.01584 -0.01267
Pb2 -0.00024 -0.00091 0.00266

V2 moved by -0.00284 -0.01473 0.00001
F1 -0.00053 0.00027 -0.00128
F2 -0.00260 -0.00018 0.01789
F3 -0.00022 0.00299 -0.00230
F4 0.00585 0.01713 0.00440
F5 0.00117 0.01081 -0.00535
F6 -0.00043 -0.00296 -0.00130
F7 -0.00088 0.02193 -0.00423
F8 0.09696 -0.16439 0.00129
F9 -0.00096 0.00509 0.00312
F10 0.00044 -0.00001 0.00064
F11 0.00466 0.00568 -0.00111
F12 0.04696 -0.12162 -0.00963
F13 -0.00828 -0.02741 -0.01576
F14 0.00013 0.00044 -0.00232
F15 -0.08990 -0.07927 0.01361
F16 0.00210 0.00483 0.00437
F17 -0.00066 0.00070 -0.00075
F18 -0.18220 -0.13002 0.04474
F19 0.00037 0.00059 0.00055
F20 -0.00842 -0.02489 -0.01726
F21 -0.00067 0.00000 0.00210
F22 0.00184 -0.00085 -0.00651
F23 0.00219 0.00069 -0.00221
F24 -0.00611 0.01968 0.00988
F25 0.00075 -0.00051 0.00154
F26 0.00427 -0.00304 0.00650
F27 0.00082 -0.00012 -0.00050
F28 0.00418 0.01337 -0.01436
F29 -0.00259 0.01141 -0.00095
F30 -0.00025 0.00075 -0.00055
F31 -0.00575 -0.00215 0.00301
F32 -0.00284 -0.00297 -0.00152
V1 0.00034 0.00311 0.00067
V2 0.13815 0.61272 -0.01121
V3 -0.00283 -0.05230 -0.00421
Dy1 0.00634 -0.11956 -0.01465
Dy2 0.00055 -0.00082 0.00361
Dy3 0.00051 0.01385 -0.01170
Pb1 -0.00243 -0.01358 0.01274
Pb2 -0.00005 0.00069 -0.00098

V2 moved by 0.00248 0.00320 0.01444
F1 -0.00843 0.00640 -0.01651
F2 -0.00684 -0.01662 0.00974
F3 -0.00309 0.00049 -0.00779
F4 0.00534 0.00164 0.01218
F5 -0.00290 0.00626 0.00927
F6 -0.00321 -0.01433 -0.01583
F7 0.00972 -0.00826 0.02136
F8 0.00046 0.00647 0.03410
F9 0.00201 -0.01566 -0.00366
F10 -0.00771 -0.00150 -0.01421
F11 -0.00372 -0.00388 -0.00054
F12 -0.01883 0.04585 0.03824
F13 0.00980 0.00631 0.11135
F14 0.00328 -0.00049 -0.00848
F15 0.03325 0.03061 0.03235
F16 0.00187 0.00314 0.00002
F17 -0.00360 0.00044 -0.01087
F18 -0.00557 0.00122 0.03285
F19 0.00703 -0.00136 -0.01404
F20 0.04739 0.01457 0.41958
F21 0.00050 0.00018 -0.00514
F22 -0.00605 0.01210 -0.00436
F23 0.01014 0.00450 -0.01487
F24 0.00222 -0.00978 -0.00062
F25 0.00071 0.00071 -0.00471
F26 -0.00427 0.00447 -0.00650
F27 -0.00051 0.00291 -0.00956
F28 -0.01119 -0.00831 0.01357
F29 -0.00136 0.00629 0.00069
F30 -0.00066 -0.00065 -0.00683
F31 0.00227 0.00133 -0.00492
F32 -0.00014 0.00683 -0.01246
V1 -0.00140 -0.00780 0.05097
V2 -0.08717 -0.12674 -0.70476
V3 0.01112 0.01927 -0.01114
Dy1 -0.00277 0.02599 -0.06068
Dy2 0.00360 -0.00491 0.03563
Dy3 0.03138 0.01757 0.07332
Pb1 -0.00388 -0.00984 0.00677
Pb2 0.00122 0.00469 0.03653

V2 moved by -0.00248 -0.00320 -0.01444
F1 0.00759 -0.00577 0.01423
F2 0.00719 0.01596 -0.00840
F3 0.00189 0.00062 0.00166
F4 -0.00498 -0.00076 -0.01213
F5 0.00294 -0.00596 -0.00973
F6 0.00229 0.00849 0.01296
F7 -0.00930 0.00790 -0.01800
F8 0.00147 -0.01007 -0.03305
F9 -0.00257 0.01335 0.00479
F10 0.00699 0.00291 0.01152
F11 0.00542 0.00627 -0.00156
F12 0.01818 -0.04297 -0.03633
F13 -0.01202 -0.00698 -0.12622
F14 -0.00287 -0.00072 0.00513
F15 -0.03147 -0.02965 -0.03115
F16 0.00244 0.00945 0.01202
F17 0.00268 -0.00029 0.01056
F18 -0.00031 -0.00415 -0.03002
F19 -0.00581 0.00258 0.01332
F20 -0.04789 -0.01614 -0.39166
F21 -0.00169 -0.00003 0.00867
F22 0.00501 -0.01063 0.00389
F23 -0.00589 -0.00296 0.01066
F24 -0.00165 0.01420 0.00093
F25 0.00043 -0.00093 0.00772
F26 0.01110 -0.00845 0.01787
F27 0.00230 -0.00127 0.00922
F28 0.00763 0.00388 -0.02019
F29 0.00033 -0.00940 -0.00106
F30 0.00048 0.00091 0.00548
F31 -0.01288 -0.00468 0.01061
F32 -0.00226 -0.00833 0.01187
V1 0.00273 0.00663 -0.05225
V2 0.08863 0.12942 0.67598
V3 -0.00847 -0.02000 0.00839
Dy1 0.00220 -0.02675 0.05925
Dy2 -0.00299 0.00402 -0.03092
Dy3 -0.03043 -0.01693 -0.07292
Pb1 0.00509 0.01221 -0.00635
Pb2 -0.00150 -0.00489 -0.03479

V3 moved by 0.01500 -0.00001 -0.00001
F1 -0.00054 0.00042 -0.00057
F2 0.00062 -0.00323 0.00363
F3 0.10069 -0.01866 0.14190
F4 0.00248 0.00015 0.00071
F5 -0.00147 0.00160 -0.00060
F6 -0.00122 -0.00151 -0.00157
F7 0.00723 0.00531 -0.00623
F8 -0.00311 0.00042 0.00083
F9 -0.00034 -0.00103 0.00057
F10 -0.00024 0.00070 -0.00080
F11 0.28309 0.10425 -0.09554
F12 0.00567 -0.00524 0.00294
F13 0.00069 -0.00029 0.00125
F14 0.00009 -0.00058 -0.00151
F15 -0.00158 0.00135 -0.00085
F16 0.00050 0.00498 0.00495
F17 -0.00043 0.00005 -0.00007
F18 -0.00023 -0.00065 0.00013
F19 0.00083 0.00075 -0.00040
F20 -0.00156 -0.00119 -0.01143
F21 -0.00271 -0.00016 0.00448
F22 -0.00046 0.00059 -0.00014
F23 0.00174 0.00032 -0.00161
F24 0.05857 -0.10147 -0.04403
F25 -0.00024 0.00024 -0.00005
F26 0.00431 -0.00101 0.00479
F27 0.00112 0.00115 0.00029
F28 0.03155 0.00897 0.00442
F29 0.02607 -0.04278 -0.00904
F30 0.00003 -0.00066 -0.00035
F31 -0.00938 -0.00272 0.00469
F32 -0.00122 -0.00088 -0.00032
V1 0.00784 -0.00091 -0.00223
V2 -0.00255 0.00456 0.00735
V3 -0.55408 0.04814 0.01843
Dy1 0.04464 -0.00238 -0.02748
Dy2 -0.00056 0.00055 0.00216
Dy3 0.00092 0.00081 -0.00060
Pb1 0.00005 0.00124 0.00049
Pb2 0.00324 -0.00111 0.00140

V3 moved by -0.01500 0.00001 0.00001
F1 -0.00030 0.00019 -0.00167
F2 -0.00034 0.00249 -0.00210
F3 -0.10167 0.01885 -0.14242
F4 -0.00208 0.00073 -0.00057
F5 0.00149 -0.00129 0.00028
F6 0.00032 -0.00431 -0.00128
F7 -0.00713 -0.00569 0.00871
F8 0.00332 -0.00138 0.00003
F9 -0.00023 -0.00142 0.00055
F10 -0.00046 0.00071 -0.00188
F11 -0.30514 -0.11338 0.10377
F12 -0.00571 0.00682 -0.00206
F13 -0.00016 0.00046 0.00122
F14 0.00029 -0.00063 -0.00178
F15 0.00187 -0.00171 0.00109
F16 0.00379 0.00750 0.00704
F17 -0.00047 0.00011 -0.00018
F18 -0.00246 -0.00047 0.00145
F19 0.00041 0.00046 -0.00033
F20 -0.00293 -0.00002 0.00121
F21 0.00150 0.00032 -0.00097
F22 -0.00066 0.00095 -0.00028
F23 0.00251 0.00121 -0.00258
F24 -0.06039 0.10429 0.04403
F25 0.00141 -0.00049 0.00308
F26 0.00264 -0.00303 0.00673
F27 0.00066 0.00049 -0.00061
F28 -0.02879 -0.01062 -0.01506
F29 -0.02701 0.03709 0.00868
F30 -0.00022 0.00093 -0.00098
F31 -0.00129 -0.00065 0.00106
F32 -0.00115 -0.00056 -0.00027
V1 -0.00658 -0.00004 0.00082
V2 0.00454 -0.00507 -0.01207
V3 0.57655 -0.03513 -0.03165
Dy1 -0.04515 0.00187 0.02519
Dy2 0.00116 -0.00144 0.00243
Dy3 0.00027 -0.00006 0.00144
Pb1 0.00114 0.00112 -0.00034
Pb2 -0.00356 0.00090 0.00029

V3 moved by 0.00284 0.01473 -0.00001
F1 0.00009 -0.00167 -0.00157
F2 -0.00014 -0.00463 0.00476
F3 -0.00073 0.03411 -0.00460
F4 0.00216 0.00276 0.00210
F5 -0.00116 0.00263 0.00152
F6 -0.00062 -0.00711 -0.00311
F7 -0.00393 0.03352 -0.00554
F8 0.00574 -0.00754 -0.00275
F9 -0.00026 -0.00175 0.00079
F10 -0.00031 0.00056 -0.00083
F11 0.16438 0.10109 -0.05812
F12 0.00730 -0.01481 0.00281
F13 -0.00097 -0.00300 -0.00249
F14 0.00023 -0.00051 -0.00157
F15 -0.00654 -0.01205 0.00269
F16 0.00232 -0.01029 -0.00740
F17 -0.00051 0.00010 -0.00035
F18 -0.01001 -0.00814 0.00032
F19 0.00081 0.00060 -0.00025
F20 -0.00320 -0.00838 -0.00926
F21 -0.00184 0.00024 0.00490
F22 -0.00076 0.00137 -0.00066
F23 0.00057 -0.00189 -0.00301
F24 -0.07235 0.21178 0.07487
F25 -0.00048 0.00149 0.00136
F26 0.01211 -0.01478 0.01644
F27 0.00132 0.00166 0.00019
F28 0.01787 0.04273 0.00034
F29 -0.05679 0.31326 0.04455
F30 0.00025 -0.00152 -0.00054
F31 -0.00529 -0.00616 0.00338
F32 -0.00116 -0.00037 -0.00043
V1 -0.00737 0.04674 0.00259
V2 0.00830 0.05108 0.00675
V3 -0.06181 -0.73851 -0.03717
Dy1 0.00852 -0.00345 -0.03381
Dy2 0.00034 -0.00098 0.00509
Dy3 0.00155 0.00193 0.00062
Pb1 0.00080 -0.00050 -0.00042
Pb2 0.00158 0.00048 -0.00219

V3 moved by -0.00284 -0.01473 0.00001
F1 -0.00095 0.00230 -0.00074
F2 0.00042 0.00390 -0.00325
F3 -0.00232 -0.03237 -0.00492
F4 -0.00177 -0.00188 -0.00200
F5 0.00116 -0.00231 -0.00184
F6 -0.00030 0.00121 0.00021
F7 0.00505 -0.03409 0.01029
F8 -0.00542 0.00636 0.00360
F9 -0.00031 -0.00069 0.00032
F10 -0.00039 0.00085 -0.00186
F11 -0.16998 -0.09851 0.05876
F12 -0.00735 0.01637 -0.00189
F13 0.00150 0.00315 0.00496
F14 0.00016 -0.00070 -0.00174
F15 0.00682 0.01166 -0.00237
F16 0.00201 0.02278 0.01923
F17 -0.00039 0.00005 0.00009
F18 0.00735 0.00703 0.00141
F19 0.00043 0.00061 -0.00048
F20 -0.00118 0.00711 -0.00066
F21 0.00062 -0.00011 -0.00132
F22 -0.00036 0.00015 0.00023
F23 0.00366 0.00341 -0.00124
F24 0.08170 -0.22380 -0.08319
F25 0.00162 -0.00171 0.00169
F26 -0.00530 0.01097 -0.00520
F27 0.00048 0.00000 -0.00050
F28 -0.01993 -0.04685 -0.00792
F29 0.04832 -0.29019 -0.04022
F30 -0.00044 0.00177 -0.00080
F31 -0.00532 0.00276 0.00229
F32 -0.00121 -0.00107 -0.00017
V1 0.00878 -0.04768 -0.00353
V2 -0.00657 -0.05123 -0.01197
V3 0.07003 0.72709 0.03855
Dy1 -0.00904 0.00263 0.03197
Dy2 0.00028 0.00005 -0.00044
Dy3 -0.00038 -0.00117 0.00022
Pb1 0.00040 0.00286 0.00060
Pb2 -0.00187 -0.00064 0.00383

V3 moved by 0.00248 0.00320 0.01444
F1 -0.00386 0.00111 -0.00870
F2 0.00285 0.00847 -0.01503
F3 0.16551 -0.02681 0.32773
F4 -0.00532 -0.00517 -0.01811
F5 0.00374 -0.00401 -0.01443
F6 -0.00205 -0.00369 -0.00798
F7 0.00040 0.01085 0.05048
F8 0.00371 -0.01144 -0.00166
F9 -0.00075 0.00156 -0.00598
F10 -0.00480 0.00037 -0.01326
F11 -0.01316 0.00254 0.04076
F12 -0.00188 0.00720 0.00060
F13 -0.00279 -0.00165 -0.01198
F14 0.00457 -0.00183 -0.01336
F15 0.00038 0.00490 0.00064
F16 0.00064 -0.00452 0.00117
F17 -0.00445 -0.00058 -0.01185
F18 -0.00676 -0.00523 0.00047
F19 0.00505 0.00005 -0.01196
F20 -0.00130 -0.00242 0.00890
F21 0.00181 0.00244 -0.00835
F22 0.00050 -0.00144 -0.00646
F23 0.00373 0.00022 -0.00807
F24 -0.05475 0.14731 0.08227
F25 0.00122 -0.00231 -0.00805
F26 0.00514 -0.00385 0.01059
F27 -0.00107 -0.00022 -0.00950
F28 -0.04071 -0.00830 0.05634
F29 -0.01580 0.08055 0.03761
F30 -0.00116 0.00285 -0.00647
F31 -0.00611 -0.00270 0.00361
F32 -0.00294 -0.00160 -0.00943
V1 0.00190 0.01426 0.00685
V2 0.00416 0.01412 -0.00975
V3 -0.06857 -0.19282 -0.62288
Dy1 0.02747 -0.02154 0.04331
Dy2 0.00174 0.00320 0.03605
Dy3 0.00268 -0.00059 0.03524
Pb1 -0.00037 0.00453 0.04079
Pb2 0.00141 -0.00374 0.03986

V3 moved by -0.00248 -0.00320 -0.01444
F1 0.00308 -0.00056 0.00654
F2 -0.00257 -0.00922 0.01652
F3 -0.15079 0.02316 -0.30853
F4 0.00566 0.00603 0.01829
F5 -0.00373 0.00432 0.01415
F6 0.00114 -0.00201 0.00520
F7 -0.00422 -0.00979 -0.05543
F8 -0.00344 0.01047 0.00247
F9 0.00018 -0.00400 0.00710
F10 0.00409 0.00104 0.01059
F11 0.01783 0.00091 -0.04380
F12 0.00177 -0.00556 0.00020
F13 0.00332 0.00183 0.01439
F14 -0.00417 0.00062 0.01006
F15 -0.00005 -0.00525 -0.00042
F16 0.00362 0.01696 0.01086
F17 0.00356 0.00074 0.01158
F18 0.00419 0.00420 0.00109
F19 -0.00383 0.00117 0.01124
F20 -0.00317 0.00115 -0.01914
F21 -0.00297 -0.00224 0.01186
F22 -0.00161 0.00297 0.00604
F23 0.00043 0.00125 0.00395
F24 0.05819 -0.14723 -0.08048
F25 -0.00009 0.00206 0.01101
F26 0.00181 -0.00015 0.00092
F27 0.00285 0.00186 0.00918
F28 0.03766 0.00403 -0.06219
F29 0.01459 -0.08368 -0.03872
F30 0.00098 -0.00257 0.00514
F31 -0.00462 -0.00069 0.00219
F32 0.00056 0.00015 0.00882
V1 -0.00050 -0.01521 -0.00860
V2 -0.00237 -0.01475 0.00524
V3 0.05371 0.19844 0.60237
Dy1 -0.02829 0.02110 -0.04507
Dy2 -0.00116 -0.00404 -0.03146
Dy3 -0.00149 0.00135 -0.03438
Pb1 0.00157 -0.00219 -0.04068
Pb2 -0.00170 0.00343 -0.03813

Dy1 moved by 0.01500 -0.00001 -0.00001
F1 -0.00090 0.00062 -0.00204
F2 0.00881 -0.00104 0.00104
F3 -0.00434 0.00061 -0.00706
F4 0.04310 0.02763 0.02310
F5 0.00002 -0.00917 -0.00441
F6 -0.00060 -0.00334 -0.00215
F7 0.03419 -0.01353 0.01649
F8 -0.00113 0.00277 0.00065
F9 -0.00477 0.00117 0.00068
F10 -0.00049 0.00067 -0.00192
F11 -0.00053 0.00182 -0.00471
F12 0.00061 0.00718 0.00070
F13 -0.00267 0.00062 0.00054
F14 0.00404 -0.00094 -0.00619
F15 -0.00827 -0.00280 0.00591
F16 0.00216 0.00580 0.00565
F17 -0.00087 -0.00026 0.00029
F18 -0.00404 0.00139 0.00192
F19 0.00089 0.00060 -0.00099
F20 -0.00486 0.00050 -0.00225
F21 -0.00046 0.00017 0.00107
F22 -0.00001 -0.00394 -0.00198
F23 0.00260 0.00097 -0.00290
F24 -0.00460 0.00462 0.00027
F25 0.00074 -0.00035 0.00105
F26 0.00326 -0.00168 0.00538
F27 0.00080 0.00054 -0.00094
F28 0.00397 -0.00380 -0.03172
F29 -0.00385 -0.00335 -0.00289
F30 -0.00018 0.00049 -0.00127
F31 -0.00506 -0.00160 0.00260
F32 -0.00077 0.00046 0.00065
V1 0.00044 -0.00049 0.00168
V2 0.04891 -0.01612 -0.00961
V3 0.04638 -0.00013 0.02027
Dy1 -0.18222 -0.00358 -0.02615
Dy2 -0.00050 0.00020 0.00552
Dy3 -0.00045 0.00279 -0.00096
Pb1 0.03048 0.00475 0.01128
Pb2 0.00018 -0.00018 0.00339

Dy1 moved by -0.01500 0.00001 0.00001
F1 0.00005 0.00001 -0.00024
F2 -0.00829 0.00031 0.00051
F3 0.00311 0.00049 0.00082
F4 -0.04641 -0.02921 -0.02576
F5 0.00024 0.00895 0.00342
F6 -0.00032 -0.00251 -0.00073
F7 -0.03034 0.01178 -0.01063
F8 0.00152 -0.00402 0.00016
F9 0.00428 -0.00364 0.00054
F10 -0.00025 0.00075 -0.00085
F11 0.00229 0.00068 0.00251
F12 -0.00214 -0.00441 0.00035
F13 0.00329 -0.00048 0.00202
F14 -0.00367 -0.00027 0.00290
F15 0.00914 0.00329 -0.00546
F16 0.00215 0.00674 0.00637
F17 -0.00003 0.00042 -0.00058
F18 0.00149 -0.00251 -0.00037
F19 0.00037 0.00059 0.00021
F20 0.00046 -0.00174 -0.00796
F21 -0.00075 -0.00001 0.00247
F22 -0.00109 0.00551 0.00159
F23 0.00166 0.00057 -0.00133
F24 0.00524 -0.00016 -0.00016
F25 0.00041 0.00012 0.00196
F26 0.00367 -0.00235 0.00613
F27 0.00098 0.00112 0.00059
F28 -0.00760 -0.00068 0.02620
F29 0.00280 0.00008 0.00240
F30 -0.00001 -0.00023 -0.00008
F31 -0.00564 -0.00178 0.00317
F32 -0.00159 -0.00190 -0.00127
V1 0.00089 -0.00053 -0.00305
V2 -0.04782 0.01635 0.00494
V3 -0.04346 -0.00078 -0.02206
Dy1 0.18288 0.00549 0.02324
Dy2 0.00111 -0.00110 -0.00082
Dy3 0.00142 -0.00219 0.00202
Pb1 -0.02957 -0.00264 -0.01158
Pb2 -0.00046 -0.00002 -0.00159

Dy1 moved by 0.00284 0.01473 -0.00001
F1 -0.00098 0.00075 -0.00215
F2 -0.00334 0.04988 -0.04933
F3 0.00003 0.00075 -0.00070
F4 0.04004 0.03004 0.01787
F5 -0.00747 0.02239 0.01290
F6 -0.00046 -0.00302 -0.00153
F7 -0.00880 0.01092 -0.00099
F8 0.02019 -0.04634 0.00240
F9 -0.00608 0.01615 0.00094
F10 0.00203 0.00017 0.00299
F11 -0.00003 0.00064 0.00025
F12 -0.00484 -0.00359 0.00014
F13 -0.00075 -0.00848 0.00836
F14 0.00114 -0.00056 -0.00638
F15 -0.00918 0.01435 0.01387
F16 0.00219 0.00649 0.00559
F17 -0.00120 0.00005 -0.00218
F18 -0.00982 -0.01159 0.00445
F19 0.00000 0.00113 0.00129
F20 -0.00394 -0.00749 -0.01084
F21 -0.00064 -0.00008 0.00218
F22 0.00475 -0.01271 -0.00079
F23 0.00268 0.00111 -0.00292
F24 -0.00029 -0.00032 0.00055
F25 0.00113 -0.00118 0.00149
F26 0.00301 -0.00183 0.00494
F27 0.00059 -0.00135 0.00007
F28 0.00019 0.00407 -0.01252
F29 -0.00286 0.00479 0.00123
F30 -0.00054 0.00186 -0.00081
F31 -0.00486 -0.00150 0.00232
F32 -0.00444 -0.00720 -0.00214
V1 0.00035 -0.00153 0.00267
V2 0.01350 0.11509 -0.00340
V3 0.00770 -0.00277 -0.01829
Dy1 -0.03902 -0.19220 0.01663
Dy2 0.00085 0.00049 0.00671
Dy3 0.00942 0.01696 -0.02554
Pb1 0.00007 0.00485 0.03282
Pb2 -0.00028 0.00081 -0.00212

Dy1 moved by -0.00284 -0.01473 0.00001
F1 0.00014 -0.00013 -0.00010
F2 0.00351 -0.04879 0.04734
F3 -0.00120 0.00034 -0.00539
F4 -0.04213 -0.03001 -0.01964
F5 0.00827 -0.02287 -0.01449
F6 -0.00045 -0.00280 -0.00130
F7 0.00943 -0.01126 0.00452
F8 -0.02020 0.04530 -0.00163
F9 0.00547 -0.01846 0.00020
F10 -0.00272 0.00124 -0.00564
F11 0.00172 0.00177 -0.00234
F12 0.00378 0.00605 0.00083
F13 0.00122 0.00864 -0.00574
F14 -0.00073 -0.00065 0.00307
F15 0.01102 -0.01108 -0.01234
F16 0.00212 0.00610 0.00646
F17 0.00030 0.00011 0.00191
F18 0.00718 0.01055 -0.00290
F19 0.00122 0.00008 -0.00200
F20 -0.00059 0.00628 0.00046
F21 -0.00057 0.00023 0.00139
F22 -0.00578 0.01408 0.00044
F23 0.00157 0.00042 -0.00127
F24 0.00105 0.00452 -0.00048
F25 0.00003 0.00094 0.00155
F26 0.00392 -0.00220 0.00657
F27 0.00120 0.00299 -0.00037
F28 -0.00394 -0.00842 0.00606
F29 0.00180 -0.00795 -0.00160
F30 0.00035 -0.00159 -0.00051
F31 -0.00583 -0.00188 0.00346
F32 0.00204 0.00570 0.00156
V1 0.00097 0.00045 -0.00414
V2 -0.01070 -0.11565 -0.00111
V3 -0.00511 0.00237 0.01538
Dy1 0.03907 0.18654 -0.01323
Dy2 -0.00024 -0.00137 -0.00210
Dy3 -0.00822 -0.01620 0.02603
Pb1 0.00104 -0.00237 -0.03262
Pb2 -0.00001 -0.00102 0.00374

Dy1 moved by 0.00248 0.00320 0.01444
F1 -0.00706 0.00471 -0.01407
F2 0.00529 -0.03182 0.06068
F3 -0.00540 0.00306 -0.01779
F4 0.05481 0.02989 0.04345
F5 -0.01104 0.02087 0.03072
F6 -0.00275 -0.01109 -0.01280
F7 0.03529 -0.00975 0.03238
F8 0.00156 -0.00439 0.01002
F9 -0.00031 0.00733 -0.00658
F10 -0.00306 0.00165 -0.01174
F11 0.00759 0.00601 -0.00591
F12 -0.00389 0.00208 0.01516
F13 0.00699 0.00208 0.03621
F14 0.00249 -0.00407 -0.01435
F15 -0.00908 0.00116 0.02041
F16 0.00160 -0.00297 -0.00347
F17 -0.00451 -0.00114 -0.01197
F18 -0.00887 -0.00623 0.00963
F19 0.00385 -0.00002 -0.00994
F20 -0.00239 -0.00198 0.00677
F21 0.00087 0.00081 -0.00570
F22 0.00210 -0.00731 -0.00088
F23 0.00863 0.00336 -0.01291
F24 -0.00070 0.01451 -0.00016
F25 0.00133 -0.00091 -0.00456
F26 0.00017 0.00153 -0.00057
F27 -0.00039 0.00024 -0.00743
F28 -0.01324 -0.00217 0.05306
F29 0.00176 -0.00676 -0.00691
F30 -0.00100 0.00142 -0.00666
F31 -0.00250 -0.00087 -0.00095
F32 -0.00320 -0.00456 -0.00614
V1 0.00027 0.00539 0.03905
V2 0.02533 0.03307 -0.06850
V3 -0.01723 -0.02844 0.05235
Dy1 -0.05434 -0.02199 -0.30776
Dy2 0.00243 0.00068 0.03582
Dy3 -0.01100 -0.01770 0.01653
Pb1 -0.00177 0.02288 0.04331
Pb2 0.00141 0.00151 0.03218

Dy1 moved by -0.00248 -0.00320 -0.01444
F1 0.00623 -0.00410 0.01184
F2 -0.00479 0.03424 -0.06216
F3 0.00423 -0.00194 0.01166
F4 -0.05816 -0.03106 -0.04502
F5 0.01257 -0.02273 -0.03323
F6 0.00184 0.00527 0.00996
F7 -0.03263 0.00841 -0.02785
F8 -0.00125 0.00324 -0.00927
F9 -0.00026 -0.00980 0.00771
F10 0.00234 -0.00027 0.00906
F11 -0.00589 -0.00353 0.00382
F12 0.00356 -0.00016 -0.01433
F13 -0.00653 -0.00194 -0.03398
F14 -0.00204 0.00291 0.01109
F15 0.00982 -0.00047 -0.01993
F16 0.00271 0.01545 0.01543
F17 0.00362 0.00131 0.01169
F18 0.00635 0.00524 -0.00815
F19 -0.00261 0.00122 0.00919
F20 -0.00204 0.00079 -0.01679
F21 -0.00206 -0.00065 0.00922
F22 -0.00319 0.00887 0.00043
F23 -0.00440 -0.00184 0.00873
F24 0.00139 -0.00996 0.00035
F25 -0.00018 0.00069 0.00758
F26 0.00678 -0.00557 0.01210
F27 0.00218 0.00142 0.00710
F28 0.00740 -0.00293 -0.05565
F29 -0.00280 0.00357 0.00650
F30 0.00082 -0.00117 0.00533
F31 -0.00821 -0.00253 0.00674
F32 0.00082 0.00313 0.00550
V1 0.00107 -0.00632 -0.04051
V2 -0.02338 -0.03368 0.06373
V3 0.01954 0.02727 -0.05478
Dy1 0.05565 0.02329 0.30736
Dy2 -0.00182 -0.00160 -0.03122
Dy3 0.01223 0.01856 -0.01552
Pb1 0.00285 -0.02082 -0.04322
Pb2 -0.00171 -0.00170 -0.03048

Dy2 moved by 0.01500 -0.00001 -0.00001
F1 0.01484 0.01087 0.01120
F2 0.00055 -0.00031 0.00063
F3 -0.00048 0.00061 -0.00284
F4 0.00005 0.00086 0.00112
F5 0.00224 -0.00137 -0.00389
F6 -0.00346 0.00161 0.00025
F7 -0.00027 -0.00006 0.00070
F8 0.00015 -0.00038 0.00002
F9 -0.00105 -0.00605 -0.00189
F10 -0.00233 -0.00036 0.00199
F11 0.00137 0.00144 -0.00145
F12 -0.00005 0.00085 0.00014
F13 0.00034 0.00048 -0.00053
F14 -0.00184 -0.00711 -0.01111
F15 0.00027 -0.00010 -0.00021
F16 -0.00129 0.00604 0.00361
F17 0.04195 0.02754 0.01227
F18 -0.00134 -0.00051 0.00056
F19 0.00441 0.00183 -0.00228
F20 -0.00234 -0.00061 -0.00634
F21 -0.00435 -0.00152 0.00072
F22 -0.00323 0.00119 0.00146
F23 -0.00546 0.00201 -0.00763
F24 0.00038 0.00225 -0.00019
F25 0.02569 -0.03212 -0.02317
F26 -0.00156 0.00038 0.00477
F27 0.02854 0.02521 -0.01182
F28 -0.00139 -0.00207 -0.00419
F29 -0.00037 -0.00211 -0.00058
F30 0.00544 -0.00868 -0.00006
F31 -0.00806 -0.00055 0.00077
F32 0.00706 0.00581 -0.00608
V1 0.05532 -0.01578 0.01222
V2 0.00116 -0.00047 0.00109
V3 0.00036 -0.00023 0.00042
Dy1 -0.00109 0.00037 0.00132
Dy2 -0.20593 0.00261 0.00935
Dy3 -0.01081 0.00331 -0.00551
Pb1 0.03571 0.00089 0.01909
Pb2 0.03088 -0.01569 0.00608

Dy2 moved by -0.01500 0.00001 0.00001
F1 -0.01791 -0.00991 -0.01593
F2 -0.00026 -0.00041 0.00086
F3 -0.00074 0.00050 -0.00338
F4 0.00033 0.00002 -0.00099
F5 -0.00219 0.00167 0.00350
F6 0.00250 -0.00753 -0.00312
F7 0.00064 -0.00030 0.00255
F8 0.00016 -0.00074 0.00077
F9 0.00046 0.00354 0.00295
F10 0.00162 0.00178 -0.00456
F11 0.00043 0.00106 -0.00069
F12 -0.00004 0.00080 0.00069
F13 0.00020 -0.00032 0.00300
F14 0.00192 0.00606 0.00844
F15 0.00006 -0.00022 0.00045
F16 0.00562 0.00647 0.00843
F17 -0.03824 -0.02537 -0.01076
F18 -0.00133 -0.00062 0.00101
F19 -0.00322 -0.00063 0.00156
F20 -0.00212 -0.00061 -0.00390
F21 0.00318 0.00178 0.00275
F22 0.00212 0.00032 -0.00189
F23 0.01009 -0.00021 0.00261
F24 0.00029 0.00221 0.00034
F25 -0.02354 0.02977 0.02503
F26 0.00848 -0.00442 0.00675
F27 -0.02827 -0.02580 0.01245
F28 -0.00211 -0.00228 -0.00255
F29 -0.00064 -0.00117 0.00016
F30 -0.00579 0.00923 -0.00128
F31 -0.00261 -0.00286 0.00504
F32 -0.00905 -0.00730 0.00578
V1 -0.05420 0.01502 -0.01405
V2 0.00071 0.00012 -0.00578
V3 0.00208 -0.00062 -0.00276
Dy1 0.00052 -0.00105 -0.00302
Dy2 0.20408 -0.00171 -0.00439
Dy3 0.01197 -0.00252 0.00634
Pb1 -0.03426 0.00141 -0.01800
Pb2 -0.03090 0.01491 -0.00437

Dy2 moved by 0.00284 0.01473 -0.00001
F1 -0.00596 0.01341 -0.00755
F2 -0.00077 -0.00280 0.00233
F3 -0.00148 0.00060 -0.00593
F4 -0.00018 0.00064 -0.00182
F5 -0.00075 0.00200 -0.00002
F6 0.00000 -0.00900 0.00011
F7 -0.00005 -0.00003 0.00097
F8 0.00008 -0.00029 0.00054
F9 0.00156 -0.01010 -0.00163
F10 -0.00092 -0.01223 -0.00317
F11 0.00092 0.00116 -0.00135
F12 0.00015 0.00045 0.00053
F13 0.00106 -0.00011 0.00497
F14 -0.00279 0.01661 0.01023
F15 -0.00009 -0.00046 0.00040
F16 0.00090 0.00989 0.00907
F17 0.03370 0.02908 0.00221
F18 -0.00139 -0.00059 0.00111
F19 0.00071 -0.01307 0.00131
F20 -0.00215 -0.00065 -0.00390
F21 -0.00283 -0.01387 -0.00068
F22 -0.00202 0.00631 0.00289
F23 0.00123 0.00935 -0.01004
F24 0.00051 0.00148 -0.00009
F25 -0.02253 0.03051 0.02117
F26 0.00279 -0.00231 0.00766
F27 0.03262 0.03956 -0.01435
F28 -0.00145 -0.00195 -0.00365
F29 -0.00078 -0.00054 -0.00014
F30 -0.00061 0.06628 -0.01056
F31 -0.00696 -0.00134 0.00368
F32 0.00887 0.01585 0.00985
V1 0.02122 -0.00705 -0.01444
V2 0.00081 0.00018 -0.00631
V3 0.00203 -0.00107 0.00275
Dy1 0.00020 0.00057 0.00041
Dy2 -0.03599 -0.27462 0.00505
Dy3 0.00017 0.02810 -0.02186
Pb1 -0.00278 -0.02690 0.01697
Pb2 -0.01705 0.10701 0.00331

Dy2 moved by -0.00284 -0.01473 0.00001
F1 0.00515 -0.01265 0.00528
F2 0.00107 0.00213 -0.00092
F3 0.00027 0.00050 -0.00025
F4 0.00056 0.00025 0.00196
F5 0.00077 -0.00168 -0.00030
F6 -0.00087 0.00339 -0.00272
F7 0.00042 -0.00033 0.00229
F8 0.00024 -0.00085 0.00026
F9 -0.00219 0.00784 0.00271
F10 0.00022 0.01353 0.00043
F11 0.00087 0.00133 -0.00077
F12 -0.00025 0.00121 0.00029
F13 -0.00054 0.00025 -0.00257
F14 0.00291 -0.01788 -0.01317
F15 0.00041 0.00014 -0.00017
F16 0.00339 0.00266 0.00293
F17 -0.03303 -0.02869 -0.00174
F18 -0.00129 -0.00054 0.00046
F19 0.00030 0.01431 -0.00208
F20 -0.00231 -0.00057 -0.00635
F21 0.00185 0.01410 0.00420
F22 0.00098 -0.00493 -0.00334
F23 0.00348 -0.00760 0.00507
F24 0.00016 0.00299 0.00025
F25 0.02600 -0.03295 -0.01951
F26 0.00410 -0.00163 0.00382
F27 -0.03443 -0.04180 0.01585
F28 -0.00206 -0.00240 -0.00309
F29 -0.00023 -0.00276 -0.00028
F30 -0.00093 -0.05816 0.00809
F31 -0.00365 -0.00195 0.00207
F32 -0.01119 -0.01771 -0.01016
V1 -0.01988 0.00532 0.01314
V2 0.00106 -0.00050 0.00167
V3 0.00041 0.00026 -0.00516
Dy1 -0.00077 -0.00131 -0.00212
Dy2 0.03749 0.27166 -0.00066
Dy3 0.00110 -0.02736 0.02335
Pb1 0.00409 0.02926 -0.01690
Pb2 0.01632 -0.10677 -0.00184

Dy2 moved by 0.00248 0.00320 0.01444
F1 0.03024 0.00748 0.03202
F2 0.00122 0.00031 -0.00580
F3 -0.00451 0.00088 -0.01321
F4 -0.00521 -0.00410 -0.01386
F5 0.00206 -0.00329 -0.01119
F6 0.00346 0.01380 0.01252
F7 -0.00654 0.00203 -0.01220
F8 -0.00012 0.00036 -0.00292
F9 0.00240 -0.01345 -0.00195
F10 0.00360 -0.00077 0.01170
F11 0.00320 0.00219 -0.00441
F12 0.00068 -0.00012 -0.00311
F13 -0.00194 0.00008 -0.01288
F14 -0.00933 0.02378 0.05338
F15 0.00045 -0.00043 -0.00365
F16 0.00178 0.00237 -0.00236
F17 0.04325 0.01710 0.03199
F18 0.00006 0.00042 -0.00229
F19 -0.00810 -0.00152 0.01749
F20 -0.00332 -0.00089 -0.01756
F21 -0.00244 -0.00554 0.00776
F22 -0.00451 0.01221 -0.00435
F23 0.00025 0.00011 0.02333
F24 0.00119 0.00036 -0.00461
F25 -0.01573 0.01867 0.03254
F26 -0.00218 0.00697 -0.00226
F27 0.00632 0.00690 0.02356
F28 0.00393 -0.00023 -0.01467
F29 0.00035 -0.00567 -0.00517
F30 0.00139 -0.00067 0.01229
F31 0.00031 0.00442 -0.00165
F32 0.00023 0.01064 0.00384
V1 -0.00169 -0.04750 0.04283
V2 0.00124 -0.00144 0.03072
V3 0.00118 0.00219 0.03305
Dy1 0.00279 0.00372 0.03189
Dy2 -0.02665 -0.05925 -0.24771
Dy3 -0.00612 -0.01214 -0.00724
Pb1 -0.00251 0.00232 0.04930
Pb2 -0.01064 0.01776 -0.05514

Dy2 moved by -0.00248 -0.00320 -0.01444
F1 -0.03425 -0.00624 -0.03691
F2 -0.00094 -0.00108 0.00732
F3 0.00329 0.00025 0.00701
F4 0.00559 0.00496 0.01396
F5 -0.00209 0.00359 0.01084
F6 -0.00445 -0.01983 -0.01552
F7 0.00691 -0.00239 0.01544
F8 0.00043 -0.00147 0.00371
F9 -0.00297 0.01095 0.00308
F10 -0.00427 0.00209 -0.01417
F11 -0.00140 0.00031 0.00227
F12 -0.00077 0.00176 0.00394
F13 0.00249 0.00010 0.01538
F14 0.00765 -0.02327 -0.05228
F15 -0.00013 0.00009 0.00390
F16 0.00253 0.01009 0.01436
F17 -0.04175 -0.01613 -0.03159
F18 -0.00272 -0.00154 0.00386
F19 0.00926 0.00268 -0.01812
F20 -0.00114 -0.00033 0.00735
F21 0.00139 0.00582 -0.00441
F22 0.00339 -0.01060 0.00395
F23 0.00528 0.00223 -0.02943
F24 -0.00052 0.00409 0.00476
F25 0.01788 -0.01999 -0.02960
F26 0.00907 -0.01100 0.01373
F27 -0.00435 -0.00520 -0.02390
F28 -0.00743 -0.00411 0.00791
F29 -0.00137 0.00242 0.00478
F30 -0.00155 0.00047 -0.01355
F31 -0.01092 -0.00781 0.00740
F32 -0.00219 -0.01246 -0.00341
V1 0.00289 0.04689 -0.04433
V2 0.00063 0.00108 -0.03544
V3 0.00126 -0.00308 -0.03541
Dy1 -0.00335 -0.00438 -0.03356
Dy2 0.02715 0.05607 0.25077
Dy3 0.00722 0.01290 0.00773
Pb1 0.00375 -0.00001 -0.04884
Pb2 0.01052 -0.01785 0.05702

Dy3 moved by 0.01500 -0.00001 -0.00001
F1 -0.00086 0.00104 -0.00200
F2 0.02492 0.01276 -0.01585
F3 -0.00094 0.00059 -0.00393
F4 -0.00232 0.00262 0.00019
F5 0.00278 -0.00179 -0.00467
F6 -0.00129 -0.00270 -0.00105
F7 0.00104 -0.00050 0.00189
F8 0.00164 -0.00396 -0.00190
F9 0.01833 -0.02118 0.00677
F10 0.05366 0.02855 0.01315
F11 0.00100 0.00119 -0.00137
F12 -0.00445 0.00532 -0.00018
F13 0.01838 0.00817 0.01289
F14 0.00062 0.00034 -0.00208
F15 0.00453 0.00424 -0.00030
F16 0.00209 0.00608 0.00560
F17 -0.00054 0.00040 0.00636
F18 -0.00514 -0.00219 0.00042
F19 0.00168 -0.00780 -0.01789
F20 -0.00201 -0.00034 -0.01007
F21 -0.00083 0.00018 -0.00128
F22 0.01893 -0.01824 -0.01955
F23 0.00275 0.00079 -0.00275
F24 0.00059 0.00126 -0.00058
F25 -0.00132 -0.00025 0.00302
F26 0.00307 -0.00166 0.00512
F27 0.01055 0.00726 -0.00438
F28 -0.00280 -0.00205 -0.00207
F29 -0.00059 -0.00139 -0.00045
F30 0.00171 -0.00613 -0.00362
F31 -0.00516 -0.00160 0.00252
F32 0.00921 0.00905 -0.00514
V1 0.00111 -0.00123 0.00190
V2 0.00534 -0.00092 0.02898
V3 0.00155 0.00050 0.00067
Dy1 -0.00121 0.00881 -0.01476
Dy2 -0.01110 0.00122 -0.00300
Dy3 -0.21048 0.00100 -0.00006
Pb1 0.03067 -0.02762 0.00724
Pb2 0.03491 0.00028 0.02225

Dy3 moved by -0.01500 0.00001 0.00001
F1 0.00004 -0.00043 -0.00024
F2 -0.02519 -0.01444 0.01860
F3 -0.00027 0.00052 -0.00226
F4 0.00271 -0.00176 -0.00009
F5 -0.00279 0.00208 0.00433
F6 0.00038 -0.00313 -0.00181
F7 -0.00065 0.00014 0.00138
F8 -0.00134 0.00286 0.00270
F9 -0.01826 0.01706 -0.00535
F10 -0.06001 -0.02927 -0.01812
F11 0.00079 0.00130 -0.00076
F12 0.00439 -0.00371 0.00100
F13 -0.01723 -0.00759 -0.00865
F14 -0.00017 -0.00152 -0.00126
F15 -0.00423 -0.00459 0.00053
F16 0.00223 0.00648 0.00645
F17 -0.00037 -0.00022 -0.00670
F18 0.00254 0.00110 0.00114
F19 0.00002 0.00878 0.01613
F20 -0.00243 -0.00087 -0.00007
F21 -0.00038 -0.00004 0.00488
F22 -0.02131 0.02162 0.02011
F23 0.00148 0.00074 -0.00143
F24 0.00007 0.00322 0.00075
F25 0.00248 0.00003 0.00001
F26 0.00387 -0.00238 0.00642
F27 -0.00915 -0.00553 0.00375
F28 -0.00072 -0.00230 -0.00465
F29 -0.00043 -0.00189 0.00005
F30 -0.00193 0.00654 0.00236
F31 -0.00555 -0.00179 0.00327
F32 -0.01058 -0.00913 0.00409
V1 0.00022 0.00021 -0.00343
V2 -0.00357 0.00058 -0.03390
V3 0.00090 -0.00134 -0.00311
Dy1 0.00067 -0.00949 0.01308
Dy2 0.01168 -0.00220 0.00768
Dy3 0.21723 0.00055 0.00156
Pb1 -0.02961 0.03034 -0.00694
Pb2 -0.03551 -0.00043 -0.02150

Dy3 moved by 0.00284 0.01473 -0.00001
F1 0.00132 -0.00167 0.00123
F2 0.02486 0.02775 -0.01878
F3 -0.00061 0.00051 -0.00305
F4 -0.00077 -0.00883 -0.00052
F5 0.00067 -0.01379 -0.00408
F6 -0.00101 -0.00559 -0.00443
F7 0.00199 -0.00110 0.00337
F8 0.00014 -0.00197 -0.00154
F9 -0.02471 0.02700 -0.00878
F10 0.03373 0.02551 0.00184
F11 0.00066 0.00102 -0.00099
F12 -0.00548 0.00829 0.00164
F13 0.01178 0.01126 0.00745
F14 0.00098 -0.01435 -0.00228
F15 0.00547 0.00642 0.00089
F16 0.00218 0.00581 0.00582
F17 -0.00178 -0.01188 -0.00026
F18 -0.00047 0.00042 -0.00158
F19 -0.00514 0.01537 0.01230
F20 -0.00202 0.00071 -0.00902
F21 -0.00093 0.00203 0.00253
F22 -0.02336 0.02164 0.01417
F23 0.00148 -0.00024 -0.00124
F24 0.00061 0.00115 -0.00037
F25 -0.00167 0.00613 0.00380
F26 0.00338 -0.00227 0.00539
F27 0.00870 0.01357 0.01049
F28 -0.00358 -0.00238 -0.00071
F29 -0.00063 -0.00132 -0.00013
F30 0.00079 -0.00823 -0.00406
F31 -0.00526 -0.00201 0.00268
F32 0.01620 0.02127 -0.00636
V1 0.00016 0.00381 0.00055
V2 0.00165 -0.01373 0.02403
V3 0.00171 0.00122 -0.00219
Dy1 0.00196 0.01753 -0.02581
Dy2 0.00098 0.02707 -0.01824
Dy3 -0.04006 -0.23090 -0.00959
Pb1 -0.00341 0.09976 0.00696
Pb2 -0.00048 -0.02492 0.01888

Dy3 moved by -0.00284 -0.01473 0.00001
F1 -0.00213 0.00228 -0.00344
F2 -0.02614 -0.03001 0.02286
F3 -0.00061 0.00061 -0.00319
F4 0.00115 0.00970 0.00059
F5 -0.00076 0.01407 0.00369
F6 0.00009 -0.00033 0.00149
F7 -0.00163 0.00075 -0.00016
F8 0.00014 0.00092 0.00233
F9 0.02667 -0.03298 0.01074
F10 -0.03574 -0.02408 -0.00518
F11 0.00115 0.00148 -0.00115
F12 0.00541 -0.00669 -0.00083
F13 -0.01111 -0.01126 -0.00459
F14 -0.00038 0.01315 -0.00099
F15 -0.00517 -0.00679 -0.00067
F16 0.00213 0.00672 0.00620
F17 0.00087 0.01210 0.00003
F18 -0.00215 -0.00152 0.00315
F19 0.00664 -0.01404 -0.01334
F20 -0.00243 -0.00193 -0.00118
F21 -0.00028 -0.00187 0.00101
F22 0.02058 -0.01880 -0.01377
F23 0.00274 0.00175 -0.00293
F24 0.00006 0.00332 0.00052
F25 0.00275 -0.00620 -0.00076
F26 0.00356 -0.00177 0.00613
F27 -0.00699 -0.01137 -0.01111
F28 0.00008 -0.00196 -0.00606
F29 -0.00038 -0.00197 -0.00029
F30 -0.00090 0.00832 0.00278
F31 -0.00544 -0.00139 0.00310
F32 -0.01618 -0.01984 0.00476
V1 0.00116 -0.00473 -0.00199
V2 0.00019 0.01334 -0.02889
V3 0.00073 -0.00207 -0.00009
Dy1 -0.00257 -0.01816 0.02442
Dy2 -0.00046 -0.02793 0.02232
Dy3 0.04053 0.23203 0.00804
Pb1 0.00481 -0.09746 -0.00660
Pb2 0.00002 0.02471 -0.01694

Dy3 moved by 0.00248 0.00320 0.01444
F1 -0.00423 0.00345 -0.00915
F2 -0.02060 -0.01506 0.04331
F3 -0.00534 0.00159 -0.01510
F4 0.00415 0.00152 0.00680
F5 -0.00446 0.00020 0.00947
F6 -0.00347 -0.01690 -0.01714
F7 -0.00545 0.00188 -0.00862
F8 0.00293 -0.00888 -0.00487
F9 0.00308 -0.00849 0.01700
F10 0.04586 0.01703 0.02868
F11 0.00396 0.00233 -0.00505
F12 -0.00448 0.00761 -0.00478
F13 0.03640 0.01908 0.05181
F14 -0.00795 -0.00221 0.01507
F15 0.00342 0.00463 -0.00699
F16 0.00174 -0.00036 -0.00115
F17 0.00423 -0.00189 0.01324
F18 -0.00561 -0.00355 -0.00355
F19 -0.01039 0.02150 0.05460
F20 -0.00378 -0.00109 -0.02307
F21 -0.00047 0.00022 -0.00479
F22 -0.01551 0.01215 0.02838
F23 0.00646 0.00207 -0.00916
F24 0.00174 -0.00173 -0.00533
F25 -0.00288 0.01174 -0.00301
F26 -0.00082 0.00157 -0.00188
F27 0.00310 0.01492 0.00479
F28 0.00336 0.00012 -0.01305
F29 -0.00011 -0.00296 -0.00442
F30 0.00029 -0.01138 -0.00422
F31 -0.00159 -0.00089 -0.00179
F32 0.01081 0.01159 0.02283
V1 0.00040 0.00699 0.03724
V2 0.01258 0.00677 0.07680
V3 0.00040 0.00048 0.03371
Dy1 -0.00138 -0.02042 0.01362
Dy2 -0.00664 -0.01533 -0.00440
Dy3 -0.03612 -0.05838 -0.30197
Pb1 -0.00271 0.01747 -0.05578
Pb2 -0.00091 0.00273 0.05192

Dy3 moved by -0.00248 -0.00320 -0.01444
F1 0.00336 -0.00280 0.00684
F2 0.01974 0.01301 -0.04058
F3 0.00413 -0.00048 0.00891
F4 -0.00367 -0.00060 -0.00648
F5 0.00432 0.00008 -0.00959
F6 0.00254 0.01110 0.01429
F7 0.00585 -0.00224 0.01192
F8 -0.00262 0.00768 0.00561
F9 -0.00383 0.00611 -0.01610
F10 -0.04935 -0.01636 -0.03215
F11 -0.00218 0.00015 0.00293
F12 0.00430 -0.00587 0.00557
F13 -0.03219 -0.01720 -0.04321
F14 0.00846 0.00103 -0.01852
F15 -0.00307 -0.00489 0.00716
F16 0.00257 0.01288 0.01314
F17 -0.00520 0.00214 -0.01377
F18 0.00292 0.00241 0.00509
F19 0.01407 -0.02177 -0.05998
F20 -0.00066 -0.00012 0.01287
F21 -0.00068 -0.00005 0.00829
F22 0.01364 -0.00993 -0.02878
F23 -0.00220 -0.00052 0.00492
F24 -0.00106 0.00616 0.00546
F25 0.00402 -0.01204 0.00600
F26 0.00773 -0.00558 0.01336
F27 -0.00167 -0.01284 -0.00601
F28 -0.00688 -0.00446 0.00634
F29 -0.00090 -0.00030 0.00401
F30 -0.00041 0.01171 0.00287
F31 -0.00908 -0.00249 0.00754
F32 -0.01323 -0.01303 -0.02359
V1 0.00092 -0.00808 -0.03861
V2 -0.01045 -0.00704 -0.08067
V3 0.00204 -0.00128 -0.03610
Dy1 0.00075 0.01955 -0.01564
Dy2 0.00732 0.01445 0.00942
Dy3 0.03633 0.05954 0.30179
Pb1 0.00384 -0.01502 0.05583
Pb2 0.00052 -0.00289 -0.05039

Pb1 moved by 0.01500 -0.00001 -0.00001
F1 0.00024 -0.00010 -0.00089
F2 -0.00489 0.00265 0.00007
F3 -0.00040 0.00053 -0.00270
F4 0.01936 0.00696 0.03474
F5 0.08561 0.00679 -0.06986
F6 -0.00008 -0.00272 -0.00141
F7 0.00168 0.00031 0.00293
F8 -0.00049 -0.00277 0.00182
F9 0.00795 -0.01719 0.00022
F10 0.00049 -0.00050 -0.00101
F11 0.00079 0.00120 -0.00092
F12 0.00007 -0.00086 -0.00017
F13 -0.00102 -0.00188 0.00477
F14 0.09769 0.02731 -0.04073
F15 0.00008 -0.00048 0.00027
F16 0.00220 0.00644 0.00624
F17 0.01028 -0.00504 0.01983
F18 0.00064 -0.00027 0.00051
F19 0.00108 -0.00048 -0.00228
F20 -0.00201 -0.00073 -0.00441
F21 -0.00060 0.00002 0.00281
F22 0.03206 -0.06033 0.02246
F23 0.00101 0.00015 -0.00144
F24 0.00040 0.00218 0.00012
F25 -0.00044 0.00070 -0.00041
F26 0.00361 -0.00214 0.00598
F27 -0.00049 0.00631 0.00472
F28 -0.00265 -0.00292 -0.00249
F29 -0.00049 -0.00159 0.00001
F30 -0.00110 -0.00218 0.00240
F31 -0.00544 -0.00175 0.00301
F32 0.00552 0.00547 0.00218
V1 0.00036 -0.00037 -0.00144
V2 -0.00232 0.00352 -0.00724
V3 0.00068 -0.00011 -0.00219
Dy1 0.02968 -0.00660 -0.00691
Dy2 0.03541 -0.01070 -0.00497
Dy3 0.03076 -0.00979 -0.00586
Pb1 -0.33796 0.05836 0.04215
Pb2 -0.00726 0.00267 0.00009

Pb1 moved by -0.01500 0.00001 0.00001
F1 -0.00106 0.00071 -0.00135
F2 0.00514 -0.00349 0.00139
F3 -0.00081 0.00058 -0.00351
F4 -0.01876 -0.00558 -0.03290
F5 -0.09142 -0.00617 0.07601
F6 -0.00083 -0.00310 -0.00144
F7 -0.00131 -0.00067 0.00033
F8 0.00080 0.00167 -0.00103
F9 -0.00822 0.01398 0.00087
F10 -0.00119 0.00187 -0.00171
F11 0.00101 0.00129 -0.00122
F12 -0.00017 0.00252 0.00099
F13 0.00155 0.00211 -0.00234
F14 -0.08775 -0.02641 0.03234
F15 0.00025 0.00016 -0.00004
F16 0.00211 0.00611 0.00580
F17 -0.01078 0.00503 -0.01996
F18 -0.00333 -0.00087 0.00106
F19 0.00018 0.00171 0.00149
F20 -0.00245 -0.00048 -0.00583
F21 -0.00061 0.00013 0.00076
F22 -0.03304 0.05953 -0.02235
F23 0.00322 0.00137 -0.00276
F24 0.00027 0.00228 0.00004
F25 0.00157 -0.00092 0.00344
F26 0.00333 -0.00189 0.00555
F27 0.00233 -0.00457 -0.00499
F28 -0.00085 -0.00143 -0.00425
F29 -0.00053 -0.00169 -0.00042
F30 0.00090 0.00241 -0.00370
F31 -0.00527 -0.00164 0.00277
F32 -0.00926 -0.00846 -0.00364
V1 0.00096 -0.00065 -0.00002
V2 0.00426 -0.00391 0.00258
V3 0.00177 -0.00073 -0.00019
Dy1 -0.03035 0.00599 0.00547
Dy2 -0.03453 0.00976 0.00906
Dy3 -0.02953 0.01031 0.00680
Pb1 0.33554 -0.05389 -0.04467
Pb2 0.00690 -0.00288 0.00160

Pb1 moved by 0.00284 0.01473 -0.00001
F1 -0.00109 0.00106 -0.00122
F2 0.00138 -0.01315 -0.00090
F3 -0.00087 0.00068 -0.00387
F4 0.01116 0.01999 0.02585
F5 0.01241 0.01584 -0.00716
F6 -0.00052 -0.00314 -0.00087
F7 -0.00080 0.00094 -0.00144
F8 -0.00052 0.00105 0.00094
F9 -0.00598 0.13963 0.00949
F10 -0.00309 -0.01002 -0.00058
F11 0.00128 0.00158 -0.00146
F12 0.00292 -0.00629 -0.00117
F13 0.00034 -0.00872 0.00980
F14 0.03873 0.02605 -0.01493
F15 -0.00294 -0.00533 0.00030
F16 0.00213 0.00637 0.00610
F17 0.00148 0.02121 -0.01777
F18 -0.00581 -0.00375 0.00463
F19 0.00058 -0.00783 0.00129
F20 -0.00243 -0.00157 -0.00259
F21 -0.00063 -0.00110 0.00077
F22 -0.04447 0.10957 -0.03834
F23 0.00198 0.00090 -0.00155
F24 0.00010 0.00320 0.00025
F25 0.00013 -0.00036 -0.00148
F26 0.00359 -0.00207 0.00603
F27 0.00162 -0.00303 -0.01068
F28 -0.00089 -0.00217 -0.00538
F29 -0.00042 -0.00204 -0.00046
F30 -0.00014 -0.00100 0.00172
F31 -0.00552 -0.00172 0.00304
F32 0.00142 0.02148 -0.00088
V1 0.00111 -0.00107 -0.00199
V2 0.00602 0.01419 -0.01835
V3 0.00117 -0.00204 0.00236
Dy1 0.00903 0.00115 0.01894
Dy2 0.00666 -0.03028 0.00853
Dy3 -0.02217 0.10263 -0.00231
Pb1 -0.00895 -0.39951 0.03285
Pb2 0.00202 0.01874 0.00254

Pb1 moved by -0.00284 -0.01473 0.00001
F1 0.00023 -0.00043 -0.00108
F2 -0.00110 0.01249 0.00222
F3 -0.00035 0.00044 -0.00233
F4 -0.01047 -0.01930 -0.02499
F5 -0.01169 -0.01518 0.00623
F6 -0.00039 -0.00265 -0.00195
F7 0.00119 -0.00130 0.00475
F8 0.00086 -0.00227 -0.00014
F9 0.00289 -0.12808 -0.00799
F10 0.00231 0.01139 -0.00195
F11 0.00051 0.00091 -0.00067
F12 -0.00304 0.00796 0.00195
F13 0.00025 0.00890 -0.00759
F14 -0.03752 -0.02790 0.01111
F15 0.00329 0.00504 -0.00009
F16 0.00218 0.00618 0.00593
F17 -0.00248 -0.02148 0.01787
F18 0.00315 0.00262 -0.00313
F19 0.00066 0.00900 -0.00195
F20 -0.00202 0.00034 -0.00769
F21 -0.00057 0.00126 0.00280
F22 0.04848 -0.11579 0.04041
F23 0.00229 0.00065 -0.00269
F24 0.00057 0.00126 -0.00010
F25 0.00106 0.00004 0.00452
F26 0.00334 -0.00196 0.00549
F27 0.00006 0.00453 0.01046
F28 -0.00262 -0.00218 -0.00133
F29 -0.00060 -0.00123 0.00005
F30 -0.00009 0.00140 -0.00306
F31 -0.00517 -0.00166 0.00274
F32 -0.00613 -0.02552 -0.00114
V1 0.00020 -0.00002 0.00057
V2 -0.00422 -0.01443 0.01399
V3 0.00127 0.00122 -0.00478
Dy1 -0.00958 -0.00227 -0.02070
Dy2 -0.00601 0.02966 -0.00362
Dy3 0.02327 -0.10173 0.00316
Pb1 0.00829 0.39914 -0.03415
Pb2 -0.00229 -0.01897 -0.00114

Pb1 moved by 0.00248 0.00320 0.01444
F1 -0.00785 0.00608 -0.01743
F2 -0.00511 -0.01650 0.01962
F3 -0.00547 0.00158 -0.01539
F4 0.03886 0.02148 0.10224
F5 -0.07346 0.00678 0.07587
F6 -0.00184 -0.00694 -0.00944
F7 -0.00736 0.00287 -0.01729
F8 -0.00247 0.00558 -0.00162
F9 0.00091 0.02905 0.02127
F10 0.00402 -0.00041 0.01007
F11 0.00445 0.00302 -0.00560
F12 0.00260 -0.00485 -0.00184
F13 0.00419 0.00207 0.01807
F14 -0.03346 -0.00161 0.03714
F15 -0.00079 -0.00350 -0.00111
F16 0.00169 -0.00005 -0.00150
F17 0.01246 -0.02359 0.10655
F18 0.00391 0.00425 -0.00153
F19 -0.00110 0.00058 0.00609
F20 -0.00298 -0.00081 -0.01318
F21 0.00093 0.00013 -0.00376
F22 0.00857 -0.01484 0.02161
F23 0.00849 0.00379 -0.01399
F24 0.00100 0.00106 -0.00470
F25 0.00282 -0.00769 -0.00440
F26 -0.00095 0.00270 -0.00174
F27 0.00205 -0.01403 -0.00120
F28 0.00418 -0.00026 -0.01614
F29 0.00014 -0.00518 -0.00504
F30 -0.00388 0.01014 -0.00386
F31 -0.00140 0.00012 -0.00166
F32 0.00282 0.00021 0.03001
V1 0.00015 -0.00416 0.04007
V2 -0.00517 -0.00779 0.00358
V3 0.00157 -0.00128 0.04031
Dy1 0.01661 0.02936 0.03747
Dy2 0.02376 0.00501 0.04582
Dy3 0.00623 0.02661 -0.05903
Pb1 -0.00031 -0.05629 -0.42275
Pb2 0.00117 0.00740 0.00839

Pb1 moved by -0.00248 -0.00320 -0.01444
F1 0.00701 -0.00548 0.01523
F2 0.00531 0.01566 -0.01797
F3 0.00424 -0.00047 0.00918
F4 -0.03333 -0.01788 -0.09267
F5 0.07002 -0.00648 -0.07453
F6 0.00092 0.00108 0.00656
F7 0.00775 -0.00323 0.02044
F8 0.00275 -0.00664 0.00243
F9 -0.00160 -0.03164 -0.02066
F10 -0.00476 0.00183 -0.01287
F11 -0.00266 -0.00053 0.00347
F12 -0.00268 0.00643 0.00267
F13 -0.00361 -0.00190 -0.01538
F14 0.03404 0.00050 -0.04021
F15 0.00112 0.00316 0.00137
F16 0.00262 0.01257 0.01350
F17 -0.01587 0.02636 -0.11674
F18 -0.00650 -0.00528 0.00308
F19 0.00236 0.00062 -0.00696
F20 -0.00147 -0.00040 0.00300
F21 -0.00213 0.00004 0.00727
F22 -0.01010 0.01711 -0.02260
F23 -0.00424 -0.00227 0.00979
F24 -0.00032 0.00339 0.00484
F25 -0.00166 0.00752 0.00743
F26 0.00787 -0.00672 0.01323
F27 -0.00039 0.01581 0.00080
F28 -0.00768 -0.00409 0.00937
F29 -0.00116 0.00190 0.00463
F30 0.00370 -0.00992 0.00248
F31 -0.00929 -0.00351 0.00742
F32 -0.00663 -0.00318 -0.03149
V1 0.00117 0.00319 -0.04150
V2 0.00692 0.00738 -0.00854
V3 0.00089 0.00045 -0.04257
Dy1 -0.01696 -0.02981 -0.03908
Dy2 -0.02344 -0.00584 -0.04126
Dy3 -0.00501 -0.02583 0.06004
Pb1 0.00428 0.05391 0.42331
Pb2 -0.00147 -0.00772 -0.00649

Pb2 moved by 0.01500 -0.00001 -0.00001
F1 0.00612 -0.00548 0.00560
F2 -0.00140 -0.00090 -0.00043
F3 -0.00148 0.00069 -0.00482
F4 0.00019 0.00004 -0.00060
F5 -0.00042 0.00034 0.00025
F6 0.02571 0.00203 0.00822
F7 -0.00012 -0.00018 0.00125
F8 0.00010 -0.00046 0.00029
F9 0.00098 -0.00343 0.00348
F10 0.00588 -0.00524 0.01206
F11 -0.00081 0.00063 -0.00007
F12 0.00008 0.00066 0.00024
F13 0.00068 -0.00004 0.00118
F14 0.00174 -0.00090 -0.00488
F15 0.00010 -0.00028 -0.00013
F16 0.00260 0.00039 0.00322
F17 -0.00150 -0.00137 0.00049
F18 -0.00112 -0.00045 0.00059
F19 0.07942 0.02050 -0.02774
F20 -0.00232 -0.00062 -0.00590
F21 0.10126 0.03858 -0.12978
F22 -0.00099 0.00108 -0.00267
F23 -0.00285 0.00100 0.00053
F24 0.00019 0.00248 -0.00011
F25 0.03981 -0.05562 0.02556
F26 0.00175 -0.00255 0.00255
F27 0.00103 0.00125 0.00009
F28 -0.00172 -0.00227 -0.00374
F29 -0.00049 -0.00231 -0.00049
F30 0.03453 -0.05019 -0.00144
F31 -0.00089 -0.00184 0.00052
F32 -0.00198 0.00371 0.00319
V1 -0.00407 0.03092 0.01666
V2 0.00080 -0.00024 -0.00091
V3 0.00462 0.00069 -0.00043
Dy1 0.00004 -0.00054 0.00074
Dy2 0.03121 -0.02330 -0.00889
Dy3 0.03565 -0.00664 -0.00456
Pb1 -0.00646 0.00472 0.00191
Pb2 -0.34586 0.05522 0.10897

Pb2 moved by -0.01500 0.00001 0.00001
F1 -0.00697 0.00609 -0.00786
F2 0.00171 0.00019 0.00191
F3 0.00026 0.00041 -0.00136
F4 0.00019 0.00083 0.00070
F5 0.00045 -0.00004 -0.00060
F6 -0.02728 -0.00911 -0.01229
F7 0.00049 -0.00018 0.00201
F8 0.00021 -0.00067 0.00050
F9 -0.00157 0.00104 -0.00242
F10 -0.00704 0.00680 -0.01540
F11 0.00260 0.00187 -0.00206
F12 -0.00018 0.00099 0.00059
F13 -0.00015 0.00020 0.00127
F14 -0.00137 -0.00031 0.00161
F15 0.00023 -0.00005 0.00036
F16 0.00170 0.01212 0.00879
F17 0.00062 0.00158 -0.00076
F18 -0.00155 -0.00068 0.00098
F19 -0.08770 -0.02087 0.03190
F20 -0.00214 -0.00060 -0.00435
F21 -0.09989 -0.03642 0.12685
F22 -0.00011 0.00044 0.00224
F23 0.00711 0.00055 -0.00476
F24 0.00048 0.00199 0.00027
F25 -0.03981 0.05863 -0.02333
F26 0.00516 -0.00145 0.00894
F27 0.00156 0.00134 0.00011
F28 -0.00179 -0.00208 -0.00300
F29 -0.00052 -0.00099 0.00007
F30 -0.03424 0.04757 0.00019
F31 -0.00980 -0.00152 0.00527
F32 -0.00043 -0.00522 -0.00383
V1 0.00540 -0.03200 -0.01807
V2 0.00108 -0.00011 -0.00377
V3 -0.00217 -0.00151 -0.00197
Dy1 -0.00060 -0.00015 -0.00245
Dy2 -0.03055 0.02270 0.01347
Dy3 -0.03474 0.00743 0.00594
Pb1 0.00770 -0.00237 -0.00168
Pb2 0.35369 -0.05635 -0.10400

Pb2 moved by 0.00284 0.01473 -0.00001
F1 0.00541 -0.01800 0.00808
F2 0.00043 0.00004 0.00028
F3 0.00045 0.00063 0.00014
F4 -0.00015 -0.00042 -0.00053
F5 0.00058 -0.00137 -0.00163
F6 0.02413 0.00662 0.00577
F7 0.00008 -0.00025 0.00150
F8 0.00001 -0.00024 0.00002
F9 -0.00092 -0.00183 0.00266
F10 -0.00132 0.01877 -0.02140
F11 0.00059 0.00133 -0.00060
F12 0.00000 0.00074 0.00008
F13 0.00002 0.00044 -0.00097
F14 -0.00029 -0.00895 -0.00144
F15 0.00029 -0.00016 -0.00036
F16 0.00183 -0.00499 -0.00010
F17 -0.00143 -0.01143 0.00240
F18 -0.00092 -0.00027 0.00026
F19 0.03331 0.02553 -0.01238
F20 -0.00244 -0.00059 -0.00739
F21 0.05593 0.03316 -0.07002
F22 -0.00084 0.00079 -0.00382
F23 -0.00359 -0.01207 0.00304
F24 0.00001 0.00347 0.00012
F25 -0.04550 0.07879 -0.03355
F26 0.00078 -0.00412 0.00004
F27 -0.00487 0.01096 -0.00233
F28 -0.00190 -0.00245 -0.00377
F29 -0.00006 -0.00359 -0.00064
F30 -0.04904 0.07752 0.00037
F31 -0.00384 -0.00543 -0.00062
F32 -0.00238 -0.00580 -0.00946
V1 0.00513 0.06317 0.03023
V2 0.00091 -0.00098 0.00294
V3 0.00086 0.00052 -0.00469
Dy1 -0.00030 0.00057 0.00087
Dy2 -0.00875 0.10501 -0.00331
Dy3 0.00754 -0.02599 0.00760
Pb1 0.00198 0.02020 0.00379
Pb2 -0.01171 -0.33925 0.10884

Pb2 moved by -0.00284 -0.01473 0.00001
F1 -0.00620 0.01848 -0.01010
F2 -0.00014 -0.00080 0.00126
F3 -0.00168 0.00049 -0.00636
F4 0.00051 0.00128 0.00060
F5 -0.00056 0.00166 0.00126
F6 -0.02695 -0.01443 -0.01101
F7 0.00028 -0.00011 0.00174
F8 0.00030 -0.00088 0.00078
F9 0.00038 -0.00073 -0.00157
F10 0.00073 -0.01690 0.01806
F11 0.00122 0.00117 -0.00155
F12 -0.00010 0.00091 0.00075
F13 0.00053 -0.00026 0.00347
F14 0.00069 0.00777 -0.00195
F15 0.00003 -0.00017 0.00061
F16 0.00247 0.01748 0.01214
F17 0.00060 0.01163 -0.00286
F18 -0.00175 -0.00086 0.00132
F19 -0.03271 -0.02373 0.01193
F20 -0.00202 -0.00063 -0.00284
F21 -0.05639 -0.03403 0.07240
F22 -0.00030 0.00081 0.00337
F23 0.00780 0.01354 -0.00716
F24 0.00066 0.00098 0.00004
F25 0.04228 -0.07410 0.03480
F26 0.00618 0.00007 0.01150
F27 0.00810 -0.00738 0.00304
F28 -0.00161 -0.00189 -0.00297
F29 -0.00096 0.00033 0.00023
F30 0.05360 -0.08404 -0.00146
F31 -0.00684 0.00204 0.00644
F32 0.00008 0.00447 0.00874
V1 -0.00399 -0.06402 -0.03209
V2 0.00096 0.00063 -0.00766
V3 0.00156 -0.00139 0.00238
Dy1 -0.00026 -0.00123 -0.00257
Dy2 0.00954 -0.10585 0.00795
Dy3 -0.00642 0.02645 -0.00698
Pb1 -0.00081 -0.01781 -0.00325
Pb2 0.01117 0.34110 -0.10241

Pb2 moved by 0.00248 0.00320 0.01444
F1 0.01064 -0.01026 0.01564
F2 0.00064 0.00665 -0.01565
F3 -0.00676 0.00255 -0.01719
F4 -0.00355 -0.00193 -0.00870
F5 0.00305 -0.00166 -0.00762
F6 0.02971 0.00360 0.02363
F7 -0.00696 0.00248 -0.01240
F8 0.00055 -0.00133 -0.00288
F9 -0.00022 0.00931 -0.00278
F10 0.01077 -0.02632 0.14101
F11 0.00419 0.00274 -0.00506
F12 0.00050 0.00048 -0.00345
F13 -0.00403 -0.00237 -0.02037
F14 -0.00209 0.00017 0.00419
F15 0.00040 -0.00017 -0.00411
F16 0.00151 -0.00344 0.00082
F17 0.00442 -0.00102 0.01254
F18 -0.00071 -0.00028 -0.00231
F19 -0.03656 -0.00067 0.04005
F20 -0.00333 -0.00106 -0.01786
F21 -0.10026 -0.03490 0.14400
F22 0.00144 -0.00693 -0.00596
F23 -0.01004 -0.00895 0.01005
F24 0.00137 -0.00057 -0.00484
F25 0.01077 -0.01648 0.02652
F26 0.00068 -0.00372 -0.00011
F27 -0.00202 -0.00474 0.02810
F28 0.00451 0.00032 -0.01512
F29 -0.00033 -0.00236 -0.00410
F30 -0.00457 0.00922 0.01752
F31 -0.00504 -0.00649 -0.00088
F32 -0.00127 -0.01360 -0.00120
V1 0.00921 0.06308 0.02694
V2 0.00175 0.00129 0.03413
V3 0.00211 -0.00307 0.03764
Dy1 0.00216 -0.00349 0.03135
Dy2 0.00719 0.02111 -0.05765
Dy3 0.02773 0.00732 0.04598
Pb1 -0.00070 0.00775 0.00814
Pb2 0.05320 0.01782 -0.43799

Pb2 moved by -0.00248 -0.00320 -0.01444
F1 -0.01156 0.01097 -0.01800
F2 -0.00035 -0.00737 0.01715
F3 0.00562 -0.00148 0.01112
F4 0.00394 0.00280 0.00883
F5 -0.00304 0.00197 0.00731
F6 -0.03353 -0.01273 -0.02932
F7 0.00736 -0.00285 0.01569
F8 -0.00024 0.00022 0.00368
F9 -0.00032 -0.01167 0.00392
F10 -0.00912 0.02512 -0.13190
F11 -0.00242 -0.00027 0.00295
F12 -0.00059 0.00117 0.00428
F13 0.00457 0.00252 0.02280
F14 0.00244 -0.00136 -0.00737
F15 -0.00008 -0.00016 0.00436
F16 0.00279 0.01593 0.01115
F17 -0.00527 0.00116 -0.01271
F18 -0.00195 -0.00084 0.00388
F19 0.03741 0.00170 -0.04095
F20 -0.00112 -0.00015 0.00766
F21 0.10462 0.03761 -0.14463
F22 -0.00256 0.00838 0.00553
F23 0.01438 0.01054 -0.01436
F24 -0.00070 0.00503 0.00499
F25 -0.00924 0.01587 -0.02292
F26 0.00621 -0.00022 0.01155
F27 0.00476 0.00755 -0.02759
F28 -0.00803 -0.00467 0.00840
F29 -0.00068 -0.00094 0.00369
F30 0.00398 -0.00833 -0.01861
F31 -0.00552 0.00322 0.00663
F32 -0.00102 0.01203 0.00066
V1 -0.00810 -0.06460 -0.02822
V2 0.00012 -0.00164 -0.03884
V3 0.00030 0.00230 -0.04016
Dy1 -0.00273 0.00279 -0.03311
Dy2 -0.00652 -0.02196 0.06214
Dy3 -0.02624 -0.00664 -0.04497
Pb1 0.00190 -0.00528 -0.00810
Pb2 -0.05946 -0.01561 0.43343
```

### The stretched cell

Its vectors, as rows in Å, are:

```
 5.1044   0.0079  -0.0003
 1.4274   7.3208   0.0101
 2.4408   3.1576  14.2011
```

It returned this stress in GPa, positive in tension:

```
 0.3420   0.0004  -0.0031
 0.0004   0.3421  -0.0013
-0.0031  -0.0013   0.3367
```

So its pressure is -0.3425 GPa from the relaxed cell's 0.0022, at a volume +1.20% from it. The largest force left on an atom is 7.6 meV/Å. Its displaced cells returned these forces in eV/Å, with the shifts in Å:

```
at rest
F1 -0.00038 0.00026 -0.00116
F2 0.00013 -0.00038 0.00077
F3 -0.00067 0.00057 -0.00276
F4 0.00019 0.00048 0.00001
F5 0.00004 0.00013 -0.00020
F6 -0.00053 -0.00293 -0.00136
F7 0.00017 -0.00016 0.00158
F8 0.00024 -0.00059 0.00042
F9 -0.00028 -0.00104 0.00053
F10 -0.00033 0.00060 -0.00119
F11 0.00090 0.00114 -0.00092
F12 0.00002 0.00073 0.00039
F13 0.00027 0.00007 0.00103
F14 0.00022 -0.00055 -0.00164
F15 0.00001 -0.00017 0.00014
F16 0.00162 0.00581 0.00469
F17 -0.00052 0.00012 -0.00029
F18 -0.00125 -0.00065 0.00077
F19 0.00066 0.00058 -0.00039
F20 -0.00178 -0.00056 -0.00419
F21 -0.00049 0.00014 0.00154
F22 -0.00051 0.00074 -0.00020
F23 0.00198 0.00068 -0.00219
F24 0.00045 0.00217 -0.00005
F25 0.00046 -0.00024 0.00115
F26 0.00296 -0.00188 0.00520
F27 0.00082 0.00086 -0.00012
F28 -0.00142 -0.00152 -0.00248
F29 -0.00023 -0.00133 -0.00010
F30 -0.00002 0.00027 -0.00068
F31 -0.00512 -0.00136 0.00267
F32 -0.00116 -0.00073 -0.00035
V1 0.00066 -0.00089 -0.00040
V2 0.00093 0.00001 -0.00231
V3 0.00104 -0.00059 -0.00086
Dy1 -0.00025 -0.00034 -0.00100
Dy2 0.00040 -0.00073 0.00232
Dy3 0.00043 0.00045 0.00059
Pb1 0.00071 0.00090 0.00037
Pb2 -0.00034 0.00001 0.00060

F1 moved by 0.01500 0.00002 0.00000
F1 -0.12288 0.02518 -0.07929
F2 -0.00018 -0.00115 0.00300
F3 -0.00022 0.00037 -0.00218
F4 0.00119 0.00123 0.00244
F5 -0.00064 0.00075 0.00191
F6 -0.00272 -0.02145 -0.00893
F7 0.00142 -0.00059 0.00403
F8 0.00030 -0.00077 0.00113
F9 -0.00049 -0.00036 0.00134
F10 -0.00048 0.00044 -0.00048
F11 0.00044 0.00070 -0.00039
F12 -0.00018 0.00100 0.00122
F13 0.00102 0.00029 0.00495
F14 -0.00254 0.00037 0.00266
F15 -0.00004 -0.00006 0.00105
F16 0.00445 0.00888 0.01983
F17 0.00679 0.00337 0.00039
F18 -0.00155 -0.00087 0.00149
F19 0.00144 -0.00004 -0.00196
F20 -0.00142 -0.00048 -0.00096
F21 -0.00098 -0.00141 -0.00091
F22 -0.00023 0.00007 0.00103
F23 0.06486 -0.00144 -0.00835
F24 0.00047 0.00182 0.00067
F25 0.00590 -0.00337 -0.00209
F26 0.01790 -0.01137 0.01083
F27 -0.00166 -0.00417 0.00209
F28 -0.00234 -0.00177 -0.00032
F29 -0.00038 -0.00051 0.00055
F30 0.00182 0.01450 0.00235
F31 -0.01159 0.00249 -0.00358
F32 0.00036 -0.00313 0.00395
V1 0.01641 -0.00488 0.03106
V2 0.00073 0.00016 -0.01050
V3 0.00104 0.00002 -0.00511
Dy1 -0.00072 -0.00079 -0.00769
Dy2 0.01726 -0.01007 0.03527
Dy3 -0.00002 0.00237 -0.00360
Pb1 0.00135 0.00010 -0.00722
Pb2 0.00612 0.00465 0.01030

F1 moved by -0.01500 -0.00002 0.00000
F1 0.12228 -0.02636 0.07708
F2 0.00045 0.00039 -0.00144
F3 -0.00110 0.00077 -0.00332
F4 -0.00079 -0.00027 -0.00240
F5 0.00072 -0.00049 -0.00228
F6 0.00178 0.01551 0.00621
F7 -0.00107 0.00026 -0.00084
F8 0.00017 -0.00041 -0.00029
F9 -0.00007 -0.00171 -0.00027
F10 -0.00018 0.00076 -0.00189
F11 0.00135 0.00157 -0.00143
F12 0.00021 0.00045 -0.00043
F13 -0.00047 -0.00014 -0.00285
F14 0.00290 -0.00144 -0.00586
F15 0.00005 -0.00028 -0.00077
F16 -0.00106 0.00267 -0.01058
F17 -0.00771 -0.00307 -0.00097
F18 -0.00095 -0.00044 0.00006
F19 -0.00013 0.00118 0.00116
F20 -0.00214 -0.00063 -0.00740
F21 0.00002 0.00173 0.00396
F22 -0.00079 0.00139 -0.00142
F23 -0.06212 0.00337 0.00356
F24 0.00043 0.00250 -0.00076
F25 -0.00492 0.00275 0.00438
F26 -0.01218 0.00751 -0.00031
F27 0.00321 0.00585 -0.00236
F28 -0.00051 -0.00128 -0.00462
F29 -0.00008 -0.00214 -0.00075
F30 -0.00194 -0.01375 -0.00365
F31 0.00136 -0.00532 0.00910
F32 -0.00263 0.00161 -0.00455
V1 -0.01604 0.00484 -0.03423
V2 0.00114 -0.00013 0.00581
V3 0.00105 -0.00119 0.00334
Dy1 0.00020 0.00010 0.00564
Dy2 -0.01459 0.00822 -0.02835
Dy3 0.00088 -0.00144 0.00477
Pb1 0.00007 0.00169 0.00791
Pb2 -0.00680 -0.00457 -0.00896

F1 moved by 0.00287 0.01472 0.00002
F1 0.00205 -0.08462 0.03623
F2 0.00034 0.00000 -0.00028
F3 -0.00074 0.00095 -0.00267
F4 -0.00027 0.00013 -0.00109
F5 0.00041 -0.00016 -0.00123
F6 -0.00799 0.02352 0.00096
F7 -0.00036 0.00008 0.00056
F8 0.00019 -0.00046 0.00006
F9 -0.00023 -0.00141 0.00013
F10 -0.00018 0.00163 -0.00106
F11 0.00116 0.00156 -0.00112
F12 0.00016 0.00050 -0.00002
F13 -0.00013 -0.00008 -0.00092
F14 0.00081 -0.00120 -0.00309
F15 -0.00002 -0.00030 -0.00030
F16 0.00516 -0.00297 0.01188
F17 -0.00299 -0.00184 -0.00234
F18 -0.00107 -0.00053 0.00040
F19 0.00020 0.00192 0.00060
F20 -0.00192 -0.00062 -0.00600
F21 0.00065 0.00591 0.00191
F22 -0.00054 0.00094 -0.00097
F23 0.00008 -0.00782 0.00310
F24 0.00028 0.00291 -0.00036
F25 0.00203 0.00386 0.00023
F26 -0.00162 0.00745 0.00260
F27 -0.00003 0.00604 -0.00580
F28 -0.00097 -0.00132 -0.00335
F29 -0.00020 -0.00147 -0.00023
F30 0.00646 0.00858 0.00737
F31 -0.00458 0.00730 -0.01586
F32 -0.00124 -0.00045 -0.00126
V1 -0.00710 0.04147 -0.03700
V2 0.00103 0.00005 0.00204
V3 0.00107 -0.00236 0.00013
Dy1 -0.00006 -0.00008 0.00199
Dy2 0.01327 0.00870 0.01085
Dy3 0.00105 -0.00134 0.00322
Pb1 0.00046 0.00156 0.00457
Pb2 -0.00460 -0.01598 -0.00389

F1 moved by -0.00287 -0.01472 -0.00002
F1 -0.00166 0.08434 -0.03692
F2 -0.00007 -0.00076 0.00183
F3 -0.00060 0.00021 -0.00287
F4 0.00065 0.00082 0.00110
F5 -0.00033 0.00041 0.00083
F6 0.00653 -0.02861 -0.00373
F7 0.00070 -0.00040 0.00260
F8 0.00029 -0.00072 0.00078
F9 -0.00033 -0.00068 0.00094
F10 -0.00047 -0.00044 -0.00130
F11 0.00064 0.00071 -0.00072
F12 -0.00013 0.00095 0.00079
F13 0.00067 0.00022 0.00299
F14 -0.00036 0.00010 -0.00021
F15 0.00004 -0.00004 0.00058
F16 -0.00189 0.01463 -0.00245
F17 0.00192 0.00206 0.00170
F18 -0.00143 -0.00078 0.00114
F19 0.00111 -0.00077 -0.00136
F20 -0.00164 -0.00049 -0.00239
F21 -0.00164 -0.00577 0.00118
F22 -0.00048 0.00054 0.00058
F23 0.00409 0.00908 -0.00738
F24 0.00062 0.00141 0.00026
F25 -0.00124 -0.00435 0.00214
F26 0.00762 -0.01111 0.00787
F27 0.00171 -0.00436 0.00571
F28 -0.00186 -0.00172 -0.00161
F29 -0.00026 -0.00117 0.00002
F30 -0.00627 -0.00784 -0.00848
F31 -0.00560 -0.00989 0.02066
F32 -0.00108 -0.00097 0.00054
V1 0.00750 -0.04327 0.03500
V2 0.00083 -0.00002 -0.00665
V3 0.00102 0.00117 -0.00182
Dy1 -0.00045 -0.00060 -0.00397
Dy2 -0.01284 -0.01039 -0.00652
Dy3 -0.00021 0.00224 -0.00207
Pb1 0.00097 0.00023 -0.00378
Pb2 0.00391 0.01611 0.00496

F1 moved by 0.00248 0.00321 0.01444
F1 -0.09027 0.03419 -0.15397
F2 -0.00050 -0.00183 0.00495
F3 -0.00003 0.00051 -0.00171
F4 0.00203 0.00179 0.00441
F5 -0.00140 0.00122 0.00392
F6 -0.00553 -0.01342 -0.01857
F7 0.00256 -0.00092 0.00628
F8 0.00033 -0.00089 0.00175
F9 -0.00057 0.00061 0.00238
F10 -0.00034 0.00040 -0.00006
F11 0.00006 0.00057 0.00005
F12 -0.00035 0.00123 0.00192
F13 0.00168 0.00054 0.00820
F14 -0.00208 0.00032 0.00392
F15 -0.00007 0.00002 0.00182
F16 0.01764 0.00722 0.03248
F17 0.00323 0.00485 0.00940
F18 -0.00179 -0.00103 0.00209
F19 0.00168 0.00005 -0.00226
F20 -0.00116 -0.00041 0.00166
F21 0.00020 -0.00025 -0.00357
F22 -0.00006 -0.00038 0.00201
F23 0.03014 0.00272 -0.02268
F24 0.00039 0.00174 0.00148
F25 0.00387 -0.00659 -0.00363
F26 0.01883 -0.01476 0.01804
F27 -0.00073 -0.00858 0.00444
F28 -0.00330 -0.00204 0.00159
F29 -0.00064 0.00074 0.00147
F30 0.00545 0.02056 0.00182
F31 -0.00848 -0.01824 0.01614
F32 -0.00019 -0.00409 0.00480
V1 0.00263 -0.00280 0.07449
V2 0.00062 0.00023 -0.01728
V3 0.00161 -0.00116 -0.00961
Dy1 -0.00109 -0.00110 -0.01355
Dy2 0.01894 -0.00914 0.04325
Dy3 -0.00034 0.00283 -0.00749
Pb1 0.00102 0.00080 -0.01566
Pb2 0.00604 0.00458 0.01527

F1 moved by -0.00248 -0.00321 -0.01444
F1 0.08998 -0.03696 0.15395
F2 0.00076 0.00107 -0.00340
F3 -0.00129 0.00063 -0.00376
F4 -0.00163 -0.00083 -0.00437
F5 0.00147 -0.00096 -0.00429
F6 0.00456 0.00722 0.01588
F7 -0.00220 0.00059 -0.00308
F8 0.00014 -0.00029 -0.00091
F9 0.00001 -0.00266 -0.00130
F10 -0.00033 0.00079 -0.00234
F11 0.00174 0.00170 -0.00188
F12 0.00038 0.00022 -0.00114
F13 -0.00114 -0.00040 -0.00612
F14 0.00249 -0.00140 -0.00715
F15 0.00008 -0.00036 -0.00154
F16 -0.01515 0.00423 -0.02440
F17 -0.00425 -0.00449 -0.00984
F18 -0.00071 -0.00027 -0.00054
F19 -0.00035 0.00110 0.00141
F20 -0.00240 -0.00071 -0.01003
F21 -0.00115 0.00058 0.00659
F22 -0.00095 0.00184 -0.00240
F23 -0.02618 -0.00143 0.01857
F24 0.00050 0.00261 -0.00156
F25 -0.00285 0.00606 0.00581
F26 -0.01311 0.01102 -0.00803
F27 0.00232 0.01013 -0.00465
F28 0.00044 -0.00101 -0.00653
F29 0.00017 -0.00339 -0.00166
F30 -0.00531 -0.01958 -0.00314
F31 -0.00155 0.01596 -0.01096
F32 -0.00211 0.00257 -0.00543
V1 -0.00427 0.00470 -0.07891
V2 0.00125 -0.00021 0.01263
V3 0.00049 -0.00004 0.00777
Dy1 0.00058 0.00042 0.01152
Dy2 -0.01536 0.00703 -0.03602
Dy3 0.00120 -0.00190 0.00870
Pb1 0.00041 0.00100 0.01632
Pb2 -0.00667 -0.00454 -0.01380

F2 moved by 0.01500 0.00002 0.00000
F1 -0.00070 0.00053 -0.00183
F2 -0.06861 -0.02281 0.03467
F3 -0.00105 0.00063 -0.00352
F4 0.00528 0.00676 0.00119
F5 -0.00096 -0.00170 0.00190
F6 -0.00061 -0.00347 -0.00207
F7 -0.00308 0.00041 -0.00068
F8 0.00061 -0.00047 0.00077
F9 0.02136 -0.01322 -0.01027
F10 -0.00054 -0.00142 0.00628
F11 0.00115 0.00129 -0.00122
F12 0.00988 -0.00523 -0.00853
F13 0.01169 0.00911 0.00990
F14 0.00063 -0.00016 -0.00082
F15 0.00142 0.00195 0.00636
F16 0.00159 0.00542 0.00429
F17 -0.00072 -0.00005 -0.00127
F18 0.00028 -0.00057 0.00143
F19 0.00366 -0.00062 -0.00387
F20 -0.00112 -0.00086 -0.00383
F21 -0.00044 0.00005 0.00140
F22 -0.00223 0.00056 0.00169
F23 0.00225 0.00081 -0.00269
F24 0.00042 0.00240 -0.00022
F25 0.00059 -0.00020 0.00082
F26 0.00275 -0.00166 0.00482
F27 -0.00074 0.00155 -0.00205
F28 -0.00101 -0.00136 -0.00229
F29 -0.00018 -0.00157 -0.00044
F30 -0.00031 0.00087 -0.00071
F31 -0.00492 -0.00130 0.00244
F32 0.00187 0.00273 0.00001
V1 0.00066 -0.00072 0.00165
V2 -0.00868 0.00457 -0.00933
V3 0.00145 -0.00104 0.00210
Dy1 0.00849 -0.00423 0.00236
Dy2 0.00081 -0.00178 0.00362
Dy3 0.02519 0.02101 -0.02866
Pb1 -0.00420 0.00327 -0.00472
Pb2 -0.00191 0.00060 0.00126

F2 moved by -0.01500 -0.00002 0.00000
F1 -0.00007 -0.00001 -0.00050
F2 0.06806 0.02070 -0.03108
F3 -0.00029 0.00052 -0.00201
F4 -0.00489 -0.00591 -0.00110
F5 0.00096 0.00200 -0.00224
F6 -0.00046 -0.00239 -0.00066
F7 0.00340 -0.00073 0.00384
F8 -0.00017 -0.00067 0.00008
F9 -0.02139 0.01076 0.01085
F10 -0.00007 0.00261 -0.00866
F11 0.00067 0.00099 -0.00063
F12 -0.00999 0.00674 0.00956
F13 -0.01091 -0.00864 -0.00768
F14 -0.00017 -0.00094 -0.00247
F15 -0.00154 -0.00235 -0.00609
F16 0.00165 0.00619 0.00509
F17 -0.00034 0.00029 0.00067
F18 -0.00276 -0.00073 0.00013
F19 -0.00234 0.00178 0.00308
F20 -0.00244 -0.00024 -0.00452
F21 -0.00054 0.00023 0.00167
F22 0.00122 0.00088 -0.00206
F23 0.00172 0.00056 -0.00170
F24 0.00048 0.00195 0.00012
F25 0.00034 -0.00027 0.00148
F26 0.00317 -0.00209 0.00558
F27 0.00235 0.00018 0.00178
F28 -0.00174 -0.00168 -0.00279
F29 -0.00028 -0.00109 0.00022
F30 0.00027 -0.00034 -0.00065
F31 -0.00532 -0.00142 0.00290
F32 -0.00419 -0.00421 -0.00069
V1 0.00066 -0.00106 -0.00241
V2 0.01066 -0.00459 0.00455
V3 0.00060 -0.00018 -0.00377
Dy1 -0.00914 0.00405 -0.00493
Dy2 0.00000 0.00030 0.00104
Dy3 -0.02404 -0.01919 0.02863
Pb1 0.00567 -0.00137 0.00542
Pb2 0.00122 -0.00056 -0.00006

F2 moved by 0.00287 0.01472 0.00002
F1 -0.00120 0.00084 -0.00275
F2 -0.03485 -0.10366 0.08393
F3 -0.00172 0.00094 -0.00560
F4 0.01013 0.01078 0.00521
F5 -0.00810 0.01326 0.00649
F6 -0.00095 -0.00489 -0.00373
F7 -0.00720 0.00193 -0.00467
F8 -0.00107 0.00319 0.00140
F9 -0.00094 -0.01064 0.00508
F10 -0.00427 -0.00147 -0.00664
F11 0.00245 0.00203 -0.00211
F12 0.00484 -0.00693 -0.00043
F13 0.01408 0.00879 0.01558
F14 0.00135 0.00182 0.00058
F15 0.00017 -0.00462 0.00602
F16 0.00151 0.00440 0.00335
F17 -0.00026 0.00093 0.00002
F18 -0.00095 -0.00024 0.00270
F19 0.00453 -0.00267 -0.00739
F20 -0.00124 -0.00050 -0.00182
F21 -0.00034 0.00021 0.00027
F22 -0.00700 0.01723 -0.00134
F23 0.00278 0.00094 -0.00351
F24 0.00023 0.00404 -0.00027
F25 0.00005 0.00091 0.00018
F26 0.00241 -0.00132 0.00414
F27 -0.00014 0.00328 -0.00273
F28 0.00742 -0.00027 -0.01421
F29 0.00039 -0.00275 -0.00128
F30 0.00027 -0.00125 -0.00129
F31 -0.00464 -0.00128 0.00204
F32 0.00301 0.00708 0.00052
V1 0.00070 0.00055 0.00562
V2 -0.00184 0.00132 -0.02018
V3 -0.00166 -0.00433 0.00994
Dy1 0.00136 0.04693 -0.04272
Dy2 0.00050 -0.00347 0.00369
Dy3 0.01843 0.03032 -0.02722
Pb1 0.00288 -0.01210 -0.01453
Pb2 -0.00114 0.00073 0.00764

F2 moved by -0.00287 -0.01472 -0.00002
F1 0.00043 -0.00032 0.00043
F2 0.03360 0.10360 -0.08366
F3 0.00039 0.00020 0.00010
F4 -0.00993 -0.01000 -0.00514
F5 0.00833 -0.01328 -0.00690
F6 -0.00011 -0.00098 0.00101
F7 0.00762 -0.00227 0.00787
F8 0.00156 -0.00441 -0.00056
F9 0.00018 0.00874 -0.00386
F10 0.00363 0.00259 0.00442
F11 -0.00066 0.00023 0.00028
F12 -0.00471 0.00833 0.00109
F13 -0.01317 -0.00849 -0.01334
F14 -0.00090 -0.00289 -0.00387
F15 -0.00024 0.00417 -0.00584
F16 0.00173 0.00722 0.00604
F17 -0.00078 -0.00067 -0.00059
F18 -0.00156 -0.00107 -0.00113
F19 -0.00313 0.00376 0.00648
F20 -0.00233 -0.00063 -0.00659
F21 -0.00064 0.00008 0.00282
F22 0.00589 -0.01547 0.00087
F23 0.00118 0.00043 -0.00087
F24 0.00067 0.00027 0.00017
F25 0.00088 -0.00138 0.00212
F26 0.00352 -0.00243 0.00626
F27 0.00174 -0.00157 0.00248
F28 -0.01038 -0.00280 0.00937
F29 -0.00086 0.00011 0.00107
F30 -0.00032 0.00179 -0.00007
F31 -0.00560 -0.00145 0.00330
F32 -0.00534 -0.00854 -0.00121
V1 0.00061 -0.00234 -0.00642
V2 0.00373 -0.00104 0.01553
V3 0.00378 0.00317 -0.01171
Dy1 -0.00183 -0.04946 0.04404
Dy2 0.00030 0.00198 0.00095
Dy3 -0.01623 -0.02812 0.02620
Pb1 -0.00143 0.01369 0.01534
Pb2 0.00041 -0.00068 -0.00649

F2 moved by 0.00248 0.00321 0.01444
F1 0.00154 -0.00104 0.00255
F2 0.01545 0.05122 -0.13158
F3 0.00105 0.00011 0.00167
F4 -0.00635 -0.00291 -0.01213
F5 0.00358 -0.00181 -0.01061
F6 0.00036 0.00044 0.00287
F7 0.00623 -0.00187 0.00697
F8 0.00003 -0.00057 -0.00070
F9 -0.01240 0.00865 0.00026
F10 0.00792 -0.00434 0.01990
F11 -0.00077 0.00034 0.00069
F12 -0.00937 0.00547 0.00560
F13 0.00166 0.00256 -0.01368
F14 0.00130 0.00117 -0.00194
F15 0.01399 0.01209 0.01710
F16 0.00181 0.00821 0.00727
F17 -0.00035 0.00023 0.00071
F18 0.00102 0.00123 -0.00049
F19 0.00010 0.00197 0.00370
F20 -0.00045 0.00083 -0.00254
F21 -0.00081 -0.00013 0.00418
F22 0.00215 -0.00404 -0.00412
F23 -0.00003 -0.00005 0.00099
F24 0.00028 0.00195 0.00124
F25 0.00106 -0.00159 0.00291
F26 0.00436 -0.00320 0.00776
F27 0.00064 -0.00176 0.00192
F28 -0.00799 -0.00216 0.00712
F29 -0.00071 -0.00043 0.00159
F30 -0.00042 0.00254 0.00120
F31 -0.00640 -0.00170 0.00423
F32 -0.00665 -0.00846 -0.00197
V1 0.00081 -0.00238 -0.01367
V2 -0.00702 -0.01489 0.00677
V3 0.00327 0.00198 -0.01493
Dy1 0.00045 -0.03867 0.06269
Dy2 0.00037 0.00022 -0.00372
Dy3 -0.00786 -0.00603 0.03794
Pb1 0.00004 -0.00299 0.01573
Pb2 -0.00189 -0.00012 -0.01350

F2 moved by -0.00248 -0.00321 -0.01444
F1 -0.00230 0.00156 -0.00486
F2 -0.01574 -0.05067 0.13131
F3 -0.00238 0.00103 -0.00718
F4 0.00673 0.00391 0.01207
F5 -0.00352 0.00215 0.01020
F6 -0.00143 -0.00631 -0.00559
F7 -0.00586 0.00155 -0.00379
F8 0.00046 -0.00067 0.00152
F9 0.01191 -0.01068 0.00095
F10 -0.00885 0.00575 -0.02293
F11 0.00256 0.00193 -0.00252
F12 0.00924 -0.00402 -0.00478
F13 -0.00115 -0.00247 0.01559
F14 -0.00089 -0.00228 -0.00131
F15 -0.01354 -0.01209 -0.01611
F16 0.00143 0.00341 0.00212
F17 -0.00068 0.00002 -0.00127
F18 -0.00348 -0.00252 0.00201
F19 0.00113 -0.00080 -0.00443
F20 -0.00309 -0.00193 -0.00586
F21 -0.00017 0.00042 -0.00111
F22 -0.00314 0.00543 0.00378
F23 0.00399 0.00142 -0.00536
F24 0.00062 0.00237 -0.00133
F25 -0.00015 0.00114 -0.00061
F26 0.00156 -0.00055 0.00264
F27 0.00102 0.00349 -0.00212
F28 0.00514 -0.00086 -0.01205
F29 0.00025 -0.00222 -0.00179
F30 0.00039 -0.00205 -0.00255
F31 -0.00384 -0.00102 0.00111
F32 0.00441 0.00710 0.00130
V1 0.00051 0.00061 0.01288
V2 0.00871 0.01487 -0.01108
V3 -0.00117 -0.00316 0.01320
Dy1 -0.00127 0.03510 -0.06217
Dy2 0.00043 -0.00170 0.00831
Dy3 0.00958 0.00793 -0.03780
Pb1 0.00138 0.00474 -0.01512
Pb2 0.00123 0.00016 0.01471

F3 moved by 0.01500 0.00002 0.00000
F1 0.00007 0.00010 -0.00053
F2 -0.00024 -0.00138 0.00285
F3 -0.14042 0.01585 -0.17459
F4 0.00095 0.00115 0.00187
F5 -0.00048 0.00060 0.00164
F6 -0.00022 -0.00363 -0.00057
F7 0.01161 -0.00310 0.01375
F8 0.00005 0.00009 0.00081
F9 -0.00025 -0.00130 0.00138
F10 0.00031 0.00064 0.00041
F11 0.03131 0.00785 0.01113
F12 -0.00005 0.00055 0.00061
F13 0.00075 0.00028 0.00338
F14 -0.00034 -0.00041 -0.00017
F15 -0.00010 -0.00079 0.00059
F16 0.00479 0.01180 0.00540
F17 0.00000 0.00021 0.00120
F18 -0.00104 -0.00040 0.00112
F19 0.00001 0.00062 0.00120
F20 -0.00183 -0.00060 -0.00409
F21 -0.00003 -0.00014 0.00294
F22 -0.00061 0.00091 0.00065
F23 0.00173 0.00070 -0.00175
F24 -0.00784 0.00656 0.00008
F25 0.00039 0.00019 0.00285
F26 0.00221 -0.00119 0.00421
F27 0.00109 0.00100 0.00110
F28 -0.00324 0.00031 -0.01256
F29 0.00293 -0.01726 0.00834
F30 0.00012 -0.00012 0.00003
F31 -0.00404 -0.00123 0.00201
F32 -0.00094 -0.00063 0.00089
V1 -0.00041 -0.00190 0.00068
V2 0.00114 -0.00041 -0.00485
V3 0.10645 -0.01656 0.14990
Dy1 -0.00415 0.00105 -0.00558
Dy2 0.00045 -0.00148 -0.00170
Dy3 0.00008 0.00052 -0.00429
Pb1 0.00094 0.00061 -0.00465
Pb2 -0.00112 0.00100 -0.00567

F3 moved by -0.01500 -0.00002 0.00000
F1 -0.00082 0.00041 -0.00177
F2 0.00051 0.00062 -0.00129
F3 0.14018 -0.01555 0.17613
F4 -0.00056 -0.00019 -0.00185
F5 0.00057 -0.00034 -0.00202
F6 -0.00085 -0.00220 -0.00212
F7 -0.01131 0.00274 -0.01045
F8 0.00042 -0.00127 0.00002
F9 -0.00030 -0.00078 -0.00031
F10 -0.00096 0.00056 -0.00278
F11 -0.03040 -0.00586 -0.01364
F12 0.00008 0.00090 0.00017
F13 -0.00020 -0.00014 -0.00130
F14 0.00077 -0.00070 -0.00310
F15 0.00010 0.00044 -0.00031
F16 -0.00148 0.00000 0.00400
F17 -0.00104 0.00003 -0.00177
F18 -0.00144 -0.00089 0.00042
F19 0.00130 0.00054 -0.00198
F20 -0.00174 -0.00051 -0.00431
F21 -0.00092 0.00042 0.00019
F22 -0.00041 0.00057 -0.00104
F23 0.00220 0.00066 -0.00261
F24 0.00885 -0.00218 0.00007
F25 0.00054 -0.00066 -0.00054
F26 0.00369 -0.00252 0.00617
F27 0.00054 0.00071 -0.00133
F28 0.00036 -0.00333 0.00755
F29 -0.00327 0.01484 -0.00861
F30 -0.00017 0.00066 -0.00139
F31 -0.00620 -0.00150 0.00333
F32 -0.00137 -0.00082 -0.00158
V1 0.00176 0.00006 -0.00149
V2 0.00072 0.00043 0.00025
V3 -0.10477 0.01604 -0.15827
Dy1 0.00361 -0.00173 0.00357
Dy2 0.00035 0.00002 0.00632
Dy3 0.00077 0.00038 0.00545
Pb1 0.00050 0.00119 0.00538
Pb2 0.00042 -0.00098 0.00682

F3 moved by 0.00287 0.01472 0.00002
F1 -0.00049 0.00063 -0.00115
F2 0.00011 -0.00023 0.00064
F3 -0.01299 -0.05286 -0.01341
F4 0.00009 0.00037 -0.00008
F5 0.00008 0.00004 -0.00013
F6 -0.00044 -0.00157 -0.00129
F7 0.00243 0.00178 0.00355
F8 0.00001 -0.00015 0.00052
F9 -0.00028 -0.00103 0.00054
F10 -0.00032 0.00060 -0.00119
F11 0.01139 -0.00293 0.00688
F12 -0.00024 0.00139 0.00028
F13 0.00035 0.00021 0.00120
F14 0.00020 -0.00054 -0.00159
F15 0.00034 0.00046 -0.00009
F16 0.00624 0.01449 0.00687
F17 -0.00050 0.00014 -0.00022
F18 -0.00070 -0.00012 0.00083
F19 0.00061 0.00055 -0.00038
F20 -0.00180 -0.00034 -0.00421
F21 -0.00036 0.00009 0.00131
F22 -0.00050 0.00072 -0.00016
F23 0.00215 0.00097 -0.00218
F24 0.00505 0.00614 0.02178
F25 0.00064 -0.00047 0.00144
F26 0.00221 0.00259 0.00378
F27 0.00078 0.00077 -0.00010
F28 0.00032 -0.00240 -0.01156
F29 -0.01597 0.00946 -0.01864
F30 -0.00007 0.00044 -0.00069
F31 -0.00469 -0.00077 0.00254
F32 -0.00115 -0.00074 -0.00029
V1 0.00139 -0.00891 -0.00074
V2 0.00037 -0.00242 -0.00230
V3 0.00572 0.03278 0.00434
Dy1 -0.00115 0.00016 0.00039
Dy2 0.00046 -0.00087 0.00177
Dy3 0.00038 0.00041 0.00051
Pb1 0.00075 0.00096 0.00022
Pb2 -0.00042 0.00027 0.00098

F3 moved by -0.00287 -0.01472 -0.00002
F1 -0.00026 -0.00013 -0.00114
F2 0.00015 -0.00056 0.00095
F3 0.01021 0.05378 0.00574
F4 0.00032 0.00061 0.00014
F5 -0.00001 0.00023 -0.00022
F6 -0.00061 -0.00430 -0.00139
F7 -0.00183 -0.00221 0.00004
F8 0.00046 -0.00102 0.00033
F9 -0.00028 -0.00106 0.00054
F10 -0.00032 0.00060 -0.00115
F11 -0.00962 0.00537 -0.00880
F12 0.00028 0.00004 0.00050
F13 0.00020 -0.00006 0.00091
F14 0.00023 -0.00055 -0.00166
F15 -0.00033 -0.00083 0.00037
F16 -0.00273 -0.00254 0.00254
F17 -0.00054 0.00011 -0.00033
F18 -0.00180 -0.00118 0.00072
F19 0.00069 0.00061 -0.00038
F20 -0.00177 -0.00077 -0.00420
F21 -0.00063 0.00019 0.00179
F22 -0.00052 0.00076 -0.00021
F23 0.00180 0.00040 -0.00218
F24 -0.00416 -0.00186 -0.02244
F25 0.00029 0.00000 0.00089
F26 0.00367 -0.00653 0.00662
F27 0.00085 0.00094 -0.00010
F28 -0.00317 -0.00070 0.00654
F29 0.01502 -0.01185 0.01795
F30 0.00003 0.00008 -0.00065
F31 -0.00553 -0.00194 0.00278
F32 -0.00116 -0.00072 -0.00038
V1 -0.00012 0.00712 -0.00007
V2 0.00150 0.00245 -0.00232
V3 -0.00204 -0.03412 -0.00312
Dy1 0.00055 -0.00079 -0.00252
Dy2 0.00034 -0.00060 0.00277
Dy3 0.00046 0.00050 0.00057
Pb1 0.00068 0.00084 0.00041
Pb2 -0.00029 -0.00024 0.00009

F3 moved by 0.00248 0.00321 0.01444
F1 0.00018 0.00033 -0.00018
F2 -0.00063 -0.00312 0.00612
F3 -0.18167 0.01318 -0.34906
F4 0.00209 0.00209 0.00501
F5 -0.00140 0.00149 0.00431
F6 -0.00003 -0.00573 -0.00043
F7 0.01335 -0.00465 0.02396
F8 -0.00035 0.00095 0.00129
F9 -0.00021 -0.00171 0.00264
F10 0.00126 0.00068 0.00284
F11 0.02289 0.00681 -0.00780
F12 0.00060 -0.00081 0.00124
F13 0.00156 0.00058 0.00681
F14 -0.00120 -0.00018 0.00204
F15 -0.00028 -0.00126 0.00093
F16 0.00467 0.01037 0.00396
F17 0.00077 0.00036 0.00336
F18 -0.00032 0.00018 0.00163
F19 -0.00090 0.00062 0.00353
F20 -0.00186 -0.00058 -0.00480
F21 -0.00078 -0.00083 0.00507
F22 -0.00076 0.00118 0.00192
F23 0.00214 0.00100 -0.00174
F24 0.00328 0.02108 0.02392
F25 0.00040 0.00105 0.00574
F26 0.00188 -0.00161 0.00299
F27 0.00158 0.00133 0.00301
F28 -0.00866 -0.00779 0.00886
F29 0.00509 -0.01859 -0.00466
F30 0.00037 -0.00097 0.00104
F31 -0.00311 -0.00102 0.00114
F32 -0.00061 -0.00047 0.00274
V1 -0.00195 -0.00136 0.00516
V2 0.00023 -0.00109 -0.00704
V3 0.14750 -0.01513 0.30588
Dy1 -0.00451 0.00307 -0.01573
Dy2 0.00048 -0.00319 -0.00790
Dy3 -0.00043 0.00068 -0.01165
Pb1 0.00114 0.00011 -0.01217
Pb2 -0.00182 0.00301 -0.01398

F3 moved by -0.00248 -0.00321 -0.01444
F1 -0.00098 0.00021 -0.00219
F2 0.00091 0.00238 -0.00461
F3 0.19612 -0.01558 0.36851
F4 -0.00172 -0.00115 -0.00503
F5 0.00149 -0.00124 -0.00474
F6 -0.00105 -0.00019 -0.00233
F7 -0.01333 0.00440 -0.02146
F8 0.00083 -0.00215 -0.00045
F9 -0.00035 -0.00036 -0.00159
F10 -0.00193 0.00052 -0.00524
F11 -0.02154 -0.00469 0.00645
F12 -0.00057 0.00228 -0.00046
F13 -0.00103 -0.00044 -0.00477
F14 0.00164 -0.00093 -0.00535
F15 0.00029 0.00093 -0.00066
F16 -0.00143 0.00122 0.00535
F17 -0.00183 -0.00012 -0.00397
F18 -0.00221 -0.00150 -0.00009
F19 0.00222 0.00053 -0.00434
F20 -0.00170 -0.00054 -0.00355
F21 -0.00016 0.00111 -0.00198
F22 -0.00025 0.00029 -0.00232
F23 0.00185 0.00038 -0.00269
F24 -0.00239 -0.01765 -0.02490
F25 0.00054 -0.00151 -0.00339
F26 0.00400 -0.00203 0.00735
F27 0.00005 0.00038 -0.00326
F28 0.00603 0.00490 -0.01392
F29 -0.00546 0.01611 0.00486
F30 -0.00042 0.00150 -0.00242
F31 -0.00712 -0.00169 0.00418
F32 -0.00171 -0.00099 -0.00346
V1 0.00330 -0.00050 -0.00570
V2 0.00166 0.00114 0.00238
V3 -0.16084 0.01815 -0.33183
Dy1 0.00410 -0.00381 0.01381
Dy2 0.00034 0.00169 0.01262
Dy3 0.00128 0.00022 0.01290
Pb1 0.00028 0.00170 0.01302
Pb2 0.00111 -0.00294 0.01524

F4 moved by 0.01500 0.00002 0.00000
F1 0.00062 -0.00041 0.00073
F2 0.00522 0.00896 -0.00904
F3 0.00010 0.00030 -0.00084
F4 -0.12331 -0.04138 -0.07200
F5 0.05162 -0.00470 -0.01214
F6 -0.00022 -0.00182 0.00018
F7 0.00803 -0.00441 0.00263
F8 0.00338 -0.00449 0.00106
F9 0.00639 -0.01425 0.00837
F10 -0.00068 0.00070 -0.00093
F11 0.00004 0.00076 -0.00038
F12 -0.00256 0.00305 -0.00021
F13 -0.00035 0.00013 -0.00476
F14 -0.00427 -0.00107 -0.00008
F15 0.00572 0.00958 0.00071
F16 0.00170 0.00688 0.00584
F17 -0.00009 0.00066 0.00057
F18 0.00175 0.00258 -0.00148
F19 0.00019 0.00026 0.00094
F20 -0.00134 -0.00033 -0.00435
F21 -0.00068 0.00008 0.00249
F22 -0.00556 0.00802 0.00035
F23 0.00101 0.00027 -0.00064
F24 0.00043 0.00157 0.00048
F25 0.00025 0.00003 0.00197
F26 0.00354 -0.00247 0.00626
F27 0.00101 0.00136 0.00095
F28 -0.00484 -0.00242 0.00271
F29 -0.00056 -0.00077 0.00060
F30 0.00020 -0.00028 0.00018
F31 -0.00565 -0.00154 0.00331
F32 -0.00072 0.00012 0.00001
V1 0.00073 -0.00120 -0.00610
V2 -0.00618 -0.00455 0.00529
V3 0.00332 0.00103 -0.00727
Dy1 0.04339 0.03295 0.04262
Dy2 0.00031 -0.00108 -0.00314
Dy3 -0.00199 -0.00008 0.00529
Pb1 0.02042 0.00837 0.03291
Pb2 -0.00032 -0.00032 -0.00311

F4 moved by -0.01500 -0.00002 0.00000
F1 -0.00137 0.00092 -0.00303
F2 -0.00494 -0.00956 0.01042
F3 -0.00142 0.00084 -0.00466
F4 0.12132 0.04064 0.07135
F5 -0.05196 0.00458 0.01128
F6 -0.00084 -0.00403 -0.00288
F7 -0.00756 0.00401 0.00067
F8 -0.00288 0.00324 -0.00019
F9 -0.00688 0.01234 -0.00739
F10 0.00002 0.00050 -0.00144
F11 0.00175 0.00151 -0.00145
F12 0.00257 -0.00167 0.00093
F13 0.00090 0.00001 0.00678
F14 0.00467 -0.00001 -0.00311
F15 -0.00555 -0.00968 -0.00042
F16 0.00153 0.00475 0.00356
F17 -0.00094 -0.00043 -0.00111
F18 -0.00419 -0.00386 0.00300
F19 0.00112 0.00089 -0.00172
F20 -0.00221 -0.00078 -0.00405
F21 -0.00030 0.00020 0.00060
F22 0.00461 -0.00646 -0.00064
F23 0.00294 0.00109 -0.00372
F24 0.00048 0.00275 -0.00057
F25 0.00067 -0.00049 0.00034
F26 0.00239 -0.00129 0.00416
F27 0.00063 0.00036 -0.00117
F28 0.00192 -0.00066 -0.00760
F29 0.00010 -0.00188 -0.00080
F30 -0.00024 0.00080 -0.00153
F31 -0.00460 -0.00119 0.00204
F32 -0.00161 -0.00158 -0.00073
V1 0.00059 -0.00059 0.00525
V2 0.00787 0.00451 -0.00981
V3 -0.00123 -0.00217 0.00549
Dy1 -0.04067 -0.03130 -0.04179
Dy2 0.00052 -0.00040 0.00771
Dy3 0.00287 0.00095 -0.00407
Pb1 -0.01969 -0.00714 -0.03400
Pb2 -0.00037 0.00035 0.00427

F4 moved by 0.00287 0.01472 0.00002
F1 0.00055 -0.00036 0.00053
F2 0.00741 0.01069 -0.00776
F3 0.00015 0.00027 -0.00079
F4 -0.06429 -0.07210 -0.05320
F5 0.01654 -0.00805 -0.00665
F6 -0.00026 -0.00209 -0.00016
F7 0.00663 -0.00522 0.00784
F8 -0.00245 0.00322 -0.00182
F9 -0.00457 -0.00321 -0.00724
F10 -0.00045 0.00132 -0.00113
F11 0.00009 0.00060 -0.00011
F12 -0.00453 0.01420 0.00486
F13 -0.00037 0.00159 -0.00312
F14 -0.00355 -0.00222 0.00258
F15 0.00366 0.00724 0.00044
F16 0.00170 0.00675 0.00568
F17 -0.00030 -0.00032 0.00026
F18 0.00373 0.00562 -0.00258
F19 0.00040 0.00078 0.00016
F20 -0.00183 0.00035 -0.00482
F21 -0.00067 0.00012 0.00241
F22 -0.00434 0.02015 0.01027
F23 0.00110 0.00029 -0.00083
F24 0.00080 0.00092 0.00015
F25 0.00016 0.00025 0.00190
F26 0.00343 -0.00238 0.00606
F27 0.00104 0.00175 0.00130
F28 -0.00381 -0.00246 0.00169
F29 -0.00042 -0.00076 0.00063
F30 0.00018 -0.00052 0.00012
F31 -0.00555 -0.00151 0.00319
F32 -0.00007 0.00041 0.00074
V1 0.00069 -0.00109 -0.00516
V2 -0.00053 -0.01742 0.00407
V3 0.00127 0.00209 -0.00821
Dy1 0.03562 0.03092 0.02865
Dy2 0.00086 -0.00070 -0.00346
Dy3 0.00208 -0.00925 0.00446
Pb1 0.01064 0.02101 0.02125
Pb2 -0.00072 -0.00082 -0.00222

F4 moved by -0.00287 -0.01472 -0.00002
F1 -0.00131 0.00088 -0.00283
F2 -0.00694 -0.01124 0.00917
F3 -0.00147 0.00088 -0.00472
F4 0.06297 0.07239 0.05244
F5 -0.01668 0.00844 0.00631
F6 -0.00080 -0.00376 -0.00255
F7 -0.00613 0.00481 -0.00462
F8 0.00290 -0.00433 0.00266
F9 0.00399 0.00107 0.00825
F10 -0.00022 -0.00013 -0.00125
F11 0.00171 0.00167 -0.00172
F12 0.00450 -0.01250 -0.00394
F13 0.00091 -0.00144 0.00515
F14 0.00398 0.00116 -0.00578
F15 -0.00366 -0.00757 -0.00018
F16 0.00154 0.00488 0.00371
F17 -0.00073 0.00056 -0.00080
F18 -0.00630 -0.00706 0.00420
F19 0.00092 0.00037 -0.00095
F20 -0.00174 -0.00146 -0.00355
F21 -0.00031 0.00017 0.00068
F22 0.00337 -0.01917 -0.01104
F23 0.00285 0.00107 -0.00353
F24 0.00010 0.00341 -0.00024
F25 0.00076 -0.00071 0.00040
F26 0.00250 -0.00138 0.00435
F27 0.00060 -0.00002 -0.00153
F28 0.00094 -0.00060 -0.00662
F29 -0.00004 -0.00190 -0.00084
F30 -0.00023 0.00103 -0.00147
F31 -0.00470 -0.00122 0.00216
F32 -0.00225 -0.00184 -0.00144
V1 0.00064 -0.00069 0.00432
V2 0.00248 0.01732 -0.00867
V3 0.00081 -0.00326 0.00645
Dy1 -0.03414 -0.03087 -0.02913
Dy2 -0.00005 -0.00079 0.00804
Dy3 -0.00130 0.01021 -0.00319
Pb1 -0.00948 -0.01912 -0.02113
Pb2 0.00003 0.00085 0.00340

F4 moved by 0.00248 0.00321 0.01444
F1 0.00228 -0.00150 0.00378
F2 0.00336 0.00799 -0.01568
F3 0.00140 0.00001 0.00272
F4 -0.09688 -0.05830 -0.14597
F5 0.02140 -0.00715 -0.02079
F6 0.00029 -0.00023 0.00247
F7 0.00361 -0.00473 0.01451
F8 0.00339 -0.00448 -0.00031
F9 0.01066 -0.02023 0.00644
F10 -0.00067 0.00072 -0.00009
F11 -0.00111 -0.00007 0.00135
F12 -0.00402 0.01263 0.00219
F13 -0.00241 -0.00014 -0.01296
F14 -0.00903 0.00119 0.01414
F15 0.00518 0.01068 0.00031
F16 0.00184 0.00850 0.00757
F17 0.00061 0.00079 0.00179
F18 0.00008 0.00037 -0.00153
F19 -0.00023 0.00025 0.00213
F20 -0.00157 -0.00004 -0.00453
F21 -0.00102 -0.00006 0.00406
F22 -0.00594 0.02199 0.00432
F23 -0.00065 -0.00047 0.00193
F24 0.00051 0.00113 0.00144
F25 -0.00029 0.00081 0.00314
F26 0.00447 -0.00346 0.00792
F27 0.00137 0.00247 0.00247
F28 -0.00453 -0.00176 0.00589
F29 -0.00072 0.00065 0.00195
F30 0.00052 -0.00153 0.00179
F31 -0.00649 -0.00183 0.00430
F32 -0.00032 0.00149 -0.00011
V1 0.00084 -0.00141 -0.01498
V2 -0.00133 -0.00862 0.01319
V3 0.00244 0.00210 -0.02145
Dy1 0.03599 0.02464 0.04820
Dy2 0.00164 -0.00277 -0.01284
Dy3 0.00067 -0.00234 0.00894
Pb1 0.03570 0.02340 0.09091
Pb2 -0.00102 -0.00063 -0.00862

F4 moved by -0.00248 -0.00321 -0.01444
F1 -0.00304 0.00201 -0.00609
F2 -0.00320 -0.00883 0.01716
F3 -0.00273 0.00113 -0.00822
F4 0.09909 0.05977 0.15274
F5 -0.02169 0.00753 0.02082
F6 -0.00135 -0.00563 -0.00518
F7 -0.00328 0.00435 -0.01123
F8 -0.00291 0.00329 0.00113
F9 -0.01134 0.01853 -0.00535
F10 0.00001 0.00048 -0.00227
F11 0.00289 0.00233 -0.00318
F12 0.00400 -0.01103 -0.00141
F13 0.00295 0.00029 0.01501
F14 0.00975 -0.00227 -0.01773
F15 -0.00508 -0.01084 -0.00001
F16 0.00140 0.00313 0.00182
F17 -0.00163 -0.00059 -0.00223
F18 -0.00250 -0.00159 0.00303
F19 0.00154 0.00090 -0.00291
F20 -0.00199 -0.00106 -0.00389
F21 0.00004 0.00035 -0.00098
F22 0.00508 -0.02097 -0.00469
F23 0.00461 0.00184 -0.00630
F24 0.00040 0.00318 -0.00154
F25 0.00122 -0.00129 -0.00084
F26 0.00146 -0.00029 0.00248
F27 0.00026 -0.00076 -0.00269
F28 0.00167 -0.00128 -0.01070
F29 0.00025 -0.00329 -0.00216
F30 -0.00056 0.00207 -0.00316
F31 -0.00375 -0.00089 0.00104
F32 -0.00196 -0.00292 -0.00055
V1 0.00048 -0.00038 0.01417
V2 0.00307 0.00846 -0.01766
V3 -0.00030 -0.00323 0.01967
Dy1 -0.03306 -0.02342 -0.04840
Dy2 -0.00087 0.00133 0.01750
Dy3 0.00017 0.00328 -0.00781
Pb1 -0.03940 -0.02426 -0.09921
Pb2 0.00033 0.00066 0.00978

F5 moved by 0.01500 0.00002 0.00000
F1 -0.00106 0.00077 -0.00265
F2 -0.00079 -0.00856 0.00643
F3 -0.00120 0.00072 -0.00421
F4 0.05209 0.00749 0.01223
F5 -0.15334 0.00681 0.09559
F6 -0.00074 -0.00382 -0.00261
F7 -0.00173 0.00045 0.00073
F8 -0.00038 0.00714 -0.00462
F9 -0.00064 0.01248 -0.00316
F10 0.00013 0.00031 -0.00146
F11 0.00152 0.00143 -0.00140
F12 0.00224 -0.00079 0.00092
F13 0.00057 0.00129 0.00555
F14 0.00280 -0.00040 0.00418
F15 -0.00186 -0.00201 0.00041
F16 0.00156 0.00500 0.00381
F17 -0.00071 -0.00040 -0.00261
F18 -0.00269 -0.00272 0.00267
F19 0.00108 0.00070 -0.00163
F20 -0.00233 -0.00046 -0.00466
F21 -0.00035 0.00015 0.00084
F22 0.00625 -0.00485 -0.00068
F23 0.00266 0.00096 -0.00343
F24 0.00056 0.00239 -0.00042
F25 0.00047 -0.00027 0.00041
F26 0.00248 -0.00139 0.00433
F27 0.00055 0.00075 -0.00099
F28 0.00178 0.00028 -0.00659
F29 -0.00004 -0.00170 -0.00065
F30 -0.00023 0.00033 -0.00101
F31 -0.00467 -0.00121 0.00214
F32 -0.00560 -0.00336 -0.00138
V1 0.00053 -0.00072 0.00426
V2 0.00671 -0.00200 -0.00594
V3 -0.00035 -0.00152 0.00361
Dy1 -0.00051 -0.00795 -0.01129
Dy2 0.00266 -0.00188 0.00437
Dy3 0.00316 0.00076 -0.00458
Pb1 0.09021 -0.00480 -0.09013
Pb2 -0.00079 0.00067 0.00360

F5 moved by -0.01500 -0.00002 0.00000
F1 0.00029 -0.00025 0.00033
F2 0.00111 0.00778 -0.00489
F3 -0.00014 0.00042 -0.00132
F4 -0.05145 -0.00611 -0.01169
F5 0.14809 -0.00696 -0.09062
F6 -0.00032 -0.00205 -0.00011
F7 0.00205 -0.00080 0.00235
F8 0.00090 -0.00836 0.00550
F9 -0.00001 -0.01431 0.00420
F10 -0.00079 0.00089 -0.00092
F11 0.00028 0.00084 -0.00044
F12 -0.00220 0.00222 -0.00014
F13 -0.00001 -0.00110 -0.00349
F14 -0.00247 -0.00071 -0.00755
F15 0.00192 0.00171 -0.00015
F16 0.00168 0.00662 0.00558
F17 -0.00032 0.00063 0.00200
F18 0.00020 0.00142 -0.00111
F19 0.00024 0.00046 0.00083
F20 -0.00123 -0.00066 -0.00373
F21 -0.00063 0.00013 0.00224
F22 -0.00714 0.00610 0.00027
F23 0.00131 0.00041 -0.00095
F24 0.00034 0.00195 0.00032
F25 0.00045 -0.00020 0.00189
F26 0.00344 -0.00236 0.00607
F27 0.00108 0.00096 0.00075
F28 -0.00465 -0.00333 0.00163
F29 -0.00043 -0.00096 0.00044
F30 0.00018 0.00020 -0.00035
F31 -0.00557 -0.00151 0.00320
F32 0.00321 0.00191 0.00075
V1 0.00079 -0.00106 -0.00503
V2 -0.00488 0.00196 0.00137
V3 0.00248 0.00033 -0.00529
Dy1 -0.00031 0.00767 0.00978
Dy2 -0.00186 0.00042 0.00027
Dy3 -0.00236 0.00019 0.00576
Pb1 -0.08335 0.00622 0.08459
Pb2 0.00010 -0.00064 -0.00240

F5 moved by 0.00287 0.01472 0.00002
F1 0.00010 -0.00005 -0.00033
F2 -0.00194 0.01183 -0.00292
F3 -0.00030 0.00041 -0.00167
F4 0.00553 -0.00564 -0.00284
F5 -0.02114 -0.05739 -0.00071
F6 -0.00044 -0.00265 -0.00092
F7 0.00240 -0.00134 0.00539
F8 0.00152 0.00455 -0.00614
F9 0.00586 0.00743 -0.00851
F10 -0.00026 0.00143 -0.00181
F11 0.00027 0.00070 -0.00043
F12 -0.00377 0.00626 0.00060
F13 0.00065 0.00628 -0.00253
F14 0.00138 -0.00224 -0.00177
F15 0.00274 0.00384 0.00019
F16 0.00166 0.00628 0.00517
F17 -0.00071 -0.00137 0.00058
F18 -0.00023 0.00179 -0.00128
F19 0.00063 0.00131 -0.00062
F20 -0.00193 0.00002 -0.00556
F21 -0.00060 0.00018 0.00194
F22 -0.00386 0.00460 0.00075
F23 0.00159 0.00050 -0.00157
F24 0.00063 0.00111 -0.00013
F25 0.00025 0.00020 0.00185
F26 0.00313 -0.00209 0.00552
F27 0.00128 0.00153 0.00061
F28 -0.00468 -0.00338 0.00269
F29 -0.00041 -0.00077 0.00032
F30 0.00012 -0.00027 -0.00054
F31 -0.00527 -0.00142 0.00286
F32 0.00063 0.00596 0.00987
V1 0.00065 -0.00097 -0.00241
V2 0.00078 -0.01110 0.00544
V3 0.00208 0.00138 -0.00501
Dy1 -0.00914 0.02223 0.01518
Dy2 -0.00069 0.00115 -0.00101
Dy3 -0.00095 -0.01288 0.00313
Pb1 0.02269 0.01404 -0.01310
Pb2 -0.00026 -0.00139 -0.00029

F5 moved by -0.00287 -0.01472 -0.00002
F1 -0.00087 0.00057 -0.00197
F2 0.00210 -0.01231 0.00441
F3 -0.00103 0.00073 -0.00384
F4 -0.00515 0.00646 0.00277
F5 0.02258 0.05759 -0.00103
F6 -0.00063 -0.00321 -0.00179
F7 -0.00206 0.00100 -0.00224
F8 -0.00111 -0.00575 0.00712
F9 -0.00619 -0.00934 0.00931
F10 -0.00040 -0.00023 -0.00056
F11 0.00153 0.00158 -0.00141
F12 0.00381 -0.00481 0.00018
F13 -0.00012 -0.00636 0.00465
F14 -0.00090 0.00115 -0.00148
F15 -0.00273 -0.00419 0.00009
F16 0.00158 0.00534 0.00423
F17 -0.00033 0.00162 -0.00115
F18 -0.00225 -0.00310 0.00285
F19 0.00068 -0.00016 -0.00018
F20 -0.00163 -0.00113 -0.00281
F21 -0.00039 0.00010 0.00115
F22 0.00281 -0.00310 -0.00116
F23 0.00236 0.00087 -0.00280
F24 0.00027 0.00322 0.00004
F25 0.00068 -0.00067 0.00046
F26 0.00279 -0.00166 0.00489
F27 0.00035 0.00019 -0.00084
F28 0.00180 0.00031 -0.00759
F29 -0.00005 -0.00189 -0.00053
F30 -0.00017 0.00079 -0.00082
F31 -0.00498 -0.00131 0.00249
F32 -0.00293 -0.00746 -0.01076
V1 0.00067 -0.00082 0.00158
V2 0.00109 0.01106 -0.01011
V3 0.00003 -0.00256 0.00327
Dy1 0.00796 -0.02237 -0.01615
Dy2 0.00149 -0.00263 0.00562
Dy3 0.00181 0.01378 -0.00187
Pb1 -0.02203 -0.01265 0.01447
Pb2 -0.00043 0.00142 0.00148

F5 moved by 0.00248 0.00321 0.01444
F1 0.00166 -0.00115 0.00291
F2 0.00157 0.00741 -0.01150
F3 0.00112 0.00025 0.00161
F4 -0.00354 -0.00421 -0.01720
F5 0.06537 -0.02925 -0.11070
F6 0.00004 -0.00089 0.00164
F7 0.00604 -0.00004 0.01384
F8 -0.00101 -0.01154 0.00602
F9 -0.00133 -0.01364 -0.00154
F10 -0.00106 0.00096 -0.00111
F11 -0.00054 0.00027 0.00077
F12 -0.00493 0.00557 -0.00047
F13 -0.00167 0.00053 -0.01072
F14 0.00763 -0.00106 0.00103
F15 0.00239 0.00297 -0.00058
F16 0.00178 0.00790 0.00697
F17 0.00093 -0.00017 0.00570
F18 -0.00061 -0.00146 0.00014
F19 0.00019 0.00093 0.00115
F20 -0.00133 -0.00047 -0.00381
F21 -0.00092 0.00005 0.00343
F22 -0.00535 0.00615 -0.00208
F23 0.00002 -0.00017 0.00118
F24 0.00059 0.00140 0.00100
F25 -0.00001 0.00065 0.00322
F26 0.00420 -0.00318 0.00743
F27 0.00169 0.00217 0.00151
F28 -0.00551 -0.00390 0.00437
F29 -0.00044 0.00019 0.00171
F30 0.00055 -0.00099 0.00063
F31 -0.00627 -0.00177 0.00402
F32 0.00275 0.01232 0.01113
V1 0.00092 -0.00103 -0.01230
V2 -0.00150 0.00258 0.00803
V3 0.00033 0.00147 -0.01591
Dy1 -0.00575 0.01736 0.03084
Dy2 -0.00322 0.00035 -0.00844
Dy3 -0.00383 -0.00532 0.01135
Pb1 -0.05095 0.01051 0.07088
Pb2 0.00005 -0.00167 -0.00616

F5 moved by -0.00248 -0.00321 -0.01444
F1 -0.00242 0.00167 -0.00521
F2 -0.00128 -0.00821 0.01293
F3 -0.00244 0.00089 -0.00708
F4 0.00384 0.00502 0.01695
F5 -0.06700 0.02839 0.11056
F6 -0.00110 -0.00495 -0.00433
F7 -0.00557 -0.00024 -0.01036
F8 0.00140 0.01016 -0.00508
F9 0.00075 0.01153 0.00273
F10 0.00040 0.00024 -0.00123
F11 0.00232 0.00199 -0.00259
F12 0.00483 -0.00399 0.00123
F13 0.00220 -0.00034 0.01269
F14 -0.00745 -0.00002 -0.00438
F15 -0.00233 -0.00325 0.00084
F16 0.00145 0.00374 0.00243
F17 -0.00200 0.00044 -0.00636
F18 -0.00184 0.00018 0.00137
F19 0.00112 0.00022 -0.00192
F20 -0.00223 -0.00063 -0.00461
F21 -0.00006 0.00023 -0.00033
F22 0.00436 -0.00470 0.00174
F23 0.00393 0.00153 -0.00554
F24 0.00032 0.00290 -0.00109
F25 0.00094 -0.00113 -0.00091
F26 0.00173 -0.00058 0.00298
F27 -0.00006 -0.00046 -0.00172
F28 0.00263 0.00082 -0.00926
F29 -0.00002 -0.00283 -0.00190
F30 -0.00060 0.00153 -0.00197
F31 -0.00397 -0.00095 0.00133
F32 -0.00509 -0.01414 -0.01217
V1 0.00040 -0.00076 0.01144
V2 0.00332 -0.00269 -0.01241
V3 0.00174 -0.00261 0.01406
Dy1 0.00407 -0.01633 -0.03098
Dy2 0.00406 -0.00183 0.01302
Dy3 0.00469 0.00627 -0.01023
Pb1 0.05570 -0.00871 -0.07192
Pb2 -0.00075 0.00170 0.00729

F6 moved by 0.01500 0.00002 0.00000
F1 -0.00272 -0.00661 -0.00453
F2 0.00006 -0.00080 0.00182
F3 -0.00035 0.00060 -0.00230
F4 0.00051 0.00069 0.00077
F5 -0.00018 0.00027 0.00041
F6 -0.08328 -0.01985 -0.02341
F7 0.00063 -0.00029 0.00243
F8 0.00025 -0.00062 0.00066
F9 -0.00025 -0.00139 0.00086
F10 -0.00012 0.00091 -0.00002
F11 0.00110 0.00114 -0.00092
F12 -0.00004 0.00081 0.00069
F13 0.00061 0.00022 0.00255
F14 -0.00013 -0.00083 -0.00110
F15 -0.00001 -0.00014 0.00047
F16 0.00581 0.01185 0.00774
F17 -0.00032 0.00006 -0.00081
F18 -0.00133 -0.00071 0.00102
F19 -0.00092 -0.00154 -0.00439
F20 -0.00160 -0.00054 -0.00310
F21 0.00658 0.00520 0.00092
F22 -0.00060 0.00091 0.00024
F23 0.01536 0.02301 -0.00223
F24 0.00049 0.00197 0.00022
F25 -0.00106 0.00205 0.00055
F26 0.00433 0.00476 0.02014
F27 0.00194 0.00252 0.00080
F28 -0.00172 -0.00159 -0.00170
F29 -0.00017 -0.00104 0.00014
F30 0.01350 -0.00778 0.00862
F31 -0.00208 -0.01456 -0.01529
F32 -0.00100 -0.00037 0.00003
V1 0.02398 -0.01687 -0.00542
V2 0.00080 0.00001 -0.00518
V3 0.00036 -0.00056 -0.00256
Dy1 -0.00039 -0.00031 -0.00340
Dy2 -0.00258 0.00029 0.00687
Dy3 -0.00041 0.00004 -0.00235
Pb1 0.00109 0.00077 -0.00110
Pb2 0.02388 0.01839 0.02183

F6 moved by -0.01500 -0.00002 0.00000
F1 0.00182 0.00721 0.00213
F2 0.00021 0.00003 -0.00025
F3 -0.00098 0.00055 -0.00323
F4 -0.00012 0.00027 -0.00073
F5 0.00025 -0.00001 -0.00079
F6 0.08170 0.01303 0.01936
F7 -0.00028 -0.00003 0.00076
F8 0.00023 -0.00056 0.00018
F9 -0.00031 -0.00069 0.00021
F10 -0.00052 0.00030 -0.00232
F11 0.00070 0.00114 -0.00091
F12 0.00007 0.00065 0.00009
F13 -0.00006 -0.00007 -0.00044
F14 0.00056 -0.00027 -0.00216
F15 0.00002 -0.00021 -0.00019
F16 -0.00270 -0.00001 0.00176
F17 -0.00072 0.00018 0.00022
F18 -0.00118 -0.00060 0.00053
F19 0.00222 0.00269 0.00365
F20 -0.00196 -0.00057 -0.00526
F21 -0.00741 -0.00470 0.00213
F22 -0.00041 0.00057 -0.00062
F23 -0.01152 -0.02216 -0.00225
F24 0.00041 0.00236 -0.00031
F25 0.00196 -0.00246 0.00174
F26 0.00168 -0.00858 -0.00996
F27 -0.00030 -0.00080 -0.00102
F28 -0.00113 -0.00146 -0.00324
F29 -0.00030 -0.00160 -0.00034
F30 -0.01316 0.00804 -0.00959
F31 -0.00816 0.01165 0.02027
F32 -0.00131 -0.00108 -0.00071
V1 -0.02269 0.01556 0.00518
V2 0.00106 0.00002 0.00050
V3 0.00173 -0.00066 0.00081
Dy1 -0.00011 -0.00037 0.00134
Dy2 0.00343 -0.00172 -0.00215
Dy3 0.00124 0.00084 0.00347
Pb1 0.00035 0.00103 0.00181
Pb2 -0.02429 -0.01746 -0.01969

F6 moved by 0.00287 0.01472 0.00002
F1 -0.01879 0.02821 -0.01570
F2 -0.00041 -0.00232 0.00491
F3 -0.00132 0.00209 -0.00571
F4 0.00133 0.00114 0.00257
F5 -0.00087 0.00060 0.00203
F6 -0.03274 -0.13546 -0.08890
F7 0.00151 -0.00038 0.00409
F8 0.00032 -0.00082 0.00136
F9 0.00014 -0.00342 0.00224
F10 0.00189 0.00101 0.00224
F11 0.00068 0.00116 -0.00078
F12 -0.00028 0.00116 0.00156
F13 0.00173 0.00070 0.00719
F14 0.00006 -0.00110 -0.00131
F15 -0.00006 0.00001 0.00148
F16 0.00357 0.03208 0.01493
F17 -0.00090 -0.00041 -0.00241
F18 -0.00162 -0.00091 0.00175
F19 -0.00829 0.00476 0.01727
F20 -0.00127 -0.00048 0.00052
F21 0.01009 0.00884 -0.00134
F22 -0.00126 0.00208 0.00119
F23 0.03086 0.03008 -0.01025
F24 0.00052 0.00144 0.00072
F25 -0.00461 0.01505 0.00249
F26 0.01038 -0.00519 0.02052
F27 0.00289 0.00714 0.00094
F28 -0.00222 -0.00142 0.00002
F29 -0.00112 0.00223 0.00146
F30 0.00569 -0.01574 0.00001
F31 -0.01663 -0.00362 0.01168
F32 -0.00053 0.00164 0.00087
V1 0.00534 0.03235 0.03686
V2 0.00060 0.00009 -0.01410
V3 0.00226 -0.00439 -0.00232
Dy1 -0.00066 -0.00029 -0.00955
Dy2 0.00436 -0.00763 0.02119
Dy3 0.00050 -0.00229 -0.01343
Pb1 0.00096 0.00062 -0.00383
Pb2 0.00788 0.01144 0.00751

F6 moved by -0.00287 -0.01472 -0.00002
F1 0.01846 -0.02840 0.01357
F2 0.00068 0.00157 -0.00338
F3 -0.00002 -0.00094 0.00017
F4 -0.00095 -0.00019 -0.00258
F5 0.00096 -0.00034 -0.00245
F6 0.03078 0.13473 0.08958
F7 -0.00119 0.00006 -0.00095
F8 0.00016 -0.00037 -0.00053
F9 -0.00069 0.00134 -0.00118
F10 -0.00255 0.00018 -0.00465
F11 0.00111 0.00111 -0.00106
F12 0.00032 0.00029 -0.00079
F13 -0.00119 -0.00056 -0.00514
F14 0.00036 0.00002 -0.00196
F15 0.00007 -0.00036 -0.00121
F16 -0.00045 -0.02100 -0.00557
F17 -0.00014 0.00069 0.00180
F18 -0.00088 -0.00039 -0.00021
F19 0.00941 -0.00375 -0.01795
F20 -0.00230 -0.00063 -0.00892
F21 -0.01074 -0.00847 0.00429
F22 0.00024 -0.00059 -0.00159
F23 -0.02789 -0.02967 0.00589
F24 0.00039 0.00289 -0.00083
F25 0.00549 -0.01532 -0.00012
F26 -0.00446 0.00179 -0.01009
F27 -0.00129 -0.00546 -0.00116
F28 -0.00061 -0.00162 -0.00501
F29 0.00066 -0.00488 -0.00167
F30 -0.00591 0.01625 -0.00156
F31 0.00647 0.00125 -0.00621
F32 -0.00177 -0.00309 -0.00156
V1 -0.00412 -0.03967 -0.04321
V2 0.00126 -0.00006 0.00952
V3 -0.00018 0.00322 0.00064
Dy1 0.00016 -0.00038 0.00762
Dy2 -0.00354 0.00592 -0.01676
Dy3 0.00035 0.00321 0.01464
Pb1 0.00047 0.00116 0.00464
Pb2 -0.00691 -0.00944 -0.00413

F6 moved by 0.00248 0.00321 0.01444
F1 -0.01206 0.00948 -0.02148
F2 -0.00067 -0.00306 0.00663
F3 0.00000 0.00080 -0.00245
F4 0.00194 0.00153 0.00403
F5 -0.00138 0.00090 0.00340
F6 -0.03913 -0.11572 -0.15309
F7 0.00257 -0.00083 0.00614
F8 0.00029 -0.00079 0.00181
F9 0.00015 -0.00337 0.00304
F10 0.00249 0.00184 0.00249
F11 0.00047 0.00091 -0.00035
F12 -0.00039 0.00126 0.00208
F13 0.00231 0.00094 0.00974
F14 -0.00012 -0.00136 -0.00043
F15 -0.00006 0.00005 0.00202
F16 0.00388 0.03094 0.01942
F17 -0.00090 -0.00172 -0.00008
F18 -0.00174 -0.00098 0.00217
F19 -0.01122 0.01252 0.02611
F20 -0.00108 -0.00043 0.00228
F21 0.00703 0.00621 -0.00568
F22 -0.00129 0.00206 0.00180
F23 0.02275 0.01845 -0.02020
F24 0.00046 0.00175 0.00137
F25 -0.00358 0.01197 -0.00005
F26 0.01760 0.00960 0.03484
F27 0.00254 0.00667 0.00061
F28 -0.00316 -0.00185 0.00168
F29 -0.00100 0.00180 0.00181
F30 0.01646 -0.01626 0.00503
F31 -0.02402 0.01146 0.01935
F32 -0.00064 0.00129 0.00142
V1 0.00349 0.00957 0.06397
V2 0.00048 -0.00005 -0.01894
V3 0.00120 -0.00267 -0.00830
Dy1 -0.00100 -0.00023 -0.01407
Dy2 0.00243 -0.00117 0.02039
Dy3 0.00074 -0.00314 -0.01751
Pb1 0.00085 0.00135 -0.00848
Pb2 0.01334 0.01037 0.02744

F6 moved by -0.00248 -0.00321 -0.01444
F1 0.01121 -0.00864 0.01931
F2 0.00093 0.00229 -0.00509
F3 -0.00129 0.00033 -0.00297
F4 -0.00156 -0.00058 -0.00402
F5 0.00147 -0.00065 -0.00381
F6 0.03608 0.11392 0.15305
F7 -0.00222 0.00051 -0.00296
F8 0.00018 -0.00039 -0.00098
F9 -0.00070 0.00128 -0.00198
F10 -0.00312 -0.00062 -0.00489
F11 0.00132 0.00136 -0.00148
F12 0.00042 0.00018 -0.00131
F13 -0.00176 -0.00079 -0.00769
F14 0.00057 0.00026 -0.00288
F15 0.00007 -0.00040 -0.00175
F16 -0.00075 -0.01970 -0.01055
F17 -0.00016 0.00196 -0.00055
F18 -0.00076 -0.00032 -0.00063
F19 0.01204 -0.01102 -0.02612
F20 -0.00249 -0.00068 -0.01068
F21 -0.00790 -0.00594 0.00851
F22 0.00026 -0.00057 -0.00220
F23 -0.01884 -0.01702 0.01619
F24 0.00044 0.00260 -0.00145
F25 0.00447 -0.01233 0.00230
F26 -0.01246 -0.01378 -0.02583
F27 -0.00094 -0.00495 -0.00089
F28 0.00030 -0.00121 -0.00663
F29 0.00055 -0.00450 -0.00203
F30 -0.01614 0.01651 -0.00640
F31 0.01449 -0.01447 -0.01435
F32 -0.00168 -0.00273 -0.00212
V1 -0.00227 -0.01771 -0.06910
V2 0.00139 0.00006 0.01437
V3 0.00085 0.00154 0.00645
Dy1 0.00049 -0.00044 0.01210
Dy2 -0.00157 -0.00035 -0.01562
Dy3 0.00014 0.00401 0.01865
Pb1 0.00058 0.00045 0.00929
Pb2 -0.01163 -0.00745 -0.02330

F7 moved by 0.01500 0.00002 0.00000
F1 0.00085 -0.00052 0.00126
F2 -0.00305 -0.00721 0.00904
F3 0.01088 0.00050 0.00908
F4 0.00791 0.00539 0.00107
F5 -0.00182 0.00274 0.00556
F6 -0.00008 -0.00165 0.00075
F7 -0.11160 0.01710 -0.05586
F8 0.00145 0.00779 0.00101
F9 -0.00047 -0.00165 0.00180
F10 0.00053 0.00061 0.00120
F11 -0.00593 0.00231 -0.00814
F12 0.00406 -0.00007 -0.00262
F13 -0.00043 -0.00015 0.00022
F14 -0.00042 -0.00022 0.00049
F15 -0.00297 -0.00690 -0.00068
F16 0.00183 0.00752 0.00606
F17 0.00028 0.00026 0.00209
F18 -0.00274 -0.00177 0.00042
F19 -0.00019 0.00078 0.00184
F20 -0.00270 -0.00080 -0.00942
F21 -0.00077 -0.00007 0.00331
F22 -0.00078 0.00126 0.00062
F23 0.00082 0.00024 -0.00017
F24 0.01062 -0.01352 0.00894
F25 0.00033 -0.00005 0.00261
F26 0.00353 -0.00282 0.00639
F27 0.00114 0.00087 0.00159
F28 0.04883 0.00727 -0.00893
F29 -0.00312 0.00779 0.00728
F30 0.00016 0.00001 0.00053
F31 -0.00552 -0.00147 0.00320
F32 -0.00085 -0.00047 0.00130
V1 0.00041 -0.00150 -0.00687
V2 0.00908 -0.00029 0.00626
V3 0.00798 -0.00693 0.00214
Dy1 0.02997 -0.01509 0.03043
Dy2 -0.00008 -0.00081 -0.00445
Dy3 0.00128 0.00213 -0.00562
Pb1 0.00225 -0.00037 -0.00723
Pb2 -0.00063 -0.00012 -0.00656

F7 moved by -0.01500 -0.00002 0.00000
F1 -0.00163 0.00105 -0.00360
F2 0.00341 0.00664 -0.00771
F3 -0.01203 0.00066 -0.01471
F4 -0.00765 -0.00455 -0.00119
F5 0.00196 -0.00252 -0.00597
F6 -0.00098 -0.00422 -0.00349
F7 0.11357 -0.01844 0.05965
F8 -0.00100 -0.00913 -0.00020
F9 -0.00008 -0.00042 -0.00074
F10 -0.00120 0.00059 -0.00360
F11 0.00773 0.00002 0.00603
F12 -0.00411 0.00165 0.00342
F13 0.00099 0.00030 0.00188
F14 0.00086 -0.00088 -0.00379
F15 0.00305 0.00657 0.00099
F16 0.00141 0.00409 0.00332
F17 -0.00133 -0.00002 -0.00270
F18 0.00027 0.00051 0.00113
F19 0.00151 0.00037 -0.00265
F20 -0.00085 -0.00030 0.00109
F21 -0.00020 0.00036 -0.00024
F22 -0.00024 0.00021 -0.00102
F23 0.00315 0.00114 -0.00423
F24 -0.00968 0.01752 -0.00881
F25 0.00060 -0.00042 -0.00032
F26 0.00239 -0.00092 0.00400
F27 0.00049 0.00084 -0.00184
F28 -0.05102 -0.01007 0.00459
F29 0.00243 -0.01050 -0.00767
F30 -0.00021 0.00053 -0.00191
F31 -0.00471 -0.00125 0.00213
F32 -0.00146 -0.00099 -0.00201
V1 0.00091 -0.00028 0.00614
V2 -0.00727 0.00024 -0.01100
V3 -0.00508 0.00546 -0.00199
Dy1 -0.03352 0.01579 -0.03488
Dy2 0.00089 -0.00065 0.00915
Dy3 -0.00046 -0.00127 0.00687
Pb1 -0.00080 0.00220 0.00801
Pb2 -0.00006 0.00015 0.00782

F7 moved by 0.00287 0.01472 0.00002
F1 -0.00056 0.00043 -0.00146
F2 0.00006 0.00026 0.00012
F3 -0.00137 0.00311 -0.00521
F4 -0.00245 -0.00276 -0.00273
F5 0.00029 -0.00065 0.00120
F6 -0.00058 -0.00288 -0.00157
F7 -0.00408 -0.06206 0.00669
F8 0.00177 0.01050 0.00266
F9 -0.00036 -0.00102 0.00019
F10 -0.00046 0.00062 -0.00160
F11 0.00038 0.00018 -0.01612
F12 0.00105 0.00839 -0.00022
F13 0.00047 0.00093 0.00139
F14 0.00048 -0.00062 -0.00207
F15 0.00163 0.01236 -0.00201
F16 0.00169 0.00621 0.00498
F17 -0.00064 0.00007 -0.00058
F18 0.00066 0.00338 0.00058
F19 0.00078 0.00056 -0.00075
F20 -0.00158 0.00046 -0.00311
F21 -0.00037 0.00019 0.00109
F22 -0.00046 0.00051 -0.00031
F23 0.00219 0.00084 -0.00243
F24 -0.01141 0.00804 -0.01168
F25 0.00054 -0.00035 0.00094
F26 0.00265 -0.00128 0.00470
F27 0.00075 0.00082 -0.00040
F28 0.00641 -0.00577 0.00290
F29 0.00699 0.00171 0.02128
F30 -0.00007 0.00039 -0.00088
F31 -0.00506 -0.00116 0.00259
F32 -0.00117 -0.00069 -0.00051
V1 0.00089 -0.00250 0.00020
V2 -0.00194 -0.02098 -0.00351
V3 0.00795 0.03143 0.00249
Dy1 -0.00689 0.01053 -0.00526
Dy2 0.00043 -0.00065 0.00321
Dy3 0.00026 -0.00011 0.00171
Pb1 0.00154 0.00169 0.00161
Pb2 -0.00039 -0.00004 0.00187

F7 moved by -0.00287 -0.01472 -0.00002
F1 -0.00021 0.00010 -0.00087
F2 0.00019 -0.00106 0.00145
F3 -0.00005 -0.00199 -0.00045
F4 0.00283 0.00373 0.00277
F5 -0.00021 0.00092 -0.00160
F6 -0.00049 -0.00298 -0.00116
F7 0.00412 0.06181 -0.00369
F8 -0.00143 -0.01188 -0.00191
F9 -0.00019 -0.00106 0.00087
F10 -0.00020 0.00058 -0.00078
F11 0.00141 0.00222 0.01443
F12 -0.00088 -0.00685 0.00093
F13 0.00007 -0.00079 0.00062
F14 -0.00004 -0.00048 -0.00122
F15 -0.00169 -0.01241 0.00221
F16 0.00154 0.00540 0.00439
F17 -0.00041 0.00017 -0.00002
F18 -0.00315 -0.00475 0.00093
F19 0.00054 0.00059 -0.00005
F20 -0.00198 -0.00157 -0.00523
F21 -0.00061 0.00010 0.00198
F22 -0.00056 0.00098 -0.00009
F23 0.00178 0.00053 -0.00196
F24 0.01261 -0.00377 0.01183
F25 0.00039 -0.00013 0.00135
F26 0.00328 -0.00247 0.00570
F27 0.00088 0.00089 0.00015
F28 -0.00925 0.00263 -0.00782
F29 -0.00736 -0.00428 -0.02100
F30 0.00002 0.00014 -0.00049
F31 -0.00519 -0.00156 0.00275
F32 -0.00115 -0.00076 -0.00019
V1 0.00044 0.00072 -0.00097
V2 0.00373 0.02099 -0.00112
V3 -0.00606 -0.03257 -0.00476
Dy1 0.00675 -0.01145 0.00345
Dy2 0.00038 -0.00081 0.00147
Dy3 0.00061 0.00102 -0.00047
Pb1 -0.00012 0.00010 -0.00083
Pb2 -0.00030 0.00007 -0.00063

F7 moved by 0.00248 0.00321 0.01444
F1 0.00208 -0.00126 0.00368
F2 -0.00245 -0.00683 0.00870
F3 0.01238 0.00059 0.01931
F4 0.00156 0.00630 0.01094
F5 -0.00095 0.00413 0.01206
F6 0.00032 -0.00045 0.00276
F7 -0.07145 0.00488 -0.15565
F8 0.00187 0.00718 -0.00071
F9 -0.00002 -0.00339 0.00328
F10 0.00118 0.00067 0.00323
F11 -0.00546 -0.01132 0.02437
F12 0.00404 -0.00654 -0.00371
F13 -0.00010 -0.00015 -0.00029
F14 -0.00142 0.00009 0.00329
F15 -0.00159 -0.00545 -0.00323
F16 0.00201 0.00933 0.00750
F17 0.00120 0.00043 0.00466
F18 -0.00089 0.00083 -0.00043
F19 -0.00098 0.00089 0.00393
F20 -0.00300 -0.00097 -0.01455
F21 -0.00123 -0.00031 0.00523
F22 -0.00140 0.00282 0.00165
F23 -0.00030 -0.00018 0.00184
F24 0.01124 -0.01532 -0.00314
F25 0.00009 0.00030 0.00407
F26 0.00400 -0.00339 0.00708
F27 0.00150 0.00113 0.00333
F28 0.02773 0.00575 -0.02297
F29 0.00950 0.02193 0.02629
F30 0.00039 -0.00050 0.00178
F31 -0.00608 -0.00160 0.00377
F32 -0.00030 0.00022 0.00307
V1 0.00059 -0.00283 -0.01310
V2 0.00326 0.00060 0.01659
V3 -0.00270 -0.00152 0.05835
Dy1 0.01337 -0.00458 0.03065
Dy2 -0.00058 -0.00106 -0.01163
Dy3 0.00075 0.00224 -0.01028
Pb1 0.00261 -0.00231 -0.01820
Pb2 -0.00075 -0.00024 -0.01352

F7 moved by -0.00248 -0.00321 -0.01444
F1 -0.00284 0.00178 -0.00598
F2 0.00271 0.00606 -0.00713
F3 -0.01348 0.00065 -0.02425
F4 -0.00107 -0.00534 -0.01092
F5 0.00098 -0.00394 -0.01270
F6 -0.00138 -0.00540 -0.00546
F7 0.06950 -0.00484 0.15148
F8 -0.00144 -0.00838 0.00159
F9 -0.00053 0.00133 -0.00220
F10 -0.00182 0.00053 -0.00557
F11 0.00688 0.01306 -0.02545
F12 -0.00411 0.00799 0.00455
F13 0.00066 0.00030 0.00245
F14 0.00185 -0.00119 -0.00654
F15 0.00158 0.00493 0.00357
F16 0.00123 0.00230 0.00189
F17 -0.00224 -0.00018 -0.00522
F18 -0.00159 -0.00214 0.00198
F19 0.00228 0.00027 -0.00469
F20 -0.00057 -0.00014 0.00613
F21 0.00025 0.00059 -0.00212
F22 0.00039 -0.00135 -0.00202
F23 0.00425 0.00155 -0.00620
F24 -0.01027 0.01941 0.00275
F25 0.00084 -0.00077 -0.00175
F26 0.00191 -0.00036 0.00331
F27 0.00014 0.00059 -0.00354
F28 -0.03008 -0.00873 0.01762
F29 -0.00961 -0.02355 -0.02548
F30 -0.00043 0.00103 -0.00313
F31 -0.00416 -0.00112 0.00157
F32 -0.00202 -0.00169 -0.00374
V1 0.00072 0.00103 0.01231
V2 -0.00134 -0.00054 -0.02126
V3 0.00846 -0.00111 -0.05285
Dy1 -0.01594 0.00482 -0.03403
Dy2 0.00139 -0.00041 0.01618
Dy3 0.00008 -0.00135 0.01134
Pb1 -0.00122 0.00411 0.01886
Pb2 0.00005 0.00027 0.01463

F8 moved by 0.01500 0.00002 0.00000
F1 -0.00032 0.00020 -0.00106
F2 0.00053 -0.00180 0.00080
F3 -0.00085 0.00038 -0.00330
F4 0.00330 -0.00283 0.00344
F5 -0.00062 0.00159 -0.00167
F6 -0.00052 -0.00285 -0.00132
F7 0.00141 0.00126 0.00278
F8 -0.16866 0.15213 0.00361
F9 0.00008 -0.00280 0.00052
F10 -0.00061 0.00056 -0.00150
F11 0.00118 0.00089 -0.00127
F12 0.01611 -0.01754 -0.00359
F13 -0.00494 -0.00448 -0.00999
F14 0.00011 -0.00053 -0.00125
F15 -0.00576 0.00675 -0.00002
F16 0.00162 0.00559 0.00463
F17 -0.00046 0.00014 -0.00018
F18 0.03813 -0.00842 -0.00535
F19 0.00079 0.00053 -0.00062
F20 0.00154 -0.01154 0.00993
F21 -0.00046 0.00018 0.00142
F22 -0.00051 0.00183 -0.00005
F23 0.00192 0.00064 -0.00211
F24 0.00697 -0.00100 -0.00616
F25 0.00044 -0.00018 0.00109
F26 0.00318 -0.00191 0.00545
F27 0.00080 0.00103 -0.00020
F28 -0.00039 -0.00450 -0.00305
F29 0.00047 -0.00431 -0.00030
F30 0.00000 0.00017 -0.00068
F31 -0.00530 -0.00141 0.00281
F32 -0.00089 -0.00007 -0.00047
V1 0.00063 -0.00054 -0.00088
V2 0.11297 -0.13219 0.00595
V3 -0.00193 0.00563 0.00195
Dy1 -0.00193 0.01993 -0.00379
Dy2 0.00041 -0.00083 0.00208
Dy3 0.00191 0.00010 0.00329
Pb1 0.00007 0.00037 -0.00203
Pb2 -0.00039 -0.00010 0.00107

F8 moved by -0.01500 -0.00002 0.00000
F1 -0.00044 0.00032 -0.00125
F2 -0.00025 0.00103 0.00074
F3 -0.00048 0.00076 -0.00222
F4 -0.00296 0.00384 -0.00350
F5 0.00064 -0.00135 0.00131
F6 -0.00054 -0.00301 -0.00139
F7 -0.00107 -0.00155 0.00037
F8 0.16598 -0.14497 -0.00297
F9 -0.00064 0.00072 0.00055
F10 -0.00005 0.00064 -0.00087
F11 0.00059 0.00137 -0.00057
F12 -0.01582 0.01888 0.00434
F13 0.00532 0.00475 0.01211
F14 0.00033 -0.00057 -0.00203
F15 0.00580 -0.00702 0.00029
F16 0.00161 0.00602 0.00476
F17 -0.00059 0.00010 -0.00040
F18 -0.03967 0.00653 0.00657
F19 0.00053 0.00062 -0.00017
F20 -0.00522 0.01031 -0.01803
F21 -0.00052 0.00011 0.00167
F22 -0.00052 -0.00034 -0.00036
F23 0.00203 0.00073 -0.00227
F24 -0.00626 0.00542 0.00629
F25 0.00049 -0.00029 0.00121
F26 0.00275 -0.00184 0.00496
F27 0.00083 0.00067 -0.00003
F28 -0.00245 0.00146 -0.00190
F29 -0.00095 0.00166 0.00009
F30 -0.00005 0.00036 -0.00068
F31 -0.00495 -0.00132 0.00254
F32 -0.00142 -0.00138 -0.00021
V1 0.00069 -0.00124 0.00008
V2 -0.10857 0.12427 -0.01051
V3 0.00413 -0.00685 -0.00363
Dy1 0.00129 -0.02049 0.00179
Dy2 0.00039 -0.00064 0.00254
Dy3 -0.00109 0.00079 -0.00211
Pb1 0.00142 0.00142 0.00276
Pb2 -0.00030 0.00012 0.00012

F8 moved by 0.00287 0.01472 0.00002
F1 -0.00055 0.00041 -0.00145
F2 0.00031 0.00318 -0.00008
F3 -0.00003 0.00083 -0.00145
F4 -0.00306 0.00434 -0.00369
F5 0.00759 0.00408 -0.01381
F6 -0.00056 -0.00312 -0.00150
F7 0.00887 0.00978 0.00631
F8 0.10941 -0.20881 0.00652
F9 -0.00069 0.00323 0.00047
F10 0.00028 0.00076 -0.00054
F11 0.00096 0.00134 -0.00020
F12 -0.01246 0.02829 0.00612
F13 -0.00365 0.00872 0.02542
F14 0.00009 -0.00074 -0.00227
F15 0.00931 0.03131 0.00009
F16 0.00162 0.00616 0.00472
F17 -0.00070 0.00006 -0.00089
F18 -0.00563 -0.01373 0.00367
F19 0.00037 0.00068 0.00006
F20 -0.01201 0.00322 -0.02007
F21 -0.00054 0.00008 0.00175
F22 0.00036 -0.00186 -0.00005
F23 0.00215 0.00080 -0.00244
F24 -0.00171 0.00208 0.00163
F25 0.00053 -0.00037 0.00123
F26 0.00259 -0.00177 0.00466
F27 0.00081 0.00047 0.00009
F28 -0.00344 0.00357 -0.00054
F29 -0.00121 0.00296 0.00080
F30 -0.00009 0.00050 -0.00070
F31 -0.00477 -0.00125 0.00234
F32 -0.00185 -0.00249 -0.00024
V1 0.00059 -0.00160 0.00101
V2 -0.09303 0.16563 -0.01362
V3 0.00125 -0.00663 -0.00957
Dy1 0.00251 -0.04225 0.00395
Dy2 0.00056 -0.00048 0.00302
Dy3 -0.00253 -0.00025 -0.00643
Pb1 -0.00137 0.00274 0.00590
Pb2 -0.00027 0.00023 -0.00022

F8 moved by -0.00287 -0.01472 -0.00002
F1 -0.00022 0.00011 -0.00087
F2 -0.00002 -0.00384 0.00152
F3 -0.00129 0.00030 -0.00405
F4 0.00335 -0.00341 0.00360
F5 -0.00736 -0.00384 0.01309
F6 -0.00051 -0.00274 -0.00122
F7 -0.00818 -0.00990 -0.00290
F8 -0.11891 0.21750 -0.00559
F9 0.00013 -0.00526 0.00059
F10 -0.00093 0.00044 -0.00183
F11 0.00082 0.00091 -0.00162
F12 0.01230 -0.02699 -0.00535
F13 0.00430 -0.00848 -0.02354
F14 0.00035 -0.00037 -0.00101
F15 -0.00950 -0.03259 0.00026
F16 0.00161 0.00546 0.00467
F17 -0.00035 0.00018 0.00029
F18 0.00299 0.01273 -0.00215
F19 0.00094 0.00047 -0.00085
F20 0.00853 -0.00413 0.01187
F21 -0.00044 0.00020 0.00134
F22 -0.00135 0.00329 -0.00032
F23 0.00181 0.00057 -0.00194
F24 0.00270 0.00211 -0.00180
F25 0.00040 -0.00011 0.00107
F26 0.00333 -0.00198 0.00574
F27 0.00081 0.00124 -0.00031
F28 0.00051 -0.00655 -0.00429
F29 0.00074 -0.00560 -0.00099
F30 0.00004 0.00004 -0.00066
F31 -0.00546 -0.00147 0.00300
F32 -0.00047 0.00102 -0.00045
V1 0.00073 -0.00020 -0.00177
V2 0.10477 -0.17531 0.00910
V3 0.00081 0.00564 0.00768
Dy1 -0.00293 0.04140 -0.00576
Dy2 0.00025 -0.00098 0.00163
Dy3 0.00336 0.00108 0.00754
Pb1 0.00277 -0.00085 -0.00512
Pb2 -0.00042 -0.00020 0.00142

F8 moved by 0.00248 0.00321 0.01444
F1 0.00028 -0.00021 0.00011
F2 0.00054 0.00111 -0.00075
F3 -0.00017 0.00063 -0.00174
F4 0.00048 -0.00138 -0.00066
F5 -0.00322 -0.00432 0.00425
F6 -0.00030 -0.00209 -0.00022
F7 0.00279 0.00434 0.00100
F8 0.00802 -0.02396 -0.06019
F9 -0.00041 -0.00020 0.00103
F10 0.00019 0.00079 -0.00014
F11 0.00109 0.00148 -0.00064
F12 0.00211 0.00069 0.00368
F13 -0.01025 0.02223 0.02099
F14 -0.00006 -0.00054 -0.00097
F15 0.00056 0.00491 -0.00436
F16 0.00166 0.00640 0.00535
F17 -0.00019 0.00012 0.00081
F18 -0.00044 -0.00124 -0.00494
F19 0.00016 0.00071 0.00072
F20 0.01233 -0.02143 0.00066
F21 -0.00062 0.00010 0.00224
F22 -0.00006 0.00010 0.00020
F23 0.00133 0.00040 -0.00113
F24 -0.00465 0.00406 0.00371
F25 0.00042 -0.00023 0.00173
F26 0.00338 -0.00235 0.00596
F27 0.00096 0.00075 0.00073
F28 -0.00151 0.00027 -0.00269
F29 -0.00079 -0.00025 0.00028
F30 0.00005 0.00023 -0.00014
F31 -0.00557 -0.00153 0.00316
F32 -0.00111 -0.00106 0.00063
V1 0.00079 -0.00083 -0.00439
V2 -0.00800 0.02219 0.03001
V3 0.00110 -0.00426 -0.00367
Dy1 0.00036 -0.00515 0.00859
Dy2 0.00010 -0.00046 -0.00070
Dy3 -0.00225 -0.00121 -0.00515
Pb1 0.00139 0.00157 -0.00083
Pb2 -0.00043 -0.00030 -0.00257

F8 moved by -0.00248 -0.00321 -0.01444
F1 -0.00104 0.00072 -0.00242
F2 -0.00029 -0.00187 0.00232
F3 -0.00116 0.00052 -0.00378
F4 -0.00010 0.00238 0.00069
F5 0.00341 0.00472 -0.00476
F6 -0.00076 -0.00377 -0.00249
F7 -0.00239 -0.00456 0.00214
F8 -0.00657 0.02132 0.06103
F9 -0.00014 -0.00188 0.00004
F10 -0.00085 0.00040 -0.00222
F11 0.00073 0.00081 -0.00118
F12 -0.00233 0.00115 -0.00284
F13 0.01122 -0.02286 -0.01958
F14 0.00050 -0.00056 -0.00230
F15 -0.00051 -0.00515 0.00468
F16 0.00157 0.00522 0.00404
F17 -0.00086 0.00012 -0.00139
F18 -0.00226 -0.00003 0.00653
F19 0.00115 0.00045 -0.00151
F20 -0.01555 0.01976 -0.00886
F21 -0.00036 0.00018 0.00085
F22 -0.00097 0.00138 -0.00060
F23 0.00263 0.00096 -0.00324
F24 0.00538 0.00032 -0.00372
F25 0.00051 -0.00024 0.00057
F26 0.00254 -0.00141 0.00444
F27 0.00067 0.00096 -0.00096
F28 -0.00135 -0.00324 -0.00229
F29 0.00031 -0.00237 -0.00049
F30 -0.00010 0.00030 -0.00122
F31 -0.00467 -0.00119 0.00219
F32 -0.00120 -0.00039 -0.00132
V1 0.00053 -0.00096 0.00359
V2 0.00853 -0.02010 -0.03432
V3 0.00099 0.00298 0.00194
Dy1 -0.00079 0.00427 -0.01053
Dy2 0.00071 -0.00100 0.00533
Dy3 0.00313 0.00213 0.00634
Pb1 0.00003 0.00023 0.00155
Pb2 -0.00026 0.00033 0.00375

F9 moved by 0.01500 0.00002 0.00000
F1 -0.00060 0.00035 -0.00144
F2 0.02122 -0.00497 -0.01419
F3 -0.00065 0.00057 -0.00269
F4 0.00680 -0.00525 0.01160
F5 -0.00024 0.00630 -0.00261
F6 -0.00050 -0.00252 -0.00102
F7 -0.00003 -0.00021 0.00188
F8 0.00059 -0.00107 0.00032
F9 -0.06170 0.04644 0.00413
F10 0.00933 0.00580 -0.00499
F11 0.00087 0.00111 -0.00087
F12 0.00016 0.00130 0.00023
F13 -0.00139 -0.00041 -0.00168
F14 0.00902 -0.00639 -0.00785
F15 -0.00019 -0.00008 -0.00023
F16 0.00162 0.00583 0.00467
F17 -0.00467 0.00130 -0.00153
F18 -0.00159 -0.00092 0.00067
F19 -0.00308 0.00033 0.00324
F20 -0.00189 -0.00058 -0.00457
F21 -0.00044 0.00022 0.00147
F22 0.00324 -0.00392 -0.00243
F23 0.00222 0.00082 -0.00252
F24 0.00046 0.00210 -0.00004
F25 0.00081 -0.00115 0.00130
F26 0.00293 -0.00181 0.00516
F27 0.00153 -0.00035 0.00146
F28 -0.00124 -0.00143 -0.00253
F29 -0.00023 -0.00125 -0.00008
F30 0.00010 0.00098 -0.00096
F31 -0.00508 -0.00131 0.00265
F32 -0.00313 -0.00388 0.00039
V1 0.00058 -0.00137 -0.00015
V2 0.00177 0.00050 -0.00029
V3 0.00102 -0.00057 -0.00132
Dy1 -0.00492 -0.00533 0.00087
Dy2 -0.00051 0.00126 0.00479
Dy3 0.01753 -0.02574 0.00675
Pb1 0.00946 -0.00371 0.00172
Pb2 0.00083 -0.00090 0.00066

F9 moved by -0.01500 -0.00002 0.00000
F1 -0.00017 0.00017 -0.00087
F2 -0.02151 0.00449 0.01628
F3 -0.00069 0.00058 -0.00283
F4 -0.00644 0.00609 -0.01143
F5 0.00036 -0.00613 0.00224
F6 -0.00056 -0.00334 -0.00169
F7 0.00037 -0.00011 0.00128
F8 -0.00012 -0.00010 0.00051
F9 0.06183 -0.05092 -0.00341
F10 -0.00984 -0.00442 0.00243
F11 0.00093 0.00117 -0.00096
F12 -0.00014 0.00015 0.00055
F13 0.00195 0.00052 0.00374
F14 -0.00846 0.00512 0.00446
F15 0.00020 -0.00026 0.00051
F16 0.00162 0.00579 0.00471
F17 0.00367 -0.00096 0.00102
F18 -0.00092 -0.00038 0.00088
F19 0.00442 0.00076 -0.00395
F20 -0.00167 -0.00053 -0.00381
F21 -0.00054 0.00006 0.00161
F22 -0.00428 0.00538 0.00204
F23 0.00175 0.00054 -0.00185
F24 0.00044 0.00223 -0.00006
F25 0.00012 0.00068 0.00100
F26 0.00299 -0.00194 0.00525
F27 0.00010 0.00209 -0.00171
F28 -0.00161 -0.00161 -0.00243
F29 -0.00023 -0.00140 -0.00013
F30 -0.00014 -0.00046 -0.00041
F31 -0.00516 -0.00141 0.00269
F32 0.00087 0.00247 -0.00109
V1 0.00075 -0.00041 -0.00064
V2 0.00010 -0.00048 -0.00431
V3 0.00107 -0.00062 -0.00039
Dy1 0.00437 0.00472 -0.00286
Dy2 0.00126 -0.00274 -0.00014
Dy3 -0.01700 0.02803 -0.00581
Pb1 -0.00818 0.00632 -0.00097
Pb2 -0.00148 0.00093 0.00056

F9 moved by 0.00287 0.01472 0.00002
F1 0.00024 -0.00022 0.00045
F2 -0.00745 -0.00881 0.01132
F3 -0.00091 0.00064 -0.00341
F4 -0.01152 -0.00010 -0.01528
F5 0.01291 0.00711 -0.01681
F6 -0.00086 -0.00516 -0.00309
F7 -0.00047 -0.00002 -0.00069
F8 -0.00143 0.00390 0.00054
F9 0.03596 -0.21177 0.01253
F10 0.00356 0.00212 -0.01167
F11 0.00117 0.00135 -0.00123
F12 0.00095 -0.00061 0.00151
F13 0.00203 0.00971 0.01713
F14 -0.00973 0.00295 0.00659
F15 -0.00085 -0.00154 0.00107
F16 0.00159 0.00558 0.00469
F17 0.00621 0.00974 0.02062
F18 0.00007 0.00065 0.00115
F19 0.00346 0.00360 -0.01529
F20 -0.00182 -0.00019 -0.00236
F21 -0.00069 0.00011 0.00098
F22 -0.00874 0.01349 0.00480
F23 0.00138 0.00020 -0.00072
F24 0.00036 0.00258 -0.00009
F25 -0.00106 0.00415 0.00102
F26 0.00306 -0.00216 0.00532
F27 0.00082 0.00797 -0.00435
F28 -0.00101 -0.00147 -0.00350
F29 -0.00020 -0.00171 -0.00033
F30 0.00132 -0.00509 -0.00051
F31 -0.00529 -0.00164 0.00274
F32 0.00423 0.01109 -0.00067
V1 0.00115 0.00189 -0.00130
V2 0.00044 -0.00589 -0.01520
V3 0.00122 -0.00112 0.00196
Dy1 0.00114 0.01560 0.00383
Dy2 -0.00451 -0.00851 -0.00715
Dy3 -0.01346 0.02716 -0.00910
Pb1 -0.01077 0.12468 0.00294
Pb2 -0.00248 -0.00020 0.01152

F9 moved by -0.00287 -0.01472 -0.00002
F1 -0.00101 0.00074 -0.00277
F2 0.00791 0.00781 -0.00990
F3 -0.00042 0.00051 -0.00212
F4 0.01202 0.00124 0.01550
F5 -0.01324 -0.00694 0.01690
F6 -0.00020 -0.00070 0.00037
F7 0.00081 -0.00029 0.00384
F8 0.00190 -0.00508 0.00031
F9 -0.03674 0.21960 -0.01043
F10 -0.00413 -0.00101 0.00915
F11 0.00063 0.00093 -0.00061
F12 -0.00089 0.00201 -0.00075
F13 -0.00148 -0.00938 -0.01477
F14 0.01037 -0.00393 -0.00996
F15 0.00084 0.00117 -0.00081
F16 0.00164 0.00604 0.00469
F17 -0.00733 -0.00946 -0.02164
F18 -0.00256 -0.00195 0.00040
F19 -0.00217 -0.00254 0.01439
F20 -0.00174 -0.00093 -0.00602
F21 -0.00029 0.00017 0.00210
F22 0.00747 -0.01165 -0.00516
F23 0.00258 0.00117 -0.00367
F24 0.00054 0.00176 0.00000
F25 0.00199 -0.00463 0.00128
F26 0.00287 -0.00158 0.00508
F27 0.00078 -0.00623 0.00404
F28 -0.00182 -0.00158 -0.00147
F29 -0.00026 -0.00095 0.00012
F30 -0.00137 0.00562 -0.00084
F31 -0.00495 -0.00109 0.00260
F32 -0.00653 -0.01252 -0.00003
V1 0.00017 -0.00369 0.00052
V2 0.00140 0.00601 0.01047
V3 0.00087 -0.00008 -0.00366
Dy1 -0.00166 -0.01643 -0.00566
Dy2 0.00533 0.00698 0.01180
Dy3 0.01230 -0.02299 0.00946
Pb1 0.01458 -0.13636 -0.00245
Pb2 0.00183 0.00031 -0.01034

F9 moved by 0.00248 0.00321 0.01444
F1 0.00051 -0.00038 0.00098
F2 -0.00910 0.00360 0.00113
F3 0.00010 0.00043 -0.00088
F4 0.00612 -0.00958 0.00475
F5 -0.00069 -0.00563 -0.00394
F6 -0.00029 -0.00175 0.00041
F7 0.00123 -0.00071 0.00378
F8 -0.00010 0.00028 0.00094
F9 0.00341 -0.03120 -0.04736
F10 -0.00336 -0.00167 -0.00396
F11 0.00037 0.00090 -0.00024
F12 -0.00022 0.00183 0.00162
F13 -0.00067 0.00579 0.00364
F14 -0.00172 0.00134 -0.00318
F15 0.00003 0.00021 0.00079
F16 0.00169 0.00688 0.00589
F17 0.00260 0.01488 0.01326
F18 -0.00085 -0.00027 0.00089
F19 -0.00025 -0.00762 0.00898
F20 -0.00167 -0.00021 -0.00219
F21 -0.00070 0.00000 0.00216
F22 0.00047 0.00007 -0.00236
F23 0.00103 0.00027 -0.00034
F24 0.00031 0.00251 0.00071
F25 0.00019 -0.00011 0.00190
F26 0.00367 -0.00259 0.00649
F27 0.00073 0.00216 -0.00160
F28 -0.00235 -0.00190 -0.00068
F29 -0.00032 -0.00099 0.00060
F30 0.00054 -0.00075 -0.00008
F31 -0.00581 -0.00160 0.00345
F32 -0.00066 0.00139 -0.00275
V1 0.00094 -0.00099 -0.00709
V2 0.00096 -0.00374 -0.00833
V3 0.00110 -0.00046 -0.00680
Dy1 -0.00046 0.00281 -0.00670
Dy2 -0.00310 -0.00380 -0.00101
Dy3 0.00510 -0.00728 0.01728
Pb1 -0.00108 0.03659 0.02086
Pb2 0.00232 0.00137 -0.00102

F9 moved by -0.00248 -0.00321 -0.01444
F1 -0.00127 0.00090 -0.00330
F2 0.00930 -0.00433 0.00030
F3 -0.00143 0.00072 -0.00464
F4 -0.00558 0.01029 -0.00461
F5 0.00075 0.00586 0.00349
F6 -0.00077 -0.00410 -0.00312
F7 -0.00089 0.00039 -0.00062
F8 0.00057 -0.00144 -0.00010
F9 -0.00432 0.02941 0.04842
F10 0.00268 0.00286 0.00166
F11 0.00143 0.00137 -0.00160
F12 0.00026 -0.00036 -0.00082
F13 0.00119 -0.00551 -0.00154
F14 0.00217 -0.00243 -0.00007
F15 -0.00002 -0.00055 -0.00052
F16 0.00154 0.00474 0.00350
F17 -0.00372 -0.01520 -0.01442
F18 -0.00165 -0.00103 0.00066
F19 0.00157 0.00902 -0.01002
F20 -0.00190 -0.00089 -0.00619
F21 -0.00027 0.00028 0.00093
F22 -0.00144 0.00134 0.00193
F23 0.00293 0.00109 -0.00404
F24 0.00059 0.00182 -0.00080
F25 0.00075 -0.00037 0.00040
F26 0.00225 -0.00116 0.00392
F27 0.00090 -0.00047 0.00139
F28 -0.00049 -0.00115 -0.00428
F29 -0.00014 -0.00167 -0.00081
F30 -0.00059 0.00130 -0.00128
F31 -0.00443 -0.00112 0.00189
F32 -0.00169 -0.00289 0.00207
V1 0.00038 -0.00080 0.00630
V2 0.00091 0.00371 0.00370
V3 0.00099 -0.00073 0.00507
Dy1 -0.00003 -0.00345 0.00472
Dy2 0.00396 0.00236 0.00564
Dy3 -0.00398 0.00782 -0.01579
Pb1 0.00255 -0.03423 -0.01959
Pb2 -0.00302 -0.00134 0.00216

F10 moved by 0.01500 0.00002 0.00000
F1 -0.00052 0.00043 -0.00117
F2 -0.00014 -0.00442 0.01048
F3 -0.00002 0.00045 -0.00116
F4 -0.00016 0.00043 -0.00027
F5 0.00049 0.00011 -0.00103
F6 -0.00032 -0.00070 0.00103
F7 0.00105 -0.00047 0.00309
F8 -0.00005 0.00009 0.00087
F9 0.00926 0.00084 -0.00463
F10 -0.11947 -0.03806 -0.04652
F11 0.00046 0.00097 -0.00037
F12 0.00019 0.00031 0.00093
F13 0.00364 0.00177 0.01292
F14 0.00047 -0.00026 -0.00366
F15 -0.00012 -0.00038 0.00091
F16 0.00165 0.00671 0.00554
F17 -0.00088 0.00076 -0.00233
F18 -0.00089 -0.00040 0.00117
F19 0.04305 -0.00079 0.00239
F20 -0.00154 -0.00050 -0.00183
F21 0.00097 0.00012 0.00164
F22 -0.00372 0.00558 0.00061
F23 0.00161 0.00056 -0.00162
F24 0.00030 0.00259 0.00060
F25 0.00269 -0.00433 0.00192
F26 0.00344 -0.00218 0.00617
F27 0.00184 0.01506 -0.01183
F28 -0.00224 -0.00183 -0.00104
F29 -0.00029 -0.00116 0.00044
F30 -0.00507 0.00252 -0.00590
F31 -0.00561 -0.00135 0.00324
F32 0.00322 0.00026 -0.00470
V1 0.00107 -0.00317 -0.00490
V2 0.00014 -0.00062 -0.00964
V3 0.00116 -0.00056 -0.00554
Dy1 -0.00031 0.00216 -0.00432
Dy2 -0.00162 -0.00109 0.00701
Dy3 0.05838 0.02486 0.03515
Pb1 0.00139 -0.00189 0.00553
Pb2 0.00653 -0.00235 0.01082

F10 moved by -0.01500 -0.00002 0.00000
F1 -0.00023 0.00008 -0.00113
F2 0.00032 0.00357 -0.00877
F3 -0.00130 0.00070 -0.00431
F4 0.00055 0.00052 0.00029
F5 -0.00042 0.00015 0.00064
F6 -0.00072 -0.00515 -0.00374
F7 -0.00068 0.00014 0.00013
F8 0.00051 -0.00125 -0.00001
F9 -0.00992 -0.00327 0.00587
F10 0.11509 0.03722 0.04175
F11 0.00132 0.00130 -0.00145
F12 -0.00015 0.00113 -0.00013
F13 -0.00299 -0.00157 -0.01044
F14 0.00000 -0.00080 0.00030
F15 0.00012 0.00002 -0.00061
F16 0.00158 0.00493 0.00387
F17 -0.00019 -0.00051 0.00165
F18 -0.00160 -0.00090 0.00039
F19 -0.04256 0.00192 -0.00405
F20 -0.00201 -0.00062 -0.00648
F21 -0.00197 0.00013 0.00154
F22 0.00260 -0.00407 -0.00105
F23 0.00232 0.00081 -0.00273
F24 0.00060 0.00175 -0.00067
F25 -0.00175 0.00388 0.00036
F26 0.00250 -0.00158 0.00426
F27 -0.00049 -0.01334 0.01149
F28 -0.00062 -0.00122 -0.00388
F29 -0.00017 -0.00149 -0.00063
F30 0.00489 -0.00174 0.00469
F31 -0.00464 -0.00138 0.00211
F32 -0.00548 -0.00150 0.00389
V1 0.00025 0.00137 0.00399
V2 0.00170 0.00063 0.00478
V3 0.00093 -0.00063 0.00367
Dy1 -0.00019 -0.00280 0.00225
Dy2 0.00250 -0.00045 -0.00225
Dy3 -0.05233 -0.02202 -0.03138
Pb1 -0.00006 0.00371 -0.00463
Pb2 -0.00729 0.00239 -0.00960

F10 moved by 0.00287 0.01472 0.00002
F1 -0.00057 0.00136 -0.00158
F2 -0.00188 -0.00277 -0.00181
F3 -0.00050 0.00054 -0.00237
F4 0.00023 0.00118 -0.00009
F5 -0.00016 0.00101 -0.00013
F6 -0.00020 -0.00213 0.00023
F7 0.00035 -0.00020 0.00195
F8 0.00015 -0.00030 0.00067
F9 0.00647 -0.00009 -0.00372
F10 -0.06057 -0.07695 0.00898
F11 0.00079 0.00110 -0.00078
F12 0.00033 0.00023 0.00049
F13 0.00138 0.00090 0.00663
F14 0.00135 0.00607 -0.00245
F15 -0.00036 -0.00062 0.00029
F16 0.00163 0.00637 0.00516
F17 -0.00029 0.00188 -0.00078
F18 -0.00128 -0.00068 0.00108
F19 0.01048 -0.00530 -0.00068
F20 -0.00173 -0.00059 -0.00318
F21 -0.00053 -0.00166 0.00150
F22 -0.00023 0.00960 0.00481
F23 0.00160 0.00136 -0.00198
F24 0.00040 0.00233 0.00018
F25 0.00014 -0.00073 0.00088
F26 0.00317 -0.00191 0.00567
F27 0.01960 0.03182 -0.02015
F28 -0.00157 -0.00160 -0.00217
F29 -0.00026 -0.00124 0.00007
F30 -0.00610 0.01368 0.01510
F31 -0.00528 -0.00125 0.00291
F32 -0.00195 0.00377 -0.00058
V1 0.00097 -0.00299 -0.00268
V2 0.00084 0.00061 -0.00608
V3 0.00107 -0.00072 -0.00213
Dy1 -0.00031 -0.00039 -0.00056
Dy2 -0.00101 -0.01349 0.00480
Dy3 0.03894 0.02392 0.01479
Pb1 -0.00013 -0.00987 0.00270
Pb2 -0.00493 0.01781 -0.02502

F10 moved by -0.00287 -0.01472 -0.00002
F1 -0.00020 -0.00084 -0.00075
F2 0.00214 0.00205 0.00333
F3 -0.00083 0.00061 -0.00314
F4 0.00017 -0.00022 0.00012
F5 0.00024 -0.00075 -0.00025
F6 -0.00087 -0.00371 -0.00293
F7 0.00000 -0.00012 0.00123
F8 0.00033 -0.00089 0.00016
F9 -0.00721 -0.00203 0.00490
F10 0.05803 0.07787 -0.01191
F11 0.00101 0.00117 -0.00106
F12 -0.00030 0.00122 0.00028
F13 -0.00084 -0.00074 -0.00457
F14 -0.00091 -0.00739 -0.00082
F15 0.00037 0.00028 -0.00001
F16 0.00161 0.00526 0.00422
F17 -0.00077 -0.00164 0.00018
F18 -0.00123 -0.00063 0.00047
F19 -0.00908 0.00652 -0.00008
F20 -0.00183 -0.00052 -0.00520
F21 -0.00042 0.00195 0.00158
F22 -0.00074 -0.00797 -0.00504
F23 0.00237 0.00001 -0.00241
F24 0.00050 0.00201 -0.00027
F25 0.00082 0.00022 0.00142
F26 0.00276 -0.00184 0.00474
F27 -0.01728 -0.02906 0.01914
F28 -0.00128 -0.00145 -0.00278
F29 -0.00021 -0.00142 -0.00028
F30 0.00622 -0.01319 -0.01680
F31 -0.00496 -0.00147 0.00243
F32 -0.00041 -0.00523 -0.00010
V1 0.00035 0.00118 0.00189
V2 0.00103 -0.00058 0.00145
V3 0.00102 -0.00047 0.00037
Dy1 -0.00020 -0.00030 -0.00146
Dy2 0.00177 0.01201 -0.00008
Dy3 -0.03697 -0.02323 -0.01295
Pb1 0.00160 0.01171 -0.00197
Pb2 0.00423 -0.01834 0.02691

F10 moved by 0.00248 0.00321 0.01444
F1 0.00024 0.00049 -0.00021
F2 0.00702 -0.00838 0.02344
F3 0.00098 0.00023 0.00136
F4 0.00039 0.00063 0.00099
F5 -0.00020 -0.00024 -0.00007
F6 0.00067 0.00068 0.00208
F7 0.00262 -0.00106 0.00603
F8 -0.00012 0.00025 0.00146
F9 -0.00112 -0.01008 -0.00118
F10 -0.07028 -0.00328 -0.19249
F11 -0.00040 0.00059 0.00064
F12 -0.00025 0.00079 0.00184
F13 0.00174 0.00169 0.01134
F14 0.00282 -0.00115 -0.00902
F15 0.00016 -0.00003 0.00198
F16 0.00176 0.00783 0.00681
F17 -0.00309 0.00087 -0.00794
F18 -0.00117 -0.00048 0.00174
F19 0.02851 -0.00315 -0.01135
F20 -0.00133 -0.00034 0.00051
F21 0.00230 -0.00111 0.00345
F22 -0.00148 0.01466 0.00314
F23 0.00022 0.00097 -0.00030
F24 0.00009 0.00310 0.00159
F25 0.00274 -0.00426 0.00073
F26 0.00413 -0.00276 0.00749
F27 -0.00622 -0.00962 -0.00896
F28 -0.00372 -0.00236 0.00160
F29 -0.00040 -0.00081 0.00134
F30 -0.00859 0.02796 0.01440
F31 -0.00607 -0.00135 0.00399
F32 -0.00072 0.00602 -0.00757
V1 0.00095 -0.00441 -0.01115
V2 0.00020 -0.00172 -0.01591
V3 0.00156 -0.00022 -0.01351
Dy1 -0.00068 0.00436 -0.01221
Dy2 0.00298 -0.00572 0.01633
Dy3 0.03049 0.00894 0.03549
Pb1 0.00101 -0.00158 0.01273
Pb2 0.01229 -0.01588 0.12934

F10 moved by -0.00248 -0.00321 -0.01444
F1 -0.00100 0.00001 -0.00208
F2 -0.00646 0.00737 -0.02121
F3 -0.00232 0.00092 -0.00689
F4 -0.00002 0.00032 -0.00099
F5 0.00029 0.00050 -0.00035
F6 -0.00173 -0.00653 -0.00479
F7 -0.00229 0.00075 -0.00288
F8 0.00060 -0.00143 -0.00063
F9 0.00063 0.00802 0.00217
F10 0.06962 0.00212 0.20032
F11 0.00221 0.00168 -0.00248
F12 0.00029 0.00067 -0.00107
F13 -0.00123 -0.00156 -0.00934
F14 -0.00236 0.00012 0.00574
F15 -0.00014 -0.00031 -0.00170
F16 0.00147 0.00379 0.00257
F17 0.00206 -0.00061 0.00738
F18 -0.00133 -0.00082 -0.00020
F19 -0.02780 0.00434 0.01084
F20 -0.00224 -0.00078 -0.00891
F21 -0.00339 0.00142 -0.00042
F22 0.00048 -0.01290 -0.00344
F23 0.00374 0.00039 -0.00407
F24 0.00081 0.00123 -0.00169
F25 -0.00187 0.00386 0.00155
F26 0.00179 -0.00099 0.00291
F27 0.00770 0.01104 0.00906
F28 0.00088 -0.00068 -0.00657
F29 -0.00006 -0.00184 -0.00155
F30 0.00895 -0.02831 -0.01623
F31 -0.00418 -0.00137 0.00135
F32 -0.00154 -0.00746 0.00683
V1 0.00037 0.00266 0.01036
V2 0.00167 0.00174 0.01134
V3 0.00053 -0.00098 0.01183
Dy1 0.00019 -0.00502 0.01026
Dy2 -0.00212 0.00437 -0.01186
Dy3 -0.02755 -0.00743 -0.03369
Pb1 0.00040 0.00329 -0.01188
Pb2 -0.01502 0.01849 -0.13959

F11 moved by 0.01500 0.00002 0.00000
F1 -0.00084 0.00061 -0.00204
F2 0.00037 0.00118 -0.00136
F3 0.03057 0.00534 0.01434
F4 -0.00067 -0.00018 -0.00179
F5 0.00067 -0.00064 -0.00163
F6 -0.00034 -0.00318 -0.00178
F7 -0.00677 0.00058 -0.00371
F8 0.00054 -0.00058 0.00055
F9 -0.00031 -0.00075 -0.00008
F10 -0.00076 0.00058 -0.00248
F11 -0.36741 -0.12753 0.11657
F12 -0.00121 0.00293 0.00018
F13 0.00000 0.00027 0.00023
F14 0.00063 -0.00066 -0.00272
F15 0.00090 0.00113 -0.00009
F16 0.00230 0.00583 0.00505
F17 -0.00089 0.00008 -0.00132
F18 -0.00192 -0.00089 0.00086
F19 0.00096 0.00047 -0.00140
F20 -0.00194 0.00096 -0.00097
F21 0.00050 0.00034 -0.00109
F22 -0.00040 0.00052 -0.00075
F23 0.00264 0.00117 -0.00284
F24 0.01925 -0.01279 -0.01345
F25 0.00105 -0.00081 0.00095
F26 0.00296 -0.00193 0.00544
F27 0.00048 0.00051 -0.00114
F28 0.02748 0.00513 -0.01983
F29 -0.00407 0.01278 0.00042
F30 -0.00022 0.00106 -0.00133
F31 -0.00365 -0.00013 0.00193
F32 -0.00133 -0.00082 -0.00113
V1 -0.00171 -0.00314 0.00088
V2 0.00196 -0.00395 -0.00606
V3 0.30286 0.11701 -0.10207
Dy1 -0.00188 -0.00113 0.00639
Dy2 0.00084 -0.00081 0.00484
Dy3 0.00052 0.00018 0.00392
Pb1 0.00062 0.00131 0.00408
Pb2 -0.00179 0.00005 0.00442

F11 moved by -0.01500 -0.00002 0.00000
F1 0.00007 -0.00009 -0.00029
F2 -0.00010 -0.00191 0.00287
F3 -0.03114 -0.00398 -0.01917
F4 0.00104 0.00113 0.00178
F5 -0.00058 0.00089 0.00122
F6 -0.00073 -0.00267 -0.00094
F7 0.00689 -0.00106 0.00716
F8 -0.00005 -0.00062 0.00028
F9 -0.00025 -0.00132 0.00114
F10 0.00010 0.00062 0.00009
F11 0.34560 0.11829 -0.10814
F12 0.00123 -0.00145 0.00059
F13 0.00054 -0.00013 0.00182
F14 -0.00019 -0.00044 -0.00057
F15 -0.00088 -0.00146 0.00036
F16 0.00093 0.00585 0.00438
F17 -0.00017 0.00016 0.00072
F18 -0.00058 -0.00041 0.00069
F19 0.00036 0.00068 0.00059
F20 -0.00162 -0.00204 -0.00734
F21 -0.00144 -0.00005 0.00413
F22 -0.00061 0.00096 0.00035
F23 0.00132 0.00020 -0.00155
F24 -0.01800 0.01659 0.01293
F25 -0.00011 0.00033 0.00135
F26 0.00290 -0.00175 0.00492
F27 0.00115 0.00120 0.00090
F28 -0.02974 -0.00791 0.01431
F29 0.00324 -0.01528 -0.00052
F30 0.00016 -0.00051 -0.00004
F31 -0.00660 -0.00260 0.00341
F32 -0.00099 -0.00064 0.00043
V1 0.00309 0.00124 -0.00164
V2 -0.00012 0.00393 0.00137
V3 -0.27819 -0.10667 0.08990
Dy1 0.00127 0.00043 -0.00821
Dy2 -0.00002 -0.00066 -0.00016
Dy3 0.00033 0.00072 -0.00268
Pb1 0.00081 0.00050 -0.00328
Pb2 0.00107 -0.00003 -0.00317

F11 moved by 0.00287 0.01472 0.00002
F1 -0.00089 0.00083 -0.00193
F2 0.00032 0.00078 -0.00065
F3 0.01198 -0.00408 0.00639
F4 -0.00034 -0.00010 -0.00138
F5 0.00045 -0.00051 -0.00128
F6 -0.00050 -0.00295 -0.00167
F7 -0.00004 -0.00132 -0.01173
F8 0.00005 -0.00032 0.00076
F9 -0.00031 -0.00077 0.00014
F10 -0.00057 0.00059 -0.00195
F11 -0.19133 -0.11558 0.06959
F12 -0.00127 0.00320 0.00029
F13 0.00022 0.00043 0.00105
F14 0.00047 -0.00063 -0.00233
F15 0.00105 0.00142 -0.00006
F16 0.00179 0.00814 0.00615
F17 -0.00076 0.00009 -0.00094
F18 -0.00152 -0.00066 0.00089
F19 0.00084 0.00051 -0.00101
F20 -0.00205 0.00214 -0.00036
F21 0.00006 0.00011 0.00006
F22 -0.00041 0.00051 -0.00050
F23 0.00252 0.00120 -0.00270
F24 -0.00970 -0.00689 0.00371
F25 0.00082 -0.00059 0.00105
F26 0.00101 0.00047 0.00379
F27 0.00062 0.00065 -0.00072
F28 0.01060 0.00505 -0.01419
F29 0.01541 0.02121 -0.00481
F30 -0.00014 0.00072 -0.00110
F31 -0.00400 -0.00011 0.00200
F32 -0.00127 -0.00083 -0.00081
V1 0.00030 -0.00664 0.00096
V2 0.00123 -0.00517 -0.00687
V3 0.16491 0.09954 -0.05716
Dy1 -0.00009 -0.00120 0.00524
Dy2 0.00066 -0.00086 0.00384
Dy3 0.00039 0.00018 0.00245
Pb1 0.00064 0.00131 0.00284
Pb2 -0.00114 0.00021 0.00295

F11 moved by -0.00287 -0.01472 -0.00002
F1 0.00013 -0.00033 -0.00036
F2 -0.00005 -0.00155 0.00221
F3 -0.01333 0.00506 -0.01183
F4 0.00073 0.00106 0.00141
F5 -0.00037 0.00077 0.00089
F6 -0.00057 -0.00289 -0.00103
F7 0.00034 0.00085 0.01495
F8 0.00041 -0.00084 0.00007
F9 -0.00024 -0.00131 0.00093
F10 -0.00009 0.00061 -0.00042
F11 0.18541 0.11734 -0.06832
F12 0.00132 -0.00178 0.00048
F13 0.00032 -0.00029 0.00100
F14 -0.00004 -0.00047 -0.00094
F15 -0.00106 -0.00179 0.00033
F16 0.00143 0.00343 0.00321
F17 -0.00029 0.00015 0.00036
F18 -0.00096 -0.00064 0.00065
F19 0.00048 0.00065 0.00021
F20 -0.00151 -0.00336 -0.00818
F21 -0.00103 0.00018 0.00301
F22 -0.00061 0.00098 0.00010
F23 0.00143 0.00016 -0.00166
F24 0.01052 0.01128 -0.00379
F25 0.00011 0.00011 0.00125
F26 0.00497 -0.00429 0.00665
F27 0.00101 0.00106 0.00049
F28 -0.01346 -0.00801 0.00932
F29 -0.01524 -0.02285 0.00439
F30 0.00009 -0.00017 -0.00027
F31 -0.00628 -0.00265 0.00337
F32 -0.00104 -0.00063 0.00012
V1 0.00105 0.00498 -0.00179
V2 0.00065 0.00522 0.00239
V3 -0.15559 -0.10093 0.05242
Dy1 -0.00044 0.00056 -0.00734
Dy2 0.00014 -0.00059 0.00079
Dy3 0.00047 0.00072 -0.00126
Pb1 0.00079 0.00048 -0.00210
Pb2 0.00044 -0.00020 -0.00176

F11 moved by 0.00248 0.00321 0.01444
F1 -0.00005 0.00013 -0.00049
F2 -0.00008 -0.00107 0.00212
F3 0.01805 0.00557 -0.00912
F4 0.00049 0.00096 0.00152
F5 -0.00026 0.00047 0.00103
F6 -0.00051 -0.00283 -0.00094
F7 -0.00737 -0.01375 0.02673
F8 -0.00010 0.00023 0.00067
F9 -0.00025 -0.00126 0.00112
F10 0.00009 0.00063 -0.00004
F11 0.02465 0.00756 -0.06182
F12 -0.00011 0.00035 0.00046
F13 0.00055 0.00028 0.00243
F14 -0.00018 -0.00045 -0.00062
F15 0.00015 -0.00046 0.00011
F16 0.00147 0.00677 0.00503
F17 -0.00017 0.00017 0.00072
F18 -0.00113 -0.00054 0.00084
F19 0.00032 0.00064 0.00059
F20 -0.00210 0.00062 -0.00411
F21 -0.00118 -0.00017 0.00395
F22 -0.00059 0.00091 0.00037
F23 0.00169 0.00056 -0.00170
F24 -0.01237 0.00322 0.00028
F25 0.00018 0.00014 0.00172
F26 0.00330 -0.00235 0.00520
F27 0.00108 0.00108 0.00080
F28 0.00612 -0.00038 -0.00233
F29 0.00308 0.00177 -0.00702
F30 0.00012 -0.00025 -0.00014
F31 -0.00516 -0.00147 0.00267
F32 -0.00100 -0.00065 0.00045
V1 0.00078 -0.00133 -0.00109
V2 0.00109 -0.00152 -0.00327
V3 -0.02806 -0.00540 0.04652
Dy1 -0.00383 0.00141 -0.00366
Dy2 0.00015 -0.00094 -0.00041
Dy3 0.00014 0.00051 -0.00262
Pb1 0.00084 0.00063 -0.00317
Pb2 0.00016 0.00027 -0.00277

F11 moved by -0.00248 -0.00321 -0.01444
F1 -0.00072 0.00038 -0.00182
F2 0.00034 0.00028 -0.00054
F3 -0.01891 -0.00436 0.00348
F4 -0.00009 0.00000 -0.00148
F5 0.00033 -0.00020 -0.00140
F6 -0.00056 -0.00303 -0.00177
F7 0.00801 0.01391 -0.02434
F8 0.00058 -0.00141 0.00016
F9 -0.00031 -0.00082 -0.00004
F10 -0.00074 0.00057 -0.00231
F11 -0.02091 -0.00464 0.05911
F12 0.00016 0.00108 0.00033
F13 -0.00001 -0.00014 -0.00035
F14 0.00061 -0.00065 -0.00265
F15 -0.00015 0.00011 0.00016
F16 0.00176 0.00486 0.00435
F17 -0.00088 0.00007 -0.00129
F18 -0.00138 -0.00077 0.00071
F19 0.00099 0.00052 -0.00136
F20 -0.00146 -0.00179 -0.00431
F21 0.00017 0.00044 -0.00075
F22 -0.00043 0.00057 -0.00075
F23 0.00227 0.00081 -0.00268
F24 0.01339 0.00115 -0.00028
F25 0.00074 -0.00060 0.00059
F26 0.00262 -0.00141 0.00520
F27 0.00056 0.00064 -0.00101
F28 -0.00938 -0.00277 -0.00228
F29 -0.00360 -0.00455 0.00673
F30 -0.00017 0.00077 -0.00121
F31 -0.00509 -0.00127 0.00267
F32 -0.00131 -0.00080 -0.00113
V1 0.00055 -0.00043 0.00032
V2 0.00077 0.00158 -0.00135
V3 0.02775 0.00324 -0.04681
Dy1 0.00339 -0.00209 0.00153
Dy2 0.00065 -0.00053 0.00502
Dy3 0.00071 0.00039 0.00376
Pb1 0.00059 0.00117 0.00387
Pb2 -0.00083 -0.00024 0.00391

F12 moved by 0.01500 0.00002 0.00000
F1 -0.00058 0.00045 -0.00155
F2 0.01014 0.00258 -0.01143
F3 -0.00073 0.00032 -0.00209
F4 -0.00240 -0.00359 -0.00280
F5 0.00231 -0.00419 -0.00476
F6 -0.00059 -0.00323 -0.00170
F7 0.00430 0.00000 0.00511
F8 0.01611 -0.01642 0.00348
F9 -0.00012 -0.00012 0.00006
F10 -0.00016 0.00088 -0.00156
F11 -0.00032 0.00005 -0.00060
F12 -0.12507 0.09050 0.01847
F13 0.00823 -0.00958 0.02159
F14 0.00029 -0.00089 -0.00216
F15 0.06189 0.00152 -0.00509
F16 0.00165 0.00614 0.00482
F17 -0.00066 -0.00005 -0.00060
F18 -0.00969 0.00825 0.00192
F19 0.00054 0.00060 -0.00045
F20 -0.00361 -0.00609 -0.01381
F21 -0.00049 0.00013 0.00146
F22 0.00017 -0.00044 0.00046
F23 0.00221 0.00081 -0.00253
F24 0.00080 -0.00129 -0.00119
F25 0.00046 -0.00021 0.00110
F26 0.00261 -0.00160 0.00468
F27 0.00084 0.00085 -0.00012
F28 -0.00448 -0.01122 0.00835
F29 -0.00088 -0.00037 0.00024
F30 -0.00003 0.00023 -0.00085
F31 -0.00468 -0.00117 0.00228
F32 -0.00128 -0.00138 0.00016
V1 0.00038 -0.00183 0.00109
V2 0.03699 -0.04788 -0.01679
V3 0.00679 0.00565 -0.00529
Dy1 0.00224 -0.00650 -0.00431
Dy2 0.00040 -0.00051 0.00304
Dy3 -0.00412 -0.00434 -0.00232
Pb1 0.00077 0.00398 0.00251
Pb2 -0.00021 0.00003 0.00115

F12 moved by -0.01500 -0.00002 0.00000
F1 -0.00019 0.00008 -0.00077
F2 -0.00970 -0.00330 0.01261
F3 -0.00060 0.00083 -0.00342
F4 0.00271 0.00456 0.00281
F5 -0.00215 0.00437 0.00423
F6 -0.00047 -0.00264 -0.00102
F7 -0.00387 -0.00038 -0.00183
F8 -0.01580 0.01496 -0.00263
F9 -0.00042 -0.00193 0.00101
F10 -0.00050 0.00032 -0.00082
F11 0.00211 0.00221 -0.00123
F12 0.12608 -0.09193 -0.01795
F13 -0.00755 0.00983 -0.01963
F14 0.00014 -0.00021 -0.00112
F15 -0.06314 -0.00127 0.00573
F16 0.00158 0.00548 0.00456
F17 -0.00039 0.00029 0.00000
F18 0.00715 -0.00981 -0.00039
F19 0.00078 0.00055 -0.00035
F20 0.00023 0.00490 0.00539
F21 -0.00049 0.00015 0.00162
F22 -0.00119 0.00190 -0.00084
F23 0.00175 0.00056 -0.00185
F24 0.00010 0.00560 0.00109
F25 0.00047 -0.00026 0.00120
F26 0.00331 -0.00214 0.00572
F27 0.00079 0.00086 -0.00012
F28 0.00150 0.00812 -0.01320
F29 0.00042 -0.00224 -0.00045
F30 -0.00002 0.00030 -0.00052
F31 -0.00556 -0.00155 0.00306
F32 -0.00104 -0.00008 -0.00086
V1 0.00094 0.00004 -0.00185
V2 -0.03629 0.05211 0.01270
V3 -0.00466 -0.00685 0.00354
Dy1 -0.00148 0.00458 0.00213
Dy2 0.00041 -0.00096 0.00161
Dy3 0.00492 0.00520 0.00349
Pb1 0.00063 -0.00217 -0.00174
Pb2 -0.00048 0.00000 0.00005

F12 moved by 0.00287 0.01472 0.00002
F1 -0.00015 0.00002 -0.00071
F2 -0.00391 -0.00627 0.00582
F3 -0.00085 0.00124 -0.00432
F4 0.00200 0.01248 0.00816
F5 -0.00102 0.00512 0.00274
F6 -0.00047 -0.00257 -0.00098
F7 0.00006 0.00760 -0.00665
F8 -0.01468 0.02784 -0.00311
F9 0.00031 -0.00226 0.00178
F10 -0.00069 0.00023 -0.00102
F11 0.00281 0.00300 -0.00205
F12 0.06849 -0.19926 -0.00854
F13 -0.01219 0.00217 -0.02135
F14 -0.00015 -0.00006 -0.00075
F15 -0.00825 -0.02003 -0.00120
F16 0.00157 0.00517 0.00441
F17 -0.00034 0.00044 0.00002
F18 0.00345 0.04267 -0.00319
F19 0.00085 0.00045 -0.00045
F20 -0.00856 0.00674 0.01260
F21 -0.00046 0.00018 0.00151
F22 -0.00137 0.00307 -0.00138
F23 0.00170 0.00050 -0.00179
F24 -0.00069 0.00826 0.00202
F25 0.00045 -0.00025 0.00113
F26 0.00350 -0.00226 0.00598
F27 0.00078 0.00091 -0.00026
F28 -0.00210 0.01236 -0.01883
F29 0.00042 -0.00164 -0.00125
F30 -0.00001 0.00026 -0.00052
F31 -0.00573 -0.00164 0.00321
F32 -0.00103 0.00011 -0.00103
V1 0.00095 0.00068 -0.00231
V2 -0.02947 0.11489 0.02001
V3 -0.00419 -0.01368 0.00876
Dy1 0.00594 -0.00610 -0.00009
Dy2 0.00043 -0.00110 0.00159
Dy3 0.00400 0.00615 0.00476
Pb1 -0.00090 -0.00537 -0.00316
Pb2 -0.00047 0.00000 0.00037

F12 moved by -0.00287 -0.01472 -0.00002
F1 -0.00062 0.00050 -0.00161
F2 0.00405 0.00559 -0.00417
F3 -0.00048 -0.00009 -0.00117
F4 -0.00161 -0.01174 -0.00837
F5 0.00110 -0.00488 -0.00319
F6 -0.00060 -0.00329 -0.00174
F7 0.00021 -0.00806 0.01001
F8 0.01505 -0.02844 0.00387
F9 -0.00088 0.00024 -0.00071
F10 0.00004 0.00096 -0.00133
F11 -0.00102 -0.00073 0.00024
F12 -0.06325 0.19191 0.00792
F13 0.01265 -0.00221 0.02325
F14 0.00059 -0.00103 -0.00254
F15 0.00851 0.01941 0.00142
F16 0.00167 0.00645 0.00497
F17 -0.00070 -0.00020 -0.00060
F18 -0.00563 -0.04202 0.00453
F19 0.00046 0.00070 -0.00033
F20 0.00487 -0.00790 -0.02064
F21 -0.00052 0.00010 0.00158
F22 0.00037 -0.00165 0.00098
F23 0.00226 0.00087 -0.00259
F24 0.00159 -0.00394 -0.00212
F25 0.00048 -0.00022 0.00117
F26 0.00242 -0.00149 0.00442
F27 0.00085 0.00079 0.00003
F28 -0.00060 -0.01555 0.01421
F29 -0.00090 -0.00095 0.00105
F30 -0.00004 0.00027 -0.00084
F31 -0.00451 -0.00109 0.00213
F32 -0.00130 -0.00159 0.00033
V1 0.00037 -0.00246 0.00153
V2 0.02520 -0.10674 -0.02324
V3 0.00627 0.01240 -0.01062
Dy1 -0.00572 0.00450 -0.00205
Dy2 0.00037 -0.00036 0.00305
Dy3 -0.00314 -0.00520 -0.00367
Pb1 0.00235 0.00717 0.00401
Pb2 -0.00022 0.00003 0.00080

F12 moved by 0.00248 0.00321 0.01444
F1 0.00044 -0.00032 0.00041
F2 -0.00809 -0.00036 0.00678
F3 -0.00050 0.00054 -0.00218
F4 -0.00027 0.00694 0.00236
F5 0.00058 0.00080 -0.00104
F6 -0.00024 -0.00180 0.00008
F7 -0.00225 0.00158 -0.00344
F8 -0.00480 0.00990 0.00259
F9 -0.00028 -0.00007 0.00173
F10 0.00012 0.00056 0.00016
F11 0.00097 0.00136 -0.00102
F12 0.01636 -0.04191 -0.05871
F13 0.01190 -0.01730 0.00622
F14 -0.00032 -0.00029 -0.00054
F15 -0.00108 -0.00459 -0.00780
F16 0.00168 0.00644 0.00553
F17 -0.00011 0.00029 0.00088
F18 -0.00016 0.00724 -0.00735
F19 0.00016 0.00067 0.00087
F20 -0.01308 0.01803 0.00557
F21 -0.00061 0.00011 0.00229
F22 -0.00009 0.00068 -0.00025
F23 0.00115 0.00033 -0.00088
F24 -0.00031 0.00303 0.00032
F25 0.00044 -0.00029 0.00177
F26 0.00360 -0.00244 0.00631
F27 0.00094 0.00070 0.00072
F28 0.00132 -0.00942 0.00053
F29 -0.00037 -0.00224 0.00016
F30 0.00004 0.00031 -0.00001
F31 -0.00573 -0.00157 0.00335
F32 -0.00126 -0.00102 0.00029
V1 0.00075 -0.00080 -0.00570
V2 -0.00499 0.02811 0.03619
V3 0.00316 -0.00079 0.00020
Dy1 0.00141 -0.00233 0.01372
Dy2 0.00015 -0.00061 -0.00117
Dy3 0.00012 0.00244 -0.00408
Pb1 -0.00022 -0.00154 -0.00186
Pb2 -0.00052 -0.00029 -0.00306

F12 moved by -0.00248 -0.00321 -0.01444
F1 -0.00121 0.00084 -0.00273
F2 0.00860 -0.00039 -0.00537
F3 -0.00083 0.00061 -0.00335
F4 0.00068 -0.00616 -0.00238
F5 -0.00053 -0.00054 0.00069
F6 -0.00083 -0.00407 -0.00280
F7 0.00259 -0.00189 0.00659
F8 0.00538 -0.01120 -0.00165
F9 -0.00028 -0.00202 -0.00069
F10 -0.00078 0.00064 -0.00254
F11 0.00083 0.00091 -0.00082
F12 -0.01628 0.04348 0.05994
F13 -0.01157 0.01781 -0.00423
F14 0.00076 -0.00081 -0.00275
F15 0.00136 0.00421 0.00800
F16 0.00155 0.00518 0.00385
F17 -0.00094 -0.00005 -0.00148
F18 -0.00233 -0.00871 0.00879
F19 0.00115 0.00049 -0.00166
F20 0.00911 -0.01850 -0.01356
F21 -0.00037 0.00018 0.00080
F22 -0.00093 0.00079 -0.00013
F23 0.00281 0.00104 -0.00351
F24 0.00121 0.00127 -0.00043
F25 0.00049 -0.00018 0.00053
F26 0.00232 -0.00131 0.00409
F27 0.00069 0.00102 -0.00095
F28 -0.00412 0.00615 -0.00541
F29 -0.00011 -0.00043 -0.00036
F30 -0.00009 0.00022 -0.00135
F31 -0.00451 -0.00115 0.00199
F32 -0.00105 -0.00044 -0.00098
V1 0.00057 -0.00099 0.00492
V2 0.00697 -0.02873 -0.04144
V3 -0.00104 -0.00037 -0.00190
Dy1 -0.00216 0.00188 -0.01573
Dy2 0.00066 -0.00085 0.00581
Dy3 0.00072 -0.00159 0.00526
Pb1 0.00167 0.00339 0.00260
Pb2 -0.00016 0.00031 0.00426

F13 moved by 0.01500 0.00002 0.00000
F1 0.00036 -0.00029 0.00029
F2 0.01129 0.01112 -0.00230
F3 -0.00019 0.00056 -0.00150
F4 -0.00042 -0.00004 -0.00252
F5 0.00032 0.00048 -0.00231
F6 -0.00020 -0.00152 0.00037
F7 -0.00053 0.00018 0.00124
F8 -0.00484 -0.00365 -0.00917
F9 -0.00195 0.00109 -0.00060
F10 0.00299 0.00109 -0.00032
F11 0.00063 0.00113 -0.00058
F12 0.00789 -0.01358 0.01448
F13 -0.08127 -0.01764 -0.06178
F14 0.00006 -0.00064 -0.00160
F15 0.00043 0.00454 -0.01499
F16 0.00169 0.00650 0.00552
F17 -0.00036 0.00004 0.00010
F18 0.01409 0.01087 0.02419
F19 -0.00279 0.00129 0.00349
F20 0.00362 -0.00141 0.00440
F21 -0.00060 0.00013 0.00233
F22 0.00931 -0.00423 0.00067
F23 0.00123 0.00037 -0.00098
F24 0.00027 0.00362 0.00111
F25 0.00062 -0.00078 0.00179
F26 0.00372 -0.00248 0.00646
F27 0.00128 -0.00041 0.00144
F28 -0.00092 -0.00210 -0.00243
F29 -0.00037 -0.00131 0.00026
F30 -0.00005 0.00071 -0.00012
F31 -0.00567 -0.00153 0.00330
F32 -0.00291 -0.00155 -0.00138
V1 0.00057 -0.00103 -0.00559
V2 0.02704 0.00406 0.00305
V3 0.00153 -0.00192 -0.00375
Dy1 -0.00344 -0.00067 0.00667
Dy2 0.00050 0.00009 -0.00002
Dy3 0.01765 0.00815 0.02979
Pb1 -0.00058 0.00118 0.00465
Pb2 0.00004 -0.00033 -0.00368

F13 moved by -0.01500 -0.00002 0.00000
F1 -0.00114 0.00082 -0.00263
F2 -0.01131 -0.01228 0.00386
F3 -0.00115 0.00059 -0.00404
F4 0.00083 0.00101 0.00259
F5 -0.00026 -0.00022 0.00196
F6 -0.00087 -0.00437 -0.00311
F7 0.00088 -0.00051 0.00194
F8 0.00543 0.00240 0.00994
F9 0.00140 -0.00317 0.00169
F10 -0.00364 0.00012 -0.00205
F11 0.00117 0.00114 -0.00126
F12 -0.00791 0.01485 -0.01345
F13 0.08212 0.01822 0.06483
F14 0.00039 -0.00045 -0.00169
F15 -0.00035 -0.00494 0.01541
F16 0.00154 0.00511 0.00385
F17 -0.00069 0.00021 -0.00070
F18 -0.01619 -0.01177 -0.02188
F19 0.00417 -0.00015 -0.00436
F20 -0.00705 0.00030 -0.01301
F21 -0.00038 0.00016 0.00074
F22 -0.01048 0.00592 -0.00121
F23 0.00275 0.00100 -0.00342
F24 0.00064 0.00071 -0.00121
F25 0.00031 0.00031 0.00050
F26 0.00219 -0.00126 0.00392
F27 0.00034 0.00213 -0.00170
F28 -0.00192 -0.00095 -0.00252
F29 -0.00009 -0.00133 -0.00047
F30 0.00000 -0.00018 -0.00125
F31 -0.00456 -0.00119 0.00203
F32 0.00058 0.00009 0.00071
V1 0.00074 -0.00076 0.00490
V2 -0.02566 -0.00406 -0.00836
V3 0.00057 0.00074 0.00205
Dy1 0.00291 -0.00001 -0.00883
Dy2 0.00031 -0.00156 0.00472
Dy3 -0.01691 -0.00750 -0.02955
Pb1 0.00205 0.00053 -0.00394
Pb2 -0.00074 0.00037 0.00494

F13 moved by 0.00287 0.01472 0.00002
F1 -0.00003 -0.00004 -0.00040
F2 0.01081 0.00871 -0.00032
F3 -0.00037 0.00067 -0.00205
F4 0.00013 0.00188 -0.00104
F5 0.00127 0.00640 -0.00172
F6 -0.00033 -0.00206 -0.00030
F7 -0.00018 0.00081 0.00113
F8 -0.00540 0.00836 0.02049
F9 -0.00107 0.00891 0.00393
F10 0.00197 0.00120 0.00026
F11 0.00104 0.00146 -0.00074
F12 -0.00791 0.00207 -0.01399
F13 -0.03275 -0.06769 -0.03848
F14 -0.00016 0.00005 -0.00177
F15 0.00402 -0.00030 -0.01506
F16 0.00165 0.00614 0.00510
F17 -0.00029 0.00084 0.00015
F18 0.01242 0.00078 0.01833
F19 -0.00088 0.00088 0.00170
F20 -0.00096 0.00370 0.00209
F21 -0.00054 0.00011 0.00204
F22 0.00001 -0.00019 -0.00287
F23 0.00158 0.00053 -0.00153
F24 -0.00005 0.00390 0.00103
F25 0.00067 -0.00076 0.00136
F26 0.00341 -0.00226 0.00594
F27 0.00113 -0.00073 0.00104
F28 -0.00086 -0.00063 -0.00334
F29 -0.00033 -0.00058 0.00000
F30 -0.00011 0.00087 -0.00028
F31 -0.00550 -0.00149 0.00309
F32 -0.00175 -0.00027 -0.00632
V1 0.00069 -0.00089 -0.00336
V2 0.00816 0.02843 -0.00134
V3 0.00078 -0.00386 -0.00237
Dy1 -0.00034 -0.00889 0.00426
Dy2 0.00084 -0.00083 0.00197
Dy3 0.01109 0.01201 0.02074
Pb1 -0.00146 -0.00743 0.00529
Pb2 -0.00040 0.00030 -0.00267

F13 moved by -0.00287 -0.01472 -0.00002
F1 -0.00075 0.00057 -0.00195
F2 -0.01094 -0.00969 0.00185
F3 -0.00097 0.00048 -0.00348
F4 0.00027 -0.00092 0.00110
F5 -0.00118 -0.00590 0.00135
F6 -0.00074 -0.00382 -0.00243
F7 0.00054 -0.00113 0.00206
F8 0.00568 -0.00947 -0.01921
F9 0.00053 -0.01121 -0.00302
F10 -0.00260 0.00000 -0.00262
F11 0.00076 0.00082 -0.00110
F12 0.00807 -0.00056 0.01496
F13 0.03368 0.06783 0.04113
F14 0.00060 -0.00115 -0.00152
F15 -0.00408 0.00006 0.01555
F16 0.00159 0.00548 0.00428
F17 -0.00077 -0.00060 -0.00077
F18 -0.01463 -0.00216 -0.01645
F19 0.00219 0.00027 -0.00249
F20 -0.00260 -0.00471 -0.01070
F21 -0.00044 0.00018 0.00103
F22 -0.00100 0.00165 0.00247
F23 0.00240 0.00084 -0.00287
F24 0.00095 0.00043 -0.00113
F25 0.00026 0.00028 0.00093
F26 0.00250 -0.00148 0.00445
F27 0.00049 0.00245 -0.00129
F28 -0.00199 -0.00241 -0.00160
F29 -0.00013 -0.00206 -0.00021
F30 0.00006 -0.00034 -0.00109
F31 -0.00473 -0.00123 0.00224
F32 -0.00057 -0.00118 0.00553
V1 0.00063 -0.00090 0.00266
V2 -0.00653 -0.02875 -0.00438
V3 0.00131 0.00267 0.00065
Dy1 -0.00015 0.00817 -0.00642
Dy2 -0.00003 -0.00064 0.00274
Dy3 -0.01023 -0.01078 -0.01963
Pb1 0.00284 0.00925 -0.00453
Pb2 -0.00029 -0.00026 0.00390

F13 moved by 0.00248 0.00321 0.01444
F1 0.00356 -0.00254 0.00630
F2 0.01234 0.01566 -0.01862
F3 0.00170 0.00029 0.00302
F4 -0.00546 -0.00224 -0.01292
F5 0.00468 -0.00292 -0.01225
F6 0.00099 0.00319 0.00627
F7 -0.00082 0.00065 0.00003
F8 -0.01252 0.02743 0.02010
F9 -0.00326 0.01746 0.00064
F10 0.01166 0.00403 0.00689
F11 0.00014 0.00139 0.00064
F12 0.01923 -0.02673 0.00640
F13 -0.07795 -0.04360 -0.27977
F14 -0.00033 -0.00101 -0.00139
F15 -0.01750 -0.02040 0.01012
F16 0.00191 0.00920 0.00885
F17 0.00020 -0.00051 0.00345
F18 0.02840 0.01459 0.01618
F19 -0.00609 0.00236 0.00999
F20 0.00052 -0.00111 0.03187
F21 -0.00109 0.00001 0.00550
F22 0.00779 -0.01012 -0.00300
F23 -0.00191 -0.00094 0.00401
F24 -0.00090 0.00725 0.00375
F25 0.00074 -0.00153 0.00461
F26 0.00620 -0.00467 0.01071
F27 0.00212 -0.00291 0.00588
F28 -0.00065 -0.00224 -0.00308
F29 -0.00022 -0.00216 0.00163
F30 0.00003 0.00173 0.00234
F31 -0.00814 -0.00233 0.00605
F32 -0.00513 -0.01302 0.01074
V1 0.00117 -0.00112 -0.02582
V2 0.02438 0.02185 0.11614
V3 0.00108 -0.00498 -0.01353
Dy1 -0.00158 0.00512 0.03496
Dy2 -0.00118 0.00346 -0.01229
Dy3 0.01279 0.00680 0.04977
Pb1 0.00347 0.00687 0.01684
Pb2 -0.00035 -0.00219 -0.02105

F13 moved by -0.00248 -0.00321 -0.01444
F1 -0.00431 0.00305 -0.00859
F2 -0.01207 -0.01636 0.02037
F3 -0.00304 0.00086 -0.00855
F4 0.00583 0.00319 0.01292
F5 -0.00465 0.00302 0.01191
F6 -0.00205 -0.00906 -0.00899
F7 0.00111 -0.00094 0.00303
F8 0.01252 -0.02784 -0.01883
F9 0.00277 -0.01976 0.00051
F10 -0.01264 -0.00292 -0.00931
F11 0.00168 0.00090 -0.00248
F12 -0.01899 0.02772 -0.00580
F13 0.07871 0.04402 0.27078
F14 0.00074 -0.00010 -0.00181
F15 0.01722 0.01975 -0.00992
F16 0.00133 0.00241 0.00053
F17 -0.00122 0.00076 -0.00398
F18 -0.02988 -0.01541 -0.01436
F19 0.00750 -0.00123 -0.01086
F20 -0.00397 0.00008 -0.03926
F21 0.00011 0.00027 -0.00242
F22 -0.00888 0.01159 0.00280
F23 0.00586 0.00230 -0.00836
F24 0.00180 -0.00287 -0.00384
F25 0.00017 0.00109 -0.00230
F26 -0.00027 0.00092 -0.00030
F27 -0.00050 0.00472 -0.00615
F28 -0.00215 -0.00078 -0.00196
F29 -0.00024 -0.00051 -0.00185
F30 -0.00007 -0.00124 -0.00369
F31 -0.00211 -0.00040 -0.00071
F32 0.00293 0.01181 -0.01152
V1 0.00016 -0.00062 0.02499
V2 -0.01987 -0.02102 -0.10489
V3 0.00100 0.00371 0.01193
Dy1 0.00102 -0.00593 -0.03656
Dy2 0.00197 -0.00496 0.01679
Dy3 -0.01518 -0.00754 -0.05513
Pb1 -0.00197 -0.00487 -0.01647
Pb2 -0.00035 0.00220 0.02230

F14 moved by 0.01500 0.00002 0.00000
F1 -0.00311 0.00140 -0.00332
F2 0.00053 0.00068 0.00161
F3 -0.00122 0.00067 -0.00416
F4 -0.00421 -0.00246 -0.00828
F5 0.00276 0.00074 0.00704
F6 -0.00088 -0.00301 -0.00164
F7 -0.00047 0.00023 -0.00009
F8 0.00013 -0.00070 0.00017
F9 0.00842 -0.01280 -0.00030
F10 -0.00010 0.00169 0.00121
F11 0.00131 0.00132 -0.00143
F12 0.00009 0.00034 -0.00009
F13 0.00011 -0.00028 0.00059
F14 -0.14666 -0.00892 0.05582
F15 0.00005 -0.00031 -0.00021
F16 0.00155 0.00512 0.00381
F17 0.03798 0.00086 0.01637
F18 -0.00071 -0.00041 0.00032
F19 -0.00070 0.00006 0.00211
F20 -0.00188 -0.00060 -0.00555
F21 -0.00006 0.00046 0.00093
F22 -0.00438 0.01301 -0.00231
F23 0.00520 0.00267 -0.00494
F24 0.00057 0.00191 -0.00064
F25 0.00434 -0.00463 0.00126
F26 0.00240 -0.00123 0.00427
F27 -0.00137 0.00104 0.00317
F28 -0.00079 -0.00134 -0.00385
F29 -0.00015 -0.00166 -0.00065
F30 -0.00182 0.00703 -0.00557
F31 -0.00451 -0.00102 0.00215
F32 0.01350 -0.01386 0.00308
V1 0.00018 -0.00234 0.00398
V2 0.00032 0.00018 0.00089
V3 0.00090 -0.00057 0.00373
Dy1 0.00357 -0.00005 0.00071
Dy2 -0.00104 -0.00361 -0.00698
Dy3 0.00089 0.00132 -0.00825
Pb1 0.08800 0.01991 -0.05297
Pb2 0.00129 -0.00075 -0.00202

F14 moved by -0.01500 -0.00002 0.00000
F1 0.00232 -0.00086 0.00099
F2 -0.00028 -0.00145 -0.00006
F3 -0.00011 0.00048 -0.00136
F4 0.00472 0.00345 0.00838
F5 -0.00251 -0.00053 -0.00743
F6 -0.00018 -0.00284 -0.00107
F7 0.00081 -0.00055 0.00326
F8 0.00035 -0.00048 0.00067
F9 -0.00908 0.01107 0.00144
F10 -0.00057 -0.00054 -0.00360
F11 0.00049 0.00095 -0.00040
F12 -0.00006 0.00111 0.00087
F13 0.00044 0.00043 0.00149
F14 0.15571 0.01013 -0.06317
F15 -0.00004 -0.00004 0.00049
F16 0.00168 0.00650 0.00558
F17 -0.03957 -0.00061 -0.01773
F18 -0.00179 -0.00089 0.00123
F19 0.00203 0.00110 -0.00292
F20 -0.00168 -0.00051 -0.00283
F21 -0.00092 -0.00018 0.00217
F22 0.00359 -0.01169 0.00192
F23 -0.00126 -0.00131 0.00058
F24 0.00033 0.00243 0.00055
F25 -0.00343 0.00419 0.00105
F26 0.00352 -0.00252 0.00614
F27 0.00303 0.00079 -0.00333
F28 -0.00205 -0.00171 -0.00111
F29 -0.00032 -0.00099 0.00044
F30 0.00168 -0.00654 0.00427
F31 -0.00574 -0.00170 0.00320
F32 -0.01567 0.01192 -0.00376
V1 0.00114 0.00055 -0.00478
V2 0.00154 -0.00015 -0.00554
V3 0.00119 -0.00062 -0.00548
Dy1 -0.00407 -0.00062 -0.00269
Dy2 0.00222 0.00197 0.01109
Dy3 0.00007 -0.00050 0.00950
Pb1 -0.09548 -0.01996 0.05874
Pb2 -0.00205 0.00079 0.00318

F14 moved by 0.00287 0.01472 0.00002
F1 0.00000 -0.00036 -0.00064
F2 0.00060 0.00211 0.00214
F3 -0.00063 0.00057 -0.00266
F4 -0.00117 -0.00168 0.00063
F5 0.00070 -0.00148 0.00100
F6 -0.00088 -0.00346 -0.00208
F7 0.00037 -0.00022 0.00190
F8 0.00023 -0.00080 0.00042
F9 -0.00429 0.00123 0.00226
F10 -0.00004 0.00759 -0.00294
F11 0.00087 0.00111 -0.00088
F12 -0.00030 0.00120 0.00050
F13 0.00015 0.00062 0.00037
F14 -0.03764 -0.06174 0.00443
F15 0.00033 0.00026 0.00021
F16 0.00159 0.00574 0.00470
F17 0.00572 -0.00489 0.00063
F18 -0.00083 -0.00046 0.00046
F19 0.00002 0.00176 -0.00028
F20 -0.00175 -0.00047 -0.00432
F21 -0.00038 0.00100 0.00176
F22 0.00273 0.01208 -0.00718
F23 0.00051 -0.00049 -0.00031
F24 0.00047 0.00209 -0.00004
F25 0.00053 0.00050 0.00148
F26 0.00297 -0.00204 0.00525
F27 0.00375 0.01319 0.00694
F28 -0.00159 -0.00157 -0.00221
F29 -0.00024 -0.00127 -0.00006
F30 0.00174 0.00483 -0.01008
F31 -0.00532 -0.00155 0.00270
F32 -0.00945 0.00540 -0.00074
V1 0.00140 0.00063 -0.00048
V2 0.00046 -0.00093 -0.00126
V3 0.00104 -0.00049 -0.00125
Dy1 0.00014 -0.00026 -0.00415
Dy2 -0.00651 0.01706 0.02109
Dy3 0.00157 -0.01308 0.00024
Pb1 0.04349 0.02672 -0.02029
Pb2 -0.00032 -0.00839 0.00273

F14 moved by -0.00287 -0.01472 -0.00002
F1 -0.00074 0.00086 -0.00165
F2 -0.00031 -0.00286 -0.00055
F3 -0.00070 0.00058 -0.00286
F4 0.00157 0.00262 -0.00063
F5 -0.00063 0.00172 -0.00144
F6 -0.00019 -0.00242 -0.00064
F7 -0.00003 -0.00010 0.00127
F8 0.00024 -0.00038 0.00042
F9 0.00369 -0.00331 -0.00116
F10 -0.00063 -0.00619 0.00052
F11 0.00094 0.00116 -0.00096
F12 0.00033 0.00025 0.00028
F13 0.00040 -0.00047 0.00171
F14 0.03849 0.06013 -0.00793
F15 -0.00032 -0.00060 0.00007
F16 0.00165 0.00589 0.00469
F17 -0.00664 0.00516 -0.00124
F18 -0.00168 -0.00085 0.00110
F19 0.00130 -0.00060 -0.00052
F20 -0.00182 -0.00064 -0.00406
F21 -0.00060 -0.00071 0.00130
F22 -0.00391 -0.01095 0.00708
F23 0.00343 0.00184 -0.00405
F24 0.00043 0.00224 -0.00005
F25 0.00033 -0.00088 0.00083
F26 0.00296 -0.00171 0.00516
F27 -0.00218 -0.01180 -0.00744
F28 -0.00125 -0.00148 -0.00275
F29 -0.00022 -0.00139 -0.00015
F30 -0.00175 -0.00430 0.00853
F31 -0.00493 -0.00118 0.00265
F32 0.00730 -0.00690 0.00002
V1 -0.00008 -0.00238 -0.00034
V2 0.00141 0.00095 -0.00338
V3 0.00105 -0.00070 -0.00048
Dy1 -0.00063 -0.00038 0.00214
Dy2 0.00743 -0.01826 -0.01651
Dy3 -0.00080 0.01395 0.00095
Pb1 -0.04256 -0.02428 0.02147
Pb2 -0.00032 0.00842 -0.00145

F14 moved by 0.00248 0.00321 0.01444
F1 0.00343 -0.00193 0.00397
F2 0.00108 0.00234 0.00026
F3 0.00067 0.00034 0.00058
F4 0.00073 0.00343 0.01407
F5 0.00623 -0.00141 0.00304
F6 -0.00014 -0.00283 -0.00045
F7 0.00218 -0.00095 0.00617
F8 0.00060 -0.00134 0.00114
F9 -0.00600 0.00724 -0.00182
F10 -0.00213 0.00180 -0.00818
F11 -0.00009 0.00067 0.00032
F12 -0.00055 0.00176 0.00132
F13 0.00026 0.00002 0.00103
F14 0.02953 -0.01923 -0.10329
F15 0.00023 0.00041 0.00098
F16 0.00176 0.00750 0.00683
F17 0.00686 -0.00135 -0.00969
F18 -0.00188 -0.00112 0.00144
F19 0.00241 0.00075 -0.00510
F20 -0.00148 -0.00046 -0.00123
F21 -0.00121 -0.00003 0.00306
F22 -0.00045 -0.01046 -0.00131
F23 -0.00329 -0.00273 0.00411
F24 0.00023 0.00263 0.00129
F25 -0.00571 0.00908 0.00150
F26 0.00425 -0.00344 0.00748
F27 0.00426 0.01423 -0.00045
F28 -0.00321 -0.00213 0.00106
F29 -0.00043 -0.00047 0.00122
F30 -0.00074 -0.01206 0.00627
F31 -0.00653 -0.00212 0.00400
F32 -0.00416 -0.00007 -0.00847
V1 0.00173 0.00224 -0.01178
V2 0.00118 0.00038 -0.00832
V3 0.00120 -0.00046 -0.01192
Dy1 -0.00416 -0.00413 -0.01221
Dy2 -0.01007 0.01492 0.05434
Dy3 0.00036 -0.00298 0.01643
Pb1 -0.01374 0.00306 0.03534
Pb2 -0.00324 -0.00101 0.00690

F14 moved by -0.00248 -0.00321 -0.01444
F1 -0.00426 0.00248 -0.00634
F2 -0.00080 -0.00306 0.00127
F3 -0.00202 0.00081 -0.00613
F4 -0.00048 -0.00249 -0.01380
F5 -0.00600 0.00163 -0.00330
F6 -0.00093 -0.00301 -0.00224
F7 -0.00186 0.00063 -0.00303
F8 -0.00012 0.00015 -0.00031
F9 0.00545 -0.00935 0.00285
F10 0.00149 -0.00065 0.00590
F11 0.00189 0.00160 -0.00217
F12 0.00058 -0.00030 -0.00055
F13 0.00027 0.00013 0.00098
F14 -0.03093 0.01959 0.10379
F15 -0.00021 -0.00074 -0.00072
F16 0.00147 0.00411 0.00253
F17 -0.00794 0.00168 0.00935
F18 -0.00062 -0.00018 0.00009
F19 -0.00113 0.00040 0.00439
F20 -0.00209 -0.00066 -0.00719
F21 0.00024 0.00031 0.00002
F22 -0.00058 0.01203 0.00084
F23 0.00735 0.00418 -0.00861
F24 0.00067 0.00170 -0.00140
F25 0.00679 -0.00979 0.00080
F26 0.00166 -0.00029 0.00290
F27 -0.00270 -0.01278 0.00026
F28 0.00038 -0.00091 -0.00605
F29 -0.00003 -0.00219 -0.00144
F30 0.00074 0.01286 -0.00775
F31 -0.00370 -0.00059 0.00133
F32 0.00178 -0.00125 0.00784
V1 -0.00045 -0.00410 0.01109
V2 0.00068 -0.00036 0.00382
V3 0.00088 -0.00073 0.01028
Dy1 0.00365 0.00342 0.01028
Dy2 0.01287 -0.01785 -0.05371
Dy3 0.00049 0.00384 -0.01534
Pb1 0.01496 -0.00130 -0.03463
Pb2 0.00257 0.00111 -0.00590

F15 moved by 0.01500 0.00002 0.00000
F1 -0.00043 0.00024 -0.00123
F2 0.00169 -0.00049 0.01483
F3 -0.00078 0.00094 -0.00312
F4 0.00585 0.00313 0.00381
F5 -0.00184 0.00329 0.00185
F6 -0.00055 -0.00299 -0.00141
F7 -0.00287 0.00221 -0.00008
F8 -0.00567 0.01013 -0.00041
F9 -0.00047 -0.00186 0.00078
F10 -0.00045 0.00025 -0.00093
F11 0.00179 0.00205 -0.00112
F12 0.06319 -0.02031 -0.00723
F13 0.00057 0.00414 -0.01808
F14 0.00026 -0.00023 -0.00149
F15 -0.17525 -0.08935 0.00390
F16 0.00160 0.00508 0.00402
F17 -0.00052 0.00028 -0.00039
F18 0.02769 0.00435 -0.00850
F19 0.00086 0.00054 -0.00057
F20 0.01110 0.01121 0.01222
F21 -0.00048 0.00015 0.00150
F22 -0.00051 0.00155 -0.00136
F23 0.00202 0.00065 -0.00224
F24 0.00021 0.00545 0.00129
F25 0.00049 -0.00028 0.00106
F26 0.00334 -0.00216 0.00556
F27 0.00075 0.00083 -0.00035
F28 0.00317 0.00108 -0.00565
F29 -0.00056 -0.00085 -0.00015
F30 -0.00005 0.00033 -0.00069
F31 -0.00544 -0.00154 0.00281
F32 -0.00120 -0.00022 -0.00112
V1 0.00064 0.00059 0.00018
V2 0.07617 0.07613 0.00296
V3 -0.00028 -0.00732 0.00124
Dy1 -0.00959 -0.00879 -0.00769
Dy2 0.00051 -0.00102 0.00264
Dy3 0.00489 0.00509 0.00228
Pb1 0.00058 -0.00236 0.00001
Pb2 -0.00041 0.00016 0.00081

F15 moved by -0.01500 -0.00002 0.00000
F1 -0.00034 0.00028 -0.00109
F2 -0.00128 -0.00027 -0.01333
F3 -0.00057 0.00022 -0.00240
F4 -0.00544 -0.00215 -0.00376
F5 0.00196 -0.00303 -0.00230
F6 -0.00052 -0.00287 -0.00131
F7 0.00318 -0.00240 0.00321
F8 0.00590 -0.01139 0.00125
F9 -0.00009 -0.00021 0.00029
F10 -0.00021 0.00095 -0.00144
F11 0.00001 0.00024 -0.00072
F12 -0.06190 0.02119 0.00759
F13 -0.00021 -0.00401 0.02000
F14 0.00017 -0.00087 -0.00179
F15 0.16680 0.08227 -0.00225
F16 0.00164 0.00653 0.00536
F17 -0.00052 -0.00004 -0.00020
F18 -0.02961 -0.00567 0.00991
F19 0.00045 0.00062 -0.00022
F20 -0.01449 -0.01201 -0.02012
F21 -0.00050 0.00014 0.00158
F22 -0.00050 -0.00007 0.00096
F23 0.00194 0.00072 -0.00214
F24 0.00067 -0.00106 -0.00137
F25 0.00044 -0.00020 0.00124
F26 0.00258 -0.00159 0.00486
F27 0.00088 0.00088 0.00011
F28 -0.00606 -0.00416 0.00074
F29 0.00006 -0.00173 -0.00008
F30 0.00000 0.00020 -0.00068
F31 -0.00480 -0.00119 0.00253
F32 -0.00111 -0.00124 0.00042
V1 0.00067 -0.00236 -0.00096
V2 -0.06706 -0.06851 -0.00851
V3 0.00249 0.00595 -0.00293
Dy1 0.00856 0.00751 0.00551
Dy2 0.00030 -0.00045 0.00201
Dy3 -0.00404 -0.00415 -0.00113
Pb1 0.00084 0.00413 0.00077
Pb2 -0.00028 -0.00013 0.00040

F15 moved by 0.00287 0.01472 0.00002
F1 -0.00029 0.00011 -0.00097
F2 0.00256 -0.00510 0.01649
F3 -0.00128 0.00141 -0.00399
F4 0.01058 0.00649 0.00872
F5 -0.00212 0.00507 0.00265
F6 -0.00050 -0.00277 -0.00119
F7 -0.00692 0.01380 -0.00581
F8 0.00598 0.03266 -0.00264
F9 -0.00023 -0.00253 0.00126
F10 -0.00054 0.00012 -0.00086
F11 0.00233 0.00266 -0.00176
F12 0.01303 -0.02315 -0.00126
F13 0.00497 -0.00032 -0.02364
F14 0.00010 -0.00004 -0.00111
F15 -0.12021 -0.14961 -0.00361
F16 0.00158 0.00486 0.00403
F17 -0.00045 0.00041 -0.00024
F18 0.02457 0.01419 -0.01088
F19 0.00091 0.00049 -0.00056
F20 0.01500 0.00506 0.01262
F21 -0.00047 0.00017 0.00148
F22 -0.00088 0.00261 -0.00187
F23 0.00185 0.00055 -0.00202
F24 -0.00125 0.00891 0.00194
F25 0.00049 -0.00029 0.00106
F26 0.00357 -0.00232 0.00596
F27 0.00075 0.00084 -0.00039
F28 0.00430 0.00197 -0.00792
F29 -0.00125 -0.00006 -0.00153
F30 -0.00004 0.00034 -0.00061
F31 -0.00566 -0.00164 0.00307
F32 -0.00119 0.00009 -0.00128
V1 0.00074 0.00119 -0.00115
V2 0.04760 0.08825 0.00879
V3 0.00271 -0.01414 0.00716
Dy1 -0.00631 0.00860 -0.00488
Dy2 0.00050 -0.00112 0.00224
Dy3 0.00567 0.00710 0.00383
Pb1 0.00032 -0.00489 -0.00183
Pb2 -0.00047 0.00010 0.00068

F15 moved by -0.00287 -0.01472 -0.00002
F1 -0.00048 0.00042 -0.00136
F2 -0.00226 0.00458 -0.01499
F3 -0.00003 -0.00026 -0.00150
F4 -0.01047 -0.00562 -0.00895
F5 0.00227 -0.00487 -0.00317
F6 -0.00056 -0.00310 -0.00154
F7 0.00751 -0.01445 0.00922
F8 -0.00522 -0.03274 0.00335
F9 -0.00034 0.00054 -0.00020
F10 -0.00011 0.00108 -0.00151
F11 -0.00054 -0.00040 -0.00006
F12 -0.01370 0.02477 0.00215
F13 -0.00444 0.00027 0.02566
F14 0.00035 -0.00107 -0.00219
F15 0.11325 0.14653 0.00581
F16 0.00166 0.00675 0.00534
F17 -0.00060 -0.00017 -0.00036
F18 -0.02667 -0.01492 0.01227
F19 0.00040 0.00066 -0.00023
F20 -0.01829 -0.00628 -0.02063
F21 -0.00051 0.00011 0.00161
F22 -0.00011 -0.00121 0.00149
F23 0.00212 0.00082 -0.00237
F24 0.00218 -0.00464 -0.00203
F25 0.00044 -0.00018 0.00124
F26 0.00235 -0.00142 0.00443
F27 0.00088 0.00087 0.00015
F28 -0.00727 -0.00504 0.00311
F29 0.00077 -0.00250 0.00134
F30 -0.00001 0.00020 -0.00076
F31 -0.00457 -0.00108 0.00226
F32 -0.00114 -0.00158 0.00059
V1 0.00057 -0.00298 0.00044
V2 -0.03753 -0.08328 -0.01436
V3 -0.00063 0.01293 -0.00912
Dy1 0.00440 -0.01278 0.00191
Dy2 0.00031 -0.00034 0.00244
Dy3 -0.00483 -0.00621 -0.00278
Pb1 0.00110 0.00675 0.00274
Pb2 -0.00022 -0.00007 0.00052

F15 moved by 0.00248 0.00321 0.01444
F1 0.00051 -0.00038 0.00054
F2 0.00666 0.00308 0.02004
F3 -0.00038 0.00049 -0.00229
F4 0.00372 0.00231 0.00242
F5 -0.00040 0.00159 -0.00006
F6 -0.00021 -0.00165 0.00023
F7 -0.00258 0.00131 -0.00310
F8 0.00057 0.00774 -0.00485
F9 -0.00064 -0.00048 0.00122
F10 0.00034 0.00046 0.00062
F11 0.00111 0.00143 -0.00109
F12 0.00527 -0.00726 -0.00780
F13 -0.01312 -0.01154 0.00846
F14 -0.00014 -0.00027 -0.00063
F15 -0.04326 -0.04765 -0.06647
F16 0.00166 0.00645 0.00560
F17 -0.00014 0.00022 0.00086
F18 0.01047 0.00444 0.00019
F19 0.00021 0.00075 0.00091
F20 0.01982 0.01411 0.00175
F21 -0.00061 0.00011 0.00232
F22 -0.00042 0.00045 -0.00029
F23 0.00106 0.00029 -0.00076
F24 0.00024 0.00418 0.00049
F25 0.00047 -0.00035 0.00181
F26 0.00363 -0.00246 0.00642
F27 0.00091 0.00062 0.00076
F28 0.00069 -0.00106 -0.00638
F29 0.00092 -0.00341 0.00051
F30 0.00002 0.00041 0.00003
F31 -0.00585 -0.00160 0.00348
F32 -0.00128 -0.00121 0.00047
V1 0.00099 -0.00080 -0.00646
V2 0.00497 0.01755 0.03712
V3 0.00011 -0.00147 0.00139
Dy1 0.00273 0.01185 0.01404
Dy2 0.00012 -0.00050 -0.00133
Dy3 0.00170 0.00332 -0.00553
Pb1 0.00076 -0.00062 -0.00134
Pb2 -0.00061 -0.00037 -0.00333

F15 moved by -0.00248 -0.00321 -0.01444
F1 -0.00128 0.00090 -0.00286
F2 -0.00674 -0.00403 -0.01939
F3 -0.00095 0.00066 -0.00323
F4 -0.00336 -0.00138 -0.00242
F5 0.00049 -0.00135 -0.00034
F6 -0.00085 -0.00422 -0.00295
F7 0.00292 -0.00160 0.00626
F8 -0.00014 -0.00907 0.00563
F9 0.00009 -0.00159 -0.00015
F10 -0.00100 0.00075 -0.00301
F11 0.00069 0.00084 -0.00075
F12 -0.00562 0.00884 0.00866
F13 0.01395 0.01194 -0.00656
F14 0.00058 -0.00083 -0.00265
F15 0.04399 0.04827 0.06768
F16 0.00158 0.00517 0.00379
F17 -0.00091 0.00002 -0.00145
F18 -0.01311 -0.00576 0.00160
F19 0.00110 0.00040 -0.00169
F20 -0.02258 -0.01469 -0.00984
F21 -0.00037 0.00017 0.00076
F22 -0.00060 0.00102 -0.00008
F23 0.00290 0.00108 -0.00362
F24 0.00067 0.00014 -0.00060
F25 0.00046 -0.00012 0.00049
F26 0.00230 -0.00128 0.00399
F27 0.00072 0.00110 -0.00099
F28 -0.00355 -0.00199 0.00143
F29 -0.00135 0.00071 -0.00069
F30 -0.00007 0.00012 -0.00139
F31 -0.00440 -0.00113 0.00186
F32 -0.00103 -0.00025 -0.00116
V1 0.00033 -0.00099 0.00567
V2 -0.00361 -0.01814 -0.04215
V3 0.00198 0.00032 -0.00307
Dy1 -0.00357 -0.01339 -0.01610
Dy2 0.00068 -0.00096 0.00597
Dy3 -0.00090 -0.00250 0.00671
Pb1 0.00066 0.00247 0.00206
Pb2 -0.00007 0.00040 0.00453

F16 moved by 0.01500 0.00002 0.00000
F1 0.00232 0.00331 0.01480
F2 0.00011 -0.00048 0.00099
F3 0.00243 0.00446 -0.00102
F4 0.00027 0.00054 0.00020
F5 -0.00002 0.00018 -0.00004
F6 0.00367 -0.00189 -0.00012
F7 0.00037 -0.00013 0.00193
F8 0.00025 -0.00059 0.00046
F9 -0.00028 -0.00106 0.00061
F10 -0.00030 0.00060 -0.00105
F11 0.00158 0.00118 -0.00119
F12 0.00005 0.00067 0.00046
F13 0.00034 0.00009 0.00130
F14 0.00016 -0.00057 -0.00148
F15 -0.00002 -0.00021 0.00019
F16 -0.04884 -0.01153 -0.00431
F17 -0.00062 0.00023 -0.00023
F18 -0.00124 -0.00065 0.00081
F19 0.00061 0.00058 -0.00039
F20 -0.00176 -0.00055 -0.00416
F21 -0.00045 0.00018 0.00172
F22 -0.00052 0.00075 -0.00010
F23 0.00817 -0.00803 -0.01987
F24 0.00050 0.00233 0.00009
F25 0.00025 0.00006 0.00094
F26 0.00036 -0.01699 0.00203
F27 0.00094 0.00083 0.00015
F28 -0.00111 -0.00131 -0.00213
F29 0.00509 -0.00235 -0.00232
F30 0.00078 0.00013 -0.00063
F31 0.00242 0.02057 0.00926
F32 -0.00112 -0.00075 -0.00021
V1 0.02794 0.01140 0.00760
V2 0.00078 0.00011 -0.00267
V3 -0.00090 -0.00028 -0.00237
Dy1 -0.00026 -0.00032 -0.00164
Dy2 -0.00319 -0.00127 0.00255
Dy3 0.00034 0.00049 0.00010
Pb1 0.00077 0.00087 -0.00016
Pb2 0.00011 -0.00053 -0.00011

F16 moved by -0.01500 -0.00002 0.00000
F1 -0.00319 -0.00273 -0.01696
F2 0.00017 -0.00026 0.00052
F3 -0.00384 -0.00347 -0.00453
F4 0.00010 0.00041 -0.00021
F5 0.00011 0.00007 -0.00038
F6 -0.00485 -0.00440 -0.00298
F7 -0.00005 -0.00019 0.00120
F8 0.00023 -0.00060 0.00037
F9 -0.00028 -0.00101 0.00044
F10 -0.00037 0.00059 -0.00134
F11 0.00021 0.00108 -0.00064
F12 -0.00002 0.00079 0.00031
F13 0.00019 0.00005 0.00072
F14 0.00029 -0.00053 -0.00182
F15 0.00003 -0.00013 0.00008
F16 0.05221 0.02552 0.01534
F17 -0.00043 0.00002 -0.00038
F18 -0.00126 -0.00065 0.00073
F19 0.00073 0.00055 -0.00046
F20 -0.00181 -0.00056 -0.00424
F21 -0.00055 0.00008 0.00139
F22 -0.00050 0.00073 -0.00030
F23 -0.00427 0.00959 0.01590
F24 0.00042 0.00197 -0.00020
F25 0.00068 -0.00055 0.00136
F26 0.00573 0.01336 0.00839
F27 0.00068 0.00087 -0.00039
F28 -0.00172 -0.00174 -0.00287
F29 -0.00537 -0.00043 0.00190
F30 -0.00084 0.00041 -0.00075
F31 -0.01250 -0.02265 -0.00377
F32 -0.00120 -0.00071 -0.00050
V1 -0.02703 -0.01600 -0.01022
V2 0.00108 -0.00009 -0.00188
V3 0.00300 -0.00076 0.00071
Dy1 -0.00024 -0.00037 -0.00025
Dy2 0.00402 -0.00021 0.00211
Dy3 0.00051 0.00042 0.00118
Pb1 0.00065 0.00093 0.00098
Pb2 -0.00069 0.00069 0.00141

F16 moved by 0.00287 0.01472 0.00002
F1 0.00318 -0.00867 0.00487
F2 -0.00025 -0.00175 0.00364
F3 0.00557 0.00858 -0.00046
F4 0.00126 0.00122 0.00246
F5 -0.00077 0.00076 0.00197
F6 0.00615 0.02305 0.01831
F7 0.00189 -0.00008 0.00493
F8 0.00003 -0.00020 0.00098
F9 -0.00025 -0.00128 0.00170
F10 0.00056 0.00098 0.00068
F11 0.00104 0.00350 -0.00054
F12 0.00035 0.00001 0.00115
F13 0.00097 0.00027 0.00442
F14 -0.00048 -0.00050 0.00023
F15 -0.00072 -0.00099 0.00112
F16 -0.02580 -0.34360 -0.19541
F17 0.00012 -0.00014 0.00193
F18 -0.00127 -0.00067 0.00126
F19 -0.00082 0.00185 0.00303
F20 -0.00179 -0.00075 -0.00414
F21 0.00067 0.00303 -0.00045
F22 -0.00062 0.00088 0.00087
F23 -0.00522 -0.00755 0.00264
F24 -0.00091 0.00671 0.00124
F25 0.00056 0.00043 0.00038
F26 -0.01157 0.02456 0.00235
F27 0.00073 0.00068 0.00075
F28 -0.00134 -0.00014 0.00156
F29 -0.00150 0.00288 0.00213
F30 0.00067 0.00027 0.00098
F31 0.01579 0.01764 0.00618
F32 -0.00095 -0.00079 0.00099
V1 0.01983 0.29089 0.17432
V2 0.00135 0.00125 -0.00634
V3 -0.00024 -0.01578 -0.00900
Dy1 -0.00070 -0.00003 -0.01007
Dy2 -0.00054 0.00300 -0.00229
Dy3 0.00021 0.00003 -0.00603
Pb1 0.00088 0.00099 -0.00610
Pb2 -0.00606 -0.01045 -0.00625

F16 moved by -0.00287 -0.01472 -0.00002
F1 -0.00404 0.00895 -0.00744
F2 0.00051 0.00098 -0.00207
F3 -0.00720 -0.00771 -0.00519
F4 -0.00086 -0.00027 -0.00243
F5 0.00085 -0.00051 -0.00234
F6 -0.00705 -0.02822 -0.02062
F7 -0.00156 -0.00024 -0.00176
F8 0.00046 -0.00100 -0.00014
F9 -0.00030 -0.00081 -0.00062
F10 -0.00120 0.00022 -0.00303
F11 0.00080 -0.00123 -0.00133
F12 -0.00032 0.00144 -0.00036
F13 -0.00042 -0.00012 -0.00229
F14 0.00090 -0.00060 -0.00350
F15 0.00071 0.00064 -0.00082
F16 0.02889 0.33572 0.18887
F17 -0.00116 0.00037 -0.00251
F18 -0.00124 -0.00064 0.00030
F19 0.00211 -0.00068 -0.00377
F20 -0.00177 -0.00036 -0.00422
F21 -0.00162 -0.00271 0.00354
F22 -0.00040 0.00061 -0.00125
F23 0.00918 0.00862 -0.00721
F24 0.00182 -0.00237 -0.00135
F25 0.00034 -0.00086 0.00193
F26 0.01686 -0.02750 0.00784
F27 0.00090 0.00105 -0.00097
F28 -0.00149 -0.00288 -0.00653
F29 0.00095 -0.00533 -0.00226
F30 -0.00070 0.00021 -0.00233
F31 -0.02515 -0.01977 -0.00078
F32 -0.00136 -0.00066 -0.00167
V1 -0.01833 -0.27426 -0.15888
V2 0.00052 -0.00117 0.00162
V3 0.00236 0.01426 0.00737
Dy1 0.00019 -0.00067 0.00802
Dy2 0.00136 -0.00447 0.00696
Dy3 0.00064 0.00086 0.00713
Pb1 0.00055 0.00081 0.00679
Pb2 0.00527 0.01036 0.00727

F16 moved by 0.00248 0.00321 0.01444
F1 0.01570 0.00288 0.02769
F2 -0.00033 -0.00194 0.00434
F3 0.00180 0.00482 -0.00323
F4 0.00153 0.00140 0.00309
F5 -0.00100 0.00090 0.00257
F6 0.00432 0.01235 0.01558
F7 0.00189 -0.00011 0.00493
F8 0.00013 -0.00046 0.00121
F9 -0.00030 -0.00108 0.00199
F10 0.00067 0.00099 0.00114
F11 0.00133 0.00303 -0.00088
F12 0.00022 0.00026 0.00145
F13 0.00124 0.00036 0.00576
F14 -0.00079 -0.00037 0.00104
F15 -0.00080 -0.00087 0.00148
F16 -0.01993 -0.26503 -0.20631
F17 0.00044 0.00007 0.00293
F18 -0.00146 -0.00083 0.00153
F19 -0.00070 0.00166 0.00282
F20 -0.00169 -0.00069 -0.00284
F21 0.00053 0.00188 -0.00057
F22 -0.00057 0.00074 0.00124
F23 -0.01247 0.00601 0.01162
F24 -0.00059 0.00578 0.00097
F25 0.00100 -0.00098 0.00059
F26 -0.00308 -0.00159 -0.00888
F27 0.00061 -0.00006 0.00133
F28 -0.00096 0.00045 0.00223
F29 -0.00324 0.00432 0.00289
F30 0.00029 0.00241 0.00125
F31 0.00508 0.00617 -0.00484
F32 -0.00087 -0.00105 0.00163
V1 0.01707 0.23591 0.17905
V2 0.00137 0.00158 -0.00967
V3 -0.00003 -0.01536 -0.00595
Dy1 -0.00070 -0.00055 -0.01179
Dy2 -0.00257 0.00350 -0.00717
Dy3 -0.00004 0.00027 -0.00767
Pb1 0.00096 0.00097 -0.00835
Pb2 -0.00405 -0.00767 -0.00421

F16 moved by -0.00248 -0.00321 -0.01444
F1 -0.01583 -0.00231 -0.02892
F2 0.00060 0.00119 -0.00280
F3 -0.00311 -0.00369 -0.00218
F4 -0.00115 -0.00045 -0.00308
F5 0.00108 -0.00064 -0.00297
F6 -0.00533 -0.01808 -0.01800
F7 -0.00155 -0.00021 -0.00175
F8 0.00035 -0.00072 -0.00037
F9 -0.00026 -0.00099 -0.00093
F10 -0.00133 0.00022 -0.00353
F11 0.00046 -0.00077 -0.00094
F12 -0.00018 0.00119 -0.00067
F13 -0.00070 -0.00021 -0.00370
F14 0.00123 -0.00073 -0.00432
F15 0.00081 0.00053 -0.00121
F16 0.02285 0.26020 0.20791
F17 -0.00149 0.00016 -0.00352
F18 -0.00104 -0.00047 0.00002
F19 0.00202 -0.00049 -0.00361
F20 -0.00187 -0.00042 -0.00555
F21 -0.00150 -0.00156 0.00361
F22 -0.00045 0.00074 -0.00164
F23 0.01598 -0.00456 -0.01575
F24 0.00149 -0.00145 -0.00105
F25 -0.00006 0.00051 0.00167
F26 0.00896 -0.00241 0.01908
F27 0.00101 0.00176 -0.00157
F28 -0.00195 -0.00357 -0.00727
F29 0.00277 -0.00697 -0.00307
F30 -0.00033 -0.00185 -0.00260
F31 -0.01522 -0.00899 0.00993
F32 -0.00144 -0.00041 -0.00233
V1 -0.01564 -0.22109 -0.17315
V2 0.00049 -0.00156 0.00507
V3 0.00215 0.01417 0.00406
Dy1 0.00019 -0.00012 0.00984
Dy2 0.00331 -0.00489 0.01180
Dy3 0.00089 0.00063 0.00888
Pb1 0.00047 0.00083 0.00912
Pb2 0.00334 0.00758 0.00546

F17 moved by 0.01500 0.00002 0.00000
F1 0.00678 -0.00360 0.00222
F2 -0.00005 -0.00008 0.00091
F3 -0.00016 0.00049 -0.00149
F4 0.00062 0.00061 0.00107
F5 -0.00012 -0.00005 0.00134
F6 -0.00034 -0.00335 -0.00168
F7 0.00096 -0.00043 0.00327
F8 0.00030 -0.00078 0.00079
F9 -0.00448 0.00660 0.00278
F10 -0.00067 0.00092 -0.00383
F11 0.00054 0.00097 -0.00046
F12 -0.00012 0.00093 0.00079
F13 0.00043 0.00028 0.00167
F14 0.03930 -0.00183 0.00005
F15 0.00001 -0.00010 0.00051
F16 0.00152 0.00647 0.00555
F17 -0.10146 -0.03339 -0.04804
F18 -0.00153 -0.00084 0.00113
F19 0.00110 0.00126 -0.00257
F20 -0.00165 -0.00051 -0.00286
F21 -0.00083 -0.00006 0.00178
F22 0.00069 -0.00221 0.00036
F23 -0.00017 -0.00033 0.00208
F24 0.00036 0.00238 0.00049
F25 -0.00245 0.00402 0.00180
F26 0.00366 -0.00278 0.00619
F27 0.00583 0.00280 -0.00560
F28 -0.00211 -0.00177 -0.00116
F29 -0.00031 -0.00098 0.00042
F30 0.00822 -0.00780 0.00118
F31 -0.00579 -0.00166 0.00316
F32 -0.00147 0.01126 -0.01157
V1 0.00216 0.00153 -0.00463
V2 0.00105 0.00020 -0.00554
V3 0.00108 -0.00063 -0.00503
Dy1 -0.00067 -0.00105 -0.00492
Dy2 0.03926 0.02463 0.03339
Dy3 0.00039 -0.00088 0.00602
Pb1 0.01165 0.00054 0.01451
Pb2 -0.00151 -0.00070 0.00588

F17 moved by -0.01500 -0.00002 0.00000
F1 -0.00774 0.00424 -0.00481
F2 0.00034 -0.00069 0.00062
F3 -0.00119 0.00065 -0.00406
F4 -0.00024 0.00035 -0.00105
F5 0.00028 0.00028 -0.00184
F6 -0.00074 -0.00249 -0.00102
F7 -0.00064 0.00012 -0.00015
F8 0.00018 -0.00040 0.00003
F9 0.00388 -0.00885 -0.00184
F10 0.00002 0.00028 0.00154
F11 0.00127 0.00131 -0.00139
F12 0.00015 0.00052 -0.00003
F13 0.00011 -0.00014 0.00035
F14 -0.03825 0.00071 -0.00257
F15 0.00001 -0.00024 -0.00025
F16 0.00171 0.00513 0.00381
F17 0.10396 0.03580 0.04921
F18 -0.00097 -0.00047 0.00041
F19 0.00017 -0.00015 0.00186
F20 -0.00192 -0.00060 -0.00557
F21 -0.00015 0.00035 0.00129
F22 -0.00172 0.00365 -0.00073
F23 0.00419 0.00172 -0.00652
F24 0.00054 0.00195 -0.00060
F25 0.00348 -0.00457 0.00052
F26 0.00223 -0.00094 0.00419
F27 -0.00426 -0.00130 0.00550
F28 -0.00071 -0.00126 -0.00384
F29 -0.00015 -0.00168 -0.00065
F30 -0.00842 0.00861 -0.00264
F31 -0.00443 -0.00105 0.00217
F32 -0.00056 -0.01264 0.01094
V1 -0.00079 -0.00342 0.00396
V2 0.00082 -0.00018 0.00103
V3 0.00101 -0.00056 0.00342
Dy1 0.00015 0.00039 0.00304
Dy2 -0.04267 -0.02813 -0.03112
Dy3 0.00034 0.00183 -0.00494
Pb1 -0.01018 0.00123 -0.01350
Pb2 0.00092 0.00071 -0.00482

F17 moved by 0.00287 0.01472 0.00002
F1 0.00414 -0.00306 0.00430
F2 -0.00007 0.00051 0.00076
F3 -0.00048 0.00056 -0.00228
F4 0.00081 -0.00005 0.00095
F5 -0.00050 -0.00130 0.00019
F6 -0.00055 -0.00355 -0.00318
F7 0.00046 -0.00029 0.00222
F8 0.00027 -0.00069 0.00050
F9 0.00003 0.00989 0.01422
F10 0.00023 0.00230 -0.00142
F11 0.00079 0.00108 -0.00077
F12 -0.00018 0.00112 0.00059
F13 0.00022 0.00085 0.00038
F14 0.00836 -0.00598 -0.00194
F15 0.00016 0.00010 0.00023
F16 0.00170 0.00567 0.00486
F17 -0.05302 -0.08012 0.01273
F18 -0.00122 -0.00063 0.00074
F19 0.00161 0.00838 -0.00138
F20 -0.00174 -0.00048 -0.00394
F21 -0.00065 0.00091 0.00178
F22 -0.00158 0.00101 -0.00070
F23 0.00114 -0.00058 -0.00137
F24 0.00043 0.00221 0.00011
F25 0.00007 0.00638 0.00411
F26 0.00333 -0.00245 0.00548
F27 0.00042 0.00583 -0.00089
F28 -0.00167 -0.00160 -0.00199
F29 -0.00025 -0.00122 0.00007
F30 -0.00214 0.00006 -0.00314
F31 -0.00527 -0.00175 0.00281
F32 0.01447 0.02684 -0.02007
V1 -0.00046 0.00327 -0.00100
V2 0.00093 -0.00058 -0.00242
V3 0.00103 -0.00057 -0.00234
Dy1 -0.00067 -0.00046 -0.00299
Dy2 0.03371 0.02823 0.01586
Dy3 0.00070 -0.01192 0.00220
Pb1 -0.00262 0.02318 -0.02658
Pb2 -0.00190 -0.01103 0.00327

F17 moved by -0.00287 -0.01472 -0.00002
F1 -0.00496 0.00359 -0.00665
F2 0.00034 -0.00128 0.00080
F3 -0.00086 0.00059 -0.00325
F4 -0.00042 0.00099 -0.00093
F5 0.00058 0.00155 -0.00061
F6 -0.00051 -0.00231 0.00043
F7 -0.00013 -0.00002 0.00094
F8 0.00021 -0.00048 0.00033
F9 -0.00056 -0.01187 -0.01280
F10 -0.00087 -0.00110 -0.00094
F11 0.00101 0.00119 -0.00108
F12 0.00021 0.00033 0.00019
F13 0.00032 -0.00070 0.00171
F14 -0.00798 0.00485 -0.00136
F15 -0.00015 -0.00045 0.00005
F16 0.00153 0.00595 0.00452
F17 0.05405 0.08066 -0.01312
F18 -0.00128 -0.00067 0.00080
F19 -0.00030 -0.00697 0.00058
F20 -0.00182 -0.00063 -0.00446
F21 -0.00033 -0.00062 0.00130
F22 0.00055 0.00049 0.00031
F23 0.00282 0.00194 -0.00300
F24 0.00047 0.00212 -0.00021
F25 0.00083 -0.00694 -0.00189
F26 0.00258 -0.00130 0.00491
F27 0.00125 -0.00411 0.00065
F28 -0.00116 -0.00144 -0.00298
F29 -0.00021 -0.00144 -0.00028
F30 0.00210 0.00046 0.00177
F31 -0.00497 -0.00098 0.00253
F32 -0.01739 -0.02927 0.02017
V1 0.00179 -0.00505 0.00024
V2 0.00093 0.00059 -0.00218
V3 0.00106 -0.00062 0.00065
Dy1 0.00016 -0.00019 0.00103
Dy2 -0.03430 -0.02976 -0.01200
Dy3 0.00020 0.01283 -0.00109
Pb1 0.00406 -0.02086 0.02696
Pb2 0.00115 0.01103 -0.00207

F17 moved by 0.00248 0.00321 0.01444
F1 0.00220 -0.00308 0.01041
F2 -0.00087 0.00034 0.00181
F3 0.00087 0.00033 0.00098
F4 0.00116 0.00071 0.00208
F5 -0.00236 0.00107 0.00628
F6 -0.00100 -0.00507 -0.00101
F7 0.00264 -0.00095 0.00664
F8 0.00036 -0.00124 0.00170
F9 -0.00200 0.02363 0.01338
F10 -0.00217 0.00092 -0.00888
F11 -0.00015 0.00066 0.00045
F12 -0.00033 0.00120 0.00163
F13 0.00067 0.00064 0.00452
F14 0.02342 -0.00416 -0.01350
F15 -0.00005 -0.00003 0.00136
F16 0.00170 0.00802 0.00757
F17 -0.07215 0.00173 -0.16473
F18 -0.00175 -0.00105 0.00178
F19 0.00321 0.00008 -0.00804
F20 -0.00137 -0.00044 0.00004
F21 -0.00115 0.00002 0.00181
F22 0.00135 -0.00254 -0.00019
F23 0.00018 -0.00078 0.00842
F24 0.00018 0.00278 0.00157
F25 -0.00086 0.00963 0.00266
F26 0.00475 -0.00436 0.00842
F27 0.00195 0.00900 -0.00925
F28 -0.00354 -0.00232 0.00152
F29 -0.00048 -0.00027 0.00149
F30 0.00553 -0.00865 -0.00189
F31 -0.00707 -0.00260 0.00464
F32 -0.01044 -0.01414 -0.00883
V1 0.00292 0.00568 -0.01808
V2 0.00078 0.00055 -0.01315
V3 0.00111 -0.00072 -0.01328
Dy1 0.00016 -0.00255 -0.01296
Dy2 0.02304 0.00879 0.03914
Dy3 0.00677 -0.00374 0.01468
Pb1 0.02305 -0.01680 0.11517
Pb2 -0.00021 -0.00023 0.01362

F17 moved by -0.00248 -0.00321 -0.01444
F1 -0.00289 0.00359 -0.01279
F2 0.00113 -0.00108 -0.00030
F3 -0.00220 0.00082 -0.00649
F4 -0.00083 0.00019 -0.00217
F5 0.00237 -0.00081 -0.00655
F6 -0.00005 -0.00075 -0.00166
F7 -0.00230 0.00063 -0.00347
F8 0.00012 0.00005 -0.00086
F9 0.00142 -0.02493 -0.01187
F10 0.00151 0.00027 0.00651
F11 0.00195 0.00162 -0.00228
F12 0.00036 0.00025 -0.00086
F13 -0.00013 -0.00049 -0.00248
F14 -0.02256 0.00305 0.00997
F15 0.00006 -0.00031 -0.00109
F16 0.00155 0.00360 0.00181
F17 0.07030 0.00123 0.15558
F18 -0.00075 -0.00026 -0.00023
F19 -0.00193 0.00099 0.00727
F20 -0.00219 -0.00067 -0.00843
F21 0.00017 0.00026 0.00128
F22 -0.00235 0.00400 -0.00017
F23 0.00375 0.00217 -0.01313
F24 0.00072 0.00155 -0.00166
F25 0.00179 -0.01028 -0.00040
F26 0.00118 0.00062 0.00198
F27 -0.00040 -0.00734 0.00909
F28 0.00070 -0.00073 -0.00649
F29 0.00002 -0.00239 -0.00170
F30 -0.00561 0.00922 0.00059
F31 -0.00316 -0.00011 0.00069
F32 0.00822 0.01291 0.00781
V1 -0.00170 -0.00755 0.01731
V2 0.00109 -0.00052 0.00855
V3 0.00098 -0.00047 0.01155
Dy1 -0.00064 0.00185 0.01096
Dy2 -0.02417 -0.01096 -0.03520
Dy3 -0.00591 0.00456 -0.01334
Pb1 -0.01914 0.01597 -0.10480
Pb2 -0.00046 0.00034 -0.01256

F18 moved by 0.01500 0.00002 0.00000
F1 -0.00068 0.00050 -0.00172
F2 0.00165 -0.00038 0.00282
F3 -0.00047 0.00110 -0.00192
F4 0.00313 0.00502 -0.00020
F5 -0.00139 0.00141 0.00041
F6 -0.00060 -0.00329 -0.00176
F7 -0.00133 0.00204 0.00168
F8 0.03872 -0.01232 -0.00254
F9 -0.00061 0.00035 0.00069
F10 0.00002 0.00051 -0.00114
F11 0.00023 0.00098 -0.00064
F12 -0.00825 0.00719 0.00153
F13 0.01536 0.01076 0.02601
F14 0.00076 -0.00023 -0.00246
F15 0.02828 0.02011 0.00288
F16 0.00163 0.00580 0.00449
F17 -0.00080 0.00020 -0.00077
F18 -0.33048 -0.16290 0.06817
F19 0.00053 0.00059 -0.00032
F20 -0.00119 0.00361 -0.01843
F21 -0.00048 0.00011 0.00142
F22 0.00152 0.00098 -0.00682
F23 0.00229 0.00084 -0.00266
F24 0.00104 0.00906 0.00872
F25 0.00053 -0.00035 0.00103
F26 0.00267 -0.00172 0.00473
F27 0.00085 0.00051 -0.00052
F28 -0.00018 -0.00031 -0.00364
F29 -0.00044 0.00198 0.00018
F30 -0.00009 0.00043 -0.00088
F31 -0.00467 -0.00121 0.00225
F32 -0.00183 -0.00162 -0.00030
V1 0.00031 -0.00124 0.00154
V2 0.25539 0.13212 -0.07843
V3 0.00214 -0.00965 -0.00466
Dy1 -0.00304 -0.00841 -0.00655
Dy2 0.00039 -0.00077 0.00373
Dy3 -0.00341 0.00203 -0.00362
Pb1 0.00264 -0.00413 0.00657
Pb2 -0.00014 0.00036 0.00110

F18 moved by -0.01500 -0.00002 0.00000
F1 -0.00007 0.00001 -0.00058
F2 -0.00139 -0.00040 -0.00133
F3 -0.00086 0.00004 -0.00359
F4 -0.00280 -0.00406 0.00016
F5 0.00151 -0.00123 -0.00078
F6 -0.00045 -0.00256 -0.00093
F7 0.00168 -0.00244 0.00143
F8 -0.03908 0.01167 0.00361
F9 0.00006 -0.00245 0.00037
F10 -0.00068 0.00070 -0.00123
F11 0.00157 0.00129 -0.00120
F12 0.00857 -0.00545 -0.00084
F13 -0.01492 -0.01083 -0.02456
F14 -0.00033 -0.00088 -0.00081
F15 -0.02896 -0.02097 -0.00268
F16 0.00161 0.00583 0.00491
F17 -0.00024 0.00004 0.00020
F18 0.34831 0.17579 -0.07330
F19 0.00079 0.00056 -0.00046
F20 -0.00212 -0.00471 0.01032
F21 -0.00050 0.00018 0.00167
F22 -0.00259 0.00052 0.00640
F23 0.00166 0.00053 -0.00171
F24 -0.00021 -0.00473 -0.00882
F25 0.00040 -0.00013 0.00128
F26 0.00325 -0.00202 0.00567
F27 0.00078 0.00120 0.00030
F28 -0.00267 -0.00274 -0.00133
F29 -0.00002 -0.00465 -0.00039
F30 0.00004 0.00010 -0.00048
F31 -0.00558 -0.00152 0.00310
F32 -0.00047 0.00018 -0.00038
V1 0.00101 -0.00056 -0.00237
V2 -0.27276 -0.14651 0.08079
V3 -0.00002 0.00854 0.00303
Dy1 0.00255 0.00791 0.00468
Dy2 0.00041 -0.00070 0.00086
Dy3 0.00425 -0.00115 0.00485
Pb1 -0.00114 0.00601 -0.00595
Pb2 -0.00056 -0.00035 0.00007

F18 moved by 0.00287 0.01472 0.00002
F1 -0.00065 0.00047 -0.00165
F2 0.00051 0.00005 0.00297
F3 -0.00039 0.00116 -0.00187
F4 0.00396 0.00716 -0.00092
F5 -0.00229 0.00324 -0.00124
F6 -0.00060 -0.00324 -0.00170
F7 -0.00126 0.00460 0.00241
F8 0.00045 -0.01468 0.00306
F9 -0.00061 0.00060 0.00069
F10 -0.00001 0.00051 -0.00102
F11 0.00053 0.00114 -0.00071
F12 0.00708 0.04165 -0.00175
F13 0.01427 0.00151 0.01933
F14 0.00055 -0.00034 -0.00235
F15 0.01039 0.01725 0.00200
F16 0.00162 0.00580 0.00449
F17 -0.00076 0.00019 -0.00077
F18 -0.22568 -0.17719 0.04955
F19 0.00054 0.00060 -0.00029
F20 0.00338 -0.00233 -0.01605
F21 -0.00048 0.00011 0.00147
F22 0.00137 -0.00041 -0.00396
F23 0.00225 0.00082 -0.00260
F24 0.00222 0.00813 0.01008
F25 0.00053 -0.00035 0.00105
F26 0.00270 -0.00174 0.00476
F27 0.00082 0.00054 -0.00041
F28 -0.00029 0.00025 -0.00410
F29 -0.00037 0.00174 0.00033
F30 -0.00009 0.00044 -0.00084
F31 -0.00474 -0.00123 0.00230
F32 -0.00174 -0.00161 -0.00046
V1 0.00041 -0.00118 0.00138
V2 0.18453 0.13175 -0.06102
V3 0.00105 -0.01002 -0.00479
Dy1 0.00126 -0.01349 -0.00578
Dy2 0.00045 -0.00076 0.00359
Dy3 -0.00194 0.00206 -0.00339
Pb1 0.00127 -0.00346 0.00732
Pb2 -0.00020 0.00033 0.00089

F18 moved by -0.00287 -0.01472 -0.00002
F1 -0.00011 0.00004 -0.00066
F2 -0.00023 -0.00075 -0.00144
F3 -0.00093 -0.00001 -0.00362
F4 -0.00348 -0.00603 0.00078
F5 0.00234 -0.00295 0.00077
F6 -0.00046 -0.00261 -0.00100
F7 0.00157 -0.00482 0.00086
F8 0.00020 0.01352 -0.00228
F9 0.00005 -0.00264 0.00037
F10 -0.00064 0.00069 -0.00134
F11 0.00126 0.00112 -0.00112
F12 -0.00732 -0.04198 0.00265
F13 -0.01380 -0.00122 -0.01744
F14 -0.00013 -0.00077 -0.00093
F15 -0.01032 -0.01775 -0.00175
F16 0.00161 0.00583 0.00490
F17 -0.00029 0.00004 0.00019
F18 0.23567 0.18046 -0.05160
F19 0.00078 0.00056 -0.00049
F20 -0.00686 0.00137 0.00778
F21 -0.00050 0.00018 0.00163
F22 -0.00239 0.00182 0.00361
F23 0.00170 0.00055 -0.00177
F24 -0.00128 -0.00386 -0.01004
F25 0.00040 -0.00013 0.00126
F26 0.00321 -0.00200 0.00563
F27 0.00081 0.00116 0.00018
F28 -0.00254 -0.00330 -0.00085
F29 -0.00009 -0.00436 -0.00052
F30 0.00003 0.00010 -0.00052
F31 -0.00549 -0.00149 0.00304
F32 -0.00057 0.00014 -0.00022
V1 0.00092 -0.00062 -0.00217
V2 -0.19509 -0.13491 0.05994
V3 0.00100 0.00884 0.00297
Dy1 -0.00183 0.01270 0.00383
Dy2 0.00035 -0.00070 0.00103
Dy3 0.00279 -0.00117 0.00450
Pb1 0.00017 0.00531 -0.00647
Pb2 -0.00050 -0.00032 0.00028

F18 moved by 0.00248 0.00321 0.01444
F1 0.00021 -0.00016 -0.00003
F2 0.00102 0.00145 -0.00021
F3 -0.00024 0.00076 -0.00165
F4 -0.00077 -0.00042 -0.00144
F5 0.00116 -0.00139 -0.00074
F6 -0.00032 -0.00214 -0.00033
F7 -0.00067 0.00106 0.00064
F8 -0.00054 -0.00121 -0.00504
F9 -0.00049 -0.00013 0.00064
F10 0.00016 0.00079 -0.00029
F11 0.00083 0.00122 -0.00081
F12 0.00168 0.00673 -0.00727
F13 0.02687 0.01418 0.01654
F14 -0.00008 -0.00069 -0.00110
F15 -0.00285 -0.00324 0.00387
F16 0.00166 0.00626 0.00526
F17 -0.00026 0.00005 0.00051
F18 -0.02675 -0.02491 -0.06077
F19 0.00015 0.00074 0.00062
F20 -0.01917 -0.01120 0.00655
F21 -0.00059 0.00012 0.00212
F22 -0.00269 -0.00062 0.00622
F23 0.00140 0.00043 -0.00126
F24 0.00449 0.00963 0.01396
F25 0.00044 -0.00027 0.00165
F26 0.00341 -0.00230 0.00597
F27 0.00093 0.00074 0.00073
F28 -0.00080 -0.00112 -0.00380
F29 -0.00001 -0.00086 0.00025
F30 0.00003 0.00028 -0.00022
F31 -0.00554 -0.00150 0.00314
F32 -0.00114 -0.00122 0.00049
V1 0.00074 -0.00078 -0.00408
V2 0.01675 0.01345 0.02421
V3 0.00052 -0.00415 -0.00226
Dy1 0.00081 -0.00083 0.00523
Dy2 0.00020 -0.00038 -0.00027
Dy3 -0.00093 -0.00121 -0.00446
Pb1 0.00088 0.00324 -0.00047
Pb2 -0.00047 -0.00035 -0.00214

F18 moved by -0.00248 -0.00321 -0.01444
F1 -0.00098 0.00068 -0.00229
F2 -0.00077 -0.00224 0.00181
F3 -0.00109 0.00040 -0.00386
F4 0.00118 0.00139 0.00150
F5 -0.00112 0.00170 0.00036
F6 -0.00074 -0.00373 -0.00239
F7 0.00099 -0.00134 0.00252
F8 0.00126 -0.00006 0.00582
F9 -0.00006 -0.00196 0.00043
F10 -0.00082 0.00041 -0.00208
F11 0.00098 0.00105 -0.00103
F12 -0.00161 -0.00506 0.00814
F13 -0.02730 -0.01454 -0.01500
F14 0.00052 -0.00040 -0.00218
F15 0.00324 0.00331 -0.00355
F16 0.00157 0.00535 0.00412
F17 -0.00079 0.00020 -0.00110
F18 0.02184 0.02205 0.06253
F19 0.00117 0.00041 -0.00141
F20 0.01509 0.00971 -0.01449
F21 -0.00039 0.00016 0.00096
F22 0.00183 0.00215 -0.00695
F23 0.00257 0.00094 -0.00313
F24 -0.00332 -0.00491 -0.01326
F25 0.00048 -0.00020 0.00065
F26 0.00251 -0.00145 0.00443
F27 0.00070 0.00097 -0.00097
F28 -0.00202 -0.00192 -0.00119
F29 -0.00045 -0.00177 -0.00046
F30 -0.00008 0.00025 -0.00115
F31 -0.00470 -0.00122 0.00220
F32 -0.00118 -0.00023 -0.00118
V1 0.00058 -0.00100 0.00331
V2 -0.01202 -0.01187 -0.02950
V3 0.00155 0.00290 0.00057
Dy1 -0.00134 0.00002 -0.00734
Dy2 0.00061 -0.00109 0.00492
Dy3 0.00178 0.00215 0.00567
Pb1 0.00056 -0.00150 0.00121
Pb2 -0.00022 0.00038 0.00335

F19 moved by 0.01500 0.00002 0.00000
F1 0.00039 -0.00036 -0.00011
F2 0.00314 0.00295 -0.00101
F3 -0.00131 0.00066 -0.00429
F4 -0.00028 0.00031 -0.00080
F5 0.00047 0.00002 -0.00074
F6 -0.00216 -0.01165 -0.01122
F7 -0.00068 0.00013 -0.00003
F8 0.00037 -0.00090 -0.00005
F9 -0.00403 0.00263 -0.00067
F10 0.04288 0.00220 0.02080
F11 0.00120 0.00126 -0.00135
F12 -0.00010 0.00094 -0.00016
F13 -0.00318 -0.00080 -0.00518
F14 -0.00116 -0.00093 0.00054
F15 0.00021 0.00005 -0.00041
F16 0.00156 0.00433 0.00362
F17 -0.00005 0.00104 0.00211
F18 -0.00138 -0.00075 0.00029
F19 -0.14959 -0.01178 0.05682
F20 -0.00199 -0.00059 -0.00614
F21 -0.00006 -0.00160 0.00794
F22 0.00298 -0.00278 -0.00002
F23 0.00217 0.00120 -0.00263
F24 0.00057 0.00184 -0.00067
F25 -0.00650 0.01637 -0.00211
F26 0.00238 -0.00168 0.00391
F27 0.01323 -0.01096 0.00263
F28 -0.00069 -0.00124 -0.00386
F29 -0.00016 -0.00163 -0.00066
F30 0.01129 -0.00227 0.00205
F31 -0.00438 -0.00135 0.00205
F32 -0.00290 -0.00106 0.00202
V1 -0.00044 0.00424 0.00484
V2 0.00130 0.00017 0.00406
V3 0.00119 -0.00048 0.00363
Dy1 -0.00002 -0.00099 0.00235
Dy2 0.00414 -0.00091 -0.00730
Dy3 0.00062 -0.00514 -0.00919
Pb1 0.00129 0.00060 -0.00148
Pb2 0.08972 0.01896 -0.05961

F19 moved by -0.01500 -0.00002 0.00000
F1 -0.00117 0.00088 -0.00222
F2 -0.00285 -0.00369 0.00256
F3 -0.00002 0.00048 -0.00123
F4 0.00065 0.00065 0.00080
F5 -0.00037 0.00023 0.00032
F6 0.00096 0.00575 0.00850
F7 0.00102 -0.00045 0.00319
F8 0.00011 -0.00028 0.00089
F9 0.00348 -0.00458 0.00156
F10 -0.04272 -0.00097 -0.02227
F11 0.00061 0.00101 -0.00049
F12 0.00013 0.00050 0.00093
F13 0.00378 0.00096 0.00733
F14 0.00157 -0.00017 -0.00379
F15 -0.00020 -0.00039 0.00068
F16 0.00167 0.00729 0.00577
F17 -0.00098 -0.00075 -0.00268
F18 -0.00111 -0.00055 0.00126
F19 0.14247 0.01090 -0.05395
F20 -0.00157 -0.00053 -0.00225
F21 -0.00106 0.00183 -0.00465
F22 -0.00399 0.00424 -0.00037
F23 0.00180 0.00016 -0.00176
F24 0.00034 0.00250 0.00057
F25 0.00712 -0.01672 0.00445
F26 0.00355 -0.00206 0.00649
F27 -0.01173 0.01311 -0.00285
F28 -0.00215 -0.00180 -0.00111
F29 -0.00030 -0.00103 0.00045
F30 -0.01140 0.00241 -0.00350
F31 -0.00587 -0.00137 0.00329
F32 0.00056 -0.00049 -0.00278
V1 0.00176 -0.00606 -0.00563
V2 0.00056 -0.00015 -0.00869
V3 0.00089 -0.00071 -0.00534
Dy1 -0.00048 0.00033 -0.00432
Dy2 -0.00342 -0.00046 0.01187
Dy3 -0.00025 0.00621 0.01100
Pb1 0.00021 0.00114 0.00225
Pb2 -0.08157 -0.01730 0.05566

F19 moved by 0.00287 0.01472 0.00002
F1 -0.00084 0.00161 -0.00172
F2 -0.00047 -0.00273 0.00270
F3 -0.00075 0.00055 -0.00300
F4 -0.00020 0.00071 -0.00048
F5 0.00023 0.00082 -0.00010
F6 -0.00291 0.00011 0.00808
F7 0.00021 -0.00016 0.00157
F8 0.00022 -0.00054 0.00045
F9 -0.00120 0.00278 -0.00873
F10 0.00648 -0.00477 0.00060
F11 0.00085 0.00111 -0.00091
F12 0.00001 0.00064 0.00040
F13 0.00030 0.00007 0.00149
F14 -0.00056 0.00066 -0.00125
F15 0.00001 -0.00020 0.00023
F16 0.00162 0.00679 0.00530
F17 0.00024 0.00772 -0.00207
F18 -0.00126 -0.00066 0.00084
F19 -0.03835 -0.06099 0.00722
F20 -0.00176 -0.00056 -0.00397
F21 -0.00041 -0.00200 0.00236
F22 -0.00003 0.00103 0.00017
F23 0.00284 0.00245 -0.00307
F24 0.00046 0.00210 -0.00004
F25 0.00547 0.01834 -0.01144
F26 0.00321 -0.00165 0.00553
F27 -0.00634 0.00670 -0.00005
F28 -0.00146 -0.00152 -0.00241
F29 -0.00027 -0.00123 -0.00008
F30 0.00440 0.00367 0.00108
F31 -0.00537 -0.00094 0.00302
F32 0.00184 0.00925 0.00539
V1 -0.00009 -0.00642 -0.00274
V2 0.00086 0.00010 -0.00303
V3 0.00120 -0.00059 -0.00066
Dy1 -0.00019 0.00008 -0.00107
Dy2 0.00242 -0.01448 0.00111
Dy3 -0.00732 0.01528 0.01715
Pb1 -0.00022 -0.00719 0.00199
Pb2 0.03711 0.02413 -0.01991

F19 moved by -0.00287 -0.01472 -0.00002
F1 0.00007 -0.00108 -0.00060
F2 0.00074 0.00200 -0.00119
F3 -0.00059 0.00060 -0.00252
F4 0.00059 0.00024 0.00050
F5 -0.00016 -0.00056 -0.00028
F6 0.00186 -0.00590 -0.01084
F7 0.00012 -0.00016 0.00159
F8 0.00026 -0.00065 0.00039
F9 0.00066 -0.00480 0.00993
F10 -0.00726 0.00592 -0.00295
F11 0.00095 0.00117 -0.00093
F12 0.00002 0.00081 0.00037
F13 0.00021 0.00006 0.00052
F14 0.00099 -0.00176 -0.00202
F15 0.00001 -0.00014 0.00004
F16 0.00161 0.00483 0.00408
F17 -0.00129 -0.00771 0.00154
F18 -0.00124 -0.00065 0.00070
F19 0.03939 0.06251 -0.00727
F20 -0.00180 -0.00055 -0.00443
F21 -0.00054 0.00228 0.00072
F22 -0.00094 0.00037 -0.00056
F23 0.00113 -0.00106 -0.00132
F24 0.00044 0.00223 -0.00006
F25 -0.00432 -0.01825 0.01319
F26 0.00271 -0.00210 0.00487
F27 0.00782 -0.00496 -0.00016
F28 -0.00138 -0.00153 -0.00256
F29 -0.00019 -0.00143 -0.00013
F30 -0.00459 -0.00316 -0.00250
F31 -0.00487 -0.00178 0.00231
F32 -0.00412 -0.01049 -0.00589
V1 0.00140 0.00459 0.00197
V2 0.00101 -0.00006 -0.00154
V3 0.00088 -0.00060 -0.00104
Dy1 -0.00031 -0.00078 -0.00091
Dy2 -0.00154 0.01302 0.00352
Dy3 0.00818 -0.01469 -0.01606
Pb1 0.00160 0.00900 -0.00133
Pb2 -0.03749 -0.02469 0.02080

F19 moved by 0.00248 0.00321 0.01444
F1 -0.00188 0.00172 -0.00298
F2 -0.00300 -0.00671 0.00702
F3 0.00078 0.00027 0.00075
F4 0.00133 0.00080 0.00204
F5 -0.00105 0.00028 0.00149
F6 -0.00501 0.01446 0.02194
F7 0.00224 -0.00090 0.00551
F8 0.00003 -0.00013 0.00141
F9 0.00257 -0.01519 0.01078
F10 0.00959 -0.00131 -0.00968
F11 -0.00003 0.00073 0.00027
F12 -0.00005 0.00069 0.00161
F13 0.00365 0.00128 0.00990
F14 0.00232 -0.00067 -0.00641
F15 -0.00014 -0.00028 0.00145
F16 0.00164 0.00915 0.00716
F17 -0.00244 0.00141 -0.00760
F18 -0.00120 -0.00058 0.00172
F19 0.02814 -0.01783 -0.11763
F20 -0.00137 -0.00043 -0.00013
F21 0.00020 -0.00040 -0.00054
F22 -0.00577 0.00846 -0.00028
F23 0.00289 0.00141 -0.00277
F24 0.00018 0.00290 0.00136
F25 0.00021 -0.01674 0.00096
F26 0.00417 -0.00224 0.00753
F27 -0.00212 0.00252 -0.00809
F28 -0.00327 -0.00222 0.00091
F29 -0.00039 -0.00076 0.00115
F30 0.00065 0.00598 -0.00330
F31 -0.00659 -0.00091 0.00431
F32 0.00186 0.00988 -0.00083
V1 0.00091 -0.01337 -0.01162
V2 0.00033 -0.00068 -0.01457
V3 0.00111 -0.00043 -0.01161
Dy1 -0.00071 0.00139 -0.01003
Dy2 -0.00057 -0.00197 0.01845
Dy3 -0.01708 0.01818 0.05685
Pb1 -0.00122 0.00114 0.00696
Pb2 -0.01090 0.00118 0.03650

F19 moved by -0.00248 -0.00321 -0.01444
F1 0.00114 -0.00122 0.00071
F2 0.00320 0.00581 -0.00540
F3 -0.00210 0.00087 -0.00624
F4 -0.00094 0.00016 -0.00201
F5 0.00113 -0.00002 -0.00188
F6 0.00421 -0.02069 -0.02530
F7 -0.00189 0.00057 -0.00231
F8 0.00044 -0.00105 -0.00057
F9 -0.00306 0.01276 -0.00945
F10 -0.01018 0.00239 0.00708
F11 0.00183 0.00154 -0.00210
F12 0.00008 0.00076 -0.00082
F13 -0.00306 -0.00112 -0.00773
F14 -0.00185 -0.00041 0.00305
F15 0.00015 -0.00006 -0.00117
F16 0.00160 0.00245 0.00222
F17 0.00138 -0.00111 0.00693
F18 -0.00130 -0.00072 -0.00016
F19 -0.02533 0.01813 0.11323
F20 -0.00219 -0.00068 -0.00823
F21 -0.00116 0.00072 0.00358
F22 0.00462 -0.00679 -0.00013
F23 0.00102 -0.00007 -0.00156
F24 0.00072 0.00144 -0.00145
F25 0.00076 0.01621 0.00146
F26 0.00175 -0.00152 0.00289
F27 0.00379 -0.00091 0.00778
F28 0.00042 -0.00083 -0.00584
F29 -0.00007 -0.00190 -0.00135
F30 -0.00074 -0.00543 0.00197
F31 -0.00365 -0.00183 0.00103
F32 -0.00413 -0.01114 0.00010
V1 0.00043 0.01169 0.01076
V2 0.00153 0.00070 0.00984
V3 0.00098 -0.00076 0.00980
Dy1 0.00020 -0.00204 0.00798
Dy2 0.00135 0.00056 -0.01373
Dy3 0.01580 -0.01594 -0.05171
Pb1 0.00263 0.00061 -0.00602
Pb2 0.01051 -0.00106 -0.03528

F20 moved by 0.01500 0.00002 0.00000
F1 -0.00001 0.00004 -0.00051
F2 0.00080 0.00006 0.00192
F3 -0.00071 0.00057 -0.00283
F4 0.00063 0.00034 0.00018
F5 -0.00050 0.00007 0.00037
F6 -0.00034 -0.00242 -0.00074
F7 -0.00077 0.00023 0.00036
F8 0.00365 -0.01164 0.01662
F9 -0.00039 -0.00104 0.00068
F10 -0.00008 0.00061 -0.00074
F11 0.00075 0.00089 -0.00117
F12 -0.00197 -0.00571 -0.00936
F13 0.00567 -0.00009 0.00278
F14 0.00012 -0.00050 -0.00131
F15 0.01267 0.01409 0.01651
F16 0.00164 0.00580 0.00479
F17 -0.00039 0.00013 0.00012
F18 -0.00080 0.00458 -0.01846
F19 0.00044 0.00064 0.00007
F20 -0.05475 -0.00830 -0.05956
F21 -0.00052 0.00015 0.00175
F22 -0.00018 0.00061 -0.00018
F23 0.00169 0.00053 -0.00173
F24 0.00496 0.00818 0.00020
F25 0.00046 -0.00028 0.00135
F26 0.00512 -0.00206 0.00876
F27 0.00086 0.00078 0.00019
F28 -0.00053 -0.00125 -0.00360
F29 -0.00103 -0.00034 -0.00081
F30 0.00000 0.00030 -0.00045
F31 -0.00470 -0.00124 0.00185
F32 -0.00117 -0.00075 -0.00009
V1 -0.00062 -0.00033 -0.00259
V2 0.02999 0.00049 0.04669
V3 0.00174 -0.00195 0.00032
Dy1 -0.00297 -0.00157 -0.00023
Dy2 0.00029 -0.00062 0.00110
Dy3 0.00050 0.00054 -0.00130
Pb1 0.00092 0.00070 -0.00037
Pb2 -0.00043 -0.00019 -0.00060

F20 moved by -0.01500 -0.00002 0.00000
F1 -0.00073 0.00046 -0.00176
F2 -0.00052 -0.00079 -0.00041
F3 -0.00062 0.00058 -0.00268
F4 -0.00025 0.00061 -0.00018
F5 0.00059 0.00017 -0.00078
F6 -0.00071 -0.00340 -0.00193
F7 0.00108 -0.00054 0.00274
F8 -0.00311 0.01064 -0.01607
F9 -0.00017 -0.00100 0.00040
F10 -0.00055 0.00060 -0.00160
F11 0.00106 0.00138 -0.00067
F12 0.00186 0.00719 0.01010
F13 -0.00499 0.00031 -0.00013
F14 0.00031 -0.00060 -0.00195
F15 -0.01291 -0.01481 -0.01675
F16 0.00159 0.00583 0.00461
F17 -0.00065 0.00011 -0.00068
F18 -0.00172 -0.00571 0.01960
F19 0.00086 0.00052 -0.00082
F20 0.04996 0.00684 0.04891
F21 -0.00046 0.00014 0.00135
F22 -0.00083 0.00084 -0.00020
F23 0.00225 0.00083 -0.00262
F24 -0.00386 -0.00356 -0.00029
F25 0.00047 -0.00020 0.00097
F26 0.00086 -0.00170 0.00177
F27 0.00078 0.00092 -0.00039
F28 -0.00227 -0.00178 -0.00143
F29 0.00059 -0.00232 0.00058
F30 -0.00005 0.00023 -0.00089
F31 -0.00557 -0.00149 0.00354
F32 -0.00115 -0.00073 -0.00056
V1 0.00194 -0.00143 0.00164
V2 -0.02693 -0.00048 -0.04840
V3 0.00035 0.00074 -0.00196
Dy1 0.00251 0.00088 -0.00164
Dy2 0.00050 -0.00083 0.00345
Dy3 0.00026 0.00031 0.00233
Pb1 0.00052 0.00113 0.00109
Pb2 -0.00027 0.00020 0.00169

F20 moved by 0.00287 0.01472 0.00002
F1 -0.00023 0.00013 -0.00085
F2 -0.00003 -0.00016 0.00241
F3 -0.00072 0.00080 -0.00283
F4 0.00049 0.00131 0.00032
F5 0.00003 0.00066 -0.00015
F6 -0.00047 -0.00274 -0.00112
F7 -0.00028 0.00098 0.00070
F8 -0.00995 0.00302 -0.01702
F9 -0.00033 -0.00065 0.00083
F10 -0.00021 0.00056 -0.00086
F11 0.00236 0.00362 -0.00052
F12 -0.00569 0.00783 0.01603
F13 0.00053 0.00446 0.00021
F14 0.00015 -0.00045 -0.00147
F15 0.01369 0.00603 0.01508
F16 0.00163 0.00561 0.00463
F17 -0.00045 0.00019 -0.00011
F18 0.00295 -0.00238 -0.01373
F19 0.00058 0.00059 -0.00016
F20 -0.01944 -0.05576 -0.01924
F21 -0.00051 0.00014 0.00168
F22 -0.00043 0.00073 -0.00049
F23 0.00183 0.00060 -0.00197
F24 0.00512 0.00921 0.00107
F25 0.00047 -0.00027 0.00124
F26 0.00377 -0.00229 0.00640
F27 0.00083 0.00078 0.00002
F28 -0.00062 -0.00018 -0.00374
F29 0.00078 0.01021 -0.00405
F30 -0.00002 0.00030 -0.00056
F31 -0.00523 -0.00150 0.00262
F32 -0.00120 -0.00073 -0.00046
V1 0.00059 -0.00020 -0.00115
V2 0.00770 0.02477 0.01740
V3 0.00061 -0.00861 -0.00067
Dy1 0.00036 -0.00745 -0.00094
Dy2 0.00038 -0.00075 0.00182
Dy3 0.00071 0.00174 -0.00055
Pb1 0.00064 -0.00008 0.00024
Pb2 -0.00038 -0.00001 -0.00009

F20 moved by -0.00287 -0.01472 -0.00002
F1 -0.00052 0.00038 -0.00143
F2 0.00032 -0.00057 -0.00090
F3 -0.00061 0.00035 -0.00268
F4 -0.00012 -0.00037 -0.00033
F5 0.00005 -0.00042 -0.00026
F6 -0.00058 -0.00309 -0.00157
F7 0.00059 -0.00129 0.00241
F8 0.01019 -0.00426 0.01757
F9 -0.00023 -0.00140 0.00024
F10 -0.00042 0.00065 -0.00148
F11 -0.00052 -0.00123 -0.00128
F12 0.00588 -0.00646 -0.01563
F13 0.00016 -0.00422 0.00242
F14 0.00028 -0.00065 -0.00179
F15 -0.01402 -0.00640 -0.01519
F16 0.00161 0.00602 0.00477
F17 -0.00059 0.00005 -0.00046
F18 -0.00536 0.00095 0.01505
F19 0.00072 0.00057 -0.00060
F20 0.01544 0.05481 0.00770
F21 -0.00047 0.00014 0.00142
F22 -0.00057 0.00073 0.00010
F23 0.00211 0.00076 -0.00238
F24 -0.00395 -0.00468 -0.00116
F25 0.00046 -0.00021 0.00108
F26 0.00216 -0.00149 0.00402
F27 0.00080 0.00093 -0.00022
F28 -0.00219 -0.00284 -0.00127
F29 -0.00132 -0.01343 0.00410
F30 -0.00003 0.00023 -0.00079
F31 -0.00503 -0.00123 0.00273
F32 -0.00112 -0.00075 -0.00020
V1 0.00073 -0.00157 0.00024
V2 -0.00537 -0.02446 -0.01837
V3 0.00143 0.00742 -0.00097
Dy1 -0.00086 0.00676 -0.00093
Dy2 0.00042 -0.00071 0.00274
Dy3 0.00006 -0.00089 0.00160
Pb1 0.00080 0.00191 0.00048
Pb2 -0.00032 0.00003 0.00119

F20 moved by 0.00248 0.00321 0.01444
F1 0.00279 -0.00217 0.00480
F2 0.00049 0.00196 0.00239
F3 -0.00059 0.00060 -0.00344
F4 0.00018 0.00006 -0.00004
F5 -0.00047 -0.00101 0.00065
F6 0.00053 0.00158 0.00406
F7 -0.00507 0.00216 -0.00861
F8 0.01182 -0.01924 0.00532
F9 -0.00066 0.00088 0.00226
F10 0.00194 0.00113 0.00311
F11 0.00426 0.00489 -0.00201
F12 -0.01057 0.01931 0.00974
F13 0.00919 0.00548 0.03348
F14 -0.00112 -0.00040 0.00160
F15 0.01985 0.01604 0.00572
F16 0.00166 0.00577 0.00601
F17 0.00081 0.00013 0.00378
F18 -0.01388 -0.00924 0.01021
F19 -0.00124 0.00117 0.00392
F20 -0.06231 -0.01623 -0.45442
F21 -0.00078 0.00022 0.00372
F22 0.00007 -0.00093 0.00222
F23 -0.00119 -0.00083 0.00269
F24 0.00417 0.00844 -0.00209
F25 0.00040 -0.00052 0.00318
F26 0.00908 -0.00398 0.01441
F27 0.00125 0.00030 0.00305
F28 0.00386 0.00154 -0.01166
F29 -0.00011 -0.00922 -0.00174
F30 0.00021 0.00050 0.00156
F31 -0.00924 -0.00280 0.00740
F32 -0.00103 -0.00199 0.00319
V1 0.00163 0.00375 -0.02040
V2 0.04136 0.00705 0.38470
V3 -0.00475 -0.00558 0.01484
Dy1 0.00222 -0.00838 0.01163
Dy2 -0.00075 0.00068 -0.01001
Dy3 -0.00426 -0.00207 -0.01589
Pb1 0.00136 0.00302 -0.00797
Pb2 -0.00107 -0.00198 -0.01139

F20 moved by -0.00248 -0.00321 -0.01444
F1 -0.00358 0.00271 -0.00717
F2 -0.00025 -0.00279 -0.00081
F3 -0.00076 0.00055 -0.00211
F4 0.00022 0.00091 0.00010
F5 0.00055 0.00130 -0.00102
F6 -0.00160 -0.00746 -0.00682
F7 0.00548 -0.00251 0.01190
F8 -0.01160 0.01855 -0.00421
F9 0.00012 -0.00301 -0.00121
F10 -0.00264 0.00006 -0.00554
F11 -0.00245 -0.00259 0.00018
F12 0.01096 -0.01839 -0.00901
F13 -0.00896 -0.00556 -0.03259
F14 0.00156 -0.00070 -0.00490
F15 -0.02043 -0.01679 -0.00533
F16 0.00157 0.00580 0.00332
F17 -0.00186 0.00011 -0.00441
F18 0.01185 0.00824 -0.00860
F19 0.00259 -0.00002 -0.00477
F20 0.06279 0.01446 0.48293
F21 -0.00019 0.00007 -0.00067
F22 -0.00111 0.00246 -0.00264
F23 0.00518 0.00221 -0.00712
F24 -0.00327 -0.00421 0.00196
F25 0.00054 0.00004 -0.00091
F26 -0.00303 0.00030 -0.00383
F27 0.00037 0.00141 -0.00333
F28 -0.00675 -0.00460 0.00680
F29 -0.00038 0.00678 0.00147
F30 -0.00026 0.00004 -0.00296
F31 -0.00100 0.00009 -0.00202
F32 -0.00128 0.00057 -0.00392
V1 -0.00032 -0.00554 0.01985
V2 -0.04340 -0.00621 -0.42572
V3 0.00690 0.00440 -0.01658
Dy1 -0.00278 0.00775 -0.01393
Dy2 0.00156 -0.00216 0.01477
Dy3 0.00524 0.00304 0.01733
Pb1 0.00006 -0.00127 0.00877
Pb2 0.00037 0.00201 0.01274

F21 moved by 0.01500 0.00002 0.00000
F1 -0.00088 0.00152 -0.00065
F2 0.00018 -0.00024 0.00039
F3 -0.00022 0.00062 -0.00318
F4 0.00000 0.00033 -0.00048
F5 0.00018 0.00000 -0.00064
F6 0.00640 0.00619 0.00311
F7 -0.00012 0.00002 0.00082
F8 0.00027 -0.00065 0.00029
F9 -0.00022 -0.00126 0.00035
F10 0.00112 0.00025 0.00155
F11 0.00186 0.00151 -0.00187
F12 0.00002 0.00075 0.00025
F13 0.00016 0.00005 0.00044
F14 0.00065 -0.00052 -0.00247
F15 0.00001 -0.00015 0.00000
F16 0.00166 0.00696 0.00548
F17 -0.00086 0.00003 -0.00090
F18 -0.00124 -0.00065 0.00067
F19 0.00114 0.00054 0.00030
F20 -0.00181 -0.00057 -0.00450
F21 -0.11289 -0.03359 0.12676
F22 -0.00061 0.00094 -0.00030
F23 0.00175 0.00061 -0.00089
F24 0.00062 0.00178 -0.00029
F25 0.01579 -0.01173 -0.00349
F26 0.00380 -0.00247 0.00641
F27 -0.00144 0.00253 0.00346
F28 -0.00097 -0.00130 -0.00311
F29 -0.00023 -0.00101 -0.00023
F30 -0.00370 0.00348 -0.00040
F31 -0.00587 -0.00133 0.00324
F32 -0.00119 -0.00059 -0.00104
V1 0.00123 -0.00493 -0.00632
V2 0.00096 0.00006 -0.00123
V3 -0.00070 -0.00133 0.00210
Dy1 -0.00012 -0.00040 0.00044
Dy2 -0.00338 -0.00221 0.00152
Dy3 0.00011 0.00021 0.00076
Pb1 0.00074 0.00085 0.00191
Pb2 0.09784 0.03576 -0.12831

F21 moved by -0.01500 -0.00002 0.00000
F1 0.00013 -0.00103 -0.00165
F2 0.00008 -0.00052 0.00114
F3 -0.00110 0.00052 -0.00236
F4 0.00039 0.00062 0.00049
F5 -0.00010 0.00026 0.00024
F6 -0.00757 -0.01232 -0.00590
F7 0.00046 -0.00034 0.00234
F8 0.00021 -0.00054 0.00054
F9 -0.00033 -0.00082 0.00072
F10 -0.00182 0.00095 -0.00401
F11 -0.00007 0.00076 0.00004
F12 0.00001 0.00070 0.00052
F13 0.00039 0.00010 0.00163
F14 -0.00022 -0.00058 -0.00081
F15 0.00000 -0.00019 0.00027
F16 0.00157 0.00463 0.00389
F17 -0.00018 0.00022 0.00032
F18 -0.00126 -0.00066 0.00088
F19 0.00015 0.00060 -0.00097
F20 -0.00176 -0.00054 -0.00390
F21 0.11475 0.03572 -0.13016
F22 -0.00041 0.00053 -0.00010
F23 0.00221 0.00075 -0.00349
F24 0.00028 0.00255 0.00019
F25 -0.01508 0.01158 0.00595
F26 0.00213 -0.00129 0.00399
F27 0.00304 -0.00083 -0.00377
F28 -0.00187 -0.00175 -0.00185
F29 -0.00023 -0.00165 0.00002
F30 0.00370 -0.00293 -0.00102
F31 -0.00434 -0.00138 0.00209
F32 -0.00113 -0.00087 0.00036
V1 0.00003 0.00326 0.00558
V2 0.00091 -0.00003 -0.00337
V3 0.00280 0.00014 -0.00380
Dy1 -0.00038 -0.00028 -0.00242
Dy2 0.00426 0.00066 0.00306
Dy3 0.00080 0.00068 0.00041
Pb1 0.00068 0.00096 -0.00116
Pb2 -0.10108 -0.03759 0.13605

F21 moved by 0.00287 0.01472 0.00002
F1 -0.00205 0.00672 -0.00259
F2 0.00006 -0.00027 0.00041
F3 -0.00085 0.00059 -0.00378
F4 0.00010 0.00044 -0.00028
F5 0.00008 0.00014 -0.00038
F6 0.00557 0.00651 0.00315
F7 -0.00010 -0.00004 0.00100
F8 0.00028 -0.00067 0.00036
F9 -0.00019 -0.00113 0.00035
F10 -0.00006 -0.00126 -0.00154
F11 0.00127 0.00113 -0.00142
F12 0.00000 0.00077 0.00032
F13 0.00023 0.00003 0.00080
F14 0.00061 0.00025 -0.00220
F15 0.00001 -0.00014 0.00007
F16 0.00167 0.00889 0.00595
F17 -0.00079 0.00091 -0.00067
F18 -0.00128 -0.00068 0.00074
F19 -0.00094 -0.00124 -0.00015
F20 -0.00178 -0.00056 -0.00418
F21 -0.05567 -0.04491 0.07129
F22 -0.00061 0.00084 0.00004
F23 0.00219 0.00250 -0.00196
F24 0.00062 0.00167 -0.00026
F25 -0.00217 -0.00093 0.00486
F26 0.00284 -0.00110 0.00582
F27 0.00212 0.00319 0.00980
F28 -0.00111 -0.00137 -0.00293
F29 -0.00027 -0.00104 -0.00023
F30 -0.00123 0.01646 -0.00906
F31 -0.00423 0.00015 0.00298
F32 -0.00089 -0.00043 -0.00009
V1 0.00174 -0.01565 -0.00422
V2 0.00094 0.00009 -0.00204
V3 0.00054 -0.00049 0.00182
Dy1 -0.00015 -0.00051 -0.00004
Dy2 -0.00177 -0.01433 -0.00013
Dy3 0.00046 0.00232 0.00021
Pb1 0.00065 -0.00024 0.00097
Pb2 0.05416 0.03344 -0.07283

F21 moved by -0.00287 -0.01472 -0.00002
F1 0.00126 -0.00605 0.00027
F2 0.00021 -0.00049 0.00112
F3 -0.00048 0.00056 -0.00174
F4 0.00029 0.00052 0.00029
F5 0.00000 0.00012 -0.00002
F6 -0.00679 -0.01243 -0.00585
F7 0.00043 -0.00028 0.00216
F8 0.00020 -0.00051 0.00047
F9 -0.00037 -0.00094 0.00071
F10 -0.00061 0.00248 -0.00083
F11 0.00053 0.00114 -0.00041
F12 0.00003 0.00068 0.00045
F13 0.00031 0.00011 0.00126
F14 -0.00018 -0.00135 -0.00108
F15 0.00000 -0.00020 0.00020
F16 0.00156 0.00274 0.00343
F17 -0.00025 -0.00067 0.00009
F18 -0.00122 -0.00062 0.00080
F19 0.00222 0.00241 -0.00063
F20 -0.00178 -0.00055 -0.00422
F21 0.05540 0.04451 -0.06953
F22 -0.00040 0.00064 -0.00043
F23 0.00175 -0.00115 -0.00240
F24 0.00028 0.00267 0.00017
F25 0.00317 0.00034 -0.00255
F26 0.00306 -0.00263 0.00457
F27 -0.00052 -0.00154 -0.00992
F28 -0.00173 -0.00167 -0.00204
F29 -0.00019 -0.00162 0.00001
F30 0.00118 -0.01618 0.00796
F31 -0.00602 -0.00288 0.00235
F32 -0.00143 -0.00103 -0.00061
V1 -0.00035 0.01380 0.00346
V2 0.00092 -0.00006 -0.00255
V3 0.00154 -0.00069 -0.00351
Dy1 -0.00035 -0.00017 -0.00193
Dy2 0.00251 0.01290 0.00470
Dy3 0.00041 -0.00142 0.00101
Pb1 0.00078 0.00205 -0.00021
Pb2 -0.05534 -0.03240 0.07496

F21 moved by 0.00248 0.00321 0.01444
F1 -0.00314 0.00261 -0.00626
F2 0.00000 -0.00157 0.00360
F3 0.00067 0.00009 0.00038
F4 0.00105 0.00112 0.00210
F5 -0.00061 0.00063 0.00159
F6 0.00109 -0.00234 -0.00621
F7 0.00178 -0.00089 0.00492
F8 0.00013 -0.00039 0.00106
F9 -0.00032 -0.00162 0.00122
F10 -0.00003 0.00009 0.00108
F11 -0.00139 0.00022 0.00182
F12 -0.00006 0.00072 0.00112
F13 0.00101 0.00040 0.00466
F14 -0.00024 -0.00003 -0.00032
F15 -0.00003 -0.00022 0.00091
F16 0.00179 0.00464 0.00339
F17 -0.00039 0.00047 -0.00028
F18 -0.00138 -0.00071 0.00137
F19 0.00650 -0.00020 -0.00332
F20 -0.00159 -0.00047 -0.00208
F21 0.09959 0.03245 -0.15402
F22 -0.00074 0.00112 0.00131
F23 0.00511 0.00265 -0.00639
F24 0.00005 0.00325 0.00101
F25 -0.00541 0.00504 -0.00110
F26 0.00201 -0.00061 0.00380
F27 0.00494 0.01007 0.01321
F28 -0.00304 -0.00229 0.00019
F29 -0.00011 -0.00221 0.00045
F30 0.00041 -0.00842 -0.00145
F31 -0.00281 0.00032 0.00168
F32 -0.00046 -0.00012 0.00088
V1 -0.00209 -0.00560 0.00916
V2 0.00082 -0.00023 -0.00876
V3 0.00295 0.00154 -0.01075
Dy1 -0.00082 0.00015 -0.00780
Dy2 -0.00142 -0.00599 0.00841
Dy3 -0.00263 0.00216 -0.00554
Pb1 0.00165 -0.00048 -0.00446
Pb2 -0.10280 -0.03528 0.14942

F21 moved by -0.00248 -0.00321 -0.01444
F1 0.00239 -0.00213 0.00395
F2 0.00028 0.00081 -0.00205
F3 -0.00200 0.00106 -0.00589
F4 -0.00067 -0.00016 -0.00208
F5 0.00069 -0.00037 -0.00199
F6 -0.00217 -0.00349 0.00352
F7 -0.00145 0.00057 -0.00175
F8 0.00034 -0.00079 -0.00022
F9 -0.00024 -0.00046 -0.00016
F10 -0.00060 0.00108 -0.00333
F11 0.00322 0.00206 -0.00372
F12 0.00010 0.00073 -0.00034
F13 -0.00047 -0.00026 -0.00259
F14 0.00068 -0.00106 -0.00297
F15 0.00004 -0.00012 -0.00063
F16 0.00144 0.00699 0.00601
F17 -0.00066 -0.00023 -0.00033
F18 -0.00112 -0.00059 0.00018
F19 -0.00505 0.00134 0.00246
F20 -0.00197 -0.00064 -0.00630
F21 -0.09513 -0.02996 0.15243
F22 -0.00028 0.00037 -0.00170
F23 -0.00116 -0.00128 0.00202
F24 0.00085 0.00108 -0.00111
F25 0.00629 -0.00544 0.00328
F26 0.00393 -0.00315 0.00663
F27 -0.00319 -0.00801 -0.01296
F28 0.00020 -0.00075 -0.00515
F29 -0.00035 -0.00044 -0.00066
F30 -0.00041 0.00887 0.00002
F31 -0.00746 -0.00307 0.00367
F32 -0.00185 -0.00133 -0.00158
V1 0.00341 0.00381 -0.01009
V2 0.00104 0.00025 0.00414
V3 -0.00088 -0.00274 0.00903
Dy1 0.00032 -0.00083 0.00581
Dy2 0.00221 0.00452 -0.00365
Dy3 0.00343 -0.00124 0.00674
Pb1 -0.00021 0.00227 0.00523
Pb2 0.09649 0.03281 -0.14387

F22 moved by 0.01500 0.00002 0.00000
F1 -0.00010 0.00017 -0.00072
F2 -0.00161 -0.00659 0.00521
F3 -0.00077 0.00060 -0.00301
F4 -0.00488 -0.00250 -0.00420
F5 0.00669 -0.00452 -0.00529
F6 -0.00062 -0.00367 -0.00198
F7 -0.00010 -0.00006 0.00068
F8 0.00024 0.00028 0.00070
F9 0.00353 -0.01012 0.00290
F10 -0.00349 0.00152 -0.00181
F11 0.00101 0.00122 -0.00104
F12 0.00070 -0.00030 0.00093
F13 0.01024 -0.00143 0.00843
F14 -0.00379 0.00361 -0.00181
F15 0.00000 -0.00056 0.00032
F16 0.00161 0.00570 0.00466
F17 0.00068 -0.00119 0.00169
F18 0.00083 0.00087 -0.00226
F19 0.00417 0.00037 -0.00639
F20 -0.00146 -0.00055 -0.00364
F21 -0.00059 0.00006 0.00134
F22 -0.08474 0.08696 -0.00073
F23 0.00178 0.00054 -0.00182
F24 0.00040 0.00233 -0.00006
F25 -0.00008 0.00118 0.00138
F26 0.00298 -0.00194 0.00521
F27 0.00054 0.00255 -0.00402
F28 -0.00126 -0.00147 -0.00287
F29 -0.00023 -0.00147 -0.00020
F30 0.00040 -0.00121 -0.00060
F31 -0.00515 -0.00144 0.00267
F32 0.02393 0.00559 0.00817
V1 0.00081 -0.00005 -0.00047
V2 -0.00282 -0.00170 -0.00720
V3 0.00115 -0.00081 0.00025
Dy1 0.00028 0.00502 0.00048
Dy2 -0.00233 -0.00190 -0.00117
Dy3 0.01951 -0.02426 -0.01122
Pb1 0.03336 -0.05062 0.01470
Pb2 -0.00078 -0.00014 0.00277

F22 moved by -0.01500 -0.00002 0.00000
F1 -0.00066 0.00035 -0.00159
F2 0.00182 0.00583 -0.00362
F3 -0.00057 0.00055 -0.00251
F4 0.00526 0.00331 0.00415
F5 -0.00670 0.00486 0.00500
F6 -0.00044 -0.00220 -0.00074
F7 0.00044 -0.00026 0.00249
F8 0.00023 -0.00145 0.00015
F9 -0.00400 0.00784 -0.00179
F10 0.00282 -0.00026 -0.00051
F11 0.00079 0.00106 -0.00079
F12 -0.00065 0.00172 -0.00015
F13 -0.00953 0.00142 -0.00608
F14 0.00415 -0.00473 -0.00141
F15 0.00001 0.00021 -0.00004
F16 0.00163 0.00592 0.00473
F17 -0.00172 0.00146 -0.00231
F18 -0.00328 -0.00216 0.00381
F19 -0.00278 0.00078 0.00549
F20 -0.00210 -0.00056 -0.00473
F21 -0.00039 0.00023 0.00175
F22 0.08313 -0.08576 0.00193
F23 0.00218 0.00082 -0.00256
F24 0.00050 0.00200 -0.00003
F25 0.00101 -0.00164 0.00092
F26 0.00295 -0.00181 0.00520
F27 0.00102 -0.00081 0.00387
F28 -0.00158 -0.00158 -0.00209
F29 -0.00024 -0.00119 -0.00001
F30 -0.00044 0.00174 -0.00075
F31 -0.00509 -0.00129 0.00267
F32 -0.02655 -0.00697 -0.00931
V1 0.00051 -0.00173 -0.00033
V2 0.00462 0.00171 0.00244
V3 0.00094 -0.00038 -0.00197
Dy1 -0.00072 -0.00568 -0.00246
Dy2 0.00320 0.00039 0.00578
Dy3 -0.01753 0.02341 0.01151
Pb1 -0.03221 0.05477 -0.01452
Pb2 0.00003 0.00016 -0.00159

F22 moved by 0.00287 0.01472 0.00002
F1 -0.00097 0.00057 -0.00216
F2 -0.00034 0.01466 -0.00676
F3 -0.00052 0.00052 -0.00237
F4 0.00635 0.01840 0.01606
F5 -0.00411 0.00412 0.00422
F6 -0.00038 -0.00177 -0.00046
F7 0.00064 -0.00048 0.00353
F8 0.00130 -0.00321 0.00025
F9 -0.00416 0.01065 -0.00188
F10 0.00375 0.00853 0.01004
F11 0.00070 0.00096 -0.00069
F12 -0.00102 0.00313 0.00006
F13 -0.00282 -0.00010 -0.00780
F14 0.01173 0.00954 -0.01746
F15 0.00081 0.00153 -0.00065
F16 0.00162 0.00592 0.00466
F17 -0.00319 0.00069 -0.00295
F18 -0.00061 -0.00150 -0.00102
F19 -0.00211 0.00153 0.00656
F20 -0.00183 -0.00053 -0.00581
F21 -0.00031 0.00019 0.00184
F22 0.07014 -0.18068 0.01547
F23 0.00252 0.00106 -0.00305
F24 0.00056 0.00168 -0.00009
F25 0.00173 -0.00286 0.00112
F26 0.00286 -0.00169 0.00506
F27 -0.00078 -0.00419 0.00289
F28 -0.00167 -0.00154 -0.00168
F29 -0.00027 -0.00100 0.00005
F30 -0.00105 0.00459 -0.00127
F31 -0.00499 -0.00120 0.00259
F32 -0.00442 -0.01233 -0.00053
V1 0.00044 -0.00244 0.00034
V2 0.00039 0.00109 0.00783
V3 0.00092 -0.00002 -0.00295
Dy1 -0.00476 -0.01188 -0.00527
Dy2 0.00022 0.00483 0.01205
Dy3 -0.01254 0.01700 0.00601
Pb1 -0.05359 0.11658 -0.02899
Pb2 -0.00021 -0.00028 -0.00683

F22 moved by -0.00287 -0.01472 -0.00002
F1 0.00021 -0.00005 -0.00015
F2 0.00068 -0.01574 0.00844
F3 -0.00081 0.00062 -0.00315
F4 -0.00587 -0.01702 -0.01558
F5 0.00408 -0.00387 -0.00453
F6 -0.00068 -0.00410 -0.00227
F7 -0.00029 0.00015 -0.00035
F8 -0.00083 0.00203 0.00058
F9 0.00358 -0.01286 0.00294
F10 -0.00449 -0.00751 -0.01269
F11 0.00110 0.00131 -0.00115
F12 0.00102 -0.00164 0.00072
F13 0.00334 0.00032 0.00988
F14 -0.01095 -0.01038 0.01378
F15 -0.00077 -0.00183 0.00092
F16 0.00161 0.00569 0.00473
F17 0.00211 -0.00045 0.00233
F18 -0.00183 0.00024 0.00250
F19 0.00345 -0.00037 -0.00745
F20 -0.00173 -0.00058 -0.00260
F21 -0.00067 0.00010 0.00125
F22 -0.06790 0.17579 -0.01296
F23 0.00145 0.00031 -0.00133
F24 0.00034 0.00264 -0.00001
F25 -0.00080 0.00240 0.00119
F26 0.00307 -0.00206 0.00534
F27 0.00240 0.00597 -0.00296
F28 -0.00118 -0.00151 -0.00327
F29 -0.00019 -0.00166 -0.00026
F30 0.00101 -0.00408 -0.00011
F31 -0.00525 -0.00153 0.00275
F32 0.00219 0.01081 -0.00005
V1 0.00087 0.00067 -0.00111
V2 0.00143 -0.00118 -0.01236
V3 0.00117 -0.00115 0.00122
Dy1 0.00421 0.01120 0.00318
Dy2 0.00059 -0.00617 -0.00743
Dy3 0.01477 -0.01730 -0.00545
Pb1 0.05011 -0.10736 0.02740
Pb2 -0.00050 0.00021 0.00807

F22 moved by 0.00248 0.00321 0.01444
F1 0.00071 -0.00068 0.00090
F2 0.00161 0.00074 -0.00429
F3 0.00017 0.00043 -0.00069
F4 0.00135 0.01451 0.00511
F5 -0.00048 0.00144 -0.00195
F6 -0.00010 -0.00149 0.00041
F7 0.00103 -0.00048 0.00365
F8 0.00063 -0.00095 0.00077
F9 -0.00282 0.00572 -0.00266
F10 0.00095 0.00703 0.00327
F11 0.00034 0.00092 -0.00019
F12 0.00051 -0.00016 0.00050
F13 0.00175 -0.00295 -0.00246
F14 0.00017 -0.00447 -0.00428
F15 -0.00094 -0.00129 0.00039
F16 0.00171 0.00684 0.00588
F17 -0.00042 -0.00051 -0.00058
F18 -0.00731 -0.00316 0.00838
F19 0.00065 0.00109 0.00024
F20 -0.00174 -0.00085 -0.00197
F21 -0.00056 0.00039 0.00304
F22 0.00241 -0.01255 -0.06102
F23 0.00098 0.00026 -0.00058
F24 0.00023 0.00280 0.00085
F25 0.00060 -0.00046 0.00200
F26 0.00371 -0.00260 0.00651
F27 -0.00182 0.00193 0.01303
F28 -0.00213 -0.00182 -0.00097
F29 -0.00031 -0.00099 0.00063
F30 -0.00001 0.00074 0.00001
F31 -0.00579 -0.00158 0.00347
F32 0.00608 -0.00384 0.00042
V1 0.00063 -0.00099 -0.00694
V2 0.00470 0.00537 -0.00633
V3 0.00111 -0.00092 -0.00720
Dy1 -0.00290 -0.00251 -0.00195
Dy2 0.00168 0.00303 -0.00081
Dy3 -0.01756 0.01666 0.02752
Pb1 0.01393 -0.02153 0.02312
Pb2 -0.00269 -0.00303 -0.00525

F22 moved by -0.00248 -0.00321 -0.01444
F1 -0.00147 0.00120 -0.00321
F2 -0.00135 -0.00148 0.00581
F3 -0.00150 0.00071 -0.00482
F4 -0.00097 -0.01320 -0.00500
F5 0.00057 -0.00119 0.00153
F6 -0.00096 -0.00437 -0.00312
F7 -0.00069 0.00016 -0.00049
F8 -0.00014 -0.00023 0.00007
F9 0.00225 -0.00780 0.00371
F10 -0.00164 -0.00603 -0.00575
F11 0.00146 0.00136 -0.00165
F12 -0.00047 0.00160 0.00028
F13 -0.00117 0.00308 0.00447
F14 0.00025 0.00335 0.00109
F15 0.00094 0.00093 -0.00012
F16 0.00152 0.00478 0.00351
F17 -0.00061 0.00076 0.00001
F18 0.00463 0.00181 -0.00656
F19 0.00066 0.00007 -0.00099
F20 -0.00182 -0.00027 -0.00640
F21 -0.00042 -0.00011 0.00003
F22 -0.00426 0.01521 0.05996
F23 0.00298 0.00111 -0.00379
F24 0.00067 0.00154 -0.00095
F25 0.00032 0.00000 0.00031
F26 0.00222 -0.00115 0.00389
F27 0.00358 -0.00024 -0.01374
F28 -0.00071 -0.00123 -0.00399
F29 -0.00015 -0.00167 -0.00084
F30 -0.00003 -0.00022 -0.00137
F31 -0.00446 -0.00114 0.00187
F32 -0.00862 0.00242 -0.00113
V1 0.00069 -0.00080 0.00614
V2 -0.00278 -0.00528 0.00174
V3 0.00098 -0.00027 0.00548
Dy1 0.00238 0.00184 0.00000
Dy2 -0.00089 -0.00455 0.00538
Dy3 0.01896 -0.01621 -0.02616
Pb1 -0.01197 0.02250 -0.02167
Pb2 0.00204 0.00309 0.00645

F23 moved by 0.01500 0.00002 0.00000
F1 0.06366 -0.01443 0.02063
F2 0.00040 0.00039 -0.00154
F3 -0.00090 0.00080 -0.00261
F4 -0.00078 -0.00022 -0.00241
F5 0.00072 -0.00039 -0.00224
F6 0.01291 0.02461 0.01198
F7 -0.00100 0.00028 -0.00069
F8 0.00018 -0.00040 -0.00030
F9 -0.00004 -0.00171 -0.00035
F10 -0.00069 0.00028 -0.00288
F11 0.00156 0.00157 -0.00143
F12 0.00024 0.00039 -0.00044
F13 -0.00049 -0.00020 -0.00283
F14 0.00342 -0.00265 -0.00724
F15 0.00005 -0.00031 -0.00080
F16 0.00779 -0.00286 -0.00938
F17 -0.00271 -0.00030 -0.00174
F18 -0.00093 -0.00043 0.00006
F19 0.00085 0.00141 0.00035
F20 -0.00206 -0.00064 -0.00744
F21 -0.00073 0.00042 0.00479
F22 -0.00072 0.00133 -0.00134
F23 -0.18992 -0.03723 0.10041
F24 0.00030 0.00301 -0.00077
F25 -0.00589 0.00754 0.00109
F26 -0.00096 0.00412 -0.00112
F27 0.00403 0.00528 0.00019
F28 -0.00054 -0.00127 -0.00454
F29 0.00032 -0.00217 -0.00068
F30 0.01058 -0.01418 -0.00709
F31 0.02759 0.00580 0.00372
F32 -0.00193 0.00033 -0.00257
V1 0.08661 0.02880 -0.09839
V2 0.00103 -0.00007 0.00592
V3 0.00053 -0.00172 0.00211
Dy1 0.00021 0.00009 0.00564
Dy2 -0.00808 -0.00100 0.00195
Dy3 0.00106 -0.00033 0.00513
Pb1 -0.00034 0.00093 0.00725
Pb2 -0.00534 -0.00481 -0.01040

F23 moved by -0.01500 -0.00002 0.00000
F1 -0.06335 0.01451 -0.02250
F2 -0.00013 -0.00115 0.00306
F3 -0.00043 0.00035 -0.00289
F4 0.00115 0.00117 0.00241
F5 -0.00063 0.00065 0.00182
F6 -0.01396 -0.03005 -0.01451
F7 0.00133 -0.00060 0.00384
F8 0.00029 -0.00078 0.00113
F9 -0.00051 -0.00039 0.00141
F10 0.00002 0.00092 0.00051
F11 0.00024 0.00071 -0.00041
F12 -0.00022 0.00106 0.00121
F13 0.00103 0.00034 0.00487
F14 -0.00304 0.00157 0.00400
F15 -0.00003 -0.00003 0.00106
F16 -0.00464 0.01423 0.01850
F17 0.00166 0.00057 0.00102
F18 -0.00156 -0.00087 0.00148
F19 0.00048 -0.00025 -0.00116
F20 -0.00150 -0.00047 -0.00096
F21 -0.00026 -0.00013 -0.00169
F22 -0.00031 0.00015 0.00094
F23 0.18460 0.03515 -0.09809
F24 0.00060 0.00133 0.00066
F25 0.00680 -0.00776 0.00109
F26 0.00655 -0.00789 0.01168
F27 -0.00243 -0.00358 -0.00043
F28 -0.00229 -0.00177 -0.00044
F29 -0.00077 -0.00050 0.00046
F30 -0.01064 0.01492 0.00590
F31 -0.03728 -0.00842 0.00167
F32 -0.00035 -0.00179 0.00189
V1 -0.07664 -0.02699 0.08961
V2 0.00084 0.00008 -0.01047
V3 0.00153 0.00054 -0.00383
Dy1 -0.00072 -0.00077 -0.00757
Dy2 0.00829 -0.00082 0.00342
Dy3 -0.00021 0.00124 -0.00390
Pb1 0.00179 0.00085 -0.00640
Pb2 0.00472 0.00476 0.01159

F23 moved by 0.00287 0.01472 0.00002
F1 0.00919 -0.01043 0.00718
F2 0.00031 0.00000 -0.00048
F3 -0.00070 0.00090 -0.00249
F4 -0.00039 0.00004 -0.00148
F5 0.00044 -0.00020 -0.00144
F6 0.02458 0.02826 0.00985
F7 -0.00049 0.00016 0.00030
F8 0.00018 -0.00044 -0.00002
F9 -0.00010 -0.00168 0.00004
F10 -0.00050 0.00124 -0.00134
F11 0.00150 0.00165 -0.00132
F12 0.00019 0.00046 -0.00011
F13 -0.00018 -0.00007 -0.00126
F14 0.00277 -0.00248 -0.00619
F15 -0.00002 -0.00032 -0.00041
F16 -0.00589 -0.00219 0.01038
F17 -0.00194 -0.00102 -0.00167
F18 -0.00104 -0.00050 0.00033
F19 0.00117 0.00238 0.00007
F20 -0.00198 -0.00063 -0.00631
F21 -0.00058 0.00203 0.00375
F22 -0.00069 0.00125 -0.00091
F23 -0.07010 -0.08656 0.05836
F24 0.00020 0.00321 -0.00043
F25 -0.00681 0.02438 -0.00786
F26 0.01054 0.00483 -0.01256
F27 0.00240 0.00419 -0.00032
F28 -0.00086 -0.00127 -0.00360
F29 -0.00008 -0.00133 -0.00022
F30 -0.00249 -0.00146 0.00549
F31 0.00749 0.00802 0.00231
F32 -0.00166 0.00003 -0.00201
V1 0.03490 0.03621 -0.05011
V2 0.00105 0.00005 0.00285
V3 0.00053 -0.00306 0.00033
Dy1 0.00003 0.00002 0.00279
Dy2 -0.00032 0.00757 -0.00042
Dy3 0.00056 -0.00072 0.00291
Pb1 -0.00006 0.00114 0.00479
Pb2 -0.00115 -0.01357 -0.00880

F23 moved by -0.00287 -0.01472 -0.00002
F1 -0.01041 0.01108 -0.00960
F2 -0.00004 -0.00076 0.00203
F3 -0.00064 0.00025 -0.00305
F4 0.00078 0.00092 0.00151
F5 -0.00036 0.00046 0.00105
F6 -0.02481 -0.03326 -0.01237
F7 0.00084 -0.00048 0.00287
F8 0.00029 -0.00075 0.00086
F9 -0.00046 -0.00041 0.00103
F10 -0.00013 -0.00004 -0.00101
F11 0.00030 0.00063 -0.00051
F12 -0.00016 0.00100 0.00089
F13 0.00073 0.00022 0.00335
F14 -0.00237 0.00140 0.00297
F15 0.00003 -0.00002 0.00068
F16 0.00905 0.01387 -0.00092
F17 0.00089 0.00127 0.00102
F18 -0.00146 -0.00080 0.00122
F19 0.00009 -0.00125 -0.00081
F20 -0.00158 -0.00049 -0.00206
F21 -0.00035 -0.00174 -0.00070
F22 -0.00034 0.00023 0.00052
F23 0.07195 0.08815 -0.06191
F24 0.00070 0.00113 0.00034
F25 0.00794 -0.02564 0.01059
F26 -0.00452 -0.00850 0.02247
F27 -0.00074 -0.00244 0.00009
F28 -0.00198 -0.00177 -0.00135
F29 -0.00039 -0.00131 0.00002
F30 0.00239 0.00194 -0.00680
F31 -0.01782 -0.01054 0.00308
F32 -0.00065 -0.00147 0.00133
V1 -0.03173 -0.03873 0.04795
V2 0.00082 -0.00002 -0.00750
V3 0.00157 0.00185 -0.00205
Dy1 -0.00054 -0.00071 -0.00480
Dy2 0.00099 -0.00914 0.00543
Dy3 0.00029 0.00162 -0.00176
Pb1 0.00150 0.00066 -0.00404
Pb2 0.00036 0.01369 0.00994

F23 moved by 0.00248 0.00321 0.01444
F1 0.00373 0.00244 -0.01783
F2 -0.00027 -0.00141 0.00375
F3 -0.00028 0.00059 -0.00225
F4 0.00143 0.00133 0.00303
F5 -0.00099 0.00082 0.00268
F6 0.00648 -0.00082 -0.01385
F7 0.00185 -0.00065 0.00486
F8 0.00030 -0.00080 0.00134
F9 -0.00054 0.00027 0.00189
F10 0.00012 0.00080 0.00034
F11 0.00049 0.00091 -0.00038
F12 -0.00025 0.00108 0.00145
F13 0.00126 0.00043 0.00596
F14 -0.00147 0.00112 0.00298
F15 -0.00004 -0.00004 0.00131
F16 -0.01617 0.01107 0.01882
F17 0.00310 -0.00021 0.00948
F18 -0.00162 -0.00091 0.00168
F19 0.00038 0.00030 -0.00058
F20 -0.00143 -0.00047 -0.00023
F21 0.00072 0.00056 -0.00201
F22 -0.00021 0.00000 0.00126
F23 0.05837 0.01757 -0.12031
F24 0.00044 0.00192 0.00108
F25 0.00330 -0.01005 -0.00011
F26 -0.00729 -0.01671 0.01922
F27 -0.00274 -0.00482 -0.00023
F28 -0.00279 -0.00189 0.00033
F29 -0.00084 0.00067 0.00124
F30 -0.01072 0.01276 0.00386
F31 -0.01890 -0.00725 0.00973
F32 -0.00102 -0.00224 0.00168
V1 -0.01347 -0.00238 0.06795
V2 0.00074 0.00015 -0.01263
V3 0.00139 -0.00197 -0.00686
Dy1 -0.00084 -0.00083 -0.00975
Dy2 -0.00453 -0.00482 0.02785
Dy3 -0.00007 0.00108 -0.00522
Pb1 0.00090 0.00144 -0.00986
Pb2 0.00150 0.00101 0.00833

F23 moved by -0.00248 -0.00321 -0.01444
F1 -0.00477 -0.00186 0.01525
F2 0.00054 0.00064 -0.00218
F3 -0.00104 0.00056 -0.00325
F4 -0.00104 -0.00037 -0.00299
F5 0.00106 -0.00056 -0.00304
F6 -0.00764 -0.00519 0.01091
F7 -0.00149 0.00033 -0.00166
F8 0.00018 -0.00039 -0.00049
F9 -0.00002 -0.00231 -0.00081
F10 -0.00078 0.00039 -0.00271
F11 0.00130 0.00136 -0.00144
F12 0.00028 0.00037 -0.00067
F13 -0.00071 -0.00029 -0.00386
F14 0.00192 -0.00220 -0.00623
F15 0.00005 -0.00030 -0.00102
F16 0.02000 0.00034 -0.00984
F17 -0.00403 0.00043 -0.00971
F18 -0.00088 -0.00040 -0.00012
F19 0.00094 0.00085 -0.00024
F20 -0.00213 -0.00064 -0.00812
F21 -0.00169 -0.00028 0.00505
F22 -0.00080 0.00146 -0.00164
F23 -0.05508 -0.01655 0.11513
F24 0.00046 0.00242 -0.00116
F25 -0.00235 0.00954 0.00231
F26 0.01344 0.01346 -0.00913
F27 0.00428 0.00640 -0.00001
F28 -0.00007 -0.00116 -0.00526
F29 0.00038 -0.00332 -0.00143
F30 0.01038 -0.01195 -0.00514
F31 0.00852 0.00448 -0.00468
F32 -0.00130 0.00075 -0.00236
V1 0.01613 0.00119 -0.06821
V2 0.00112 -0.00013 0.00793
V3 0.00070 0.00078 0.00506
Dy1 0.00033 0.00014 0.00768
Dy2 0.00452 0.00276 -0.02189
Dy3 0.00092 -0.00016 0.00640
Pb1 0.00052 0.00037 0.01049
Pb2 -0.00212 -0.00091 -0.00693

F24 moved by 0.01500 0.00002 0.00000
F1 -0.00036 0.00008 -0.00118
F2 0.00011 -0.00060 0.00065
F3 -0.00905 0.00682 0.00018
F4 0.00017 0.00084 -0.00001
F5 0.00015 0.00029 -0.00011
F6 -0.00049 -0.00287 -0.00137
F7 0.01031 -0.01425 0.01407
F8 0.00696 -0.00418 -0.00526
F9 -0.00027 -0.00113 0.00041
F10 -0.00048 0.00058 -0.00153
F11 0.01923 -0.01250 -0.01412
F12 0.00037 -0.00051 -0.00019
F13 0.00008 -0.00041 -0.00024
F14 0.00033 -0.00056 -0.00189
F15 -0.00023 -0.00188 0.00033
F16 0.00166 0.00442 0.00392
F17 -0.00062 0.00011 -0.00056
F18 -0.00059 0.00101 0.00435
F19 0.00077 0.00057 -0.00070
F20 0.00254 0.00310 -0.00192
F21 -0.00032 0.00029 0.00107
F22 -0.00056 0.00086 -0.00045
F23 0.00183 0.00046 -0.00213
F24 -0.09417 0.09376 0.04821
F25 0.00052 -0.00035 0.00090
F26 0.00313 -0.00198 0.00522
F27 0.00074 0.00080 -0.00040
F28 0.00085 0.02462 -0.00598
F29 0.00999 -0.01710 0.00148
F30 -0.00006 0.00041 -0.00082
F31 -0.00517 -0.00162 0.00277
F32 -0.00119 -0.00068 -0.00061
V1 0.00003 0.00248 -0.00156
V2 -0.00088 0.00660 -0.00162
V3 0.05840 -0.08791 -0.04732
Dy1 -0.00518 0.00002 -0.00130
Dy2 0.00045 -0.00059 0.00310
Dy3 0.00067 0.00067 0.00186
Pb1 0.00081 0.00065 0.00104
Pb2 -0.00048 -0.00024 0.00167

F24 moved by -0.01500 -0.00002 0.00000
F1 -0.00041 0.00044 -0.00114
F2 0.00016 -0.00017 0.00090
F3 0.00766 -0.00582 -0.00584
F4 0.00022 0.00012 0.00003
F5 -0.00007 -0.00003 -0.00028
F6 -0.00058 -0.00299 -0.00135
F7 -0.00999 0.01419 -0.01105
F8 -0.00627 0.00289 0.00586
F9 -0.00028 -0.00095 0.00066
F10 -0.00018 0.00062 -0.00085
F11 -0.01803 0.01535 0.01285
F12 -0.00032 0.00193 0.00096
F13 0.00046 0.00054 0.00228
F14 0.00010 -0.00054 -0.00139
F15 0.00022 0.00151 -0.00006
F16 0.00157 0.00719 0.00546
F17 -0.00043 0.00013 -0.00004
F18 -0.00186 -0.00231 -0.00282
F19 0.00055 0.00059 -0.00010
F20 -0.00629 -0.00444 -0.00648
F21 -0.00066 0.00000 0.00201
F22 -0.00046 0.00062 0.00005
F23 0.00213 0.00090 -0.00225
F24 0.09448 -0.09153 -0.04879
F25 0.00040 -0.00012 0.00140
F26 0.00280 -0.00174 0.00515
F27 0.00089 0.00091 0.00017
F28 -0.00386 -0.02746 0.00100
F29 -0.01070 0.01419 -0.00170
F30 0.00001 0.00012 -0.00054
F31 -0.00508 -0.00111 0.00258
F32 -0.00113 -0.00078 -0.00009
V1 0.00132 -0.00424 0.00078
V2 0.00263 -0.00651 -0.00303
V3 -0.05461 0.08848 0.04622
Dy1 0.00467 -0.00068 -0.00074
Dy2 0.00036 -0.00088 0.00156
Dy3 0.00019 0.00023 -0.00064
Pb1 0.00062 0.00115 -0.00028
Pb2 -0.00021 0.00026 -0.00046

F24 moved by 0.00287 0.01472 0.00002
F1 -0.00070 0.00103 -0.00172
F2 0.00035 0.00141 0.00009
F3 0.00208 0.00487 0.01629
F4 -0.00038 -0.00058 -0.00067
F5 0.00028 -0.00093 -0.00073
F6 -0.00071 -0.00359 -0.00159
F7 -0.01315 0.00594 -0.01313
F8 -0.00172 -0.00058 0.00171
F9 -0.00034 -0.00064 0.00078
F10 0.00006 0.00067 -0.00038
F11 -0.01000 -0.00798 0.00140
F12 -0.00332 0.00726 0.00026
F13 0.00166 0.00144 0.00538
F14 -0.00002 -0.00058 -0.00115
F15 0.00314 0.00565 0.00031
F16 0.00179 0.01005 0.00721
F17 -0.00033 0.00012 0.00026
F18 0.00566 0.00439 0.00666
F19 0.00035 0.00058 0.00035
F20 0.00467 0.00590 0.00032
F21 -0.00084 -0.00026 0.00272
F22 -0.00036 0.00026 0.00049
F23 0.00276 0.00152 -0.00276
F24 0.07825 -0.31264 -0.10675
F25 0.00036 0.00011 0.00197
F26 0.00145 0.00494 -0.00512
F27 0.00102 0.00102 0.00058
F28 0.02279 0.04103 -0.02033
F29 0.00171 0.02851 -0.00379
F30 0.00006 -0.00014 -0.00040
F31 -0.00547 -0.00091 0.00246
F32 -0.00110 -0.00091 0.00032
V1 0.00375 -0.01095 0.00402
V2 -0.00375 -0.01563 -0.01023
V3 -0.09138 0.23209 0.10875
Dy1 0.00098 -0.00350 0.01163
Dy2 0.00040 -0.00134 0.00068
Dy3 -0.00050 -0.00040 -0.00279
Pb1 0.00066 0.00186 -0.00087
Pb2 -0.00016 0.00098 -0.00223

F24 moved by -0.00287 -0.01472 -0.00002
F1 -0.00005 -0.00053 -0.00057
F2 -0.00008 -0.00219 0.00147
F3 -0.00331 -0.00389 -0.02150
F4 0.00078 0.00154 0.00073
F5 -0.00019 0.00120 0.00036
F6 -0.00035 -0.00224 -0.00110
F7 0.01342 -0.00639 0.01619
F8 0.00207 -0.00044 -0.00080
F9 -0.00021 -0.00144 0.00029
F10 -0.00071 0.00053 -0.00198
F11 0.01172 0.00991 -0.00331
F12 0.00335 -0.00581 0.00052
F13 -0.00113 -0.00129 -0.00333
F14 0.00045 -0.00052 -0.00211
F15 -0.00315 -0.00602 -0.00005
F16 0.00144 0.00158 0.00218
F17 -0.00072 0.00012 -0.00083
F18 -0.00814 -0.00560 -0.00515
F19 0.00096 0.00058 -0.00113
F20 -0.00852 -0.00717 -0.00887
F21 -0.00014 0.00054 0.00037
F22 -0.00066 0.00123 -0.00087
F23 0.00117 -0.00016 -0.00160
F24 -0.06880 0.30007 0.09887
F25 0.00057 -0.00059 0.00034
F26 0.00443 -0.00871 0.01568
F27 0.00061 0.00069 -0.00080
F28 -0.02473 -0.04256 0.01487
F29 -0.00200 -0.03058 0.00345
F30 -0.00010 0.00068 -0.00095
F31 -0.00475 -0.00179 0.00286
F32 -0.00121 -0.00054 -0.00101
V1 -0.00243 0.00910 -0.00484
V2 0.00556 0.01535 0.00566
V3 0.08437 -0.21769 -0.10217
Dy1 -0.00148 0.00297 -0.01368
Dy2 0.00040 -0.00012 0.00391
Dy3 0.00135 0.00131 0.00395
Pb1 0.00076 -0.00007 0.00156
Pb2 -0.00055 -0.00097 0.00340

F24 moved by 0.00248 0.00321 0.01444
F1 0.00023 -0.00003 0.00020
F2 0.00001 -0.00021 0.00196
F3 -0.00109 0.02449 0.02192
F4 0.00056 0.00038 0.00123
F5 -0.00025 -0.00009 0.00080
F6 -0.00031 -0.00237 -0.00021
F7 0.00707 -0.01372 -0.00150
F8 -0.00528 0.00179 0.00408
F9 -0.00028 -0.00101 0.00133
F10 0.00034 0.00070 0.00045
F11 -0.01192 0.00357 -0.00103
F12 -0.00175 0.00421 0.00036
F13 0.00165 0.00114 0.00521
F14 -0.00039 -0.00044 -0.00015
F15 0.00192 0.00256 0.00015
F16 0.00180 0.00780 0.00585
F17 0.00003 0.00018 0.00130
F18 0.00854 0.00862 0.01246
F19 0.00001 0.00069 0.00120
F20 0.00044 0.00237 -0.00516
F21 -0.00077 -0.00009 0.00287
F22 -0.00050 0.00062 0.00083
F23 0.00145 0.00060 -0.00103
F24 0.05317 -0.16520 -0.12289
F25 0.00038 -0.00007 0.00230
F26 0.00156 -0.00541 0.00937
F27 0.00106 0.00089 0.00118
F28 0.00293 -0.00030 -0.01686
F29 0.00051 0.02114 0.00607
F30 0.00010 0.00001 0.00013
F31 -0.00523 -0.00105 0.00261
F32 -0.00096 -0.00082 0.00096
V1 0.00078 -0.00360 -0.00257
V2 -0.00304 -0.01135 -0.00234
V3 -0.05235 0.12414 0.08392
Dy1 -0.00046 -0.00064 0.00128
Dy2 0.00014 -0.00091 -0.00238
Dy3 -0.00035 0.00000 -0.00497
Pb1 0.00074 0.00124 -0.00444
Pb2 -0.00049 0.00019 -0.00455

F24 moved by -0.00248 -0.00321 -0.01444
F1 -0.00101 0.00056 -0.00254
F2 0.00025 -0.00057 -0.00041
F3 -0.00015 -0.02231 -0.02625
F4 -0.00018 0.00058 -0.00122
F5 0.00033 0.00036 -0.00119
F6 -0.00076 -0.00350 -0.00252
F7 -0.00677 0.01350 0.00475
F8 0.00590 -0.00299 -0.00331
F9 -0.00028 -0.00107 -0.00027
F10 -0.00101 0.00049 -0.00284
F11 0.01361 -0.00139 -0.00091
F12 0.00182 -0.00282 0.00042
F13 -0.00114 -0.00101 -0.00321
F14 0.00083 -0.00066 -0.00314
F15 -0.00195 -0.00296 0.00013
F16 0.00144 0.00383 0.00353
F17 -0.00108 0.00006 -0.00190
F18 -0.01149 -0.01040 -0.01165
F19 0.00131 0.00046 -0.00200
F20 -0.00399 -0.00350 -0.00314
F21 -0.00021 0.00038 0.00021
F22 -0.00052 0.00087 -0.00123
F23 0.00252 0.00078 -0.00337
F24 -0.04918 0.16476 0.12325
F25 0.00055 -0.00041 0.00001
F26 0.00427 0.00157 0.00112
F27 0.00057 0.00082 -0.00141
F28 -0.00595 -0.00316 0.01200
F29 -0.00087 -0.02375 -0.00593
F30 -0.00015 0.00052 -0.00150
F31 -0.00501 -0.00166 0.00272
F32 -0.00136 -0.00063 -0.00166
V1 0.00056 0.00173 0.00189
V2 0.00497 0.01147 -0.00247
V3 0.05182 -0.12060 -0.08681
Dy1 -0.00006 -0.00002 -0.00340
Dy2 0.00067 -0.00057 0.00705
Dy3 0.00122 0.00091 0.00621
Pb1 0.00069 0.00055 0.00521
Pb2 -0.00021 -0.00015 0.00577

F25 moved by 0.01500 0.00002 0.00000
F1 0.00500 0.00093 0.00122
F2 0.00026 -0.00082 0.00147
F3 -0.00074 0.00077 -0.00285
F4 -0.00002 0.00022 -0.00068
F5 0.00005 -0.00009 -0.00064
F6 -0.00204 -0.00774 -0.00418
F7 0.00003 -0.00006 0.00120
F8 0.00021 -0.00052 0.00036
F9 0.00007 -0.00264 0.00054
F10 0.00188 -0.00020 0.00102
F11 0.00148 0.00139 -0.00136
F12 0.00001 0.00072 0.00036
F13 0.00042 0.00025 0.00126
F14 0.00406 -0.00119 -0.00858
F15 0.00003 -0.00015 0.00013
F16 0.00140 0.00596 0.00524
F17 -0.00346 0.00031 -0.00121
F18 -0.00119 -0.00060 0.00073
F19 -0.00608 0.00696 -0.00100
F20 -0.00178 -0.00055 -0.00427
F21 0.01506 -0.00568 -0.00603
F22 -0.00105 0.00212 -0.00026
F23 -0.00432 -0.00562 0.00323
F24 0.00051 0.00205 -0.00012
F25 -0.09221 0.09136 0.00891
F26 0.00323 -0.00267 0.00571
F27 0.01982 0.00799 0.00193
F28 -0.00126 -0.00142 -0.00274
F29 -0.00027 -0.00100 -0.00005
F30 0.00209 -0.01232 0.00194
F31 -0.00593 -0.00215 0.00270
F32 -0.00194 0.00075 -0.00279
V1 0.00488 0.00506 -0.00273
V2 0.00088 -0.00017 -0.00212
V3 0.00032 -0.00139 0.00017
Dy1 -0.00009 0.00021 -0.00039
Dy2 0.02411 -0.02772 -0.01114
Dy3 -0.00154 -0.00157 -0.00222
Pb1 -0.00026 0.00069 0.00295
Pb2 0.03840 -0.05138 0.01426

F25 moved by -0.01500 -0.00002 0.00000
F1 -0.00580 -0.00030 -0.00362
F2 0.00001 0.00007 0.00007
F3 -0.00059 0.00038 -0.00265
F4 0.00040 0.00074 0.00070
F5 0.00003 0.00035 0.00025
F6 0.00095 0.00191 0.00148
F7 0.00031 -0.00026 0.00197
F8 0.00027 -0.00067 0.00048
F9 -0.00063 0.00058 0.00052
F10 -0.00254 0.00137 -0.00335
F11 0.00033 0.00089 -0.00048
F12 0.00002 0.00074 0.00041
F13 0.00012 -0.00011 0.00080
F14 -0.00370 0.00010 0.00542
F15 -0.00002 -0.00019 0.00014
F16 0.00183 0.00565 0.00414
F17 0.00245 -0.00009 0.00060
F18 -0.00131 -0.00071 0.00082
F19 0.00750 -0.00572 0.00011
F20 -0.00178 -0.00056 -0.00412
F21 -0.01579 0.00576 0.00887
F22 0.00004 -0.00066 -0.00012
F23 0.00833 0.00687 -0.00756
F24 0.00039 0.00228 0.00003
F25 0.09263 -0.09067 -0.00831
F26 0.00269 -0.00107 0.00470
F27 -0.01815 -0.00631 -0.00184
F28 -0.00158 -0.00163 -0.00222
F29 -0.00019 -0.00166 -0.00016
F30 -0.00221 0.01308 -0.00333
F31 -0.00432 -0.00057 0.00264
F32 -0.00034 -0.00224 0.00203
V1 -0.00346 -0.00686 0.00193
V2 0.00099 0.00019 -0.00249
V3 0.00176 0.00020 -0.00191
Dy1 -0.00042 -0.00089 -0.00160
Dy2 -0.02426 0.02806 0.01671
Dy3 0.00233 0.00252 0.00344
Pb1 0.00176 0.00113 -0.00221
Pb2 -0.03801 0.04838 -0.01230

F25 moved by 0.00287 0.01472 0.00002
F1 -0.00234 0.00508 -0.00770
F2 0.00019 0.00068 -0.00074
F3 -0.00025 0.00029 -0.00145
F4 0.00041 0.00086 0.00081
F5 0.00001 0.00052 0.00054
F6 0.00137 0.01083 0.00679
F7 0.00033 -0.00029 0.00207
F8 0.00028 -0.00072 0.00044
F9 -0.00112 0.00323 -0.00019
F10 -0.00392 0.00077 -0.00427
F11 0.00046 0.00094 -0.00047
F12 0.00004 0.00070 0.00033
F13 -0.00023 -0.00031 -0.00007
F14 -0.00338 0.00085 0.00710
F15 -0.00003 -0.00021 0.00003
F16 0.00187 0.00640 0.00385
F17 0.00314 0.00604 0.00774
F18 -0.00134 -0.00073 0.00077
F19 0.01534 0.01670 -0.02311
F20 -0.00182 -0.00058 -0.00449
F21 -0.00892 0.00072 0.00699
F22 0.00077 -0.00190 -0.00004
F23 0.00823 0.02340 -0.01790
F24 0.00035 0.00253 0.00006
F25 0.07146 -0.16244 0.01963
F26 0.00248 0.00052 0.00360
F27 -0.00170 -0.01016 0.00006
F28 -0.00162 -0.00169 -0.00222
F29 -0.00008 -0.00208 -0.00025
F30 -0.00111 0.01408 -0.00239
F31 -0.00359 0.00079 0.00203
F32 -0.00213 -0.00487 0.00320
V1 -0.00688 -0.02021 0.00648
V2 0.00107 0.00037 -0.00154
V3 0.00122 0.00054 -0.00304
Dy1 -0.00045 -0.00130 -0.00135
Dy2 -0.02448 0.03021 0.01492
Dy3 -0.00004 0.00635 0.01085
Pb1 0.00130 0.00047 -0.00700
Pb2 -0.04487 0.07372 -0.02009

F25 moved by -0.00287 -0.01472 -0.00002
F1 0.00161 -0.00456 0.00534
F2 0.00008 -0.00144 0.00228
F3 -0.00107 0.00086 -0.00403
F4 -0.00002 0.00010 -0.00079
F5 0.00008 -0.00027 -0.00093
F6 -0.00244 -0.01681 -0.00957
F7 0.00002 -0.00004 0.00111
F8 0.00019 -0.00046 0.00040
F9 0.00056 -0.00529 0.00127
F10 0.00329 0.00044 0.00193
F11 0.00135 0.00133 -0.00136
F12 -0.00001 0.00075 0.00045
F13 0.00078 0.00046 0.00214
F14 0.00379 -0.00194 -0.01025
F15 0.00004 -0.00013 0.00024
F16 0.00136 0.00517 0.00552
F17 -0.00414 -0.00570 -0.00818
F18 -0.00116 -0.00057 0.00078
F19 -0.01447 -0.01602 0.02300
F20 -0.00174 -0.00054 -0.00391
F21 0.00807 -0.00028 -0.00406
F22 -0.00179 0.00337 -0.00036
F23 -0.00429 -0.02132 0.01305
F24 0.00055 0.00182 -0.00014
F25 -0.07242 0.16457 -0.02015
F26 0.00344 -0.00425 0.00677
F27 0.00329 0.01185 -0.00038
F28 -0.00122 -0.00136 -0.00273
F29 -0.00038 -0.00058 0.00004
F30 0.00101 -0.01343 0.00103
F31 -0.00663 -0.00349 0.00329
F32 -0.00019 0.00335 -0.00401
V1 0.00810 0.01849 -0.00716
V2 0.00080 -0.00034 -0.00307
V3 0.00085 -0.00173 0.00126
Dy1 -0.00006 0.00062 -0.00066
Dy2 0.02341 -0.02987 -0.00928
Dy3 0.00091 -0.00556 -0.00965
Pb1 0.00017 0.00144 0.00772
Pb2 0.04831 -0.07855 0.02306

F25 moved by 0.00248 0.00321 0.01444
F1 -0.00326 0.00105 -0.00639
F2 -0.00015 -0.00109 0.00254
F3 0.00104 0.00047 0.00177
F4 0.00099 0.00111 0.00182
F5 -0.00068 0.00101 0.00191
F6 -0.00087 0.00086 -0.00131
F7 0.00160 -0.00066 0.00441
F8 0.00019 -0.00053 0.00099
F9 -0.00028 -0.00046 0.00113
F10 -0.00009 0.00013 -0.00204
F11 0.00068 0.00107 -0.00027
F12 -0.00003 0.00071 0.00100
F13 0.00080 0.00010 0.00415
F14 0.00003 -0.00003 -0.00037
F15 -0.00008 -0.00025 0.00080
F16 0.00145 0.00525 0.00423
F17 0.00052 0.00430 0.00215
F18 -0.00139 -0.00074 0.00130
F19 -0.00007 -0.00653 -0.00272
F20 -0.00161 -0.00052 -0.00227
F21 -0.00497 0.00406 -0.00056
F22 -0.00007 0.00025 0.00065
F23 0.00257 -0.00429 -0.00405
F24 0.00020 0.00307 0.00096
F25 0.01352 -0.00730 -0.05024
F26 0.00291 -0.00170 0.00534
F27 0.00362 -0.00219 -0.00047
F28 -0.00269 -0.00207 -0.00028
F29 -0.00014 -0.00154 0.00062
F30 -0.00086 0.00755 -0.00339
F31 -0.00533 -0.00128 0.00262
F32 -0.00222 0.00088 0.01029
V1 0.00285 -0.00202 0.00094
V2 0.00082 0.00010 -0.00808
V3 -0.00020 -0.00040 -0.00979
Dy1 -0.00065 -0.00044 -0.00668
Dy2 -0.02414 0.02548 0.03188
Dy3 0.00156 0.00356 -0.00228
Pb1 -0.00121 -0.00185 -0.00571
Pb2 0.01567 -0.02507 0.02535

F25 moved by -0.00248 -0.00321 -0.01444
F1 0.00248 -0.00056 0.00408
F2 0.00042 0.00034 -0.00101
F3 -0.00239 0.00066 -0.00736
F4 -0.00061 -0.00015 -0.00181
F5 0.00076 -0.00075 -0.00230
F6 -0.00019 -0.00676 -0.00140
F7 -0.00126 0.00034 -0.00125
F8 0.00029 -0.00066 -0.00015
F9 -0.00028 -0.00160 -0.00007
F10 -0.00058 0.00107 -0.00034
F11 0.00112 0.00120 -0.00157
F12 0.00006 0.00074 -0.00023
F13 -0.00026 0.00004 -0.00209
F14 0.00043 -0.00107 -0.00295
F15 0.00009 -0.00009 -0.00053
F16 0.00179 0.00639 0.00516
F17 -0.00156 -0.00395 -0.00269
F18 -0.00112 -0.00056 0.00024
F19 0.00140 0.00769 0.00179
F20 -0.00196 -0.00059 -0.00612
F21 0.00401 -0.00378 0.00370
F22 -0.00094 0.00121 -0.00105
F23 0.00138 0.00561 -0.00024
F24 0.00071 0.00125 -0.00106
F25 -0.01145 0.00552 0.05299
F26 0.00302 -0.00205 0.00507
F27 -0.00185 0.00388 0.00024
F28 -0.00015 -0.00097 -0.00469
F29 -0.00032 -0.00111 -0.00083
F30 0.00081 -0.00699 0.00204
F31 -0.00492 -0.00145 0.00273
F32 -0.00016 -0.00229 -0.01062
V1 -0.00151 0.00024 -0.00179
V2 0.00104 -0.00007 0.00347
V3 0.00231 -0.00079 0.00811
Dy1 0.00015 -0.00025 0.00471
Dy2 0.02418 -0.02621 -0.02736
Dy3 -0.00070 -0.00260 0.00355
Pb1 0.00260 0.00361 0.00646
Pb2 -0.01684 0.02561 -0.02486

F26 moved by 0.01500 0.00002 0.00000
F1 0.01478 -0.00740 0.01456
F2 -0.00007 -0.00091 0.00238
F3 -0.00139 -0.00003 -0.00359
F4 0.00077 0.00084 0.00139
F5 -0.00044 0.00040 0.00111
F6 0.00071 0.00438 0.01243
F7 0.00074 -0.00059 0.00267
F8 0.00045 -0.00101 0.00092
F9 -0.00031 -0.00094 0.00125
F10 0.00014 0.00072 -0.00008
F11 0.00094 -0.00086 -0.00013
F12 -0.00033 0.00134 0.00098
F13 0.00104 0.00038 0.00419
F14 -0.00034 -0.00044 -0.00022
F15 0.00038 0.00037 0.00064
F16 -0.00118 -0.00811 0.00194
F17 0.00019 0.00036 0.00138
F18 -0.00153 -0.00085 0.00134
F19 0.00007 0.00094 0.00088
F20 0.00033 -0.00017 0.00159
F21 0.00034 -0.00013 0.00046
F22 -0.00050 0.00063 0.00060
F23 -0.00175 0.00914 -0.01423
F24 0.00061 0.00062 -0.00114
F25 0.00073 -0.00078 0.00117
F26 -0.19119 0.13500 -0.14667
F27 0.00073 0.00000 0.00091
F28 -0.00226 -0.00220 -0.00176
F29 0.00022 -0.00273 -0.00054
F30 0.00063 0.00153 0.00000
F31 0.03578 -0.00611 0.00749
F32 -0.00098 -0.00102 0.00084
V1 0.14732 -0.12727 0.13484
V2 -0.00012 -0.00048 -0.00952
V3 0.00166 0.00755 -0.00165
Dy1 -0.00046 -0.00071 -0.00446
Dy2 -0.00457 -0.00045 -0.00270
Dy3 0.00004 0.00047 -0.00368
Pb1 0.00086 0.00098 -0.00416
Pb2 -0.00205 -0.00238 -0.00144

F26 moved by -0.01500 -0.00002 0.00000
F1 -0.01530 0.00788 -0.01680
F2 0.00034 0.00015 -0.00083
F3 0.00008 0.00116 -0.00190
F4 -0.00038 0.00011 -0.00137
F5 0.00052 -0.00014 -0.00150
F6 -0.00194 -0.01018 -0.01512
F7 -0.00039 0.00027 0.00051
F8 0.00002 -0.00017 -0.00008
F9 -0.00025 -0.00114 -0.00019
F10 -0.00080 0.00048 -0.00229
F11 0.00087 0.00318 -0.00173
F12 0.00037 0.00011 -0.00020
F13 -0.00050 -0.00024 -0.00211
F14 0.00077 -0.00066 -0.00305
F15 -0.00038 -0.00072 -0.00036
F16 0.00420 0.01968 0.00733
F17 -0.00123 -0.00012 -0.00197
F18 -0.00096 -0.00044 0.00021
F19 0.00125 0.00021 -0.00168
F20 -0.00392 -0.00096 -0.01006
F21 -0.00133 0.00042 0.00263
F22 -0.00052 0.00085 -0.00099
F23 0.00577 -0.00771 0.00981
F24 0.00028 0.00368 0.00106
F25 0.00020 0.00030 0.00113
F26 0.19346 -0.13155 0.14920
F27 0.00090 0.00171 -0.00115
F28 -0.00058 -0.00085 -0.00319
F29 -0.00069 0.00006 0.00033
F30 -0.00069 -0.00099 -0.00136
F31 -0.04522 0.00301 -0.00172
F32 -0.00134 -0.00044 -0.00153
V1 -0.14300 0.11860 -0.12802
V2 0.00200 0.00052 0.00490
V3 0.00035 -0.00870 -0.00010
Dy1 -0.00005 0.00003 0.00247
Dy2 0.00535 -0.00101 0.00730
Dy3 0.00081 0.00044 0.00487
Pb1 0.00057 0.00082 0.00491
Pb2 0.00138 0.00241 0.00265

F26 moved by 0.00287 0.01472 0.00002
F1 -0.00687 0.00987 -0.01225
F2 0.00030 0.00004 -0.00043
F3 -0.00014 0.00501 -0.00384
F4 -0.00028 0.00015 -0.00116
F5 0.00043 -0.00013 -0.00129
F6 0.00628 -0.00638 0.01318
F7 -0.00066 0.00054 0.00022
F8 0.00024 -0.00056 0.00001
F9 -0.00022 -0.00132 -0.00001
F10 -0.00053 0.00064 -0.00183
F11 0.00080 0.00317 -0.00178
F12 0.00021 0.00042 -0.00002
F13 -0.00018 -0.00014 -0.00105
F14 0.00075 -0.00081 -0.00302
F15 -0.00020 -0.00046 -0.00023
F16 -0.01352 0.03159 0.00076
F17 -0.00129 -0.00023 -0.00227
F18 -0.00116 -0.00059 0.00040
F19 0.00073 0.00083 -0.00059
F20 -0.00154 -0.00084 -0.00514
F21 -0.00092 0.00097 0.00255
F22 -0.00057 0.00092 -0.00082
F23 0.00708 0.00779 -0.02188
F24 0.00037 0.00875 -0.00540
F25 -0.00027 0.00220 0.00091
F26 0.09500 -0.15290 0.11805
F27 0.00109 0.00227 -0.00103
F28 -0.00031 -0.00047 -0.00331
F29 -0.00109 0.00173 0.00061
F30 0.00089 -0.00213 -0.00084
F31 -0.00548 -0.01229 0.00772
F32 -0.00126 -0.00032 -0.00133
V1 -0.08335 0.11652 -0.09654
V2 0.00137 0.00069 0.00227
V3 0.00231 -0.01127 0.00056
Dy1 0.00003 -0.00032 0.00201
Dy2 0.00188 -0.00148 0.01014
Dy3 0.00071 0.00011 0.00339
Pb1 0.00063 0.00090 0.00430
Pb2 -0.00120 -0.00242 -0.00104

F26 moved by -0.00287 -0.01472 -0.00002
F1 0.00592 -0.00941 0.00973
F2 -0.00003 -0.00079 0.00196
F3 -0.00116 -0.00363 -0.00176
F4 0.00066 0.00079 0.00116
F5 -0.00034 0.00038 0.00088
F6 -0.00737 0.00038 -0.01587
F7 0.00098 -0.00085 0.00291
F8 0.00024 -0.00063 0.00082
F9 -0.00033 -0.00076 0.00107
F10 -0.00013 0.00056 -0.00055
F11 0.00098 -0.00085 -0.00009
F12 -0.00018 0.00104 0.00080
F13 0.00072 0.00028 0.00310
F14 -0.00030 -0.00029 -0.00028
F15 0.00021 0.00012 0.00050
F16 0.01740 -0.02096 0.00873
F17 0.00024 0.00046 0.00167
F18 -0.00135 -0.00072 0.00114
F19 0.00059 0.00032 -0.00021
F20 -0.00202 -0.00027 -0.00325
F21 -0.00008 -0.00069 0.00056
F22 -0.00045 0.00056 0.00042
F23 -0.00323 -0.00647 0.01790
F24 0.00056 -0.00434 0.00512
F25 0.00120 -0.00266 0.00140
F26 -0.09303 0.14970 -0.11105
F27 0.00054 -0.00055 0.00080
F28 -0.00251 -0.00255 -0.00168
F29 0.00061 -0.00431 -0.00081
F30 -0.00094 0.00264 -0.00053
F31 -0.00494 0.00963 -0.00249
F32 -0.00105 -0.00113 0.00062
V1 0.08836 -0.11808 0.09910
V2 0.00050 -0.00065 -0.00687
V3 -0.00019 0.00998 -0.00219
Dy1 -0.00052 -0.00037 -0.00395
Dy2 -0.00102 0.00000 -0.00544
Dy3 0.00015 0.00079 -0.00216
Pb1 0.00080 0.00091 -0.00350
Pb2 0.00054 0.00249 0.00225

F26 moved by 0.00248 0.00321 0.01444
F1 0.00540 -0.00217 0.01131
F2 -0.00021 -0.00132 0.00355
F3 -0.00157 0.00022 -0.00480
F4 0.00117 0.00109 0.00232
F5 -0.00077 0.00058 0.00198
F6 0.01591 0.00964 0.02924
F7 0.00121 -0.00078 0.00328
F8 0.00050 -0.00121 0.00124
F9 -0.00031 -0.00096 0.00177
F10 0.00060 0.00090 0.00087
F11 0.00113 -0.00013 -0.00071
F12 -0.00048 0.00159 0.00137
F13 0.00148 0.00055 0.00614
F14 -0.00063 -0.00038 0.00062
F15 0.00034 0.00051 0.00112
F16 -0.00520 0.00780 -0.00951
F17 0.00035 0.00016 0.00251
F18 -0.00171 -0.00100 0.00168
F19 -0.00065 0.00125 0.00213
F20 0.00180 -0.00008 0.00460
F21 0.00070 0.00068 -0.00009
F22 -0.00052 0.00063 0.00110
F23 -0.00359 -0.01288 0.01087
F24 0.00052 -0.00669 0.00500
F25 0.00083 -0.00143 0.00151
F26 -0.14603 0.12551 -0.18991
F27 0.00073 0.00009 0.00120
F28 -0.00252 -0.00237 -0.00126
F29 0.00021 -0.00269 -0.00055
F30 0.00112 0.00107 0.00073
F31 0.00736 -0.00043 -0.00655
F32 -0.00093 -0.00102 0.00143
V1 0.12808 -0.12074 0.15880
V2 -0.00019 -0.00036 -0.01370
V3 0.00044 0.00869 0.00076
Dy1 -0.00058 -0.00102 -0.00718
Dy2 -0.00095 0.00124 -0.00498
Dy3 -0.00018 0.00019 -0.00676
Pb1 0.00091 0.00111 -0.00695
Pb2 -0.00374 -0.00574 -0.00420

F26 moved by -0.00248 -0.00321 -0.01444
F1 -0.00627 0.00282 -0.01362
F2 0.00048 0.00057 -0.00201
F3 0.00028 0.00090 -0.00063
F4 -0.00079 -0.00014 -0.00232
F5 0.00086 -0.00032 -0.00239
F6 -0.01634 -0.01502 -0.03077
F7 -0.00087 0.00046 -0.00010
F8 -0.00004 0.00005 -0.00040
F9 -0.00024 -0.00112 -0.00071
F10 -0.00126 0.00030 -0.00326
F11 0.00065 0.00239 -0.00110
F12 0.00052 -0.00015 -0.00060
F13 -0.00095 -0.00041 -0.00411
F14 0.00107 -0.00072 -0.00392
F15 -0.00034 -0.00086 -0.00085
F16 0.00832 0.00393 0.01886
F17 -0.00141 0.00008 -0.00311
F18 -0.00078 -0.00029 -0.00014
F19 0.00195 -0.00009 -0.00292
F20 -0.00556 -0.00105 -0.01329
F21 -0.00165 -0.00039 0.00314
F22 -0.00050 0.00085 -0.00150
F23 0.00736 0.01393 -0.01506
F24 0.00042 0.01125 -0.00522
F25 0.00011 0.00095 0.00078
F26 0.14579 -0.12240 0.19644
F27 0.00090 0.00162 -0.00145
F28 -0.00033 -0.00068 -0.00369
F29 -0.00068 0.00004 0.00035
F30 -0.00114 -0.00055 -0.00210
F31 -0.01761 -0.00219 0.01170
F32 -0.00139 -0.00043 -0.00213
V1 -0.12070 0.11152 -0.15649
V2 0.00208 0.00038 0.00920
V3 0.00165 -0.00990 -0.00267
Dy1 0.00007 0.00036 0.00521
Dy2 0.00180 -0.00271 0.00969
Dy3 0.00104 0.00071 0.00800
Pb1 0.00052 0.00068 0.00775
Pb2 0.00298 0.00568 0.00543

F27 moved by 0.01500 0.00002 0.00000
F1 -0.00282 -0.00017 -0.00223
F2 -0.00141 -0.00103 0.00099
F3 -0.00039 0.00049 -0.00200
F4 0.00038 0.00066 0.00051
F5 -0.00023 0.00066 0.00065
F6 0.00059 -0.00101 -0.00016
F7 0.00049 -0.00029 0.00226
F8 0.00022 -0.00059 0.00057
F9 0.00043 -0.00112 0.00035
F10 0.00095 0.01913 -0.01267
F11 0.00057 0.00100 -0.00056
F12 0.00003 0.00069 0.00052
F13 0.00073 0.00030 0.00225
F14 -0.00202 0.00287 0.00160
F15 -0.00006 -0.00023 0.00025
F16 0.00175 0.00569 0.00448
F17 0.00453 -0.00125 0.00038
F18 -0.00121 -0.00065 0.00089
F19 0.01316 -0.00918 -0.00344
F20 -0.00174 -0.00055 -0.00375
F21 -0.00267 0.00196 0.00578
F22 -0.00070 -0.00086 -0.00266
F23 0.00524 0.00167 -0.00664
F24 0.00037 0.00239 0.00018
F25 0.01940 -0.00648 0.00198
F26 0.00288 -0.00157 0.00506
F27 -0.08055 -0.04711 0.01006
F28 -0.00173 -0.00167 -0.00197
F29 -0.00021 -0.00148 0.00003
F30 -0.00412 0.01204 -0.00123
F31 -0.00464 -0.00107 0.00262
F32 0.01679 0.00364 0.00776
V1 -0.00139 -0.00303 0.00058
V2 0.00083 0.00012 -0.00380
V3 0.00125 -0.00026 -0.00296
Dy1 -0.00032 -0.00064 -0.00222
Dy2 0.02834 0.02741 -0.00275
Dy3 0.01094 0.00639 0.00038
Pb1 -0.00110 0.00181 0.00151
Pb2 -0.00255 -0.00861 -0.00261

F27 moved by -0.01500 -0.00002 0.00000
F1 0.00206 0.00064 -0.00005
F2 0.00168 0.00027 0.00056
F3 -0.00094 0.00066 -0.00353
F4 0.00000 0.00029 -0.00050
F5 0.00030 -0.00039 -0.00103
F6 -0.00165 -0.00485 -0.00255
F7 -0.00016 -0.00003 0.00090
F8 0.00025 -0.00060 0.00026
F9 -0.00100 -0.00092 0.00072
F10 -0.00137 -0.01811 0.01051
F11 0.00123 0.00127 -0.00128
F12 0.00000 0.00077 0.00025
F13 -0.00020 -0.00016 -0.00021
F14 0.00239 -0.00406 -0.00490
F15 0.00007 -0.00011 0.00001
F16 0.00149 0.00593 0.00490
F17 -0.00557 0.00155 -0.00097
F18 -0.00129 -0.00065 0.00066
F19 -0.01179 0.01008 0.00269
F20 -0.00182 -0.00056 -0.00465
F21 0.00182 -0.00160 -0.00267
F22 -0.00023 0.00229 0.00217
F23 -0.00123 -0.00029 0.00222
F24 0.00053 0.00194 -0.00027
F25 -0.01861 0.00605 0.00005
F26 0.00305 -0.00218 0.00534
F27 0.08103 0.04795 -0.00962
F28 -0.00111 -0.00137 -0.00300
F29 -0.00025 -0.00118 -0.00024
F30 0.00401 -0.01137 -0.00013
F31 -0.00559 -0.00166 0.00272
F32 -0.01880 -0.00493 -0.00807
V1 0.00265 0.00125 -0.00136
V2 0.00103 -0.00010 -0.00078
V3 0.00084 -0.00092 0.00126
Dy1 -0.00018 -0.00004 0.00024
Dy2 -0.02626 -0.02693 0.00658
Dy3 -0.00986 -0.00578 0.00116
Pb1 0.00238 0.00000 -0.00076
Pb2 0.00112 0.00790 0.00333

F27 moved by 0.00287 0.01472 0.00002
F1 -0.00581 0.00636 -0.01148
F2 0.00052 0.00181 -0.00249
F3 -0.00047 0.00044 -0.00213
F4 0.00072 0.00129 0.00149
F5 -0.00011 0.00091 0.00116
F6 0.00130 0.00344 0.00319
F7 0.00024 -0.00023 0.00199
F8 0.00041 -0.00101 0.00040
F9 -0.00137 0.00631 0.00042
F10 0.01348 0.03136 -0.02200
F11 0.00050 0.00097 -0.00054
F12 0.00001 0.00078 0.00024
F13 -0.00089 -0.00122 -0.00212
F14 -0.00009 0.01274 0.01013
F15 -0.00003 -0.00019 -0.00008
F16 0.00162 0.00560 0.00376
F17 0.00250 0.00443 0.00689
F18 -0.00158 -0.00090 0.00079
F19 -0.00873 0.00686 0.00099
F20 -0.00184 -0.00062 -0.00466
F21 0.00078 0.00259 0.01078
F22 0.00112 -0.00500 0.00129
F23 0.00701 0.00337 -0.01015
F24 0.00038 0.00238 0.00001
F25 0.01118 -0.01384 -0.00018
F26 0.00210 -0.00023 0.00418
F27 -0.06205 -0.12169 0.02014
F28 -0.00152 -0.00162 -0.00235
F29 -0.00013 -0.00179 -0.00019
F30 -0.00516 0.01883 -0.00110
F31 -0.00403 -0.00009 0.00191
F32 0.00567 -0.00501 0.00589
V1 0.00038 -0.01124 0.00568
V2 0.00128 0.00090 -0.00055
V3 0.00133 0.00011 -0.00227
Dy1 -0.00055 -0.00256 -0.00116
Dy2 0.03084 0.04179 -0.00521
Dy3 0.00875 0.01279 0.01130
Pb1 0.00552 -0.00336 -0.01393
Pb2 -0.00331 0.00457 -0.01006

F27 moved by -0.00287 -0.01472 -0.00002
F1 0.00497 -0.00581 0.00905
F2 -0.00022 -0.00254 0.00402
F3 -0.00087 0.00070 -0.00340
F4 -0.00034 -0.00035 -0.00148
F5 0.00021 -0.00067 -0.00158
F6 -0.00236 -0.00926 -0.00589
F7 0.00009 -0.00009 0.00116
F8 0.00006 -0.00018 0.00043
F9 0.00077 -0.00830 0.00066
F10 -0.01473 -0.03121 0.02063
F11 0.00131 0.00130 -0.00130
F12 0.00002 0.00067 0.00053
F13 0.00142 0.00137 0.00415
F14 0.00054 -0.01352 -0.01306
F15 0.00005 -0.00015 0.00035
F16 0.00161 0.00600 0.00560
F17 -0.00343 -0.00417 -0.00728
F18 -0.00092 -0.00040 0.00075
F19 0.01013 -0.00570 -0.00175
F20 -0.00172 -0.00050 -0.00375
F21 -0.00167 -0.00218 -0.00781
F22 -0.00209 0.00640 -0.00187
F23 -0.00292 -0.00196 0.00558
F24 0.00052 0.00195 -0.00011
F25 -0.01017 0.01331 0.00255
F26 0.00382 -0.00350 0.00620
F27 0.06186 0.12238 -0.01928
F28 -0.00132 -0.00142 -0.00263
F29 -0.00033 -0.00088 -0.00003
F30 0.00507 -0.01819 -0.00027
F31 -0.00619 -0.00262 0.00342
F32 -0.00802 0.00339 -0.00661
V1 0.00087 0.00939 -0.00638
V2 0.00058 -0.00088 -0.00398
V3 0.00075 -0.00129 0.00059
Dy1 0.00004 0.00188 -0.00080
Dy2 -0.02676 -0.03936 0.00815
Dy3 -0.00774 -0.01257 -0.00954
Pb1 -0.00408 0.00549 0.01465
Pb2 0.00121 -0.00644 0.01030

F27 moved by 0.00248 0.00321 0.01444
F1 0.00031 -0.00450 0.00200
F2 -0.00183 -0.00219 0.00292
F3 0.00058 0.00030 0.00046
F4 0.00135 0.00187 0.00254
F5 -0.00087 0.00124 0.00177
F6 0.00088 -0.00045 0.00020
F7 0.00188 -0.00079 0.00504
F8 0.00019 -0.00047 0.00124
F9 0.00113 -0.00391 -0.00031
F10 -0.00828 -0.00726 -0.01063
F11 -0.00021 0.00068 0.00038
F12 0.00002 0.00059 0.00124
F13 0.00159 0.00066 0.00608
F14 0.00303 0.00930 -0.00104
F15 -0.00023 -0.00041 0.00107
F16 0.00189 0.00655 0.00570
F17 -0.00462 0.00117 -0.00705
F18 -0.00171 -0.00092 0.00175
F19 0.00273 0.00035 -0.00876
F20 -0.00151 -0.00051 -0.00110
F21 0.00294 0.00970 0.01431
F22 -0.00407 0.00292 0.01334
F23 0.00374 0.00111 -0.00451
F24 0.00015 0.00297 0.00117
F25 0.00686 -0.00404 0.00034
F26 0.00376 -0.00258 0.00637
F27 -0.01291 -0.01338 -0.06225
F28 -0.00298 -0.00216 0.00034
F29 -0.00031 -0.00112 0.00091
F30 -0.00072 0.00440 -0.00325
F31 -0.00528 -0.00141 0.00345
F32 0.01015 0.00382 0.00293
V1 -0.00241 -0.00088 -0.00581
V2 0.00100 0.00054 -0.01134
V3 0.00151 -0.00018 -0.01067
Dy1 -0.00100 -0.00043 -0.00812
Dy2 -0.00024 0.00002 0.02824
Dy3 0.00008 0.01468 0.00715
Pb1 0.00595 -0.01072 -0.00145
Pb2 -0.00254 -0.00451 0.02529

F27 moved by -0.00248 -0.00321 -0.01444
F1 -0.00104 0.00508 -0.00430
F2 0.00207 0.00142 -0.00137
F3 -0.00191 0.00085 -0.00597
F4 -0.00096 -0.00091 -0.00252
F5 0.00095 -0.00098 -0.00217
F6 -0.00194 -0.00541 -0.00290
F7 -0.00154 0.00047 -0.00187
F8 0.00028 -0.00071 -0.00041
F9 -0.00165 0.00175 0.00135
F10 0.00769 0.00864 0.00810
F11 0.00201 0.00160 -0.00221
F12 0.00001 0.00086 -0.00047
F13 -0.00104 -0.00051 -0.00399
F14 -0.00252 -0.01016 -0.00225
F15 0.00024 0.00006 -0.00079
F16 0.00134 0.00508 0.00370
F17 0.00353 -0.00095 0.00632
F18 -0.00079 -0.00038 -0.00020
F19 -0.00152 0.00090 0.00797
F20 -0.00205 -0.00060 -0.00727
F21 -0.00398 -0.00974 -0.01177
F22 0.00290 -0.00139 -0.01323
F23 0.00017 0.00023 0.00022
F24 0.00075 0.00136 -0.00127
F25 -0.00613 0.00370 0.00198
F26 0.00217 -0.00118 0.00405
F27 0.01521 0.01644 0.06166
F28 0.00013 -0.00088 -0.00530
F29 -0.00015 -0.00153 -0.00112
F30 0.00073 -0.00404 0.00192
F31 -0.00498 -0.00132 0.00190
F32 -0.01218 -0.00520 -0.00360
V1 0.00376 -0.00086 0.00491
V2 0.00087 -0.00051 0.00669
V3 0.00057 -0.00102 0.00893
Dy1 0.00049 -0.00025 0.00612
Dy2 0.00079 -0.00173 -0.02340
Dy3 0.00110 -0.01414 -0.00514
Pb1 -0.00447 0.01243 0.00237
Pb2 0.00112 0.00363 -0.02470

F28 moved by 0.01500 0.00002 0.00000
F1 -0.00130 0.00089 -0.00308
F2 0.00050 0.00866 -0.00812
F3 -0.00236 0.00271 -0.01052
F4 -0.00318 -0.00128 -0.00220
F5 0.00327 -0.00379 -0.00410
F6 -0.00083 -0.00368 -0.00293
F7 0.04983 -0.00206 0.02314
F8 0.00127 -0.00281 0.00065
F9 -0.00009 -0.00066 -0.00055
F10 -0.00113 0.00061 -0.00343
F11 0.02928 0.00777 0.00073
F12 -0.00290 0.00046 0.00379
F13 0.00078 0.00055 0.00164
F14 0.00084 -0.00084 -0.00353
F15 0.00464 0.00484 0.00042
F16 0.00191 0.00583 0.00515
F17 -0.00122 0.00000 -0.00234
F18 -0.00001 0.00024 0.00099
F19 0.00139 0.00039 -0.00238
F20 -0.00091 0.00006 0.00100
F21 -0.00005 0.00037 -0.00026
F22 -0.00035 0.00046 -0.00089
F23 0.00285 0.00108 -0.00383
F24 0.00296 0.02583 -0.00118
F25 0.00062 -0.00047 -0.00013
F26 0.00212 -0.00059 0.00392
F27 0.00051 0.00082 -0.00166
F28 -0.13510 -0.03132 0.06463
F29 0.02294 -0.01619 -0.01587
F30 -0.00018 0.00058 -0.00176
F31 -0.00432 -0.00101 0.00207
F32 -0.00140 -0.00087 -0.00177
V1 0.00049 -0.00267 0.00397
V2 -0.00381 -0.00506 -0.01028
V3 0.02723 0.01045 -0.04641
Dy1 0.00600 0.00064 -0.01303
Dy2 0.00080 -0.00058 0.00816
Dy3 -0.00066 -0.00127 0.00647
Pb1 -0.00014 0.00197 0.00644
Pb2 -0.00027 -0.00001 0.00708

F28 moved by -0.01500 -0.00002 0.00000
F1 0.00054 -0.00038 0.00078
F2 -0.00021 -0.00937 0.00965
F3 0.00124 -0.00156 0.00509
F4 0.00357 0.00224 0.00230
F5 -0.00318 0.00406 0.00373
F6 -0.00024 -0.00217 0.00023
F7 -0.05006 0.00152 -0.02057
F8 -0.00079 0.00160 0.00018
F9 -0.00046 -0.00142 0.00163
F10 0.00048 0.00059 0.00108
F11 -0.02793 -0.00561 -0.00257
F12 0.00311 0.00077 -0.00293
F13 -0.00021 -0.00041 0.00047
F14 -0.00042 -0.00025 0.00028
F15 -0.00459 -0.00515 -0.00017
F16 0.00131 0.00579 0.00423
F17 0.00018 0.00024 0.00177
F18 -0.00250 -0.00157 0.00056
F19 -0.00008 0.00076 0.00162
F20 -0.00265 -0.00119 -0.00945
F21 -0.00094 -0.00009 0.00336
F22 -0.00067 0.00102 0.00052
F23 0.00110 0.00028 -0.00053
F24 -0.00175 -0.02178 0.00098
F25 0.00030 0.00000 0.00245
F26 0.00381 -0.00317 0.00649
F27 0.00112 0.00090 0.00145
F28 0.13815 0.03085 -0.07302
F29 -0.02408 0.01414 0.01631
F30 0.00014 -0.00005 0.00041
F31 -0.00593 -0.00172 0.00328
F32 -0.00091 -0.00059 0.00109
V1 0.00084 0.00091 -0.00479
V2 0.00554 0.00529 0.00573
V3 -0.03042 -0.01428 0.04916
Dy1 -0.00605 -0.00126 0.00987
Dy2 0.00001 -0.00089 -0.00359
Dy3 0.00151 0.00217 -0.00535
Pb1 0.00155 -0.00018 -0.00578
Pb2 -0.00042 0.00004 -0.00596

F28 moved by 0.00287 0.01472 0.00002
F1 -0.00079 0.00062 -0.00205
F2 0.00036 0.00251 -0.00183
F3 0.00078 -0.00018 -0.01071
F4 -0.00130 -0.00061 -0.00032
F5 0.00244 -0.00280 -0.00316
F6 -0.00065 -0.00295 -0.00199
F7 0.01823 -0.00632 0.01295
F8 -0.00251 0.00463 0.00148
F9 -0.00015 -0.00093 -0.00007
F10 -0.00078 0.00059 -0.00241
F11 0.01272 0.00761 -0.00166
F12 -0.01015 0.01658 -0.00892
F13 -0.00021 0.00117 0.00024
F14 0.00052 -0.00069 -0.00263
F15 0.00347 0.00379 -0.00047
F16 0.00189 0.00714 0.00652
F17 -0.00091 0.00007 -0.00144
F18 0.00018 0.00107 0.00067
F19 0.00107 0.00049 -0.00152
F20 -0.00136 0.00083 -0.00041
F21 -0.00018 0.00030 0.00035
F22 -0.00043 0.00067 -0.00064
F23 0.00238 0.00096 -0.00296
F24 0.02583 0.04253 -0.01113
F25 0.00060 -0.00047 0.00037
F26 0.00214 -0.00046 0.00396
F27 0.00061 0.00077 -0.00102
F28 -0.05622 -0.09363 0.04106
F29 -0.01018 -0.01100 0.00704
F30 -0.00013 0.00056 -0.00127
F31 -0.00459 -0.00095 0.00231
F32 -0.00133 -0.00084 -0.00125
V1 0.00076 -0.00460 0.00089
V2 0.00392 -0.01726 -0.00713
V3 0.01383 0.04377 -0.02581
Dy1 -0.00020 0.00670 -0.00471
Dy2 0.00061 -0.00056 0.00545
Dy3 0.00033 -0.00014 0.00417
Pb1 -0.00018 0.00125 0.00359
Pb2 -0.00039 -0.00015 0.00444

F28 moved by -0.00287 -0.01472 -0.00002
F1 0.00003 -0.00011 -0.00025
F2 -0.00008 -0.00336 0.00346
F3 -0.00208 0.00140 0.00525
F4 0.00170 0.00158 0.00038
F5 -0.00234 0.00306 0.00276
F6 -0.00041 -0.00289 -0.00071
F7 -0.01788 0.00609 -0.00979
F8 0.00297 -0.00579 -0.00068
F9 -0.00040 -0.00115 0.00115
F10 0.00012 0.00061 0.00005
F11 -0.01095 -0.00550 -0.00020
F12 0.01000 -0.01495 0.00941
F13 0.00074 -0.00102 0.00176
F14 -0.00009 -0.00041 -0.00064
F15 -0.00342 -0.00412 0.00069
F16 0.00135 0.00448 0.00289
F17 -0.00014 0.00018 0.00086
F18 -0.00267 -0.00236 0.00087
F19 0.00024 0.00066 0.00073
F20 -0.00221 -0.00195 -0.00798
F21 -0.00080 -0.00001 0.00273
F22 -0.00059 0.00082 0.00024
F23 0.00157 0.00040 -0.00141
F24 -0.02607 -0.04021 0.01154
F25 0.00033 -0.00001 0.00193
F26 0.00379 -0.00330 0.00647
F27 0.00102 0.00094 0.00079
F28 0.05656 0.09278 -0.04779
F29 0.00982 0.00826 -0.00734
F30 0.00008 -0.00002 -0.00009
F31 -0.00565 -0.00178 0.00303
F32 -0.00099 -0.00062 0.00056
V1 0.00055 0.00282 -0.00173
V2 -0.00201 0.01716 0.00260
V3 -0.01366 -0.04517 0.02551
Dy1 -0.00047 -0.00732 0.00287
Dy2 0.00020 -0.00090 -0.00083
Dy3 0.00055 0.00106 -0.00298
Pb1 0.00160 0.00054 -0.00287
Pb2 -0.00030 0.00017 -0.00326

F28 moved by 0.00248 0.00321 0.01444
F1 0.00147 -0.00084 0.00237
F2 0.00047 -0.01017 0.01114
F3 -0.01040 -0.00648 0.00935
F4 0.00436 0.00309 0.00633
F5 -0.00299 0.00477 0.00485
F6 0.00014 -0.00072 0.00180
F7 0.00381 0.00480 -0.01370
F8 -0.00078 0.00220 0.00015
F9 -0.00027 -0.00195 0.00228
F10 0.00084 0.00062 0.00210
F11 -0.00932 -0.00493 0.00387
F12 0.00780 -0.01397 0.00404
F13 0.00028 -0.00049 0.00060
F14 -0.00095 -0.00010 0.00156
F15 -0.00173 -0.00347 -0.00223
F16 0.00208 0.01000 0.00899
F17 0.00059 0.00032 0.00292
F18 -0.00189 -0.00153 -0.00002
F19 -0.00048 0.00086 0.00263
F20 -0.00262 -0.00117 -0.01150
F21 -0.00097 -0.00012 0.00389
F22 -0.00084 0.00153 0.00100
F23 0.00022 0.00008 0.00071
F24 0.00318 -0.00230 -0.01287
F25 0.00026 -0.00002 0.00299
F26 0.00336 -0.00234 0.00606
F27 0.00123 0.00087 0.00221
F28 0.03488 0.00470 -0.11370
F29 -0.02070 0.00609 0.00467
F30 0.00022 -0.00006 0.00101
F31 -0.00546 -0.00137 0.00331
F32 -0.00075 -0.00047 0.00184
V1 0.00058 -0.00486 -0.01043
V2 0.00068 0.00623 0.01010
V3 0.01702 0.01319 0.04449
Dy1 -0.02490 -0.00223 0.05124
Dy2 -0.00027 -0.00073 -0.00704
Dy3 0.00151 0.00247 -0.00792
Pb1 0.00104 -0.00103 -0.01018
Pb2 -0.00069 -0.00040 -0.00894

F28 moved by -0.00248 -0.00321 -0.01444
F1 -0.00226 0.00137 -0.00472
F2 -0.00023 0.00957 -0.00976
F3 0.00876 0.00736 -0.01445
F4 -0.00406 -0.00219 -0.00646
F5 0.00310 -0.00459 -0.00530
F6 -0.00121 -0.00516 -0.00455
F7 -0.00338 -0.00517 0.01719
F8 0.00127 -0.00342 0.00069
F9 -0.00029 -0.00011 -0.00124
F10 -0.00150 0.00058 -0.00450
F11 0.01126 0.00723 -0.00551
F12 -0.00786 0.01567 -0.00327
F13 0.00028 0.00064 0.00153
F14 0.00140 -0.00100 -0.00487
F15 0.00176 0.00318 0.00256
F16 0.00118 0.00163 0.00044
F17 -0.00165 -0.00008 -0.00354
F18 -0.00060 0.00024 0.00158
F19 0.00180 0.00029 -0.00344
F20 -0.00093 0.00006 0.00321
F21 -0.00001 0.00041 -0.00083
F22 -0.00017 -0.00007 -0.00140
F23 0.00376 0.00130 -0.00512
F24 -0.00204 0.00698 0.01268
F25 0.00067 -0.00045 -0.00071
F26 0.00255 -0.00139 0.00432
F27 0.00040 0.00084 -0.00246
F28 -0.03904 -0.00869 0.11167
F29 0.01993 -0.00866 -0.00497
F30 -0.00027 0.00060 -0.00239
F31 -0.00477 -0.00135 0.00201
F32 -0.00157 -0.00099 -0.00255
V1 0.00074 0.00307 0.00977
V2 0.00115 -0.00626 -0.01493
V3 -0.01555 -0.01460 -0.04622
Dy1 0.02662 0.00229 -0.05669
Dy2 0.00109 -0.00073 0.01177
Dy3 -0.00069 -0.00161 0.00917
Pb1 0.00038 0.00287 0.01104
Pb2 0.00001 0.00043 0.01023

F29 moved by 0.01500 0.00002 0.00000
F1 -0.00053 0.00032 -0.00155
F2 0.00018 0.00025 0.00013
F3 0.00239 -0.01594 0.00586
F4 -0.00014 0.00035 -0.00040
F5 0.00023 -0.00009 -0.00040
F6 -0.00046 -0.00383 -0.00195
F7 -0.00251 0.00770 0.01033
F8 0.00094 -0.00170 -0.00002
F9 -0.00028 -0.00101 0.00043
F10 -0.00039 0.00058 -0.00135
F11 -0.00275 0.01734 -0.00043
F12 -0.00063 0.00153 0.00019
F13 0.00013 0.00000 0.00110
F14 0.00030 -0.00058 -0.00185
F15 -0.00029 -0.00112 0.00156
F16 0.00676 0.00361 0.00130
F17 -0.00060 0.00011 -0.00053
F18 -0.00144 -0.00074 0.00106
F19 0.00073 0.00053 -0.00056
F20 -0.00261 0.00066 -0.00419
F21 -0.00049 0.00010 0.00167
F22 -0.00051 0.00070 -0.00027
F23 0.00251 0.00073 -0.00291
F24 0.01068 0.00230 -0.00091
F25 0.00043 -0.00008 0.00122
F26 0.00341 -0.00281 0.00578
F27 0.00084 0.00095 -0.00022
F28 0.02236 -0.01657 -0.02464
F29 -0.05867 0.06634 0.01197
F30 0.00000 0.00012 -0.00081
F31 -0.00435 -0.00166 0.00206
F32 -0.00117 -0.00071 -0.00046
V1 -0.00169 0.00238 0.00179
V2 0.00237 0.00197 -0.00375
V3 0.02776 -0.06024 -0.00743
Dy1 -0.00379 -0.00217 0.00218
Dy2 0.00053 -0.00100 0.00319
Dy3 0.00035 0.00034 0.00102
Pb1 0.00076 0.00099 0.00101
Pb2 -0.00032 0.00041 0.00072

F29 moved by -0.01500 -0.00002 0.00000
F1 -0.00023 0.00020 -0.00075
F2 0.00009 -0.00101 0.00142
F3 -0.00382 0.01683 -0.01126
F4 0.00053 0.00061 0.00043
F5 -0.00015 0.00035 0.00001
F6 -0.00060 -0.00200 -0.00074
F7 0.00303 -0.00799 -0.00705
F8 -0.00048 0.00054 0.00086
F9 -0.00027 -0.00107 0.00064
F10 -0.00027 0.00062 -0.00102
F11 0.00457 -0.01538 -0.00136
F12 0.00066 -0.00007 0.00059
F13 0.00042 0.00015 0.00099
F14 0.00013 -0.00052 -0.00142
F15 0.00033 0.00082 -0.00133
F16 -0.00370 0.00813 0.00833
F17 -0.00044 0.00013 -0.00005
F18 -0.00103 -0.00054 0.00049
F19 0.00059 0.00063 -0.00022
F20 -0.00098 -0.00182 -0.00417
F21 -0.00049 0.00018 0.00141
F22 -0.00051 0.00078 -0.00012
F23 0.00142 0.00063 -0.00144
F24 -0.00996 0.00245 0.00110
F25 0.00051 -0.00040 0.00109
F26 0.00250 -0.00091 0.00460
F27 0.00079 0.00076 -0.00001
F28 -0.02465 0.01296 0.01906
F29 0.05913 -0.06968 -0.01221
F30 -0.00005 0.00042 -0.00054
F31 -0.00589 -0.00106 0.00328
F32 -0.00114 -0.00075 -0.00022
V1 0.00303 -0.00429 -0.00266
V2 -0.00055 -0.00204 -0.00087
V3 -0.02684 0.06039 0.00558
Dy1 0.00326 0.00152 -0.00417
Dy2 0.00027 -0.00045 0.00141
Dy3 0.00050 0.00056 0.00013
Pb1 0.00067 0.00081 -0.00030
Pb2 -0.00037 -0.00040 0.00045

F29 moved by 0.00287 0.01472 0.00002
F1 0.00039 -0.00005 0.00080
F2 -0.00009 -0.00165 0.00192
F3 -0.01565 0.01120 -0.01893
F4 0.00068 0.00092 0.00175
F5 -0.00029 0.00072 0.00123
F6 -0.00025 0.00038 0.00091
F7 0.00859 0.00268 0.02451
F8 -0.00258 0.00406 0.00084
F9 -0.00021 -0.00142 0.00093
F10 -0.00018 0.00066 -0.00074
F11 0.01364 0.02321 -0.00419
F12 0.00083 0.00031 -0.00061
F13 0.00024 0.00079 0.00000
F14 -0.00009 -0.00043 -0.00078
F15 0.00035 0.00073 -0.00200
F16 0.00171 0.00958 0.00892
F17 -0.00020 0.00016 0.00067
F18 0.00195 0.00173 0.00019
F19 0.00038 0.00072 0.00017
F20 -0.00096 0.01155 -0.01528
F21 -0.00018 0.00037 0.00056
F22 -0.00065 0.00109 0.00007
F23 0.00126 0.00083 -0.00019
F24 -0.01279 0.03408 0.01777
F25 0.00078 -0.00102 0.00107
F26 0.00170 0.00120 0.00346
F27 0.00067 0.00045 0.00019
F28 -0.01190 -0.01087 0.00502
F29 0.05244 -0.35757 -0.03682
F30 -0.00012 0.00103 -0.00023
F31 -0.00782 0.00050 0.00473
F32 -0.00103 -0.00067 0.00011
V1 0.00454 -0.01259 -0.00893
V2 -0.00026 -0.01253 0.00874
V3 -0.03286 0.28363 0.01493
Dy1 -0.00257 0.00633 -0.00663
Dy2 0.00001 0.00022 -0.00130
Dy3 0.00068 0.00073 -0.00051
Pb1 0.00078 0.00047 -0.00278
Pb2 -0.00095 -0.00148 0.00039

F29 moved by -0.00287 -0.01472 -0.00002
F1 -0.00115 0.00054 -0.00312
F2 0.00036 0.00087 -0.00036
F3 0.01468 -0.00998 0.01387
F4 -0.00029 0.00004 -0.00172
F5 0.00037 -0.00045 -0.00162
F6 -0.00082 -0.00625 -0.00363
F7 -0.00832 -0.00280 -0.02158
F8 0.00303 -0.00522 -0.00001
F9 -0.00035 -0.00065 0.00013
F10 -0.00048 0.00054 -0.00165
F11 -0.01245 -0.02173 0.00253
F12 -0.00076 0.00105 0.00140
F13 0.00028 -0.00066 0.00199
F14 0.00053 -0.00067 -0.00251
F15 -0.00040 -0.00117 0.00230
F16 0.00160 0.00187 0.00032
F17 -0.00086 0.00008 -0.00127
F18 -0.00446 -0.00305 0.00134
F19 0.00094 0.00043 -0.00097
F20 -0.00256 -0.01221 0.00654
F21 -0.00080 -0.00007 0.00252
F22 -0.00037 0.00039 -0.00048
F23 0.00269 0.00052 -0.00419
F24 0.01405 -0.03091 -0.01846
F25 0.00015 0.00055 0.00122
F26 0.00427 -0.00501 0.00700
F27 0.00096 0.00126 -0.00043
F28 0.00888 0.00825 -0.00978
F29 -0.05995 0.38088 0.04093
F30 0.00007 -0.00050 -0.00114
F31 -0.00248 -0.00322 0.00065
F32 -0.00128 -0.00079 -0.00081
V1 -0.00326 0.01116 0.00821
V2 0.00220 0.01277 -0.01322
V3 0.04205 -0.31011 -0.02060
Dy1 0.00203 -0.00701 0.00444
Dy2 0.00080 -0.00169 0.00598
Dy3 0.00018 0.00018 0.00175
Pb1 0.00065 0.00132 0.00356
Pb2 0.00025 0.00149 0.00084

F29 moved by 0.00248 0.00321 0.01444
F1 0.00040 -0.00005 0.00074
F2 -0.00022 -0.00168 0.00294
F3 0.00466 -0.01881 -0.00714
F4 0.00094 0.00115 0.00216
F5 -0.00054 0.00075 0.00187
F6 -0.00023 -0.00081 0.00063
F7 0.00868 0.02028 0.02753
F8 -0.00048 0.00120 0.00068
F9 -0.00024 -0.00134 0.00137
F10 0.00022 0.00068 0.00024
F11 0.00378 0.00354 -0.00751
F12 0.00045 -0.00045 0.00061
F13 0.00061 0.00026 0.00251
F14 -0.00037 -0.00038 -0.00008
F15 0.00001 -0.00147 0.00074
F16 0.00024 0.00893 0.00798
F17 0.00005 0.00020 0.00139
F18 -0.00031 0.00022 0.00091
F19 0.00006 0.00073 0.00104
F20 -0.00238 -0.00171 -0.00717
F21 -0.00055 0.00009 0.00194
F22 -0.00063 0.00097 0.00058
F23 0.00134 0.00071 -0.00040
F24 0.00022 0.00555 0.01042
F25 0.00058 -0.00054 0.00190
F26 0.00231 -0.00052 0.00433
F27 0.00092 0.00067 0.00096
F28 -0.01620 0.00460 0.00174
F29 0.01613 -0.11297 -0.06183
F30 0.00002 0.00048 0.00015
F31 -0.00689 0.00006 0.00403
F32 -0.00094 -0.00070 0.00081
V1 0.00246 -0.00786 -0.00594
V2 0.00097 -0.00168 0.00068
V3 -0.01177 0.09706 0.03243
Dy1 -0.00371 0.00278 -0.00833
Dy2 -0.00002 -0.00041 -0.00312
Dy3 0.00023 0.00063 -0.00372
Pb1 0.00095 0.00053 -0.00493
Pb2 -0.00073 -0.00063 -0.00317

F29 moved by -0.00248 -0.00321 -0.01444
F1 -0.00116 0.00056 -0.00304
F2 0.00049 0.00091 -0.00137
F3 -0.00587 0.01969 0.00153
F4 -0.00054 -0.00019 -0.00212
F5 0.00061 -0.00049 -0.00226
F6 -0.00083 -0.00501 -0.00331
F7 -0.00866 -0.02147 -0.02536
F8 0.00094 -0.00238 0.00017
F9 -0.00031 -0.00073 -0.00029
F10 -0.00086 0.00052 -0.00259
F11 -0.00191 -0.00112 0.00569
F12 -0.00041 0.00191 0.00016
F13 -0.00005 -0.00011 -0.00041
F14 0.00080 -0.00072 -0.00318
F15 -0.00001 0.00116 -0.00051
F16 0.00299 0.00272 0.00143
F17 -0.00110 0.00004 -0.00196
F18 -0.00219 -0.00152 0.00064
F19 0.00124 0.00042 -0.00181
F20 -0.00119 0.00054 -0.00115
F21 -0.00043 0.00019 0.00114
F22 -0.00039 0.00050 -0.00096
F23 0.00262 0.00066 -0.00395
F24 0.00043 -0.00087 -0.01039
F25 0.00035 0.00006 0.00041
F26 0.00359 -0.00319 0.00605
F27 0.00071 0.00104 -0.00118
F28 0.01349 -0.00771 -0.00656
F29 -0.01711 0.11147 0.06098
F30 -0.00007 0.00005 -0.00150
F31 -0.00341 -0.00273 0.00135
F32 -0.00137 -0.00076 -0.00149
V1 -0.00111 0.00596 0.00512
V2 0.00088 0.00171 -0.00539
V3 0.01462 -0.09873 -0.03267
Dy1 0.00326 -0.00349 0.00626
Dy2 0.00083 -0.00105 0.00768
Dy3 0.00062 0.00027 0.00485
Pb1 0.00048 0.00127 0.00563
Pb2 0.00004 0.00065 0.00432

F30 moved by 0.01500 0.00002 0.00000
F1 0.00155 0.00634 0.00278
F2 -0.00016 -0.00003 0.00033
F3 -0.00052 0.00049 -0.00235
F4 0.00041 0.00064 0.00049
F5 -0.00016 0.00032 0.00039
F6 0.01260 0.00034 0.01229
F7 0.00035 -0.00024 0.00200
F8 0.00026 -0.00067 0.00050
F9 -0.00016 0.00030 0.00080
F10 -0.00524 -0.00471 -0.00821
F11 0.00071 0.00106 -0.00072
F12 0.00001 0.00075 0.00045
F13 0.00025 -0.00001 0.00111
F14 -0.00148 0.00160 -0.00265
F15 -0.00002 -0.00018 0.00019
F16 0.00243 0.00633 0.00475
F17 0.00785 -0.00376 0.00497
F18 -0.00131 -0.00070 0.00085
F19 0.01203 0.00303 -0.00208
F20 -0.00176 -0.00056 -0.00396
F21 -0.00416 -0.00036 0.00269
F22 -0.00009 -0.00038 -0.00001
F23 0.01259 -0.00394 -0.01402
F24 0.00042 0.00225 0.00007
F25 0.00258 -0.00170 0.00028
F26 0.00362 -0.00108 0.00607
F27 -0.00323 -0.00354 0.00081
F28 -0.00158 -0.00160 -0.00218
F29 -0.00021 -0.00143 -0.00004
F30 -0.06687 0.06999 -0.00368
F31 -0.00448 -0.00105 0.00268
F32 -0.00131 -0.00211 0.00058
V1 -0.00789 -0.00951 -0.00214
V2 0.00095 0.00017 -0.00290
V3 0.00114 -0.00032 -0.00203
Dy1 -0.00033 -0.00078 -0.00180
Dy2 0.00640 -0.00094 0.00302
Dy3 0.00214 0.00090 0.00059
Pb1 -0.00043 0.00110 -0.00343
Pb2 0.03309 -0.05594 0.00348

F30 moved by -0.01500 -0.00002 0.00000
F1 -0.00224 -0.00590 -0.00509
F2 0.00042 -0.00073 0.00121
F3 -0.00082 0.00065 -0.00316
F4 -0.00003 0.00031 -0.00048
F5 0.00024 -0.00006 -0.00079
F6 -0.01403 -0.00620 -0.01548
F7 -0.00001 -0.00008 0.00117
F8 0.00021 -0.00052 0.00033
F9 -0.00040 -0.00237 0.00027
F10 0.00470 0.00584 0.00585
F11 0.00109 0.00122 -0.00112
F12 0.00002 0.00070 0.00032
F13 0.00029 0.00016 0.00096
F14 0.00201 -0.00266 -0.00072
F15 0.00003 -0.00016 0.00008
F16 0.00081 0.00526 0.00461
F17 -0.00877 0.00382 -0.00540
F18 -0.00119 -0.00060 0.00070
F19 -0.01065 -0.00172 0.00141
F20 -0.00181 -0.00055 -0.00444
F21 0.00322 0.00060 0.00038
F22 -0.00093 0.00186 -0.00039
F23 -0.00860 0.00514 0.00948
F24 0.00048 0.00208 -0.00016
F25 -0.00168 0.00126 0.00207
F26 0.00230 -0.00268 0.00431
F27 0.00485 0.00526 -0.00104
F28 -0.00126 -0.00144 -0.00279
F29 -0.00025 -0.00123 -0.00017
F30 0.06705 -0.07203 0.00297
F31 -0.00574 -0.00168 0.00266
F32 -0.00102 0.00065 -0.00129
V1 0.00910 0.00791 0.00139
V2 0.00091 -0.00014 -0.00170
V3 0.00095 -0.00087 0.00031
Dy1 -0.00018 0.00010 -0.00019
Dy2 -0.00556 -0.00013 0.00154
Dy3 -0.00125 -0.00003 0.00057
Pb1 0.00182 0.00072 0.00416
Pb2 -0.03408 0.05830 -0.00238

F30 moved by 0.00287 0.01472 0.00002
F1 0.01362 0.00685 0.01621
F2 0.00068 -0.00195 0.00329
F3 -0.00102 0.00081 -0.00393
F4 -0.00029 -0.00016 -0.00148
F5 0.00006 -0.00037 -0.00125
F6 -0.00562 -0.01677 -0.01072
F7 -0.00005 0.00000 0.00089
F8 0.00015 -0.00037 0.00037
F9 0.00045 -0.00626 0.00063
F10 0.00075 0.01254 0.02310
F11 0.00163 0.00142 -0.00160
F12 -0.00002 0.00073 0.00045
F13 0.00071 0.00057 0.00238
F14 0.00649 0.00317 -0.01627
F15 0.00007 -0.00012 0.00027
F16 0.00163 0.00600 0.00690
F17 -0.00694 0.00084 -0.00732
F18 -0.00110 -0.00052 0.00075
F19 0.00056 0.00488 0.00465
F20 -0.00174 -0.00053 -0.00391
F21 0.00200 0.01588 -0.01131
F22 -0.00188 0.00513 -0.00044
F23 -0.01022 0.00095 0.01031
F24 0.00059 0.00174 -0.00021
F25 -0.01144 0.01545 0.00688
F26 0.00433 -0.00434 0.00659
F27 0.01141 0.01620 -0.00119
F28 -0.00114 -0.00131 -0.00286
F29 -0.00038 -0.00054 -0.00002
F30 0.05882 -0.20894 0.00080
F31 -0.00670 -0.00312 0.00339
F32 -0.00152 0.00472 -0.00400
V1 0.00106 0.01883 -0.01061
V2 0.00076 -0.00056 -0.00310
V3 0.00043 -0.00180 0.00191
Dy1 0.00009 0.00128 -0.00034
Dy2 -0.00599 0.05428 -0.00873
Dy3 -0.00555 -0.00651 -0.00864
Pb1 -0.00185 0.00008 0.01037
Pb2 -0.04283 0.08187 -0.00223

F30 moved by -0.00287 -0.01472 -0.00002
F1 -0.01481 -0.00648 -0.01901
F2 -0.00041 0.00119 -0.00175
F3 -0.00031 0.00033 -0.00159
F4 0.00068 0.00112 0.00151
F5 0.00001 0.00064 0.00087
F6 0.00474 0.01091 0.00825
F7 0.00039 -0.00032 0.00228
F8 0.00033 -0.00082 0.00047
F9 -0.00102 0.00421 0.00042
F10 -0.00148 -0.01147 -0.02509
F11 0.00017 0.00085 -0.00024
F12 0.00005 0.00072 0.00033
F13 -0.00016 -0.00043 -0.00030
F14 -0.00613 -0.00420 0.01322
F15 -0.00006 -0.00023 0.00000
F16 0.00159 0.00567 0.00250
F17 0.00598 -0.00046 0.00676
F18 -0.00140 -0.00079 0.00080
F19 0.00081 -0.00376 -0.00539
F20 -0.00182 -0.00059 -0.00447
F21 -0.00283 -0.01535 0.01394
F22 0.00087 -0.00367 0.00006
F23 0.01430 0.00054 -0.01482
F24 0.00031 0.00259 0.00012
F25 0.01272 -0.01634 -0.00469
F26 0.00159 0.00062 0.00384
F27 -0.00996 -0.01466 0.00104
F28 -0.00170 -0.00174 -0.00210
F29 -0.00009 -0.00210 -0.00019
F30 -0.05571 0.21012 -0.00278
F31 -0.00351 0.00044 0.00196
F32 -0.00074 -0.00621 0.00343
V1 0.00029 -0.02105 0.00971
V2 0.00110 0.00059 -0.00154
V3 0.00165 0.00061 -0.00363
Dy1 -0.00060 -0.00197 -0.00166
Dy2 0.00810 -0.06295 0.01444
Dy3 0.00642 0.00757 0.00985
Pb1 0.00327 0.00162 -0.00964
Pb2 0.03737 -0.07467 0.00306

F30 moved by 0.00248 0.00321 0.01444
F1 0.00573 0.00953 0.00350
F2 0.00019 -0.00128 0.00328
F3 -0.00004 0.00046 -0.00131
F4 0.00094 0.00098 0.00194
F5 -0.00029 0.00024 0.00095
F6 0.00861 -0.00645 0.00267
F7 0.00132 -0.00056 0.00383
F8 0.00022 -0.00057 0.00096
F9 -0.00037 -0.00181 0.00118
F10 -0.00599 0.01952 0.01603
F11 0.00041 0.00090 -0.00033
F12 -0.00015 0.00092 0.00107
F13 0.00091 0.00046 0.00419
F14 -0.00338 -0.00778 0.00474
F15 0.00001 -0.00009 0.00087
F16 0.00178 0.00752 0.00673
F17 0.00095 -0.00299 -0.00215
F18 -0.00142 -0.00075 0.00130
F19 0.00474 0.00307 -0.00290
F20 -0.00156 -0.00048 -0.00190
F21 -0.00010 -0.00489 0.00002
F22 -0.00068 0.00097 0.00058
F23 -0.00555 0.00733 0.00301
F24 0.00034 0.00238 0.00071
F25 0.00061 0.00090 -0.00035
F26 0.00399 -0.00259 0.00697
F27 0.00214 0.00340 -0.00268
F28 -0.00242 -0.00187 -0.00056
F29 -0.00039 -0.00070 0.00066
F30 0.00100 -0.03405 -0.05199
F31 -0.00517 -0.00112 0.00346
F32 -0.00168 0.00009 -0.00182
V1 -0.00062 -0.00220 -0.00878
V2 0.00081 -0.00019 -0.00846
V3 0.00121 -0.00072 -0.00629
Dy1 -0.00073 -0.00006 -0.00667
Dy2 0.00017 0.00429 0.01461
Dy3 -0.00359 -0.00383 -0.00366
Pb1 0.00296 0.00248 -0.00186
Pb2 -0.00490 0.00960 0.01845

F30 moved by -0.00248 -0.00321 -0.01444
F1 -0.00669 -0.00930 -0.00591
F2 0.00008 0.00051 -0.00173
F3 -0.00129 0.00069 -0.00420
F4 -0.00055 -0.00002 -0.00192
F5 0.00038 0.00001 -0.00135
F6 -0.00995 0.00066 -0.00547
F7 -0.00098 0.00024 -0.00066
F8 0.00026 -0.00061 -0.00013
F9 -0.00019 -0.00028 -0.00012
F10 0.00501 -0.01766 -0.01773
F11 0.00138 0.00137 -0.00150
F12 0.00018 0.00053 -0.00029
F13 -0.00037 -0.00031 -0.00212
F14 0.00374 0.00652 -0.00790
F15 0.00000 -0.00026 -0.00059
F16 0.00146 0.00409 0.00264
F17 -0.00198 0.00321 0.00152
F18 -0.00109 -0.00056 0.00024
F19 -0.00334 -0.00188 0.00208
F20 -0.00200 -0.00063 -0.00649
F21 -0.00086 0.00523 0.00308
F22 -0.00033 0.00051 -0.00097
F23 0.00969 -0.00613 -0.00748
F24 0.00056 0.00196 -0.00080
F25 0.00028 -0.00133 0.00269
F26 0.00192 -0.00115 0.00342
F27 -0.00047 -0.00164 0.00243
F28 -0.00042 -0.00118 -0.00440
F29 -0.00007 -0.00196 -0.00087
F30 -0.00094 0.03475 0.05034
F31 -0.00509 -0.00162 0.00187
F32 -0.00064 -0.00154 0.00111
V1 0.00196 0.00042 0.00798
V2 0.00105 0.00021 0.00385
V3 0.00088 -0.00047 0.00456
Dy1 0.00023 -0.00062 0.00469
Dy2 0.00062 -0.00516 -0.01001
Dy3 0.00440 0.00470 0.00484
Pb1 -0.00153 -0.00068 0.00266
Pb2 0.00473 -0.01057 -0.01736

F31 moved by 0.01500 0.00002 0.00000
F1 -0.00673 0.00214 -0.00419
F2 0.00033 0.00007 -0.00068
F3 0.00041 0.00078 -0.00090
F4 -0.00033 0.00015 -0.00125
F5 0.00049 -0.00010 -0.00141
F6 0.00262 -0.01516 -0.01902
F7 -0.00023 -0.00002 0.00063
F8 0.00006 -0.00020 -0.00010
F9 -0.00024 -0.00121 -0.00015
F10 -0.00081 0.00053 -0.00206
F11 0.00237 0.00201 -0.00140
F12 0.00046 0.00003 -0.00016
F13 -0.00028 -0.00021 -0.00192
F14 0.00083 -0.00087 -0.00313
F15 -0.00032 -0.00066 -0.00044
F16 0.00913 0.02498 0.00953
F17 -0.00120 0.00010 -0.00219
F18 -0.00080 -0.00036 0.00020
F19 0.00140 0.00018 -0.00196
F20 -0.00135 -0.00074 -0.00850
F21 -0.00126 0.00120 0.00384
F22 -0.00054 0.00088 -0.00091
F23 0.03403 0.00720 -0.02315
F24 0.00042 0.00179 -0.00008
F25 -0.00034 0.00145 0.00070
F26 0.04308 -0.00987 0.01283
F27 0.00128 0.00186 -0.00058
F28 -0.00062 -0.00114 -0.00306
F29 0.00054 -0.00418 -0.00141
F30 0.00059 -0.00146 -0.00043
F31 -0.35822 -0.10801 0.12435
F32 -0.00129 -0.00043 -0.00142
V1 0.27566 0.09828 -0.09603
V2 0.00080 0.00039 0.00526
V3 -0.00276 0.00056 -0.00089
Dy1 0.00002 0.00008 0.00205
Dy2 -0.00236 -0.00201 0.00866
Dy3 0.00062 0.00049 0.00448
Pb1 0.00064 0.00074 0.00458
Pb2 0.00390 0.00079 0.00027

F31 moved by -0.01500 -0.00002 0.00000
F1 0.00622 -0.00145 0.00164
F2 -0.00006 -0.00084 0.00225
F3 -0.00174 0.00035 -0.00462
F4 0.00072 0.00081 0.00128
F5 -0.00041 0.00037 0.00103
F6 -0.00346 0.00952 0.01649
F7 0.00058 -0.00031 0.00255
F8 0.00041 -0.00098 0.00094
F9 -0.00032 -0.00086 0.00122
F10 0.00016 0.00067 -0.00030
F11 -0.00058 0.00026 -0.00044
F12 -0.00043 0.00143 0.00095
F13 0.00083 0.00035 0.00403
F14 -0.00041 -0.00023 -0.00012
F15 0.00031 0.00032 0.00073
F16 -0.00579 -0.01384 -0.00039
F17 0.00016 0.00014 0.00163
F18 -0.00170 -0.00094 0.00136
F19 -0.00009 0.00097 0.00117
F20 -0.00222 -0.00037 0.00014
F21 0.00028 -0.00092 -0.00078
F22 -0.00048 0.00059 0.00053
F23 -0.03084 -0.00603 0.01945
F24 0.00050 0.00252 -0.00002
F25 0.00129 -0.00197 0.00161
F26 -0.03793 0.00654 -0.00284
F27 0.00034 -0.00017 0.00035
F28 -0.00222 -0.00191 -0.00190
F29 -0.00101 0.00155 0.00119
F30 -0.00068 0.00205 -0.00092
F31 0.37159 0.11550 -0.13043
F32 -0.00102 -0.00103 0.00074
V1 -0.29707 -0.11047 0.10679
V2 0.00108 -0.00037 -0.00999
V3 0.00484 -0.00172 -0.00083
Dy1 -0.00054 -0.00077 -0.00409
Dy2 0.00328 0.00060 -0.00420
Dy3 0.00022 0.00042 -0.00334
Pb1 0.00080 0.00106 -0.00389
Pb2 -0.00461 -0.00074 0.00100

F31 moved by 0.00287 0.01472 0.00002
F1 0.00218 0.00841 -0.02132
F2 0.00023 -0.00022 0.00012
F3 -0.00033 0.00118 -0.00222
F4 -0.00008 0.00030 -0.00066
F5 0.00028 -0.00001 -0.00086
F6 -0.01283 -0.00530 0.01067
F7 -0.00002 0.00009 0.00112
F8 0.00016 -0.00041 0.00013
F9 -0.00022 -0.00136 0.00021
F10 -0.00041 0.00069 -0.00137
F11 0.00241 0.00236 -0.00156
F12 0.00028 0.00028 0.00010
F13 0.00000 -0.00008 -0.00046
F14 0.00067 -0.00086 -0.00270
F15 -0.00023 -0.00051 -0.00013
F16 0.02378 0.02372 0.00641
F17 -0.00096 -0.00021 -0.00180
F18 -0.00101 -0.00049 0.00047
F19 0.00082 0.00091 -0.00033
F20 -0.00158 -0.00075 -0.00647
F21 -0.00061 0.00188 0.00340
F22 -0.00059 0.00095 -0.00059
F23 0.01518 0.00981 -0.01525
F24 0.00019 0.00258 0.00019
F25 -0.00047 0.00238 0.00077
F26 0.00637 -0.01353 0.01056
F27 0.00119 0.00226 -0.00057
F28 -0.00092 -0.00110 -0.00275
F29 -0.00039 0.00008 0.00069
F30 0.00041 -0.00192 -0.00003
F31 -0.18099 -0.10727 0.06753
F32 -0.00123 -0.00033 -0.00105
V1 0.14615 0.08379 -0.05476
V2 0.00087 0.00050 0.00181
V3 -0.00059 -0.00425 -0.00072
Dy1 -0.00012 -0.00010 0.00042
Dy2 0.00105 -0.00091 0.00927
Dy3 0.00056 0.00012 0.00214
Pb1 0.00065 0.00086 0.00297
Pb2 0.00016 -0.00347 -0.00342

F31 moved by -0.00287 -0.01472 -0.00002
F1 -0.00296 -0.00798 0.01943
F2 0.00004 -0.00054 0.00142
F3 -0.00102 -0.00002 -0.00332
F4 0.00046 0.00065 0.00067
F5 -0.00019 0.00026 0.00046
F6 0.01176 -0.00072 -0.01341
F7 0.00035 -0.00041 0.00203
F8 0.00032 -0.00079 0.00071
F9 -0.00034 -0.00072 0.00085
F10 -0.00025 0.00050 -0.00100
F11 -0.00057 -0.00004 -0.00030
F12 -0.00025 0.00117 0.00067
F13 0.00054 0.00022 0.00253
F14 -0.00023 -0.00024 -0.00058
F15 0.00023 0.00017 0.00040
F16 -0.02147 -0.01286 0.00283
F17 -0.00010 0.00045 0.00121
F18 -0.00150 -0.00081 0.00108
F19 0.00051 0.00024 -0.00047
F20 -0.00199 -0.00037 -0.00192
F21 -0.00037 -0.00155 -0.00026
F22 -0.00043 0.00053 0.00019
F23 -0.01116 -0.00858 0.01076
F24 0.00071 0.00175 -0.00029
F25 0.00139 -0.00285 0.00153
F26 -0.00022 0.00977 -0.00021
F27 0.00044 -0.00054 0.00034
F28 -0.00191 -0.00194 -0.00223
F29 -0.00008 -0.00269 -0.00091
F30 -0.00045 0.00242 -0.00134
F31 0.17705 0.10456 -0.06493
F32 -0.00109 -0.00113 0.00035
V1 -0.15051 -0.08444 0.05657
V2 0.00100 -0.00045 -0.00642
V3 0.00268 0.00294 -0.00096
Dy1 -0.00039 -0.00058 -0.00239
Dy2 -0.00026 -0.00059 -0.00458
Dy3 0.00029 0.00078 -0.00094
Pb1 0.00078 0.00094 -0.00220
Pb2 -0.00081 0.00353 0.00458

F31 moved by 0.00248 0.00321 0.01444
F1 -0.00679 -0.01467 0.01246
F2 -0.00004 -0.00087 0.00216
F3 -0.00109 0.00074 -0.00381
F4 0.00068 0.00078 0.00114
F5 -0.00036 0.00035 0.00087
F6 -0.02028 0.00727 0.01636
F7 0.00059 -0.00026 0.00241
F8 0.00033 -0.00085 0.00083
F9 -0.00028 -0.00106 0.00114
F10 0.00014 0.00074 -0.00014
F11 0.00070 0.00098 -0.00088
F12 -0.00024 0.00114 0.00086
F13 0.00075 0.00029 0.00352
F14 -0.00011 -0.00054 -0.00068
F15 0.00005 0.00006 0.00071
F16 0.01367 0.01432 -0.00315
F17 -0.00023 0.00009 0.00101
F18 -0.00155 -0.00086 0.00124
F19 0.00019 0.00107 0.00106
F20 -0.00247 -0.00052 -0.00047
F21 -0.00006 0.00086 0.00111
F22 -0.00053 0.00072 0.00044
F23 0.01008 0.00298 -0.00071
F24 0.00048 0.00200 -0.00002
F25 0.00018 -0.00006 0.00109
F26 0.01308 -0.00126 -0.00337
F27 0.00091 0.00057 0.00067
F28 -0.00179 -0.00162 -0.00181
F29 -0.00074 0.00069 0.00086
F30 0.00017 0.00026 0.00014
F31 0.03229 0.00269 -0.06108
F32 -0.00106 -0.00081 0.00047
V1 -0.03625 -0.01114 0.04773
V2 0.00111 0.00001 -0.00802
V3 0.00196 -0.00130 -0.00083
Dy1 -0.00046 -0.00070 -0.00414
Dy2 -0.00194 0.00023 0.00006
Dy3 0.00012 0.00028 -0.00314
Pb1 0.00080 0.00099 -0.00316
Pb2 -0.00198 -0.00352 -0.00298

F31 moved by -0.00248 -0.00321 -0.01444
F1 0.00585 0.01481 -0.01457
F2 0.00031 0.00011 -0.00064
F3 -0.00023 0.00041 -0.00168
F4 -0.00030 0.00017 -0.00114
F5 0.00045 -0.00010 -0.00128
F6 0.01860 -0.01285 -0.01869
F7 -0.00025 -0.00005 0.00075
F8 0.00014 -0.00033 0.00000
F9 -0.00027 -0.00102 -0.00009
F10 -0.00080 0.00046 -0.00224
F11 0.00111 0.00130 -0.00096
F12 0.00028 0.00030 -0.00009
F13 -0.00021 -0.00015 -0.00151
F14 0.00056 -0.00056 -0.00263
F15 -0.00004 -0.00041 -0.00044
F16 -0.01056 -0.00286 0.01274
F17 -0.00083 0.00015 -0.00163
F18 -0.00094 -0.00043 0.00030
F19 0.00113 0.00009 -0.00186
F20 -0.00104 -0.00059 -0.00806
F21 -0.00092 -0.00056 0.00200
F22 -0.00049 0.00076 -0.00085
F23 -0.00565 -0.00150 -0.00409
F24 0.00042 0.00233 -0.00007
F25 0.00073 -0.00038 0.00120
F26 -0.00722 -0.00246 0.01395
F27 0.00073 0.00116 -0.00091
F28 -0.00104 -0.00142 -0.00316
F29 0.00031 -0.00342 -0.00111
F30 -0.00020 0.00024 -0.00149
F31 -0.04419 -0.00590 0.06733
F32 -0.00126 -0.00064 -0.00118
V1 0.03972 0.01002 -0.04998
V2 0.00075 0.00001 0.00353
V3 0.00010 0.00012 -0.00092
Dy1 -0.00004 0.00003 0.00219
Dy2 0.00270 -0.00174 0.00472
Dy3 0.00074 0.00062 0.00439
Pb1 0.00063 0.00081 0.00397
Pb2 0.00130 0.00355 0.00417

F32 moved by 0.01500 0.00002 0.00000
F1 0.00112 -0.00012 -0.00033
F2 0.00314 0.00329 -0.00628
F3 -0.00045 0.00054 -0.00221
F4 0.00064 0.00151 0.00056
F5 -0.00441 0.00277 0.00404
F6 -0.00038 -0.00232 -0.00097
F7 0.00048 -0.00023 0.00244
F8 0.00051 -0.00135 0.00058
F9 -0.00227 0.00482 0.00011
F10 0.00402 -0.00105 -0.00113
F11 0.00073 0.00105 -0.00071
F12 -0.00011 0.00089 0.00026
F13 -0.00145 -0.00016 -0.00286
F14 0.01475 -0.01174 -0.00473
F15 -0.00004 -0.00019 0.00002
F16 0.00166 0.00601 0.00494
F17 -0.00111 0.01655 -0.01366
F18 -0.00194 -0.00112 0.00102
F19 -0.00105 0.00399 0.00228
F20 -0.00179 -0.00059 -0.00405
F21 -0.00052 0.00042 0.00220
F22 0.02495 -0.00766 0.00514
F23 0.00119 0.00032 -0.00183
F24 0.00042 0.00223 0.00015
F25 -0.00035 -0.00106 0.00045
F26 0.00314 -0.00202 0.00544
F27 0.01844 0.00427 0.00746
F28 -0.00166 -0.00165 -0.00198
F29 -0.00025 -0.00120 0.00009
F30 -0.00017 -0.00010 -0.00112
F31 -0.00526 -0.00141 0.00281
F32 -0.07870 -0.03315 -0.00235
V1 0.00037 -0.00079 -0.00132
V2 0.00162 0.00152 -0.00151
V3 0.00100 -0.00056 -0.00267
Dy1 0.00018 -0.00372 -0.00236
Dy2 0.00851 0.00831 -0.00005
Dy3 0.00945 0.01330 0.00873
Pb1 0.00685 0.00160 0.00251
Pb2 -0.00127 -0.00112 0.00087

F32 moved by -0.01500 -0.00002 0.00000
F1 -0.00186 0.00063 -0.00196
F2 -0.00291 -0.00409 0.00791
F3 -0.00088 0.00061 -0.00330
F4 -0.00025 -0.00054 -0.00054
F5 0.00443 -0.00259 -0.00448
F6 -0.00068 -0.00353 -0.00174
F7 -0.00013 -0.00009 0.00073
F8 -0.00003 0.00016 0.00025
F9 0.00176 -0.00697 0.00096
F10 -0.00470 0.00221 -0.00123
F11 0.00107 0.00122 -0.00113
F12 0.00013 0.00057 0.00052
F13 0.00204 0.00035 0.00485
F14 -0.01442 0.01098 0.00140
F15 0.00005 -0.00015 0.00025
F16 0.00158 0.00561 0.00445
F17 -0.00018 -0.01620 0.01290
F18 -0.00058 -0.00019 0.00053
F19 0.00242 -0.00278 -0.00307
F20 -0.00177 -0.00052 -0.00433
F21 -0.00046 -0.00014 0.00087
F22 -0.02558 0.00897 -0.00513
F23 0.00277 0.00104 -0.00255
F24 0.00048 0.00211 -0.00024
F25 0.00124 0.00062 0.00194
F26 0.00278 -0.00173 0.00496
F27 -0.01715 -0.00271 -0.00808
F28 -0.00118 -0.00140 -0.00297
F29 -0.00021 -0.00146 -0.00030
F30 0.00012 0.00062 -0.00025
F31 -0.00499 -0.00131 0.00253
F32 0.07652 0.03144 0.00099
V1 0.00094 -0.00099 0.00051
V2 0.00025 -0.00150 -0.00307
V3 0.00108 -0.00063 0.00093
Dy1 -0.00071 0.00306 0.00034
Dy2 -0.00797 -0.00957 0.00438
Dy3 -0.00948 -0.01365 -0.00719
Pb1 -0.00423 0.00148 -0.00098
Pb2 0.00071 0.00113 0.00031

F32 moved by 0.00287 0.01472 0.00002
F1 -0.00240 0.00090 -0.00413
F2 0.00406 0.00741 -0.01056
F3 -0.00053 0.00053 -0.00239
F4 0.00110 0.00162 0.00198
F5 -0.00345 0.00785 0.01305
F6 -0.00016 -0.00052 0.00018
F7 0.00049 -0.00019 0.00269
F8 0.00093 -0.00261 0.00042
F9 -0.00377 0.01245 0.00042
F10 0.00131 0.00459 0.00449
F11 0.00077 0.00104 -0.00077
F12 -0.00065 0.00173 -0.00004
F13 -0.00085 0.00067 -0.01228
F14 -0.00971 0.00589 -0.00138
F15 0.00050 0.00057 -0.00062
F16 0.00160 0.00579 0.00443
F17 0.01131 0.02950 -0.02487
F18 -0.00226 -0.00143 0.00062
F19 0.00004 0.01102 0.00852
F20 -0.00179 -0.00055 -0.00546
F21 -0.00037 0.00048 0.00221
F22 0.01043 -0.01361 -0.00067
F23 0.00285 0.00115 -0.00393
F24 0.00049 0.00198 -0.00007
F25 0.00176 -0.00474 0.00343
F26 0.00271 -0.00144 0.00490
F27 0.00844 -0.00341 0.00637
F28 -0.00161 -0.00163 -0.00206
F29 -0.00022 -0.00125 -0.00004
F30 -0.00141 0.00587 -0.00098
F31 -0.00486 -0.00103 0.00249
F32 -0.04744 -0.11072 0.01007
V1 0.00046 -0.00390 0.00180
V2 0.00191 0.00231 0.00512
V3 0.00086 -0.00024 -0.00213
Dy1 0.00103 -0.00772 -0.00388
Dy2 0.00872 0.01664 0.00938
Dy3 0.00900 0.01963 0.00965
Pb1 0.00703 0.02171 -0.00448
Pb2 0.00367 -0.00625 -0.01152

F32 moved by -0.00287 -0.01472 -0.00002
F1 0.00168 -0.00040 0.00186
F2 -0.00389 -0.00832 0.01238
F3 -0.00080 0.00061 -0.00312
F4 -0.00074 -0.00070 -0.00201
F5 0.00344 -0.00760 -0.01327
F6 -0.00090 -0.00535 -0.00292
F7 -0.00014 -0.00013 0.00049
F8 -0.00046 0.00143 0.00042
F9 0.00327 -0.01463 0.00067
F10 -0.00206 -0.00343 -0.00704
F11 0.00102 0.00123 -0.00107
F12 0.00067 -0.00027 0.00082
F13 0.00143 -0.00047 0.01447
F14 0.01003 -0.00699 -0.00192
F15 -0.00048 -0.00090 0.00090
F16 0.00163 0.00583 0.00496
F17 -0.01187 -0.02831 0.02330
F18 -0.00023 0.00014 0.00092
F19 0.00129 -0.01011 -0.00961
F20 -0.00177 -0.00056 -0.00292
F21 -0.00062 -0.00018 0.00088
F22 -0.01162 0.01511 0.00019
F23 0.00108 0.00020 -0.00042
F24 0.00041 0.00235 -0.00002
F25 -0.00087 0.00437 -0.00100
F26 0.00322 -0.00231 0.00551
F27 -0.00681 0.00529 -0.00659
F28 -0.00124 -0.00141 -0.00288
F29 -0.00025 -0.00141 -0.00016
F30 0.00137 -0.00543 -0.00040
F31 -0.00539 -0.00169 0.00286
F32 0.04539 0.10881 -0.01144
V1 0.00085 0.00217 -0.00262
V2 -0.00006 -0.00232 -0.00975
V3 0.00123 -0.00095 0.00036
Dy1 -0.00152 0.00710 0.00182
Dy2 -0.00808 -0.01757 -0.00531
Dy3 -0.01028 -0.02166 -0.00770
Pb1 -0.00350 -0.01748 0.00653
Pb2 -0.00440 0.00604 0.01280

F32 moved by 0.00248 0.00321 0.01444
F1 0.00342 -0.00133 0.00306
F2 0.00172 0.00260 -0.00452
F3 0.00057 0.00037 0.00032
F4 0.00080 0.00186 0.00043
F5 -0.00234 0.01263 0.01293
F6 -0.00008 -0.00121 0.00049
F7 0.00187 -0.00065 0.00516
F8 0.00030 -0.00101 0.00141
F9 -0.00059 0.00223 -0.00199
F10 -0.00353 0.00186 -0.00648
F11 0.00010 0.00079 0.00013
F12 0.00035 0.00020 0.00099
F13 -0.00122 -0.00554 0.01025
F14 0.00323 -0.00161 -0.01045
F15 -0.00063 -0.00079 0.00107
F16 0.00176 0.00711 0.00634
F17 -0.00889 -0.00924 -0.00964
F18 -0.00152 -0.00101 0.00162
F19 0.00258 0.00829 -0.00008
F20 -0.00156 -0.00073 -0.00091
F21 -0.00114 0.00063 0.00303
F22 0.01360 -0.00538 0.00009
F23 -0.00006 -0.00048 0.00013
F24 0.00021 0.00283 0.00117
F25 -0.00163 0.00260 0.01133
F26 0.00407 -0.00298 0.00701
F27 0.01214 0.00495 0.00317
F28 -0.00286 -0.00218 0.00023
F29 -0.00034 -0.00082 0.00100
F30 0.00055 -0.00232 -0.00156
F31 -0.00612 -0.00178 0.00376
F32 -0.02286 -0.01835 -0.06181
V1 0.00045 0.00032 -0.00923
V2 0.00047 0.00210 -0.01267
V3 0.00098 -0.00061 -0.01022
Dy1 0.00109 -0.00434 -0.00690
Dy2 -0.00294 0.01539 0.00512
Dy3 -0.00005 0.00269 0.02834
Pb1 0.00444 0.00382 0.02920
Pb2 0.00368 -0.01084 -0.00137

F32 moved by -0.00248 -0.00321 -0.01444
F1 -0.00424 0.00185 -0.00541
F2 -0.00142 -0.00330 0.00595
F3 -0.00191 0.00078 -0.00585
F4 -0.00042 -0.00090 -0.00045
F5 0.00233 -0.01201 -0.01292
F6 -0.00098 -0.00465 -0.00320
F7 -0.00153 0.00033 -0.00200
F8 0.00018 -0.00019 -0.00057
F9 0.00002 -0.00423 0.00304
F10 0.00292 -0.00064 0.00423
F11 0.00170 0.00148 -0.00197
F12 -0.00032 0.00125 -0.00023
F13 0.00171 0.00553 -0.00807
F14 -0.00267 0.00041 0.00719
F15 0.00064 0.00045 -0.00080
F16 0.00148 0.00451 0.00304
F17 0.00779 0.00934 0.00923
F18 -0.00098 -0.00030 -0.00009
F19 -0.00132 -0.00732 -0.00071
F20 -0.00201 -0.00038 -0.00749
F21 0.00017 -0.00035 0.00006
F22 -0.01428 0.00669 -0.00049
F23 0.00404 0.00185 -0.00451
F24 0.00069 0.00150 -0.00126
F25 0.00264 -0.00316 -0.00939
F26 0.00185 -0.00077 0.00339
F27 -0.01081 -0.00332 -0.00343
F28 0.00003 -0.00086 -0.00520
F29 -0.00012 -0.00183 -0.00121
F30 -0.00061 0.00294 0.00023
F31 -0.00412 -0.00094 0.00157
F32 0.01981 0.01558 0.06122
V1 0.00087 -0.00214 0.00846
V2 0.00139 -0.00205 0.00811
V3 0.00110 -0.00058 0.00852
Dy1 -0.00156 0.00359 0.00493
Dy2 0.00342 -0.01654 -0.00137
Dy3 0.00092 -0.00171 -0.02718
Pb1 -0.00195 -0.00079 -0.02781
Pb2 -0.00442 0.01096 0.00241

V1 moved by 0.01500 0.00002 0.00000
F1 0.01624 -0.01084 0.00274
F2 0.00014 -0.00033 0.00092
F3 -0.00177 0.00155 -0.00553
F4 0.00026 0.00049 0.00019
F5 -0.00009 0.00014 0.00010
F6 0.02265 -0.00343 -0.00321
F7 -0.00008 0.00011 0.00150
F8 0.00021 -0.00066 0.00057
F9 -0.00037 -0.00051 0.00072
F10 0.00008 0.00083 -0.00101
F11 -0.00152 0.00120 -0.00040
F12 -0.00027 0.00109 0.00045
F13 0.00019 0.00012 0.00157
F14 -0.00027 0.00031 -0.00060
F15 0.00000 -0.00007 0.00046
F16 0.02938 0.02211 0.01512
F17 0.00096 -0.00130 0.00218
F18 -0.00160 -0.00084 0.00096
F19 -0.00044 0.00001 0.00013
F20 -0.00306 -0.00038 -0.00294
F21 0.00012 0.00106 -0.00165
F22 -0.00036 0.00048 -0.00020
F23 0.07871 0.01708 -0.03196
F24 -0.00021 0.00544 -0.00055
F25 0.00466 -0.00871 0.00456
F26 0.14662 -0.11439 0.13143
F27 -0.00122 0.00097 -0.00300
F28 -0.00160 -0.00139 -0.00257
F29 -0.00258 0.00311 0.00117
F30 -0.00851 0.00235 -0.00105
F31 0.29291 0.09946 -0.11324
F32 -0.00145 -0.00089 -0.00047
V1 -0.63034 -0.02050 0.00953
V2 0.00253 -0.00006 -0.00470
V3 0.00801 -0.01024 0.00119
Dy1 -0.00045 -0.00062 -0.00124
Dy2 0.05569 0.00993 -0.01071
Dy3 0.00090 -0.00013 0.00057
Pb1 0.00030 0.00145 -0.00032
Pb2 -0.00437 0.00605 0.00928

V1 moved by -0.01500 -0.00002 0.00000
F1 -0.01625 0.01026 -0.00349
F2 0.00013 -0.00042 0.00062
F3 0.00042 -0.00041 -0.00001
F4 0.00012 0.00047 -0.00017
F5 0.00017 0.00011 -0.00049
F6 -0.02398 -0.00411 -0.00108
F7 0.00042 -0.00043 0.00167
F8 0.00027 -0.00053 0.00027
F9 -0.00019 -0.00155 0.00034
F10 -0.00073 0.00036 -0.00136
F11 0.00327 0.00104 -0.00141
F12 0.00029 0.00038 0.00033
F13 0.00036 0.00003 0.00051
F14 0.00070 -0.00139 -0.00266
F15 0.00003 -0.00026 -0.00019
F16 -0.02560 -0.00693 -0.00367
F17 -0.00201 0.00156 -0.00277
F18 -0.00090 -0.00046 0.00059
F19 0.00174 0.00112 -0.00095
F20 -0.00050 -0.00073 -0.00535
F21 -0.00106 -0.00080 0.00470
F22 -0.00066 0.00098 -0.00019
F23 -0.08460 -0.01931 0.03511
F24 0.00109 -0.00108 0.00045
F25 -0.00372 0.00825 -0.00229
F26 -0.14370 0.11720 -0.12821
F27 0.00283 0.00070 0.00277
F28 -0.00125 -0.00166 -0.00240
F29 0.00214 -0.00571 -0.00137
F30 0.00851 -0.00181 -0.00036
F31 -0.27986 -0.09202 0.10694
F32 -0.00087 -0.00059 -0.00021
V1 0.62011 0.00484 -0.00126
V2 -0.00068 0.00007 -0.00001
V3 -0.00581 0.00906 -0.00295
Dy1 -0.00006 -0.00007 -0.00073
Dy2 -0.05490 -0.01151 0.01556
Dy3 -0.00005 0.00104 0.00064
Pb1 0.00113 0.00035 0.00106
Pb2 0.00368 -0.00593 -0.00802

V1 moved by 0.00287 0.01472 0.00002
F1 -0.00177 0.04143 -0.01273
F2 0.00030 0.00104 -0.00107
F3 -0.00175 -0.00707 -0.00171
F4 -0.00009 0.00034 -0.00040
F5 0.00018 0.00003 -0.00028
F6 -0.01196 0.03944 0.00921
F7 -0.00046 -0.00160 0.00006
F8 0.00057 -0.00136 0.00062
F9 -0.00077 0.00194 -0.00009
F10 -0.00247 -0.00099 -0.00400
F11 -0.00172 -0.00425 0.00032
F12 -0.00096 0.00254 0.00027
F13 0.00012 0.00011 0.00089
F14 -0.00129 0.00139 0.00163
F15 0.00145 0.00165 -0.00036
F16 0.01972 0.27902 0.16716
F17 0.00218 0.00352 0.00568
F18 -0.00164 -0.00089 0.00102
F19 0.00542 -0.00600 -0.01244
F20 -0.00150 0.00005 0.00053
F21 -0.00432 -0.01356 -0.00019
F22 0.00035 -0.00102 -0.00006
F23 0.04405 0.03650 -0.02174
F24 0.00363 -0.00785 -0.00104
F25 0.00716 -0.02232 0.00414
F26 -0.09155 0.11666 -0.10029
F27 -0.00168 -0.00904 0.00186
F28 -0.00321 -0.00486 -0.00546
F29 0.00261 -0.01304 -0.00467
F30 -0.01021 0.02224 -0.00542
F31 0.15433 0.08056 -0.06227
F32 -0.00111 -0.00381 0.00154
V1 -0.13074 -0.62829 0.02845
V2 -0.00001 -0.00291 -0.00777
V3 0.00139 0.04009 0.00389
Dy1 -0.00028 -0.00139 0.00443
Dy2 -0.00421 -0.00179 -0.04390
Dy3 -0.00018 0.00480 0.00745
Pb1 0.00076 0.00040 -0.00331
Pb2 0.02967 0.05836 0.05005

V1 moved by -0.00287 -0.01472 -0.00002
F1 0.00158 -0.04106 0.01102
F2 -0.00004 -0.00182 0.00266
F3 0.00057 0.00822 -0.00359
F4 0.00049 0.00063 0.00045
F5 -0.00011 0.00024 -0.00008
F6 0.01108 -0.03904 -0.00647
F7 0.00084 0.00127 0.00319
F8 -0.00011 0.00019 0.00022
F9 0.00021 -0.00402 0.00117
F10 0.00184 0.00221 0.00167
F11 0.00346 0.00650 -0.00208
F12 0.00100 -0.00110 0.00052
F13 0.00043 0.00004 0.00123
F14 0.00172 -0.00249 -0.00489
F15 -0.00145 -0.00200 0.00064
F16 -0.01685 -0.28644 -0.17391
F17 -0.00322 -0.00329 -0.00624
F18 -0.00085 -0.00040 0.00053
F19 -0.00430 0.00717 0.01179
F20 -0.00207 -0.00116 -0.00892
F21 0.00347 0.01397 0.00301
F22 -0.00137 0.00250 -0.00032
F23 -0.04147 -0.03469 0.01813
F24 -0.00274 0.01222 0.00100
F25 -0.00620 0.02189 -0.00196
F26 0.09414 -0.12070 0.10737
F27 0.00327 0.01071 -0.00212
F28 0.00035 0.00181 0.00059
F29 -0.00308 0.01034 0.00452
F30 0.01021 -0.02175 0.00406
F31 -0.15928 -0.08439 0.06488
F32 -0.00120 0.00235 -0.00221
V1 0.13104 0.64015 -0.01409
V2 0.00187 0.00293 0.00312
V3 0.00063 -0.04129 -0.00601
Dy1 -0.00023 0.00073 -0.00656
Dy2 0.00499 0.00052 0.04841
Dy3 0.00103 -0.00392 -0.00635
Pb1 0.00067 0.00141 0.00398
Pb2 -0.03033 -0.05837 -0.04841

V1 moved by 0.00248 0.00321 0.01444
F1 0.03426 -0.03566 0.07884
F2 0.00212 0.00549 -0.01448
F3 -0.00001 -0.00150 0.00247
F4 -0.00533 -0.00313 -0.01292
F5 0.00453 -0.00271 -0.01220
F6 -0.00538 0.04930 0.06091
F7 -0.00629 0.00138 -0.01084
F8 -0.00016 0.00070 -0.00376
F9 -0.00016 -0.00125 -0.00611
F10 -0.00502 -0.00112 -0.01148
F11 0.00126 0.00110 -0.00177
F12 0.00119 -0.00099 -0.00471
F13 -0.00483 -0.00185 -0.02307
F14 0.00405 -0.00090 -0.01278
F15 0.00085 -0.00065 -0.00589
F16 0.01716 0.22212 0.17793
F17 -0.00387 0.00092 -0.01577
F18 0.00052 0.00066 -0.00348
F19 0.00659 -0.00423 -0.01428
F20 -0.00391 -0.00066 -0.02272
F21 -0.00696 -0.00540 0.01197
F22 -0.00037 0.00106 -0.00686
F23 -0.06950 -0.02023 0.07904
F24 -0.00006 0.00494 -0.00340
F25 0.00017 0.00105 0.00244
F26 0.12420 -0.10763 0.15943
F27 0.00095 0.00448 -0.00683
F28 0.00242 -0.00173 -0.01411
F29 0.00224 -0.01211 -0.00489
F30 -0.00498 -0.00437 -0.00770
F31 -0.03424 -0.00769 0.04932
F32 -0.00208 0.00094 -0.00918
V1 -0.09672 -0.11550 -0.63453
V2 0.00165 -0.00181 0.04672
V3 0.00011 0.00919 0.01195
Dy1 0.00190 0.00192 0.03843
Dy2 0.01911 -0.01559 0.03547
Dy3 0.00290 0.00188 0.03861
Pb1 0.00003 -0.00025 0.04001
Pb2 0.02166 0.03989 0.03021

V1 moved by -0.00248 -0.00321 -0.01444
F1 -0.03205 0.03215 -0.07777
F2 -0.00185 -0.00623 0.01598
F3 -0.00133 0.00268 -0.00800
F4 0.00570 0.00407 0.01290
F5 -0.00445 0.00296 0.01179
F6 0.00420 -0.04824 -0.05919
F7 0.00659 -0.00168 0.01393
F8 0.00063 -0.00187 0.00458
F9 -0.00040 -0.00082 0.00716
F10 0.00437 0.00231 0.00912
F11 0.00057 0.00120 -0.00009
F12 -0.00114 0.00242 0.00547
F13 0.00535 0.00199 0.02506
F14 -0.00360 -0.00020 0.00945
F15 -0.00088 0.00028 0.00618
F16 -0.01429 -0.22762 -0.17613
F17 0.00285 -0.00066 0.01508
F18 -0.00299 -0.00194 0.00501
F19 -0.00535 0.00533 0.01351
F20 0.00036 -0.00046 0.01433
F21 0.00603 0.00570 -0.00894
F22 -0.00065 0.00042 0.00646
F23 0.07229 0.02093 -0.08475
F24 0.00097 -0.00063 0.00327
F25 0.00073 -0.00147 -0.00007
F26 -0.12464 0.11106 -0.15287
F27 0.00068 -0.00273 0.00660
F28 -0.00518 -0.00126 0.00908
F29 -0.00272 0.00953 0.00468
F30 0.00494 0.00478 0.00635
F31 0.02137 0.00406 -0.04280
F32 -0.00025 -0.00238 0.00846
V1 0.10533 0.12216 0.63735
V2 0.00023 0.00187 -0.05122
V3 0.00192 -0.01053 -0.01347
Dy1 -0.00239 -0.00262 -0.04028
Dy2 -0.01811 0.01393 -0.03085
Dy3 -0.00205 -0.00098 -0.03735
Pb1 0.00140 0.00203 -0.03911
Pb2 -0.02217 -0.03944 -0.02896

V2 moved by 0.01500 0.00002 0.00000
F1 -0.00058 0.00039 -0.00147
F2 -0.00953 -0.00129 -0.00556
F3 -0.00044 -0.00005 -0.00339
F4 -0.00684 0.00025 -0.00105
F5 0.00585 -0.00118 -0.00343
F6 -0.00066 -0.00322 -0.00173
F7 0.00837 -0.00468 0.00360
F8 0.10970 -0.11888 -0.00013
F9 0.00056 -0.00169 0.00055
F10 -0.00109 0.00066 -0.00182
F11 0.00195 0.00122 -0.00095
F12 0.03711 -0.03561 -0.00457
F13 0.02718 0.00260 0.01999
F14 -0.00040 -0.00092 -0.00118
F15 0.06760 0.02586 -0.01373
F16 0.00147 0.00626 0.00508
F17 -0.00040 0.00009 -0.00046
F18 0.27278 0.14893 -0.06458
F19 0.00102 0.00043 -0.00104
F20 0.02624 0.00057 0.03274
F21 -0.00047 0.00015 0.00143
F22 -0.00422 0.00091 0.00432
F23 0.00207 0.00078 -0.00241
F24 -0.00125 -0.00231 -0.00298
F25 0.00041 -0.00010 0.00102
F26 0.00190 -0.00122 0.00406
F27 0.00071 0.00123 -0.00010
F28 -0.00610 0.00239 -0.00279
F29 0.00124 -0.00291 0.00004
F30 0.00000 0.00010 -0.00077
F31 -0.00527 -0.00140 0.00289
F32 -0.00047 0.00014 -0.00113
V1 0.00227 -0.00217 0.00031
V2 -0.57988 -0.03207 0.01368
V3 -0.00321 0.00810 0.00131
Dy1 0.04959 0.00233 0.01498
Dy2 0.00062 -0.00092 0.00261
Dy3 0.00499 0.00047 0.01202
Pb1 -0.00231 0.00681 -0.00684
Pb2 -0.00049 0.00002 0.00145

V2 moved by -0.01500 -0.00002 0.00000
F1 -0.00017 0.00011 -0.00083
F2 0.00979 0.00059 0.00709
F3 -0.00087 0.00119 -0.00211
F4 0.00722 0.00064 0.00105
F5 -0.00574 0.00143 0.00299
F6 -0.00040 -0.00261 -0.00096
F7 -0.00800 0.00436 -0.00040
F8 -0.11183 0.12518 0.00083
F9 -0.00112 -0.00037 0.00051
F10 0.00047 0.00055 -0.00053
F11 -0.00012 0.00106 -0.00088
F12 -0.03615 0.03389 0.00493
F13 -0.02554 -0.00214 -0.01582
F14 0.00082 -0.00019 -0.00208
F15 -0.07579 -0.03329 0.01505
F16 0.00177 0.00536 0.00432
F17 -0.00064 0.00014 -0.00012
F18 -0.25539 -0.13571 0.05959
F19 0.00028 0.00073 0.00027
F20 -0.03069 -0.00162 -0.04489
F21 -0.00051 0.00014 0.00167
F22 0.00323 0.00053 -0.00467
F23 0.00188 0.00058 -0.00195
F24 0.00223 0.00655 0.00280
F25 0.00052 -0.00039 0.00129
F26 0.00402 -0.00253 0.00634
F27 0.00092 0.00047 -0.00011
F28 0.00329 -0.00543 -0.00220
F29 -0.00169 0.00022 -0.00024
F30 -0.00005 0.00045 -0.00059
F31 -0.00498 -0.00133 0.00246
F32 -0.00185 -0.00161 0.00044
V1 -0.00094 0.00039 -0.00117
V2 0.57149 0.02022 -0.01051
V3 0.00513 -0.00913 -0.00300
Dy1 -0.05010 -0.00327 -0.01690
Dy2 0.00018 -0.00054 0.00197
Dy3 -0.00411 0.00038 -0.01090
Pb1 0.00368 -0.00494 0.00755
Pb2 -0.00021 -0.00001 -0.00032

V2 moved by 0.00287 0.01472 0.00002
F1 -0.00028 0.00029 -0.00103
F2 0.00276 -0.00030 -0.01638
F3 -0.00104 -0.00190 -0.00345
F4 -0.00554 -0.01601 -0.00438
F5 -0.00079 -0.01081 0.00465
F6 -0.00056 -0.00292 -0.00151
F7 0.00150 -0.02194 0.00717
F8 -0.10971 0.17624 0.00018
F9 0.00038 -0.00723 -0.00199
F10 -0.00109 0.00133 -0.00314
F11 -0.00275 -0.00328 -0.00087
F12 -0.03916 0.11024 0.00954
F13 0.00952 0.02856 0.02072
F14 0.00027 -0.00159 -0.00099
F15 0.08040 0.07519 -0.01201
F16 0.00168 0.00707 0.00607
F17 -0.00031 -0.00051 0.00031
F18 0.19184 0.13523 -0.04715
F19 0.00089 0.00060 -0.00127
F20 0.00387 0.02406 0.00291
F21 -0.00044 0.00021 0.00124
F22 -0.00291 0.00227 0.00604
F23 0.00193 0.00075 -0.00210
F24 0.00658 -0.01539 -0.00966
F25 0.00028 0.00018 0.00115
F26 0.00226 -0.00097 0.00450
F27 0.00089 0.00180 0.00020
F28 -0.00736 -0.01697 0.00827
F29 0.00203 -0.01466 0.00072
F30 0.00013 -0.00036 -0.00080
F31 -0.00477 -0.00096 0.00255
F32 0.00045 0.00147 0.00090
V1 0.00091 -0.00402 -0.00143
V2 -0.13381 -0.61433 0.01173
V3 0.00498 0.05144 0.00219
Dy1 -0.00690 0.11550 0.01350
Dy2 0.00016 -0.00038 0.00102
Dy3 0.00042 -0.01295 0.01259
Pb1 0.00372 0.01585 -0.01238
Pb2 -0.00042 -0.00074 0.00236

V2 moved by -0.00287 -0.01472 -0.00002
F1 -0.00047 0.00022 -0.00127
F2 -0.00251 -0.00054 0.01802
F3 -0.00030 0.00305 -0.00210
F4 0.00597 0.01704 0.00454
F5 0.00086 0.01107 -0.00495
F6 -0.00050 -0.00292 -0.00119
F7 -0.00120 0.02168 -0.00418
F8 0.10023 -0.16706 0.00052
F9 -0.00093 0.00513 0.00309
F10 0.00045 -0.00013 0.00078
F11 0.00457 0.00558 -0.00100
F12 0.04547 -0.11729 -0.01014
F13 -0.00847 -0.02794 -0.01641
F14 0.00016 0.00050 -0.00227
F15 -0.08874 -0.08007 0.01334
F16 0.00155 0.00453 0.00331
F17 -0.00073 0.00075 -0.00089
F18 -0.18186 -0.13255 0.04506
F19 0.00042 0.00056 0.00049
F20 -0.00802 -0.02542 -0.01558
F21 -0.00054 0.00008 0.00184
F22 0.00188 -0.00074 -0.00645
F23 0.00202 0.00061 -0.00227
F24 -0.00567 0.01978 0.00947
F25 0.00065 -0.00066 0.00116
F26 0.00366 -0.00278 0.00591
F27 0.00073 -0.00009 -0.00043
F28 0.00457 0.01401 -0.01336
F29 -0.00251 0.01199 -0.00098
F30 -0.00018 0.00091 -0.00056
F31 -0.00548 -0.00176 0.00280
F32 -0.00277 -0.00293 -0.00159
V1 0.00042 0.00227 0.00057
V2 0.13540 0.61314 -0.01013
V3 -0.00286 -0.05279 -0.00355
Dy1 0.00620 -0.11659 -0.01569
Dy2 0.00065 -0.00109 0.00358
Dy3 0.00044 0.01395 -0.01130
Pb1 -0.00228 -0.01417 0.01298
Pb2 -0.00028 0.00075 -0.00119

V2 moved by 0.00248 0.00321 0.01444
F1 -0.00826 0.00610 -0.01607
F2 -0.00711 -0.01666 0.00985
F3 -0.00316 0.00045 -0.00734
F4 0.00531 0.00167 0.01198
F5 -0.00294 0.00588 0.00937
F6 -0.00327 -0.01400 -0.01518
F7 0.00983 -0.00829 0.02125
F8 -0.00013 0.00774 0.03407
F9 0.00193 -0.01537 -0.00347
F10 -0.00755 -0.00156 -0.01360
F11 -0.00339 -0.00372 -0.00038
F12 -0.01913 0.04568 0.03843
F13 0.00966 0.00638 0.10826
F14 0.00326 -0.00038 -0.00816
F15 0.03347 0.03123 0.03250
F16 0.00124 0.00232 -0.00143
F17 -0.00363 0.00050 -0.01062
F18 -0.00590 0.00079 0.03357
F19 0.00689 -0.00135 -0.01350
F20 0.05102 0.01272 0.41700
F21 0.00056 0.00022 -0.00519
F22 -0.00612 0.01188 -0.00394
F23 0.00987 0.00427 -0.01463
F24 0.00222 -0.01019 -0.00071
F25 0.00060 0.00060 -0.00484
F26 -0.00433 0.00429 -0.00672
F27 -0.00064 0.00308 -0.00925
F28 -0.01103 -0.00775 0.01447
F29 -0.00097 0.00671 0.00095
F30 -0.00057 -0.00053 -0.00664
F31 0.00231 0.00136 -0.00499
F32 0.00001 0.00700 -0.01227
V1 -0.00134 -0.00677 0.05002
V2 -0.08868 -0.12579 -0.69897
V3 0.01052 0.01879 -0.01105
Dy1 -0.00258 0.02608 -0.06029
Dy2 0.00364 -0.00530 0.03446
Dy3 0.03106 0.01714 0.07241
Pb1 -0.00361 -0.00982 0.00554
Pb2 0.00094 0.00467 0.03508

V2 moved by -0.00248 -0.00321 -0.01444
F1 0.00748 -0.00557 0.01374
F2 0.00744 0.01597 -0.00844
F3 0.00185 0.00069 0.00191
F4 -0.00496 -0.00071 -0.01202
F5 0.00305 -0.00563 -0.00988
F6 0.00220 0.00814 0.01245
F7 -0.00942 0.00796 -0.01796
F8 0.00227 -0.01141 -0.03300
F9 -0.00248 0.01341 0.00456
F10 0.00686 0.00276 0.01124
F11 0.00508 0.00589 -0.00142
F12 0.01864 -0.04306 -0.03655
F13 -0.01186 -0.00706 -0.12324
F14 -0.00280 -0.00073 0.00484
F15 -0.03208 -0.03033 -0.03125
F16 0.00199 0.00932 0.01080
F17 0.00258 -0.00025 0.01000
F18 0.00028 -0.00390 -0.03076
F19 -0.00558 0.00251 0.01272
F20 -0.05027 -0.01441 -0.38753
F21 -0.00153 0.00007 0.00824
F22 0.00516 -0.01046 0.00351
F23 -0.00590 -0.00290 0.01024
F24 -0.00141 0.01444 0.00076
F25 0.00033 -0.00107 0.00713
F26 0.01015 -0.00798 0.01698
F27 0.00227 -0.00138 0.00901
F28 0.00813 0.00462 -0.01931
F29 0.00049 -0.00918 -0.00110
F30 0.00052 0.00106 0.00526
F31 -0.01247 -0.00405 0.01024
F32 -0.00234 -0.00851 0.01160
V1 0.00265 0.00486 -0.05064
V2 0.08968 0.12916 0.67025
V3 -0.00824 -0.01986 0.00892
Dy1 0.00208 -0.02682 0.05858
Dy2 -0.00283 0.00383 -0.02978
Dy3 -0.03044 -0.01634 -0.07171
Pb1 0.00506 0.01162 -0.00458
Pb2 -0.00163 -0.00463 -0.03385

V3 moved by 0.01500 0.00002 0.00000
F1 -0.00038 0.00028 -0.00057
F2 0.00055 -0.00325 0.00367
F3 0.10520 -0.01666 0.14580
F4 0.00248 0.00028 0.00111
F5 -0.00138 0.00146 -0.00097
F6 -0.00122 -0.00156 -0.00136
F7 0.00652 0.00576 -0.00712
F8 -0.00283 0.00029 0.00084
F9 -0.00031 -0.00085 0.00056
F10 -0.00021 0.00060 -0.00066
F11 0.27974 0.10253 -0.09841
F12 0.00579 -0.00579 0.00305
F13 0.00075 -0.00030 0.00107
F14 0.00007 -0.00052 -0.00144
F15 -0.00141 0.00177 -0.00103
F16 -0.00033 0.00481 0.00408
F17 -0.00049 0.00010 -0.00022
F18 -0.00019 -0.00085 0.00010
F19 0.00080 0.00071 -0.00037
F20 -0.00111 -0.00111 -0.01024
F21 -0.00224 -0.00002 0.00386
F22 -0.00040 0.00059 -0.00011
F23 0.00148 0.00025 -0.00165
F24 0.05572 -0.09847 -0.04139
F25 -0.00025 0.00009 -0.00009
F26 0.00363 -0.00075 0.00423
F27 0.00102 0.00111 0.00029
F28 0.03054 0.00827 0.00561
F29 0.02716 -0.04541 -0.00876
F30 0.00007 -0.00038 -0.00038
F31 -0.00890 -0.00229 0.00449
F32 -0.00120 -0.00091 -0.00036
V1 0.00753 -0.00175 -0.00229
V2 -0.00318 0.00481 0.00709
V3 -0.55195 0.04815 0.01535
Dy1 0.04607 -0.00201 -0.02700
Dy2 -0.00032 0.00016 0.00210
Dy3 0.00078 0.00088 -0.00047
Pb1 -0.00007 0.00093 0.00070
Pb2 0.00251 -0.00088 0.00086

V3 moved by -0.01500 -0.00002 0.00000
F1 -0.00038 0.00023 -0.00173
F2 -0.00030 0.00247 -0.00209
F3 -0.10604 0.01694 -0.14519
F4 -0.00207 0.00068 -0.00106
F5 0.00146 -0.00120 0.00060
F6 0.00016 -0.00429 -0.00135
F7 -0.00653 -0.00609 0.00945
F8 0.00321 -0.00132 0.00006
F9 -0.00025 -0.00123 0.00052
F10 -0.00044 0.00060 -0.00169
F11 -0.30134 -0.11164 0.10725
F12 -0.00571 0.00716 -0.00222
F13 -0.00021 0.00044 0.00100
F14 0.00036 -0.00057 -0.00182
F15 0.00139 -0.00214 0.00130
F16 0.00355 0.00675 0.00528
F17 -0.00055 0.00014 -0.00035
F18 -0.00231 -0.00044 0.00146
F19 0.00051 0.00044 -0.00040
F20 -0.00249 0.00000 0.00188
F21 0.00126 0.00031 -0.00081
F22 -0.00062 0.00089 -0.00027
F23 0.00248 0.00112 -0.00272
F24 -0.05734 0.10155 0.04135
F25 0.00119 -0.00057 0.00240
F26 0.00230 -0.00300 0.00618
F27 0.00061 0.00060 -0.00051
F28 -0.02716 -0.00869 -0.01448
F29 -0.02741 0.04036 0.00866
F30 -0.00012 0.00091 -0.00098
F31 -0.00130 -0.00041 0.00083
F32 -0.00112 -0.00055 -0.00032
V1 -0.00627 0.00002 0.00153
V2 0.00514 -0.00494 -0.01173
V3 0.57338 -0.03613 -0.02888
Dy1 -0.04650 0.00152 0.02445
Dy2 0.00112 -0.00163 0.00247
Dy3 0.00007 0.00002 0.00161
Pb1 0.00150 0.00086 -0.00002
Pb2 -0.00323 0.00090 0.00031

V3 moved by 0.00287 0.01472 0.00002
F1 0.00019 -0.00161 -0.00134
F2 -0.00020 -0.00458 0.00482
F3 0.00276 0.03415 0.00160
F4 0.00219 0.00280 0.00211
F5 -0.00114 0.00253 0.00140
F6 -0.00062 -0.00650 -0.00270
F7 -0.00433 0.03407 -0.00568
F8 0.00580 -0.00781 -0.00260
F9 -0.00026 -0.00152 0.00078
F10 -0.00027 0.00047 -0.00069
F11 0.16220 0.10054 -0.05983
F12 0.00729 -0.01479 0.00283
F13 -0.00094 -0.00301 -0.00251
F14 0.00022 -0.00045 -0.00150
F15 -0.00677 -0.01209 0.00288
F16 0.00152 -0.00945 -0.00727
F17 -0.00056 0.00015 -0.00042
F18 -0.00994 -0.00835 0.00036
F19 0.00080 0.00059 -0.00025
F20 -0.00291 -0.00844 -0.00830
F21 -0.00155 0.00035 0.00424
F22 -0.00070 0.00131 -0.00061
F23 0.00078 -0.00164 -0.00282
F24 -0.07150 0.21636 0.07397
F25 -0.00045 0.00112 0.00096
F26 0.01102 -0.01375 0.01570
F27 0.00118 0.00155 0.00019
F28 0.01675 0.04228 0.00185
F29 -0.05865 0.31193 0.04210
F30 0.00027 -0.00112 -0.00052
F31 -0.00467 -0.00534 0.00289
F32 -0.00113 -0.00042 -0.00046
V1 -0.00752 0.04147 0.00172
V2 0.00842 0.05149 0.00625
V3 -0.06067 -0.73972 -0.03842
Dy1 0.00959 -0.00297 -0.03368
Dy2 0.00042 -0.00108 0.00451
Dy3 0.00139 0.00199 0.00071
Pb1 0.00086 -0.00076 -0.00018
Pb2 0.00117 0.00034 -0.00210

V3 moved by -0.00287 -0.01472 -0.00002
F1 -0.00099 0.00214 -0.00103
F2 0.00046 0.00382 -0.00325
F3 -0.00597 -0.03256 -0.01040
F4 -0.00180 -0.00184 -0.00210
F5 0.00121 -0.00227 -0.00178
F6 -0.00046 0.00058 -0.00005
F7 0.00542 -0.03460 0.01032
F8 -0.00532 0.00657 0.00348
F9 -0.00030 -0.00056 0.00029
F10 -0.00038 0.00073 -0.00167
F11 -0.16766 -0.09815 0.06086
F12 -0.00722 0.01615 -0.00196
F13 0.00149 0.00315 0.00459
F14 0.00021 -0.00065 -0.00176
F15 0.00675 0.01170 -0.00253
F16 0.00174 0.02103 0.01649
F17 -0.00049 0.00009 -0.00016
F18 0.00748 0.00709 0.00133
F19 0.00051 0.00056 -0.00053
F20 -0.00056 0.00728 0.00024
F21 0.00056 -0.00008 -0.00113
F22 -0.00032 0.00017 0.00023
F23 0.00318 0.00300 -0.00160
F24 0.08107 -0.22903 -0.08250
F25 0.00138 -0.00158 0.00137
F26 -0.00523 0.01020 -0.00556
F27 0.00046 0.00017 -0.00041
F28 -0.01823 -0.04513 -0.00761
F29 0.05053 -0.28843 -0.03789
F30 -0.00031 0.00164 -0.00084
F31 -0.00548 0.00262 0.00234
F32 -0.00118 -0.00104 -0.00022
V1 0.00890 -0.04323 -0.00206
V2 -0.00672 -0.05129 -0.01139
V3 0.06874 0.72886 0.04059
Dy1 -0.01004 0.00216 0.03158
Dy2 0.00039 -0.00042 0.00012
Dy3 -0.00053 -0.00108 0.00043
Pb1 0.00058 0.00256 0.00090
Pb2 -0.00186 -0.00028 0.00323

V3 moved by 0.00248 0.00321 0.01444
F1 -0.00430 0.00158 -0.00946
F2 0.00292 0.00843 -0.01478
F3 0.17009 -0.02215 0.32821
F4 -0.00524 -0.00502 -0.01753
F5 0.00389 -0.00405 -0.01455
F6 -0.00226 -0.00460 -0.00846
F7 -0.00014 0.01178 0.04933
F8 0.00376 -0.01096 -0.00146
F9 -0.00073 0.00174 -0.00589
F10 -0.00473 0.00022 -0.01282
F11 -0.01805 0.00064 0.04320
F12 -0.00196 0.00688 0.00071
F13 -0.00273 -0.00156 -0.01181
F14 0.00464 -0.00175 -0.01317
F15 0.00036 0.00506 0.00076
F16 -0.00014 -0.00541 -0.00100
F17 -0.00459 -0.00053 -0.01188
F18 -0.00666 -0.00539 0.00048
F19 0.00501 -0.00004 -0.01165
F20 -0.00086 -0.00245 0.00965
F21 0.00192 0.00226 -0.00844
F22 0.00054 -0.00141 -0.00630
F23 0.00447 0.00072 -0.00880
F24 -0.05300 0.14817 0.08095
F25 0.00117 -0.00219 -0.00768
F26 0.00408 -0.00284 0.00892
F27 -0.00111 0.00004 -0.00922
F28 -0.03970 -0.00719 0.05710
F29 -0.01506 0.07723 0.03670
F30 -0.00108 0.00283 -0.00649
F31 -0.00555 -0.00222 0.00299
F32 -0.00289 -0.00156 -0.00925
V1 0.00174 0.01270 0.01101
V2 0.00410 0.01409 -0.00999
V3 -0.07065 -0.19391 -0.62079
Dy1 0.02761 -0.02208 0.04241
Dy2 0.00206 0.00215 0.03566
Dy3 0.00247 -0.00061 0.03464
Pb1 -0.00035 0.00414 0.04036
Pb2 0.00097 -0.00267 0.03831

V3 moved by -0.00248 -0.00321 -0.01444
F1 0.00358 -0.00112 0.00723
F2 -0.00266 -0.00922 0.01633
F3 -0.15504 0.01899 -0.30837
F4 0.00559 0.00596 0.01762
F5 -0.00382 0.00433 0.01422
F6 0.00120 -0.00115 0.00581
F7 -0.00372 -0.01077 -0.05425
F8 -0.00332 0.00993 0.00231
F9 0.00017 -0.00380 0.00697
F10 0.00408 0.00097 0.01049
F11 0.02258 0.00252 -0.04602
F12 0.00198 -0.00544 0.00003
F13 0.00326 0.00171 0.01381
F14 -0.00419 0.00065 0.00990
F15 -0.00034 -0.00543 -0.00052
F16 0.00333 0.01694 0.01039
F17 0.00355 0.00078 0.01129
F18 0.00426 0.00419 0.00105
F19 -0.00372 0.00120 0.01088
F20 -0.00272 0.00129 -0.01806
F21 -0.00286 -0.00194 0.01148
F22 -0.00155 0.00287 0.00592
F23 -0.00059 0.00060 0.00450
F24 0.05659 -0.14811 -0.07928
F25 -0.00026 0.00172 0.00994
F26 0.00187 -0.00089 0.00151
F27 0.00274 0.00167 0.00900
F28 0.03735 0.00424 -0.06117
F29 0.01449 -0.07993 -0.03756
F30 0.00104 -0.00231 0.00514
F31 -0.00473 -0.00051 0.00238
F32 0.00057 0.00010 0.00855
V1 -0.00036 -0.01442 -0.01208
V2 -0.00231 -0.01436 0.00558
V3 0.05512 0.19895 0.60078
Dy1 -0.02838 0.02165 -0.04445
Dy2 -0.00128 -0.00356 -0.03109
Dy3 -0.00161 0.00152 -0.03347
Pb1 0.00178 -0.00237 -0.03971
Pb2 -0.00167 0.00262 -0.03710

Dy1 moved by 0.01500 0.00002 0.00000
F1 -0.00085 0.00056 -0.00203
F2 0.00905 -0.00038 0.00011
F3 -0.00455 0.00047 -0.00654
F4 0.04048 0.02665 0.02128
F5 0.00009 -0.00880 -0.00365
F6 -0.00067 -0.00333 -0.00203
F7 0.03362 -0.01403 0.01558
F8 -0.00131 0.00237 0.00062
F9 -0.00490 0.00132 0.00065
F10 -0.00040 0.00055 -0.00164
F11 -0.00069 0.00163 -0.00453
F12 0.00112 0.00687 0.00080
F13 -0.00286 0.00057 0.00018
F14 0.00403 -0.00090 -0.00627
F15 -0.00879 -0.00344 0.00593
F16 0.00161 0.00535 0.00432
F17 -0.00093 -0.00022 0.00026
F18 -0.00400 0.00145 0.00189
F19 0.00089 0.00059 -0.00092
F20 -0.00449 0.00057 -0.00138
F21 -0.00036 0.00022 0.00090
F22 0.00001 -0.00393 -0.00197
F23 0.00245 0.00089 -0.00294
F24 -0.00449 0.00437 0.00008
F25 0.00063 -0.00046 0.00075
F26 0.00276 -0.00155 0.00482
F27 0.00074 0.00057 -0.00082
F28 0.00451 -0.00259 -0.02940
F29 -0.00378 -0.00296 -0.00278
F30 -0.00010 0.00063 -0.00125
F31 -0.00484 -0.00128 0.00238
F32 -0.00072 0.00048 0.00067
V1 0.00046 -0.00088 0.00191
V2 0.05044 -0.01591 -0.00963
V3 0.04755 0.00031 0.02029
Dy1 -0.18222 -0.00314 -0.02400
Dy2 -0.00048 -0.00010 0.00533
Dy3 -0.00034 0.00310 -0.00110
Pb1 0.03136 0.00452 0.01122
Pb2 -0.00003 -0.00005 0.00288

Dy1 moved by -0.01500 -0.00002 0.00000
F1 0.00007 -0.00003 -0.00031
F2 -0.00856 -0.00037 0.00148
F3 0.00321 0.00067 0.00100
F4 -0.04360 -0.02810 -0.02391
F5 0.00028 0.00851 0.00260
F6 -0.00040 -0.00255 -0.00071
F7 -0.02986 0.01228 -0.00983
F8 0.00186 -0.00367 0.00023
F9 0.00442 -0.00341 0.00053
F10 -0.00029 0.00065 -0.00079
F11 0.00246 0.00065 0.00263
F12 -0.00257 -0.00424 0.00022
F13 0.00349 -0.00045 0.00200
F14 -0.00361 -0.00020 0.00301
F15 0.00937 0.00394 -0.00542
F16 0.00162 0.00626 0.00505
F17 -0.00011 0.00047 -0.00086
F18 0.00162 -0.00275 -0.00037
F19 0.00043 0.00055 0.00010
F20 0.00099 -0.00171 -0.00698
F21 -0.00062 0.00007 0.00216
F22 -0.00102 0.00544 0.00161
F23 0.00152 0.00049 -0.00146
F24 0.00536 -0.00005 -0.00021
F25 0.00029 0.00000 0.00154
F26 0.00316 -0.00219 0.00557
F27 0.00089 0.00115 0.00057
F28 -0.00754 -0.00062 0.02572
F29 0.00327 0.00032 0.00250
F30 0.00005 -0.00011 -0.00012
F31 -0.00540 -0.00144 0.00295
F32 -0.00159 -0.00192 -0.00138
V1 0.00086 -0.00090 -0.00262
V2 -0.04931 0.01651 0.00505
V3 -0.04503 -0.00158 -0.02146
Dy1 0.18288 0.00503 0.02067
Dy2 0.00130 -0.00138 -0.00064
Dy3 0.00097 -0.00235 0.00246
Pb1 -0.03021 -0.00298 -0.01099
Pb2 -0.00066 0.00009 -0.00160

Dy1 moved by 0.00287 0.01472 0.00002
F1 -0.00091 0.00067 -0.00211
F2 -0.00234 0.04950 -0.04877
F3 -0.00003 0.00075 -0.00022
F4 0.03852 0.03001 0.01701
F5 -0.00730 0.02189 0.01184
F6 -0.00053 -0.00298 -0.00140
F7 -0.00873 0.01127 -0.00109
F8 0.01967 -0.04557 0.00238
F9 -0.00615 0.01647 0.00082
F10 0.00210 0.00007 0.00323
F11 -0.00020 0.00046 0.00050
F12 -0.00555 -0.00204 0.00027
F13 -0.00067 -0.00831 0.00856
F14 0.00125 -0.00062 -0.00645
F15 -0.00897 0.01309 0.01342
F16 0.00164 0.00604 0.00433
F17 -0.00131 0.00006 -0.00232
F18 -0.00977 -0.01176 0.00450
F19 0.00005 0.00114 0.00125
F20 -0.00354 -0.00720 -0.01021
F21 -0.00052 0.00000 0.00196
F22 0.00490 -0.01281 -0.00083
F23 0.00250 0.00101 -0.00297
F24 -0.00011 -0.00082 0.00030
F25 0.00104 -0.00135 0.00113
F26 0.00255 -0.00171 0.00445
F27 0.00051 -0.00137 0.00020
F28 0.00051 0.00512 -0.01149
F29 -0.00274 0.00543 0.00135
F30 -0.00048 0.00205 -0.00081
F31 -0.00464 -0.00118 0.00212
F32 -0.00441 -0.00729 -0.00212
V1 0.00035 -0.00191 0.00267
V2 0.01354 0.11235 -0.00288
V3 0.00821 -0.00246 -0.01856
Dy1 -0.03866 -0.19104 0.01805
Dy2 0.00092 0.00030 0.00667
Dy3 0.00924 0.01696 -0.02561
Pb1 0.00062 0.00507 0.03331
Pb2 -0.00054 0.00083 -0.00251

Dy1 moved by -0.00287 -0.01472 -0.00002
F1 0.00015 -0.00015 -0.00019
F2 0.00256 -0.04847 0.04687
F3 -0.00126 0.00037 -0.00517
F4 -0.04062 -0.02998 -0.01889
F5 0.00817 -0.02240 -0.01344
F6 -0.00053 -0.00287 -0.00130
F7 0.00935 -0.01157 0.00454
F8 -0.01952 0.04465 -0.00159
F9 0.00555 -0.01840 0.00028
F10 -0.00274 0.00114 -0.00554
F11 0.00190 0.00173 -0.00228
F12 0.00459 0.00431 0.00066
F13 0.00115 0.00845 -0.00633
F14 -0.00079 -0.00049 0.00316
F15 0.01052 -0.00997 -0.01188
F16 0.00160 0.00561 0.00508
F17 0.00027 0.00018 0.00174
F18 0.00731 0.01054 -0.00297
F19 0.00125 0.00002 -0.00200
F20 -0.00010 0.00609 0.00168
F21 -0.00046 0.00029 0.00114
F22 -0.00584 0.01412 0.00052
F23 0.00146 0.00036 -0.00140
F24 0.00109 0.00489 -0.00047
F25 -0.00011 0.00087 0.00119
F26 0.00337 -0.00204 0.00595
F27 0.00112 0.00307 -0.00040
F28 -0.00362 -0.00816 0.00685
F29 0.00224 -0.00796 -0.00152
F30 0.00043 -0.00152 -0.00054
F31 -0.00559 -0.00154 0.00321
F32 0.00207 0.00577 0.00144
V1 0.00096 0.00008 -0.00348
V2 -0.01074 -0.11253 -0.00156
V3 -0.00599 0.00167 0.01630
Dy1 0.03875 0.18551 -0.01500
Dy2 -0.00011 -0.00175 -0.00208
Dy3 -0.00837 -0.01604 0.02640
Pb1 0.00073 -0.00316 -0.03258
Pb2 -0.00016 -0.00080 0.00361

Dy1 moved by 0.00248 0.00321 0.01444
F1 -0.00697 0.00457 -0.01382
F2 0.00441 -0.03150 0.06026
F3 -0.00540 0.00291 -0.01717
F4 0.05278 0.02974 0.04266
F5 -0.01108 0.02017 0.02995
F6 -0.00282 -0.01095 -0.01237
F7 0.03468 -0.01025 0.03242
F8 0.00161 -0.00478 0.00970
F9 -0.00034 0.00736 -0.00637
F10 -0.00298 0.00154 -0.01120
F11 0.00745 0.00586 -0.00590
F12 -0.00408 0.00240 0.01529
F13 0.00709 0.00203 0.03607
F14 0.00258 -0.00397 -0.01400
F15 -0.00938 0.00026 0.02034
F16 0.00096 -0.00296 -0.00422
F17 -0.00457 -0.00114 -0.01170
F18 -0.00879 -0.00642 0.00971
F19 0.00377 0.00000 -0.00951
F20 -0.00180 -0.00201 0.00766
F21 0.00090 0.00079 -0.00565
F22 0.00216 -0.00719 -0.00081
F23 0.00849 0.00327 -0.01280
F24 -0.00057 0.01432 -0.00031
F25 0.00119 -0.00094 -0.00460
F26 -0.00049 0.00178 -0.00142
F27 -0.00044 0.00040 -0.00706
F28 -0.01239 -0.00225 0.05023
F29 0.00184 -0.00604 -0.00660
F30 -0.00090 0.00149 -0.00650
F31 -0.00204 -0.00051 -0.00133
F32 -0.00312 -0.00453 -0.00575
V1 0.00032 0.00431 0.03874
V2 0.02513 0.03378 -0.06798
V3 -0.01645 -0.02835 0.05160
Dy1 -0.05192 -0.02002 -0.30051
Dy2 0.00245 0.00026 0.03469
Dy3 -0.01127 -0.01752 0.01551
Pb1 -0.00117 0.02249 0.04201
Pb2 0.00117 0.00164 0.03072

Dy1 moved by -0.00248 -0.00321 -0.01444
F1 0.00621 -0.00406 0.01153
F2 -0.00386 0.03383 -0.06160
F3 0.00412 -0.00176 0.01173
F4 -0.05606 -0.03086 -0.04432
F5 0.01266 -0.02198 -0.03239
F6 0.00175 0.00509 0.00966
F7 -0.03210 0.00892 -0.02799
F8 -0.00115 0.00359 -0.00891
F9 -0.00021 -0.00945 0.00745
F10 0.00231 -0.00037 0.00885
F11 -0.00574 -0.00360 0.00411
F12 0.00387 -0.00068 -0.01451
F13 -0.00663 -0.00191 -0.03423
F14 -0.00209 0.00293 0.01078
F15 0.00982 0.00041 -0.01982
F16 0.00227 0.01452 0.01355
F17 0.00353 0.00139 0.01110
F18 0.00643 0.00526 -0.00825
F19 -0.00245 0.00114 0.00871
F20 -0.00173 0.00091 -0.01583
F21 -0.00187 -0.00050 0.00871
F22 -0.00315 0.00868 0.00040
F23 -0.00455 -0.00191 0.00845
F24 0.00148 -0.00992 0.00026
F25 -0.00027 0.00048 0.00690
F26 0.00642 -0.00554 0.01183
F27 0.00207 0.00132 0.00683
F28 0.00729 -0.00158 -0.05138
F29 -0.00233 0.00348 0.00639
F30 0.00086 -0.00098 0.00515
F31 -0.00821 -0.00222 0.00668
F32 0.00079 0.00309 0.00502
V1 0.00101 -0.00602 -0.03954
V2 -0.02316 -0.03403 0.06330
V3 0.01843 0.02683 -0.05341
Dy1 0.05310 0.02138 0.30001
Dy2 -0.00163 -0.00176 -0.03011
Dy3 0.01218 0.01853 -0.01420
Pb1 0.00248 -0.02099 -0.04138
Pb2 -0.00187 -0.00160 -0.02955

Dy2 moved by 0.01500 0.00002 0.00000
F1 0.01440 0.01064 0.01041
F2 0.00054 -0.00036 0.00068
F3 -0.00062 0.00062 -0.00272
F4 0.00009 0.00096 0.00123
F5 0.00231 -0.00141 -0.00405
F6 -0.00356 0.00162 0.00021
F7 -0.00031 -0.00004 0.00062
F8 0.00024 -0.00043 0.00006
F9 -0.00116 -0.00592 -0.00193
F10 -0.00238 -0.00043 0.00211
F11 0.00133 0.00132 -0.00130
F12 0.00001 0.00076 0.00012
F13 0.00037 0.00050 -0.00070
F14 -0.00157 -0.00720 -0.01137
F15 0.00011 -0.00010 -0.00019
F16 -0.00198 0.00553 0.00233
F17 0.04273 0.02786 0.01221
F18 -0.00126 -0.00060 0.00055
F19 0.00440 0.00184 -0.00231
F20 -0.00189 -0.00055 -0.00538
F21 -0.00429 -0.00126 0.00059
F22 -0.00327 0.00109 0.00154
F23 -0.00600 0.00177 -0.00610
F24 0.00050 0.00216 -0.00033
F25 0.02517 -0.03030 -0.02218
F26 -0.00201 0.00057 0.00408
F27 0.02739 0.02384 -0.01026
F28 -0.00103 -0.00139 -0.00329
F29 -0.00010 -0.00175 -0.00047
F30 0.00589 -0.00781 -0.00011
F31 -0.00793 -0.00015 0.00049
F32 0.00728 0.00624 -0.00645
V1 0.05591 -0.01626 0.01265
V2 0.00115 -0.00029 0.00107
V3 0.00033 -0.00045 0.00097
Dy1 -0.00115 0.00036 0.00113
Dy2 -0.20548 0.00098 0.00645
Dy3 -0.01108 0.00351 -0.00571
Pb1 0.03650 0.00068 0.01970
Pb2 0.03043 -0.01604 0.00563

Dy2 moved by -0.01500 -0.00002 0.00000
F1 -0.01740 -0.00975 -0.01519
F2 -0.00026 -0.00040 0.00088
F3 -0.00072 0.00053 -0.00281
F4 0.00030 0.00000 -0.00119
F5 -0.00220 0.00167 0.00361
F6 0.00245 -0.00758 -0.00294
F7 0.00065 -0.00028 0.00255
F8 0.00023 -0.00075 0.00077
F9 0.00059 0.00378 0.00295
F10 0.00173 0.00165 -0.00434
F11 0.00047 0.00096 -0.00054
F12 0.00002 0.00069 0.00066
F13 0.00018 -0.00036 0.00278
F14 0.00167 0.00629 0.00881
F15 -0.00010 -0.00024 0.00046
F16 0.00522 0.00604 0.00707
F17 -0.03920 -0.02558 -0.01096
F18 -0.00124 -0.00070 0.00099
F19 -0.00314 -0.00069 0.00155
F20 -0.00168 -0.00056 -0.00302
F21 0.00335 0.00165 0.00241
F22 0.00226 0.00037 -0.00193
F23 0.01037 -0.00013 0.00092
F24 0.00040 0.00217 0.00023
F25 -0.02320 0.02776 0.02335
F26 0.00791 -0.00432 0.00632
F27 -0.02721 -0.02432 0.01091
F28 -0.00181 -0.00166 -0.00168
F29 -0.00036 -0.00091 0.00026
F30 -0.00609 0.00865 -0.00126
F31 -0.00228 -0.00259 0.00488
F32 -0.00921 -0.00773 0.00605
V1 -0.05477 0.01474 -0.01383
V2 0.00071 0.00031 -0.00568
V3 0.00176 -0.00075 -0.00268
Dy1 0.00063 -0.00103 -0.00311
Dy2 0.20375 -0.00086 -0.00159
Dy3 0.01192 -0.00256 0.00683
Pb1 -0.03483 0.00105 -0.01809
Pb2 -0.03084 0.01551 -0.00443

Dy2 moved by 0.00287 0.01472 0.00002
F1 -0.00627 0.01359 -0.00787
F2 -0.00080 -0.00288 0.00242
F3 -0.00140 0.00059 -0.00511
F4 -0.00016 0.00068 -0.00182
F5 -0.00065 0.00194 -0.00010
F6 -0.00008 -0.00888 0.00004
F7 -0.00001 -0.00004 0.00105
F8 0.00014 -0.00030 0.00058
F9 0.00150 -0.01001 -0.00163
F10 -0.00100 -0.01233 -0.00284
F11 0.00091 0.00105 -0.00116
F12 0.00024 0.00032 0.00051
F13 0.00108 -0.00011 0.00486
F14 -0.00300 0.01633 0.00979
F15 -0.00025 -0.00049 0.00042
F16 0.00039 0.00959 0.00772
F17 0.03399 0.02931 0.00264
F18 -0.00128 -0.00066 0.00110
F19 0.00106 -0.01288 0.00105
F20 -0.00170 -0.00060 -0.00300
F21 -0.00250 -0.01344 -0.00080
F22 -0.00214 0.00646 0.00290
F23 0.00054 0.00936 -0.00892
F24 0.00060 0.00153 -0.00016
F25 -0.02124 0.02852 0.01941
F26 0.00225 -0.00214 0.00709
F27 0.03089 0.03886 -0.01279
F28 -0.00119 -0.00135 -0.00271
F29 -0.00047 -0.00041 -0.00004
F30 -0.00003 0.06113 -0.00921
F31 -0.00689 -0.00099 0.00343
F32 0.00919 0.01579 0.00995
V1 0.02177 -0.00745 -0.01387
V2 0.00079 0.00036 -0.00629
V3 0.00178 -0.00106 0.00238
Dy1 0.00020 0.00067 0.00018
Dy2 -0.03700 -0.26734 0.00211
Dy3 -0.00011 0.02826 -0.02223
Pb1 -0.00225 -0.02654 0.01761
Pb2 -0.01687 0.10563 0.00326

Dy2 moved by -0.00287 -0.01472 -0.00002
F1 0.00553 -0.01294 0.00554
F2 0.00108 0.00217 -0.00095
F3 0.00007 0.00055 -0.00038
F4 0.00056 0.00029 0.00188
F5 0.00073 -0.00167 -0.00027
F6 -0.00094 0.00324 -0.00252
F7 0.00035 -0.00028 0.00213
F8 0.00034 -0.00090 0.00026
F9 -0.00212 0.00812 0.00266
F10 0.00036 0.01343 0.00044
F11 0.00089 0.00122 -0.00067
F12 -0.00020 0.00113 0.00026
F13 -0.00056 0.00024 -0.00286
F14 0.00318 -0.01749 -0.01273
F15 0.00026 0.00015 -0.00015
F16 0.00283 0.00203 0.00163
F17 -0.03342 -0.02883 -0.00246
F18 -0.00122 -0.00064 0.00044
F19 0.00003 0.01406 -0.00185
F20 -0.00187 -0.00052 -0.00540
F21 0.00174 0.01380 0.00385
F22 0.00120 -0.00514 -0.00332
F23 0.00388 -0.00775 0.00376
F24 0.00030 0.00282 0.00007
F25 0.02439 -0.03110 -0.01837
F26 0.00362 -0.00152 0.00327
F27 -0.03282 -0.04113 0.01431
F28 -0.00165 -0.00169 -0.00225
F29 0.00002 -0.00226 -0.00018
F30 -0.00131 -0.05310 0.00683
F31 -0.00327 -0.00165 0.00188
F32 -0.01146 -0.01766 -0.01037
V1 -0.02042 0.00498 0.01323
V2 0.00109 -0.00032 0.00173
V3 0.00030 -0.00011 -0.00415
Dy1 -0.00072 -0.00140 -0.00216
Dy2 0.03863 0.26414 0.00216
Dy3 0.00105 -0.02738 0.02402
Pb1 0.00381 0.02834 -0.01700
Pb2 0.01575 -0.10516 -0.00232

Dy2 moved by 0.00248 0.00321 0.01444
F1 0.02935 0.00723 0.03147
F2 0.00122 0.00016 -0.00533
F3 -0.00468 0.00086 -0.01292
F4 -0.00511 -0.00403 -0.01349
F5 0.00212 -0.00329 -0.01091
F6 0.00347 0.01397 0.01236
F7 -0.00648 0.00203 -0.01192
F8 -0.00001 0.00023 -0.00273
F9 0.00240 -0.01340 -0.00179
F10 0.00374 -0.00087 0.01197
F11 0.00337 0.00217 -0.00438
F12 0.00075 -0.00021 -0.00304
F13 -0.00181 0.00018 -0.01249
F14 -0.01047 0.02321 0.05276
F15 0.00026 -0.00039 -0.00351
F16 0.00112 0.00199 -0.00347
F17 0.04414 0.01776 0.03218
F18 0.00013 0.00035 -0.00224
F19 -0.00803 -0.00163 0.01728
F20 -0.00291 -0.00078 -0.01621
F21 -0.00209 -0.00518 0.00747
F22 -0.00457 0.01229 -0.00407
F23 0.00050 0.00027 0.02074
F24 0.00123 0.00030 -0.00457
F25 -0.01447 0.01660 0.03112
F26 -0.00265 0.00696 -0.00296
F27 0.00674 0.00688 0.02348
F28 0.00434 0.00052 -0.01345
F29 0.00059 -0.00490 -0.00484
F30 0.00161 -0.00006 0.01242
F31 0.00036 0.00446 -0.00208
F32 0.00017 0.01121 0.00352
V1 -0.00054 -0.04684 0.04311
V2 0.00124 -0.00132 0.02958
V3 0.00093 0.00144 0.03300
Dy1 0.00261 0.00368 0.03062
Dy2 -0.02927 -0.06014 -0.24271
Dy3 -0.00654 -0.01220 -0.00836
Pb1 -0.00197 0.00221 0.04865
Pb2 -0.01077 0.01834 -0.05431

Dy2 moved by -0.00248 -0.00321 -0.01444
F1 -0.03326 -0.00608 -0.03639
F2 -0.00096 -0.00097 0.00691
F3 0.00334 0.00030 0.00742
F4 0.00550 0.00497 0.01351
F5 -0.00209 0.00355 0.01051
F6 -0.00460 -0.02003 -0.01521
F7 0.00682 -0.00235 0.01507
F8 0.00048 -0.00140 0.00357
F9 -0.00295 0.01127 0.00288
F10 -0.00436 0.00199 -0.01410
F11 -0.00156 0.00011 0.00254
F12 -0.00072 0.00165 0.00381
F13 0.00237 -0.00002 0.01459
F14 0.00878 -0.02266 -0.05175
F15 -0.00026 0.00004 0.00378
F16 0.00211 0.00954 0.01281
F17 -0.04272 -0.01667 -0.03207
F18 -0.00262 -0.00164 0.00378
F19 0.00926 0.00274 -0.01795
F20 -0.00066 -0.00034 0.00785
F21 0.00126 0.00558 -0.00459
F22 0.00356 -0.01074 0.00371
F23 0.00466 0.00186 -0.02682
F24 -0.00033 0.00402 0.00447
F25 0.01632 -0.01808 -0.02889
F26 0.00853 -0.01070 0.01331
F27 -0.00493 -0.00510 -0.02371
F28 -0.00717 -0.00356 0.00848
F29 -0.00106 0.00227 0.00465
F30 -0.00163 0.00015 -0.01371
F31 -0.01051 -0.00719 0.00739
F32 -0.00208 -0.01303 -0.00320
V1 0.00171 0.04545 -0.04395
V2 0.00062 0.00133 -0.03421
V3 0.00115 -0.00267 -0.03472
Dy1 -0.00311 -0.00432 -0.03256
Dy2 0.03009 0.05633 0.24562
Dy3 0.00731 0.01311 0.00916
Pb1 0.00346 -0.00046 -0.04766
Pb2 0.01024 -0.01819 0.05566

Dy3 moved by 0.01500 0.00002 0.00000
F1 -0.00082 0.00099 -0.00203
F2 0.02447 0.01206 -0.01478
F3 -0.00101 0.00060 -0.00358
F4 -0.00224 0.00266 0.00020
F5 0.00279 -0.00183 -0.00467
F6 -0.00135 -0.00270 -0.00096
F7 0.00105 -0.00051 0.00187
F8 0.00173 -0.00387 -0.00190
F9 0.01727 -0.01827 0.00607
F10 0.05223 0.02749 0.01218
F11 0.00099 0.00108 -0.00121
F12 -0.00450 0.00523 -0.00015
F13 0.01785 0.00777 0.01177
F14 0.00066 0.00056 -0.00205
F15 0.00446 0.00431 -0.00027
F16 0.00154 0.00562 0.00427
F17 -0.00051 0.00035 0.00619
F18 -0.00504 -0.00230 0.00039
F19 0.00134 -0.00748 -0.01624
F20 -0.00165 -0.00024 -0.00917
F21 -0.00084 0.00023 -0.00155
F22 0.01738 -0.01585 -0.01797
F23 0.00260 0.00070 -0.00280
F24 0.00069 0.00118 -0.00068
F25 -0.00147 -0.00033 0.00269
F26 0.00258 -0.00152 0.00456
F27 0.01103 0.00730 -0.00399
F28 -0.00251 -0.00143 -0.00116
F29 -0.00031 -0.00106 -0.00035
F30 0.00167 -0.00611 -0.00366
F31 -0.00493 -0.00127 0.00230
F32 0.00882 0.00795 -0.00447
V1 0.00113 -0.00160 0.00221
V2 0.00543 -0.00095 0.02897
V3 0.00140 0.00031 0.00096
Dy1 -0.00090 0.00882 -0.01511
Dy2 -0.01111 0.00093 -0.00329
Dy3 -0.20564 -0.00188 -0.00197
Pb1 0.03048 -0.02743 0.00730
Pb2 0.03526 0.00055 0.02205

Dy3 moved by -0.01500 -0.00002 0.00000
F1 0.00007 -0.00047 -0.00027
F2 -0.02478 -0.01378 0.01758
F3 -0.00032 0.00054 -0.00191
F4 0.00263 -0.00171 -0.00018
F5 -0.00274 0.00208 0.00428
F6 0.00030 -0.00317 -0.00176
F7 -0.00069 0.00018 0.00132
F8 -0.00127 0.00271 0.00274
F9 -0.01723 0.01461 -0.00472
F10 -0.05847 -0.02837 -0.01676
F11 0.00080 0.00119 -0.00062
F12 0.00457 -0.00383 0.00092
F13 -0.01671 -0.00723 -0.00796
F14 -0.00016 -0.00164 -0.00127
F15 -0.00447 -0.00467 0.00054
F16 0.00170 0.00602 0.00513
F17 -0.00055 -0.00009 -0.00685
F18 0.00261 0.00103 0.00115
F19 0.00047 0.00839 0.01444
F20 -0.00189 -0.00087 0.00088
F21 -0.00014 0.00003 0.00467
F22 -0.01965 0.01909 0.01852
F23 0.00134 0.00067 -0.00156
F24 0.00021 0.00316 0.00060
F25 0.00241 -0.00012 -0.00038
F26 0.00335 -0.00224 0.00586
F27 -0.00977 -0.00550 0.00344
F28 -0.00034 -0.00162 -0.00378
F29 -0.00015 -0.00160 0.00015
F30 -0.00174 0.00677 0.00238
F31 -0.00532 -0.00146 0.00305
F32 -0.01013 -0.00805 0.00336
V1 0.00019 -0.00019 -0.00308
V2 -0.00367 0.00098 -0.03381
V3 0.00069 -0.00151 -0.00276
Dy1 0.00042 -0.00949 0.01315
Dy2 0.01188 -0.00248 0.00795
Dy3 0.21203 0.00356 0.00382
Pb1 -0.02918 0.02959 -0.00648
Pb2 -0.03626 -0.00047 -0.02182

Dy3 moved by 0.00287 0.01472 0.00002
F1 0.00141 -0.00176 0.00125
F2 0.02374 0.02669 -0.01715
F3 -0.00067 0.00052 -0.00271
F4 -0.00076 -0.00873 -0.00060
F5 0.00081 -0.01363 -0.00404
F6 -0.00109 -0.00562 -0.00432
F7 0.00200 -0.00111 0.00334
F8 0.00017 -0.00180 -0.00155
F9 -0.02222 0.02432 -0.00788
F10 0.03260 0.02505 0.00146
F11 0.00066 0.00091 -0.00083
F12 -0.00552 0.00815 0.00167
F13 0.01135 0.01134 0.00696
F14 0.00130 -0.01402 -0.00226
F15 0.00537 0.00644 0.00094
F16 0.00164 0.00533 0.00451
F17 -0.00183 -0.01192 -0.00032
F18 -0.00040 0.00036 -0.00158
F19 -0.00473 0.01518 0.01136
F20 -0.00165 0.00080 -0.00807
F21 -0.00079 0.00208 0.00228
F22 -0.02119 0.01973 0.01270
F23 0.00133 -0.00034 -0.00131
F24 0.00072 0.00108 -0.00048
F25 -0.00197 0.00619 0.00353
F26 0.00290 -0.00215 0.00487
F27 0.00872 0.01388 0.01013
F28 -0.00330 -0.00178 0.00017
F29 -0.00035 -0.00099 -0.00002
F30 0.00081 -0.00819 -0.00407
F31 -0.00504 -0.00169 0.00249
F32 0.01506 0.02032 -0.00557
V1 0.00017 0.00350 0.00073
V2 0.00187 -0.01367 0.02377
V3 0.00153 0.00103 -0.00190
Dy1 0.00224 0.01741 -0.02590
Dy2 0.00108 0.02685 -0.01851
Dy3 -0.04218 -0.22340 -0.00940
Pb1 -0.00318 0.09810 0.00753
Pb2 -0.00057 -0.02441 0.01879

Dy3 moved by -0.00287 -0.01472 -0.00002
F1 -0.00214 0.00227 -0.00352
F2 -0.02500 -0.02898 0.02122
F3 -0.00067 0.00063 -0.00283
F4 0.00115 0.00969 0.00058
F5 -0.00084 0.01387 0.00360
F6 0.00001 -0.00033 0.00153
F7 -0.00167 0.00080 -0.00022
F8 0.00027 0.00068 0.00238
F9 0.02405 -0.02983 0.00976
F10 -0.03455 -0.02383 -0.00445
F11 0.00115 0.00137 -0.00101
F12 0.00559 -0.00676 -0.00091
F13 -0.01067 -0.01135 -0.00449
F14 -0.00066 0.01293 -0.00098
F15 -0.00539 -0.00683 -0.00069
F16 0.00160 0.00628 0.00487
F17 0.00077 0.01222 -0.00023
F18 -0.00204 -0.00162 0.00312
F19 0.00631 -0.01393 -0.01245
F20 -0.00191 -0.00191 -0.00028
F21 -0.00019 -0.00179 0.00079
F22 0.01859 -0.01699 -0.01232
F23 0.00261 0.00169 -0.00303
F24 0.00018 0.00326 0.00038
F25 0.00282 -0.00649 -0.00120
F26 0.00303 -0.00161 0.00553
F27 -0.00717 -0.01161 -0.01067
F28 0.00047 -0.00126 -0.00516
F29 -0.00011 -0.00167 -0.00019
F30 -0.00078 0.00854 0.00277
F31 -0.00520 -0.00105 0.00285
F32 -0.01501 -0.01889 0.00395
V1 0.00115 -0.00519 -0.00151
V2 -0.00004 0.01365 -0.02855
V3 0.00056 -0.00223 0.00025
Dy1 -0.00279 -0.01804 0.02422
Dy2 -0.00036 -0.02827 0.02258
Dy3 0.04236 0.22461 0.00826
Pb1 0.00482 -0.09637 -0.00663
Pb2 -0.00029 0.02444 -0.01738

Dy3 moved by 0.00248 0.00321 0.01444
F1 -0.00410 0.00331 -0.00893
F2 -0.01960 -0.01424 0.04243
F3 -0.00540 0.00146 -0.01450
F4 0.00424 0.00163 0.00697
F5 -0.00450 0.00029 0.00941
F6 -0.00354 -0.01667 -0.01661
F7 -0.00532 0.00184 -0.00825
F8 0.00302 -0.00866 -0.00489
F9 0.00280 -0.00745 0.01697
F10 0.04446 0.01636 0.02833
F11 0.00403 0.00228 -0.00493
F12 -0.00460 0.00764 -0.00464
F13 0.03519 0.01850 0.05094
F14 -0.00801 -0.00204 0.01517
F15 0.00338 0.00479 -0.00682
F16 0.00110 -0.00067 -0.00219
F17 0.00444 -0.00187 0.01335
F18 -0.00562 -0.00372 -0.00348
F19 -0.00910 0.02019 0.05005
F20 -0.00348 -0.00091 -0.02180
F21 -0.00040 0.00016 -0.00478
F22 -0.01384 0.01060 0.02728
F23 0.00627 0.00192 -0.00897
F24 0.00175 -0.00175 -0.00524
F25 -0.00305 0.01170 -0.00296
F26 -0.00123 0.00166 -0.00243
F27 0.00327 0.01493 0.00515
F28 0.00371 0.00084 -0.01178
F29 0.00016 -0.00240 -0.00421
F30 0.00042 -0.01140 -0.00404
F31 -0.00131 -0.00063 -0.00201
F32 0.01092 0.01152 0.02294
V1 0.00057 0.00666 0.03670
V2 0.01285 0.00642 0.07573
V3 0.00019 0.00017 0.03327
Dy1 -0.00149 -0.02064 0.01238
Dy2 -0.00682 -0.01602 -0.00562
Dy3 -0.03789 -0.05629 -0.29355
Pb1 -0.00253 0.01738 -0.05452
Pb2 -0.00093 0.00316 0.05001

Dy3 moved by -0.00248 -0.00321 -0.01444
F1 0.00330 -0.00277 0.00656
F2 0.01876 0.01219 -0.03967
F3 0.00407 -0.00032 0.00901
F4 -0.00375 -0.00063 -0.00674
F5 0.00442 -0.00004 -0.00958
F6 0.00246 0.01083 0.01389
F7 0.00569 -0.00217 0.01146
F8 -0.00255 0.00741 0.00566
F9 -0.00352 0.00543 -0.01608
F10 -0.04784 -0.01587 -0.03144
F11 -0.00224 -0.00001 0.00311
F12 0.00455 -0.00610 0.00538
F13 -0.03105 -0.01669 -0.04275
F14 0.00856 0.00097 -0.01858
F15 -0.00334 -0.00507 0.00702
F16 0.00213 0.01227 0.01154
F17 -0.00554 0.00220 -0.01419
F18 0.00310 0.00241 0.00499
F19 0.01273 -0.02045 -0.05516
F20 -0.00007 -0.00019 0.01345
F21 -0.00052 0.00013 0.00781
F22 0.01212 -0.00850 -0.02764
F23 -0.00229 -0.00054 0.00456
F24 -0.00084 0.00604 0.00513
F25 0.00396 -0.01222 0.00523
F26 0.00713 -0.00538 0.01279
F27 -0.00200 -0.01277 -0.00631
F28 -0.00657 -0.00389 0.00685
F29 -0.00063 -0.00024 0.00400
F30 -0.00040 0.01198 0.00268
F31 -0.00891 -0.00208 0.00733
F32 -0.01327 -0.01296 -0.02378
V1 0.00075 -0.00851 -0.03741
V2 -0.01073 -0.00633 -0.07952
V3 0.00189 -0.00133 -0.03503
Dy1 0.00092 0.01978 -0.01468
Dy2 0.00770 0.01456 0.01062
Dy3 0.03780 0.05753 0.29338
Pb1 0.00389 -0.01550 0.05509
Pb2 0.00014 -0.00310 -0.04899

Pb1 moved by 0.01500 0.00002 0.00000
F1 0.00027 -0.00013 -0.00086
F2 -0.00482 0.00270 0.00021
F3 -0.00044 0.00056 -0.00234
F4 0.02041 0.00708 0.03506
F5 0.08396 0.00630 -0.06866
F6 -0.00016 -0.00275 -0.00132
F7 0.00169 0.00038 0.00318
F8 -0.00044 -0.00256 0.00167
F9 0.00869 -0.01580 0.00039
F10 0.00040 -0.00046 -0.00077
F11 0.00080 0.00108 -0.00076
F12 0.00009 -0.00095 -0.00024
F13 -0.00104 -0.00185 0.00451
F14 0.09663 0.02655 -0.04072
F15 -0.00013 -0.00055 0.00029
F16 0.00168 0.00597 0.00490
F17 0.01060 -0.00548 0.02094
F18 0.00062 -0.00047 0.00058
F19 0.00121 -0.00045 -0.00228
F20 -0.00158 -0.00068 -0.00352
F21 -0.00046 0.00007 0.00253
F22 0.03238 -0.05946 0.02096
F23 0.00091 0.00009 -0.00167
F24 0.00054 0.00210 -0.00002
F25 -0.00056 0.00055 -0.00083
F26 0.00311 -0.00199 0.00541
F27 -0.00091 0.00612 0.00444
F28 -0.00226 -0.00227 -0.00183
F29 -0.00019 -0.00127 0.00012
F30 -0.00115 -0.00215 0.00240
F31 -0.00520 -0.00141 0.00279
F32 0.00370 0.00285 0.00067
V1 0.00024 -0.00076 -0.00107
V2 -0.00203 0.00366 -0.00711
V3 0.00026 -0.00030 -0.00191
Dy1 0.03050 -0.00635 -0.00667
Dy2 0.03622 -0.01083 -0.00467
Dy3 0.03025 -0.00939 -0.00565
Pb1 -0.33652 0.05939 0.04201
Pb2 -0.00728 0.00294 -0.00018

Pb1 moved by -0.01500 -0.00002 0.00000
F1 -0.00101 0.00064 -0.00145
F2 0.00505 -0.00358 0.00131
F3 -0.00089 0.00058 -0.00317
F4 -0.01970 -0.00557 -0.03317
F5 -0.08956 -0.00568 0.07467
F6 -0.00090 -0.00310 -0.00139
F7 -0.00135 -0.00071 -0.00002
F8 0.00091 0.00140 -0.00085
F9 -0.00897 0.01298 0.00067
F10 -0.00105 0.00162 -0.00161
F11 0.00099 0.00119 -0.00108
F12 -0.00006 0.00241 0.00102
F13 0.00158 0.00206 -0.00247
F14 -0.08683 -0.02563 0.03233
F15 0.00013 0.00022 -0.00002
F16 0.00156 0.00565 0.00448
F17 -0.01124 0.00557 -0.02145
F18 -0.00314 -0.00084 0.00097
F19 0.00012 0.00163 0.00145
F20 -0.00198 -0.00043 -0.00486
F21 -0.00052 0.00022 0.00057
F22 -0.03322 0.05859 -0.02085
F23 0.00304 0.00127 -0.00270
F24 0.00036 0.00224 -0.00007
F25 0.00147 -0.00100 0.00314
F26 0.00282 -0.00176 0.00500
F27 0.00258 -0.00432 -0.00462
F28 -0.00058 -0.00078 -0.00313
F29 -0.00027 -0.00139 -0.00033
F30 0.00109 0.00264 -0.00372
F31 -0.00504 -0.00131 0.00256
F32 -0.00737 -0.00576 -0.00216
V1 0.00107 -0.00102 0.00027
V2 0.00395 -0.00368 0.00253
V3 0.00183 -0.00089 0.00016
Dy1 -0.03111 0.00575 0.00495
Dy2 -0.03514 0.00933 0.00876
Dy3 -0.02935 0.01006 0.00688
Pb1 0.33425 -0.05561 -0.04398
Pb2 0.00652 -0.00291 0.00136

Pb1 moved by 0.00287 0.01472 0.00002
F1 -0.00106 0.00102 -0.00130
F2 0.00148 -0.01311 -0.00075
F3 -0.00091 0.00069 -0.00348
F4 0.01183 0.02018 0.02588
F5 0.01144 0.01584 -0.00655
F6 -0.00059 -0.00313 -0.00082
F7 -0.00080 0.00099 -0.00140
F8 -0.00039 0.00089 0.00100
F9 -0.00497 0.13451 0.00847
F10 -0.00295 -0.00987 -0.00073
F11 0.00128 0.00146 -0.00131
F12 0.00305 -0.00645 -0.00126
F13 0.00038 -0.00870 0.00940
F14 0.03757 0.02580 -0.01476
F15 -0.00318 -0.00543 0.00028
F16 0.00160 0.00593 0.00478
F17 0.00117 0.02092 -0.01738
F18 -0.00584 -0.00403 0.00473
F19 0.00051 -0.00769 0.00141
F20 -0.00195 -0.00154 -0.00167
F21 -0.00053 -0.00100 0.00059
F22 -0.04362 0.10769 -0.03570
F23 0.00183 0.00082 -0.00164
F24 0.00023 0.00316 0.00012
F25 0.00008 -0.00058 -0.00187
F26 0.00306 -0.00191 0.00544
F27 0.00133 -0.00282 -0.01013
F28 -0.00052 -0.00151 -0.00456
F29 -0.00013 -0.00176 -0.00036
F30 -0.00008 -0.00092 0.00166
F31 -0.00528 -0.00137 0.00281
F32 -0.00115 0.01844 -0.00268
V1 0.00112 -0.00151 -0.00157
V2 0.00606 0.01465 -0.01806
V3 0.00093 -0.00220 0.00265
Dy1 0.00934 0.00170 0.01869
Dy2 0.00714 -0.02992 0.00870
Dy3 -0.02204 0.10137 -0.00195
Pb1 -0.00728 -0.38889 0.03108
Pb2 0.00188 0.01834 0.00222

Pb1 moved by -0.00287 -0.01472 -0.00002
F1 0.00028 -0.00049 -0.00106
F2 -0.00121 0.01241 0.00214
F3 -0.00042 0.00046 -0.00202
F4 -0.01110 -0.01939 -0.02506
F5 -0.01066 -0.01524 0.00555
F6 -0.00047 -0.00269 -0.00187
F7 0.00116 -0.00131 0.00462
F8 0.00090 -0.00216 -0.00017
F9 0.00199 -0.12293 -0.00710
F10 0.00222 0.01104 -0.00147
F11 0.00051 0.00081 -0.00052
F12 -0.00304 0.00792 0.00200
F13 0.00021 0.00886 -0.00758
F14 -0.03635 -0.02753 0.01098
F15 0.00322 0.00513 -0.00004
F16 0.00164 0.00570 0.00461
F17 -0.00230 -0.02111 0.01721
F18 0.00336 0.00273 -0.00325
F19 0.00080 0.00880 -0.00210
F20 -0.00161 0.00042 -0.00676
F21 -0.00044 0.00129 0.00251
F22 0.04767 -0.11386 0.03761
F23 0.00215 0.00057 -0.00278
F24 0.00068 0.00116 -0.00022
F25 0.00089 0.00002 0.00419
F26 0.00286 -0.00183 0.00496
F27 0.00020 0.00439 0.01000
F28 -0.00233 -0.00154 -0.00037
F29 -0.00033 -0.00089 0.00016
F30 -0.00001 0.00158 -0.00302
F31 -0.00496 -0.00134 0.00253
F32 -0.00336 -0.02236 0.00069
V1 0.00019 -0.00033 0.00081
V2 -0.00426 -0.01454 0.01377
V3 0.00116 0.00103 -0.00443
Dy1 -0.00983 -0.00281 -0.02072
Dy2 -0.00629 0.02873 -0.00381
Dy3 0.02281 -0.10031 0.00309
Pb1 0.00663 0.38805 -0.03176
Pb2 -0.00255 -0.01833 -0.00133

Pb1 moved by 0.00248 0.00321 0.01444
F1 -0.00774 0.00590 -0.01709
F2 -0.00508 -0.01655 0.01978
F3 -0.00552 0.00146 -0.01481
F4 0.04004 0.02135 0.10070
F5 -0.07259 0.00701 0.07570
F6 -0.00190 -0.00684 -0.00903
F7 -0.00718 0.00281 -0.01678
F8 -0.00232 0.00538 -0.00139
F9 0.00130 0.02747 0.02145
F10 0.00407 -0.00048 0.01007
F11 0.00451 0.00294 -0.00550
F12 0.00275 -0.00500 -0.00176
F13 0.00428 0.00191 0.01848
F14 -0.03394 -0.00152 0.03760
F15 -0.00107 -0.00355 -0.00096
F16 0.00108 -0.00036 -0.00254
F17 0.01345 -0.02377 0.10767
F18 0.00404 0.00428 -0.00151
F19 -0.00110 0.00062 0.00606
F20 -0.00249 -0.00075 -0.01178
F21 0.00099 0.00019 -0.00373
F22 0.00751 -0.01245 0.02088
F23 0.00838 0.00370 -0.01398
F24 0.00105 0.00106 -0.00466
F25 0.00275 -0.00786 -0.00455
F26 -0.00138 0.00280 -0.00237
F27 0.00178 -0.01345 -0.00072
F28 0.00455 0.00042 -0.01494
F29 0.00043 -0.00464 -0.00481
F30 -0.00383 0.01020 -0.00378
F31 -0.00108 0.00037 -0.00194
F32 0.00079 -0.00223 0.02854
V1 0.00005 -0.00448 0.03972
V2 -0.00528 -0.00749 0.00221
V3 0.00128 -0.00157 0.03994
Dy1 0.01640 0.02970 0.03576
Dy2 0.02430 0.00503 0.04485
Dy3 0.00587 0.02696 -0.05787
Pb1 0.00013 -0.05567 -0.42024
Pb2 0.00075 0.00719 0.00729

Pb1 moved by -0.00248 -0.00321 -0.01444
F1 0.00698 -0.00540 0.01482
F2 0.00527 0.01567 -0.01807
F3 0.00419 -0.00031 0.00930
F4 -0.03441 -0.01769 -0.09144
F5 0.06920 -0.00673 -0.07436
F6 0.00083 0.00095 0.00629
F7 0.00754 -0.00314 0.01985
F8 0.00276 -0.00651 0.00223
F9 -0.00197 -0.02970 -0.02085
F10 -0.00475 0.00169 -0.01253
F11 -0.00271 -0.00067 0.00367
F12 -0.00270 0.00637 0.00253
F13 -0.00369 -0.00175 -0.01619
F14 0.03462 0.00055 -0.04066
F15 0.00108 0.00319 0.00125
F16 0.00215 0.01196 0.01189
F17 -0.01714 0.02663 -0.11822
F18 -0.00646 -0.00548 0.00303
F19 0.00243 0.00053 -0.00696
F20 -0.00106 -0.00036 0.00345
F21 -0.00196 0.00011 0.00677
F22 -0.00895 0.01472 -0.02178
F23 -0.00441 -0.00234 0.00961
F24 -0.00015 0.00327 0.00455
F25 -0.00182 0.00746 0.00686
F26 0.00729 -0.00654 0.01275
F27 -0.00027 0.01529 0.00042
F28 -0.00739 -0.00348 0.00995
F29 -0.00090 0.00198 0.00459
F30 0.00380 -0.00972 0.00238
F31 -0.00914 -0.00310 0.00727
F32 -0.00444 -0.00063 -0.03006
V1 0.00126 0.00275 -0.04048
V2 0.00702 0.00745 -0.00708
V3 0.00082 0.00038 -0.04157
Dy1 -0.01668 -0.03015 -0.03767
Dy2 -0.02379 -0.00644 -0.04030
Dy3 -0.00497 -0.02604 0.05917
Pb1 0.00399 0.05254 0.42148
Pb2 -0.00144 -0.00726 -0.00592

Pb2 moved by 0.01500 0.00002 0.00000
F1 0.00609 -0.00538 0.00559
F2 -0.00142 -0.00086 -0.00047
F3 -0.00144 0.00066 -0.00415
F4 0.00022 0.00009 -0.00061
F5 -0.00040 0.00030 0.00025
F6 0.02328 -0.00066 0.00627
F7 -0.00012 -0.00015 0.00121
F8 0.00019 -0.00051 0.00032
F9 0.00087 -0.00344 0.00363
F10 0.00637 -0.00533 0.01277
F11 -0.00053 0.00061 -0.00004
F12 0.00015 0.00057 0.00021
F13 0.00066 -0.00006 0.00098
F14 0.00187 -0.00089 -0.00485
F15 -0.00006 -0.00029 -0.00011
F16 0.00202 -0.00008 0.00206
F17 -0.00173 -0.00119 0.00034
F18 -0.00104 -0.00054 0.00058
F19 0.08152 0.02119 -0.02855
F20 -0.00186 -0.00057 -0.00493
F21 0.10017 0.03774 -0.13045
F22 -0.00091 0.00096 -0.00264
F23 -0.00305 0.00088 0.00051
F24 0.00031 0.00240 -0.00022
F25 0.03813 -0.05347 0.02326
F26 0.00123 -0.00241 0.00210
F27 -0.00062 -0.00064 -0.00103
F28 -0.00134 -0.00159 -0.00284
F29 -0.00020 -0.00196 -0.00037
F30 0.03377 -0.04836 -0.00088
F31 -0.00086 -0.00169 0.00031
F32 -0.00218 0.00353 0.00304
V1 -0.00340 0.03050 0.01616
V2 0.00080 -0.00003 -0.00092
V3 0.00390 0.00039 -0.00022
Dy1 0.00006 -0.00059 0.00058
Dy2 0.03109 -0.02300 -0.00888
Dy3 0.03607 -0.00669 -0.00428
Pb1 -0.00616 0.00452 0.00190
Pb2 -0.34143 0.05610 0.11433

Pb2 moved by -0.01500 -0.00002 0.00000
F1 -0.00686 0.00589 -0.00791
F2 0.00171 0.00011 0.00202
F3 0.00011 0.00048 -0.00134
F4 0.00017 0.00087 0.00063
F5 0.00049 -0.00004 -0.00066
F6 -0.02494 -0.00632 -0.01010
F7 0.00046 -0.00017 0.00196
F8 0.00028 -0.00068 0.00052
F9 -0.00144 0.00141 -0.00261
F10 -0.00747 0.00667 -0.01575
F11 0.00233 0.00166 -0.00179
F12 -0.00012 0.00088 0.00056
F13 -0.00012 0.00020 0.00108
F14 -0.00146 -0.00022 0.00161
F15 0.00008 -0.00005 0.00038
F16 0.00120 0.01166 0.00730
F17 0.00070 0.00148 -0.00092
F18 -0.00146 -0.00076 0.00096
F19 -0.08977 -0.02168 0.03276
F20 -0.00170 -0.00054 -0.00346
F21 -0.09874 -0.03554 0.12716
F22 -0.00010 0.00050 0.00224
F23 0.00702 0.00051 -0.00490
F24 0.00059 0.00194 0.00013
F25 -0.03830 0.05613 -0.02167
F26 0.00466 -0.00131 0.00827
F27 0.00307 0.00324 0.00129
F28 -0.00150 -0.00146 -0.00211
F29 -0.00026 -0.00071 0.00016
F30 -0.03337 0.04611 -0.00037
F31 -0.00937 -0.00101 0.00504
F32 -0.00017 -0.00505 -0.00377
V1 0.00473 -0.03234 -0.01691
V2 0.00107 0.00005 -0.00368
V3 -0.00182 -0.00157 -0.00154
Dy1 -0.00057 -0.00009 -0.00257
Dy2 -0.03021 0.02183 0.01344
Dy3 -0.03548 0.00762 0.00595
Pb1 0.00764 -0.00273 -0.00115
Pb2 0.34895 -0.05689 -0.11024

Pb2 moved by 0.00287 0.01472 0.00002
F1 0.00544 -0.01783 0.00790
F2 0.00040 0.00011 0.00017
F3 0.00014 0.00066 -0.00020
F4 -0.00014 -0.00038 -0.00056
F5 0.00061 -0.00137 -0.00162
F6 0.02083 0.00369 0.00361
F7 -0.00003 -0.00018 0.00126
F8 0.00012 -0.00034 0.00004
F9 -0.00094 -0.00162 0.00267
F10 -0.00130 0.01819 -0.01979
F11 0.00068 0.00124 -0.00055
F12 0.00006 0.00067 0.00005
F13 0.00000 0.00040 -0.00124
F14 -0.00021 -0.00885 -0.00141
F15 0.00014 -0.00014 -0.00034
F16 0.00111 -0.00563 -0.00119
F17 -0.00139 -0.01101 0.00201
F18 -0.00086 -0.00037 0.00025
F19 0.03434 0.02592 -0.01258
F20 -0.00199 -0.00054 -0.00635
F21 0.05463 0.03253 -0.07002
F22 -0.00074 0.00059 -0.00373
F23 -0.00370 -0.01204 0.00299
F24 0.00018 0.00323 -0.00010
F25 -0.04346 0.07745 -0.03182
F26 0.00030 -0.00398 -0.00036
F27 -0.00698 0.00845 -0.00416
F28 -0.00142 -0.00168 -0.00295
F29 0.00017 -0.00300 -0.00053
F30 -0.04749 0.07704 -0.00044
F31 -0.00355 -0.00507 -0.00069
F32 -0.00242 -0.00578 -0.00935
V1 0.00560 0.06245 0.02930
V2 0.00093 -0.00075 0.00289
V3 0.00071 0.00006 -0.00331
Dy1 -0.00026 0.00045 0.00083
Dy2 -0.00928 0.10342 -0.00270
Dy3 0.00782 -0.02557 0.00810
Pb1 0.00223 0.01939 0.00375
Pb2 -0.01026 -0.32974 0.11017

Pb2 moved by -0.00287 -0.01472 -0.00002
F1 -0.00616 0.01822 -0.00998
F2 -0.00013 -0.00091 0.00143
F3 -0.00148 0.00050 -0.00532
F4 0.00051 0.00132 0.00056
F5 -0.00052 0.00162 0.00120
F6 -0.02363 -0.01141 -0.00856
F7 0.00037 -0.00014 0.00190
F8 0.00035 -0.00084 0.00080
F9 0.00041 -0.00057 -0.00161
F10 0.00074 -0.01655 0.01674
F11 0.00114 0.00104 -0.00130
F12 -0.00003 0.00078 0.00073
F13 0.00056 -0.00024 0.00335
F14 0.00065 0.00778 -0.00196
F15 -0.00012 -0.00020 0.00062
F16 0.00212 0.01720 0.01059
F17 0.00041 0.01129 -0.00277
F18 -0.00164 -0.00093 0.00130
F19 -0.03372 -0.02416 0.01213
F20 -0.00157 -0.00057 -0.00202
F21 -0.05494 -0.03329 0.07201
F22 -0.00030 0.00096 0.00331
F23 0.00761 0.01335 -0.00728
F24 0.00073 0.00110 0.00001
F25 0.04009 -0.07297 0.03245
F26 0.00565 0.00022 0.01078
F27 0.00993 -0.00496 0.00484
F28 -0.00142 -0.00136 -0.00201
F29 -0.00064 0.00036 0.00033
F30 0.05212 -0.08328 -0.00062
F31 -0.00668 0.00235 0.00607
F32 0.00016 0.00444 0.00855
V1 -0.00445 -0.06407 -0.03051
V2 0.00094 0.00077 -0.00753
V3 0.00136 -0.00128 0.00163
Dy1 -0.00024 -0.00110 -0.00282
Dy2 0.01027 -0.10484 0.00732
Dy3 -0.00701 0.02619 -0.00717
Pb1 -0.00082 -0.01756 -0.00270
Pb2 0.00941 0.33184 -0.10450

Pb2 moved by 0.00248 0.00321 0.01444
F1 0.01092 -0.01049 0.01588
F2 0.00062 0.00650 -0.01524
F3 -0.00657 0.00221 -0.01624
F4 -0.00342 -0.00180 -0.00831
F5 0.00299 -0.00160 -0.00733
F6 0.02595 -0.00070 0.02112
F7 -0.00683 0.00242 -0.01197
F8 0.00066 -0.00141 -0.00271
F9 -0.00024 0.00930 -0.00258
F10 0.01144 -0.02524 0.14139
F11 0.00431 0.00269 -0.00504
F12 0.00057 0.00038 -0.00339
F13 -0.00388 -0.00226 -0.01991
F14 -0.00219 0.00013 0.00435
F15 0.00022 -0.00013 -0.00397
F16 0.00083 -0.00391 -0.00021
F17 0.00431 -0.00088 0.01220
F18 -0.00064 -0.00036 -0.00224
F19 -0.03692 -0.00063 0.04049
F20 -0.00293 -0.00095 -0.01652
F21 -0.10053 -0.03481 0.14701
F22 0.00150 -0.00702 -0.00577
F23 -0.01040 -0.00917 0.01025
F24 0.00140 -0.00053 -0.00476
F25 0.00910 -0.01451 0.02535
F26 0.00018 -0.00358 -0.00063
F27 -0.00366 -0.00688 0.02674
F28 0.00486 0.00100 -0.01385
F29 -0.00001 -0.00202 -0.00394
F30 -0.00408 0.00901 0.01754
F31 -0.00454 -0.00601 -0.00103
F32 -0.00123 -0.01336 -0.00112
V1 0.00941 0.06317 0.02603
V2 0.00176 0.00137 0.03296
V3 0.00158 -0.00301 0.03686
Dy1 0.00194 -0.00367 0.03010
Dy2 0.00693 0.02107 -0.05645
Dy3 0.02772 0.00746 0.04452
Pb1 -0.00054 0.00730 0.00749
Pb2 0.05941 0.02100 -0.43709

Pb2 moved by -0.00248 -0.00321 -0.01444
F1 -0.01177 0.01110 -0.01830
F2 -0.00035 -0.00726 0.01680
F3 0.00530 -0.00110 0.01085
F4 0.00381 0.00276 0.00836
F5 -0.00292 0.00186 0.00697
F6 -0.02972 -0.00827 -0.02663
F7 0.00719 -0.00276 0.01517
F8 -0.00019 0.00023 0.00355
F9 -0.00029 -0.01130 0.00367
F10 -0.00966 0.02393 -0.13190
F11 -0.00253 -0.00043 0.00323
F12 -0.00054 0.00107 0.00416
F13 0.00443 0.00240 0.02195
F14 0.00259 -0.00122 -0.00750
F15 -0.00021 -0.00021 0.00425
F16 0.00239 0.01548 0.00953
F17 -0.00530 0.00110 -0.01269
F18 -0.00185 -0.00093 0.00378
F19 0.03785 0.00161 -0.04146
F20 -0.00062 -0.00016 0.00817
F21 0.10524 0.03768 -0.14837
F22 -0.00252 0.00841 0.00536
F23 0.01445 0.01060 -0.01472
F24 -0.00050 0.00486 0.00467
F25 -0.00779 0.01363 -0.02252
F26 0.00569 -0.00008 0.01096
F27 0.00617 0.00962 -0.02618
F28 -0.00771 -0.00405 0.00891
F29 -0.00045 -0.00065 0.00373
F30 0.00363 -0.00787 -0.01867
F31 -0.00558 0.00340 0.00634
F32 -0.00100 0.01178 0.00048
V1 -0.00829 -0.06546 -0.02667
V2 0.00010 -0.00135 -0.03759
V3 0.00048 0.00188 -0.03873
Dy1 -0.00245 0.00298 -0.03214
Dy2 -0.00606 -0.02250 0.06092
Dy3 -0.02656 -0.00662 -0.04323
Pb1 0.00198 -0.00540 -0.00692
Pb2 -0.06641 -0.01870 0.43236
```

### The modes' shifts

Each relaxed mode's eigenvector was applied to the two cells' dynamical matrices, which gives its frequency in each to first order and keeps the modes paired. The bulk modulus from the two cells is 0.6969/0.02400 = 29.0 GPa. For the highest mode the slope is (812.60 − 806.24)/0.6969 = 9.12 cm⁻¹ per GPa, and its Grüneisen parameter, the modulus times the slope over the frequency, is 29.0 × 9.12/809.4 = 0.33. An error bar is half the difference between the slopes from squeezing and from stretching, so it holds both the noise and the curvature.

| cm⁻¹ | Symmetry | Squeezed | Stretched | Slope (cm⁻¹ per GPa) | Grüneisen parameter | Kinetic energy and motion |
| --- | --- | --- | --- | --- | --- | --- |
| 36.57 | A | 37.21 | 36.06 | 1.64 ± 0.18 | 1.31 | F 38%, Pb 28%, Dy 24% |
| 43.11 | A | 43.22 | 43.70 | -0.69 ± 1.01 | -0.46 | F 62%, Dy 21% |
| 48.24 | A | 49.20 | 47.49 | 2.45 ± 0.25 | 1.48 | F 42%, Pb 23%, Dy 22% |
| 54.55 | A | 55.69 | 53.81 | 2.69 ± 0.52 | 1.43 | F 84%; turns VF₆ groups |
| 60.95 | A | 62.10 | 60.17 | 2.77 ± 0.51 | 1.32 | F 49%, Pb 21%, Dy 18% |
| 65.24 | A | 66.49 | 64.32 | 3.11 ± 0.43 | 1.39 | F 65% |
| 70.10 | A | 70.74 | 69.69 | 1.51 ± 0.32 | 0.62 | F 72% |
| 72.29 | A | 74.23 | 70.95 | 4.70 ± 0.79 | 1.89 | F 74% |
| 78.30 | A | 79.43 | 77.66 | 2.53 ± 0.65 | 0.94 | F 64%, Dy 19% |
| 81.19 | A | 82.53 | 80.05 | 3.57 ± 0.25 | 1.28 | F 46%, Pb 25%, Dy 17% |
| 84.11 | A | 85.63 | 82.98 | 3.80 ± 0.51 | 1.31 | F 57%, Dy 19% |
| 88.13 | A | 89.16 | 87.26 | 2.72 ± 0.19 | 0.90 | F 56%, Dy 18%, Pb 17% |
| 91.29 | A | 92.85 | 90.13 | 3.89 ± 0.51 | 1.24 | F 79% |
| 92.58 | A | 93.58 | 91.81 | 2.55 ± 0.29 | 0.80 | F 68%, Dy 16% |
| 96.16 | A | 96.68 | 95.79 | 1.28 ± 0.20 | 0.39 | F 64%, Pb 18% |
| 97.69 | A | 99.94 | 95.81 | 5.93 ± 0.44 | 1.76 | F 81% |
| 101.29 | A | 102.88 | 100.09 | 4.01 ± 0.51 | 1.15 | F 72%, Dy 20% |
| 103.06 | A | 105.46 | 101.26 | 6.03 ± 0.75 | 1.70 | F 80% |
| 106.15 | A | 108.31 | 104.50 | 5.47 ± 0.65 | 1.50 | F 81%; turns VF₆ groups |
| 107.07 | A | 108.75 | 105.67 | 4.42 ± 0.32 | 1.20 | F 80% |
| 111.03 | A | 112.46 | 109.76 | 3.88 ± 0.18 | 1.01 | F 49%, Dy 25%, Pb 20% |
| 115.19 | A | 116.22 | 114.38 | 2.65 ± 0.29 | 0.67 | F 68%, Dy 19% |
| 120.32 | A | 121.67 | 119.16 | 3.60 ± 0.21 | 0.87 | F 62%, Dy 33% |
| 121.86 | A | 122.97 | 121.13 | 2.63 ± 0.50 | 0.63 | F 72% |
| 127.52 | A | 128.35 | 126.83 | 2.19 ± 0.16 | 0.50 | F 70%, Dy 19% |
| 129.26 | A | 131.26 | 127.63 | 5.21 ± 0.45 | 1.17 | F 77% |
| 131.36 | A | 132.64 | 130.28 | 3.39 ± 0.23 | 0.75 | F 77% |
| 134.42 | A | 135.52 | 133.50 | 2.89 ± 0.23 | 0.63 | F 71%, Dy 19% |
| 135.90 | A | 136.80 | 135.21 | 2.28 ± 0.27 | 0.49 | F 62%, Dy 29% |
| 144.88 | A | 145.63 | 144.21 | 2.03 ± 0.10 | 0.41 | F 70%, Dy 20% |
| 146.20 | A | 146.74 | 145.75 | 1.42 ± 0.10 | 0.28 | F 77%, Dy 19% |
| 148.69 | A | 150.48 | 147.18 | 4.74 ± 0.32 | 0.93 | F 78% |
| 151.53 | A | 153.14 | 150.07 | 4.41 ± 0.16 | 0.84 | F 84% |
| 152.98 | A | 152.75 | 153.23 | -0.69 ± 0.07 | -0.13 | F 85% |
| 162.00 | A | 163.56 | 160.56 | 4.30 ± 0.10 | 0.77 | F 77%, Dy 18% |
| 168.01 | A | 169.47 | 166.69 | 3.99 ± 0.15 | 0.69 | F 68%, Dy 20% |
| 171.64 | A | 172.69 | 170.71 | 2.85 ± 0.14 | 0.48 | F 83% |
| 173.45 | A | 174.16 | 172.86 | 1.86 ± 0.15 | 0.31 | F 90%; bends VF₆ groups |
| 175.75 | A | 177.45 | 174.20 | 4.67 ± 0.14 | 0.77 | F 78% |
| 179.93 | A | 181.35 | 178.67 | 3.86 ± 0.18 | 0.62 | F 84% |
| 187.09 | A | 188.36 | 186.00 | 3.39 ± 0.18 | 0.53 | F 87% |
| 188.49 | A | 190.13 | 187.07 | 4.39 ± 0.26 | 0.68 | F 74% |
| 199.29 | A | 201.55 | 197.31 | 6.08 ± 0.31 | 0.89 | F 82% |
| 201.00 | A | 202.51 | 199.58 | 4.21 ± 0.05 | 0.61 | F 81% |
| 203.70 | A | 205.33 | 202.18 | 4.52 ± 0.11 | 0.64 | F 87% |
| 209.23 | A | 210.60 | 208.02 | 3.71 ± 0.15 | 0.51 | F 90% |
| 213.79 | A | 215.76 | 212.00 | 5.40 ± 0.17 | 0.73 | F 86% |
| 215.82 | A | 218.08 | 213.77 | 6.18 ± 0.19 | 0.83 | F 85% |
| 218.33 | A | 219.80 | 216.97 | 4.06 ± 0.10 | 0.54 | F 88% |
| 220.91 | A | 222.90 | 219.14 | 5.40 ± 0.23 | 0.71 | F 96% |
| 225.15 | A | 227.03 | 223.48 | 5.09 ± 0.24 | 0.66 | F 84%; bends VF₆ groups |
| 228.76 | A | 230.72 | 226.96 | 5.40 ± 0.13 | 0.69 | F 91% |
| 233.94 | A | 235.86 | 232.11 | 5.38 ± 0.03 | 0.67 | F 88% |
| 237.21 | A | 238.58 | 235.92 | 3.81 ± 0.05 | 0.47 | F 90% |
| 243.57 | A | 245.29 | 241.93 | 4.83 ± 0.03 | 0.58 | F 92% |
| 246.31 | A | 247.54 | 245.14 | 3.45 ± 0.05 | 0.41 | F 77% |
| 254.73 | A | 255.98 | 253.52 | 3.53 ± 0.01 | 0.40 | F 93% |
| 258.83 | A | 260.41 | 257.26 | 4.53 ± 0.08 | 0.51 | F 93% |
| 260.26 | A | 262.49 | 258.08 | 6.32 ± 0.05 | 0.71 | F 81% |
| 266.42 | A | 268.58 | 264.30 | 6.13 ± 0.04 | 0.67 | F 83% |
| 275.95 | A | 277.63 | 274.42 | 4.60 ± 0.14 | 0.48 | F 71%, V 22% |
| 279.76 | A | 282.17 | 277.42 | 6.81 ± 0.03 | 0.71 | F 91% |
| 285.41 | A | 287.03 | 283.84 | 4.58 ± 0.01 | 0.47 | F 89% |
| 291.33 | A | 293.01 | 289.74 | 4.69 ± 0.05 | 0.47 | F 81% |
| 296.00 | A | 297.83 | 294.25 | 5.14 ± 0.02 | 0.50 | F 94% |
| 298.54 | A | 299.86 | 297.34 | 3.61 ± 0.13 | 0.35 | F 80%, V 15% |
| 301.47 | A | 302.24 | 300.83 | 2.03 ± 0.14 | 0.20 | F 76%, V 21%; bends VF₆ groups |
| 304.24 | A | 304.86 | 303.77 | 1.56 ± 0.20 | 0.15 | F 79%, V 19%; bends VF₆ groups |
| 305.21 | A | 305.49 | 305.04 | 0.65 ± 0.15 | 0.06 | F 80%, V 19%; bends VF₆ groups |
| 309.29 | A | 310.82 | 307.90 | 4.19 ± 0.14 | 0.39 | F 95%; bends VF₆ groups |
| 314.12 | A | 314.92 | 313.44 | 2.13 ± 0.14 | 0.20 | F 78%, V 20%; bends VF₆ groups |
| 317.56 | A | 318.21 | 317.03 | 1.69 ± 0.13 | 0.15 | F 91%; bends VF₆ groups |
| 319.61 | A | 320.24 | 319.07 | 1.67 ± 0.10 | 0.15 | F 84%, V 15%; bends VF₆ groups |
| 323.05 | A | 325.10 | 321.03 | 5.84 ± 0.06 | 0.53 | F 93% |
| 323.10 | A | 324.29 | 322.04 | 3.23 ± 0.15 | 0.29 | F 81%, V 16%; bends VF₆ groups |
| 328.83 | A | 330.21 | 327.50 | 3.89 ± 0.02 | 0.34 | F 92%; bends VF₆ groups |
| 333.05 | A | 335.08 | 331.19 | 5.57 ± 0.16 | 0.49 | F 80%, V 17%; bends VF₆ groups |
| 333.84 | A | 335.43 | 332.36 | 4.40 ± 0.08 | 0.38 | F 90%; bends VF₆ groups |
| 341.20 | A | 342.50 | 340.01 | 3.56 ± 0.10 | 0.30 | F 87%; bends VF₆ groups |
| 343.79 | A | 346.83 | 340.86 | 8.56 ± 0.01 | 0.72 | F 88%; bends VF₆ groups |
| 347.89 | A | 350.46 | 345.49 | 7.12 ± 0.13 | 0.59 | F 92%; bends VF₆ groups |
| 350.56 | A | 352.44 | 348.78 | 5.25 ± 0.04 | 0.44 | F 88%; bends VF₆ groups |
| 351.65 | A | 354.62 | 348.74 | 8.44 ± 0.05 | 0.70 | F 89% |
| 353.26 | A | 356.45 | 350.27 | 8.87 ± 0.13 | 0.73 | F 95%; bends VF₆ groups |
| 357.64 | A | 359.87 | 355.50 | 6.27 ± 0.04 | 0.51 | F 86%; bends VF₆ groups |
| 373.60 | A | 374.26 | 372.90 | 1.94 ± 0.10 | 0.15 | F 98% |
| 388.34 | A | 389.59 | 387.06 | 3.63 ± 0.11 | 0.27 | F 98%; stretches Pb–F |
| 404.75 | A | 406.56 | 402.90 | 5.25 ± 0.16 | 0.38 | F 98%; stretches Pb–F |
| 411.40 | A | 413.23 | 409.45 | 5.43 ± 0.27 | 0.38 | F 99%; stretches V–F out of phase |
| 421.68 | A | 424.41 | 418.90 | 7.91 ± 0.21 | 0.54 | F 99%; stretches Pb–F |
| 429.21 | A | 432.11 | 426.22 | 8.45 ± 0.27 | 0.57 | F 98%; stretches Pb–F |
| 431.12 | A | 432.62 | 429.57 | 4.37 ± 0.15 | 0.29 | F 97%; stretches Pb–F |
| 441.52 | A | 443.93 | 439.05 | 7.00 ± 0.21 | 0.46 | F 96%; stretches Pb–F |
| 450.54 | A | 454.02 | 446.99 | 10.10 ± 0.28 | 0.65 | F 99%; stretches Pb–F |
| 462.29 | A | 464.72 | 459.69 | 7.21 ± 0.38 | 0.45 | F 96%; stretches V–F out of phase |
| 468.99 | A | 471.05 | 466.85 | 6.02 ± 0.21 | 0.37 | F 96%; stretches V–F out of phase |
| 476.41 | A | 478.57 | 474.19 | 6.28 ± 0.20 | 0.38 | F 97%; stretches V–F out of phase |
| 481.43 | A | 482.96 | 479.76 | 4.60 ± 0.30 | 0.28 | F 94% |
| 497.55 | A | 501.22 | 493.79 | 10.66 ± 0.31 | 0.62 | F 92%; stretches Pb–F |
| 499.41 | A | 503.12 | 495.60 | 10.80 ± 0.33 | 0.63 | F 94%; stretches Pb–F |
| 510.59 | A | 511.44 | 509.63 | 2.60 ± 0.20 | 0.15 | F 94%; stretches Pb–F |
| 546.12 | A | 547.55 | 544.63 | 4.18 ± 0.16 | 0.22 | F 93%; stretches Pb–F |
| 561.03 | A | 563.72 | 558.27 | 7.81 ± 0.24 | 0.40 | F 97%; stretches Pb–F |
| 573.02 | A | 574.99 | 570.99 | 5.73 ± 0.19 | 0.29 | F 97%; stretches Pb–F |
| 583.87 | A | 585.61 | 582.08 | 5.06 ± 0.16 | 0.25 | F 95%; stretches Pb–F |
| 629.92 | A | 631.87 | 627.85 | 5.77 ± 0.26 | 0.27 | F 83%, V 17%; stretches V–F |
| 646.84 | A | 649.14 | 644.34 | 6.88 ± 0.40 | 0.31 | F 85%; stretches V–F |
| 674.03 | A | 670.68 | 677.29 | -9.48 ± 0.05 | -0.41 | F 69%, V 30%; stretches V–F out of phase |
| 683.42 | A | 684.04 | 682.65 | 2.00 ± 0.26 | 0.08 | F 94%; stretches V–F |
| 739.43 | A | 739.83 | 738.80 | 1.47 ± 0.37 | 0.06 | F 68%, V 32%; stretches V–F out of phase |
| 747.95 | A | 748.76 | 746.97 | 2.56 ± 0.30 | 0.10 | F 69%, V 31%; stretches V–F out of phase |
| 754.07 | A | 755.51 | 752.09 | 4.91 ± 0.89 | 0.19 | F 70%, V 30%; stretches V–F out of phase |
| 764.43 | A | 765.62 | 762.98 | 3.79 ± 0.45 | 0.14 | F 73%, V 27%; stretches V–F out of phase |
| 766.92 | A | 766.68 | 766.89 | -0.31 ± 0.41 | -0.01 | F 75%, V 25%; stretches V–F out of phase |
| 779.04 | A | 781.28 | 776.50 | 6.87 ± 0.54 | 0.26 | F 77%, V 23%; stretches V–F |
| 792.11 | A | 794.00 | 789.96 | 5.80 ± 0.50 | 0.21 | F 63%, V 37%; stretches V–F out of phase |
| 809.38 | A | 812.60 | 806.24 | 9.12 ± 0.05 | 0.33 | F 69%, V 31%; stretches V–F out of phase |

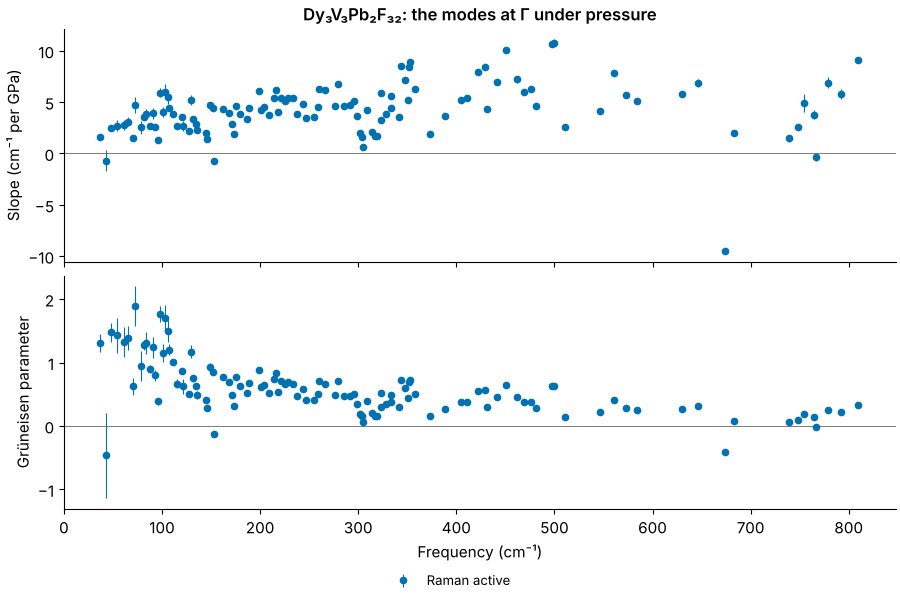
The slope with pressure (top) and the Grüneisen parameter (bottom) of each mode at Γ of polymorph S1 of Dy3V3Pb2F32. An error bar is half the difference between the slopes from squeezing and from stretching.

The error bars are numerical, and rounded up. They leave out the functional's own error, which is usually the larger, and all effects of temperature.


```
Our DFT code, r²SCAN+rVV10, the forces in the squeezed cell: 40 atoms (P1 at rest), 5×3×2 k-points, 500 eV, 6 s (median of 241 runs) on one NVIDIA H100 GPU
Our DFT code, r²SCAN+rVV10, the forces in the stretched cell: 40 atoms (P1 at rest), 5×3×2 k-points, 500 eV, 7 s (median of 241 runs) on one NVIDIA H100 GPU
```

## Thermal expansion and heat capacity of polymorph S1

The phonons here are calculated in the learned interatomic potential that was used for the structure search.

A harmonic crystal doesn't expand. A real one does because its frequencies change with strain, so that straining it can lower the phonons' free energy at the cost of some elastic energy. Two routes are taken. The first expands to first order about the static structure, which gives every direction. The second finds the least of the free energy over several volumes, which also gives the bulk modulus against temperature, but it keeps the static shape of the cell at each volume. Neither includes the change of frequency that the phonons' own amplitudes bring.

Polymorph S1's values are those of ordering F2-1 (P1, 40 atoms) alone. It stands for 100% of the weight at 300 K, which is its own and that of any other orderings that weren't calculated and are assigned to it. It is periodic, so disorder among the sites isn't included. In DFT S1 relaxes to the same structure as F2-1, so their shares are added.

### Polymorph S1

The ordering (P1, 40 atoms) was taken from DFT and relaxed again in the learned potential, since phonons need a structure at rest in the forces that are used. Its volume went from 13.113 to 13.317 Å³ per atom, a change of 1.6%, and the furthest that an atom moved within the cell was 0.109 Å. The conventional cell is then a = 5.122, b = 7.465 and c = 14.753 Å, with α = 76.0°, β = 80.3° and γ = 78.8°.

The force constants come from moving each of the 40 atoms of the primitive cell by ±0.02 Å along three axes, in a supercell of 2640 atoms. On a mesh of 12×8×4 wave vectors, which avoids Γ, the frequencies reach 24.93 THz and average 8.89 THz. The lowest is 0.17 THz, so none is imaginary.

The mesh's modes are spread as follows, per atom of the crystal. Each mode is divided among the elements by their shares of its kinetic energy.

| Frequency (THz) | All | F | V | Dy | Pb |
| --- | --- | --- | --- | --- | --- |
| 0.00 to 0.83 | 0.0177 | 0.0069 | 0.0018 | 0.0052 | 0.0039 |
| 0.83 to 1.66 | 0.1135 | 0.0561 | 0.0107 | 0.0239 | 0.0229 |
| 1.66 to 2.49 | 0.1935 | 0.1215 | 0.0156 | 0.0290 | 0.0274 |
| 2.49 to 3.32 | 0.2483 | 0.1725 | 0.0163 | 0.0334 | 0.0261 |
| 3.32 to 4.16 | 0.2056 | 0.1410 | 0.0105 | 0.0371 | 0.0171 |
| 4.16 to 4.99 | 0.1901 | 0.1419 | 0.0072 | 0.0305 | 0.0105 |
| 4.99 to 5.82 | 0.1546 | 0.1262 | 0.0031 | 0.0184 | 0.0069 |
| 5.82 to 6.65 | 0.1783 | 0.1556 | 0.0038 | 0.0132 | 0.0057 |
| 6.65 to 7.48 | 0.1621 | 0.1430 | 0.0034 | 0.0107 | 0.0050 |
| 7.48 to 8.31 | 0.1341 | 0.1148 | 0.0052 | 0.0073 | 0.0068 |
| 8.31 to 9.14 | 0.1589 | 0.1371 | 0.0135 | 0.0045 | 0.0037 |
| 9.14 to 9.97 | 0.2556 | 0.2194 | 0.0309 | 0.0037 | 0.0015 |
| 9.97 to 10.80 | 0.1878 | 0.1621 | 0.0200 | 0.0041 | 0.0015 |
| 10.80 to 11.63 | 0.0156 | 0.0152 | 0.0001 | 0.0002 | 0.0002 |
| 11.63 to 12.47 | 0.0797 | 0.0778 | 0.0002 | 0.0011 | 0.0006 |
| 12.47 to 13.30 | 0.0837 | 0.0820 | 0.0005 | 0.0009 | 0.0003 |
| 13.30 to 14.13 | 0.0956 | 0.0924 | 0.0018 | 0.0004 | 0.0010 |
| 14.13 to 14.96 | 0.0531 | 0.0504 | 0.0009 | 0.0002 | 0.0017 |
| 14.96 to 15.79 | 0.0424 | 0.0392 | 0.0007 | 0.0002 | 0.0024 |
| 15.79 to 16.62 | 0.0293 | 0.0270 | 0.0013 | 0.0001 | 0.0009 |
| 16.62 to 17.45 | 0.0422 | 0.0393 | 0.0009 | 0.0003 | 0.0017 |
| 17.45 to 18.28 | 0.0737 | 0.0693 | 0.0025 | 0.0004 | 0.0016 |
| 18.28 to 19.11 | 0.0346 | 0.0315 | 0.0025 | 0.0001 | 0.0006 |
| 19.95 to 20.78 | 0.0361 | 0.0304 | 0.0056 | 0.0000 | 0.0000 |
| 20.78 to 21.61 | 0.0139 | 0.0100 | 0.0039 | 0.0000 | 0.0000 |
| 21.61 to 22.44 | 0.0066 | 0.0047 | 0.0019 | 0.0000 | 0.0000 |
| 22.44 to 23.27 | 0.1009 | 0.0726 | 0.0282 | 0.0001 | 0.0000 |
| 23.27 to 24.10 | 0.0454 | 0.0303 | 0.0151 | 0.0000 | 0.0000 |
| 24.10 to 24.93 | 0.0470 | 0.0300 | 0.0170 | 0.0000 | 0.0000 |

#### Heat capacity and entropy

With x = hν/kT, a mode adds k·x²eˣ/(eˣ − 1)² to the heat capacity, k[x/(eˣ − 1) − ln(1 − e⁻ˣ)] to the entropy, and hν/2 + kT ln(1 − e⁻ˣ) to the free energy. These are averaged over the mesh, and given per atom. The mean square frequency is 115.60 THz², which corresponds to a Debye temperature of (h/k)·√(5⟨ν²⟩/3) = 666 K.

| T (K) | Free energy (meV) | Energy (meV) | Entropy (k) | Cv (k) | Cv (J/(g K)) |
| --- | --- | --- | --- | --- | --- |
| 0 | 55.17 | 55.17 | 0.0000 | 0.0000 | 0.0000 |
| 30 | 55.08 | 55.39 | 0.1211 | 0.2613 | 0.0523 |
| 40 | 54.93 | 55.68 | 0.2177 | 0.4180 | 0.0836 |
| 50 | 54.70 | 56.11 | 0.3278 | 0.5737 | 0.1147 |
| 75 | 53.67 | 57.75 | 0.6308 | 0.9388 | 0.1878 |
| 100 | 51.97 | 60.12 | 0.9457 | 1.2578 | 0.2516 |
| 125 | 49.60 | 63.13 | 1.2561 | 1.5254 | 0.3051 |
| 150 | 46.57 | 66.66 | 1.5543 | 1.7459 | 0.3492 |
| 200 | 38.67 | 74.94 | 2.1049 | 2.0765 | 0.4153 |
| 250 | 28.52 | 84.41 | 2.5942 | 2.3029 | 0.4606 |
| 300 | 16.39 | 94.69 | 3.0289 | 2.4613 | 0.4923 |
| 350 | 2.49 | 105.55 | 3.4172 | 2.5745 | 0.5150 |
| 400 | −13.00 | 116.83 | 3.7667 | 2.6572 | 0.5315 |
| 450 | −29.93 | 128.42 | 4.0834 | 2.7190 | 0.5439 |
| 500 | −48.15 | 140.24 | 4.3724 | 2.7660 | 0.5533 |
| 600 | −88.09 | 164.38 | 4.8830 | 2.8313 | 0.5663 |
| 700 | −132.11 | 188.97 | 5.3228 | 2.8732 | 0.5747 |
| 800 | −179.67 | 213.86 | 5.7084 | 2.9014 | 0.5803 |
| 900 | −230.37 | 238.95 | 6.0513 | 2.9212 | 0.5843 |
| 1000 | −283.86 | 264.19 | 6.3599 | 2.9357 | 0.5872 |

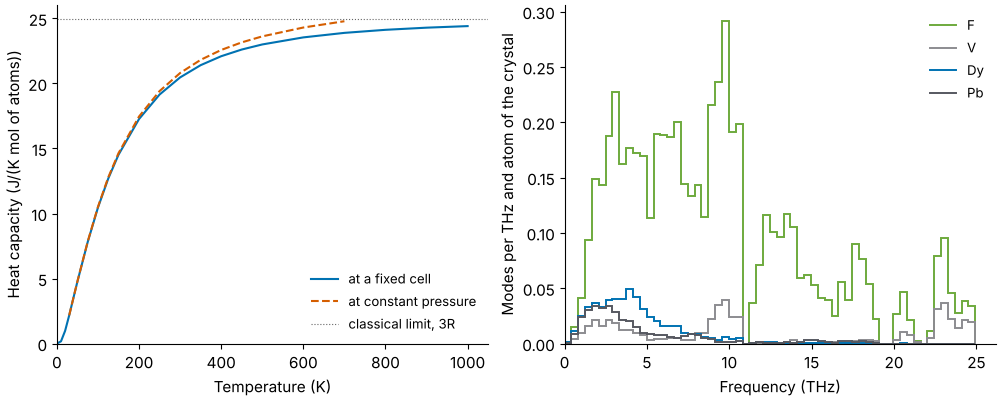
The lattice's heat capacity in S1 (left), and the density of the phonons from which it comes, divided among the elements by their shares of each mode's kinetic energy (right). The curve at constant pressure ends before the strain from warming passes 1.7% in the mean or 3% in one direction.

#### Stiffness

The cell was strained by ±0.6% in each of the six Voigt directions, with shears as engineering strains, and its atoms were relaxed each time. x, y and z are the Cartesian axes in which the conventional cell's unit vectors are a = (1.000, 0.002, 0.001), b = (0.193, 0.981, 0.001), c = (0.167, 0.212, 0.963). Stresses are in GPa, and positive in tension.

| Strain | xx | yy | zz | yz | xz | xy | Energy (meV/atom) | Largest shift (Å) |
| --- | --- | --- | --- | --- | --- | --- | --- | --- |
| +xx | 0.268 | 0.118 | 0.080 | −0.020 | −0.007 | −0.032 | 0.069 | 0.026 |
| −xx | −0.284 | −0.127 | −0.089 | 0.020 | 0.006 | 0.032 | 0.072 | 0.026 |
| +yy | 0.117 | 0.437 | 0.077 | −0.024 | −0.014 | −0.088 | 0.110 | 0.026 |
| −yy | −0.128 | −0.451 | −0.083 | 0.022 | 0.014 | 0.088 | 0.112 | 0.026 |
| +zz | 0.077 | 0.074 | 0.190 | −0.018 | −0.021 | 0.000 | 0.049 | 0.037 |
| −zz | −0.092 | −0.086 | −0.232 | 0.017 | 0.019 | 0.000 | 0.056 | 0.036 |
| +yz | −0.021 | −0.026 | −0.020 | 0.098 | 0.016 | −0.005 | 0.026 | 0.022 |
| −yz | 0.019 | 0.019 | 0.015 | −0.096 | −0.017 | 0.004 | 0.026 | 0.022 |
| +xz | −0.009 | −0.016 | −0.027 | 0.015 | 0.092 | 0.012 | 0.025 | 0.037 |
| −xz | 0.004 | 0.012 | 0.012 | −0.018 | −0.097 | −0.013 | 0.024 | 0.036 |
| +xy | −0.033 | −0.090 | −0.001 | −0.005 | 0.013 | 0.151 | 0.040 | 0.018 |
| −xy | 0.031 | 0.086 | −0.001 | 0.004 | −0.013 | −0.152 | 0.040 | 0.018 |

Each column of the stiffness is the difference between two such stresses over 0.012. So C₁₁ = (0.268 − (−0.284))/0.012 = 45.9 GPa. Making the matrix symmetric and giving it the relaxed structure's symmetry changes no entry by more than 0.1 GPa.

| C (GPa) | xx | yy | zz | yz | xz | xy |
| --- | --- | --- | --- | --- | --- | --- |
| xx | 45.9 | 20.4 | 14.1 | −3.3 | −1.1 | −5.3 |
| yy | 20.4 | 74.0 | 13.3 | −3.8 | −2.3 | −14.6 |
| zz | 14.1 | 13.3 | 35.1 | −2.9 | −3.3 | 0.0 |
| yz | −3.3 | −3.8 | −2.9 | 16.2 | 2.7 | −0.8 |
| xz | −1.1 | −2.3 | −3.3 | 2.7 | 15.7 | 2.2 |
| xy | −5.3 | −14.6 | 0.0 | −0.8 | 2.2 | 25.2 |

Its least eigenvalue is 12.3 GPa, so it resists every strain. Its inverse is the compliance S, and one over the sum of S's upper left nine entries is the static bulk modulus under even pressure, 23.5 GPa.

#### Grüneisen parameters

The force constants were calculated again in each of the twelve strained cells. A mode with eigenvector e and angular frequency ω then has γᵢ = −⟨e|∂D/∂εᵢ|e⟩/(2ω²) = −∂ln ω/∂εᵢ, where D is the dynamical matrix, and its volume parameter is the mean of γ along x, y and z. The optical modes at Γ are these. Modes within 0.005 THz share their mean. No separate long-range electric term is added to the phonons, so the splitting of longitudinal from transverse optical modes is missing at Γ and rough near it.

| Mode | THz | Mostly | γ xx | γ yy | γ zz | γ volume |
| --- | --- | --- | --- | --- | --- | --- |
| 4 | 1.06 | F 37% | −0.02 | 6.02 | 3.85 | 3.28 |
| 5 | 1.30 | F 60% | 0.96 | −0.10 | −0.86 | 0.00 |
| 6 | 1.38 | F 42% | 1.66 | 3.19 | 1.24 | 2.03 |
| 7 | 1.59 | F 85% | 3.75 | 2.79 | 0.49 | 2.34 |
| 8 | 1.82 | F 50% | 0.66 | 1.48 | 1.80 | 1.31 |
| 9 | 1.96 | F 69% | 1.45 | 0.55 | 2.23 | 1.41 |
| 10 | 2.03 | F 84% | 1.30 | 0.10 | 1.11 | 0.83 |
| 11 | 2.11 | F 64% | 1.06 | 1.65 | 0.68 | 1.13 |
| 12 | 2.30 | F 68% | 1.04 | 1.78 | 0.63 | 1.15 |
| 13 | 2.37 | F 50% | 1.29 | 1.52 | 1.58 | 1.47 |
| 14 | 2.47 | F 66% | 1.21 | 1.16 | 2.03 | 1.47 |
| 15 | 2.59 | F 56% | 0.94 | 1.23 | 0.76 | 0.98 |
| 16 | 2.63 | F 76% | 2.14 | 3.39 | 1.97 | 2.50 |
| 17 | 2.75 | F 70% | 1.32 | 0.08 | 0.50 | 0.63 |
| 18 | 2.81 | F 84% | 2.26 | 2.24 | 0.81 | 1.77 |
| 19 | 2.87 | F 59% | 0.48 | 0.53 | 0.76 | 0.59 |
| 20 | 2.95 | F 73% | 0.59 | 0.98 | 1.20 | 0.92 |
| 21 | 3.01 | F 82% | 1.26 | 0.50 | 1.39 | 1.05 |
| 22 | 3.10 | F 76% | 1.80 | 2.21 | 1.12 | 1.71 |
| 23 | 3.13 | F 82% | 1.10 | 1.63 | 1.00 | 1.24 |
| 24 | 3.23 | F 68% | 1.74 | 1.46 | 0.33 | 1.18 |
| 25 | 3.34 | F 67% | 0.83 | 0.73 | 1.32 | 0.96 |
| 26 | 3.62 | F 72% | 0.53 | 0.85 | 0.71 | 0.70 |
| 27 | 3.67 | F 59% | 0.40 | 0.19 | 0.20 | 0.26 |
| 28 | 3.78 | F 65% | 1.11 | 1.26 | 0.68 | 1.02 |
| 29 | 3.90 | F 76% | 0.35 | 1.45 | 0.24 | 0.68 |
| 30 | 3.95 | F 80% | 0.43 | 1.02 | 0.74 | 0.73 |
| 31 | 4.02 | F 68% | 0.64 | 0.16 | 0.71 | 0.50 |
| 32 | 4.13 | F 64% | 0.70 | 0.60 | 0.27 | 0.52 |
| 33 | 4.33 | F 75% | 0.83 | 0.35 | 0.21 | 0.47 |
| 34 | 4.40 | F 71% | 0.40 | 0.23 | 0.22 | 0.29 |
| 35 | 4.44 | F 81% | 0.96 | 0.35 | 0.89 | 0.73 |
| 36 | 4.53 | F 78% | 0.50 | 1.01 | 0.56 | 0.69 |
| 37 | 4.73 | F 82% | −0.25 | −0.07 | 0.29 | −0.01 |
| 38 | 4.82 | F 72% | 0.76 | 1.05 | 0.49 | 0.76 |
| 39 | 5.07 | F 75% | 0.62 | 1.06 | 0.50 | 0.73 |
| 40 | 5.11 | F 78% | 0.43 | 0.93 | 0.25 | 0.54 |
| 41 | 5.25 | F 90% | 0.00 | 0.29 | 0.28 | 0.19 |
| 42 | 5.26 | F 78% | 0.39 | 0.58 | 0.60 | 0.52 |
| 43 | 5.40 | F 76% | 0.14 | 1.33 | 0.45 | 0.64 |
| 44 | 5.64 | F 93% | 0.86 | 0.48 | 0.30 | 0.55 |
| 45 | 5.80 | F 73% | −0.02 | 0.61 | 0.12 | 0.24 |
| 46 | 5.95 | F 83% | 0.97 | 0.67 | 0.87 | 0.84 |
| 47 | 6.02 | F 84% | 0.41 | 0.43 | 0.55 | 0.46 |
| 48 | 6.10 | F 82% | 0.45 | 1.42 | 0.46 | 0.78 |
| 49 | 6.24 | F 89% | 0.90 | 0.88 | 0.72 | 0.84 |
| 50 | 6.42 | F 87% | 0.09 | 0.94 | 0.45 | 0.49 |
| 51 | 6.46 | F 83% | 0.76 | 0.43 | 0.61 | 0.60 |
| 52 | 6.60 | F 90% | 0.30 | 0.61 | 0.04 | 0.32 |
| 53 | 6.63 | F 93% | 0.30 | 0.62 | 0.52 | 0.48 |
| 54 | 6.76 | F 95% | 0.67 | 0.91 | 0.44 | 0.67 |
| 55 | 6.84 | F 78% | 0.67 | 0.85 | 0.53 | 0.68 |
| 56 | 6.95 | F 89% | 0.59 | 1.01 | 0.41 | 0.67 |
| 57 | 7.13 | F 92% | 0.64 | 0.96 | 0.20 | 0.60 |
| 58 | 7.21 | F 91% | 0.59 | 0.36 | 0.34 | 0.43 |
| 59 | 7.45 | F 76% | 0.78 | 0.48 | 0.26 | 0.51 |
| 60 | 7.71 | F 91% | 0.66 | 0.61 | 0.11 | 0.46 |
| 61 | 7.79 | F 80% | 0.77 | 1.11 | 0.16 | 0.68 |
| 62 | 7.85 | F 90% | 0.37 | 0.92 | 0.48 | 0.59 |
| 63 | 7.97 | F 77% | 0.53 | 1.39 | 0.26 | 0.72 |
| 64 | 8.18 | F 72% | 0.28 | 0.58 | 0.44 | 0.43 |
| 65 | 8.32 | F 90% | 1.02 | 0.46 | 0.41 | 0.63 |
| 66 | 8.56 | F 90% | 0.32 | 0.63 | 0.24 | 0.39 |
| 67 | 8.77 | F 83% | 0.49 | 0.97 | 0.15 | 0.54 |
| 68 | 8.89 | F 94% | 0.51 | 0.44 | 0.20 | 0.38 |
| 69 | 8.94 | F 81% | 0.55 | 0.60 | 0.15 | 0.43 |
| 70 | 9.03 | F 78% | 0.14 | 0.32 | 0.09 | 0.19 |
| 71 | 9.12 | F 80% | 0.21 | 0.05 | 0.10 | 0.12 |
| 72 | 9.19 | F 80% | 0.06 | 0.33 | 0.05 | 0.15 |
| 73 | 9.23 | F 94% | 0.63 | 0.44 | 0.17 | 0.41 |
| 74 | 9.43 | F 79% | 0.10 | 0.23 | 0.03 | 0.12 |
| 75 | 9.47 | F 96% | 0.11 | 0.24 | 0.05 | 0.13 |
| 76 | 9.59 | F 91% | 0.42 | 0.46 | 0.10 | 0.32 |
| 77 | 9.66 | F 81% | 0.26 | 0.33 | 0.19 | 0.26 |
| 78 | 9.72 | F 86% | 0.40 | 0.27 | 0.13 | 0.27 |
| 79 | 9.78 | F 91% | 0.47 | 0.06 | 0.13 | 0.22 |
| 80 | 9.94 | F 82% | 0.26 | 0.23 | 0.13 | 0.20 |
| 81 | 9.99 | F 84% | 0.54 | 0.43 | 0.29 | 0.42 |
| 82 | 10.20 | F 89% | 0.61 | 0.83 | 0.43 | 0.62 |
| 83 | 10.24 | F 86% | 0.37 | 0.31 | 0.18 | 0.29 |
| 84 | 10.31 | F 92% | 0.73 | 0.66 | 0.56 | 0.65 |
| 85 | 10.42 | F 93% | 0.69 | 0.37 | 0.51 | 0.52 |
| 86 | 10.46 | F 85% | 0.65 | 0.38 | 0.24 | 0.42 |
| 87 | 10.55 | F 85% | 0.62 | 0.38 | 0.32 | 0.44 |
| 88 | 10.63 | F 84% | 0.44 | 0.49 | 0.37 | 0.43 |
| 89 | 11.29 | F 98% | 0.08 | 0.47 | 0.24 | 0.26 |
| 90 | 11.78 | F 97% | −0.01 | 0.22 | 0.22 | 0.14 |
| 91 | 12.19 | F 98% | 0.39 | 0.89 | 0.42 | 0.57 |
| 92 | 12.21 | F 99% | 0.33 | 0.00 | 0.56 | 0.30 |
| 93 | 12.55 | F 98% | 0.60 | 0.99 | 0.43 | 0.67 |
| 94 | 12.86 | F 98% | 0.51 | 1.43 | 0.37 | 0.77 |
| 95 | 13.04 | F 98% | 0.52 | 0.55 | 0.31 | 0.46 |
| 96 | 13.45 | F 97% | 0.20 | 0.54 | 0.39 | 0.38 |
| 97 | 13.51 | F 98% | 0.19 | 0.53 | 0.53 | 0.42 |
| 98 | 13.69 | F 96% | 0.38 | 0.52 | 0.12 | 0.34 |
| 99 | 13.72 | F 97% | 0.35 | 0.78 | 0.43 | 0.52 |
| 100 | 14.22 | F 97% | 0.10 | 0.31 | 0.47 | 0.29 |
| 101 | 14.50 | F 94% | 0.55 | 0.19 | 0.21 | 0.32 |
| 102 | 15.26 | F 93% | 0.36 | 2.18 | 0.24 | 0.93 |
| 103 | 15.36 | F 92% | 0.51 | 1.80 | 0.25 | 0.85 |
| 104 | 15.57 | F 92% | 0.10 | 0.17 | 0.19 | 0.15 |
| 105 | 16.84 | F 94% | 0.13 | 0.27 | 0.23 | 0.21 |
| 106 | 17.53 | F 94% | 0.11 | 0.33 | 0.22 | 0.22 |
| 107 | 17.66 | F 96% | 0.34 | 0.58 | 0.13 | 0.35 |
| 108 | 18.19 | F 95% | 0.13 | 0.41 | 0.11 | 0.22 |
| 109 | 18.43 | F 92% | 0.29 | 0.02 | 0.10 | 0.14 |
| 110 | 18.86 | F 88% | 0.58 | 0.56 | 0.33 | 0.49 |
| 111 | 20.41 | F 72% | −0.06 | −1.75 | 0.05 | −0.59 |
| 112 | 20.61 | F 88% | 0.02 | −0.50 | 0.14 | −0.11 |
| 113 | 22.47 | F 70% | 0.07 | 0.00 | 0.05 | 0.04 |
| 114 | 22.56 | F 71% | 0.02 | 0.08 | 0.15 | 0.08 |
| 115 | 22.88 | F 70% | 0.20 | 0.11 | 0.23 | 0.18 |
| 116 | 23.07 | F 69% | 0.11 | 0.06 | 0.06 | 0.08 |
| 117 | 23.22 | F 72% | 0.15 | 0.13 | 0.13 | 0.14 |
| 118 | 23.34 | F 72% | 0.10 | 0.14 | 0.07 | 0.10 |
| 119 | 24.17 | F 61% | 0.15 | 0.08 | 0.29 | 0.17 |
| 120 | 24.37 | F 67% | 0.16 | 0.10 | 0.30 | 0.19 |

Over the whole mesh, with the branches numbered by frequency at each wave vector:

| Branch | Range (THz) | Mean γ | Its standard deviation | Heat capacity at 300 K (k) | Mostly |
| --- | --- | --- | --- | --- | --- |
| 1 | 0.17 to 1.15 | 3.32 | 1.25 | 0.998 | F 40% |
| 2 | 0.22 to 1.39 | 2.17 | 0.82 | 0.998 | F 42% |
| 3 | 0.34 to 1.53 | 1.81 | 1.01 | 0.997 | F 47% |
| 4 | 0.86 to 1.63 | 1.77 | 0.52 | 0.996 | F 50% |
| 5 | 1.32 to 1.73 | 1.61 | 0.58 | 0.995 | F 59% |
| 6 | 1.39 to 1.83 | 1.52 | 0.43 | 0.994 | F 58% |
| 7 | 1.55 to 1.93 | 1.70 | 0.37 | 0.993 | F 63% |
| 8 | 1.70 to 2.06 | 1.34 | 0.42 | 0.992 | F 59% |
| 9 | 1.89 to 2.15 | 1.25 | 0.43 | 0.991 | F 63% |
| 10 | 1.99 to 2.27 | 1.19 | 0.38 | 0.991 | F 64% |
| 11 | 2.05 to 2.38 | 1.11 | 0.34 | 0.990 | F 64% |
| 12 | 2.17 to 2.50 | 1.28 | 0.39 | 0.988 | F 65% |
| 13 | 2.27 to 2.59 | 1.26 | 0.39 | 0.987 | F 66% |
| 14 | 2.37 to 2.66 | 1.13 | 0.29 | 0.986 | F 64% |
| 15 | 2.49 to 2.76 | 1.17 | 0.34 | 0.985 | F 64% |
| 16 | 2.56 to 2.85 | 1.22 | 0.31 | 0.984 | F 67% |
| 17 | 2.66 to 2.92 | 1.17 | 0.30 | 0.983 | F 68% |
| 18 | 2.73 to 3.02 | 1.18 | 0.35 | 0.982 | F 68% |
| 19 | 2.83 to 3.07 | 1.17 | 0.34 | 0.981 | F 70% |
| 20 | 2.92 to 3.17 | 1.27 | 0.39 | 0.980 | F 74% |
| 21 | 3.00 to 3.26 | 1.09 | 0.25 | 0.979 | F 74% |
| 22 | 3.05 to 3.35 | 1.18 | 0.29 | 0.979 | F 73% |
| 23 | 3.13 to 3.45 | 1.17 | 0.25 | 0.977 | F 70% |
| 24 | 3.23 to 3.50 | 1.13 | 0.28 | 0.976 | F 71% |
| 25 | 3.32 to 3.60 | 1.05 | 0.26 | 0.975 | F 69% |
| 26 | 3.49 to 3.68 | 0.87 | 0.27 | 0.973 | F 69% |
| 27 | 3.63 to 3.78 | 0.77 | 0.20 | 0.971 | F 67% |
| 28 | 3.74 to 3.85 | 0.64 | 0.17 | 0.970 | F 69% |
| 29 | 3.79 to 3.93 | 0.69 | 0.18 | 0.969 | F 67% |
| 30 | 3.92 to 4.05 | 0.56 | 0.17 | 0.967 | F 70% |
| 31 | 3.99 to 4.15 | 0.67 | 0.13 | 0.965 | F 69% |
| 32 | 4.13 to 4.27 | 0.59 | 0.20 | 0.963 | F 68% |
| 33 | 4.22 to 4.39 | 0.59 | 0.15 | 0.961 | F 70% |
| 34 | 4.36 to 4.50 | 0.58 | 0.16 | 0.959 | F 71% |
| 35 | 4.44 to 4.57 | 0.50 | 0.14 | 0.958 | F 77% |
| 36 | 4.53 to 4.67 | 0.45 | 0.21 | 0.956 | F 75% |
| 37 | 4.64 to 4.89 | 0.45 | 0.15 | 0.953 | F 78% |
| 38 | 4.78 to 4.98 | 0.58 | 0.10 | 0.951 | F 79% |
| 39 | 4.88 to 5.07 | 0.61 | 0.11 | 0.949 | F 78% |
| 40 | 5.01 to 5.22 | 0.59 | 0.09 | 0.946 | F 74% |
| 41 | 5.16 to 5.37 | 0.68 | 0.13 | 0.943 | F 76% |
| 42 | 5.27 to 5.58 | 0.51 | 0.11 | 0.939 | F 84% |
| 43 | 5.41 to 5.64 | 0.53 | 0.11 | 0.937 | F 85% |
| 44 | 5.60 to 5.78 | 0.57 | 0.09 | 0.934 | F 87% |
| 45 | 5.68 to 5.86 | 0.56 | 0.13 | 0.932 | F 84% |
| 46 | 5.76 to 5.97 | 0.65 | 0.14 | 0.929 | F 87% |
| 47 | 5.91 to 6.07 | 0.75 | 0.23 | 0.927 | F 88% |
| 48 | 6.02 to 6.16 | 0.68 | 0.17 | 0.924 | F 86% |
| 49 | 6.12 to 6.34 | 0.67 | 0.14 | 0.921 | F 88% |
| 50 | 6.29 to 6.46 | 0.49 | 0.13 | 0.918 | F 88% |
| 51 | 6.36 to 6.55 | 0.56 | 0.13 | 0.915 | F 87% |
| 52 | 6.46 to 6.66 | 0.54 | 0.16 | 0.913 | F 87% |
| 53 | 6.62 to 6.78 | 0.51 | 0.15 | 0.909 | F 88% |
| 54 | 6.73 to 6.93 | 0.57 | 0.10 | 0.906 | F 89% |
| 55 | 6.85 to 7.00 | 0.54 | 0.09 | 0.904 | F 88% |
| 56 | 6.91 to 7.10 | 0.51 | 0.10 | 0.901 | F 90% |
| 57 | 7.09 to 7.21 | 0.56 | 0.09 | 0.898 | F 90% |
| 58 | 7.21 to 7.48 | 0.56 | 0.06 | 0.894 | F 87% |
| 59 | 7.35 to 7.56 | 0.59 | 0.08 | 0.889 | F 87% |
| 60 | 7.51 to 7.75 | 0.61 | 0.05 | 0.885 | F 88% |
| 61 | 7.61 to 7.89 | 0.60 | 0.06 | 0.881 | F 84% |
| 62 | 7.85 to 8.04 | 0.53 | 0.06 | 0.875 | F 89% |
| 63 | 7.98 to 8.18 | 0.54 | 0.10 | 0.872 | F 83% |
| 64 | 8.15 to 8.35 | 0.55 | 0.09 | 0.867 | F 83% |
| 65 | 8.32 to 8.59 | 0.47 | 0.12 | 0.861 | F 83% |
| 66 | 8.52 to 8.73 | 0.38 | 0.08 | 0.855 | F 87% |
| 67 | 8.69 to 8.88 | 0.41 | 0.10 | 0.850 | F 85% |
| 68 | 8.78 to 8.93 | 0.39 | 0.08 | 0.848 | F 89% |
| 69 | 8.87 to 9.05 | 0.29 | 0.10 | 0.845 | F 86% |
| 70 | 9.01 to 9.12 | 0.26 | 0.09 | 0.842 | F 88% |
| 71 | 9.12 to 9.21 | 0.24 | 0.10 | 0.839 | F 88% |
| 72 | 9.18 to 9.29 | 0.17 | 0.06 | 0.836 | F 85% |
| 73 | 9.21 to 9.37 | 0.23 | 0.10 | 0.834 | F 88% |
| 74 | 9.38 to 9.51 | 0.16 | 0.07 | 0.830 | F 83% |
| 75 | 9.48 to 9.58 | 0.15 | 0.06 | 0.827 | F 84% |
| 76 | 9.57 to 9.67 | 0.22 | 0.11 | 0.824 | F 87% |
| 77 | 9.63 to 9.73 | 0.23 | 0.07 | 0.822 | F 85% |
| 78 | 9.71 to 9.79 | 0.31 | 0.07 | 0.820 | F 86% |
| 79 | 9.78 to 9.85 | 0.27 | 0.07 | 0.818 | F 87% |
| 80 | 9.85 to 9.95 | 0.25 | 0.05 | 0.815 | F 85% |
| 81 | 9.91 to 10.06 | 0.35 | 0.06 | 0.812 | F 84% |
| 82 | 10.01 to 10.22 | 0.30 | 0.07 | 0.808 | F 85% |
| 83 | 10.16 to 10.32 | 0.51 | 0.06 | 0.803 | F 87% |
| 84 | 10.27 to 10.39 | 0.47 | 0.11 | 0.800 | F 88% |
| 85 | 10.35 to 10.47 | 0.46 | 0.07 | 0.798 | F 88% |
| 86 | 10.43 to 10.52 | 0.43 | 0.06 | 0.796 | F 86% |
| 87 | 10.49 to 10.58 | 0.44 | 0.06 | 0.794 | F 86% |
| 88 | 10.61 to 10.78 | 0.55 | 0.04 | 0.788 | F 85% |
| 89 | 11.30 to 11.88 | 0.27 | 0.02 | 0.758 | F 97% |
| 90 | 11.66 to 12.08 | 0.25 | 0.06 | 0.746 | F 97% |
| 91 | 12.18 to 12.28 | 0.44 | 0.05 | 0.734 | F 98% |
| 92 | 12.21 to 12.54 | 0.49 | 0.10 | 0.729 | F 98% |
| 93 | 12.48 to 12.73 | 0.63 | 0.10 | 0.720 | F 98% |
| 94 | 12.83 to 12.95 | 0.61 | 0.10 | 0.710 | F 98% |
| 95 | 12.95 to 13.18 | 0.56 | 0.07 | 0.704 | F 98% |
| 96 | 13.25 to 13.48 | 0.56 | 0.09 | 0.692 | F 98% |
| 97 | 13.51 to 13.71 | 0.36 | 0.05 | 0.684 | F 96% |
| 98 | 13.66 to 13.98 | 0.31 | 0.08 | 0.675 | F 96% |
| 99 | 13.72 to 14.16 | 0.39 | 0.07 | 0.670 | F 97% |
| 100 | 14.13 to 14.91 | 0.43 | 0.13 | 0.654 | F 96% |
| 101 | 14.41 to 15.15 | 0.44 | 0.15 | 0.642 | F 94% |
| 102 | 14.90 to 15.31 | 0.58 | 0.15 | 0.630 | F 93% |
| 103 | 15.31 to 16.32 | 0.44 | 0.15 | 0.605 | F 92% |
| 104 | 15.55 to 16.67 | 0.39 | 0.09 | 0.591 | F 92% |
| 105 | 16.72 to 17.08 | 0.26 | 0.04 | 0.561 | F 93% |
| 106 | 16.93 to 17.59 | 0.20 | 0.03 | 0.547 | F 93% |
| 107 | 17.57 to 17.80 | 0.35 | 0.06 | 0.534 | F 96% |
| 108 | 17.74 to 18.19 | 0.19 | 0.04 | 0.523 | F 93% |
| 109 | 17.94 to 18.49 | 0.14 | 0.09 | 0.515 | F 92% |
| 110 | 18.39 to 18.97 | 0.44 | 0.04 | 0.500 | F 90% |
| 111 | 20.31 to 20.45 | −0.10 | 0.14 | 0.442 | F 88% |
| 112 | 20.56 to 21.24 | −0.44 | 0.11 | 0.426 | F 74% |
| 113 | 22.28 to 22.70 | 0.04 | 0.03 | 0.374 | F 71% |
| 114 | 22.56 to 22.86 | 0.09 | 0.02 | 0.368 | F 72% |
| 115 | 22.79 to 23.08 | 0.14 | 0.03 | 0.361 | F 74% |
| 116 | 22.96 to 23.20 | 0.12 | 0.02 | 0.357 | F 71% |
| 117 | 23.13 to 23.53 | 0.12 | 0.05 | 0.349 | F 68% |
| 118 | 23.38 to 23.84 | 0.11 | 0.03 | 0.340 | F 67% |
| 119 | 24.01 to 24.33 | 0.17 | 0.03 | 0.326 | F 64% |
| 120 | 24.36 to 24.93 | 0.20 | 0.05 | 0.313 | F 64% |

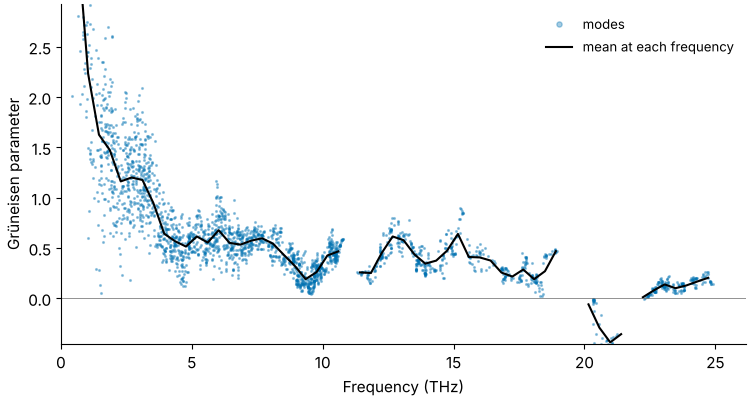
The volume Grüneisen parameters of 2,500 modes of S1 picked at random from the mesh, of which 26 lie outside the plot. A positive one softens as the crystal swells. Modes with a negative one hold 0.9% of the heat capacity at 300 K.

#### Expansion to first order

Warming at a fixed cell builds up a thermal pressure, positive in compression, whose slope with temperature is Σ c·γᵢ/V over the modes, where c is a mode's heat capacity. Letting the cell yield turns that into α = S·Σ c·γ/V. At 300 K, Cv = 2.4613 k per atom and V = 13.317 Å³ per atom, so Cv/V = 2.5517 MPa/K.

| Direction | γ, weighted by heat capacity | Thermal pressure's slope (MPa/K) | α (10⁻⁶/K) |
| --- | --- | --- | --- |
| xx | 0.743 | 1.896 | 29.95 |
| yy | 0.827 | 2.109 | 23.96 |
| zz | 0.521 | 1.329 | 18.62 |
| yz | 0.030 | 0.077 | 21.15 |
| xz | −0.004 | −0.011 | 1.01 |
| xy | 0.092 | 0.235 | 30.11 |

The first three add up to a volume coefficient of 72.5×10⁻⁶/K, and the shears are engineering strains. The tensor's principal values are 6.1, 22.0, 44.4×10⁻⁶/K. Zero-point motion alone swells the static cell by 1.01% in volume. The heat capacity at constant pressure adds T·V·α·C·α, which is 0.0407 k per atom at 300 K.

| T (K) | γ = αBV/Cv | α along a (10⁻⁶/K) | along b | along c | α volume | Volume over the static one (%) | Cp (J/(K mol of atoms)) |
| --- | --- | --- | --- | --- | --- | --- | --- |
| 30 | 1.565 | 6.96 | 7.46 | 7.55 | 18.01 | 1.026 | 2.175 |
| 40 | 1.379 | 10.30 | 10.33 | 10.19 | 25.38 | 1.048 | 3.481 |
| 50 | 1.251 | 13.11 | 12.80 | 12.29 | 31.59 | 1.077 | 4.781 |
| 75 | 1.045 | 18.27 | 17.71 | 15.92 | 43.19 | 1.171 | 7.837 |
| 100 | 0.924 | 21.71 | 21.24 | 18.27 | 51.18 | 1.290 | 10.515 |
| 125 | 0.848 | 24.08 | 23.78 | 19.94 | 56.94 | 1.425 | 12.772 |
| 150 | 0.796 | 25.77 | 25.60 | 21.19 | 61.20 | 1.573 | 14.639 |
| 200 | 0.731 | 27.94 | 27.88 | 22.90 | 66.88 | 1.895 | 17.459 |
| 250 | 0.693 | 29.21 | 29.14 | 23.99 | 70.32 | 2.238 | 19.414 |
| 300 | 0.669 | 30.01 | 29.89 | 24.73 | 72.53 | 2.596 | 20.803 |
| 350 | 0.653 | 30.55 | 30.35 | 25.25 | 74.02 | 2.962 | 21.815 |
| 400 | 0.642 | 30.92 | 30.67 | 25.62 | 75.07 | 3.335 | 22.574 |
| 450 | 0.633 | 31.19 | 30.88 | 25.89 | 75.83 | 3.713 | 23.158 |
| 500 | 0.627 | 31.40 | 31.04 | 26.10 | 76.39 | 4.093 | 23.619 |
| 600 | 0.619 | 31.67 | 31.24 | 26.38 | 77.16 | 4.861 | 24.300 |
| 700 | 0.614 | 31.84 | 31.37 | 26.57 | 77.64 | 5.635 | 24.784 |

Under 30 K the mesh is too coarse for the few modes that count. By 800 K the strain from warming has passed 1.7% in the mean or 3% in one direction, and a theory of first order gives no value.

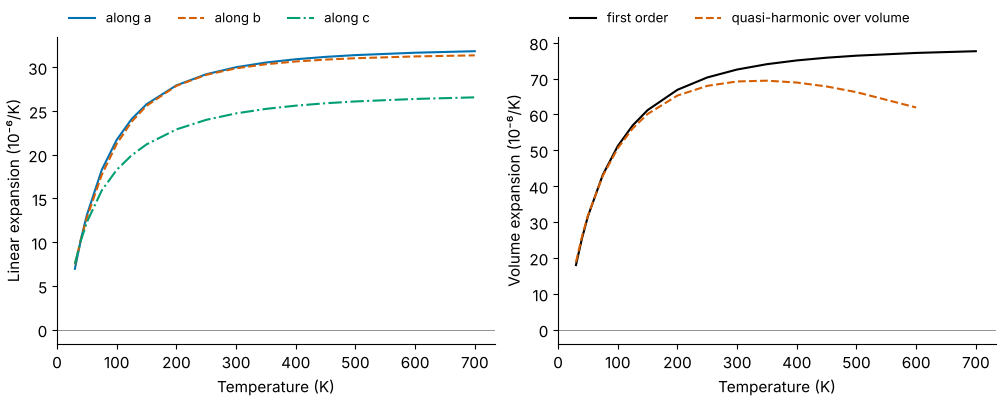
The coefficients of thermal expansion of S1, along the conventional cell's axes to first order (left) and of its volume (right). The first-order curves end before the strain from warming passes 1.7% in the mean or 3% in one direction. The quasi-harmonic curve ends where its least free energy leaves the volumes in the fit, or at 1,000 K.

#### The quasi-harmonic approximation over volume

At each of these volumes the cell's shape and the atoms were relaxed in the static potential, and the phonons were calculated again. Energies are in meV per atom, the static one being measured from the static minimum.

| Change (%) | Volume (Å³/atom) | Static energy | Static pressure (GPa) | Lowest mode (THz) | Mean (THz) | Phonons' free energy at 0 K | 300 K | 600 K | 900 K | In the fit |
| --- | --- | --- | --- | --- | --- | --- | --- | --- | --- | --- |
| −3.5 | 12.851 | 1.47 | 1.102 | 0.20 | 9.031 | 56.02 | 18.41 | −84.34 | −224.83 | yes |
| −2.0 | 13.051 | 0.44 | 0.562 | 0.19 | 8.966 | 55.62 | 17.49 | −86.04 | −227.34 | yes |
| −1.0 | 13.184 | 0.10 | 0.258 | 0.18 | 8.928 | 55.38 | 16.92 | −87.10 | −228.90 | yes |
| 0.0 | 13.317 | 0.00 | 0.000 | 0.17 | 8.894 | 55.17 | 16.39 | −88.09 | −230.37 | yes |
| 1.0 | 13.450 | 0.09 | −0.212 | 0.17 | 8.864 | 54.99 | 15.91 | −88.99 | −231.70 | yes |
| 2.0 | 13.584 | 0.34 | −0.379 | 0.14 | 8.840 | 54.84 | 15.47 | −89.82 | −232.93 | yes |
| 3.5 | 13.783 | 0.93 | −0.549 | 0.12 | 8.812 | 54.66 | 14.93 | −90.84 | −234.44 | yes |
| 5.0 | 13.983 | 1.68 | −0.652 | 0.10 | 8.792 | 54.54 | 14.52 | −91.64 | −235.64 | yes |
| 7.0 | 14.250 | 2.84 | −0.722 | 0.13i | 8.775 | 54.44 | 14.19 | −92.24 | −236.49 | no |
| 9.5 | 14.582 | 4.29 | −0.586 | 0.13i | 8.790 | 54.53 | 14.43 | −91.80 | −235.86 | no |

Modes that are imaginary or under 0.1 THz are left out of the sums, and take their entropy with them. So the fit uses the longest run of volumes round the static one in which a real lowest mode keeps a third of its frequency, the share that is left out changes by under 0.05%, the cell relaxed, and the results lie on smooth curves.

The static energy is fitted by a third-order Birch–Murnaghan curve, which gives the calculated pressures within 0.02 GPa, and the phonons' free energy by a parabola, which misses it at 300 K by at most 0.018 meV per atom. Their sum F is least at the equilibrium volume. There B = V·∂²F/∂V², α = (∂s/∂V)/B with s the entropy, and Cp = Cv + T·V·B·α².

| T (K) | Volume (Å³/atom) | B (GPa) | α volume (10⁻⁶/K) | The same to first order | Cp (J/(K mol of atoms)) |
| --- | --- | --- | --- | --- | --- |
| 0 | 13.4458 | 22.3 | 0.0 | 0.0 | 0.000 |
| 50 | 13.4557 | 22.0 | 31.8 | 31.6 | 4.831 |
| 75 | 13.4684 | 21.7 | 42.9 | 43.2 | 7.886 |
| 100 | 13.4843 | 21.4 | 50.6 | 51.2 | 10.560 |
| 125 | 13.5024 | 21.0 | 56.1 | 56.9 | 12.807 |
| 150 | 13.5219 | 20.7 | 60.1 | 61.2 | 14.664 |
| 200 | 13.5646 | 20.0 | 65.3 | 66.9 | 17.456 |
| 250 | 13.6099 | 19.4 | 68.0 | 70.3 | 19.377 |
| 300 | 13.6569 | 18.8 | 69.2 | 72.5 | 20.727 |
| 350 | 13.7042 | 18.3 | 69.4 | 74.0 | 21.696 |
| 400 | 13.7517 | 17.9 | 68.9 | 75.1 | 22.406 |
| 450 | 13.7990 | 17.5 | 67.8 | 75.8 | 22.935 |
| 500 | 13.8451 | 17.1 | 66.2 | 76.4 | 23.336 |
| 600 | 13.9342 | 16.7 | 61.9 | 77.2 | 23.883 |

By 700 K the least free energy has left the volumes in the fit, and no value is given.

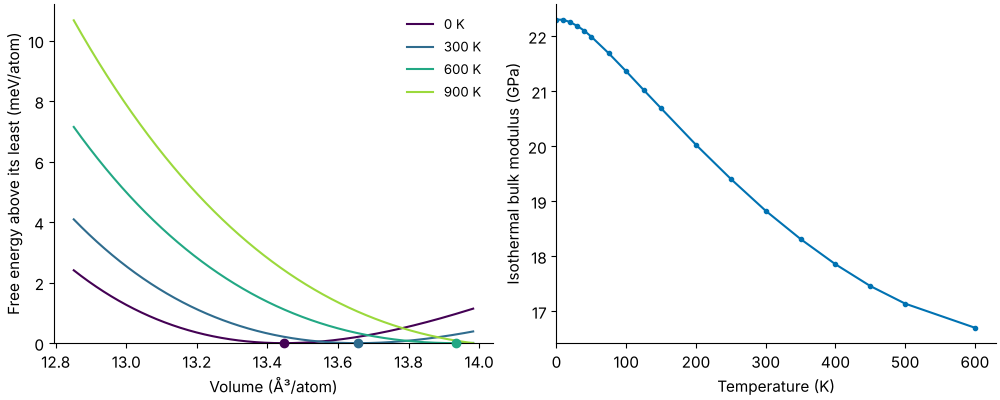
The fitted quasi-harmonic free energy of S1 against volume, each curve measured from its own lowest value, with a dot on each minimum that lies inside the range (left). The bulk modulus is the curvature at the minimum (right).

#### Error bars

The first-order calculation was repeated with a supercell of 1200 atoms, a mesh of 8×6×4 and strains of ±1.0%. Its lowest mode is 0.09 THz. At 300 K the two runs give the following.

| Run | α along a (10⁻⁶/K) | along b | along c | α volume | γ = αBV/Cv | Static B (GPa) | Cp (J/(K mol of atoms)) | Entropy (J/(K mol of atoms)) |
| --- | --- | --- | --- | --- | --- | --- | --- | --- |
| Main | 30.01 | 29.89 | 24.73 | 72.53 | 0.67 | 23.55 | 20.80 | 25.18 |
| Repeated | 29.72 | 30.19 | 25.04 | 72.93 | 0.68 | 23.64 | 20.80 | 25.18 |

The fit over volume was repeated without an outer volume.

| Fit | B (GPa) | α volume (10⁻⁶/K) |
| --- | --- | --- |
| All volumes | 18.83 | 69.21 |
| Without the smallest | 19.15 | 67.82 |
| Without the largest | 18.71 | 71.43 |

The potential was tested against r²SCAN+rVV10 in a cell of 40 atoms of S1, at rest and with every atom moved at random by about 0.06 Å along each axis, one way and then the opposite way. The part of the forces that changes sign is harmonic, and the part that keeps its sign is anharmonic.

| Part | DFT's rms force (eV/Å) | The potential's over DFT's, by least squares | Rms miss |
| --- | --- | --- | --- |
| Harmonic | 1.5925 | 0.98 | 4% |
| Anharmonic | 0.5659 | 0.99 | 3% |

Scaling each set of constants to match DFT gives a further row. The expansion goes as the cubic constants over the square of the harmonic ones, γ as their plain ratio, B as the harmonic ones, and the entropy as −1.5R times their logarithm.

| Value | Source | Arithmetic | Change |
| --- | --- | --- | --- |
| Volume expansion, first order (10⁻⁶/K) | supercell, mesh and strain | 72.93 − 72.53 | 0.40 |
| Volume expansion, first order (10⁻⁶/K) | the two theories | 69.21 − 72.53 | −3.32 |
| Volume expansion, first order (10⁻⁶/K) | the potential against DFT | 72.53 × (0.98²/0.99 − 1) | −2.17 |
| Volume expansion, quasi-harmonic over volume (10⁻⁶/K) | the two theories | 72.53 − 69.21 | 3.32 |
| Volume expansion, quasi-harmonic over volume (10⁻⁶/K) | the fit's range | 71.43 − 69.21 | 2.22 |
| Volume expansion, quasi-harmonic over volume (10⁻⁶/K) | the potential against DFT | 69.21 × (0.98²/0.99 − 1) | −2.07 |
| Grüneisen parameter, αBV/Cv | supercell, mesh and strain | 0.68 − 0.67 | 0.01 |
| Grüneisen parameter, αBV/Cv | the two theories | −3.32 × 0.0092, which is BV/Cv in 10⁶ K | −0.03 |
| Grüneisen parameter, αBV/Cv | the potential against DFT | 0.67 × (0.98/0.99 − 1) | −0.01 |
| Cp (J/(K mol of atoms)) | supercell, mesh and strain | 20.80 − 20.80 | 0.00 |
| Cp (J/(K mol of atoms)) | the expansion's bar | 2 × 3.99/72.53 × 0.34, which is Cp − Cv | 0.04 |
| Vibrational entropy (J/(K mol of atoms)) | supercell, mesh and strain | 25.18 − 25.18 | 0.00 |
| Vibrational entropy (J/(K mol of atoms)) | the potential against DFT | 1.5R × ln 0.98 | −0.25 |
| Static bulk modulus (GPa) | supercell, mesh and strain | 23.64 − 23.55 | 0.09 |
| Static bulk modulus (GPa) | the potential against DFT | 23.55 × (1/0.98 − 1) | 0.48 |
| Bulk modulus, quasi-harmonic over volume (GPa) | the fit's range | 19.15 − 18.83 | 0.32 |
| Bulk modulus, quasi-harmonic over volume (GPa) | the potential against DFT | 18.83 × (1/0.98 − 1) | 0.38 |

A value's bar is the root of the sum of the squares of its changes, and at least one in the last place that is printed.

### The polymorph's values

| At 300 K | Value | Error bar | The bar covers |
| --- | --- | --- | --- |
| Volume expansion, first order (10⁻⁶/K) | 72.5 | ±4.0 | supercell, mesh and strain; the two theories; the potential against DFT |
| Volume expansion, quasi-harmonic over volume (10⁻⁶/K) | 69.2 | ±4.5 | the two theories; the fit's range; the potential against DFT |
| Grüneisen parameter, αBV/Cv | 0.67 | ±0.03 | supercell, mesh and strain; the two theories; the potential against DFT |
| Cp (J/(K mol of atoms)) | 20.80 | ±0.04 | supercell, mesh and strain; the expansion's bar |
| Vibrational entropy (J/(K mol of atoms)) | 25.18 | ±0.25 | supercell, mesh and strain; the potential against DFT |
| Static bulk modulus (GPa) | 23.5 | ±0.5 | supercell, mesh and strain; the potential against DFT |
| Bulk modulus, quasi-harmonic over volume (GPa) | 18.8 | ±0.5 | the fit's range; the potential against DFT |
| Cp (J/(g K)) | 0.500 | ±0.001 | supercell, mesh and strain; the expansion's bar |
| Debye temperature of the hot limit, from the mean square frequency (K) | 666 | not calculated | nothing |

The linear expansion of S1 at 300 K, to first order and in 10⁻⁶/K, is:

| Run | Along a | Along b | Along c | Least principal value | Middle | Greatest |
| --- | --- | --- | --- | --- | --- | --- |
| Main | 30.0 | 29.9 | 24.7 | 6.1 | 22.0 | 44.4 |
| Repeated with other settings | 29.7 | 30.2 | 25.0 | 6.5 | 22.0 | 44.4 |

As a test, six supercells were drawn from the harmonic phonons' own distribution of displacements, with zero-point motion. This is the rms force that the harmonic constants miss in them, as a share of the whole, at the first of 100, 300 and 600 K where it passes 40%. The test's supercell is smaller than the phonons', and has harmonic constants of its own. A large share need not shift an element's mean frequency much.

| T (K) | All atoms of S1 | F | V | Dy | Pb |
| --- | --- | --- | --- | --- | --- |
| 600 | 46% | 49% | 40% | 44% | 43% |

No bar covers anharmonicity beyond the quasi-harmonic level or the functional's error. The test against DFT enters only as overall ratios of the forces in a fixed cell, and strains nothing, so the potential's error can be far over these bars, most of all in the bulk modulus. In S1 46% of the rms force at 600 K isn't harmonic, so its values at that temperature and above are rough. No separate long-range electric term is added to the phonons, so the splitting of longitudinal from transverse optical modes is missing at Γ and rough near it. Values above room temperature assume that the phase survives.

The route over volume fits a parabola to the phonons' free energy and entropy. On the same volumes, other polynomials give:

| T (K) | Fit | Volume expansion (10⁻⁶/K) | Bulk modulus (GPa) |
| --- | --- | --- | --- |
| 600 | Parabola, as above | 61.9 | 16.7 |
| 600 | Cubic | 46.5 | 21.5 |
| 600 | Quartic | 49.8 | 20.1 |

So these quasi-harmonic values hang on the fit's order, which no bar covers. The higher orders also follow the noise more, so they don't replace the parabola's.

## Optical properties of Dy3V3Pb2F32 in polymorph S1

Values are for ordering S1 (P1) alone. It stands for 100% of this polymorph's weight at 300 K, which includes any orderings that have no DFT of their own.

#### Set-up

The cell has 40 atoms, and these vectors in Å, which fix the axes x, y and z and all fractional coordinates: a₁ = (5.0870, 0.0007, 0.0001); a₂ = (1.4103, 7.3059, 0.0010); a₃ = (2.4278, 3.1271, 14.1328). The 4f electrons of Dy are kept in the core, so their levels, moments and transitions are left out. The ground state is that of r²SCAN+rVV10 in VASP, at 600 eV on a 5×3×2 mesh, with 322 valence electrons.

```
       N       E                     dE             d eps       ncg     rms          rms(c)
DAV:   1    -0.471632694557E+03   -0.47163E+03   -0.65317E+00 10730   0.228E+01    0.519E+00
DAV:   2    -0.471605754541E+03    0.26940E-01   -0.12756E+00 11830   0.169E+01    0.402E+00
DAV:   3    -0.471444202309E+03    0.16155E+00   -0.28190E-01 11740   0.983E+00    0.188E+00
DAV:   4    -0.471424011585E+03    0.20191E-01   -0.67116E-02 12430   0.259E+00    0.839E-01
DAV:   5    -0.471424440436E+03   -0.42885E-03   -0.12587E-02 11360   0.105E+00    0.298E-01
DAV:   6    -0.471424432070E+03    0.83660E-05   -0.26957E-03 11970   0.679E-01    0.158E-01
DAV:   7    -0.471424134157E+03    0.29791E-03   -0.62384E-04 11870   0.368E-01    0.623E-02
DAV:   8    -0.471424123439E+03    0.10718E-04   -0.82290E-05  8000   0.103E-01
   1 F= -.47142412E+03 E0= -.47142412E+03  d E =-.690800-138
```

Its density was then held while many empty bands were found on other meshes. ε₂ is the sum of the squared dipoles of all the vertical transitions at each energy, integrated by tetrahedra, and ε₁ follows from it by the Kramers–Kronig relation. This treats electrons and holes as independent, so it has no excitons, no local fields and no transitions that need a phonon. These are the optical run's main settings.

```
ENCUT = 600
NBANDS = 318
ISMEAR = -5
SIGMA = 0.03
METAGGA = R2SCAN
LUSE_VDW = True
BPARAM = 11.95
CPARAM = 0.0093
ICHARG = 11
LOPTICS = True
OMEGAMAX = 120
NEDOS = 12001
CSHIFT = 1e-06
```

#### Convergence

On the 4×2×1 mesh VASP's real part begins with the static tensor:

```
  frequency dependent      REAL DIELECTRIC FUNCTION (independent particle, no local field effects) density-density
     E(ev)        X           Y           Z          XY          YZ          ZX
    0.000000    2.956665    2.990954    2.940048   -0.008029   -0.010725   -0.033574
```

On the 5×3×2 mesh VASP's real part begins with the static tensor:

```
  frequency dependent      REAL DIELECTRIC FUNCTION (independent particle, no local field effects) density-density
     E(ev)        X           Y           Z          XY          YZ          ZX
    0.000000    2.976666    3.012239    2.958963   -0.009860   -0.011242   -0.033251
```

| Mesh | Distinct points | Bands | Complete to (eV) | Least direct gap (eV) | ε₁(0) along x | Along y | Along z | Mean |
| --- | --- | --- | --- | --- | --- | --- | --- | --- |
| 4×2×1 | 6 | 320 | 28.92 | 3.027 | 2.957 | 2.991 | 2.940 | 2.963 |
| 5×3×2 | 16 | 330 | 29.77 | 3.025 | 2.977 | 3.012 | 2.959 | 2.983 |

A run is complete up to its top band's lowest level, measured from the valence top. VASP rounds the number of bands up to suit its processors, so two meshes can have unlike numbers. The finer mesh is the one used from here on. As a check, the static limit was also summed directly from the dipoles at the mesh's points, as ε = 1 + (8π e²/V) Σ w r²/ΔE, where r² is the squared dipole as a mean over x, y and z, with e² = 14.400 eV Å, V = 525.21 Å³ and w each point's weight with its spins. That gives 2.965, against 2.983 from VASP. Up to 26 eV, where both runs are complete, this sum is 2.810 on the coarser mesh and 2.809 on the finer. The table shows how this sum and the oscillator strengths build up with the transitions' energy.

| Up to (eV) | ε₁(0) so far | Electrons' worth of strength |
| --- | --- | --- |
| 4 | 1.113 | 0.58 |
| 5 | 1.555 | 4.08 |
| 6 | 1.693 | 5.63 |
| 7 | 1.792 | 7.26 |
| 8 | 1.994 | 11.54 |
| 9 | 2.129 | 15.31 |
| 10 | 2.177 | 16.92 |
| 11 | 2.244 | 19.78 |
| 12 | 2.336 | 24.45 |
| 14 | 2.471 | 32.92 |
| 16 | 2.536 | 38.45 |
| 18 | 2.591 | 44.57 |
| 20 | 2.650 | 52.63 |
| 22 | 2.707 | 62.13 |
| 24 | 2.758 | 72.55 |
| 26 | 2.809 | 84.53 |
| 28 | 2.846 | 94.79 |
| 30 | 2.895 | 110.50 |
| all | 2.965 | 147.13 |

A complete set of bands would give about the cell's 322 electrons, so 175 are missing, all in transitions above 29.77 eV. One electron's strength at the energy ΔE adds (4π e² ħ²/mV)/ΔE² = 2.63 eV²/ΔE² to the static permittivity. So the permittivity here is too low, by at most 175 × 2.63/29.77² = 0.52, and by less as far as those transitions lie higher.

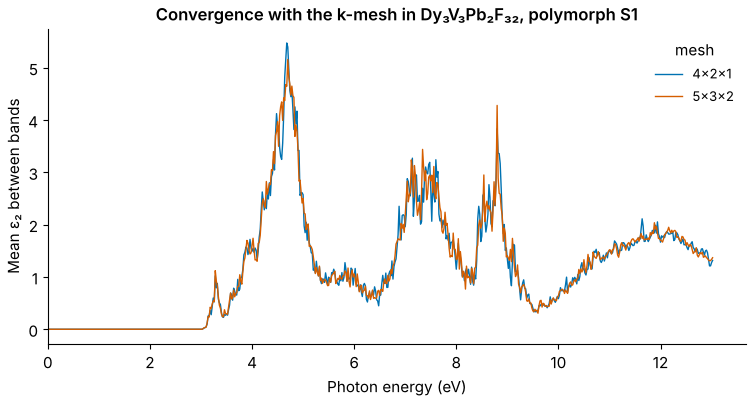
The mean ε₂ of transitions between bands on each k-mesh, as calculated, with no shift and no further smoothing.

#### The gap

The band edges were sought on the finer mesh and in a further run at the held density, at Γ and at the band edges' own points. These are VASP's levels in eV round the gap, where the edges and the least direct gap lie.

```
 k-point     1 :       0.0000    0.0000    0.5000
  band No.  band energies     occupation
    160      -2.0180      2.00000
    161      -1.9838      2.00000
    162       1.0408      0.00000
    163       1.1354      0.00000
 k-point     2 :       0.0000    0.3333    0.0000
  band No.  band energies     occupation
    160      -2.0231      2.00000
    161      -2.0003      2.00000
    162       1.0400      0.00000
    163       1.1245      0.00000
```

So r²SCAN+rVV10 has the valence top at (0, 0, 0.5) and the conduction bottom at (0, 0.333, 0), and its gap is 1.0400 − (-1.9838) = 3.024 eV. The least direct gap is 3.025 eV, at (0, 0, 0.5).

A semilocal functional tends to make gaps too narrow, so the levels were calculated again in the hybrid HSE06. A gap needs fewer k-points than a spectrum does. It was run at 500 eV on a 3×2×1 mesh, with the band edges' own points added at no weight where the mesh lacks them. r²SCAN was run first with the same settings and no rVV10, to give the starting orbitals and a gap to compare with.

```
 k-point     5 :       0.0000    0.0000    0.5000
  band No.  band energies     occupation
    160      -2.0065      2.00000
    161      -1.9728      2.00000
    162       1.0431      0.00000
    163       1.1373      0.00000
 k-point     3 :       0.0000    0.5000    0.0000
  band No.  band energies     occupation
    160      -2.0153      2.00000
    161      -1.9928      2.00000
    162       1.0419      0.00000
    163       1.1234      0.00000
```

Its gap is 1.0419 − (-1.9728) = 3.015 eV, and its least direct gap among these few points 3.016 eV. The hybrid then took these settings and cycles.

```
ENCUT = 500
NBANDS = 180
GGA = PE
LHFCALC = True
HFSCREEN = 0.20787
PRECFOCK = Fast
```

```
       N       E                     dE             d eps       ncg     rms          rms(c)
DAV:   1    -0.287191085278E+03   -0.28719E+03   -0.73174E+00  3900   0.366E+01    0.464E+00
DAV:   2    -0.286884507594E+03    0.30658E+00   -0.99340E-01  4030   0.104E+01    0.250E+00
DAV:   3    -0.286907911426E+03   -0.23404E-01   -0.19513E-01  4050   0.556E+00    0.246E+00
DAV:   4    -0.286878712061E+03    0.29199E-01   -0.45766E-02  3830   0.287E+00    0.169E+00
DAV:   5    -0.286874371774E+03    0.43403E-02   -0.34155E-02  4120   0.179E+00    0.110E+00
DAV:   6    -0.286872068607E+03    0.23032E-02   -0.35476E-03  1980   0.861E-01    0.809E-01
DAV:   7    -0.286870883238E+03    0.11854E-02   -0.18941E-03  1480   0.570E-01    0.614E-01
DAV:   8    -0.286870503819E+03    0.37942E-03   -0.14097E-03  1430   0.402E-01
   1 F= -.28687050E+03 E0= -.28687050E+03  d E =-.181218E-90
```

These are its levels at every point that was run.

```
 k-point     1 :       0.0000    0.0000    0.0000
  band No.  band energies     occupation
    160      -3.1082      2.00000
    161      -3.0659      2.00000
    162       1.4399      0.00000
    163       1.5253      0.00000
 k-point     2 :       0.3333    0.0000    0.0000
  band No.  band energies     occupation
    160      -3.1245      2.00000
    161      -3.0800      2.00000
    162       1.4994      0.00000
    163       1.5483      0.00000
 k-point     3 :       0.0000    0.5000    0.0000
  band No.  band energies     occupation
    160      -3.1177      2.00000
    161      -3.0719      2.00000
    162       1.4356      0.00000
    163       1.5121      0.00000
 k-point     4 :       0.3333    0.5000    0.0000
  band No.  band energies     occupation
    160      -3.1274      2.00000
    161      -3.0789      2.00000
    162       1.5036      0.00000
    163       1.5486      0.00000
 k-point     5 :       0.0000    0.0000    0.5000
  band No.  band energies     occupation
    160      -3.1032      2.00000
    161      -3.0660      2.00000
    162       1.4400      0.00000
    163       1.5255      0.00000
 k-point     6 :       0.0000    0.3333    0.0000
  band No.  band energies     occupation
    160      -3.1157      2.00000
    161      -3.0705      2.00000
    162       1.4367      0.00000
    163       1.5153      0.00000
```

The valence top lies at Γ and the conduction bottom at (0, 0.5, 0), so the gap is 1.4356 − (-3.0659) = 4.502 eV. Among these points the least direct gap is 4.506 eV, at Γ. At the same settings the hybrid thus changes the gap by +1.487 eV. Those settings, with no rVV10, a lower cutoff and fewer points, take the gap from r²SCAN+rVV10's 3.024 to 3.015 eV, which no error bar here covers. Against the gap of the spectrum's own bands, HSE06's lies 4.5015 − 3.0238 = 1.4777 eV higher. Moving all their empty levels up by that puts their least direct gap at 3.025 + 1.478 = 4.50 eV.

For an error bar both were run again on a 2×2×1 mesh. First r²SCAN, then HSE06:

```
 k-point     5 :       0.0000    0.0000    0.5000
  band No.  band energies     occupation
    160      -2.0065      2.00000
    161      -1.9728      2.00000
    162       1.0418      0.00000
    163       1.1356      0.00000
 k-point     3 :       0.0000    0.5000    0.0000
  band No.  band energies     occupation
    160      -2.0153      2.00000
    161      -1.9928      2.00000
    162       1.0406      0.00000
    163       1.1217      0.00000
```

```
 k-point     1 :       0.0000    0.0000    0.0000
  band No.  band energies     occupation
    160      -3.1087      2.00000
    161      -3.0667      2.00000
    162       1.4418      0.00000
    163       1.5245      0.00000
 k-point     3 :       0.0000    0.5000    0.0000
  band No.  band energies     occupation
    160      -3.1183      2.00000
    161      -3.0727      2.00000
    162       1.4376      0.00000
    163       1.5113      0.00000
```

Here the gaps are 1.0406 − (-1.9728) = 3.013 eV and 1.4376 − (-3.0667) = 4.504 eV, so the hybrid's change is +1.491 eV. HSE06's gaps on the two meshes differ by |4.5015 − 4.5043| = 0.0028 eV.

Spin–orbit coupling was left out, since no p, d or f shell of arsenic or a heavier element makes up 5% of either band edge.

#### Which transitions are allowed

A transition's oscillator strength along an axis is f = ΔE |r|² / (ħ²/2m), with r the dipole between its two states, read from VASP's file WAVEDER. It is added up over degenerate levels, for one spin. ħ²/2m is 3.810 eV Å². Here and below, physical constants are CODATA's. V1 is the highest filled band and C1 the lowest empty one. Here a transition counts as allowed if f reaches 0.05 along some axis, as forbidden if it stays under 0.001, and as weak in between. These are the lowest at the points of the further run, among those from at most the 11 highest filled bands to at most the 7 lowest empty ones, with r²SCAN+rVV10's own energies.

At (0, 0, 0.5):

| ΔE (eV) | From | To | r² along x, y, z (Å²) | f along x | f along y | f along z | Kind |
| --- | --- | --- | --- | --- | --- | --- | --- |
| 3.025 | V1 (F p 98%) | C1 (V d 81% and F p 18%) | 0.0005, 0.0013, 0.0001 | 0.0004 | 0.0011 | 0.0001 | weak |
| 3.059 | V2 (F p 98%) | C1 (V d 81% and F p 18%) | 0.0006, 0.0019, 0.0014 | 0.0004 | 0.0016 | 0.0012 | weak |
| 3.087 | V3 (F p 98%) | C1 (V d 81% and F p 18%) | 0.0003, 0.0005, 0.0000 | 0.0002 | 0.0004 | 0.0000 | forbidden |
| 3.119 | V1 (F p 98%) | C2 (V d 79% and F p 20%) | 0.0022, 0.0017, 0.0003 | 0.0018 | 0.0014 | 0.0003 | weak |
| 3.153 | V2 (F p 98%) | C2 (V d 79% and F p 20%) | 0.0015, 0.0031, 0.0036 | 0.0012 | 0.0026 | 0.0030 | weak |
| 3.167 | V4 (F p 98%) | C1 (V d 81% and F p 18%) | 0.0000, 0.0023, 0.0027 | 0.0000 | 0.0019 | 0.0022 | weak |
| 3.173 | V1 (F p 98%) | C3 (V d 79% and F p 20%) | 0.0033, 0.0025, 0.0004 | 0.0028 | 0.0021 | 0.0003 | weak |
| 3.181 | V3 (F p 98%) | C2 (V d 79% and F p 20%) | 0.0033, 0.0031, 0.0000 | 0.0028 | 0.0026 | 0.0000 | weak |
| 3.196 | V1 (F p 98%) | C4 (V d 79% and F p 20%) | 0.0001, 0.0059, 0.0005 | 0.0001 | 0.0050 | 0.0004 | weak |
| 3.207 | V2 (F p 98%) | C3 (V d 79% and F p 20%) | 0.0044, 0.0000, 0.0010 | 0.0037 | 0.0000 | 0.0009 | weak |
| 3.209 | V5 (F p 98%) | C1 (V d 81% and F p 18%) | 0.0004, 0.0007, 0.0001 | 0.0004 | 0.0006 | 0.0001 | forbidden |
| 3.227 | V1 (F p 98%) | C5 (V d 80% and F p 19%) | 0.0023, 0.0001, 0.0011 | 0.0019 | 0.0001 | 0.0009 | weak |

At (0, 0.333, 0):

| ΔE (eV) | From | To | r² along x, y, z (Å²) | f along x | f along y | f along z | Kind |
| --- | --- | --- | --- | --- | --- | --- | --- |
| 3.040 | V1 (F p 98%) | C1 (V d 80% and F p 18%) | 0.0014, 0.0016, 0.0007 | 0.0011 | 0.0013 | 0.0006 | weak |
| 3.063 | V2 (F p 98%) | C1 (V d 80% and F p 18%) | 0.0003, 0.0008, 0.0012 | 0.0002 | 0.0007 | 0.0010 | weak |
| 3.096 | V3 (F p 98%) | C1 (V d 80% and F p 18%) | 0.0006, 0.0002, 0.0001 | 0.0005 | 0.0002 | 0.0001 | forbidden |
| 3.125 | V1 (F p 98%) | C2 (V d 79% and F p 20%) | 0.0072, 0.0058, 0.0021 | 0.0059 | 0.0048 | 0.0017 | weak |
| 3.148 | V2 (F p 98%) | C2 (V d 79% and F p 20%) | 0.0002, 0.0033, 0.0017 | 0.0002 | 0.0027 | 0.0014 | weak |
| 3.162 | V4 (F p 98%) | C1 (V d 80% and F p 18%) | 0.0057, 0.0018, 0.0017 | 0.0047 | 0.0015 | 0.0014 | weak |
| 3.180 | V3 (F p 98%) | C2 (V d 79% and F p 20%) | 0.0025, 0.0012, 0.0007 | 0.0021 | 0.0010 | 0.0006 | weak |
| 3.193 | V1 (F p 98%) | C3 (V d 79% and F p 20%) | 0.0001, 0.0006, 0.0033 | 0.0001 | 0.0005 | 0.0028 | weak |
| 3.210 | V5 (F p 98%) | C1 (V d 80% and F p 18%) | 0.0020, 0.0039, 0.0003 | 0.0016 | 0.0033 | 0.0003 | weak |
| 3.216 | V2 (F p 98%) | C3 (V d 79% and F p 20%) | 0.0014, 0.0005, 0.0017 | 0.0011 | 0.0004 | 0.0015 | weak |
| 3.220 | V1 (F p 98%) | C4 (V d 78% and F p 21%) | 0.0003, 0.0010, 0.0006 | 0.0002 | 0.0009 | 0.0005 | forbidden |
| 3.243 | V2 (F p 98%) | C4 (V d 78% and F p 21%) | 0.0064, 0.0022, 0.0005 | 0.0054 | 0.0018 | 0.0004 | weak |

At Γ:

| ΔE (eV) | From | To | r² along x, y, z (Å²) | f along x | f along y | f along z | Kind |
| --- | --- | --- | --- | --- | --- | --- | --- |
| 3.027 | V1 (F p 98%) | C1 (V d 81% and F p 18%) | 0.0004, 0.0009, 0.0003 | 0.0003 | 0.0007 | 0.0003 | forbidden |
| 3.054 | V2 (F p 98%) | C1 (V d 81% and F p 18%) | 0.0006, 0.0034, 0.0005 | 0.0005 | 0.0027 | 0.0004 | weak |
| 3.093 | V3 (F p 98%) | C1 (V d 81% and F p 18%) | 0.0005, 0.0001, 0.0000 | 0.0004 | 0.0001 | 0.0000 | forbidden |
| 3.121 | V1 (F p 98%) | C2 (V d 79% and F p 20%) | 0.0036, 0.0037, 0.0007 | 0.0030 | 0.0031 | 0.0005 | weak |
| 3.148 | V2 (F p 98%) | C2 (V d 79% and F p 20%) | 0.0011, 0.0037, 0.0031 | 0.0009 | 0.0031 | 0.0025 | weak |
| 3.157 | V4 (F p 98%) | C1 (V d 81% and F p 18%) | 0.0000, 0.0011, 0.0035 | 0.0000 | 0.0009 | 0.0029 | weak |
| 3.176 | V1 (F p 98%) | C3 (V d 79% and F p 20%) | 0.0010, 0.0105, 0.0003 | 0.0008 | 0.0088 | 0.0003 | weak |
| 3.187 | V3 (F p 98%) | C2 (V d 79% and F p 20%) | 0.0031, 0.0006, 0.0000 | 0.0026 | 0.0005 | 0.0000 | weak |
| 3.199 | V1 (F p 98%) | C4 (V d 79% and F p 20%) | 0.0009, 0.0001, 0.0003 | 0.0008 | 0.0001 | 0.0003 | forbidden |
| 3.203 | V2 (F p 98%) | C3 (V d 79% and F p 20%) | 0.0000, 0.0006, 0.0001 | 0.0000 | 0.0005 | 0.0001 | forbidden |
| 3.211 | V5 (F p 98%) | C1 (V d 81% and F p 18%) | 0.0004, 0.0011, 0.0000 | 0.0003 | 0.0009 | 0.0000 | forbidden |
| 3.226 | V2 (F p 98%) | C4 (V d 79% and F p 20%) | 0.0059, 0.0000, 0.0007 | 0.0050 | 0.0000 | 0.0006 | weak |

The lowest transition, at (0, 0, 0.5), goes from F p 98% to V d 81% and F p 18%. It is weak, with f = 0.001 along y. None of the transitions listed is allowed.

#### The spectrum

These are rows of VASP's imaginary part, every 0.1 eV and then every 0.5, on the 5×3×2 mesh, from just under the gap, before any shift.

```
  frequency dependent IMAGINARY DIELECTRIC FUNCTION (independent particle, no local field effects) density-density
     E(ev)      X         Y         Z        XY        YZ        ZX
    2.800000    0.000000    0.000000    0.000000    0.000000    0.000000    0.000000
    2.900000    0.000000    0.000000    0.000000    0.000000    0.000000    0.000000
    3.000000    0.000000    0.000000    0.000000    0.000000    0.000000    0.000000
    3.100000    0.061262    0.048796    0.018957   -0.016289    0.018422   -0.005441
    3.200000    0.440847    0.404690    0.195238   -0.144904    0.123260   -0.054189
    3.300000    0.956825    1.118778    0.688406    0.373096    0.387772    0.694923
    3.400000    0.095736    0.536269    0.176647    0.041592    0.027748    0.011671
    3.500000    0.196376    0.378945    0.370015   -0.004333   -0.048029    0.087508
    3.600000    0.354329    0.532968    0.747035    0.097174   -0.014158    0.014129
    3.700000    0.892743    0.566869    0.629145   -0.116120   -0.121380    0.200940
    3.800000    0.747360    0.832917    0.614902   -0.026040   -0.089464    0.150199
    3.900000    1.858923    1.730576    1.495617    0.079122   -0.084332    0.043598
    4.000000    1.603436    1.807851    1.255732   -0.105034   -0.163933   -0.185859
    4.100000    1.317100    1.231698    1.065843    0.214415   -0.231458   -0.263066
    4.200000    2.609641    2.112571    2.659532   -0.185605   -0.247914    0.159133
    4.300000    2.697025    2.544915    2.690279   -0.187109   -0.341701   -0.569737
    4.400000    3.649367    2.981157    2.701411   -0.087645    0.417857   -0.432334
    4.500000    4.054726    5.199467    2.725738   -0.628124    0.811393   -0.156833
    4.600000    3.981230    4.984133    2.290336   -0.577775    0.187078   -0.363858
    4.700000    5.025314    7.791418    3.829993   -0.457839    0.228951   -0.214540
    4.800000    5.013532    4.877811    4.244168    1.424391    0.094016   -0.007425
    4.900000    3.529753    2.631611    3.834918    0.567425   -0.016330   -0.238138
    5.000000    3.702504    1.912967    2.514042    0.499348   -0.266678   -0.800715
    5.100000    2.221632    1.743944    2.349479    0.245636   -0.246866   -0.122748
    5.200000    1.326841    1.487641    1.398313    0.076630   -0.228437    0.071750
    5.300000    0.929197    1.200842    1.086847   -0.109895   -0.032066   -0.136933
    5.400000    0.909524    0.922380    1.103490   -0.051326   -0.048057    0.075134
    5.500000    0.833561    0.744136    0.938568    0.022937   -0.079783    0.001113
    5.600000    1.180474    0.952210    1.185903   -0.031699   -0.019662   -0.032695
    5.700000    0.901208    0.852458    0.990450   -0.060360    0.101709   -0.155993
    5.800000    1.235087    0.710191    1.068737    0.070066    0.001358   -0.296083
    5.900000    0.816589    0.773370    0.856976   -0.028829   -0.081060   -0.150383
    6.000000    1.025753    0.895718    1.348634    0.071490    0.178252   -0.189943
    6.100000    0.467297    0.946191    0.544804   -0.186996    0.070126   -0.109256
    6.200000    0.608875    0.765687    0.732256   -0.086384    0.068186   -0.266030
    6.300000    0.724309    0.729742    0.792437   -0.062040    0.044048   -0.263114
    6.400000    0.574717    0.811006    0.595125    0.078351   -0.039952   -0.247528
    6.500000    0.638810    0.500130    0.660238   -0.016635    0.024089   -0.142158
    6.600000    1.034184    0.934510    1.181461   -0.170175   -0.088360   -0.277155
    6.700000    1.050945    0.697752    1.086164   -0.160654    0.059161   -0.199236
    6.800000    1.286157    1.089609    1.624461    0.206796   -0.205844   -0.148554
    6.900000    1.569921    1.155397    1.837420   -0.060581   -0.042473   -0.341978
    7.000000    2.071050    1.508914    2.909720   -0.058326   -0.046564   -0.217361
    7.100000    2.503521    1.868332    2.959856   -0.276865    0.156870   -0.033303
    7.200000    3.714724    2.912215    2.493505    0.235783    0.252700   -0.452241
    7.300000    1.303670    2.097825    2.158393    0.225882   -0.016091   -0.156990
    7.400000    2.496887    3.614757    3.507157    0.101267    0.212654   -0.131462
    7.500000    2.457012    4.022852    2.574099   -0.874521   -0.223336    0.165994
    7.600000    2.196329    3.043080    2.171549   -0.826372    0.121497    0.410865
    7.700000    2.043240    2.288828    1.930288   -0.413448   -0.040271   -0.158063
    7.800000    1.396203    2.636175    1.482255   -0.451877    0.226897    0.184785
    7.900000    1.269612    1.578449    1.438749   -0.181885   -0.159794    0.263480
    8.000000    1.380801    1.696436    0.975134    0.070539    0.085603    0.151291
    8.100000    1.245822    1.168938    1.492005    0.309243    0.061186    0.227413
    8.200000    1.569936    1.427994    1.273088    0.367277    0.115986   -0.099678
    8.300000    1.852042    0.732348    1.007319    0.277557   -0.173206    0.239335
    8.400000    2.271617    0.725639    1.822217    0.550558   -0.443019   -0.288080
    8.500000    2.617432    1.142991    2.127017    0.467530   -0.037013    0.649641
    8.600000    2.479562    1.477097    3.156872    0.678945   -0.484335    0.066082
    8.700000    1.839702    1.612151    1.735819    0.247862   -0.347052   -0.324202
    8.800000    3.759439    7.668317    2.409759   -3.125592    0.407913   -0.587557
    8.900000    2.021239    2.935812    1.498674    0.028336   -0.105318   -0.355233
    9.000000    1.252783    1.484546    1.258265    0.181000   -0.058047   -0.039908
    9.100000    1.382368    1.218165    2.718849    0.108878   -0.108252   -0.189852
    9.200000    1.060814    0.964000    1.738174   -0.210452   -0.329659    0.149511
    9.300000    1.071871    0.557549    0.900345    0.088365   -0.039490    0.132072
    9.400000    0.564001    0.440385    0.589146   -0.006916   -0.023495    0.109064
    9.500000    0.254875    0.353510    0.380406   -0.053226   -0.010117    0.033148
    9.600000    0.232989    0.327345    0.327503   -0.041749   -0.064445    0.079633
    9.700000    0.388134    0.576061    0.640813   -0.050032   -0.033941    0.101056
    9.800000    0.478078    0.442914    0.597131    0.049493   -0.028245    0.129470
    9.900000    0.435635    0.609562    0.773080   -0.117002   -0.163138   -0.089872
   10.000000    0.510651    0.642585    0.687485    0.018129   -0.069132   -0.023772
   10.100000    0.731423    0.619396    0.900919    0.146917    0.005032   -0.045997
   10.200000    0.824720    0.664356    0.961423    0.013132    0.044867   -0.026533
   10.300000    0.977056    0.928179    0.976049    0.033162   -0.057288    0.000414
   10.400000    1.037271    1.084815    1.829195    0.009872   -0.058387   -0.051200
   10.500000    1.327754    1.542382    1.550147   -0.013457   -0.169632    0.174478
   10.600000    1.131528    1.414954    1.169958   -0.067654   -0.218469    0.052270
   10.700000    1.397868    1.456476    1.337435   -0.005505   -0.179334    0.065210
   10.800000    1.458279    1.247931    1.530992   -0.014627   -0.031180    0.180695
   10.900000    1.451434    1.311359    1.218284   -0.013891    0.020850    0.244994
   11.000000    1.687913    1.450645    1.466057    0.091739   -0.063993    0.099048
   11.100000    1.701576    1.744598    1.395559    0.259759   -0.127587    0.076190
   11.200000    1.544226    1.392476    1.336642    0.238489   -0.079992    0.091017
   11.300000    1.524561    1.684659    1.503500    0.055645   -0.144807    0.040843
   11.400000    1.483515    1.736554    1.483779   -0.023315   -0.001003   -0.004498
   11.500000    1.601109    1.833817    1.513132    0.111629   -0.059032   -0.120219
   11.600000    1.556473    1.957298    1.869735    0.027038   -0.116512   -0.198893
   11.700000    1.727834    1.799245    1.614011    0.115420   -0.018089   -0.053381
   11.800000    1.812143    1.976304    1.922406    0.091565   -0.013689   -0.050913
   11.900000    1.635844    2.077039    1.840108    0.000394   -0.186027   -0.185160
   12.000000    1.659324    1.779872    1.787985    0.054179   -0.014510    0.030291
   12.100000    1.816267    1.890794    1.824709   -0.031333   -0.159397   -0.112904
   12.200000    1.688423    1.904469    1.847686   -0.080944   -0.053031   -0.127899
   12.300000    1.834455    1.875138    1.946041   -0.023138   -0.140190   -0.131005
   12.400000    1.589439    1.857404    1.616067   -0.044323   -0.138712   -0.040005
   12.500000    1.491998    1.664351    1.605657   -0.143545    0.082230   -0.015211
   12.600000    1.558816    1.551229    1.681779   -0.121474    0.017360   -0.032898
   12.700000    1.484024    1.667708    1.641156   -0.092475    0.006296   -0.022532
   12.800000    1.331806    1.446167    1.476882   -0.002302    0.093046    0.007631
   12.900000    1.289541    1.281497    1.496329    0.025181    0.026596   -0.052036
   13.000000    1.304566    1.184281    1.481266   -0.089001    0.067157    0.008675
   13.500000    1.136756    0.995893    1.102478   -0.044761    0.161662    0.022567
   14.000000    0.831245    0.787254    0.929219    0.020555    0.132815    0.078710
   14.500000    0.819464    0.821977    0.787167   -0.074394    0.084293    0.027087
   15.000000    0.761114    0.700528    0.743553    0.008122    0.054854    0.015278
   15.500000    0.729157    0.699216    0.713913   -0.024784    0.014173    0.020360
   16.000000    0.701799    0.759815    0.789237   -0.002820    0.023407    0.042778
   16.500000    0.691796    0.659100    0.735972    0.021663    0.050753    0.037393
   17.000000    0.777986    0.724910    0.801124    0.007516    0.011374    0.013259
   17.500000    0.829942    0.763133    0.734410    0.019178    0.042219    0.047554
   18.000000    0.832520    0.811047    0.778047    0.002723    0.022373    0.038417
   18.500000    0.871382    0.820599    0.845489    0.004558   -0.012224    0.010452
   19.000000    0.837118    0.901460    0.841181    0.031891   -0.022828    0.017547
   19.500000    0.854184    0.928712    0.782972    0.064643   -0.081963   -0.008628
   20.000000    0.906106    0.960088    0.927480    0.052355   -0.004376    0.001171
   20.500000    0.925181    0.983764    0.934660    0.023459   -0.094991    0.039755
   21.000000    0.942296    0.974660    0.933841    0.004793   -0.048913    0.006435
   21.500000    0.949838    0.913021    0.860389   -0.002548   -0.035911   -0.010786
   22.000000    0.888866    0.888609    0.975013   -0.010589   -0.013788   -0.000768
   22.500000    0.913615    0.986664    0.972159    0.004839   -0.039300   -0.031663
   23.000000    0.937312    0.959137    0.973584   -0.007868   -0.003968   -0.011339
   23.500000    0.907686    0.913702    0.953137    0.025893    0.018039    0.007773
```

Every transition under 30 eV was moved up by the 1.478 eV that brings the gap to HSE06's, with its dipole kept, and ε₁ was found again. That takes the mean static permittivity from 2.98 to 2.67, with principal values from 2.63 to 2.69.

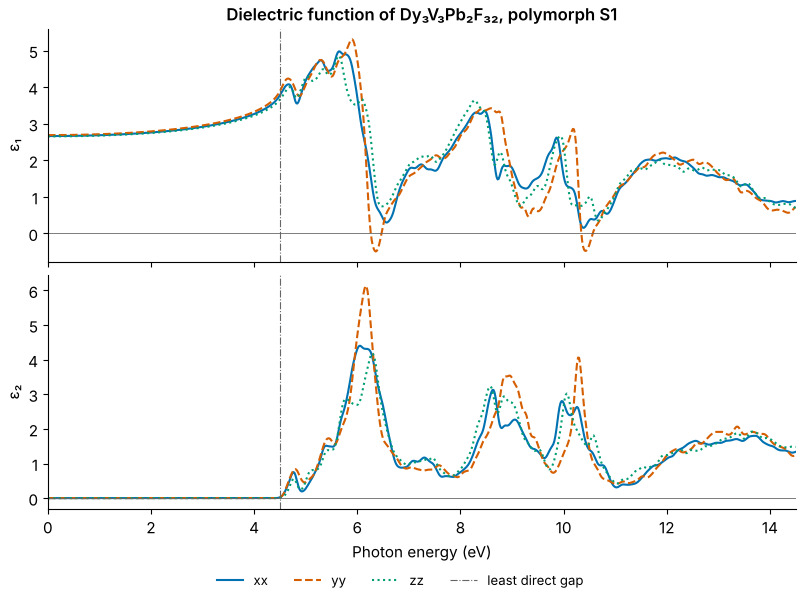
The real (top) and imaginary (bottom) diagonal parts of the dielectric tensor from independent transitions in r²SCAN+rVV10, moved up by 1.48 eV to HSE06's gap, smoothed by 0.05 eV.

The table gives the tensor that results, in the axes above, each value as a mean over 0.02 eV. The complex index is n + ik = √ε, the absorption coefficient is α = 4πk/λ, and the reflectance face on is |(√ε − 1)/(√ε + 1)|². In the table n, k and α are those of the mean of the tensor's diagonal, and R is the mean over its three principal polarisations.

| Energy (eV) | ε₁ xx | ε₁ yy | ε₁ zz | ε₁ xy | ε₁ xz | ε₁ yz | ε₂ xx | ε₂ yy | ε₂ zz | ε₂ xy | ε₂ xz | ε₂ yz | n | k | α (1/µm) | R (%) |
| --- | --- | --- | --- | --- | --- | --- | --- | --- | --- | --- | --- | --- | --- | --- | --- | --- |
| 0.0 | 2.66 | 2.69 | 2.65 | -0.01 | -0.03 | -0.01 | 0.00 | 0.00 | 0.00 | 0.00 | 0.00 | 0.00 | 1.634 | 0.000 | 0.00 | 5.8 |
| 0.5 | 2.67 | 2.70 | 2.66 | -0.01 | -0.03 | -0.01 | 0.00 | 0.00 | 0.00 | 0.00 | 0.00 | 0.00 | 1.635 | 0.000 | 0.00 | 5.8 |
| 1.0 | 2.69 | 2.71 | 2.68 | -0.01 | -0.03 | -0.01 | 0.00 | 0.00 | 0.00 | 0.00 | 0.00 | 0.00 | 1.641 | 0.000 | 0.00 | 5.9 |
| 1.5 | 2.72 | 2.74 | 2.70 | -0.01 | -0.03 | -0.01 | 0.00 | 0.00 | 0.00 | 0.00 | 0.00 | 0.00 | 1.650 | 0.000 | 0.00 | 6.0 |
| 2.0 | 2.76 | 2.79 | 2.75 | -0.01 | -0.03 | -0.01 | 0.00 | 0.00 | 0.00 | 0.00 | 0.00 | 0.00 | 1.663 | 0.000 | 0.00 | 6.2 |
| 2.5 | 2.83 | 2.86 | 2.81 | -0.01 | -0.03 | -0.01 | 0.00 | 0.00 | 0.00 | 0.00 | 0.00 | 0.00 | 1.682 | 0.000 | 0.00 | 6.5 |
| 3.0 | 2.92 | 2.95 | 2.90 | -0.01 | -0.03 | -0.01 | 0.00 | 0.00 | 0.00 | 0.00 | 0.00 | 0.00 | 1.709 | 0.000 | 0.00 | 6.9 |
| 3.5 | 3.05 | 3.10 | 3.02 | -0.01 | -0.03 | -0.01 | 0.00 | 0.00 | 0.00 | 0.00 | 0.00 | 0.00 | 1.748 | 0.000 | 0.00 | 7.4 |
| 3.6 | 3.09 | 3.13 | 3.05 | -0.01 | -0.03 | 0.00 | 0.00 | 0.00 | 0.00 | 0.00 | 0.00 | 0.00 | 1.758 | 0.000 | 0.00 | 7.6 |
| 3.7 | 3.12 | 3.17 | 3.09 | -0.01 | -0.03 | 0.00 | 0.00 | 0.00 | 0.00 | 0.00 | 0.00 | 0.00 | 1.769 | 0.000 | 0.00 | 7.7 |
| 3.8 | 3.17 | 3.22 | 3.13 | 0.00 | -0.03 | 0.00 | 0.00 | 0.00 | 0.00 | 0.00 | 0.00 | 0.00 | 1.781 | 0.000 | 0.00 | 7.9 |
| 3.9 | 3.21 | 3.27 | 3.17 | 0.00 | -0.03 | 0.00 | 0.00 | 0.00 | 0.00 | 0.00 | 0.00 | 0.00 | 1.794 | 0.000 | 0.00 | 8.1 |
| 4.0 | 3.27 | 3.33 | 3.22 | 0.00 | -0.03 | 0.00 | 0.00 | 0.00 | 0.00 | 0.00 | 0.00 | 0.00 | 1.809 | 0.000 | 0.00 | 8.3 |
| 4.1 | 3.33 | 3.39 | 3.28 | 0.00 | -0.02 | 0.01 | 0.00 | 0.00 | 0.00 | 0.00 | 0.00 | 0.00 | 1.825 | 0.000 | 0.00 | 8.5 |
| 4.2 | 3.40 | 3.47 | 3.34 | 0.00 | -0.02 | 0.01 | 0.00 | 0.00 | 0.00 | 0.00 | 0.00 | 0.00 | 1.845 | 0.000 | 0.00 | 8.8 |
| 4.3 | 3.48 | 3.56 | 3.42 | 0.00 | -0.01 | 0.02 | 0.00 | 0.00 | 0.00 | 0.00 | 0.00 | 0.00 | 1.868 | 0.000 | 0.00 | 9.2 |
| 4.4 | 3.59 | 3.68 | 3.51 | 0.01 | 0.00 | 0.04 | 0.00 | 0.00 | 0.00 | 0.00 | 0.00 | 0.00 | 1.897 | 0.000 | 0.00 | 9.6 |
| 4.5 | 3.77 | 3.87 | 3.65 | 0.00 | 0.01 | 0.07 | 0.00 | 0.00 | 0.00 | 0.00 | 0.00 | 0.00 | 1.940 | 0.000 | 0.00 | 10.2 |
| 4.6 | 4.08 | 4.25 | 3.89 | -0.06 | 0.02 | 0.19 | 0.16 | 0.18 | 0.06 | -0.13 | -0.07 | 0.09 | 2.018 | 0.033 | 1.53 | 11.4 |
| 4.7 | 4.11 | 4.20 | 4.08 | 0.42 | 0.43 | 0.11 | 0.43 | 0.68 | 0.36 | 0.02 | 0.23 | 0.17 | 2.035 | 0.120 | 5.73 | 11.7 |
| 4.8 | 3.35 | 3.83 | 3.56 | -0.15 | -0.42 | -0.29 | 0.85 | 0.94 | 0.63 | 0.63 | 0.66 | 0.52 | 1.904 | 0.212 | 10.32 | 11.0 |
| 4.9 | 3.81 | 3.72 | 3.93 | -0.20 | -0.28 | -0.23 | 0.14 | 0.40 | 0.19 | 0.06 | 0.02 | 0.01 | 1.955 | 0.062 | 3.07 | 10.5 |
| 5.0 | 4.20 | 4.11 | 4.36 | -0.06 | -0.23 | -0.19 | 0.20 | 0.35 | 0.36 | 0.02 | 0.07 | -0.07 | 2.057 | 0.073 | 3.72 | 12.0 |
| 5.1 | 4.46 | 4.34 | 4.19 | -0.16 | -0.07 | -0.11 | 0.50 | 0.57 | 0.81 | 0.08 | -0.12 | -0.05 | 2.086 | 0.150 | 7.75 | 12.6 |
| 5.2 | 4.58 | 4.71 | 4.26 | -0.11 | -0.07 | -0.17 | 0.92 | 0.76 | 0.77 | -0.11 | 0.27 | -0.09 | 2.134 | 0.192 | 10.12 | 13.4 |
| 5.3 | 4.96 | 4.83 | 4.56 | 0.04 | -0.27 | -0.06 | 1.16 | 1.31 | 0.91 | -0.07 | 0.22 | -0.10 | 2.202 | 0.255 | 13.72 | 14.7 |
| 5.4 | 4.26 | 4.44 | 4.30 | -0.20 | -0.39 | -0.15 | 1.46 | 1.83 | 1.60 | -0.02 | 0.02 | -0.03 | 2.117 | 0.385 | 21.10 | 14.2 |
| 5.5 | 4.39 | 4.12 | 4.35 | 0.04 | -0.47 | -0.03 | 1.66 | 1.93 | 1.55 | 0.05 | -0.30 | -0.15 | 2.110 | 0.406 | 22.63 | 14.2 |
| 5.6 | 4.94 | 4.69 | 4.93 | -0.28 | -0.24 | 0.00 | 1.61 | 1.72 | 1.61 | 0.17 | -0.47 | -0.25 | 2.234 | 0.368 | 20.89 | 15.7 |
| 5.7 | 4.69 | 4.73 | 4.69 | -0.12 | -0.37 | 0.32 | 2.49 | 2.10 | 2.84 | 0.00 | -0.12 | -0.11 | 2.238 | 0.554 | 32.01 | 17.1 |
| 5.8 | 4.94 | 4.96 | 3.89 | -0.06 | -0.25 | 0.45 | 3.02 | 2.27 | 2.78 | -0.17 | -0.69 | -0.30 | 2.227 | 0.604 | 35.49 | 17.5 |
| 5.9 | 4.60 | 5.40 | 3.49 | -0.35 | 0.37 | 0.13 | 4.06 | 3.41 | 2.64 | -0.22 | -0.46 | 0.14 | 2.250 | 0.749 | 44.79 | 19.0 |
| 6.0 | 3.96 | 4.69 | 3.42 | -0.25 | 0.22 | -0.08 | 4.27 | 4.05 | 2.37 | -0.39 | 0.25 | 0.52 | 2.168 | 0.822 | 50.01 | 18.8 |
| 6.1 | 2.72 | 3.65 | 3.92 | -0.10 | 0.07 | -0.57 | 4.35 | 5.71 | 3.19 | -1.03 | -0.15 | 0.04 | 2.124 | 1.040 | 64.30 | 21.6 |
| 6.2 | 2.01 | 0.77 | 3.22 | 1.26 | 0.07 | -0.13 | 4.24 | 6.60 | 3.58 | -0.88 | 0.05 | -0.34 | 1.898 | 1.266 | 79.53 | 24.7 |
| 6.3 | 0.93 | -0.60 | 1.93 | 0.51 | -0.09 | 0.02 | 4.20 | 4.21 | 4.63 | 0.61 | 0.02 | 0.38 | 1.606 | 1.353 | 86.39 | 26.8 |
| 6.4 | 0.63 | -0.46 | 0.51 | -0.09 | -0.31 | -0.31 | 2.86 | 2.42 | 3.23 | 0.66 | -0.22 | -0.09 | 1.239 | 1.144 | 74.20 | 22.2 |
| 6.5 | 0.26 | 0.26 | 0.77 | -0.33 | 0.21 | -0.08 | 2.56 | 1.51 | 2.59 | 0.14 | -0.35 | -0.28 | 1.159 | 0.957 | 63.02 | 17.0 |
| 6.6 | 0.27 | 0.57 | 0.73 | -0.12 | 0.26 | 0.04 | 1.60 | 1.44 | 1.72 | 0.07 | 0.14 | -0.17 | 1.048 | 0.757 | 50.63 | 12.6 |
| 6.7 | 0.47 | 0.82 | 1.04 | -0.22 | -0.05 | 0.09 | 1.14 | 1.18 | 1.34 | 0.26 | -0.01 | -0.10 | 1.053 | 0.579 | 39.31 | 7.9 |
| 6.8 | 1.14 | 0.96 | 1.40 | -0.13 | -0.03 | 0.06 | 0.95 | 1.22 | 1.36 | -0.04 | 0.12 | 0.03 | 1.189 | 0.494 | 34.08 | 5.7 |
| 6.9 | 1.51 | 1.30 | 1.65 | -0.07 | -0.14 | 0.09 | 0.92 | 0.92 | 1.01 | -0.05 | 0.01 | 0.01 | 1.275 | 0.373 | 26.11 | 4.1 |
| 7.0 | 1.83 | 1.60 | 1.88 | -0.02 | -0.13 | 0.08 | 0.92 | 0.98 | 0.99 | 0.04 | 0.02 | 0.00 | 1.375 | 0.351 | 24.88 | 4.6 |
| 7.1 | 1.71 | 1.57 | 1.83 | -0.09 | -0.16 | 0.06 | 1.21 | 0.95 | 1.10 | 0.01 | -0.12 | 0.01 | 1.365 | 0.397 | 28.54 | 5.1 |
| 7.2 | 1.91 | 1.74 | 2.07 | -0.07 | -0.16 | -0.07 | 1.10 | 0.84 | 1.13 | -0.10 | 0.00 | 0.06 | 1.426 | 0.358 | 26.13 | 5.2 |
| 7.3 | 1.81 | 1.92 | 2.13 | -0.08 | -0.18 | 0.01 | 1.32 | 0.81 | 1.20 | 0.06 | -0.05 | 0.02 | 1.449 | 0.383 | 28.36 | 5.8 |
| 7.4 | 1.80 | 2.00 | 2.30 | 0.01 | -0.09 | 0.08 | 0.91 | 0.72 | 0.88 | 0.08 | -0.11 | 0.02 | 1.455 | 0.288 | 21.57 | 4.8 |
| 7.5 | 1.66 | 2.11 | 1.87 | -0.24 | -0.17 | 0.01 | 0.95 | 0.83 | 1.14 | 0.08 | -0.16 | 0.15 | 1.412 | 0.344 | 26.13 | 5.0 |
| 7.6 | 1.90 | 2.07 | 2.13 | -0.18 | -0.12 | -0.01 | 0.60 | 1.05 | 0.80 | -0.24 | -0.22 | 0.18 | 1.453 | 0.281 | 21.61 | 4.8 |
| 7.7 | 2.13 | 2.03 | 2.14 | -0.07 | 0.03 | -0.11 | 0.75 | 0.94 | 0.72 | -0.19 | -0.26 | 0.15 | 1.475 | 0.271 | 21.18 | 5.0 |
| 7.8 | 2.26 | 2.24 | 2.48 | 0.00 | 0.03 | -0.15 | 0.58 | 0.60 | 0.55 | -0.06 | -0.15 | -0.03 | 1.537 | 0.188 | 14.83 | 5.0 |
| 7.9 | 2.57 | 2.31 | 2.85 | -0.08 | -0.08 | -0.06 | 0.59 | 0.61 | 0.59 | -0.09 | -0.22 | 0.04 | 1.616 | 0.184 | 14.70 | 6.0 |
| 8.0 | 2.72 | 2.73 | 3.02 | -0.10 | 0.02 | -0.04 | 0.73 | 0.66 | 0.89 | -0.07 | -0.20 | 0.03 | 1.695 | 0.224 | 18.13 | 7.3 |
| 8.1 | 2.87 | 2.77 | 3.23 | -0.04 | 0.08 | -0.14 | 0.86 | 0.72 | 1.05 | -0.02 | -0.29 | -0.04 | 1.738 | 0.252 | 20.68 | 8.1 |
| 8.2 | 3.12 | 3.08 | 3.56 | 0.01 | 0.18 | -0.10 | 1.14 | 0.82 | 1.44 | -0.03 | -0.18 | -0.04 | 1.830 | 0.309 | 25.71 | 9.7 |
| 8.3 | 3.39 | 3.26 | 3.77 | -0.20 | -0.05 | 0.01 | 1.53 | 1.29 | 2.09 | 0.06 | -0.33 | -0.11 | 1.912 | 0.428 | 35.97 | 11.7 |
| 8.4 | 3.21 | 3.57 | 3.35 | -0.13 | 0.20 | 0.10 | 2.01 | 1.53 | 2.50 | -0.02 | -0.62 | -0.05 | 1.912 | 0.526 | 44.78 | 12.9 |
| 8.5 | 3.65 | 3.39 | 3.41 | -0.19 | 0.24 | -0.05 | 2.60 | 1.74 | 3.21 | -0.03 | 0.07 | -0.05 | 1.972 | 0.638 | 55.00 | 14.7 |
| 8.6 | 2.89 | 3.41 | 2.36 | 0.02 | -0.17 | -0.14 | 3.48 | 2.10 | 4.07 | -0.42 | -0.42 | 0.04 | 1.898 | 0.847 | 73.84 | 17.1 |
| 8.7 | 1.01 | 2.98 | 1.78 | -0.14 | 0.42 | -0.13 | 2.74 | 2.44 | 2.07 | -0.24 | -0.21 | 0.19 | 1.583 | 0.763 | 67.26 | 13.8 |
| 8.8 | 2.19 | 3.96 | 2.59 | 0.00 | 0.12 | -0.13 | 1.84 | 3.23 | 3.03 | 0.16 | -0.11 | 0.13 | 1.856 | 0.728 | 64.94 | 14.5 |
| 8.9 | 1.63 | 2.29 | 1.40 | -0.56 | 0.44 | -0.56 | 1.91 | 3.03 | 2.53 | 0.00 | -0.16 | -0.33 | 1.554 | 0.801 | 72.25 | 13.7 |
| 9.0 | 1.77 | 1.45 | 1.33 | -0.47 | 0.28 | -0.10 | 2.25 | 3.57 | 2.90 | -0.75 | 0.09 | -0.88 | 1.548 | 0.939 | 85.62 | 15.6 |
| 9.1 | 1.49 | 1.36 | 0.90 | -0.11 | 0.14 | 0.39 | 2.51 | 3.40 | 2.49 | -0.89 | 0.06 | 0.02 | 1.470 | 0.953 | 87.88 | 16.0 |
| 9.2 | 1.12 | 0.68 | 0.65 | 0.50 | 0.34 | 0.19 | 1.93 | 2.01 | 1.68 | -0.39 | 0.10 | 0.09 | 1.196 | 0.783 | 72.97 | 13.0 |
| 9.3 | 1.20 | 0.18 | 1.04 | 0.47 | 0.18 | -0.10 | 1.71 | 2.62 | 1.67 | -0.36 | 0.24 | 0.30 | 1.217 | 0.821 | 77.38 | 13.5 |
| 9.4 | 1.61 | 1.11 | 1.17 | 0.42 | -0.04 | 0.00 | 1.34 | 1.77 | 1.21 | -0.23 | 0.18 | -0.01 | 1.271 | 0.566 | 53.95 | 7.8 |
| 9.5 | 1.57 | 0.61 | 1.67 | 0.48 | -0.07 | -0.14 | 1.33 | 1.44 | 1.41 | 0.18 | 0.15 | 0.04 | 1.261 | 0.552 | 53.15 | 8.4 |
| 9.6 | 1.67 | 0.71 | 1.12 | 0.23 | -0.15 | -0.14 | 1.04 | 0.92 | 1.07 | 0.22 | -0.04 | 0.11 | 1.163 | 0.434 | 42.19 | 5.0 |
| 9.7 | 2.18 | 0.99 | 1.50 | 0.21 | 0.17 | -0.26 | 1.17 | 1.08 | 0.71 | 0.22 | 0.00 | 0.04 | 1.304 | 0.379 | 37.24 | 5.0 |
| 9.8 | 2.08 | 1.47 | 2.21 | 0.17 | -0.02 | -0.24 | 1.47 | 0.70 | 1.02 | 0.09 | 0.22 | -0.11 | 1.434 | 0.370 | 36.78 | 5.5 |
| 9.9 | 2.96 | 2.13 | 2.55 | 0.26 | 0.27 | -0.03 | 2.54 | 0.83 | 1.59 | 0.46 | 0.12 | -0.18 | 1.670 | 0.495 | 49.63 | 9.3 |
| 10.0 | 1.70 | 2.37 | 3.01 | -0.20 | -0.03 | -0.29 | 2.87 | 1.34 | 2.82 | 0.34 | 0.73 | -0.02 | 1.686 | 0.695 | 70.47 | 12.6 |
| 10.1 | 1.35 | 2.57 | 0.84 | -0.49 | -0.70 | -0.12 | 2.17 | 1.51 | 3.24 | 0.48 | -0.24 | -0.80 | 1.481 | 0.778 | 79.67 | 14.6 |
| 10.2 | 1.47 | 3.43 | 0.88 | -1.38 | -0.10 | 0.36 | 2.27 | 2.51 | 2.24 | -0.19 | -0.56 | -0.25 | 1.574 | 0.743 | 76.80 | 14.8 |
| 10.3 | 0.01 | -0.16 | 0.54 | 0.93 | 0.29 | 0.19 | 2.59 | 4.22 | 1.75 | -1.42 | -0.13 | -0.13 | 1.222 | 1.168 | 121.91 | 20.4 |
| 10.4 | 0.05 | -0.48 | 0.88 | 0.51 | 0.36 | -0.11 | 1.62 | 2.01 | 1.50 | 0.25 | -0.20 | -0.38 | 0.966 | 0.885 | 93.28 | 19.5 |
| 10.5 | 0.47 | -0.38 | 1.15 | 0.13 | 0.00 | 0.12 | 1.29 | 1.42 | 1.36 | 0.14 | 0.01 | 0.05 | 0.956 | 0.709 | 75.46 | 14.5 |
| 10.6 | 0.24 | 0.11 | 0.17 | -0.13 | 0.29 | -0.01 | 1.24 | 1.04 | 1.99 | 0.00 | -0.27 | 0.02 | 0.897 | 0.794 | 85.34 | 15.3 |
| 10.7 | 0.59 | 0.23 | 0.09 | 0.11 | 0.28 | 0.14 | 0.81 | 0.64 | 1.12 | -0.14 | 0.13 | -0.18 | 0.777 | 0.551 | 59.73 | 10.7 |
| 10.8 | 0.53 | 0.74 | 0.61 | 0.06 | 0.09 | 0.08 | 1.00 | 0.64 | 0.91 | 0.06 | 0.13 | 0.01 | 0.917 | 0.463 | 50.71 | 5.8 |
| 10.9 | 0.60 | 0.91 | 0.83 | -0.04 | 0.05 | 0.00 | 0.57 | 0.53 | 0.61 | -0.04 | 0.09 | -0.08 | 0.934 | 0.306 | 33.78 | 2.8 |
| 11.0 | 0.97 | 1.12 | 1.08 | 0.04 | 0.08 | -0.01 | 0.28 | 0.37 | 0.38 | -0.06 | 0.02 | -0.05 | 1.040 | 0.164 | 18.27 | 0.7 |
| 11.1 | 1.35 | 1.39 | 1.49 | 0.05 | 0.05 | 0.00 | 0.40 | 0.47 | 0.52 | -0.07 | 0.14 | -0.12 | 1.203 | 0.192 | 21.63 | 1.7 |
| 11.2 | 1.37 | 1.34 | 1.47 | 0.10 | -0.03 | -0.02 | 0.41 | 0.50 | 0.54 | 0.00 | 0.05 | -0.05 | 1.198 | 0.200 | 22.73 | 1.6 |
| 11.3 | 1.56 | 1.61 | 1.75 | 0.05 | -0.10 | -0.10 | 0.35 | 0.44 | 0.57 | 0.00 | -0.02 | -0.16 | 1.293 | 0.176 | 20.13 | 2.2 |
| 11.4 | 1.73 | 1.64 | 1.72 | 0.13 | 0.00 | 0.09 | 0.40 | 0.46 | 0.82 | -0.05 | -0.07 | -0.08 | 1.321 | 0.212 | 24.49 | 2.8 |
| 11.5 | 1.94 | 1.81 | 1.87 | 0.13 | 0.04 | 0.05 | 0.58 | 0.67 | 0.93 | 0.08 | -0.06 | -0.18 | 1.393 | 0.260 | 30.34 | 3.9 |
| 11.6 | 2.06 | 1.80 | 1.71 | -0.04 | 0.07 | 0.09 | 0.71 | 0.53 | 0.84 | 0.07 | 0.00 | -0.05 | 1.385 | 0.250 | 29.39 | 3.8 |
| 11.7 | 2.07 | 2.06 | 1.88 | 0.01 | 0.05 | 0.01 | 0.90 | 0.72 | 1.03 | 0.03 | -0.08 | 0.07 | 1.448 | 0.305 | 36.17 | 4.9 |
| 11.8 | 1.94 | 2.16 | 1.97 | -0.07 | 0.07 | -0.04 | 0.93 | 0.97 | 0.92 | -0.04 | -0.02 | -0.05 | 1.458 | 0.323 | 38.58 | 5.1 |
| 11.9 | 2.08 | 2.22 | 1.88 | -0.02 | 0.18 | -0.04 | 1.11 | 0.93 | 1.19 | -0.05 | -0.10 | -0.15 | 1.482 | 0.364 | 43.88 | 5.9 |
| 12.0 | 2.04 | 2.03 | 1.75 | 0.00 | 0.11 | -0.02 | 1.08 | 1.19 | 1.19 | -0.03 | 0.08 | -0.17 | 1.449 | 0.399 | 48.55 | 5.9 |
| 12.1 | 1.98 | 1.96 | 1.79 | 0.07 | 0.19 | 0.13 | 1.11 | 1.36 | 1.34 | -0.07 | 0.04 | -0.19 | 1.450 | 0.438 | 53.76 | 6.5 |
| 12.2 | 2.00 | 1.91 | 1.83 | 0.05 | 0.22 | 0.20 | 1.37 | 1.43 | 1.31 | -0.09 | 0.13 | -0.06 | 1.461 | 0.469 | 58.00 | 6.9 |
| 12.3 | 1.94 | 1.93 | 1.60 | 0.08 | 0.07 | 0.12 | 1.40 | 1.19 | 1.42 | -0.03 | 0.25 | 0.04 | 1.429 | 0.467 | 58.21 | 6.6 |
| 12.4 | 1.94 | 1.97 | 1.82 | 0.16 | -0.10 | -0.02 | 1.63 | 1.29 | 1.29 | 0.02 | 0.29 | 0.01 | 1.463 | 0.479 | 60.22 | 7.1 |
| 12.5 | 1.79 | 1.99 | 1.68 | 0.17 | -0.12 | 0.02 | 1.62 | 1.38 | 1.52 | 0.11 | 0.05 | 0.00 | 1.445 | 0.520 | 65.92 | 7.6 |
| 12.6 | 1.57 | 1.84 | 1.72 | 0.00 | -0.06 | 0.09 | 1.76 | 1.66 | 1.41 | 0.21 | 0.07 | -0.07 | 1.424 | 0.565 | 72.20 | 8.1 |
| 12.7 | 1.65 | 2.03 | 1.90 | -0.05 | -0.07 | 0.00 | 1.64 | 1.65 | 1.55 | 0.21 | 0.16 | -0.17 | 1.470 | 0.549 | 70.70 | 8.3 |
| 12.8 | 1.57 | 1.99 | 1.68 | -0.06 | -0.13 | 0.14 | 1.45 | 1.72 | 1.40 | 0.11 | 0.07 | -0.13 | 1.425 | 0.534 | 69.30 | 7.6 |
| 12.9 | 1.61 | 1.85 | 1.78 | 0.00 | -0.18 | 0.12 | 1.57 | 1.89 | 1.59 | 0.07 | -0.03 | -0.05 | 1.444 | 0.582 | 76.08 | 8.5 |
| 13.0 | 1.53 | 1.63 | 1.78 | -0.05 | -0.07 | 0.10 | 1.62 | 1.87 | 1.61 | 0.08 | -0.07 | -0.03 | 1.416 | 0.599 | 78.96 | 8.6 |
| 13.1 | 1.58 | 1.45 | 1.61 | 0.02 | 0.02 | 0.12 | 1.68 | 1.98 | 1.79 | 0.08 | -0.11 | -0.08 | 1.403 | 0.648 | 86.06 | 9.4 |
| 13.2 | 1.41 | 1.46 | 1.66 | -0.05 | -0.03 | 0.05 | 1.69 | 1.82 | 1.68 | 0.06 | -0.03 | 0.00 | 1.379 | 0.626 | 83.76 | 8.9 |
| 13.3 | 1.41 | 1.53 | 1.53 | -0.11 | -0.06 | 0.04 | 1.70 | 1.91 | 1.81 | 0.11 | -0.08 | -0.05 | 1.385 | 0.653 | 88.01 | 9.4 |
| 13.4 | 1.31 | 1.09 | 1.28 | -0.14 | 0.01 | 0.17 | 1.74 | 2.19 | 1.93 | -0.09 | -0.18 | -0.13 | 1.329 | 0.734 | 99.69 | 10.9 |
| 13.5 | 1.36 | 1.18 | 1.24 | -0.10 | 0.04 | 0.08 | 1.62 | 1.82 | 1.62 | 0.01 | 0.00 | -0.03 | 1.297 | 0.650 | 88.99 | 9.0 |
| 13.6 | 1.28 | 1.13 | 1.44 | -0.11 | 0.00 | 0.16 | 1.76 | 1.88 | 1.94 | -0.02 | -0.09 | -0.11 | 1.331 | 0.698 | 96.28 | 10.2 |
| 13.7 | 1.18 | 0.99 | 1.12 | -0.05 | 0.03 | 0.07 | 1.81 | 1.95 | 1.91 | -0.01 | -0.11 | -0.08 | 1.280 | 0.737 | 102.38 | 10.9 |
| 13.8 | 0.89 | 0.94 | 0.89 | -0.07 | 0.11 | 0.11 | 1.70 | 1.79 | 1.77 | -0.04 | -0.10 | -0.14 | 1.199 | 0.732 | 102.35 | 10.8 |
| 13.9 | 0.92 | 0.81 | 1.05 | -0.08 | 0.10 | 0.32 | 1.63 | 1.95 | 1.74 | 0.00 | -0.06 | -0.10 | 1.210 | 0.733 | 103.27 | 11.0 |
| 14.0 | 0.87 | 0.65 | 0.90 | -0.05 | 0.08 | 0.20 | 1.50 | 1.72 | 1.73 | -0.12 | 0.00 | 0.10 | 1.150 | 0.717 | 101.80 | 10.6 |
| 14.1 | 0.76 | 0.63 | 0.73 | 0.03 | 0.10 | 0.13 | 1.45 | 1.52 | 1.57 | -0.11 | -0.05 | -0.02 | 1.091 | 0.693 | 99.03 | 10.2 |
| 14.2 | 0.84 | 0.57 | 0.73 | 0.06 | 0.11 | 0.19 | 1.35 | 1.45 | 1.44 | -0.05 | -0.02 | 0.00 | 1.072 | 0.660 | 94.92 | 9.6 |
| 14.3 | 0.88 | 0.56 | 0.77 | 0.01 | 0.08 | 0.17 | 1.44 | 1.46 | 1.49 | 0.02 | 0.00 | 0.09 | 1.089 | 0.671 | 97.20 | 9.8 |
| 14.4 | 0.85 | 0.54 | 0.80 | -0.06 | 0.12 | 0.14 | 1.32 | 1.23 | 1.50 | 0.00 | -0.05 | 0.08 | 1.064 | 0.635 | 92.63 | 9.0 |
| 14.5 | 0.89 | 0.75 | 0.66 | -0.02 | 0.13 | 0.15 | 1.36 | 1.27 | 1.47 | -0.08 | 0.04 | 0.09 | 1.080 | 0.632 | 92.92 | 8.8 |
| 15.0 | 0.71 | 0.69 | 0.65 | 0.08 | 0.08 | 0.02 | 1.07 | 0.92 | 1.04 | -0.03 | 0.03 | 0.13 | 0.976 | 0.518 | 78.76 | 6.5 |
| 15.5 | 0.81 | 0.80 | 0.75 | 0.01 | 0.02 | 0.01 | 0.88 | 0.78 | 0.94 | 0.01 | 0.08 | 0.12 | 0.990 | 0.438 | 68.81 | 4.6 |
| 16.0 | 0.90 | 0.86 | 0.89 | 0.03 | 0.02 | -0.03 | 0.81 | 0.84 | 0.80 | -0.05 | 0.02 | 0.09 | 1.022 | 0.400 | 64.84 | 3.8 |
| 16.5 | 1.01 | 1.01 | 0.98 | 0.00 | -0.02 | -0.03 | 0.78 | 0.70 | 0.75 | 0.01 | -0.01 | 0.06 | 1.060 | 0.351 | 58.73 | 2.9 |
| 17.0 | 1.01 | 1.05 | 0.98 | 0.02 | -0.01 | -0.01 | 0.73 | 0.71 | 0.71 | -0.03 | 0.00 | 0.03 | 1.061 | 0.337 | 58.10 | 2.7 |
| 17.5 | 1.13 | 1.10 | 1.08 | 0.06 | -0.01 | 0.01 | 0.72 | 0.75 | 0.79 | -0.01 | 0.03 | 0.03 | 1.104 | 0.341 | 60.56 | 2.8 |
| 18.0 | 1.19 | 1.18 | 1.14 | 0.02 | -0.01 | -0.03 | 0.74 | 0.69 | 0.76 | 0.03 | 0.04 | 0.05 | 1.129 | 0.323 | 58.93 | 2.6 |
| 18.5 | 1.13 | 1.22 | 1.10 | 0.01 | -0.02 | -0.05 | 0.75 | 0.73 | 0.77 | 0.00 | 0.00 | 0.00 | 1.123 | 0.335 | 62.80 | 2.8 |
| 19.0 | 1.12 | 1.22 | 1.16 | 0.01 | -0.01 | -0.05 | 0.80 | 0.76 | 0.73 | 0.02 | 0.05 | 0.03 | 1.132 | 0.337 | 64.91 | 2.8 |
| 19.5 | 1.21 | 1.28 | 1.27 | 0.03 | -0.02 | -0.03 | 0.84 | 0.82 | 0.84 | 0.03 | -0.01 | -0.01 | 1.175 | 0.356 | 70.31 | 3.2 |
| 20.0 | 1.14 | 1.24 | 1.13 | 0.05 | -0.01 | -0.03 | 0.90 | 0.83 | 0.82 | 0.00 | -0.01 | -0.01 | 1.143 | 0.371 | 75.23 | 3.4 |
| 20.5 | 1.18 | 1.24 | 1.21 | 0.04 | -0.04 | -0.06 | 0.85 | 0.89 | 0.87 | 0.04 | 0.01 | -0.02 | 1.163 | 0.375 | 77.83 | 3.5 |
| 21.0 | 1.18 | 1.19 | 1.15 | 0.00 | -0.01 | -0.01 | 0.90 | 0.95 | 0.82 | 0.04 | -0.03 | -0.07 | 1.150 | 0.387 | 82.36 | 3.6 |
| 21.5 | 1.14 | 1.11 | 1.12 | -0.01 | 0.00 | -0.08 | 0.93 | 0.98 | 0.91 | 0.05 | -0.02 | -0.02 | 1.139 | 0.413 | 89.97 | 4.0 |
| 22.0 | 1.09 | 0.98 | 1.10 | -0.02 | -0.04 | 0.02 | 0.92 | 0.96 | 0.95 | 0.02 | 0.03 | -0.08 | 1.112 | 0.425 | 94.73 | 4.2 |
| 22.5 | 1.07 | 1.02 | 1.05 | -0.03 | -0.03 | 0.00 | 0.93 | 0.96 | 0.91 | 0.01 | 0.00 | -0.06 | 1.107 | 0.422 | 96.34 | 4.1 |
| 23.0 | 1.01 | 1.00 | 1.04 | -0.02 | -0.01 | 0.06 | 0.96 | 0.94 | 0.92 | -0.01 | -0.02 | -0.04 | 1.096 | 0.429 | 100.09 | 4.2 |
| 23.5 | 0.99 | 1.02 | 1.03 | 0.00 | -0.04 | 0.03 | 0.92 | 0.93 | 1.01 | 0.00 | 0.00 | -0.01 | 1.096 | 0.434 | 103.34 | 4.3 |
| 24.0 | 0.93 | 0.96 | 0.94 | 0.00 | -0.01 | 0.03 | 0.89 | 0.96 | 0.96 | 0.00 | -0.02 | -0.02 | 1.066 | 0.439 | 106.67 | 4.4 |
| 24.5 | 0.92 | 0.87 | 0.93 | 0.01 | 0.01 | 0.04 | 0.94 | 0.93 | 0.97 | 0.00 | -0.01 | 0.00 | 1.052 | 0.450 | 111.68 | 4.7 |
| 25.0 | 0.87 | 0.88 | 0.86 | -0.02 | 0.00 | 0.00 | 0.90 | 0.91 | 0.94 | 0.02 | 0.00 | 0.02 | 1.033 | 0.444 | 112.52 | 4.6 |

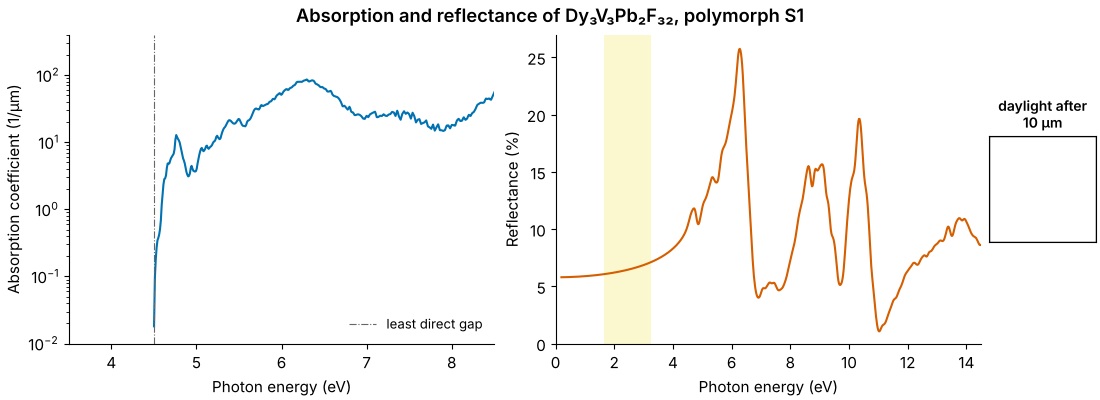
The absorption coefficient of the mean permittivity (left), and the reflectance face on as a mean over polarisations, smoothed by 0.05 eV (middle), moved up by 1.48 eV to HSE06's gap. Yellow marks the visible range. The square is the colour of daylight after 10 µm of the crystal, with no loss to reflection.

Daylight that has passed 10 µm of the crystal has the CIELAB coordinates L* 100, a* 0, b* 0, which is colourless. With no shift it has L* 100, a* 0, b* 1, which is colourless. Daylight and the eye are the CIE's standards, D65 and the observer of 1931.

These are the most prominent peaks of the mean ε₂ between bands below 15 eV, after smoothing by 0.1 eV. The shares are those of the transitions within 0.25 eV of each, by the shells on which they start and end.

| Energy (eV) | ε₂ | Largest shares |
| --- | --- | --- |
| 6.18 | 4.43 | F p → V d 62% and F p → F p 23% |
| 8.92 | 2.78 | F p → V d 34%, F p → F p 28% and F p → Pb s 18% |
| 10.24 | 2.53 | F p → V d 61% and F p → F p 21% |
| 13.68 | 1.84 | F p → Dy d 58%, F p → F p 14% and F p → Pb p 10% |

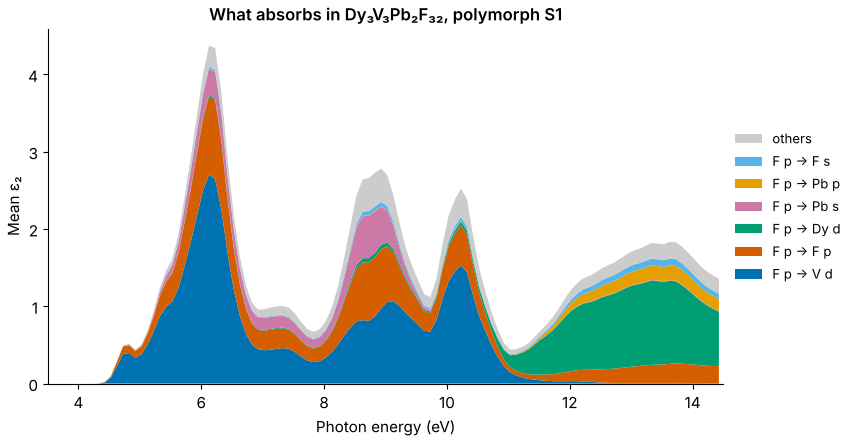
The mean ε₂, moved up by 1.48 eV to HSE06's gap, smoothed by 0.1 eV and split by the shells on which its transitions start and end. The shares are those at the coarser mesh's points, by the states' weights in the atoms' spheres.

#### Energy loss and films

A fast electron loses energy in proportion to −Im(1/ε), which peaks at a plasmon, where ε₁ passes through zero. A peak at which ε₁ stays far from zero comes from transitions between bands, and the main plasmon can lie above the range shown. Local fields, which are left out, move such peaks, and transitions above 30 eV count here only by their static part.

A free-standing film of thickness d passes the share |(1 − r²) e^(iδ) / (1 − r² e^(2iδ))|² of the light, with r = (√ε − 1)/(√ε + 1) and δ = 2π √ε d/λ. The table gives it in %, for the mean permittivity.

| Wavelength (nm) | 50 nm | 200 nm | 1000 nm |
| --- | --- | --- | --- |
| 193 | 3.1 | 0.0 | 0.0 |
| 248 | 71.6 | 34.8 | 1.9 |
| 355 | 74.3 | 99.7 | 93.0 |
| 405 | 76.9 | 82.2 | 76.1 |
| 486 | 81.1 | 79.3 | 98.7 |
| 589 | 85.4 | 95.6 | 82.0 |
| 656 | 87.5 | 100.0 | 99.0 |
| 1064 | 94.5 | 81.1 | 98.0 |
| 1550 | 97.3 | 80.1 | 96.9 |
| 2500 | 98.9 | 87.7 | 84.9 |

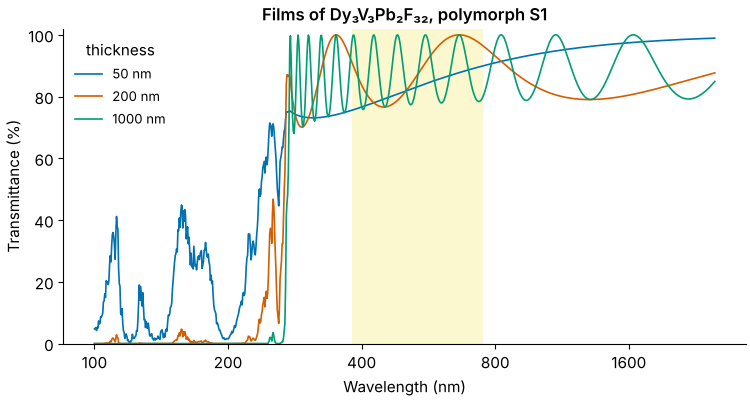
The transmittance of free-standing films of fine grains, with their interference fringes, moved up by 1.48 eV to HSE06's gap. Yellow marks the visible range.

#### Refractive index

Under the gap the principal indices are the roots of the tensor's eigenvalues, and the birefringence is the greatest less the least. The lattice's part, which lowers the index in the infrared, is left out.

| Wavelength (nm) | Least | Middle | Greatest | Mean | Birefringence |
| --- | --- | --- | --- | --- | --- |
| 355 | 1.732 | 1.751 | 1.759 | 1.748 | 0.027 |
| 405 | 1.699 | 1.718 | 1.723 | 1.713 | 0.025 |
| 486 | 1.671 | 1.690 | 1.694 | 1.685 | 0.023 |
| 589 | 1.653 | 1.672 | 1.675 | 1.667 | 0.022 |
| 656 | 1.647 | 1.665 | 1.668 | 1.660 | 0.021 |
| 1064 | 1.630 | 1.648 | 1.651 | 1.643 | 0.020 |
| 1550 | 1.625 | 1.643 | 1.645 | 1.638 | 0.020 |
| 2500 | 1.623 | 1.641 | 1.643 | 1.635 | 0.020 |
| 5000 | 1.622 | 1.639 | 1.641 | 1.634 | 0.020 |

The Abbe number is (n₅₈₉ − 1)/(n₄₈₆ − n₆₅₆) = 0.6667/0.02502 = 27. Infrared phonons and excitons, which are missing, would both lower it.

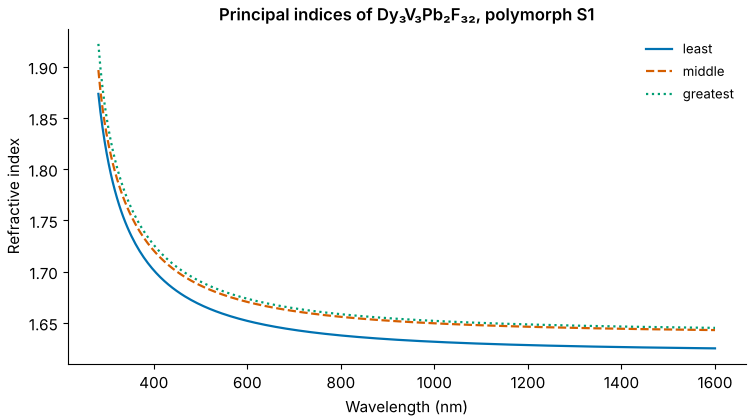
The three principal refractive indices where the crystal doesn't absorb by direct transitions, moved up by 1.48 eV to HSE06's gap. The lattice's part is left out.

Up to 3.38 eV the mean permittivity fits Sellmeier's form n² = 1.8065 + 0.8626 λ²/(λ² − 0.03878), with λ in µm, and misses by 1.9e-04 as a root mean square. From it come the group index, n − λ dn/dλ, and the dispersion of the group velocity, λ³/(2πc²) d²n/dλ². The lattice's part, which turns the dispersion negative in the infrared, is left out.

| Wavelength (nm) | Index | Group index | Dispersion (fs²/mm) |
| --- | --- | --- | --- |
| 405 | 1.714 | 1.918 | 603 |
| 486 | 1.685 | 1.805 | 385 |
| 589 | 1.667 | 1.740 | 265 |
| 656 | 1.660 | 1.716 | 221 |
| 1064 | 1.643 | 1.662 | 114 |
| 1550 | 1.638 | 1.647 | 74 |
| 2500 | 1.635 | 1.639 | 44 |

#### Excitons

The gap is indirect, so this is the exciton between the two band edges, and not the one that light makes directly. The band structure's run gave the edges' curvatures along x, y and z, as inverse masses in units of the free electron's: 0.073, 0.094, 0.031 for holes and 0.189, 0.000, 0.000 for electrons. Their means are 0.066 and 0.063, so the reduced mass is μ = 1/(0.066 + 0.063) = 7.752. With the electronic permittivity ε = 2.67, the hydrogen model binds an exciton by 13.606 eV × μ/ε² = 14807 meV, at a radius of 0.529 Å × ε/μ = 0.2 Å. That radius is under 8 Å, the least at which the model is trusted here, so the number only says that the exciton is tightly bound.

#### Error bars

Each value was found again from the coarser mesh's spectrum, and with the gap raised by its own error bar. Its error bar is the root of the sum of the two changes' squares. That covers the sampling of the Brillouin zone alone. The last column has each value with r²SCAN+rVV10's own gap, and so shows how much it hangs on the functional. Neither covers excitons, local fields or the lattice's motion.

|  | Finer mesh | Coarser mesh | Gap raised by its error bar | ± | With no shift |
| --- | --- | --- | --- | --- | --- |
| Mean electronic permittivity after the shift | 2.669 | 2.664 | 2.669 | 0.005 | 2.983 |
| Least principal permittivity | 2.628 | 2.624 | 2.628 | 0.005 | 2.931 |
| Greatest principal permittivity | 2.693 | 2.686 | 2.692 | 0.006 | 3.015 |
| Mean index at 589 nm | 1.6667 | 1.6649 | 1.6666 | 0.0017 | 1.8019 |
| Birefringence at 589 nm without local fields | 0.0217 | 0.0211 | 0.0217 | 0.0006 | 0.0293 |
| Abbe number | 26.6 | 26.7 | 26.7 | 0.1 | 11.6 |
| Energy at which absorption first reaches 1 per µm (eV) | 4.589 | 4.590 | 4.592 | 0.004 | 3.122 |
| Absorption 0.5 eV above the least direct gap (1/µm) | 3.91 | 3.62 | 3.94 | 0.29 | 2.71 |
| Absorption 1 eV above the least direct gap (1/µm) | 22.32 | 20.20 | 22.24 | 2.12 | 16.12 |
| Reflectance at 589 nm (%) | 6.25 | 6.23 | 6.25 | 0.02 | 8.19 |

The error bar of HSE06's gaps is the 0.0028 eV between its two meshes, and covers the mesh alone.

#### Limits

The shift rests on HSE06. Another hybrid can give another gap, which the error bars don't cover.

The exciton's radius is too small for the hydrogen model, so its binding is only a rough size.

Local fields differ between the axes, so they can change the birefringence by far more than its error bar here. A self-consistent response to a field includes them, and this spectrum doesn't.



Further known sources of error: the limited number of empty bands.

## Carrier masses of Dy3V3Pb2F32 (S1)

The bands are VASP's, in r²SCAN, with a Hubbard U where the polymorph has one.

The values are those of state S1, which stands for the polymorph.

### The bands

The cell, in Å, is the one relaxed in r²SCAN+rVV10, with 40 atoms. Tensors below are in its Cartesian frame, directions in square brackets are the nearest short multiples of its vectors, within 8°, and k-points are fractions of its reciprocal vectors.

```
    5.0689     0.3247    -0.0331
   -1.8726     7.1972    -0.2250
   -0.6834    -3.7775    14.2593
```

The density was found in r²SCAN without spin–orbit coupling, in VASP, with plane waves to 500 eV on a 5×4×2 mesh. rVV10, which serves the forces, is left out.

VASP printed these iterations, with the energy, its change and the residuals:

```
       N       E                     dE             d eps       ncg     rms          rms(c)
DAV:   1    -0.482590454185E+03   -0.48259E+03   -0.64867E+00 14340   0.205E+01    0.555E+00
DAV:   2    -0.482531320552E+03    0.59134E-01   -0.15120E+00 15620   0.176E+01    0.449E+00
DAV:   3    -0.482315929187E+03    0.21539E+00   -0.33532E-01 15850   0.102E+01    0.178E+00
DAV:   4    -0.482296411869E+03    0.19517E-01   -0.77305E-02 16510   0.248E+00    0.841E-01
DAV:   5    -0.482297453587E+03   -0.10417E-02   -0.12134E-02 15440   0.101E+00    0.341E-01
DAV:   6    -0.482297692039E+03   -0.23845E-03   -0.31560E-03 16270   0.747E-01    0.189E-01
DAV:   7    -0.482297194547E+03    0.49749E-03   -0.41699E-04  9610   0.418E-01    0.475E-02
DAV:   8    -0.482297092866E+03    0.10168E-03   -0.32245E-04  9180   0.135E-01    0.268E-02
DAV:   9    -0.482297076453E+03    0.16412E-04   -0.55688E-05  5950   0.955E-02    0.115E-02
DAV:  10    -0.482297074981E+03    0.14727E-05   -0.35544E-05  5750   0.688E-02
   1 F= -.48229707E+03 E0= -.48229707E+03  d E =-.113040E-16
```

Transport needs the bands' slopes within a few kT of each edge, which a uniform mesh smooths over where a valley is narrow. So the levels were found on an 8×6×4 mesh. No band bends sharply enough near an edge to need a finer spacing there. The mesh has 100 distinct k-points. 35 valence and 11 conduction bands come within 1.2 eV of the edges, and BoltzTraP2 fitted each by a Fourier series that reaches 104 Å in real space.

These are the levels in eV that VASP returned at those k-points, beginning with the nearest to either edge. V1 is the highest valence level and C1 the lowest conduction level.

| k | V3 | V2 | V1 | C1 | C2 | C3 |
| --- | --- | --- | --- | --- | --- | --- |
| (0, 0, 0.5) | −2.0191 | −1.9894 | −1.9574 | 1.0609 | 1.1527 | 1.2070 |
| (0, 0.5, 0.5) | −2.0282 | −1.9984 | −1.9756 | 1.0599 | 1.1387 | 1.2114 |
| (0, 0.5, 0) | −2.0271 | −2.0014 | −1.9776 | 1.0600 | 1.1386 | 1.2120 |
| (0, 0.5, 0.25) | −2.0276 | −1.9998 | −1.9765 | 1.0600 | 1.1387 | 1.2117 |
| (0, 0.333, 0) | −2.0277 | −1.9970 | −1.9742 | 1.0602 | 1.1419 | 1.2106 |
| (0, 0.333, 0.25) | −2.0259 | −1.9969 | −1.9734 | 1.0602 | 1.1421 | 1.2105 |
| (0, 0.333, 0.5) | −2.0269 | −1.9954 | −1.9722 | 1.0602 | 1.1422 | 1.2102 |
| (0, 0.333, −0.25) | −2.0287 | −1.9955 | −1.9730 | 1.0602 | 1.1419 | 1.2103 |
| (0, 0.167, 0.25) | −2.0229 | −1.9909 | −1.9643 | 1.0606 | 1.1490 | 1.2083 |
| (0, 0.167, 0.5) | −2.0221 | −1.9909 | −1.9631 | 1.0606 | 1.1491 | 1.2081 |
| (0, 0.167, 0) | −2.0266 | −1.9882 | −1.9653 | 1.0607 | 1.1490 | 1.2084 |
| (0, 0.167, −0.25) | −2.0255 | −1.9885 | −1.9639 | 1.0607 | 1.1491 | 1.2081 |
| (0, 0, 0) | −2.0250 | −1.9847 | −1.9597 | 1.0608 | 1.1525 | 1.2072 |
| (0, 0, 0.25) | −2.0219 | −1.9868 | −1.9584 | 1.0609 | 1.1527 | 1.2072 |
| (0.5, 0.5, 0) | −2.0148 | −1.9937 | −1.9584 | 1.1326 | 1.1973 | 1.2044 |
| (0.5, 0.5, 0.25) | −2.0145 | −1.9942 | −1.9585 | 1.1327 | 1.1975 | 1.2045 |
| (0.5, 0.5, 0.5) | −2.0142 | −1.9946 | −1.9586 | 1.1328 | 1.1976 | 1.2043 |
| (0.125, −0.167, 0.25) | −2.0200 | −1.9904 | −1.9591 | 1.0793 | 1.1530 | 1.2068 |
| (0.125, −0.167, 0.5) | −2.0201 | −1.9886 | −1.9594 | 1.0793 | 1.1532 | 1.2066 |
| (0.125, −0.167, 0) | −2.0242 | −1.9879 | −1.9595 | 1.0793 | 1.1531 | 1.2069 |
| (0.125, −0.167, −0.25) | −2.0243 | −1.9863 | −1.9601 | 1.0792 | 1.1532 | 1.2066 |
| (0.375, −0.333, 0.25) | −2.0138 | −1.9914 | −1.9604 | 1.1284 | 1.1854 | 1.2052 |
| (0.375, −0.333, 0.5) | −2.0151 | −1.9911 | −1.9605 | 1.1285 | 1.1855 | 1.2050 |
| (0.25, −0.333, 0.25) | −2.0148 | −1.9913 | −1.9606 | 1.1124 | 1.1617 | 1.2073 |
| (0.375, −0.333, 0) | −2.0133 | −1.9921 | −1.9606 | 1.1285 | 1.1856 | 1.2050 |
| (0.25, −0.333, 0) | −2.0160 | −1.9917 | −1.9609 | 1.1124 | 1.1619 | 1.2070 |
| (0.375, −0.333, −0.25) | −2.0148 | −1.9919 | −1.9609 | 1.1285 | 1.1856 | 1.2047 |
| (0.25, −0.333, 0.5) | −2.0175 | −1.9895 | −1.9610 | 1.1125 | 1.1619 | 1.2068 |
| (0.25, −0.333, −0.25) | −2.0186 | −1.9899 | −1.9610 | 1.1126 | 1.1621 | 1.2065 |
| (0.25, −0.167, −0.25) | −2.0204 | −1.9898 | −1.9619 | 1.1095 | 1.1654 | 1.2043 |
| (0.25, −0.167, 0.5) | −2.0194 | −1.9895 | −1.9620 | 1.1095 | 1.1652 | 1.2045 |
| (0.25, −0.167, 0) | −2.0179 | −1.9927 | −1.9621 | 1.1094 | 1.1653 | 1.2045 |
| (0.25, −0.167, 0.25) | −2.0169 | −1.9921 | −1.9623 | 1.1095 | 1.1651 | 1.2047 |
| (0.125, 0, 0.5) | −2.0215 | −1.9875 | −1.9641 | 1.0753 | 1.1554 | 1.2062 |
| (0.125, 0, 0.25) | −2.0193 | −1.9907 | −1.9643 | 1.0753 | 1.1552 | 1.2062 |
| (0.125, 0, −0.25) | −2.0244 | −1.9863 | −1.9644 | 1.0753 | 1.1554 | 1.2061 |
| (0.125, 0, 0) | −2.0224 | −1.9892 | −1.9645 | 1.0753 | 1.1552 | 1.2062 |
| (0.375, 0.5, 0) | −2.0139 | −1.9930 | −1.9650 | 1.1283 | 1.1840 | 1.2059 |
| (0.375, 0.5, 0.25) | −2.0141 | −1.9923 | −1.9650 | 1.1281 | 1.1837 | 1.2064 |
| (0.375, 0.5, 0.5) | −2.0151 | −1.9927 | −1.9652 | 1.1283 | 1.1837 | 1.2059 |
| (0.375, 0.5, −0.25) | −2.0149 | −1.9935 | −1.9652 | 1.1284 | 1.1841 | 1.2055 |
| (0.125, −0.333, 0.25) | −2.0204 | −1.9941 | −1.9666 | 1.0803 | 1.1464 | 1.2093 |
| (0.125, −0.333, 0.5) | −2.0206 | −1.9936 | −1.9672 | 1.0803 | 1.1466 | 1.2088 |
| (0.125, −0.333, 0) | −2.0228 | −1.9931 | −1.9676 | 1.0803 | 1.1465 | 1.2093 |
| (0.125, −0.333, −0.25) | −2.0230 | −1.9926 | −1.9682 | 1.0803 | 1.1467 | 1.2089 |
| (0.5, 0.333, 0) | −2.0152 | −1.9962 | −1.9691 | 1.1315 | 1.1941 | 1.2039 |
| (0.5, 0.333, −0.25) | −2.0139 | −1.9972 | −1.9691 | 1.1315 | 1.1944 | 1.2038 |
| (0.5, 0.333, 0.5) | −2.0140 | −1.9974 | −1.9693 | 1.1314 | 1.1944 | 1.2040 |
| (0.5, 0.333, 0.25) | −2.0152 | −1.9963 | −1.9694 | 1.1313 | 1.1941 | 1.2041 |
| (0.125, 0.167, 0) | −2.0249 | −1.9979 | −1.9732 | 1.0723 | 1.1509 | 1.2078 |
| (0.125, 0.167, 0.25) | −2.0251 | −1.9966 | −1.9723 | 1.0723 | 1.1509 | 1.2082 |
| (0.125, 0.167, 0.5) | −2.0275 | −1.9950 | −1.9709 | 1.0723 | 1.1511 | 1.2080 |
| (0.125, 0.167, −0.25) | −2.0275 | −1.9962 | −1.9718 | 1.0723 | 1.1512 | 1.2077 |
| (0.125, 0.333, 0.5) | −2.0292 | −2.0013 | −1.9757 | 1.0733 | 1.1449 | 1.2104 |
| (0.125, 0.333, −0.25) | −2.0285 | −2.0033 | −1.9772 | 1.0733 | 1.1450 | 1.2100 |
| (0.125, 0.333, 0) | −2.0268 | −2.0037 | −1.9781 | 1.0734 | 1.1448 | 1.2103 |
| (0.125, 0.333, 0.25) | −2.0277 | −2.0015 | −1.9765 | 1.0734 | 1.1447 | 1.2108 |
| (0.25, 0, 0.5) | −2.0217 | −1.9995 | −1.9723 | 1.1041 | 1.1641 | 1.2038 |
| (0.375, −0.167, 0.25) | −2.0143 | −1.9988 | −1.9735 | 1.1260 | 1.1830 | 1.2026 |
| (0.25, 0, −0.25) | −2.0211 | −2.0011 | −1.9736 | 1.1041 | 1.1641 | 1.2034 |
| (0.375, −0.167, 0.5) | −2.0150 | −1.9982 | −1.9737 | 1.1259 | 1.1831 | 1.2026 |
| (0.25, 0, 0.25) | −2.0197 | −2.0011 | −1.9738 | 1.1042 | 1.1639 | 1.2037 |
| (0.375, −0.167, 0) | −2.0126 | −2.0005 | −1.9742 | 1.1259 | 1.1831 | 1.2023 |
| (0.375, −0.167, −0.25) | −2.0136 | −1.9996 | −1.9746 | 1.1258 | 1.1832 | 1.2023 |
| (0.125, 0.5, 0.5) | −2.0227 | −1.9999 | −1.9764 | 1.0773 | 1.1425 | 1.2108 |
| (0.125, 0.5, 0) | −2.0218 | −2.0017 | −1.9776 | 1.0774 | 1.1425 | 1.2111 |
| (0.125, 0.5, 0.25) | −2.0217 | −2.0001 | −1.9762 | 1.0774 | 1.1424 | 1.2114 |
| (0.125, 0.5, −0.25) | −2.0228 | −2.0012 | −1.9776 | 1.0774 | 1.1427 | 1.2106 |
| (0.25, 0, 0) | −2.0187 | −2.0030 | −1.9751 | 1.1042 | 1.1639 | 1.2033 |
| (0.25, 0.5, 0.25) | −2.0136 | −1.9959 | −1.9752 | 1.1103 | 1.1572 | 1.2092 |
| (0.25, 0.5, 0) | −2.0138 | −1.9975 | −1.9754 | 1.1105 | 1.1574 | 1.2087 |
| (0.25, 0.5, 0.5) | −2.0158 | −1.9952 | −1.9757 | 1.1104 | 1.1573 | 1.2087 |
| (0.25, 0.5, −0.25) | −2.0161 | −1.9966 | −1.9759 | 1.1106 | 1.1575 | 1.2082 |
| (0.25, 0.167, 0.5) | −2.0253 | −2.0102 | −1.9793 | 1.1018 | 1.1596 | 1.2056 |
| (0.25, 0.167, 0.25) | −2.0252 | −2.0089 | −1.9798 | 1.1020 | 1.1594 | 1.2057 |
| (0.25, 0.167, −0.25) | −2.0237 | −2.0110 | −1.9822 | 1.1020 | 1.1597 | 1.2050 |
| (0.25, 0.167, 0) | −2.0239 | −2.0096 | −1.9829 | 1.1021 | 1.1596 | 1.2050 |
| (0.25, 0.333, 0.25) | −2.0190 | −2.0066 | −1.9829 | 1.1052 | 1.1562 | 1.2085 |
| (0.25, 0.333, 0.5) | −2.0190 | −2.0078 | −1.9833 | 1.1051 | 1.1563 | 1.2083 |
| (0.375, 0.333, 0.25) | −2.0168 | −1.9979 | −1.9844 | 1.1254 | 1.1787 | 1.2058 |
| (0.375, 0.333, 0) | −2.0158 | −1.9990 | −1.9849 | 1.1256 | 1.1791 | 1.2050 |
| (0.25, 0.333, 0) | −2.0176 | −2.0081 | −1.9850 | 1.1054 | 1.1563 | 1.2078 |
| (0.25, 0.333, −0.25) | −2.0175 | −2.0094 | −1.9853 | 1.1052 | 1.1565 | 1.2077 |
| (0.375, 0.333, 0.5) | −2.0165 | −1.9987 | −1.9854 | 1.1253 | 1.1789 | 1.2056 |
| (0.375, 0, 0.25) | −2.0165 | −2.0133 | −1.9856 | 1.1230 | 1.1788 | 1.2012 |
| (0.375, 0.333, −0.25) | −2.0153 | −2.0000 | −1.9859 | 1.1255 | 1.1792 | 1.2048 |
| (0.375, 0, 0.5) | −2.0155 | −2.0136 | −1.9869 | 1.1228 | 1.1789 | 1.2013 |
| (0.375, 0, 0) | −2.0161 | −2.0128 | −1.9884 | 1.1231 | 1.1788 | 1.2006 |
| (0.5, 0.167, 0) | −2.0173 | −2.0026 | −1.9891 | 1.1290 | 1.1889 | 1.2017 |
| (0.375, 0.167, 0.25) | −2.0207 | −2.0120 | −1.9894 | 1.1228 | 1.1764 | 1.2032 |
| (0.375, 0, −0.25) | −2.0159 | −2.0117 | −1.9897 | 1.1229 | 1.1789 | 1.2008 |
| (0.5, 0.167, −0.25) | −2.0152 | −2.0043 | −1.9901 | 1.1290 | 1.1890 | 1.2018 |
| (0.5, 0.167, 0.25) | −2.0171 | −2.0017 | −1.9904 | 1.1290 | 1.1889 | 1.2020 |
| (0.5, 0.167, 0.5) | −2.0149 | −2.0033 | −1.9914 | 1.1289 | 1.1891 | 1.2021 |
| (0.375, 0.167, 0.5) | −2.0200 | −2.0115 | −1.9919 | 1.1227 | 1.1763 | 1.2032 |
| (0.375, 0.167, 0) | −2.0197 | −2.0115 | −1.9920 | 1.1229 | 1.1766 | 1.2024 |
| (0.375, 0.167, −0.25) | −2.0195 | −2.0103 | −1.9951 | 1.1227 | 1.1765 | 1.2023 |
| (0.5, 0, 0) | −2.0208 | −2.0086 | −1.9953 | 1.1279 | 1.1868 | 1.2000 |
| (0.5, 0, 0.25) | −2.0199 | −2.0077 | −1.9973 | 1.1278 | 1.1869 | 1.2002 |
| (0.5, 0, 0.5) | −2.0188 | −2.0059 | −2.0002 | 1.1277 | 1.1870 | 1.2005 |

BoltzTraP2 returned −1.9574 eV for the valence band's top and 1.0599 eV for the conduction band's bottom. Their difference is a gap of 3.017 eV, against 3.022 eV in the run that relaxed the cell, which had rVV10 and other settings. The gap is left as it is, with no hybrid's correction.

A series can swing between its points, so 40 further k-points beside the edges were calculated and kept out of the fit:

| k | V1 calculated | V1 fitted | C1 calculated | C1 fitted |
| --- | --- | --- | --- | --- |
| (0.004, −0.012, 0.239) | −1.9585 | −1.9585 | 1.0610 | 1.0609 |
| (−0.02, −0.009, 0.278) | −1.9587 | −1.9586 | 1.0613 | 1.0612 |
| (−0.012, 0.032, 0.179) | −1.9592 | −1.9591 | 1.0611 | 1.0611 |
| (−0.051, 0.059, 0.307) | −1.9589 | −1.9589 | 1.0642 | 1.0641 |
| (0.004, −0.012, 0.489) | −1.9574 | −1.9574 | 1.0609 | 1.0609 |
| (−0.02, −0.009, −0.472) | −1.9577 | −1.9578 | 1.0613 | 1.0612 |
| (−0.012, 0.032, 0.429) | −1.9577 | −1.9577 | 1.0611 | 1.0611 |
| (−0.051, 0.059, −0.443) | −1.9578 | −1.9581 | 1.0642 | 1.0642 |
| (0.004, 0.322, −0.011) | −1.9738 | −1.9738 | 1.0601 | 1.0601 |
| (−0.02, 0.325, 0.028) | −1.9730 | −1.9730 | 1.0613 | 1.0613 |
| (−0.012, 0.365, −0.071) | −1.9749 | −1.9748 | 1.0606 | 1.0607 |
| (−0.051, 0.392, 0.057) | −1.9751 | −1.9750 | 1.0643 | 1.0644 |
| (0.004, 0.322, 0.239) | −1.9731 | −1.9731 | 1.0602 | 1.0601 |
| (−0.02, 0.325, 0.278) | −1.9722 | −1.9722 | 1.0613 | 1.0613 |
| (−0.012, 0.365, 0.179) | −1.9748 | −1.9747 | 1.0606 | 1.0607 |
| (−0.051, 0.392, 0.307) | −1.9742 | −1.9742 | 1.0644 | 1.0644 |
| (0.004, 0.322, 0.489) | −1.9717 | −1.9718 | 1.0602 | 1.0601 |
| (−0.02, 0.325, −0.472) | −1.9711 | −1.9711 | 1.0613 | 1.0613 |
| (−0.012, 0.365, 0.429) | −1.9734 | −1.9733 | 1.0607 | 1.0607 |
| (−0.051, 0.392, −0.443) | −1.9732 | −1.9732 | 1.0643 | 1.0643 |
| (0.004, 0.322, −0.261) | −1.9726 | −1.9726 | 1.0601 | 1.0601 |
| (−0.02, 0.325, −0.222) | −1.9720 | −1.9719 | 1.0613 | 1.0614 |
| (−0.012, 0.365, −0.321) | −1.9734 | −1.9735 | 1.0607 | 1.0606 |
| (−0.051, 0.392, −0.193) | −1.9740 | −1.9739 | 1.0643 | 1.0644 |
| (0.004, 0.488, −0.011) | −1.9775 | −1.9776 | 1.0600 | 1.0600 |
| (−0.02, 0.491, 0.028) | −1.9777 | −1.9776 | 1.0605 | 1.0605 |
| (−0.012, −0.468, −0.071) | −1.9773 | −1.9774 | 1.0602 | 1.0601 |
| (−0.051, −0.441, 0.057) | −1.9776 | −1.9777 | 1.0626 | 1.0625 |
| (−0.496, 0.488, −0.011) | −1.9584 | −1.9584 | 1.1326 | 1.1326 |
| (0.48, 0.491, 0.028) | −1.9587 | −1.9588 | 1.1325 | 1.1325 |
| (0.488, −0.468, −0.071) | −1.9586 | −1.9586 | 1.1326 | 1.1325 |
| (0.449, −0.441, 0.057) | −1.9587 | −1.9585 | 1.1320 | 1.1320 |
| (−0.496, 0.488, 0.239) | −1.9586 | −1.9585 | 1.1327 | 1.1327 |
| (0.48, 0.491, 0.278) | −1.9588 | −1.9588 | 1.1326 | 1.1325 |
| (0.488, −0.468, 0.179) | −1.9585 | −1.9586 | 1.1326 | 1.1326 |
| (0.449, −0.441, 0.307) | −1.9588 | −1.9586 | 1.1321 | 1.1320 |
| (−0.496, 0.488, 0.489) | −1.9587 | −1.9586 | 1.1328 | 1.1328 |
| (0.48, 0.491, −0.472) | −1.9590 | −1.9589 | 1.1327 | 1.1327 |
| (0.488, −0.468, 0.429) | −1.9588 | −1.9587 | 1.1328 | 1.1327 |
| (0.449, −0.441, −0.443) | −1.9590 | −1.9587 | 1.1322 | 1.1321 |

Over all the bands, weighted by how near each level is to its edge, the root mean square miss is 0.3 meV. The series doesn't overshoot the calculated edges.

### Valleys and band edges

A valley is a minimum of a band's distance from the gap. Minima with a barrier of under 15 meV between them count as one valley, which is placed at a point of symmetry if it holds one, and its depth is that of its lowest point. These lie within 0.3 eV of their edge. Copies are those that symmetry makes, less any that are joined in that way, and more copies or bands hold more carriers at the same energy.

| Carriers | k | Depth (eV) | Copies | Bands |
| --- | --- | --- | --- | --- |
| holes | (0, 0, 0.5) | 0.000 | 1 | 1 |
| holes | (0, 0, 0) | 0.027 | 1 | 1 |
| holes | (0.5, 0.5, 0.5) | 0.055 | 1 | 1 |
| holes | (0.5, 0.5, 0.5) | 0.111 | 1 | 1 |
| holes | (0, 0, 0.5) | 0.185 | 1 | 1 |
| holes | (0, 0, 0.5) | 0.257 | 1 | 1 |
| electrons | (0, 0.5, 0.5) | 0.000 | 1 | 1 |
| electrons | (0, 0.5, 0) | 0.079 | 1 | 1 |
| electrons | (0.5, 0, 0) | 0.140 | 1 | 1 |
| electrons | (0, 0, 0.5) | 0.169 | 1 | 1 |
| electrons | (0, 0, 0) | 0.200 | 1 | 1 |
| electrons | (0, 0, 0.5) | 0.255 | 1 | 1 |

The highest valence band is 0.04 eV wide among the calculated points, and the lowest conduction band 0.07 eV.

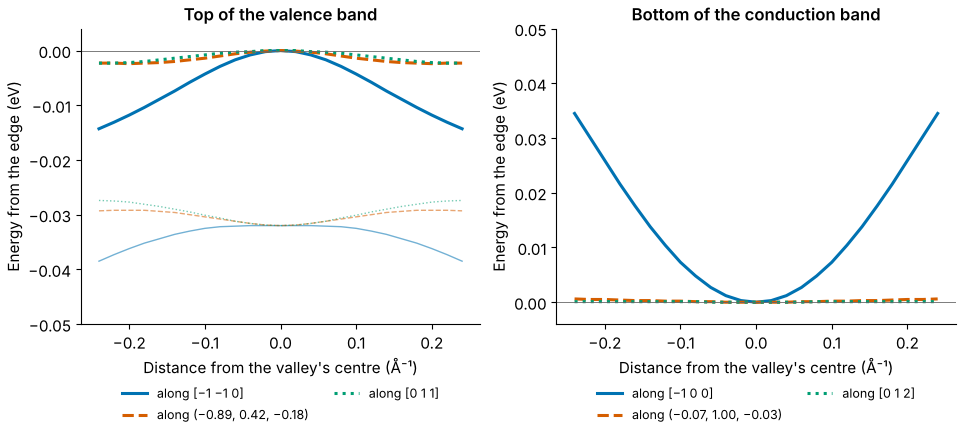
The interpolated bands of Dy3V3Pb2F32 (S1) near each edge, in r²SCAN, along the three principal axes of that side's conductivity. Thick lines are the band at the edge, and thin ones any of the next three that come into view. The two panels have their own scales.

The band at the holes' edge, in eV from that edge, through k = (0, 0, 0.5):

| Distance (Å⁻¹) | Along [−1 −1 0] | Along (−0.89, 0.42, −0.18) | Along [0 1 1] |
| --- | --- | --- | --- |
| −0.24 | −0.0143 | −0.0023 | −0.0023 |
| −0.22 | −0.0131 | −0.0023 | −0.0023 |
| −0.20 | −0.0118 | −0.0024 | −0.0022 |
| −0.18 | −0.0104 | −0.0023 | −0.0020 |
| −0.16 | −0.0089 | −0.0022 | −0.0017 |
| −0.14 | −0.0074 | −0.0020 | −0.0014 |
| −0.12 | −0.0058 | −0.0017 | −0.0011 |
| −0.10 | −0.0043 | −0.0014 | −0.0008 |
| −0.08 | −0.0029 | −0.0010 | −0.0005 |
| −0.06 | −0.0017 | −0.0006 | −0.0003 |
| −0.04 | −0.0008 | −0.0003 | −0.0002 |
| −0.02 | −0.0002 | −0.0001 | 0.0000 |
| 0.00 | 0.0000 | 0.0000 | 0.0000 |
| 0.02 | −0.0002 | −0.0001 | 0.0000 |
| 0.04 | −0.0008 | −0.0003 | −0.0002 |
| 0.06 | −0.0017 | −0.0006 | −0.0003 |
| 0.08 | −0.0029 | −0.0010 | −0.0005 |
| 0.10 | −0.0043 | −0.0014 | −0.0008 |
| 0.12 | −0.0058 | −0.0017 | −0.0011 |
| 0.14 | −0.0074 | −0.0020 | −0.0014 |
| 0.16 | −0.0089 | −0.0022 | −0.0017 |
| 0.18 | −0.0104 | −0.0023 | −0.0020 |
| 0.20 | −0.0118 | −0.0024 | −0.0022 |
| 0.22 | −0.0131 | −0.0023 | −0.0023 |
| 0.24 | −0.0143 | −0.0023 | −0.0023 |

Its rise is its mean move away from the gap at ±0.04 Å⁻¹, and a parabola has m/mₑ = 3.81 eV Å² × k² over that rise. These masses are the fitted series' at this one point, and the next section's average over all the warm carriers.

| Along | Rise (meV) | Mass (mₑ) |
| --- | --- | --- |
| [−1 −1 0] | 0.80 | 7.6 |
| (−0.89, 0.42, −0.18) | 0.30 | 20 |
| [0 1 1] | 0.20 | flat |

The band at the electrons' edge, in eV from that edge, through k = (0, 0.5, 0.5):

| Distance (Å⁻¹) | Along [−1 0 0] | Along (−0.07, 1.00, −0.03) | Along [0 1 2] |
| --- | --- | --- | --- |
| −0.24 | 0.0345 | 0.0006 | 0.0001 |
| −0.22 | 0.0302 | 0.0005 | 0.0001 |
| −0.20 | 0.0259 | 0.0005 | 0.0001 |
| −0.18 | 0.0216 | 0.0004 | 0.0001 |
| −0.16 | 0.0176 | 0.0003 | 0.0001 |
| −0.14 | 0.0138 | 0.0003 | 0.0001 |
| −0.12 | 0.0104 | 0.0002 | 0.0001 |
| −0.10 | 0.0073 | 0.0002 | 0.0001 |
| −0.08 | 0.0048 | 0.0001 | 0.0001 |
| −0.06 | 0.0027 | 0.0001 | 0.0000 |
| −0.04 | 0.0012 | 0.0000 | 0.0000 |
| −0.02 | 0.0003 | 0.0000 | 0.0000 |
| 0.00 | 0.0000 | 0.0000 | 0.0000 |
| 0.02 | 0.0003 | 0.0000 | 0.0000 |
| 0.04 | 0.0012 | 0.0000 | 0.0000 |
| 0.06 | 0.0027 | 0.0001 | 0.0000 |
| 0.08 | 0.0048 | 0.0001 | 0.0001 |
| 0.10 | 0.0073 | 0.0002 | 0.0001 |
| 0.12 | 0.0104 | 0.0002 | 0.0001 |
| 0.14 | 0.0138 | 0.0003 | 0.0001 |
| 0.16 | 0.0176 | 0.0003 | 0.0001 |
| 0.18 | 0.0216 | 0.0004 | 0.0001 |
| 0.20 | 0.0259 | 0.0005 | 0.0001 |
| 0.22 | 0.0302 | 0.0005 | 0.0001 |
| 0.24 | 0.0345 | 0.0006 | 0.0001 |

Its rises and masses are found in the same way.

| Along | Rise (meV) | Mass (mₑ) |
| --- | --- | --- |
| [−1 0 0] | 1.20 | 5.1 |
| (−0.07, 1.00, −0.03) | 0.00 | flat |
| [0 1 2] | 0.00 | flat |

### Effective masses

The mass that counts for conduction averages over every valley and band that the carriers occupy. With one time τ between collisions, σ = ne²τ/m, so the calculated σ/τ and n give the tensor 1/m without any knowledge of τ.

For holes at 300 K, BoltzTraP2 returned these densities and conductivities, with σ/τ in 10¹⁶ S/(m s):

| Fermi level into the band (eV) | Holes per cm³ | xx | xy | xz | yy | yz | zz |
| --- | --- | --- | --- | --- | --- | --- | --- |
| −0.320 | 1.44×10¹⁶ | 0.0003 | 0.0004 | 0.0000 | 0.0008 | 0.0000 | 0.0000 |
| −0.300 | 3.12×10¹⁶ | 0.0006 | 0.0008 | 0.0000 | 0.0018 | −0.0001 | 0.0001 |
| −0.280 | 6.77×10¹⁶ | 0.0013 | 0.0017 | 0.0000 | 0.0040 | −0.0001 | 0.0001 |
| −0.260 | 1.47×10¹⁷ | 0.0027 | 0.0037 | 0.0000 | 0.0086 | −0.0003 | 0.0003 |
| −0.240 | 3.18×10¹⁷ | 0.0059 | 0.0080 | 0.0000 | 0.0187 | −0.0007 | 0.0006 |
| −0.220 | 6.90×10¹⁷ | 0.0128 | 0.0174 | −0.0001 | 0.0405 | −0.0015 | 0.0014 |
| −0.200 | 1.49×10¹⁸ | 0.0277 | 0.0376 | −0.0001 | 0.0877 | −0.0032 | 0.0030 |
| −0.180 | 3.24×10¹⁸ | 0.0600 | 0.0815 | −0.0003 | 0.1900 | −0.0069 | 0.0064 |
| −0.160 | 7.02×10¹⁸ | 0.1299 | 0.1765 | −0.0006 | 0.4113 | −0.0149 | 0.0139 |
| −0.140 | 1.52×10¹⁹ | 0.2810 | 0.3816 | −0.0012 | 0.8892 | −0.0323 | 0.0301 |
| −0.120 | 3.29×10¹⁹ | 0.6063 | 0.8226 | −0.0025 | 1.9166 | −0.0697 | 0.0649 |
| −0.100 | 7.08×10¹⁹ | 1.3016 | 1.7619 | −0.0050 | 4.1044 | −0.1492 | 0.1398 |

Between those rows, the 1.0×10¹⁷ holes per cm³ of a net doping of 10¹⁷ have this σ/τ, in the same unit:

```
    0.001852     0.002518    -0.000008
    0.002518     0.005868    -0.000213
   -0.000008    -0.000213     0.000198
```

Dividing by ne²/mₑ = 0.2818, also in that unit, gives 1/m in 1/mₑ:

```
    0.00657     0.00894    -0.00003
    0.00894     0.02082    -0.00076
   -0.00003    -0.00076     0.00070
```

Its principal masses are over 30 along [1 1 0], over 30 along (0.89, −0.42, 0.18) and over 30 along [0 1 1]. The conductivity mass of grains side by side is their harmonic mean, 107 mₑ, which says only that the band is flat and its carriers are localised. The Fermi level lies 0.270 eV from the edge, inside the gap, where one parabolic band of free electrons would hold 7.33×10¹⁴ per cm³. The density-of-states mass is therefore (1.00×10¹⁷/7.33×10¹⁴)^(2/3) = 26.5 mₑ.

With four different tenths of the k-points left out of the fit, though never the two at the edges, the conductivity mass is 107.2, 107.2, 107.3 and 107.3. Its largest change, 0.55 mₑ, is taken as the error from the sampling.

For electrons at 300 K, BoltzTraP2 returned these densities and conductivities, with σ/τ in 10¹⁶ S/(m s):

| Fermi level into the band (eV) | Electrons per cm³ | xx | xy | xz | yy | yz | zz |
| --- | --- | --- | --- | --- | --- | --- | --- |
| −0.300 | 1.21×10¹⁶ | 0.0030 | 0.0002 | 0.0000 | 0.0001 | 0.0000 | 0.0000 |
| −0.280 | 2.64×10¹⁶ | 0.0066 | 0.0004 | 0.0000 | 0.0002 | 0.0000 | 0.0000 |
| −0.260 | 5.72×10¹⁶ | 0.0143 | 0.0010 | −0.0001 | 0.0003 | 0.0000 | 0.0000 |
| −0.240 | 1.24×10¹⁷ | 0.0309 | 0.0021 | −0.0002 | 0.0007 | 0.0000 | 0.0000 |
| −0.220 | 2.69×10¹⁷ | 0.0670 | 0.0045 | −0.0004 | 0.0016 | −0.0001 | 0.0000 |
| −0.200 | 5.83×10¹⁷ | 0.1452 | 0.0098 | −0.0010 | 0.0035 | −0.0002 | 0.0000 |
| −0.180 | 1.26×10¹⁸ | 0.3147 | 0.0211 | −0.0021 | 0.0076 | −0.0003 | 0.0000 |
| −0.160 | 2.73×10¹⁸ | 0.6815 | 0.0458 | −0.0045 | 0.0165 | −0.0007 | 0.0001 |
| −0.140 | 5.92×10¹⁸ | 1.4739 | 0.0990 | −0.0098 | 0.0357 | −0.0016 | 0.0002 |
| −0.120 | 1.28×10¹⁹ | 3.1795 | 0.2136 | −0.0211 | 0.0771 | −0.0035 | 0.0003 |
| −0.100 | 2.76×10¹⁹ | 6.8214 | 0.4581 | −0.0453 | 0.1657 | −0.0074 | 0.0007 |
| −0.080 | 5.89×10¹⁹ | 14.4639 | 0.9712 | −0.0960 | 0.3530 | −0.0158 | 0.0016 |

Between those rows, the 1.0×10¹⁷ electrons per cm³ of a net doping of 10¹⁷ have this σ/τ, in the same unit:

```
    0.024938     0.001675    -0.000166
    0.001675     0.000603    -0.000027
   -0.000166    -0.000027     0.000003
```

Dividing by ne²/mₑ = 0.2818, also in that unit, gives 1/m in 1/mₑ:

```
    0.08850     0.00595    -0.00059
    0.00595     0.00214    -0.00010
   -0.00059    -0.00010     0.00001
```

Its principal masses are 11 along [1 0 0], over 30 along (−0.07, 1.00, −0.03) and over 30 along [0 1 2]. The conductivity mass of grains side by side is their harmonic mean, 33.1 mₑ, which says only that the band is flat and its carriers are localised. The Fermi level lies 0.246 eV from the edge, inside the gap, where one parabolic band of free electrons would hold 1.88×10¹⁵ per cm³. The density-of-states mass is therefore (1.00×10¹⁷/1.88×10¹⁵)^(2/3) = 14.1 mₑ.

With four different tenths of the k-points left out of the fit, though never the two at the edges, the conductivity mass is 33.10, 33.09, 33.10 and 33.12. Its largest change, 0.028 mₑ, is taken as the error from the sampling. BoltzTraP2's four fits and sums, for both carriers, took 36 s on 4 CPUs (AMD EPYC).

Hotter carriers reach further from the edge, where a band is no longer a parabola and other valleys begin:

| Carriers | T (K) | Lightest | Middle | Heaviest | Conductivity mass | Density-of-states mass |
| --- | --- | --- | --- | --- | --- | --- |
| holes | 300 | over 30 | over 30 | over 30 | over 30 | 26.5 |
| holes | 600 | over 30 | over 30 | over 30 | over 30 | 19.7 |
| holes | 900 | over 30 | over 30 | over 30 | over 30 | 16.0 |
| electrons | 300 | 11.2 | over 30 | over 30 | over 30 | 14.1 |
| electrons | 600 | 27.1 | over 30 | over 30 | over 30 | 11.8 |
| electrons | 900 | over 30 | over 30 | over 30 | over 30 | 10.8 |

### Polarons

A carrier in a polar crystal polarises the ions round it, and drags that cloud along. The coupling comes from the gap between the electronic permittivity ε∞ and the static one ε₀, which were calculated with the infrared response:

```
    2.632     0.010    -0.013
    0.010     2.675     0.006
   -0.013     0.006     2.646
```

```
    8.479    -0.484    -1.041
   -0.484     8.878     0.430
   -1.041     0.430     6.892
```

For long waves along x, y and z the longitudinal modes are the zeros of ε(ω), and each contributes a part of 1/ε∞ − 1/ε₀, here divided by three for the mean over the directions. The strongest are:

| Wave along | Energy (meV) | Frequency (THz) | Part of 1/ε∞ − 1/ε₀ |
| --- | --- | --- | --- |
| x | 65.8 | 15.91 | 0.0163 |
| x | 97.7 | 23.63 | 0.0102 |
| y | 97.6 | 23.60 | 0.0100 |
| z | 101.4 | 24.51 | 0.0098 |
| y | 65.4 | 15.81 | 0.0087 |
| z | 64.0 | 15.48 | 0.0060 |
| z | 73.4 | 17.76 | 0.0059 |
| y | 98.5 | 23.82 | 0.0057 |
| y | 22.1 | 5.35 | 0.0048 |
| x | 23.9 | 5.79 | 0.0046 |
| z | 81.0 | 19.59 | 0.0045 |
| y | 85.2 | 20.61 | 0.0044 |
| z | 33.4 | 8.06 | 0.0042 |
| z | 40.6 | 9.82 | 0.0038 |
| z | 62.7 | 15.17 | 0.0037 |
| x | 98.3 | 23.78 | 0.0034 |
| z | 99.8 | 24.14 | 0.0033 |
| x | 68.0 | 16.44 | 0.0031 |
| y | 25.8 | 6.24 | 0.0029 |
| y | 40.5 | 9.80 | 0.0027 |
| x | 35.1 | 8.48 | 0.0027 |
| x | 38.5 | 9.31 | 0.0026 |
| z | 79.1 | 19.11 | 0.0025 |
| y | 20.8 | 5.02 | 0.0025 |
| x | 40.5 | 9.80 | 0.0024 |
| x | 27.2 | 6.58 | 0.0023 |
| x | 23.0 | 5.55 | 0.0022 |
| y | 70.0 | 16.93 | 0.0021 |
| x | 84.5 | 20.42 | 0.0021 |
| y | 22.4 | 5.41 | 0.0021 |

All of them add up to 0.2520. They are replaced by the one phonon that a slow carrier would absorb as often, which is 40.1 meV at 300 K.

The holes and the electrons have a mass over 30, so they are localised already, and the models of a polaron and a hydrogen-like dopant don't apply to them.

### The undoped crystal

A band holds carriers as N = 2(m kT/2πħ²)^(3/2) levels at its edge would, with m the density-of-states mass above. Heat then excites nᵢ = √(N_c N_v) exp(−E_g/2kT) of each kind. The gap is 3.017 eV, as these bands have it, with no hybrid's correction, which may make nᵢ too high, and is kept at its value for atoms at rest.

| T (K) | N_c (per cm³) | N_v (per cm³) | E_g/2kT | nᵢ (per cm³) | Fermi level above the valence top (eV) |
| --- | --- | --- | --- | --- | --- |
| 300 | 1.33×10²¹ | 3.42×10²¹ | 58.36 | 9.67×10⁻⁵ | 1.521 |
| 600 | 2.88×10²¹ | 6.20×10²¹ | 29.18 | 8.99×10⁸ | 1.528 |
| 900 | 4.65×10²¹ | 8.37×10²¹ | 19.45 | 2.22×10¹³ | 1.531 |

### Limits

A mass's error bar is its largest change when a tenth of the k-points is left out of the fit. That covers the sampling alone, and not the functional or the model. The 4f electrons are held in the core, so their levels and moments, which may trap or scatter carriers, are left out. No Boltzmann mobility is given for holes. The holes' conductivity mass is over 3 electron masses, so they would go only about an atomic spacing between collisions, and band transport doesn't describe them. No Boltzmann mobility is given for electrons. The electrons' conductivity mass is over 3 electron masses, so they would go only about an atomic spacing between collisions, and band transport doesn't describe them. Whether the crystal can be doped is a question for its defects.

## The gap against temperature of Dy3V3Pb2F32 in polymorph S1

Structure: S1 (P1), 40 atoms; these results are for that ordering alone

Atoms move even at 0 K, and that moves the band edges. The shift is found here by freezing the motion. In a supercell every phonon is given its root mean square amplitude at a temperature, with a random sign, and DFT gives the levels of that one arrangement. Each pattern of signs is calculated forward and reversed, which cancels every term that is odd in the displacements, and several patterns show how much is left of the cross terms between modes. The same signs serve at every temperature. Freezing the atoms is sound between levels that lie far more than a phonon's energy apart, and is rough for closer ones.

The levels are from VASP with r²SCAN+rVV10 at a cutoff of 500 eV. The density is summed at the one wave vector (¼, ¼, ¼) of the supercell, which can split degenerate levels a little, and the wave vectors of the band edges are added with no weight. The weighted point alone sets the Fermi level, so the occupations that VASP prints at the others mean nothing, and the edges are found by counting bands. Only differences from the same supercell at rest are used. A single edge's shift is measured from the cell's mean electrostatic potential, and only the gap's is free of that reference.

### The supercells and their phonons

A displaced supercell samples only the phonons whose waves fit it, so it should be wide in every direction. Among the multiples of the cell of its size, the roundest was taken, and a smaller one to show how much the size matters.

| Supercell | Atoms | Rows, in the cell's vectors | Lengths (Å) | Volume (Å³) |
| --- | --- | --- | --- | --- |
| Main | 160 | 2 −1 0; 2 1 0; 0 0 1 | 11.41, 13.70, 14.68 | 2101 |
| Small | 80 | 1 −1 0; 1 1 0; 0 0 1 | 8.18, 9.78, 14.68 | 1050 |

The phonons come from PET-MAD, a potential learned from r²SCAN, which is the one meant here unless another is named, by displacements of 0.02 Å at DFT's lattice. Its atoms were first relaxed, and moved by at most 0.216 Å. The modes are then laid on DFT's own positions. The main supercell has 477 modes besides the translations, all real. Their frequencies in THz are:

```
0.94 0.94 1.13 1.13 1.13 1.14 1.21 1.31 1.33 1.33 1.42 1.42 1.44 1.47 1.49 1.49
1.64 1.65 1.69 1.69 1.69 1.73 1.82 1.82 1.83 1.86 1.88 1.88 1.91 1.96 1.99 1.99
2.00 2.06 2.06 2.08 2.11 2.14 2.14 2.15 2.22 2.28 2.28 2.30 2.30 2.37 2.39 2.39
2.45 2.47 2.48 2.50 2.51 2.51 2.57 2.64 2.64 2.67 2.69 2.69 2.69 2.69 2.78 2.81
2.81 2.85 2.85 2.86 2.90 2.90 2.92 2.92 2.94 2.94 2.98 3.00 3.06 3.06 3.16 3.16
3.17 3.20 3.22 3.22 3.27 3.27 3.30 3.33 3.40 3.40 3.40 3.43 3.43 3.43 3.43 3.46
3.46 3.51 3.51 3.56 3.58 3.63 3.63 3.63 3.68 3.72 3.76 3.76 3.80 3.82 3.82 3.84
3.84 3.85 3.89 3.91 3.91 3.94 3.97 3.97 3.99 4.00 4.10 4.11 4.11 4.16 4.16 4.17
4.19 4.30 4.32 4.32 4.34 4.35 4.43 4.43 4.45 4.51 4.52 4.52 4.53 4.54 4.62 4.62
4.65 4.70 4.70 4.72 4.75 4.89 4.90 4.90 4.92 4.99 4.99 5.02 5.05 5.12 5.13 5.13
5.14 5.18 5.25 5.28 5.29 5.29 5.36 5.36 5.36 5.43 5.47 5.50 5.50 5.55 5.57 5.57
5.57 5.65 5.65 5.72 5.82 5.82 5.83 5.84 5.86 5.88 5.88 5.90 5.97 6.00 6.00 6.07
6.08 6.10 6.10 6.12 6.15 6.24 6.27 6.28 6.32 6.32 6.36 6.36 6.37 6.42 6.50 6.50
6.50 6.57 6.60 6.60 6.61 6.70 6.70 6.71 6.74 6.75 6.75 6.79 6.79 6.83 6.85 6.85
6.85 6.93 6.94 7.04 7.04 7.17 7.20 7.20 7.22 7.30 7.30 7.40 7.40 7.46 7.48 7.48
7.55 7.61 7.72 7.82 7.82 7.87 7.90 7.91 7.91 7.99 8.02 8.10 8.14 8.14 8.28 8.28
8.29 8.36 8.38 8.41 8.41 8.54 8.54 8.62 8.69 8.69 8.73 8.73 8.73 8.74 8.74 8.79
8.83 8.89 8.89 8.93 8.93 8.97 8.97 8.98 8.98 9.01 9.11 9.12 9.12 9.13 9.19 9.19
9.22 9.22 9.24 9.29 9.29 9.33 9.40 9.41 9.41 9.45 9.47 9.47 9.47 9.49 9.49 9.51
9.54 9.56 9.56 9.56 9.61 9.63 9.67 9.68 9.68 9.68 9.72 9.79 9.79 9.84 9.86 9.86
9.87 9.89 9.90 9.91 9.91 9.99 10.03 10.03 10.05 10.11 10.11 10.11 10.12 10.18 10.19 10.19
10.19 10.36 10.37 10.38 10.38 10.42 10.45 10.45 10.45 10.56 10.56 10.56 10.56 10.84 11.01 11.01
11.06 11.36 11.47 11.47 11.71 11.82 11.89 11.92 11.92 12.00 12.08 12.15 12.15 12.23 12.23 12.27
12.44 12.46 12.50 12.51 12.55 12.55 12.64 12.70 12.70 12.77 12.77 12.83 12.89 13.07 13.09 13.09
13.18 13.53 13.61 13.61 13.66 13.69 13.81 13.88 13.88 13.89 13.98 14.04 14.05 14.12 14.12 14.18
14.18 14.34 14.35 14.35 14.43 14.57 14.80 14.81 14.81 14.96 14.96 15.15 15.25 15.43 15.43 15.50
15.55 15.64 15.83 15.83 15.87 16.11 16.27 16.28 16.28 16.76 16.79 16.79 16.84 17.68 17.88 18.03
18.09 18.09 18.32 18.32 18.38 18.79 18.79 19.09 19.12 19.81 19.86 19.86 20.07 21.59 21.66 21.66
21.73 21.78 21.94 22.06 22.06 22.13 22.20 22.20 22.33 22.35 22.52 22.52 22.55 22.59 22.63 22.75
22.75 22.77 22.94 22.94 22.98 23.19 23.27 23.27 23.28 23.54 23.87 23.95 23.95
```

A mode of angular frequency ω has the mean square amplitude σ² = (ħ/2ω) coth(ħω/2kT), in coordinates weighted by the square root of the mass. Summed over the modes, that gives each element's root mean square displacement along one axis, in pm:

| T (K) | F | V | Dy | Pb |
| --- | --- | --- | --- | --- |
| 0 | 6.8 | 4.2 | 3.2 | 3.0 |
| 75 | 7.9 | 5.1 | 4.3 | 4.0 |
| 150 | 9.8 | 6.6 | 5.8 | 5.4 |
| 300 | 13.2 | 9.0 | 8.0 | 7.6 |
| 600 | 18.5 | 12.6 | 11.3 | 10.7 |

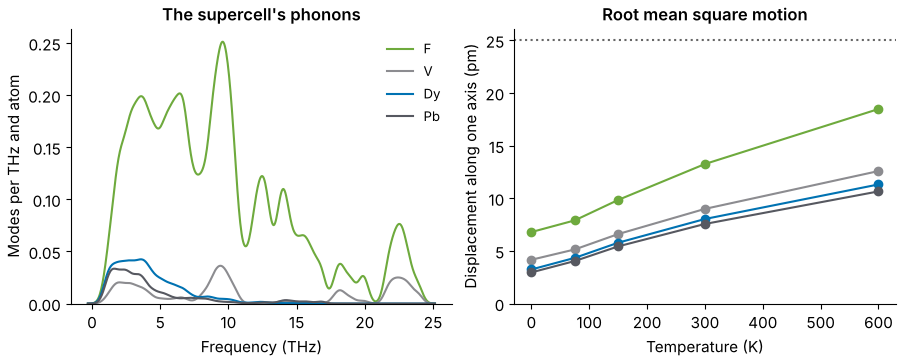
The phonons from which the supercell of 160 atoms is displaced, divided among the elements by their shares of each mode's kinetic energy (left), and each element's harmonic motion (right). Temperatures at which any element passes the dotted line aren't used.

Harmonic motion is taken as a guide only up to 25 pm, and the supercells are displaced as at 0, 300 and 600 K.

### The main supercell, of 160 atoms

At rest its 1288 electrons fill 644 bands. VASP's settings, its cycles and its levels round the gap were:

```
ENCUT = 500
EDIFF = 4.8e-05
NBANDS = 788
ISMEAR = 0
SIGMA = 0.02
METAGGA = R2SCAN
LUSE_VDW = True
BPARAM = 11.95
CPARAM = 0.0093
ISYM = -1
```

```
       N       E                     dE             d eps       ncg     rms          rms(c)
DAV:   1    -0.188584314232E+04   -0.18858E+04   -0.24308E+01  6945   0.177E+01    0.868E+00
DAV:   2    -0.188602865332E+04   -0.18551E+00   -0.40614E+00  9000   0.906E+00    0.460E+00
DAV:   3    -0.188601024683E+04    0.18406E-01   -0.73703E-01  8865   0.696E+00    0.365E+00
DAV:   4    -0.188588197970E+04    0.12827E+00   -0.20623E-01  9150   0.297E+00    0.133E+00
DAV:   5    -0.188588666119E+04   -0.46815E-02   -0.44141E-02  9060   0.921E-01    0.685E-01
DAV:   6    -0.188588738448E+04   -0.72329E-03   -0.76743E-03  8610   0.372E-01    0.168E-01
DAV:   7    -0.188588718695E+04    0.19753E-03   -0.20148E-03  8715   0.264E-01    0.133E-01
DAV:   8    -0.188588681212E+04    0.37483E-03   -0.19617E-04  4950   0.136E-01    0.571E-02
DAV:   9    -0.188588675310E+04    0.59027E-04   -0.12529E-04  3975   0.885E-02    0.234E-02
DAV:  10    -0.188588675750E+04   -0.44005E-05   -0.12607E-04  3975   0.455E-02    0.126E-02
DAV:  11    -0.188588676434E+04   -0.68380E-05   -0.58338E-05  3255   0.460E-02    0.724E-03
DAV:  12    -0.188588676449E+04   -0.15789E-06   -0.42249E-05  3195   0.350E-02
   1 F= -.18858868E+04 E0= -.18858868E+04  d E =-.298511E-39
```

```
 k-point     2 :       0.0000    0.0000   -0.5000
  band No.  band energies     occupation
    639      -2.0216      2.00000
    640      -2.0216      2.00000
    641      -2.0143      2.00000
    642      -1.9994      2.00000
    643      -1.9993      2.00000
    644      -1.9802      2.00000
    645       1.0422      0.00000
    646       1.0923      0.00000
    647       1.0924      0.00000
    648       1.1098      0.00000
    649       1.1364      0.00000
    650       1.1412      0.00000
 k-point     3 :      -0.3333    0.3333    0.0000
  band No.  band energies     occupation
    639      -2.0195      2.00000
    640      -2.0169      2.00000
    641      -2.0081      2.00000
    642      -1.9969      2.00000
    643      -1.9921      2.00000
    644      -1.9855      2.00000
    645       1.0413      0.00000
    646       1.0837      0.00000
    647       1.0913      0.00000
    648       1.1139      0.00000
    649       1.1256      0.00000
    650       1.1435      0.00000
```
The first 20 valence levels, from the gap outwards: −1.9802 −1.9993 −1.9994 −2.0143 −2.0216 −2.0216 −2.0258 −2.0300 −2.0376 −2.0376 −2.0419 −2.0420 −2.0928 −2.1045 −2.1045 −2.1219 −2.1686 −2.1788 −2.1788 −2.1882
The first 24 conduction levels, from the gap outwards: 1.0413 1.0837 1.0913 1.1139 1.1256 1.1435 1.1490 1.1787 1.1878 1.1881 1.1885 1.1927 1.2210 1.2224 1.2237 1.2247 1.2480 1.2700 1.2702 1.2743 1.3045 1.3195 1.3235 1.3697

In the supercell's zone the valence edge lies at (0, 0, −0.5), and the conduction edge at (−0.333, 0.333, 0). The gap at rest is 1.0413 − (−1.9802) = 3.0215 eV, the energy is −1885.8868 eV, and the root mean square force 0.012 eV/Å.

Vibrations mix levels that are closer than a phonon's energy, which here reaches 99 meV. So each edge is followed as the mean of a group of levels, cut off at the widest spacing that starts within 99 meV of the edge and ends beyond 35 meV. That is the mean of 12 levels within 0.062 eV for the valence edge, at −2.0209 eV, and one level for the conduction edge, at 1.0413 eV. Their separation at rest is 3.0622 eV, and its change is taken as the gap's shift.

#### Main supercell at 0 K

Pattern 1, forward: 12 cycles, energy −1881.2178 eV, root mean square force 0.685 eV/Å.

```
 k-point     2 :       0.0000    0.0000   -0.5000
  band No.  band energies     occupation
    639      -1.8381      2.00000
    640      -1.8134      2.00000
    641      -1.7968      2.00000
    642      -1.7046      2.00000
    643      -1.6931      2.00000
    644      -1.6720      2.00000
    645       0.7004      0.00000
    646       0.8202      0.00000
    647       0.8633      0.00000
    648       0.8979      0.00000
    649       0.9586      0.00000
    650       0.9704      0.00000
 k-point     3 :      -0.3333    0.3333    0.0000
  band No.  band energies     occupation
    639      -1.8394      2.00000
    640      -1.8146      2.00000
    641      -1.7991      2.00000
    642      -1.7046      2.00000
    643      -1.6920      2.00000
    644      -1.6697      2.00000
    645       0.6995      0.00000
    646       0.8199      0.00000
    647       0.8638      0.00000
    648       0.8967      0.00000
    649       0.9599      0.00000
    650       0.9717      0.00000
```
The first 20 valence levels, from the gap outwards: −1.6720 −1.6931 −1.7046 −1.7968 −1.8134 −1.8381 −1.8546 −1.8784 −1.9236 −1.9269 −1.9409 −1.9533 −1.9775 −1.9961 −2.0083 −2.0269 −2.0483 −2.0564 −2.0852 −2.0975
The first 24 conduction levels, from the gap outwards: 0.6995 0.8199 0.8638 0.8967 0.9599 0.9717 0.9865 1.0053 1.0359 1.0385 1.0964 1.1118 1.1180 1.1837 1.2179 1.2451 1.2773 1.3013 1.3107 1.3482 1.3663 1.3730 1.3995 1.4227

Pattern 1, reversed: 12 cycles, energy −1881.3501 eV, root mean square force 0.673 eV/Å.

```
 k-point     2 :       0.0000    0.0000   -0.5000
  band No.  band energies     occupation
    639      -1.8764      2.00000
    640      -1.8416      2.00000
    641      -1.8180      2.00000
    642      -1.7903      2.00000
    643      -1.7483      2.00000
    644      -1.6572      2.00000
    645       0.9382      0.00000
    646       1.0250      0.00000
    647       1.0525      0.00000
    648       1.0885      0.00000
    649       1.0892      0.00000
    650       1.0944      0.00000
 k-point     3 :      -0.3333    0.3333    0.0000
  band No.  band energies     occupation
    639      -1.8769      2.00000
    640      -1.8342      2.00000
    641      -1.8206      2.00000
    642      -1.7901      2.00000
    643      -1.7493      2.00000
    644      -1.6550      2.00000
    645       0.9377      0.00000
    646       1.0248      0.00000
    647       1.0520      0.00000
    648       1.0881      0.00000
    649       1.0899      0.00000
    650       1.0951      0.00000
```
The first 20 valence levels, from the gap outwards: −1.6572 −1.7483 −1.7903 −1.8180 −1.8416 −1.8764 −1.9053 −1.9174 −1.9328 −1.9689 −1.9822 −1.9916 −2.0152 −2.0175 −2.0452 −2.0530 −2.0559 −2.0767 −2.0861 −2.1004
The first 24 conduction levels, from the gap outwards: 0.9377 1.0248 1.0520 1.0881 1.0899 1.0951 1.1009 1.1190 1.1553 1.1799 1.2085 1.2270 1.2529 1.2709 1.3035 1.3087 1.3399 1.3504 1.3583 1.3770 1.3875 1.4049 1.4370 1.4602

Pattern 2, forward: 12 cycles, energy −1881.2824 eV, root mean square force 0.707 eV/Å.

```
 k-point     2 :       0.0000    0.0000   -0.5000
  band No.  band energies     occupation
    639      -1.8438      2.00000
    640      -1.7994      2.00000
    641      -1.7309      2.00000
    642      -1.7043      2.00000
    643      -1.5498      2.00000
    644      -1.5277      2.00000
    645       0.6918      0.00000
    646       0.8000      0.00000
    647       0.8352      0.00000
    648       0.8953      0.00000
    649       0.9167      0.00000
    650       0.9272      0.00000
 k-point     3 :      -0.3333    0.3333    0.0000
  band No.  band energies     occupation
    639      -1.8432      2.00000
    640      -1.7999      2.00000
    641      -1.7304      2.00000
    642      -1.7050      2.00000
    643      -1.5510      2.00000
    644      -1.5261      2.00000
    645       0.6901      0.00000
    646       0.7999      0.00000
    647       0.8347      0.00000
    648       0.8956      0.00000
    649       0.9169      0.00000
    650       0.9252      0.00000
```
The first 20 valence levels, from the gap outwards: −1.5277 −1.5498 −1.7043 −1.7309 −1.7994 −1.8438 −1.8611 −1.9181 −1.9458 −1.9788 −2.0263 −2.0420 −2.0483 −2.0713 −2.0883 −2.0938 −2.1092 −2.1224 −2.1345 −2.1505
The first 24 conduction levels, from the gap outwards: 0.6901 0.7999 0.8347 0.8956 0.9169 0.9252 0.9402 0.9550 0.9843 1.0145 1.0427 1.0618 1.0714 1.1058 1.1266 1.1618 1.2135 1.2392 1.2591 1.2655 1.2808 1.3118 1.3327 1.3562

Pattern 2, reversed: 12 cycles, energy −1881.5009 eV, root mean square force 0.669 eV/Å.

```
 k-point     2 :       0.0000    0.0000   -0.5000
  band No.  band energies     occupation
    639      -1.8286      2.00000
    640      -1.6873      2.00000
    641      -1.5563      2.00000
    642      -1.5003      2.00000
    643      -1.3830      2.00000
    644      -1.3650      2.00000
    645       0.9952      0.00000
    646       1.0351      0.00000
    647       1.1255      0.00000
    648       1.1432      0.00000
    649       1.1690      0.00000
    650       1.1816      0.00000
 k-point     3 :      -0.3333    0.3333    0.0000
  band No.  band energies     occupation
    639      -1.8297      2.00000
    640      -1.6867      2.00000
    641      -1.5564      2.00000
    642      -1.4993      2.00000
    643      -1.3833      2.00000
    644      -1.3656      2.00000
    645       0.9944      0.00000
    646       1.0351      0.00000
    647       1.1248      0.00000
    648       1.1416      0.00000
    649       1.1690      0.00000
    650       1.1824      0.00000
```
The first 20 valence levels, from the gap outwards: −1.3650 −1.3830 −1.5003 −1.5563 −1.6873 −1.8286 −1.8588 −1.8712 −1.8951 −1.9097 −1.9339 −1.9637 −2.0151 −2.0335 −2.0564 −2.0728 −2.0919 −2.0967 −2.1072 −2.1233
The first 24 conduction levels, from the gap outwards: 0.9944 1.0351 1.1248 1.1416 1.1690 1.1824 1.1941 1.2478 1.2661 1.2709 1.2940 1.3041 1.3176 1.3213 1.3498 1.3519 1.4080 1.4617 1.4699 1.4792 1.5003 1.5153 1.5392 1.5560

Pattern 3, forward: 12 cycles, energy −1881.4316 eV, root mean square force 0.663 eV/Å.

```
 k-point     2 :       0.0000    0.0000   -0.5000
  band No.  band energies     occupation
    639      -1.7595      2.00000
    640      -1.7465      2.00000
    641      -1.7311      2.00000
    642      -1.7247      2.00000
    643      -1.6808      2.00000
    644      -1.6509      2.00000
    645       0.5762      0.00000
    646       0.6522      0.00000
    647       0.7000      0.00000
    648       0.7798      0.00000
    649       0.9181      0.00000
    650       1.0308      0.00000
 k-point     3 :      -0.3333    0.3333    0.0000
  band No.  band energies     occupation
    639      -1.7590      2.00000
    640      -1.7480      2.00000
    641      -1.7316      2.00000
    642      -1.7242      2.00000
    643      -1.6800      2.00000
    644      -1.6496      2.00000
    645       0.5763      0.00000
    646       0.6521      0.00000
    647       0.7000      0.00000
    648       0.7790      0.00000
    649       0.9174      0.00000
    650       1.0308      0.00000
```
The first 20 valence levels, from the gap outwards: −1.6509 −1.6808 −1.7247 −1.7311 −1.7465 −1.7595 −1.8492 −1.9283 −1.9557 −1.9823 −1.9885 −2.0173 −2.0265 −2.0593 −2.0661 −2.0757 −2.0831 −2.0937 −2.0959 −2.1058
The first 24 conduction levels, from the gap outwards: 0.5763 0.6521 0.7000 0.7790 0.9174 1.0308 1.0935 1.0990 1.1293 1.1531 1.1739 1.1930 1.2069 1.2217 1.2363 1.2573 1.2719 1.2858 1.2937 1.3203 1.3371 1.3558 1.3664 1.3829

Pattern 3, reversed: 12 cycles, energy −1881.4271 eV, root mean square force 0.639 eV/Å.

```
 k-point     2 :       0.0000    0.0000   -0.5000
  band No.  band energies     occupation
    639      -1.8252      2.00000
    640      -1.8088      2.00000
    641      -1.7882      2.00000
    642      -1.7446      2.00000
    643      -1.7204      2.00000
    644      -1.7067      2.00000
    645       0.8622      0.00000
    646       0.9055      0.00000
    647       0.9316      0.00000
    648       0.9581      0.00000
    649       1.0023      0.00000
    650       1.0079      0.00000
 k-point     3 :      -0.3333    0.3333    0.0000
  band No.  band energies     occupation
    639      -1.8252      2.00000
    640      -1.8093      2.00000
    641      -1.7877      2.00000
    642      -1.7468      2.00000
    643      -1.7216      2.00000
    644      -1.7047      2.00000
    645       0.8616      0.00000
    646       0.9057      0.00000
    647       0.9277      0.00000
    648       0.9615      0.00000
    649       1.0013      0.00000
    650       1.0083      0.00000
```
The first 20 valence levels, from the gap outwards: −1.7067 −1.7204 −1.7446 −1.7882 −1.8088 −1.8252 −1.8299 −1.8566 −1.8892 −1.9183 −1.9342 −1.9479 −1.9585 −1.9947 −2.0288 −2.0411 −2.0554 −2.0706 −2.0899 −2.0952
The first 24 conduction levels, from the gap outwards: 0.8616 0.9057 0.9277 0.9615 1.0013 1.0083 1.0346 1.0860 1.0922 1.1804 1.2526 1.2650 1.2804 1.2999 1.3458 1.3617 1.3756 1.4086 1.4257 1.4456 1.4663 1.4806 1.5564 1.6914

| Pattern | Separation, forward (eV) | Reversed (eV) | Their mean (eV) | Less that at rest (meV) | Valence edge's shift (meV) | Conduction edge's shift (meV) |
| --- | --- | --- | --- | --- | --- | --- |
| 1 | 2.5325 | 2.8069 | 2.6697 | −392.6 | +169.9 | −222.7 |
| 2 | 2.5174 | 2.7238 | 2.6206 | −441.6 | +242.6 | −199.0 |
| 3 | 2.4109 | 2.6924 | 2.5516 | −510.6 | +188.2 | −322.3 |

The mean shift of the gap is −448.3 meV, with a standard error of 34.2 meV over the 3 patterns.

#### Main supercell at 300 K

Pattern 1, forward: 12 cycles, energy −1877.1628 eV, root mean square force 0.808 eV/Å.

```
 k-point     2 :       0.0000    0.0000   -0.5000
  band No.  band energies     occupation
    639      -1.7242      2.00000
    640      -1.7021      2.00000
    641      -1.6923      2.00000
    642      -1.6471      2.00000
    643      -1.5967      2.00000
    644      -1.4738      2.00000
    645       0.5143      0.00000
    646       0.7136      0.00000
    647       0.7673      0.00000
    648       0.8239      0.00000
    649       0.9080      0.00000
    650       0.9500      0.00000
 k-point     3 :      -0.3333    0.3333    0.0000
  band No.  band energies     occupation
    639      -1.7270      2.00000
    640      -1.7011      2.00000
    641      -1.6926      2.00000
    642      -1.6495      2.00000
    643      -1.5998      2.00000
    644      -1.4717      2.00000
    645       0.5140      0.00000
    646       0.7134      0.00000
    647       0.7674      0.00000
    648       0.8242      0.00000
    649       0.9079      0.00000
    650       0.9494      0.00000
```
The first 20 valence levels, from the gap outwards: −1.4738 −1.5967 −1.6471 −1.6923 −1.7021 −1.7242 −1.7346 −1.7543 −1.7741 −1.8175 −1.8453 −1.8685 −1.8754 −1.9192 −1.9640 −1.9734 −1.9779 −1.9903 −2.0140 −2.0167
The first 24 conduction levels, from the gap outwards: 0.5140 0.7134 0.7674 0.8242 0.9079 0.9494 0.9867 1.0117 1.0502 1.0735 1.0973 1.1235 1.1330 1.1558 1.1788 1.2225 1.2567 1.2780 1.3090 1.3279 1.3347 1.3449 1.3541 1.3804

Pattern 1, reversed: 12 cycles, energy −1877.6018 eV, root mean square force 0.743 eV/Å.

```
 k-point     2 :       0.0000    0.0000   -0.5000
  band No.  band energies     occupation
    639      -1.7168      2.00000
    640      -1.7050      2.00000
    641      -1.6229      2.00000
    642      -1.6031      2.00000
    643      -1.5799      2.00000
    644      -1.5322      2.00000
    645       0.9617      0.00000
    646       0.9648      0.00000
    647       0.9844      0.00000
    648       1.0028      0.00000
    649       1.0248      0.00000
    650       1.0406      0.00000
 k-point     3 :      -0.3333    0.3333    0.0000
  band No.  band energies     occupation
    639      -1.7175      2.00000
    640      -1.7083      2.00000
    641      -1.6230      2.00000
    642      -1.6081      2.00000
    643      -1.5725      2.00000
    644      -1.5329      2.00000
    645       0.9582      0.00000
    646       0.9670      0.00000
    647       0.9843      0.00000
    648       1.0028      0.00000
    649       1.0255      0.00000
    650       1.0408      0.00000
```
The first 20 valence levels, from the gap outwards: −1.5322 −1.5799 −1.6031 −1.6229 −1.7050 −1.7168 −1.7226 −1.7655 −1.7856 −1.8486 −1.8753 −1.8861 −1.9065 −1.9190 −1.9379 −1.9578 −1.9675 −1.9901 −2.0240 −2.0283
The first 24 conduction levels, from the gap outwards: 0.9582 0.9670 0.9843 1.0028 1.0255 1.0408 1.0718 1.0960 1.1289 1.1569 1.1627 1.1893 1.2017 1.2500 1.2831 1.2972 1.3115 1.3155 1.3404 1.3757 1.4081 1.4518 1.4716 1.4748

Pattern 2, forward: 12 cycles, energy −1877.4960 eV, root mean square force 0.809 eV/Å.

```
 k-point     2 :       0.0000    0.0000   -0.5000
  band No.  band energies     occupation
    639      -1.6042      2.00000
    640      -1.5703      2.00000
    641      -1.5058      2.00000
    642      -1.3989      2.00000
    643      -1.2030      2.00000
    644      -1.1553      2.00000
    645       0.5248      0.00000
    646       0.6916      0.00000
    647       0.7199      0.00000
    648       0.7230      0.00000
    649       0.7772      0.00000
    650       0.8062      0.00000
 k-point     3 :      -0.3333    0.3333    0.0000
  band No.  band energies     occupation
    639      -1.6050      2.00000
    640      -1.5711      2.00000
    641      -1.5045      2.00000
    642      -1.3993      2.00000
    643      -1.2032      2.00000
    644      -1.1563      2.00000
    645       0.5234      0.00000
    646       0.6916      0.00000
    647       0.7195      0.00000
    648       0.7230      0.00000
    649       0.7770      0.00000
    650       0.8055      0.00000
```
The first 20 valence levels, from the gap outwards: −1.1553 −1.2030 −1.3989 −1.5058 −1.5703 −1.6042 −1.7227 −1.7432 −1.7953 −1.8091 −1.9045 −1.9174 −1.9525 −1.9733 −1.9861 −2.0029 −2.0115 −2.0269 −2.0386 −2.0508
The first 24 conduction levels, from the gap outwards: 0.5234 0.6916 0.7195 0.7230 0.7770 0.8055 0.8127 0.8482 0.8575 0.9152 0.9549 0.9719 1.0275 1.0808 1.1345 1.1861 1.1932 1.2215 1.2455 1.2689 1.3227 1.3314 1.3562 1.3774

Pattern 2, reversed: 12 cycles, energy −1877.8711 eV, root mean square force 0.743 eV/Å.

```
 k-point     2 :       0.0000    0.0000   -0.5000
  band No.  band energies     occupation
    639      -1.6962      2.00000
    640      -1.5888      2.00000
    641      -1.3822      2.00000
    642      -1.3611      2.00000
    643      -1.0706      2.00000
    644      -1.0459      2.00000
    645       1.0068      0.00000
    646       1.0669      0.00000
    647       1.1041      0.00000
    648       1.1163      0.00000
    649       1.1358      0.00000
    650       1.1672      0.00000
 k-point     3 :      -0.3333    0.3333    0.0000
  band No.  band energies     occupation
    639      -1.6997      2.00000
    640      -1.5886      2.00000
    641      -1.3813      2.00000
    642      -1.3614      2.00000
    643      -1.0715      2.00000
    644      -1.0464      2.00000
    645       1.0065      0.00000
    646       1.0668      0.00000
    647       1.1015      0.00000
    648       1.1153      0.00000
    649       1.1368      0.00000
    650       1.1701      0.00000
```
The first 20 valence levels, from the gap outwards: −1.0459 −1.0706 −1.3611 −1.3822 −1.5888 −1.6962 −1.7103 −1.7208 −1.7634 −1.8091 −1.8186 −1.8520 −1.8652 −1.8905 −1.9056 −1.9232 −1.9727 −1.9812 −1.9880 −2.0104
The first 24 conduction levels, from the gap outwards: 1.0065 1.0668 1.1015 1.1153 1.1368 1.1701 1.1752 1.2006 1.2223 1.2605 1.2668 1.2770 1.2913 1.3075 1.3446 1.3583 1.3619 1.3694 1.3759 1.4277 1.4414 1.4684 1.4862 1.5061

Pattern 3, forward: 12 cycles, energy −1877.6080 eV, root mean square force 0.743 eV/Å.

```
 k-point     2 :       0.0000    0.0000   -0.5000
  band No.  band energies     occupation
    639      -1.6303      2.00000
    640      -1.5915      2.00000
    641      -1.5689      2.00000
    642      -1.5181      2.00000
    643      -1.4957      2.00000
    644      -1.4499      2.00000
    645       0.5568      0.00000
    646       0.6523      0.00000
    647       0.6655      0.00000
    648       0.6750      0.00000
    649       0.8069      0.00000
    650       0.9298      0.00000
 k-point     3 :      -0.3333    0.3333    0.0000
  band No.  band energies     occupation
    639      -1.6298      2.00000
    640      -1.5913      2.00000
    641      -1.5739      2.00000
    642      -1.5197      2.00000
    643      -1.4930      2.00000
    644      -1.4479      2.00000
    645       0.5568      0.00000
    646       0.6514      0.00000
    647       0.6658      0.00000
    648       0.6750      0.00000
    649       0.8061      0.00000
    650       0.9299      0.00000
```
The first 20 valence levels, from the gap outwards: −1.4499 −1.4957 −1.5181 −1.5689 −1.5915 −1.6303 −1.6943 −1.7327 −1.7495 −1.8022 −1.8509 −1.8614 −1.8808 −1.8892 −1.9055 −1.9103 −1.9460 −1.9568 −1.9865 −2.0015
The first 24 conduction levels, from the gap outwards: 0.5568 0.6514 0.6658 0.6750 0.8061 0.9299 0.9602 0.9653 1.0349 1.0740 1.0881 1.1080 1.1127 1.1411 1.1544 1.1608 1.2248 1.2847 1.3010 1.3145 1.3283 1.3422 1.3582 1.3675

Pattern 3, reversed: 12 cycles, energy −1877.6715 eV, root mean square force 0.721 eV/Å.

```
 k-point     2 :       0.0000    0.0000   -0.5000
  band No.  band energies     occupation
    639      -1.6875      2.00000
    640      -1.6819      2.00000
    641      -1.6285      2.00000
    642      -1.6200      2.00000
    643      -1.5861      2.00000
    644      -1.5524      2.00000
    645       0.7973      0.00000
    646       0.8610      0.00000
    647       0.8824      0.00000
    648       0.9304      0.00000
    649       0.9727      0.00000
    650       1.0152      0.00000
 k-point     3 :      -0.3333    0.3333    0.0000
  band No.  band energies     occupation
    639      -1.6896      2.00000
    640      -1.6826      2.00000
    641      -1.6285      2.00000
    642      -1.6236      2.00000
    643      -1.5843      2.00000
    644      -1.5514      2.00000
    645       0.7949      0.00000
    646       0.8651      0.00000
    647       0.8816      0.00000
    648       0.9285      0.00000
    649       0.9723      0.00000
    650       1.0157      0.00000
```
The first 20 valence levels, from the gap outwards: −1.5524 −1.5861 −1.6200 −1.6285 −1.6819 −1.6875 −1.7517 −1.7811 −1.8126 −1.8239 −1.8289 −1.8392 −1.8551 −1.8830 −1.9009 −1.9142 −1.9253 −1.9504 −1.9644 −1.9979
The first 24 conduction levels, from the gap outwards: 0.7949 0.8651 0.8816 0.9285 0.9723 1.0157 1.0235 1.0296 1.0554 1.1561 1.2053 1.2192 1.2308 1.3064 1.3161 1.3291 1.4109 1.4158 1.4629 1.4710 1.4896 1.5918 1.6338 1.6434

| Pattern | Separation, forward (eV) | Reversed (eV) | Their mean (eV) | Less that at rest (meV) | Valence edge's shift (meV) | Conduction edge's shift (meV) |
| --- | --- | --- | --- | --- | --- | --- |
| 1 | 2.2332 | 2.6785 | 2.4559 | −606.4 | +301.2 | −305.2 |
| 2 | 2.1342 | 2.5747 | 2.3545 | −707.8 | +431.4 | −276.3 |
| 3 | 2.2189 | 2.5111 | 2.3650 | −697.3 | +331.8 | −365.4 |

The mean shift of the gap is −670.5 meV, with a standard error of 32.2 meV over the 3 patterns.

#### Main supercell at 600 K

Pattern 1, forward: 12 cycles, energy −1869.6606 eV, root mean square force 1.097 eV/Å.

```
 k-point     2 :       0.0000    0.0000   -0.5000
  band No.  band energies     occupation
    639      -1.5236      2.00000
    640      -1.5045      2.00000
    641      -1.4571      2.00000
    642      -1.4340      2.00000
    643      -1.2879      2.00000
    644      -1.1292      2.00000
    645       0.3075      0.00000
    646       0.5400      0.00000
    647       0.6561      0.00000
    648       0.6825      0.00000
    649       0.8040      0.00000
    650       0.8881      0.00000
 k-point     3 :      -0.3333    0.3333    0.0000
  band No.  band energies     occupation
    639      -1.5202      2.00000
    640      -1.5087      2.00000
    641      -1.4624      2.00000
    642      -1.4290      2.00000
    643      -1.2924      2.00000
    644      -1.1294      2.00000
    645       0.3076      0.00000
    646       0.5397      0.00000
    647       0.6563      0.00000
    648       0.6826      0.00000
    649       0.8040      0.00000
    650       0.8880      0.00000
```
The first 20 valence levels, from the gap outwards: −1.1292 −1.2879 −1.4340 −1.4571 −1.5045 −1.5236 −1.5509 −1.5624 −1.6134 −1.6233 −1.6333 −1.6597 −1.7338 −1.7528 −1.7708 −1.7898 −1.8160 −1.8521 −1.8655 −1.8985
The first 24 conduction levels, from the gap outwards: 0.3076 0.5397 0.6563 0.6826 0.8040 0.8880 0.9672 0.9885 1.0005 1.0179 1.0580 1.0799 1.1126 1.1179 1.1486 1.1650 1.1800 1.2007 1.2194 1.2325 1.2497 1.2734 1.3323 1.3611

Pattern 1, reversed: 12 cycles, energy −1870.8435 eV, root mean square force 0.935 eV/Å.

```
 k-point     2 :       0.0000    0.0000   -0.5000
  band No.  band energies     occupation
    639      -1.4666      2.00000
    640      -1.4488      2.00000
    641      -1.4051      2.00000
    642      -1.3738      2.00000
    643      -1.3384      2.00000
    644      -1.2773      2.00000
    645       0.8489      0.00000
    646       0.8832      0.00000
    647       0.9012      0.00000
    648       0.9511      0.00000
    649       0.9666      0.00000
    650       0.9732      0.00000
 k-point     3 :      -0.3333    0.3333    0.0000
  band No.  band energies     occupation
    639      -1.4656      2.00000
    640      -1.4504      2.00000
    641      -1.4048      2.00000
    642      -1.3758      2.00000
    643      -1.3356      2.00000
    644      -1.2783      2.00000
    645       0.8479      0.00000
    646       0.8822      0.00000
    647       0.9024      0.00000
    648       0.9507      0.00000
    649       0.9670      0.00000
    650       0.9736      0.00000
```
The first 20 valence levels, from the gap outwards: −1.2773 −1.3384 −1.3738 −1.4051 −1.4488 −1.4666 −1.4691 −1.5208 −1.5929 −1.6722 −1.6848 −1.7313 −1.7589 −1.7716 −1.7750 −1.7938 −1.8180 −1.8317 −1.8401 −1.8834
The first 24 conduction levels, from the gap outwards: 0.8479 0.8822 0.9024 0.9507 0.9670 0.9736 1.0095 1.0379 1.1074 1.1124 1.1182 1.1495 1.1593 1.1966 1.2762 1.2970 1.3040 1.3520 1.3572 1.3675 1.3838 1.4171 1.4456 1.4567

Pattern 2, forward: 19 cycles, energy −1870.6166 eV, root mean square force 1.045 eV/Å.

```
 k-point     2 :       0.0000    0.0000   -0.5000
  band No.  band energies     occupation
    639      -1.3220      2.00000
    640      -1.1355      2.00000
    641      -1.0915      2.00000
    642      -1.0579      2.00000
    643      -0.8352      2.00000
    644      -0.8057      2.00000
    645       0.3272      0.00000
    646       0.5449      0.00000
    647       0.5471      0.00000
    648       0.5876      0.00000
    649       0.5950      0.00000
    650       0.6631      0.00000
 k-point     3 :      -0.3333    0.3333    0.0000
  band No.  band energies     occupation
    639      -1.3223      2.00000
    640      -1.1364      2.00000
    641      -1.0875      2.00000
    642      -1.0589      2.00000
    643      -0.8345      2.00000
    644      -0.8087      2.00000
    645       0.3262      0.00000
    646       0.5449      0.00000
    647       0.5470      0.00000
    648       0.5877      0.00000
    649       0.5944      0.00000
    650       0.6632      0.00000
```
The first 20 valence levels, from the gap outwards: −0.8057 −0.8352 −1.0579 −1.0915 −1.1355 −1.3220 −1.4931 −1.5407 −1.5598 −1.6124 −1.6558 −1.6943 −1.7271 −1.7417 −1.7716 −1.8217 −1.8477 −1.8512 −1.8829 −1.9087
The first 24 conduction levels, from the gap outwards: 0.3262 0.5449 0.5470 0.5877 0.5944 0.6632 0.6828 0.6949 0.7699 0.8037 0.8517 0.9185 0.9387 1.0607 1.1253 1.1493 1.2150 1.2504 1.2564 1.2801 1.3111 1.3858 1.3993 1.4260

Pattern 2, reversed: 12 cycles, energy −1871.3937 eV, root mean square force 0.940 eV/Å.

```
 k-point     2 :       0.0000    0.0000   -0.5000
  band No.  band energies     occupation
    639      -1.4708      2.00000
    640      -1.4083      2.00000
    641      -1.1845      2.00000
    642      -1.0839      2.00000
    643      -0.7487      2.00000
    644      -0.6751      2.00000
    645       0.9721      0.00000
    646       1.0449      0.00000
    647       1.0518      0.00000
    648       1.0699      0.00000
    649       1.0837      0.00000
    650       1.1022      0.00000
 k-point     3 :      -0.3333    0.3333    0.0000
  band No.  band energies     occupation
    639      -1.4697      2.00000
    640      -1.4135      2.00000
    641      -1.1839      2.00000
    642      -1.0843      2.00000
    643      -0.7498      2.00000
    644      -0.6756      2.00000
    645       0.9762      0.00000
    646       1.0488      0.00000
    647       1.0642      0.00000
    648       1.0720      0.00000
    649       1.0911      0.00000
    650       1.1071      0.00000
```
The first 20 valence levels, from the gap outwards: −0.6751 −0.7487 −1.0839 −1.1845 −1.4083 −1.4708 −1.4873 −1.5064 −1.5300 −1.5370 −1.5467 −1.6331 −1.6820 −1.7045 −1.7478 −1.7579 −1.7669 −1.7739 −1.8261 −1.8620
The first 24 conduction levels, from the gap outwards: 0.9762 1.0488 1.0642 1.0720 1.0911 1.1071 1.1335 1.1396 1.1672 1.1694 1.1809 1.1981 1.2445 1.2558 1.2824 1.2983 1.3053 1.3263 1.3373 1.3612 1.3870 1.3976 1.4770 1.4955

Pattern 3, forward: 12 cycles, energy −1870.7347 eV, root mean square force 0.949 eV/Å.

```
 k-point     2 :       0.0000    0.0000   -0.5000
  band No.  band energies     occupation
    639      -1.3790      2.00000
    640      -1.3456      2.00000
    641      -1.2713      2.00000
    642      -1.2607      2.00000
    643      -1.2176      2.00000
    644      -1.1235      2.00000
    645       0.4391      0.00000
    646       0.5550      0.00000
    647       0.5690      0.00000
    648       0.6090      0.00000
    649       0.7256      0.00000
    650       0.7645      0.00000
 k-point     3 :      -0.3333    0.3333    0.0000
  band No.  band energies     occupation
    639      -1.3816      2.00000
    640      -1.3460      2.00000
    641      -1.2701      2.00000
    642      -1.2637      2.00000
    643      -1.2165      2.00000
    644      -1.1232      2.00000
    645       0.4390      0.00000
    646       0.5542      0.00000
    647       0.5691      0.00000
    648       0.6094      0.00000
    649       0.7244      0.00000
    650       0.7646      0.00000
```
The first 20 valence levels, from the gap outwards: −1.1235 −1.2176 −1.2607 −1.2713 −1.3456 −1.3790 −1.3897 −1.4727 −1.5476 −1.5840 −1.5943 −1.6141 −1.6889 −1.7124 −1.7310 −1.7577 −1.7912 −1.8009 −1.8390 −1.8679
The first 24 conduction levels, from the gap outwards: 0.4390 0.5542 0.5691 0.6094 0.7244 0.7646 0.8344 0.9092 0.9362 0.9814 0.9990 1.0116 1.0293 1.0500 1.0897 1.1072 1.1438 1.2236 1.2798 1.2996 1.3152 1.3377 1.3450 1.3652

Pattern 3, reversed: 12 cycles, energy −1870.7968 eV, root mean square force 0.939 eV/Å.

```
 k-point     2 :       0.0000    0.0000   -0.5000
  band No.  band energies     occupation
    639      -1.5480      2.00000
    640      -1.4682      2.00000
    641      -1.4534      2.00000
    642      -1.4139      2.00000
    643      -1.3603      2.00000
    644      -1.2434      2.00000
    645       0.6124      0.00000
    646       0.7903      0.00000
    647       0.8407      0.00000
    648       0.8532      0.00000
    649       0.9017      0.00000
    650       0.9609      0.00000
 k-point     3 :      -0.3333    0.3333    0.0000
  band No.  band energies     occupation
    639      -1.5484      2.00000
    640      -1.4686      2.00000
    641      -1.4555      2.00000
    642      -1.4145      2.00000
    643      -1.3597      2.00000
    644      -1.2431      2.00000
    645       0.6116      0.00000
    646       0.7937      0.00000
    647       0.8366      0.00000
    648       0.8551      0.00000
    649       0.9038      0.00000
    650       0.9749      0.00000
```
The first 20 valence levels, from the gap outwards: −1.2434 −1.3603 −1.4139 −1.4534 −1.4682 −1.5480 −1.5616 −1.5845 −1.6089 −1.6274 −1.6562 −1.6760 −1.6899 −1.7073 −1.7112 −1.7610 −1.7719 −1.7896 −1.8106 −1.8124
The first 24 conduction levels, from the gap outwards: 0.6116 0.7937 0.8366 0.8551 0.9038 0.9749 0.9885 1.0040 1.0153 1.0287 1.1263 1.1341 1.1440 1.2753 1.3020 1.3329 1.3537 1.3849 1.4486 1.5162 1.5314 1.6039 1.6517 1.7456

| Pattern | Separation, forward (eV) | Reversed (eV) | Their mean (eV) | Less that at rest (meV) | Valence edge's shift (meV) | Conduction edge's shift (meV) |
| --- | --- | --- | --- | --- | --- | --- |
| 1 | 1.8059 | 2.3463 | 2.0761 | −986.1 | +522.6 | −463.5 |
| 2 | 1.6432 | 2.2938 | 1.9685 | −1093.7 | +703.6 | −390.1 |
| 3 | 1.8390 | 2.1284 | 1.9837 | −1078.5 | +562.5 | −516.0 |

The mean shift of the gap is −1052.8 meV, with a standard error of 33.6 meV over the 3 patterns.

### The small supercell, of 80 atoms

At rest its 644 electrons fill 322 bands. VASP's settings, its cycles and its levels round the gap were:

```
ENCUT = 500
EDIFF = 2.4e-05
NBANDS = 394
ISMEAR = 0
SIGMA = 0.02
METAGGA = R2SCAN
LUSE_VDW = True
BPARAM = 11.95
CPARAM = 0.0093
ISYM = -1
```

```
       N       E                     dE             d eps       ncg     rms          rms(c)
DAV:   1    -0.943736075123E+03   -0.94374E+03   -0.14585E+01  4020   0.234E+01    0.958E+00
DAV:   2    -0.944272388339E+03   -0.53631E+00   -0.42463E+00  4180   0.242E+01    0.896E+00
DAV:   3    -0.942941582545E+03    0.13308E+01   -0.10122E+00  4200   0.125E+01    0.232E+00
DAV:   4    -0.942986384181E+03   -0.44802E-01   -0.33246E-01  4520   0.425E+00    0.211E+00
DAV:   5    -0.942947215537E+03    0.39169E-01   -0.78489E-02  4330   0.267E+00    0.950E-01
DAV:   6    -0.942944619068E+03    0.25965E-02   -0.12757E-02  4400   0.762E-01    0.479E-01
DAV:   7    -0.942943527079E+03    0.10920E-02   -0.61072E-03  4510   0.475E-01    0.131E-01
DAV:   8    -0.942943326806E+03    0.20027E-03   -0.62858E-04  4140   0.172E-01    0.729E-02
DAV:   9    -0.942943272899E+03    0.53907E-04   -0.67198E-05  2260   0.103E-01    0.478E-02
DAV:  10    -0.942943187234E+03    0.85665E-04   -0.37987E-05  1850   0.866E-02    0.129E-02
DAV:  11    -0.942943168391E+03    0.18843E-04   -0.13056E-04  2510   0.426E-02    0.111E-02
DAV:  12    -0.942943186584E+03   -0.18193E-04   -0.21448E-05  1670   0.370E-02
   1 F= -.94294319E+03 E0= -.94294319E+03  d E =0.000000E+00
```

```
 k-point     2 :       0.0000    0.0000   -0.5000
  band No.  band energies     occupation
    317      -2.0424      2.00000
    318      -2.0383      2.00000
    319      -2.0187      2.00000
    320      -2.0143      2.00000
    321      -1.9808      2.00000
    322      -1.9797      2.00000
    323       1.0435      0.00000
    324       1.1170      0.00000
    325       1.1384      0.00000
    326       1.1829      0.00000
    327       1.1905      0.00000
    328       1.1925      0.00000
 k-point     3 :      -0.3333    0.3333    0.0000
  band No.  band energies     occupation
    317      -2.0522      2.00000
    318      -2.0394      2.00000
    319      -2.0279      2.00000
    320      -2.0191      2.00000
    321      -2.0139      2.00000
    322      -1.9969      2.00000
    323       1.0427      0.00000
    324       1.1129      0.00000
    325       1.1275      0.00000
    326       1.1749      0.00000
    327       1.1876      0.00000
    328       1.1957      0.00000
```
The first 11 valence levels, from the gap outwards: −1.9797 −1.9808 −2.0143 −2.0187 −2.0383 −2.0424 −2.0904 −2.1228 −2.1686 −2.1880 −2.2383
The first 12 conduction levels, from the gap outwards: 1.0427 1.1129 1.1275 1.1749 1.1876 1.1957 1.2230 1.2310 1.2510 1.2648 1.3072 1.3718

In the supercell's zone the valence edge lies at (0, 0, −0.5), and the conduction edge at (−0.333, 0.333, 0). The gap at rest is 1.0427 − (−1.9797) = 3.0224 eV, the energy is −942.9432 eV, and the root mean square force 0.012 eV/Å.

Vibrations mix levels that are closer than a phonon's energy, which here reaches 99 meV. So each edge is followed as the mean of a group of levels, cut off at the widest spacing that starts within 99 meV of the edge and ends beyond 35 meV. That is the mean of 6 levels within 0.063 eV for the valence edge, at −2.0124 eV, and one level for the conduction edge, at 1.0427 eV. Their separation at rest is 3.0551 eV, and its change is taken as the gap's shift.

#### Small supercell at 300 K

Pattern 1, forward: 13 cycles, energy −938.9147 eV, root mean square force 0.764 eV/Å.

```
 k-point     2 :       0.0000    0.0000   -0.5000
  band No.  band energies     occupation
    317      -1.9819      2.00000
    318      -1.9668      2.00000
    319      -1.9379      2.00000
    320      -1.8979      2.00000
    321      -1.8000      2.00000
    322      -1.7708      2.00000
    323       1.0858      0.00000
    324       1.1266      0.00000
    325       1.1456      0.00000
    326       1.1804      0.00000
    327       1.2367      0.00000
    328       1.2446      0.00000
 k-point     3 :      -0.3333    0.3333    0.0000
  band No.  band energies     occupation
    317      -2.0038      2.00000
    318      -1.9723      2.00000
    319      -1.9466      2.00000
    320      -1.9253      2.00000
    321      -1.8106      2.00000
    322      -1.7648      2.00000
    323       1.0826      0.00000
    324       1.1295      0.00000
    325       1.1442      0.00000
    326       1.1789      0.00000
    327       1.2351      0.00000
    328       1.2461      0.00000
```
The first 11 valence levels, from the gap outwards: −1.7708 −1.8000 −1.8979 −1.9379 −1.9668 −1.9819 −2.0141 −2.0469 −2.0618 −2.0711 −2.1037
The first 12 conduction levels, from the gap outwards: 1.0826 1.1295 1.1442 1.1789 1.2351 1.2461 1.2713 1.2950 1.3155 1.3803 1.4043 1.4483

Pattern 1, reversed: 12 cycles, energy −938.9921 eV, root mean square force 0.795 eV/Å.

```
 k-point     2 :       0.0000    0.0000   -0.5000
  band No.  band energies     occupation
    317      -1.7923      2.00000
    318      -1.7803      2.00000
    319      -1.7534      2.00000
    320      -1.7305      2.00000
    321      -1.6859      2.00000
    322      -1.5635      2.00000
    323       0.7928      0.00000
    324       0.9537      0.00000
    325       1.0273      0.00000
    326       1.0294      0.00000
    327       1.0464      0.00000
    328       1.0709      0.00000
 k-point     3 :      -0.3333    0.3333    0.0000
  band No.  band energies     occupation
    317      -1.7927      2.00000
    318      -1.7867      2.00000
    319      -1.7770      2.00000
    320      -1.7440      2.00000
    321      -1.6895      2.00000
    322      -1.5682      2.00000
    323       0.7863      0.00000
    324       0.9506      0.00000
    325       1.0235      0.00000
    326       1.0306      0.00000
    327       1.0421      0.00000
    328       1.0663      0.00000
```
The first 11 valence levels, from the gap outwards: −1.5635 −1.6859 −1.7305 −1.7534 −1.7803 −1.7923 −1.8279 −1.8697 −1.9123 −1.9251 −1.9476
The first 12 conduction levels, from the gap outwards: 0.7863 0.9506 1.0235 1.0306 1.0421 1.0663 1.1268 1.1381 1.2075 1.2721 1.3314 1.4242

Pattern 2, forward: 12 cycles, energy −938.8716 eV, root mean square force 0.785 eV/Å.

```
 k-point     2 :       0.0000    0.0000   -0.5000
  band No.  band energies     occupation
    317      -1.8757      2.00000
    318      -1.8235      2.00000
    319      -1.8117      2.00000
    320      -1.6985      2.00000
    321      -1.3400      2.00000
    322      -1.2452      2.00000
    323       0.8067      0.00000
    324       0.9367      0.00000
    325       0.9401      0.00000
    326       1.0800      0.00000
    327       1.1130      0.00000
    328       1.1282      0.00000
 k-point     3 :      -0.3333    0.3333    0.0000
  band No.  band energies     occupation
    317      -1.8809      2.00000
    318      -1.8310      2.00000
    319      -1.8093      2.00000
    320      -1.7083      2.00000
    321      -1.3410      2.00000
    322      -1.2465      2.00000
    323       0.8034      0.00000
    324       0.9281      0.00000
    325       0.9429      0.00000
    326       1.0759      0.00000
    327       1.1132      0.00000
    328       1.1298      0.00000
```
The first 11 valence levels, from the gap outwards: −1.2452 −1.3400 −1.6985 −1.8117 −1.8235 −1.8757 −1.8906 −1.9536 −1.9897 −2.0229 −2.0474
The first 12 conduction levels, from the gap outwards: 0.8034 0.9281 0.9429 1.0759 1.1132 1.1298 1.1492 1.1578 1.1833 1.1903 1.2747 1.3102

Pattern 2, reversed: 12 cycles, energy −938.5730 eV, root mean square force 0.895 eV/Å.

```
 k-point     2 :       0.0000    0.0000   -0.5000
  band No.  band energies     occupation
    317      -1.8108      2.00000
    318      -1.7182      2.00000
    319      -1.6459      2.00000
    320      -1.6118      2.00000
    321      -1.5867      2.00000
    322      -1.5459      2.00000
    323       0.7256      0.00000
    324       0.7951      0.00000
    325       0.8854      0.00000
    326       0.9407      0.00000
    327       0.9963      0.00000
    328       1.1637      0.00000
 k-point     3 :      -0.3333    0.3333    0.0000
  band No.  band energies     occupation
    317      -1.8062      2.00000
    318      -1.7221      2.00000
    319      -1.6736      2.00000
    320      -1.6116      2.00000
    321      -1.6015      2.00000
    322      -1.5637      2.00000
    323       0.7182      0.00000
    324       0.7907      0.00000
    325       0.8824      0.00000
    326       0.9396      0.00000
    327       0.9960      0.00000
    328       1.1656      0.00000
```
The first 11 valence levels, from the gap outwards: −1.5459 −1.5867 −1.6118 −1.6459 −1.7182 −1.8108 −1.8423 −1.8849 −1.9261 −1.9637 −1.9816
The first 12 conduction levels, from the gap outwards: 0.7182 0.7907 0.8824 0.9396 0.9960 1.1656 1.1802 1.3581 1.4407 1.5195 1.5349 1.5656

| Pattern | Separation, forward (eV) | Reversed (eV) | Their mean (eV) | Less that at rest (meV) | Valence edge's shift (meV) | Conduction edge's shift (meV) |
| --- | --- | --- | --- | --- | --- | --- |
| 1 | 2.9752 | 2.5040 | 2.7396 | −315.5 | +207.3 | −108.2 |
| 2 | 2.4358 | 2.3714 | 2.4036 | −651.4 | +369.5 | −281.9 |

The mean shift of the gap is −483.5 meV, with a standard error of 168.0 meV over the 2 patterns.

### Wider groups of levels

Displacements also make the edge's levels repel those a little further out. That narrows the gap in the real crystal too, but a supercell holds only a few of those levels, and one that happens to lie close can push far too hard. In a flat band the outermost level is also just that of the site which the displacements favour most. The mean of a wider group, cut off at the widest spacing between 0.15 and 0.35 eV from the edge, has none of these effects among its own levels, real or not, though it keeps those with deeper ones, and may take in other bands that move differently. Its difference from the edge's own shift is counted as an error. In the main supercell the wide groups have 20 and 24 of the valence and conduction levels, whose means lie 3.2760 eV apart at rest. In the small supercell the wide groups have 11 and 12 of the valence and conduction levels, whose means lie 3.2877 eV apart at rest.

| Supercell | T (K) | Pattern | Separation, forward (eV) | Reversed (eV) | Their mean less that at rest (meV) |
| --- | --- | --- | --- | --- | --- |
| Main | 0 | 1 | 3.0417 | 3.1744 | −167.9 |
| Main | 0 | 2 | 3.0117 | 3.1798 | −180.2 |
| Main | 0 | 3 | 3.0574 | 3.1533 | −170.6 |
| Main | 300 | 1 | 2.9137 | 3.0256 | −306.3 |
| Main | 300 | 2 | 2.7830 | 2.9985 | −385.2 |
| Main | 300 | 3 | 2.8380 | 3.0263 | −343.8 |
| Main | 600 | 1 | 2.6472 | 2.7923 | −556.2 |
| Main | 600 | 2 | 2.4671 | 2.7265 | −679.1 |
| Main | 600 | 3 | 2.5461 | 2.8029 | −601.5 |
| Small | 300 | 1 | 3.2294 | 2.9156 | −215.2 |
| Small | 300 | 2 | 2.8957 | 2.9486 | −365.5 |

### The amplitudes against DFT's forces

The displaced supercells also test the amplitudes. DFT's forces F do the work W = −F·u against the displacements u, which for harmonic motion is twice the energy E above rest. So 2E − W/2 is the quadratic part of DFT's energy, which should equal the potential's harmonic energy, and W/2 − E is the quartic part.

| T (K) | Pattern | Potential's harmonic energy (eV) | E, mean of the pair (eV) | W, mean of the pair (eV) | Quadratic part (eV) | Quartic part (eV) |
| --- | --- | --- | --- | --- | --- | --- |
| 0 | 1 | 4.272 | 4.603 | 9.311 | 4.550 | 0.053 |
| 0 | 2 | 4.272 | 4.495 | 9.085 | 4.448 | 0.048 |
| 0 | 3 | 4.272 | 4.457 | 8.980 | 4.425 | 0.033 |
| 300 | 1 | 7.451 | 8.505 | 17.660 | 8.179 | 0.325 |
| 300 | 2 | 7.451 | 8.203 | 16.874 | 7.970 | 0.234 |
| 300 | 3 | 7.451 | 8.247 | 17.002 | 7.993 | 0.254 |
| 600 | 1 | 13.023 | 15.635 | 33.781 | 14.379 | 1.256 |
| 600 | 2 | 13.023 | 14.882 | 31.354 | 14.086 | 0.796 |
| 600 | 3 | 13.023 | 15.121 | 32.470 | 14.007 | 1.114 |

The mean work over twice the potential's mean harmonic energy is r = 1.068 at 0 K, r = 1.153 at 300 K and r = 1.249 at 600 K. A ratio above 1, from either part, means that DFT's own amplitudes would be smaller. Their squares, and with them the shift, go as 1/√r at 0 K and nearer to 1/r when warm.

### Polar waves longer than the supercell

A periodic supercell holds no wave longer than itself, and so misses the long-range field of those longitudinal optical phonons, which binds a free electron and a free hole. That part is added by Fröhlich's model, to lowest order, over a sphere of wave vectors with the volume of the supercell's zone. Its radius is q = (6π²/2101)^(1/3) = 0.3043 Å⁻¹. A phonon of energy ħω and strength s moves an edge of mass m into the gap by s (e²k/π) [(n + 1) arctan(q/k) + (n/2) ln|(q − k)/(q + k)|], where k = √(2mω/ħ), n is its Bose occupation and e² = 14.400 eV Å. The second term, for absorption, works against the first, so this part need not grow on warming. Its singularity at q = k is rounded off over a tenth of k.

The phonons and strengths are the poles of the inverse of the direction-averaged permittivity, from this structure's Born charges, modes at Γ and electronic permittivity, ε∞ = 2.651. Those three are taken from the calculation of the permittivity and Born charges, by perturbation theory and finite displacements. The strengths add up to 0.2533, which is 1/ε∞ less the inverse of the static permittivity. The bands' curvatures are second differences of VASP's r²SCAN levels in the relaxed structure, at each edge and 0.05 Å⁻¹ to either side of it:

| Inverse mass (1/mₑ) | Along x | Along y | Along z |
| --- | --- | --- | --- |
| Holes | 0.073 | 0.094 | 0.031 |
| Electrons | 0.189 | 0.000 | 0.000 |

The masses are the inverses of these, and are capped at 50 electron masses. An inverse mass under 0.1 means that the level moves by under 1 meV over that step, or the wrong way, so it shows little more than that the band is flat there. The formula is averaged over 400 directions d, along each of which the inverse mass is the sum of d²/m over x, y and z.

| Phonon (meV) | Strength s | Hole at 0 K (meV) | Electron at 0 K (meV) | Hole at 300 K (meV) | Electron at 300 K (meV) | Hole at 600 K (meV) | Electron at 600 K (meV) |
| --- | --- | --- | --- | --- | --- | --- | --- |
| 5.35 | 0.0003 | 0.3 | 0.3 | 0.8 | 0.6 | 1.5 | 1.0 |
| 5.99 | 0.0003 | 0.3 | 0.3 | 0.7 | 0.5 | 1.2 | 0.7 |
| 6.79 | 0.0008 | 0.6 | 0.6 | 1.4 | 0.8 | 2.4 | 1.1 |
| 7.57 | 0.0004 | 0.4 | 0.4 | 0.7 | 0.4 | 1.1 | 0.4 |
| 8.09 | 0.0001 | 0.1 | 0.1 | 0.2 | 0.1 | 0.3 | 0.1 |
| 8.72 | 0.0007 | 0.6 | 0.6 | 1.0 | 0.5 | 1.4 | 0.4 |
| 8.97 | 0.0003 | 0.2 | 0.2 | 0.3 | 0.2 | 0.5 | 0.1 |
| 9.73 | 0.0005 | 0.4 | 0.4 | 0.6 | 0.3 | 0.7 | 0.2 |
| 10.08 | 0.0003 | 0.2 | 0.2 | 0.3 | 0.2 | 0.4 | 0.1 |
| 10.48 | 0.0009 | 0.8 | 0.8 | 0.9 | 0.6 | 1.1 | 0.4 |
| 10.95 | 0.0003 | 0.3 | 0.3 | 0.3 | 0.2 | 0.3 | 0.1 |
| 11.35 | 0.0003 | 0.3 | 0.3 | 0.3 | 0.2 | 0.3 | 0.1 |
| 11.56 | 0.0013 | 1.2 | 1.2 | 1.2 | 0.9 | 1.1 | 0.5 |
| 11.95 | 0.0004 | 0.4 | 0.4 | 0.4 | 0.3 | 0.3 | 0.2 |
| 12.13 | 0.0002 | 0.2 | 0.2 | 0.2 | 0.2 | 0.2 | 0.1 |
| 12.64 | 0.0007 | 0.7 | 0.7 | 0.5 | 0.5 | 0.4 | 0.2 |
| 12.92 | 0.0024 | 2.4 | 2.4 | 1.9 | 1.7 | 1.3 | 0.9 |
| 13.18 | 0.0005 | 0.5 | 0.5 | 0.4 | 0.3 | 0.2 | 0.2 |
| 13.28 | 0.0001 | 0.1 | 0.1 | 0.1 | 0.1 | 0.1 | 0.0 |
| 13.87 | 0.0016 | 1.6 | 1.6 | 1.1 | 1.1 | 0.5 | 0.6 |
| 14.32 | 0.0005 | 0.5 | 0.5 | 0.4 | 0.4 | 0.1 | 0.2 |
| 14.98 | 0.0005 | 0.5 | 0.5 | 0.3 | 0.3 | 0.1 | 0.2 |
| 15.20 | 0.0013 | 1.3 | 1.3 | 0.9 | 1.0 | 0.2 | 0.5 |
| 15.91 | 0.0008 | 0.8 | 0.8 | 0.5 | 0.6 | 0.0 | 0.3 |
| 16.07 | 0.0005 | 0.6 | 0.6 | 0.3 | 0.4 | 0.0 | 0.2 |
| 16.35 | 0.0007 | 0.7 | 0.7 | 0.4 | 0.5 | 0.0 | 0.3 |
| 16.74 | 0.0004 | 0.4 | 0.4 | 0.2 | 0.3 | 0.0 | 0.2 |
| 17.03 | 0.0027 | 2.8 | 2.8 | 1.6 | 2.0 | −0.1 | 1.0 |
| 18.07 | 0.0003 | 0.3 | 0.3 | 0.2 | 0.2 | 0.0 | 0.1 |
| 18.23 | 0.0010 | 1.1 | 1.1 | 0.6 | 0.8 | −0.1 | 0.4 |
| 18.54 | 0.0010 | 1.1 | 1.1 | 0.6 | 0.8 | −0.1 | 0.4 |
| 19.52 | 0.0060 | 6.4 | 6.4 | 3.3 | 4.8 | −1.1 | 2.5 |
| 20.28 | 0.0028 | 3.0 | 3.0 | 1.6 | 2.3 | −0.6 | 1.2 |
| 20.94 | 0.0010 | 1.1 | 1.1 | 0.6 | 0.8 | −0.2 | 0.5 |
| 21.37 | 0.0004 | 0.4 | 0.4 | 0.2 | 0.3 | −0.1 | 0.2 |
| 21.74 | 0.0005 | 0.6 | 0.6 | 0.3 | 0.5 | −0.1 | 0.3 |
| 22.08 | 0.0041 | 4.5 | 4.5 | 2.4 | 3.5 | −0.9 | 1.9 |
| 22.64 | 0.0094 | 10.3 | 10.2 | 5.5 | 8.0 | −2.0 | 4.5 |
| 23.23 | 0.0005 | 0.6 | 0.6 | 0.3 | 0.4 | −0.1 | 0.3 |
| 23.50 | 0.0037 | 4.1 | 4.1 | 2.2 | 3.2 | −0.7 | 1.8 |
| 24.75 | 0.0004 | 0.4 | 0.4 | 0.2 | 0.3 | −0.1 | 0.2 |
| 24.99 | 0.0007 | 0.8 | 0.8 | 0.4 | 0.6 | −0.1 | 0.4 |
| 25.53 | 0.0042 | 4.7 | 4.7 | 2.7 | 3.8 | −0.5 | 2.2 |
| 25.98 | 0.0008 | 0.9 | 0.9 | 0.5 | 0.7 | −0.1 | 0.4 |
| 26.57 | 0.0005 | 0.6 | 0.6 | 0.4 | 0.5 | 0.0 | 0.3 |
| 26.98 | 0.0023 | 2.5 | 2.5 | 1.6 | 2.1 | −0.1 | 1.3 |
| 27.13 | 0.0021 | 2.4 | 2.4 | 1.5 | 1.9 | −0.1 | 1.2 |
| 27.46 | 0.0017 | 2.0 | 1.9 | 1.2 | 1.6 | 0.0 | 1.0 |
| 27.95 | 0.0006 | 0.7 | 0.7 | 0.5 | 0.6 | 0.0 | 0.4 |
| 28.41 | 0.0007 | 0.8 | 0.8 | 0.5 | 0.6 | 0.0 | 0.4 |
| 29.02 | 0.0001 | 0.2 | 0.2 | 0.1 | 0.1 | 0.0 | 0.1 |
| 29.46 | 0.0005 | 0.5 | 0.5 | 0.4 | 0.5 | 0.1 | 0.3 |
| 30.39 | 0.0008 | 0.9 | 0.9 | 0.6 | 0.7 | 0.1 | 0.5 |
| 30.81 | 0.0036 | 4.1 | 4.1 | 2.9 | 3.4 | 0.7 | 2.3 |
| 31.69 | 0.0009 | 1.0 | 1.0 | 0.7 | 0.9 | 0.2 | 0.6 |
| 32.18 | 0.0003 | 0.3 | 0.3 | 0.3 | 0.3 | 0.1 | 0.2 |
| 32.51 | 0.0026 | 3.0 | 3.0 | 2.2 | 2.5 | 0.8 | 1.7 |
| 33.36 | 0.0040 | 4.7 | 4.7 | 3.6 | 4.0 | 1.5 | 2.8 |
| 34.40 | 0.0013 | 1.5 | 1.5 | 1.2 | 1.3 | 0.5 | 0.9 |
| 35.05 | 0.0043 | 5.0 | 5.0 | 4.0 | 4.3 | 2.0 | 3.0 |
| 35.51 | 0.0024 | 2.8 | 2.8 | 2.3 | 2.5 | 1.2 | 1.7 |
| 36.21 | 0.0010 | 1.2 | 1.2 | 1.0 | 1.1 | 0.6 | 0.8 |
| 36.80 | 0.0007 | 0.8 | 0.8 | 0.7 | 0.7 | 0.4 | 0.5 |
| 37.21 | 0.0015 | 1.8 | 1.8 | 1.5 | 1.6 | 0.9 | 1.1 |
| 37.46 | 0.0010 | 1.2 | 1.2 | 1.0 | 1.0 | 0.6 | 0.8 |
| 37.79 | 0.0002 | 0.2 | 0.2 | 0.2 | 0.2 | 0.1 | 0.2 |
| 38.18 | 0.0052 | 6.2 | 6.1 | 5.2 | 5.4 | 3.2 | 4.0 |
| 38.37 | 0.0008 | 1.0 | 1.0 | 0.8 | 0.9 | 0.5 | 0.6 |
| 39.15 | 0.0026 | 3.1 | 3.1 | 2.7 | 2.8 | 1.8 | 2.1 |
| 39.40 | 0.0005 | 0.6 | 0.6 | 0.6 | 0.6 | 0.4 | 0.4 |
| 39.68 | 0.0007 | 0.9 | 0.9 | 0.8 | 0.8 | 0.5 | 0.6 |
| 40.55 | 0.0084 | 10.1 | 10.0 | 8.8 | 9.0 | 6.0 | 6.7 |
| 40.79 | 0.0012 | 1.4 | 1.4 | 1.3 | 1.3 | 0.9 | 1.0 |
| 41.31 | 0.0004 | 0.5 | 0.5 | 0.4 | 0.4 | 0.3 | 0.3 |
| 41.41 | 0.0005 | 0.6 | 0.6 | 0.5 | 0.5 | 0.4 | 0.4 |
| 42.32 | 0.0002 | 0.3 | 0.3 | 0.2 | 0.2 | 0.2 | 0.2 |
| 42.73 | 0.0012 | 1.4 | 1.4 | 1.3 | 1.3 | 0.9 | 1.0 |
| 43.25 | 0.0012 | 1.5 | 1.5 | 1.3 | 1.3 | 1.0 | 1.0 |
| 43.50 | 0.0003 | 0.3 | 0.3 | 0.3 | 0.3 | 0.2 | 0.2 |
| 43.70 | 0.0009 | 1.1 | 1.1 | 1.0 | 1.0 | 0.7 | 0.8 |
| 43.96 | 0.0037 | 4.5 | 4.5 | 4.1 | 4.1 | 3.1 | 3.2 |
| 44.44 | 0.0026 | 3.1 | 3.1 | 2.8 | 2.8 | 2.1 | 2.2 |
| 46.42 | 0.0014 | 1.7 | 1.7 | 1.6 | 1.6 | 1.3 | 1.3 |
| 48.16 | 0.0002 | 0.2 | 0.2 | 0.2 | 0.2 | 0.2 | 0.2 |
| 50.24 | 0.0004 | 0.5 | 0.5 | 0.5 | 0.5 | 0.4 | 0.4 |
| 51.24 | 0.0019 | 2.3 | 2.3 | 2.2 | 2.2 | 1.9 | 1.8 |
| 52.33 | 0.0004 | 0.4 | 0.4 | 0.4 | 0.4 | 0.4 | 0.3 |
| 53.66 | 0.0012 | 1.5 | 1.5 | 1.5 | 1.4 | 1.3 | 1.2 |
| 55.11 | 0.0021 | 2.6 | 2.6 | 2.5 | 2.5 | 2.2 | 2.1 |
| 56.11 | 0.0019 | 2.4 | 2.4 | 2.3 | 2.3 | 2.0 | 1.9 |
| 57.51 | 0.0011 | 1.4 | 1.3 | 1.3 | 1.3 | 1.2 | 1.1 |
| 58.26 | 0.0006 | 0.7 | 0.7 | 0.7 | 0.7 | 0.6 | 0.6 |
| 59.21 | 0.0004 | 0.5 | 0.5 | 0.5 | 0.5 | 0.4 | 0.4 |
| 60.59 | 0.0039 | 4.8 | 4.8 | 4.7 | 4.6 | 4.2 | 4.1 |
| 63.15 | 0.0015 | 1.9 | 1.9 | 1.8 | 1.8 | 1.7 | 1.6 |
| 64.96 | 0.0289 | 36.4 | 36.1 | 35.6 | 35.1 | 32.7 | 31.5 |
| 67.99 | 0.0038 | 4.8 | 4.8 | 4.7 | 4.7 | 4.4 | 4.3 |
| 69.99 | 0.0048 | 6.1 | 6.0 | 6.0 | 5.9 | 5.6 | 5.4 |
| 71.45 | 0.0056 | 7.1 | 7.1 | 7.0 | 6.9 | 6.6 | 6.4 |
| 72.65 | 0.0048 | 6.1 | 6.1 | 6.0 | 6.0 | 5.7 | 5.5 |
| 78.70 | 0.0047 | 6.0 | 6.0 | 6.0 | 5.9 | 5.7 | 5.6 |
| 80.60 | 0.0041 | 5.3 | 5.2 | 5.2 | 5.2 | 5.0 | 4.9 |
| 84.35 | 0.0047 | 6.1 | 6.0 | 6.0 | 6.0 | 5.8 | 5.7 |
| 84.99 | 0.0054 | 6.9 | 6.9 | 6.9 | 6.8 | 6.6 | 6.5 |
| 91.96 | 0.0008 | 1.1 | 1.1 | 1.1 | 1.0 | 1.0 | 1.0 |
| 93.17 | 0.0008 | 1.1 | 1.1 | 1.1 | 1.1 | 1.0 | 1.0 |
| 94.29 | 0.0035 | 4.5 | 4.5 | 4.5 | 4.5 | 4.4 | 4.3 |
| 94.96 | 0.0007 | 0.9 | 0.8 | 0.9 | 0.8 | 0.8 | 0.8 |
| 95.43 | 0.0037 | 4.8 | 4.8 | 4.8 | 4.7 | 4.7 | 4.6 |
| 97.89 | 0.0047 | 6.1 | 6.1 | 6.1 | 6.0 | 6.0 | 5.9 |
| 99.28 | 0.0238 | 31.0 | 30.8 | 30.9 | 30.6 | 30.2 | 29.8 |
| 100.66 | 0.0107 | 13.9 | 13.8 | 13.9 | 13.8 | 13.6 | 13.4 |
| Sum | 0.2533 | 303.7 | 301.8 | 266.5 | 276.6 | 197.6 | 227.5 |

Both edges move into the gap, so its shift is minus their sum. A band isn't parabolic over the whole sphere, so the sum is repeated with every mass halved and doubled, and the larger change is its error bar.

| T (K) | Shift of the gap (meV) | With the masses halved | Doubled | Error bar |
| --- | --- | --- | --- | --- |
| 0 | −605.5 | −548.8 | −646.2 | 56.7 |
| 300 | −543.1 | −539.2 | −570.3 | 27.2 |
| 600 | −425.2 | −490.4 | −450.7 | 65.2 |

Fröhlich's coupling constant, the sum of s e²k/2ħω averaged over directions, is 18.38 for holes and 19.96 for electrons with these masses. Thermally averaged masses and one effective phonon would give other constants.

### Thermal expansion

The supercells keep the static lattice. In the calculation of compression and biaxial strain, VASP's relaxations under pressure changed this polymorph's gap by dE/d ln V = 0.89 eV. The calculation of thermal expansion and heat capacity works to first order in the phonons' Grüneisen tensors, in the structure search's learned potential, which isn't PET-MAD. It gave the volume's expansion coefficient, in 10⁻⁶/K, as 51.2 at 100 K, 66.9 at 200 K, 72.5 at 300 K, 75.1 at 400 K and 77.2 at 600 K. That is joined by straight lines from zero at 0 K and integrated. This leaves out the expansion by zero-point motion, and takes the cell to swell in the shape in which it shrinks under pressure.

| T (K) | ΔV/V | Shift of the gap (meV) |
| --- | --- | --- |
| 300 | 0.01543 | 0.89 eV × 0.01543 = +13.8 |
| 600 | 0.03804 | 0.89 eV × 0.03804 = +34.0 |

### Error bars and the sum

The sampling error is the standard error over the patterns. The error from the choice of levels is the difference from the wide groups' mean shifts, of −172.9 meV at 0 K, −345.1 meV at 300 K and −612.3 meV at 600 K. The error from the size is the difference between the two supercells' wide groups at 300 K, |−345.1 − (−290.4)| = 54.7 meV, or that difference's standard error of 78.5 meV if it is more. It includes the smaller supercell's sampling noise and its coarser sum over the electrons' wave vectors, and tests no direction in which the two are equally long. At another temperature it is multiplied by the ratio of the wide groups' shifts, capped at 2. The error from the amplitudes is the shift times |1/√r − 1| at 0 K, and times |1/r − 1| above.

| T (K) | Sampling (meV) | Choice of levels (meV) | Supercell's size, by the wider groups (meV) | Amplitudes (meV) | In quadrature (meV) | DFT's restoring work over the harmonic one |
| --- | --- | --- | --- | --- | --- | --- |
| 0 | 34.2 | 275.4 | 39.3 | 14.5 | 280.6 | 1.07 |
| 300 | 32.2 | 325.4 | 78.5 | 88.9 | 347.8 | 1.15 |
| 600 | 33.6 | 440.5 | 139.3 | 210.0 | 508.6 | 1.25 |

The parts add up as follows, and their bars in quadrature.

| T (K) | In the supercell (meV) | By longer polar waves (meV) | By expansion (meV) | In all (meV) |
| --- | --- | --- | --- | --- |
| 0 | −448 ± 281 | −605 ± 57 | 0 | −1053 ± 286 |
| 300 | −670 ± 348 | −543 ± 27 | +14 | −1199 ± 349 |
| 600 | −1053 ± 509 | −425 ± 65 | +34 | −1444 ± 513 |

Between 300 and 600 K the slope is (−1444 − (−1199))/300 = −0.817 meV/K. The patterns' own slopes in the supercell are −1.266, −1.287 and −1.271 meV/K, with a standard error of 0.006. The errors from the levels, the size and the amplitudes change between those temperatures by 0.384, 0.203 and 0.404 meV/K, and all four in quadrature give ±0.593 meV/K.

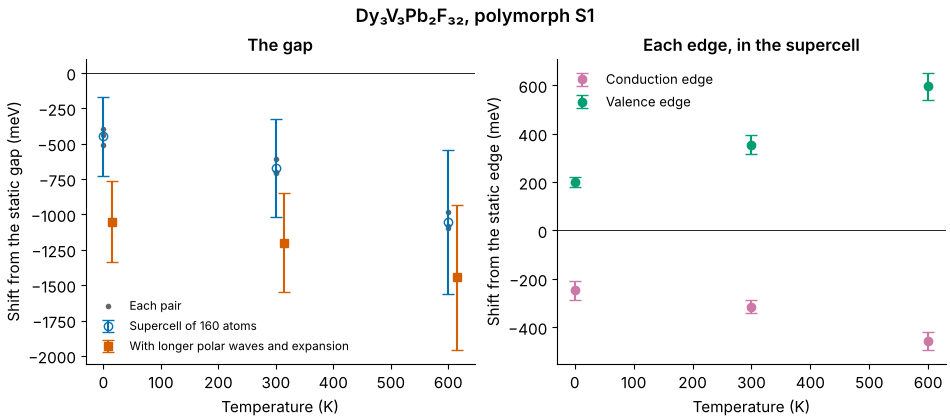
The gap's shift from its value with the atoms at rest, with its error bars (left), and each edge's shift in the main supercell, with its standard error (right). Points of one temperature are set a little apart.

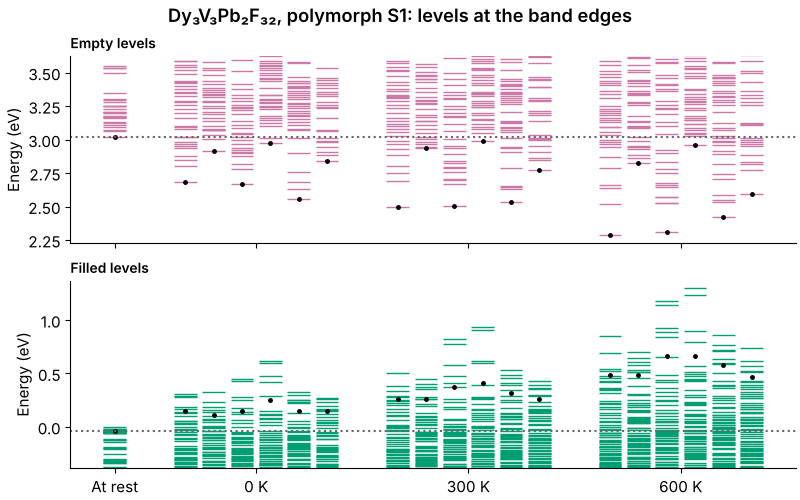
The levels at each band edge's wave vector in the main supercell, at rest and in each displaced arrangement that is used, measured from the highest filled level at rest. Black dots are the means that stand for the edges, and the dotted lines are those at rest.

### Limits

No bar covers the functional's error in the coupling, or the error of the expansion's part. Self-trapping and spin–orbit coupling are left out. Each edge is followed at one wave vector, and another may pass it.

The conduction edge lies among many close levels, so its outermost ones pick out whichever sites the displacements favour. Reversal doesn't cancel that, and it grows with the supercell. Its wider group moves by −22, −58 and −113 meV, which that edge's standard errors don't cover, and the error from the choice of levels is one-sided, towards a smaller shift.

The phonons are those of the potential's own structure, whose atoms lie up to 0.22 Å from DFT's.

Fröhlich's coupling constant is 18.4 for holes and 20.0 for electrons, from the masses at the very edges and summed over all polar phonons (thermally averaged masses and one effective phonon, as used for mobility, give other values). The longer polar waves are taken only to lowest order, which no bar covers.

The longer polar waves' part is for a free electron and a free hole, and would be smaller for a bound pair. Its bar is from halving and doubling the masses.

The expansion by zero-point motion is left out.

### Wall time and hardware

Phonons by finite displacements in PET-MAD, supercells of 160 and 80 atoms: 169 s of wall time on 16 virtual x86-64 CPUs (AMD EPYC), loading included

## Absorption with the atoms in motion, of Dy3V3Pb2F32 in polymorph S1

Structure: S1 (P1), 40 atoms; these results are for that ordering alone

Displacing a supercell's atoms lets light drive transitions that the static crystal forbids, by momentum or by symmetry, and it shifts and smears the allowed ones. So the independent-particle spectrum of the main supercell of 160 atoms, from the calculation of the gap against temperature, is compared at rest and as displaced for 300 K. Each is VASP's, in r²SCAN+rVV10 at the held density, on a 2×2×2 mesh of 4 distinct wave vectors, with Gaussians of 0.1 eV. It is used up to 7.02 eV, within which the empty bands cover every transition. The density comes from one wave vector and the mesh need not have the crystal's symmetry, so directions that should be alike can differ a little.

### At rest

The least gap on the mesh is 3.0237 eV. VASP printed these diagonal components:

```
  frequency dependent IMAGINARY DIELECTRIC FUNCTION (independent particle, no local field effects) density-density
     E(ev)      X         Y         Z
    1.500000    0.000000    0.000000    0.000000
    1.600000    0.000000    0.000000    0.000000
    1.700000    0.000000    0.000000    0.000000
    1.800000    0.000000    0.000000    0.000000
    1.900000    0.000000    0.000000    0.000000
    2.000000    0.000000    0.000000    0.000000
    2.100000    0.000000    0.000000    0.000000
    2.200000    0.000000    0.000000    0.000000
    2.300000    0.000000    0.000000    0.000000
    2.400000    0.000000    0.000000    0.000000
    2.500000    0.000000    0.000000    0.000000
    2.600000    0.000000    0.000000    0.000000
    2.700000    0.000000    0.000000    0.000000
    2.800000    0.000021    0.000021    0.000009
    2.900000    0.001556    0.001402    0.000612
    3.000000    0.027070    0.025267    0.010941
    3.100000    0.159573    0.169872    0.077047
    3.200000    0.428053    0.470099    0.266044
    3.300000    0.566738    0.719880    0.417557
    3.400000    0.308241    0.624663    0.313422
    3.500000    0.261118    0.469159    0.440684
    3.600000    0.469612    0.552028    0.717794
    3.700000    0.755094    0.765874    0.798988
    3.800000    1.122468    1.154944    0.951775
    3.900000    1.407967    1.524948    1.227107
    4.000000    1.478154    1.650109    1.379007
    4.100000    1.709594    1.688649    1.644358
    4.200000    2.238098    1.998294    2.321942
    4.300000    2.919546    2.359353    2.760792
    4.400000    3.702660    3.037428    2.734882
    4.500000    3.839753    4.261508    2.649140
    4.600000    3.885537    5.414185    2.941245
    4.700000    4.324987    5.747396    3.523666
    4.800000    4.112071    4.595076    4.009985
    4.900000    3.391401    2.934943    3.517174
    5.000000    2.734878    1.938991    2.619578
    5.100000    2.044736    1.511821    1.939301
    5.200000    1.352234    1.295089    1.470578
    5.300000    0.961269    1.102186    1.188654
    5.400000    0.919730    0.932103    1.034705
    5.500000    0.966724    0.869148    1.002135
    5.600000    1.029073    0.876614    1.040510
    5.700000    1.047932    0.840983    1.038843
    5.800000    1.145814    0.797212    1.091545
    5.900000    1.108690    0.811258    1.114734
    6.000000    0.956180    0.869831    1.084319
    6.100000    0.725918    0.919155    0.918087
    6.200000    0.606445    0.822604    0.718875
    6.300000    0.609155    0.706932    0.635601
    6.400000    0.659294    0.653238    0.685333
    6.500000    0.771443    0.633511    0.809243
    6.600000    0.850859    0.723830    0.991580
    6.700000    1.009662    0.824988    1.306467
    6.800000    1.388664    1.048570    1.791212
    6.900000    1.810791    1.401482    2.293012
    7.000000    2.249691    1.841895    2.726086
```

### At 300 K, pattern 1, forward

The least gap on the mesh is 1.9870 eV. VASP printed these diagonal components:

```
  frequency dependent IMAGINARY DIELECTRIC FUNCTION (independent particle, no local field effects) density-density
     E(ev)      X         Y         Z
    1.500000    0.000000    0.000000    0.000000
    1.600000    0.000000    0.000000    0.000000
    1.700000    0.000000    0.000000    0.000000
    1.800000    0.000006    0.000003    0.000006
    1.900000    0.000099    0.000056    0.000099
    2.000000    0.000326    0.000218    0.000268
    2.100000    0.001402    0.001478    0.000894
    2.200000    0.005343    0.005419    0.003325
    2.300000    0.009474    0.008747    0.006513
    2.400000    0.022357    0.031884    0.015350
    2.500000    0.053335    0.076859    0.035562
    2.600000    0.143562    0.114944    0.092969
    2.700000    0.236856    0.218552    0.204890
    2.800000    0.235087    0.327631    0.276598
    2.900000    0.210117    0.354205    0.303356
    3.000000    0.268309    0.407425    0.337522
    3.100000    0.312560    0.623923    0.377365
    3.200000    0.413377    0.850269    0.499438
    3.300000    0.654813    1.045666    0.774491
    3.400000    0.883452    1.362024    1.089111
    3.500000    1.035533    1.479637    1.135606
    3.600000    1.232595    1.725112    1.232642
    3.700000    1.522661    1.926160    1.530420
    3.800000    1.871610    2.096558    1.778921
    3.900000    2.019311    2.494252    1.855872
    4.000000    2.377966    2.768932    1.961169
    4.100000    2.639234    2.732315    2.091877
    4.200000    2.803379    2.748741    2.128952
    4.300000    3.049874    2.793348    2.352688
    4.400000    3.190132    2.830462    2.590650
    4.500000    3.045260    2.985242    2.629573
    4.600000    2.655327    3.068486    2.675673
    4.700000    2.418101    2.915705    2.705691
    4.800000    2.389829    2.527019    2.504820
    4.900000    2.237939    2.187413    2.179340
    5.000000    2.056107    1.980811    2.000346
    5.100000    1.890915    1.815385    1.857095
    5.200000    1.635442    1.529165    1.742739
    5.300000    1.343243    1.221980    1.605114
    5.400000    1.209423    1.052755    1.436505
    5.500000    1.163073    0.990247    1.280165
    5.600000    1.154129    0.915992    1.189587
    5.700000    1.145250    0.878765    1.208414
    5.800000    1.149846    0.900023    1.247806
    5.900000    1.109415    0.936953    1.254955
    6.000000    1.017729    0.956743    1.223604
    6.100000    0.948623    0.992568    1.169330
    6.200000    0.984905    1.046446    1.126388
    6.300000    1.083849    1.098524    1.177002
    6.400000    1.182293    1.206180    1.343832
    6.500000    1.339524    1.300199    1.506289
    6.600000    1.671859    1.445158    1.677475
    6.700000    1.970917    1.729811    2.043116
    6.800000    2.088925    1.984497    2.349334
    6.900000    2.211813    2.373161    2.571954
    7.000000    2.194396    2.665031    2.588190
```

### At 300 K, pattern 1, reversed

The least gap on the mesh is 2.4897 eV. VASP printed these diagonal components:

```
  frequency dependent IMAGINARY DIELECTRIC FUNCTION (independent particle, no local field effects) density-density
     E(ev)      X         Y         Z
    1.500000    0.000000    0.000000    0.000000
    1.600000    0.000000    0.000000    0.000000
    1.700000    0.000000    0.000000    0.000000
    1.800000    0.000000    0.000000    0.000000
    1.900000    0.000000    0.000000    0.000000
    2.000000    0.000000    0.000000    0.000000
    2.100000    0.000000    0.000000    0.000000
    2.200000    0.000001    0.000002    0.000001
    2.300000    0.000151    0.000225    0.000085
    2.400000    0.003264    0.004571    0.002345
    2.500000    0.014695    0.018567    0.013303
    2.600000    0.029818    0.040752    0.029651
    2.700000    0.067328    0.100718    0.055641
    2.800000    0.124862    0.187637    0.098293
    2.900000    0.206475    0.279677    0.220985
    3.000000    0.339969    0.396847    0.402693
    3.100000    0.401023    0.502664    0.435732
    3.200000    0.433627    0.642655    0.459075
    3.300000    0.543585    0.793900    0.638635
    3.400000    0.675902    0.885495    0.790958
    3.500000    0.871742    1.108008    1.057527
    3.600000    1.169423    1.405403    1.381365
    3.700000    1.431952    1.543376    1.405912
    3.800000    1.441761    1.563156    1.362596
    3.900000    1.547605    1.676473    1.487951
    4.000000    1.902792    1.792089    1.729429
    4.100000    2.407718    1.990627    2.052742
    4.200000    2.651603    2.352258    2.136154
    4.300000    2.741152    2.795269    2.132119
    4.400000    2.975039    3.164443    2.249138
    4.500000    3.173937    3.522191    2.529253
    4.600000    3.116618    3.413733    2.713414
    4.700000    3.046980    2.924200    2.680752
    4.800000    2.962051    2.655995    2.589858
    4.900000    2.755635    2.444763    2.409973
    5.000000    2.441048    2.074943    2.077299
    5.100000    2.153966    1.711196    1.791892
    5.200000    1.877488    1.531846    1.563172
    5.300000    1.556473    1.344280    1.404407
    5.400000    1.315307    1.195260    1.298648
    5.500000    1.187654    1.161693    1.279656
    5.600000    1.157916    1.115349    1.289368
    5.700000    1.130340    1.051235    1.204052
    5.800000    1.144146    0.989055    1.125475
    5.900000    1.143307    1.011933    1.143113
    6.000000    1.133041    1.033769    1.121545
    6.100000    1.105558    1.034915    1.067123
    6.200000    1.121416    1.005468    1.118409
    6.300000    1.181748    1.028985    1.238247
    6.400000    1.256393    1.109671    1.342257
    6.500000    1.360850    1.128600    1.388430
    6.600000    1.506381    1.255896    1.626798
    6.700000    1.591125    1.512169    2.036129
    6.800000    1.653477    1.767998    2.164550
    6.900000    1.772825    2.026776    2.150739
    7.000000    1.932166    2.162202    2.233081
```

### At 300 K, pattern 2, forward

The least gap on the mesh is 1.6804 eV. VASP printed these diagonal components:

```
  frequency dependent IMAGINARY DIELECTRIC FUNCTION (independent particle, no local field effects) density-density
     E(ev)      X         Y         Z
    1.500000    0.000087    0.000019    0.000010
    1.600000    0.001206    0.000300    0.000138
    1.700000    0.002375    0.000921    0.000377
    1.800000    0.001022    0.001638    0.001248
    1.900000    0.001747    0.003055    0.003064
    2.000000    0.006439    0.012891    0.004112
    2.100000    0.016342    0.039821    0.011815
    2.200000    0.037965    0.040591    0.031264
    2.300000    0.098589    0.065233    0.078853
    2.400000    0.133235    0.085813    0.097433
    2.500000    0.087505    0.082403    0.057858
    2.600000    0.065710    0.091851    0.047547
    2.700000    0.102852    0.131160    0.101078
    2.800000    0.148698    0.203090    0.147282
    2.900000    0.202671    0.297043    0.180857
    3.000000    0.298291    0.435571    0.247351
    3.100000    0.478002    0.544542    0.319169
    3.200000    0.767836    0.717262    0.470306
    3.300000    0.955500    0.810877    0.672025
    3.400000    1.038540    0.784505    0.836721
    3.500000    1.211716    0.937448    0.988479
    3.600000    1.509223    1.206909    1.179326
    3.700000    1.793290    1.384971    1.310474
    3.800000    1.680520    1.429320    1.414840
    3.900000    1.815924    1.479353    1.554105
    4.000000    2.376973    1.699520    1.794117
    4.100000    2.606320    2.175181    2.343941
    4.200000    2.588496    2.885728    2.704764
    4.300000    2.759465    3.194785    2.718010
    4.400000    2.791223    3.226240    2.889427
    4.500000    2.649638    3.216385    3.054529
    4.600000    2.650952    3.109817    3.155358
    4.700000    2.697720    2.826466    3.106104
    4.800000    2.481168    2.533105    2.906355
    4.900000    2.162443    2.233702    2.478259
    5.000000    1.895227    2.029515    2.126895
    5.100000    1.678204    1.902767    1.962995
    5.200000    1.454128    1.718473    1.684430
    5.300000    1.296476    1.532790    1.495716
    5.400000    1.213838    1.345364    1.341675
    5.500000    1.114756    1.171833    1.210338
    5.600000    1.075230    1.069136    1.187285
    5.700000    1.015038    1.089136    1.155154
    5.800000    0.962522    1.098123    1.197090
    5.900000    0.992595    1.063835    1.221332
    6.000000    1.014631    0.986607    1.148766
    6.100000    1.002435    0.957800    1.108323
    6.200000    0.995537    1.002915    1.088518
    6.300000    1.059779    1.007555    1.109680
    6.400000    1.206207    1.036108    1.148513
    6.500000    1.343724    1.112055    1.174666
    6.600000    1.475045    1.210021    1.439669
    6.700000    1.547839    1.342774    1.876108
    6.800000    1.680148    1.470524    2.077088
    6.900000    1.786341    1.586909    2.035973
    7.000000    2.016111    1.690872    2.083042
```

### At 300 K, pattern 2, reversed

The least gap on the mesh is 2.0532 eV. VASP printed these diagonal components:

```
  frequency dependent IMAGINARY DIELECTRIC FUNCTION (independent particle, no local field effects) density-density
     E(ev)      X         Y         Z
    1.500000    0.000000    0.000000    0.000000
    1.600000    0.000000    0.000000    0.000000
    1.700000    0.000000    0.000000    0.000000
    1.800000    0.000000    0.000000    0.000000
    1.900000    0.000003    0.000022    0.000004
    2.000000    0.000147    0.001519    0.000187
    2.100000    0.001434    0.015219    0.001814
    2.200000    0.003095    0.024670    0.003806
    2.300000    0.007652    0.014472    0.006383
    2.400000    0.023567    0.021391    0.018123
    2.500000    0.061457    0.059398    0.044186
    2.600000    0.150280    0.172312    0.094783
    2.700000    0.216919    0.261000    0.146391
    2.800000    0.126965    0.193405    0.095541
    2.900000    0.099106    0.185334    0.057031
    3.000000    0.130875    0.215080    0.084796
    3.100000    0.238442    0.342951    0.194885
    3.200000    0.366952    0.512029    0.358098
    3.300000    0.481947    0.675479    0.510146
    3.400000    0.639413    0.950804    0.677001
    3.500000    0.907074    1.265887    0.960528
    3.600000    1.074517    1.535745    1.124305
    3.700000    1.159244    1.659455    1.175219
    3.800000    1.411269    1.773755    1.397818
    3.900000    1.641893    1.966479    1.623803
    4.000000    1.815503    2.325790    1.827313
    4.100000    2.200191    2.703660    2.210721
    4.200000    2.686803    2.869411    2.429142
    4.300000    3.027800    2.674679    2.312157
    4.400000    3.175464    2.627083    2.203917
    4.500000    3.151396    2.591006    2.176343
    4.600000    3.135186    2.608173    2.350283
    4.700000    3.032496    2.724076    2.414261
    4.800000    2.987292    3.007694    2.264483
    4.900000    2.874950    3.050629    2.179227
    5.000000    2.528406    2.534735    2.093282
    5.100000    2.052869    1.998729    1.860287
    5.200000    1.605526    1.660520    1.638084
    5.300000    1.378303    1.441808    1.528671
    5.400000    1.232639    1.259805    1.360060
    5.500000    1.234096    1.143093    1.248337
    5.600000    1.296885    1.124186    1.176159
    5.700000    1.267996    1.125517    1.166333
    5.800000    1.248275    1.075715    1.166356
    5.900000    1.309653    1.059078    1.195914
    6.000000    1.300540    1.028172    1.250898
    6.100000    1.271439    1.030232    1.163684
    6.200000    1.204101    1.062294    1.113682
    6.300000    1.159228    1.108833    1.177253
    6.400000    1.244914    1.176435    1.282284
    6.500000    1.387092    1.189682    1.487821
    6.600000    1.654472    1.339810    1.867396
    6.700000    1.883256    1.704538    2.346490
    6.800000    1.998957    1.963338    2.599821
    6.900000    2.161032    1.975419    2.522828
    7.000000    2.240558    2.028832    2.340100
```

### The onset and the weight

VASP's data file has the same curves more finely. Averaged over the three directions, over steps of 0.02 eV, and over each pair of arrangements, they are:

```
E (eV), at rest, pattern 1, pattern 2
1.54 0.0000 0.0000 0.0001
1.56 0.0000 0.0000 0.0001
1.58 0.0000 0.0000 0.0002
1.60 0.0000 0.0000 0.0003
1.62 0.0000 0.0000 0.0004
1.64 0.0000 0.0000 0.0005
1.66 0.0000 0.0000 0.0006
1.68 0.0000 0.0000 0.0006
1.70 0.0000 0.0000 0.0006
1.72 0.0000 0.0000 0.0006
1.74 0.0000 0.0000 0.0006
1.76 0.0000 0.0000 0.0006
1.78 0.0000 0.0000 0.0006
1.80 0.0000 0.0000 0.0006
1.82 0.0000 0.0000 0.0007
1.84 0.0000 0.0000 0.0009
1.86 0.0000 0.0000 0.0010
1.88 0.0000 0.0000 0.0011
1.90 0.0000 0.0000 0.0013
1.92 0.0000 0.0001 0.0016
1.94 0.0000 0.0001 0.0019
1.96 0.0000 0.0001 0.0024
1.98 0.0000 0.0001 0.0032
2.00 0.0000 0.0001 0.0042
2.02 0.0000 0.0002 0.0057
2.04 0.0000 0.0002 0.0075
2.06 0.0000 0.0003 0.0097
2.08 0.0000 0.0004 0.0121
2.10 0.0000 0.0006 0.0144
2.12 0.0000 0.0009 0.0166
2.14 0.0000 0.0012 0.0184
2.16 0.0000 0.0016 0.0201
2.18 0.0000 0.0020 0.0217
2.20 0.0000 0.0023 0.0236
2.22 0.0000 0.0027 0.0261
2.24 0.0000 0.0029 0.0296
2.26 0.0000 0.0032 0.0341
2.28 0.0000 0.0036 0.0394
2.30 0.0000 0.0042 0.0452
2.32 0.0000 0.0051 0.0508
2.34 0.0000 0.0064 0.0557
2.36 0.0000 0.0082 0.0595
2.38 0.0000 0.0105 0.0619
2.40 0.0000 0.0133 0.0632
2.42 0.0000 0.0167 0.0636
2.44 0.0000 0.0207 0.0636
2.46 0.0000 0.0251 0.0636
2.48 0.0000 0.0300 0.0641
2.50 0.0000 0.0354 0.0656
2.52 0.0000 0.0414 0.0685
2.54 0.0000 0.0482 0.0736
2.56 0.0000 0.0559 0.0811
2.58 0.0000 0.0650 0.0913
2.60 0.0000 0.0754 0.1038
2.62 0.0000 0.0874 0.1178
2.64 0.0000 0.1009 0.1318
2.66 0.0000 0.1157 0.1442
2.68 0.0000 0.1314 0.1538
2.70 0.0000 0.1473 0.1597
2.72 0.0000 0.1625 0.1618
2.74 0.0000 0.1764 0.1610
2.76 0.0000 0.1886 0.1583
2.78 0.0000 0.1990 0.1551
2.80 0.0000 0.2083 0.1526
2.82 0.0000 0.2172 0.1518
2.84 0.0001 0.2265 0.1531
2.86 0.0003 0.2368 0.1566
2.88 0.0006 0.2488 0.1625
2.90 0.0012 0.2626 0.1705
2.92 0.0024 0.2786 0.1803
2.94 0.0044 0.2967 0.1919
2.96 0.0078 0.3167 0.2049
2.98 0.0131 0.3377 0.2194
3.00 0.0213 0.3587 0.2355
3.02 0.0333 0.3787 0.2534
3.04 0.0500 0.3969 0.2737
3.06 0.0723 0.4130 0.2970
3.08 0.1009 0.4278 0.3235
3.10 0.1359 0.4423 0.3532
3.12 0.1772 0.4579 0.3858
3.14 0.2241 0.4759 0.4208
3.16 0.2760 0.4971 0.4574
3.18 0.3312 0.5217 0.4948
3.20 0.3880 0.5500 0.5320
3.22 0.4433 0.5817 0.5679
3.24 0.4932 0.6171 0.6015
3.26 0.5332 0.6559 0.6321
3.28 0.5588 0.6978 0.6594
3.30 0.5669 0.7419 0.6842
3.32 0.5570 0.7869 0.7078
3.34 0.5315 0.8312 0.7318
3.36 0.4951 0.8733 0.7579
3.38 0.4543 0.9121 0.7875
3.40 0.4160 0.9477 0.8214
3.42 0.3855 0.9805 0.8599
3.44 0.3668 1.0120 0.9026
3.46 0.3617 1.0438 0.9484
3.48 0.3703 1.0776 0.9964
3.50 0.3909 1.1150 1.0452
3.52 0.4213 1.1568 1.0938
3.54 0.4582 1.2032 1.1414
3.56 0.4986 1.2533 1.1873
3.58 0.5397 1.3055 1.2309
3.60 0.5797 1.3576 1.2714
3.62 0.6179 1.4074 1.3083
3.64 0.6548 1.4531 1.3409
3.66 0.6918 1.4937 1.3690
3.68 0.7308 1.5290 1.3929
3.70 0.7737 1.5599 1.4137
3.72 0.8220 1.5873 1.4327
3.74 0.8767 1.6125 1.4515
3.76 0.9380 1.6366 1.4716
3.78 1.0052 1.6608 1.4937
3.80 1.0765 1.6859 1.5181
3.82 1.1489 1.7127 1.5448
3.84 1.2189 1.7420 1.5738
3.86 1.2834 1.7741 1.6055
3.88 1.3396 1.8091 1.6407
3.90 1.3861 1.8471 1.6806
3.92 1.4227 1.8884 1.7264
3.94 1.4505 1.9334 1.7787
3.96 1.4715 1.9822 1.8377
3.98 1.4878 2.0344 1.9029
4.00 1.5025 2.0887 1.9735
4.02 1.5191 2.1430 2.0484
4.04 1.5414 2.1948 2.1266
4.06 1.5737 2.2419 2.2075
4.08 1.6197 2.2832 2.2902
4.10 1.6820 2.3188 2.3732
4.12 1.7612 2.3503 2.4541
4.14 1.8556 2.3795 2.5296
4.16 1.9614 2.4085 2.5962
4.18 2.0733 2.4386 2.6512
4.20 2.1859 2.4703 2.6933
4.22 2.2948 2.5035 2.7235
4.24 2.3979 2.5379 2.7443
4.26 2.4951 2.5728 2.7590
4.28 2.5882 2.6082 2.7706
4.30 2.6800 2.6441 2.7812
4.32 2.7729 2.6807 2.7914
4.34 2.8682 2.7180 2.8012
4.36 2.9654 2.7562 2.8097
4.38 3.0627 2.7948 2.8157
4.40 3.1581 2.8333 2.8187
4.42 3.2496 2.8707 2.8185
4.44 3.3367 2.9058 2.8159
4.46 3.4200 2.9370 2.8120
4.48 3.5015 2.9624 2.8084
4.50 3.5837 2.9804 2.8067
4.52 3.6695 2.9895 2.8080
4.54 3.7614 2.9894 2.8126
4.56 3.8608 2.9803 2.8197
4.58 3.9679 2.9635 2.8279
4.60 4.0804 2.9402 2.8348
4.62 4.1943 2.9124 2.8381
4.64 4.3036 2.8815 2.8364
4.66 4.4009 2.8489 2.8289
4.68 4.4788 2.8155 2.8163
4.70 4.5300 2.7819 2.8001
4.72 4.5482 2.7483 2.7817
4.74 4.5290 2.7144 2.7624
4.76 4.4699 2.6797 2.7422
4.78 4.3716 2.6434 2.7207
4.80 4.2372 2.6048 2.6964
4.82 4.0729 2.5633 2.6680
4.84 3.8868 2.5189 2.6342
4.86 3.6877 2.4715 2.5943
4.88 3.4836 2.4214 2.5481
4.90 3.2817 2.3691 2.4962
4.92 3.0871 2.3155 2.4399
4.94 2.9036 2.2616 2.3808
4.96 2.7331 2.2081 2.3206
4.98 2.5762 2.1559 2.2605
5.00 2.4318 2.1052 2.2014
5.02 2.2981 2.0560 2.1433
5.04 2.1728 2.0082 2.0857
5.06 2.0539 1.9614 2.0279
5.08 1.9405 1.9154 1.9691
5.10 1.8323 1.8701 1.9093
5.12 1.7294 1.8254 1.8489
5.14 1.6321 1.7810 1.7890
5.16 1.5402 1.7368 1.7311
5.18 1.4538 1.6921 1.6768
5.20 1.3730 1.6466 1.6272
5.22 1.2989 1.5999 1.5828
5.24 1.2324 1.5522 1.5435
5.26 1.1744 1.5044 1.5084
5.28 1.1253 1.4574 1.4762
5.30 1.0845 1.4128 1.4457
5.32 1.0508 1.3716 1.4154
5.34 1.0228 1.3348 1.3847
5.36 0.9992 1.3025 1.3535
5.38 0.9791 1.2750 1.3225
5.40 0.9624 1.2515 1.2924
5.42 0.9495 1.2317 1.2644
5.44 0.9412 1.2148 1.2397
5.46 0.9379 1.2004 1.2185
5.48 0.9399 1.1880 1.2011
5.50 0.9462 1.1772 1.1873
5.52 0.9552 1.1678 1.1766
5.54 0.9649 1.1594 1.1685
5.56 0.9733 1.1517 1.1626
5.58 0.9792 1.1444 1.1582
5.60 0.9819 1.1370 1.1548
5.62 0.9818 1.1296 1.1519
5.64 0.9800 1.1222 1.1489
5.66 0.9775 1.1151 1.1454
5.68 0.9758 1.1086 1.1412
5.70 0.9761 1.1031 1.1365
5.72 0.9792 1.0987 1.1318
5.74 0.9852 1.0956 1.1277
5.76 0.9936 1.0937 1.1249
5.78 1.0029 1.0927 1.1239
5.80 1.0114 1.0928 1.1248
5.82 1.0175 1.0936 1.1274
5.84 1.0202 1.0950 1.1310
5.86 1.0196 1.0969 1.1349
5.88 1.0164 1.0987 1.1383
5.90 1.0115 1.0999 1.1403
5.92 1.0060 1.0998 1.1404
5.94 0.9999 1.0979 1.1384
5.96 0.9925 1.0940 1.1343
5.98 0.9829 1.0882 1.1285
6.00 0.9699 1.0810 1.1216
6.02 0.9528 1.0733 1.1142
6.04 0.9319 1.0660 1.1070
6.06 0.9079 1.0599 1.1003
6.08 0.8817 1.0555 1.0943
6.10 0.8544 1.0531 1.0890
6.12 0.8264 1.0526 1.0846
6.14 0.7980 1.0538 1.0811
6.16 0.7697 1.0566 1.0788
6.18 0.7421 1.0610 1.0777
6.20 0.7162 1.0673 1.0779
6.22 0.6934 1.0759 1.0795
6.24 0.6751 1.0871 1.0827
6.26 0.6620 1.1008 1.0875
6.28 0.6542 1.1168 1.0945
6.30 0.6508 1.1348 1.1039
6.32 0.6506 1.1544 1.1160
6.34 0.6525 1.1752 1.1305
6.36 0.6558 1.1967 1.1470
6.38 0.6602 1.2185 1.1646
6.40 0.6661 1.2401 1.1824
6.42 0.6743 1.2607 1.2001
6.44 0.6856 1.2802 1.2180
6.46 0.7002 1.2987 1.2367
6.48 0.7180 1.3173 1.2578
6.50 0.7382 1.3376 1.2829
6.52 0.7600 1.3619 1.3133
6.54 0.7826 1.3923 1.3502
6.56 0.8059 1.4306 1.3937
6.58 0.8300 1.4772 1.4434
6.60 0.8556 1.5309 1.4979
6.62 0.8837 1.5896 1.5557
6.64 0.9158 1.6501 1.6148
6.66 0.9529 1.7091 1.6734
6.68 0.9965 1.7641 1.7300
6.70 1.0475 1.8135 1.7832
6.72 1.1065 1.8571 1.8318
6.74 1.1732 1.8960 1.8749
6.76 1.2470 1.9319 1.9117
6.78 1.3264 1.9665 1.9416
6.80 1.4096 2.0015 1.9646
6.82 1.4947 2.0376 1.9811
6.84 1.5804 2.0748 1.9923
6.86 1.6657 2.1123 1.9998
6.88 1.7506 2.1493 2.0056
6.90 1.8351 2.1844 2.0115
6.92 1.9198 2.2164 2.0190
6.94 2.0051 2.2443 2.0285
6.96 2.0918 2.2671 2.0400
6.98 2.1807 2.2842 2.0529
7.00 2.2728 2.2955 2.0666
```

Each is summed from zero, a row standing for 0.01 eV on either side, and the table gives the photon energy by which the area reaches each value. Areas are used since the mesh leaves spikes in the curve itself.

| Area under ε₂ from zero (eV) | Reached at rest by (eV) | At 300 K, pattern 1 (eV) | At 300 K, pattern 2 (eV) | Shift (meV) |
| --- | --- | --- | --- | --- |
| 0.01 | 3.116 | 2.614 | 2.365 | −626 ± 124 |
| 0.03 | 3.192 | 2.760 | 2.631 | −497 ± 64 |
| 0.1 | 3.330 | 3.022 | 3.033 | −303 ± 6 |
| 0.3 | 3.717 | 3.367 | 3.399 | −334 ± 16 |
| 1 | 4.201 | 3.877 | 3.929 | −298 ± 26 |
| 3 | 4.770 | 4.663 | 4.698 | −89 ± 18 |

The area in each window, in eV, shows how the motion changes the absorption there.

| Window (eV) | At rest | At 300 K |
| --- | --- | --- |
| 1.5 to 2.0 | 0.0000 | 0.0002 ± 0.0002 |
| 2.0 to 2.5 | 0.0000 | 0.0109 ± 0.0073 |
| 2.5 to 3.0 | 0.0008 | 0.0808 ± 0.0077 |
| 3.0 to 3.5 | 0.1706 | 0.3215 ± 0.0197 |
| 3.5 to 4.0 | 0.4768 | 0.7715 ± 0.0331 |
| 4.0 to 4.5 | 1.2222 | 1.2952 ± 0.0134 |
| 4.5 to 5.0 | 1.9225 | 1.3309 ± 0.0045 |
| 5.0 to 5.5 | 0.6883 | 0.7878 ± 0.0072 |
| 5.5 to 6.0 | 0.4949 | 0.5635 ± 0.0074 |
| 6.0 to 6.5 | 0.3727 | 0.5667 ± 0.0026 |
| 6.5 to 7.0 | 0.6625 | 0.9144 ± 0.0207 |

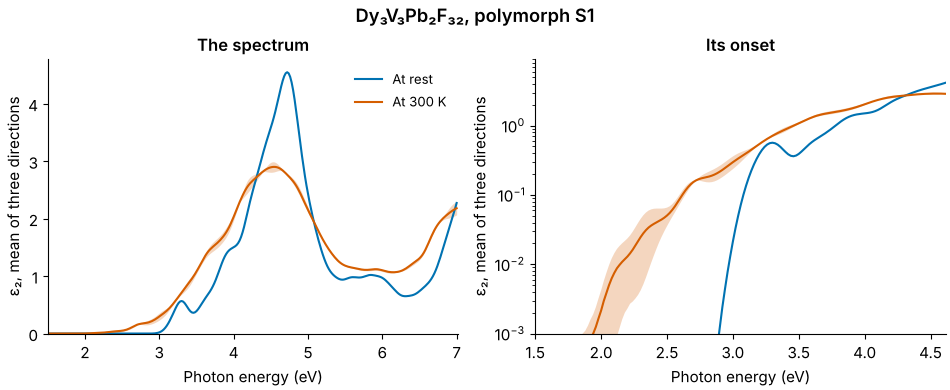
The imaginary part of the permittivity in a supercell of 160 atoms, at rest and displaced as at 300 K, on a linear and a logarithmic scale. The shading spans the two pairs of arrangements. Both curves have the same Gaussian smearing of 0.1 eV.

### Limits

The mesh's least gap at rest is 3.02 eV, against 3.02 eV at the wave vectors where the gap's shift is followed. A mesh this coarse can leave false peaks in either curve, and no finer one was tried.

The smallest areas can follow the smearing's tail and each arrangement's outermost levels, whose least gaps on the mesh are 1.99, 2.49, 1.68 and 2.05 eV. Those depend on the supercell's size, so these shifts aren't the gap's.

Electrons and holes don't interact, the gap is that of r²SCAN+rVV10, and spin–orbit coupling, thermal expansion and polar waves longer than the supercell are left out.

The bars are half the difference between two pairs of arrangements, and at least one in the last digit. They cover sampling alone, and two pairs can agree by chance.

The displacements are those of PET-MAD's harmonic phonons, and DFT's restoring work on them is 1.15 times the harmonic one.

### Wall time and hardware

